# Simulated properties of Sr6Eu3Mn2CoCl24, polymorph S943 (part 1 of 2)

The nominal charges in Sr6Eu3Mn2CoCl24 are Sr +2, Eu +2, Mn +2, Co +2 and Cl -1. A structure search gave the polymorphs and their orderings their names. “The learned potential” is the interatomic potential of that search. PET-MAD and PET-OMat are open learned potentials, and are named wherever they're used. Our DFT code, like VASP, is a plane-wave DFT code. These logs supplement a report on the compound, whose other calculations supply the inputs that aren't derived here.

S943, an ordered state, as partly relaxed in r²SCAN+rVV10 with no U, in fractional coordinates:
P1; a 9.173, b 9.870, c 11.164, α 95.5, β 90.3, γ 117.4
Sr 0.977 0.717 0.983
Sr 0.472 0.702 0.004
Sr 0.472 0.200 0.999
Sr 0.960 0.204 0.988
Sr 0.515 0.806 0.657
Sr 0.358 0.474 0.337
Eu 0.858 0.468 0.329
Eu 0.854 0.971 0.346
Eu 0.355 0.975 0.341
Mn 0.198 0.181 0.708
Mn 0.617 0.445 0.645
Co 0.098 0.468 0.630
Cl 0.698 0.173 0.190
Cl 0.614 0.501 0.158
Cl 0.121 0.491 0.157
Cl 0.810 0.397 0.931
Cl 0.511 0.785 0.259
Cl 0.687 0.701 0.483
Cl 0.827 0.904 0.084
Cl 0.006 0.771 0.267
Cl 0.308 0.377 0.921
Cl 0.219 0.661 0.806
Cl 0.682 0.663 0.808
Cl 0.637 0.041 0.501
Cl 0.112 0.999 0.861
Cl 0.311 0.892 0.079
Cl 0.478 0.204 0.725
Cl 0.617 0.994 0.882
Cl 0.132 0.023 0.514
Cl 0.015 0.302 0.421
Cl 0.536 0.309 0.425
Cl 0.219 0.165 0.203
Cl 0.891 0.537 0.595
Cl 0.967 0.230 0.721
Cl 0.245 0.693 0.476
Cl 0.347 0.447 0.612
Sr has 7 to 9 Cl at 2.80–3.40 Å (uncounted ones from 3.49); Eu has 7 to 9 Cl at 2.81–3.49 Å (uncounted ones from 3.50); Mn has 5 or 6 Cl at 2.34–2.78 Å; Co has 6 Cl at 2.33–2.77 Å.
By those neighbours, the Sr polyhedra share corners, edges and faces with one another and form a three-dimensional network; the Eu polyhedra share corners, edges and faces with one another and form sheets; the Mn polyhedra share edges with one another and form isolated groups; no two Co share an anion. All the bonds between cations and anions together form a three-dimensional network.

A calculation below may use another cell or other axes, or relax the structure again.

## Magnetism of Sr6Eu3Mn2CoCl24, polymorph S943

The report has this polymorph's magnetic study, which fixed its Hubbard U as follows.

Our DFT code, linear response in r²SCAN+U, polymorph S943, in a first state, with U in = Co 4.0 eV, Eu 4.0 eV, Mn 4.0 eV, cell repeated 1×1×1
Crystal: 36 atoms, lattice volume = 891.653 Å³
Mn (atom 24 and its equivalents): n₀ = 5.2106, χ₀ = -0.0499 eV⁻¹, χ = -0.0437 eV⁻¹, U = 2.835 eV
Mn (atom 25 and its equivalents): n₀ = 5.1993, χ₀ = -0.0489 eV⁻¹, χ = -0.0428 eV⁻¹, U = 2.873 eV
Co (atom 26 and its equivalents): n₀ = 7.2167, χ₀ = -0.0708 eV⁻¹, χ = -0.0550 eV⁻¹, U = 4.060 eV
Eu (atom 33 and its equivalents): n₀ = 7.0058, χ₀ = -0.0054 eV⁻¹, χ = -0.0054 eV⁻¹, U = -1.410 eV
Eu (atom 34 and its equivalents): n₀ = 7.0048, χ₀ = -0.0054 eV⁻¹, χ = -0.0055 eV⁻¹, U = -1.569 eV
Eu (atom 35 and its equivalents): n₀ = 7.0049, χ₀ = -0.0055 eV⁻¹, χ = -0.0056 eV⁻¹, U = -2.091 eV

Our DFT code, linear response in r²SCAN+U, polymorph S943, in the lowest state of that study, with U in = Co 4.06 eV, Eu 2.63 eV, Mn 2.85 eV, cell repeated 1×1×1
Crystal: 36 atoms, lattice volume = 891.653 Å³
Mn (atom 24 and its equivalents): n₀ = 5.2333, χ₀ = -0.0579 eV⁻¹, χ = -0.0494 eV⁻¹, U = 2.977 eV
Mn (atom 25 and its equivalents): n₀ = 5.2214, χ₀ = -0.0569 eV⁻¹, χ = -0.0486 eV⁻¹, U = 3.017 eV
Co (atom 26 and its equivalents): n₀ = 7.2149, χ₀ = -0.0701 eV⁻¹, χ = -0.0546 eV⁻¹, U = 4.055 eV
Eu (atom 33 and its equivalents): n₀ = 7.0050, χ₀ = -0.0071 eV⁻¹, χ = -0.0072 eV⁻¹, U = -1.015 eV
Eu (atom 34 and its equivalents): n₀ = 7.0038, χ₀ = -0.0073 eV⁻¹, χ = -0.0074 eV⁻¹, U = -0.865 eV
Eu (atom 35 and its equivalents): n₀ = 7.0038, χ₀ = -0.0075 eV⁻¹, χ = -0.0075 eV⁻¹, U = -1.292 eV

U by element, polymorph S943. The U used comes from the state before the last search, as the mean over that element's sites, and the last column is how far it moves when recalculated in that search's lowest state
element  U used (eV)  from              change (eV)
Co       4.06         linear response   -0.01
Eu       2.63         matched to HSE06  -0.02
Mn       2.85         linear response   0.15

## Charges and bonding of Sr6Eu3Mn2CoCl24 in polymorph S943

Values are for ordering S943 (P1) alone. It stands for 100% of this polymorph's weight at 300 K, which includes any orderings that have no DFT of their own.

Bader's analysis divides space at the surfaces across which the electron density has no gradient, so that each nucleus has a basin. The basins were found in the density of all electrons, rebuilt from the projector-augmented waves, with the weights of Yu and Trinkle in critic2. The smooth valence density was then added up in them, since a grid can't resolve the cusps at the nuclei.

The cell has 36 atoms, and these vectors in Å, which fix the axes x, y and z and all fractional coordinates: a₁ = (9.1725, 0.0000, 0.0000); a₂ = (-4.5475, 8.7599, 0.0000); a₃ = (-0.0516, -1.2232, 11.0971). The density is that of r²SCAN+rVV10 in VASP at 600 eV, on a 4×4×3 mesh of k-points, and is tabulated on a grid of 160×180×192 points. A Hubbard U − J of 3 eV on the d shell of Mn, 3 eV on the d shell of Co and 4.1 eV on the f shell of Eu is added, as calculated in VASP for this composition (for Mn and Co chosen within the range tried to match half of HSE06's gap; for Eu chosen within the range tried to match HSE06's gap), and the structure is kept as it was relaxed, without a U and with the relaxation's own spins. That relaxation ended with no gap. The spins are in the lowest collinear order that was found for a cell of 36 atoms, with opposed sublattices.

```
       N       E                     dE             d eps       ncg     rms          rms(c)
DAV:   1     0.529909471801E+04    0.52991E+04   -0.14360E+05 27128   0.184E+03
DAV:   2     0.622463378138E+03   -0.46766E+04   -0.44112E+04 34528   0.623E+02
DAV:   3    -0.409755795166E+03   -0.10322E+04   -0.96125E+03 41980   0.363E+02
DAV:   4    -0.572642654149E+03   -0.16289E+03   -0.15957E+03 45760   0.186E+02
DAV:   5    -0.590472908314E+03   -0.17830E+02   -0.17511E+02 43232   0.549E+01
DAV:   6    -0.594001228157E+03   -0.35283E+01   -0.34532E+01 45424   0.275E+01    0.757E+01
DAV:   7    -0.502937188290E+03    0.91064E+02   -0.10527E+02 41628   0.950E+01    0.549E+01
DAV:   8    -0.500550926110E+03    0.23863E+01   -0.34759E+01 44080   0.116E+02    0.348E+01
DAV:   9    -0.502872269162E+03   -0.23213E+01   -0.10355E+01 42280   0.259E+01    0.289E+01
DAV:  10    -0.502876851657E+03   -0.45825E-02   -0.36322E+00 44008   0.153E+01    0.268E+01
DAV:  11    -0.502786204186E+03    0.90647E-01   -0.14864E+00 43872   0.192E+01    0.161E+01
DAV:  12    -0.502846505126E+03   -0.60301E-01   -0.39251E+00 42184   0.377E+01    0.958E+00
DAV:  13    -0.502995895422E+03   -0.14939E+00   -0.11758E+00 43800   0.815E+00    0.656E+00
DAV:  14    -0.502955781872E+03    0.40114E-01   -0.60298E-01 41776   0.125E+01    0.414E+00
DAV:  15    -0.502990754764E+03   -0.34973E-01   -0.64878E-01 44432   0.655E+00    0.386E+00
DAV:  16    -0.503017364103E+03   -0.26609E-01   -0.16299E-01 44216   0.306E+00    0.331E+00
DAV:  17    -0.503023679693E+03   -0.63156E-02   -0.91236E-02 45712   0.194E+00    0.247E+00
DAV:  18    -0.503022335760E+03    0.13439E-02   -0.13612E-01 42856   0.646E+00    0.135E+00
DAV:  19    -0.503038324517E+03   -0.15989E-01   -0.13338E-01 44852   0.408E+00    0.276E+00
DAV:  20    -0.503049168197E+03   -0.10844E-01   -0.62760E-02 44108   0.156E+00    0.254E+00
DAV:  21    -0.503057029551E+03   -0.78614E-02   -0.43523E-02 44828   0.124E+00    0.127E+00
DAV:  22    -0.503062644648E+03   -0.56151E-02   -0.32867E-02 45420   0.145E+00    0.930E-01
DAV:  23    -0.503073766370E+03   -0.11122E-01   -0.30117E-02 44552   0.174E+00    0.597E-01
DAV:  24    -0.503084022324E+03   -0.10256E-01   -0.24299E-02 45076   0.153E+00    0.617E-01
DAV:  25    -0.503090794941E+03   -0.67726E-02   -0.19000E-02 45360   0.129E+00    0.517E-01
DAV:  26    -0.503106298892E+03   -0.15504E-01   -0.25687E-02 43228   0.370E+00    0.603E-01
DAV:  27    -0.503116545933E+03   -0.10247E-01   -0.33735E-02 44720   0.343E+00    0.594E-01
DAV:  28    -0.503121078282E+03   -0.45323E-02   -0.16050E-02 44192   0.138E+00    0.324E-01
DAV:  29    -0.503124062260E+03   -0.29840E-02   -0.10532E-02 43128   0.122E+00    0.310E-01
DAV:  30    -0.503127172576E+03   -0.31103E-02   -0.11054E-02 44240   0.170E+00    0.348E-01
DAV:  31    -0.503128183741E+03   -0.10112E-02   -0.73578E-03 42988   0.126E+00    0.259E-01
DAV:  32    -0.503129787766E+03   -0.16040E-02   -0.55013E-03 42736   0.107E+00    0.240E-01
DAV:  33    -0.503130679387E+03   -0.89162E-03   -0.45588E-03 43180   0.951E-01    0.363E-01
DAV:  34    -0.503131421490E+03   -0.74210E-03   -0.35384E-03 40384   0.352E-01    0.280E-01
DAV:  35    -0.503131935094E+03   -0.51360E-03   -0.28704E-03 32780   0.221E-01    0.313E-01
DAV:  36    -0.503132544181E+03   -0.60909E-03   -0.22970E-03 32936   0.308E-01    0.312E-01
DAV:  37    -0.503133850868E+03   -0.13067E-02   -0.27920E-03 40296   0.860E-01    0.384E-01
DAV:  38    -0.503134669306E+03   -0.81844E-03   -0.18851E-03 38328   0.467E-01    0.419E-01
DAV:  39    -0.503135206180E+03   -0.53687E-03   -0.11922E-03 31388   0.340E-01    0.425E-01
DAV:  40    -0.503136399348E+03   -0.11932E-02   -0.18416E-03 37632   0.835E-01    0.411E-01
DAV:  41    -0.503137391426E+03   -0.99208E-03   -0.15331E-03 36772   0.632E-01    0.352E-01
DAV:  42    -0.503138447170E+03   -0.10557E-02   -0.14968E-03 35864   0.807E-01    0.294E-01
DAV:  43    -0.503139456783E+03   -0.10096E-02   -0.16193E-03 36180   0.793E-01    0.231E-01
DAV:  44    -0.503140011870E+03   -0.55509E-03   -0.76506E-04 32284   0.404E-01    0.177E-01
DAV:  45    -0.503140355955E+03   -0.34409E-03   -0.44458E-04 29000   0.280E-01    0.157E-01
DAV:  46    -0.503140824661E+03   -0.46871E-03   -0.48860E-04 30184   0.385E-01    0.164E-01
DAV:  47    -0.503141554108E+03   -0.72945E-03   -0.78059E-04 33248   0.620E-01    0.197E-01
DAV:  48    -0.503142364839E+03   -0.81073E-03   -0.10515E-03 36148   0.713E-01    0.251E-01
DAV:  49    -0.503142637100E+03   -0.27226E-03   -0.34480E-04 30052   0.199E-01    0.248E-01
DAV:  50    -0.503142834952E+03   -0.19785E-03   -0.18024E-04 22772   0.213E-01    0.268E-01
DAV:  51    -0.503143528467E+03   -0.69352E-03   -0.71860E-04 32216   0.598E-01    0.294E-01
DAV:  52    -0.503143239001E+03    0.28947E-03   -0.45813E-04 30684   0.519E-01    0.185E-01
DAV:  53    -0.503143052843E+03    0.18616E-03   -0.24558E-04 32668   0.324E-01    0.139E-01
DAV:  54    -0.503141219507E+03    0.18333E-02   -0.22254E-03 37080   0.132E+00    0.141E-01
DAV:  55    -0.503139602718E+03    0.16168E-02   -0.21154E-03 37992   0.936E-01    0.165E-01
DAV:  56    -0.503139916948E+03   -0.31423E-03   -0.45272E-04 31340   0.217E-01    0.176E-01
DAV:  57    -0.503140866076E+03   -0.94913E-03   -0.10025E-03 33924   0.817E-01    0.196E-01
DAV:  58    -0.503140796350E+03    0.69726E-04   -0.26242E-04 29808   0.299E-01    0.172E-01
DAV:  59    -0.503140838011E+03   -0.41661E-04   -0.65190E-05 24452   0.224E-01    0.190E-01
DAV:  60    -0.503141622389E+03   -0.78438E-03   -0.19069E-03 33132   0.110E+00    0.222E-01
DAV:  61    -0.503141888245E+03   -0.26586E-03   -0.35723E-04 29724   0.124E-01    0.216E-01
DAV:  62    -0.503142471217E+03   -0.58297E-03   -0.23383E-04 31020   0.452E-01    0.206E-01
DAV:  63    -0.503141855258E+03    0.61596E-03   -0.48683E-04 31208   0.537E-01    0.201E-01
DAV:  64    -0.503140449286E+03    0.14060E-02   -0.12308E-03 35444   0.867E-01    0.174E-01
DAV:  65    -0.503140228995E+03    0.22029E-03   -0.56395E-04 30272   0.413E-01    0.168E-01
DAV:  66    -0.503136348914E+03    0.38801E-02   -0.62353E-03 38268   0.207E+00    0.149E-01
DAV:  67    -0.503137651628E+03   -0.13027E-02   -0.13793E-03 33188   0.227E-01    0.144E-01
DAV:  68    -0.503138274674E+03   -0.62305E-03   -0.19977E-04 32032   0.338E-01    0.143E-01
DAV:  69    -0.503138259888E+03    0.14786E-04   -0.22560E-05 22292   0.491E-02    0.143E-01
DAV:  70    -0.503139095616E+03   -0.83573E-03   -0.48997E-04 29808   0.571E-01    0.141E-01
DAV:  71    -0.503139091443E+03    0.41735E-05   -0.96203E-05 24864   0.616E-02
   1 F= -.50313909E+03 E0= -.50313893E+03  d E =-.322082E-03  mag=    27.9999
```

This is critic2's table, with the atoms in order of atomic number. Volumes are in bohr³, each of 0.14818 Å³. The last column has the valence electrons in each basin, and the columns cp, ncp and mult, which label the sites, aren't used. Nor are Pop and Lap, the sums of the whole density and its Laplacian, which the cusps spoil.

```
* Integrated atomic properties
# Integrable properties 1 to 4
# Id   cp   ncp   Name  Z   mult     Volume            Pop             Lap          electrons
  1    1    1      Cl   17  --   1.96027497E+02  1.75220371E+01  8.11297832E-01  7.80693268E+00
  2    2    2      Cl   17  --   2.02605664E+02  1.77830704E+01 -1.18946513E-01  7.82086719E+00
  3    3    3      Cl   17  --   2.05064673E+02  1.79232029E+01 -5.97505900E-01  7.82014868E+00
  4    4    4      Cl   17  --   2.01538940E+02  1.75992229E+01 -1.24802581E+00  7.80951957E+00
  5    5    5      Cl   17  --   1.68329184E+02  1.75456439E+01 -6.95094492E-01  7.78890325E+00
  6    6    6      Cl   17  --   2.00452110E+02  1.78121663E+01  1.79253038E+00  7.80073507E+00
  7    7    7      Cl   17  --   1.81104230E+02  1.77078487E+01 -1.92994384E-01  7.80179322E+00
  8    8    8      Cl   17  --   1.81817577E+02  1.79877875E+01 -1.24181270E+00  7.78638499E+00
  9    9    9      Cl   17  --   1.86220790E+02  1.79199455E+01  1.01049598E+00  7.80765108E+00
  10   10   10     Cl   17  --   2.08027387E+02  1.85934561E+01  6.37266391E-01  7.75912572E+00
  11   11   11     Cl   17  --   2.08974720E+02  1.80299609E+01 -9.30244459E-02  7.79075840E+00
  12   12   12     Cl   17  --   1.99139304E+02  1.77331148E+01 -6.58316463E-01  7.78263178E+00
  13   13   13     Cl   17  --   2.18720007E+02  1.78351873E+01 -7.52378078E-02  7.79162900E+00
  14   14   14     Cl   17  --   1.76898295E+02  1.78027655E+01 -8.34460023E-02  7.79789501E+00
  15   15   15     Cl   17  --   1.95110428E+02  1.76194372E+01 -1.92640655E+00  7.74072190E+00
  16   16   16     Cl   17  --   1.99966041E+02  1.76679229E+01  7.32265323E-02  7.80875338E+00
  17   17   17     Cl   17  --   2.18007792E+02  1.79633521E+01 -1.76987475E-01  7.76158758E+00
  18   18   18     Cl   17  --   1.76357654E+02  1.76098769E+01 -7.79956655E-01  7.75629439E+00
  19   19   19     Cl   17  --   1.74972012E+02  1.76331850E+01 -3.72284321E-01  7.77477924E+00
  20   20   20     Cl   17  --   2.05872194E+02  1.81359895E+01  4.29385579E-01  7.82233118E+00
  21   21   21     Cl   17  --   1.91932516E+02  1.74644272E+01 -1.81378927E+00  7.69413096E+00
  22   22   22     Cl   17  --   1.93275327E+02  1.73931520E+01 -2.38379481E+00  7.70672246E+00
  23   23   23     Cl   17  --   1.93120510E+02  1.74804602E+01 -3.45123325E-01  7.78121332E+00
  24   24   24     Cl   17  --   1.57229700E+02  1.74355306E+01  2.52496783E+00  7.76323558E+00
  25   25   25     Mn   25  --   7.56640255E+01  2.34656534E+01  3.62294463E+00  1.35484642E+01
  26   26   26     Mn   25  --   7.87106409E+01  2.35897982E+01 -1.37137132E+00  1.35375839E+01
  27   27   27     Co   27  --   7.39505203E+01  2.53409477E+01 -4.71604559E-01  1.57154074E+01
  28   28   28     Sr   38  --   1.28978482E+02  3.56252676E+01 -2.86255451E-02  8.35022887E+00
  29   29   29     Sr   38  --   1.22765773E+02  3.52460590E+01  3.36120359E-02  8.36964161E+00
  30   30   30     Sr   38  --   1.22468730E+02  3.53683028E+01  5.30052299E-01  8.36174181E+00
  31   31   31     Sr   38  --   1.24833022E+02  3.57349188E+01  8.52010618E-02  8.35784324E+00
  32   32   32     Sr   38  --   1.30110799E+02  3.56092948E+01 -2.02341526E-01  8.37489741E+00
  33   33   33     Sr   38  --   1.19801511E+02  3.55663022E+01 -2.00784889E-01  8.37443991E+00
  34   34   34     Eu   63  --   1.32666461E+02  6.21315928E+01  1.80449417E+00  1.54185432E+01
  35   35   35     Eu   63  --   1.34224563E+02  5.92245165E+01  1.21991771E+00  1.54072374E+01
  36   36   36     Eu   63  --   1.32236305E+02  5.91687542E+01  5.02082337E-01  1.54092251E+01
------------------------------------------------------------------------------------------------
  Sum                            6.01717539E+03  8.92270151E+02 -2.33917330E-11  3.26000000E+02
```

critic2 took 22.4 s, reading the grids included, with 16 threads (AMD EPYC).

The basins hold 326.000 of the cell's 326 valence electrons, and fill 891.65 of its 891.65 Å³. An atom's charge is the valence count that the calculation gives it, less the electrons N in its basin. Its radius is that of a sphere of the basin's volume.

The moments are sums of VASP's spin density in soft-edged spheres round the atoms, as large as can be without overlapping (radii Mn 1.06 Å, Co 1.06 Å, Eu 1.28 Å). They miss the spin between the spheres, so they can lie below VASP's projected moments.

| Site | Atoms | Fractional position | Valence | N | Charge (e) | Volume (Å³) | Radius (Å) | Moment in a sphere (μB) |
| --- | --- | --- | --- | --- | --- | --- | --- | --- |
| Sr1 | 1 | 0.977 0.717 0.983 | 10 | 8.350 | +1.650 | 19.11 | 1.66 | 0.00 |
| Sr2 | 1 | 0.472 0.702 0.004 | 10 | 8.370 | +1.630 | 18.19 | 1.63 | 0.00 |
| Sr3 | 1 | 0.472 0.200 0.999 | 10 | 8.362 | +1.638 | 18.15 | 1.63 | 0.00 |
| Sr4 | 1 | 0.960 0.204 0.988 | 10 | 8.358 | +1.642 | 18.50 | 1.64 | 0.00 |
| Sr5 | 1 | 0.515 0.806 0.657 | 10 | 8.375 | +1.625 | 19.28 | 1.66 | 0.00 |
| Sr6 | 1 | 0.358 0.474 0.337 | 10 | 8.374 | +1.626 | 17.75 | 1.62 | 0.00 |
| Eu1 | 1 | 0.858 0.468 0.329 | 17 | 15.418 | +1.582 | 19.66 | 1.67 | +6.90 |
| Eu2 | 1 | 0.854 0.971 0.346 | 17 | 15.407 | +1.593 | 19.89 | 1.68 | +6.90 |
| Eu3 | 1 | 0.355 0.975 0.341 | 17 | 15.409 | +1.591 | 19.60 | 1.67 | +6.90 |
| Mn1 | 1 | 0.198 0.181 0.708 | 15 | 13.549 | +1.451 | 11.21 | 1.39 | +4.41 |
| Mn2 | 1 | 0.617 0.445 0.645 | 15 | 13.538 | +1.462 | 11.66 | 1.41 | +4.40 |
| Co | 1 | 0.098 0.468 0.630 | 17 | 15.715 | +1.285 | 10.96 | 1.38 | -2.67 |
| Cl1 | 1 | 0.698 0.173 0.190 | 7 | 7.807 | -0.807 | 29.05 | 1.91 | -0.01 |
| Cl2 | 1 | 0.614 0.501 0.158 | 7 | 7.821 | -0.821 | 30.02 | 1.93 | 0.00 |
| Cl3 | 1 | 0.121 0.491 0.157 | 7 | 7.820 | -0.820 | 30.39 | 1.94 | -0.01 |
| Cl4 | 1 | 0.810 0.397 0.931 | 7 | 7.809 | -0.809 | 29.86 | 1.92 | 0.00 |
| Cl5 | 1 | 0.511 0.785 0.259 | 7 | 7.789 | -0.789 | 24.94 | 1.81 | -0.01 |
| Cl6 | 1 | 0.687 0.701 0.483 | 7 | 7.801 | -0.801 | 29.70 | 1.92 | 0.00 |
| Cl7 | 1 | 0.827 0.904 0.084 | 7 | 7.802 | -0.802 | 26.84 | 1.86 | -0.01 |
| Cl8 | 1 | 0.006 0.771 0.267 | 7 | 7.786 | -0.786 | 26.94 | 1.86 | -0.02 |
| Cl9 | 1 | 0.308 0.377 0.921 | 7 | 7.808 | -0.808 | 27.60 | 1.87 | +0.02 |
| Cl10 | 1 | 0.219 0.661 0.806 | 7 | 7.759 | -0.759 | 30.83 | 1.95 | -0.03 |
| Cl11 | 1 | 0.682 0.663 0.808 | 7 | 7.791 | -0.791 | 30.97 | 1.95 | +0.02 |
| Cl12 | 1 | 0.637 0.041 0.501 | 7 | 7.783 | -0.783 | 29.51 | 1.92 | -0.01 |
| Cl13 | 1 | 0.112 0.999 0.861 | 7 | 7.792 | -0.792 | 32.41 | 1.98 | +0.03 |
| Cl14 | 1 | 0.311 0.892 0.079 | 7 | 7.798 | -0.798 | 26.21 | 1.84 | -0.01 |
| Cl15 | 1 | 0.478 0.204 0.725 | 7 | 7.741 | -0.741 | 28.91 | 1.90 | +0.04 |
| Cl16 | 1 | 0.617 0.994 0.882 | 7 | 7.809 | -0.809 | 29.63 | 1.92 | 0.00 |
| Cl17 | 1 | 0.132 0.023 0.514 | 7 | 7.762 | -0.762 | 32.31 | 1.98 | +0.01 |
| Cl18 | 1 | 0.015 0.302 0.421 | 7 | 7.756 | -0.756 | 26.13 | 1.84 | -0.04 |
| Cl19 | 1 | 0.536 0.309 0.425 | 7 | 7.775 | -0.775 | 25.93 | 1.84 | +0.01 |
| Cl20 | 1 | 0.219 0.165 0.203 | 7 | 7.822 | -0.822 | 30.51 | 1.94 | -0.01 |
| Cl21 | 1 | 0.891 0.537 0.595 | 7 | 7.694 | -0.694 | 28.44 | 1.89 | -0.01 |
| Cl22 | 1 | 0.967 0.230 0.721 | 7 | 7.707 | -0.707 | 28.64 | 1.90 | -0.01 |
| Cl23 | 1 | 0.245 0.693 0.476 | 7 | 7.781 | -0.781 | 28.62 | 1.90 | -0.02 |
| Cl24 | 1 | 0.347 0.447 0.612 | 7 | 7.763 | -0.763 | 23.30 | 1.77 | +0.01 |

For an error bar the charges were found again in r²SCAN+U with lighter settings: 500 eV, a 1×1×1 mesh, a grid of 128×144×160 points and no rVV10.

```
* Integrated atomic properties
# Integrable properties 1 to 4
# Id   cp   ncp   Name  Z   mult     Volume            Pop             Lap          electrons
  1    1    1      Cl   17  --   1.96019251E+02  1.73026629E+01 -2.21519049E-01  7.80843927E+00
  2    2    2      Cl   17  --   2.02583560E+02  1.74057590E+01 -3.03344766E-01  7.82194783E+00
  3    3    3      Cl   17  --   2.05070999E+02  1.75930390E+01  8.73376971E-01  7.82105437E+00
  4    4    4      Cl   17  --   2.01505260E+02  1.76992771E+01 -3.65397364E-01  7.81049952E+00
  5    5    5      Cl   17  --   1.68300396E+02  1.73606308E+01  3.40785290E-01  7.79016404E+00
  6    6    6      Cl   17  --   2.00322531E+02  1.87333174E+01 -5.86958183E+00  7.80197022E+00
  7    7    7      Cl   17  --   1.81079322E+02  1.75896210E+01  2.37034785E-01  7.80346057E+00
  8    8    8      Cl   17  --   1.81667873E+02  1.76141428E+01 -9.62523446E-01  7.78715104E+00
  9    9    9      Cl   17  --   1.86283179E+02  1.74171088E+01 -6.43368531E-01  7.80973774E+00
  10   10   10     Cl   17  --   2.08257510E+02  1.93874886E+01 -1.74458540E-01  7.76188649E+00
  11   11   11     Cl   17  --   2.09055311E+02  1.74703904E+01  1.38536731E-01  7.79239028E+00
  12   12   12     Cl   17  --   1.98985583E+02  1.75414017E+01  3.50054905E+00  7.78313671E+00
  13   13   13     Cl   17  --   2.18620071E+02  1.74882383E+01  2.04933849E+00  7.79354450E+00
  14   14   14     Cl   17  --   1.76857907E+02  1.73136541E+01 -3.60239301E-01  7.79943949E+00
  15   15   15     Cl   17  --   1.95243089E+02  1.82123885E+01  5.13624085E+00  7.74386537E+00
  16   16   16     Cl   17  --   1.99811220E+02  1.94609237E+01  1.05526870E+00  7.80985298E+00
  17   17   17     Cl   17  --   2.18100434E+02  1.75464680E+01  1.07185066E+00  7.76328185E+00
  18   18   18     Cl   17  --   1.76386075E+02  1.74172720E+01 -6.80984716E-01  7.75916700E+00
  19   19   19     Cl   17  --   1.74987985E+02  1.76279852E+01  4.83307664E-02  7.77668152E+00
  20   20   20     Cl   17  --   2.05813988E+02  1.75417113E+01 -2.95953959E-01  7.82413853E+00
  21   21   21     Cl   17  --   1.92002347E+02  1.79112286E+01  1.77512518E+00  7.69515566E+00
  22   22   22     Cl   17  --   1.93581113E+02  1.73745484E+01 -4.65667530E+00  7.71041541E+00
  23   23   23     Cl   17  --   1.93080278E+02  1.74437087E+01  1.88196330E+00  7.78334793E+00
  24   24   24     Cl   17  --   1.57297644E+02  1.77984718E+01  8.02329875E+00  7.76739858E+00
  25   25   25     Mn   25  --   7.55659670E+01  2.38789599E+01 -2.16498217E-01  1.35428445E+01
  26   26   26     Mn   25  --   7.85374793E+01  2.56537994E+01 -1.03365071E+01  1.35332522E+01
  27   27   27     Co   27  --   7.36778542E+01  2.47652090E+01  1.87080097E+00  1.57097746E+01
  28   28   28     Sr   38  --   1.28946265E+02  3.58531296E+01 -6.51955698E-01  8.34662717E+00
  29   29   29     Sr   38  --   1.22824678E+02  3.49202446E+01  9.11103518E-01  8.36629139E+00
  30   30   30     Sr   38  --   1.22432822E+02  3.50030899E+01  6.23030184E-02  8.35829153E+00
  31   31   31     Sr   38  --   1.24784146E+02  3.54197920E+01 -8.64884554E-01  8.35452755E+00
  32   32   32     Sr   38  --   1.30414941E+02  4.54605173E+01 -2.00718080E+00  8.37243328E+00
  33   33   33     Sr   38  --   1.19729389E+02  3.56484242E+01 -7.25385820E-01  8.37025566E+00
  34   34   34     Eu   63  --   1.32763648E+02  5.79333843E+01 -3.43886133E-01  1.54159336E+01
  35   35   35     Eu   63  --   1.34269823E+02  5.79311882E+01  5.96925717E-01  1.54044828E+01
  36   36   36     Eu   63  --   1.32315448E+02  5.75635637E+01  1.07512381E-01  1.54071588E+01
------------------------------------------------------------------------------------------------
  Sum                            6.01717539E+03  8.96282740E+02 -2.01814954E-12  3.26000000E+02
```

critic2 took 10.5 s, reading the grids included, with 16 threads (Intel(R) Xeon(R) Processor).

Then they were found with those settings in the hybrid HSE06, with no U.

```
       N       E                     dE             d eps       ncg     rms          rms(c)
DAV:   1    -0.289993714908E+03   -0.28999E+03   -0.58051E+00  1088   0.168E+01    0.108E+01
DAV:   2    -0.290056076080E+03   -0.62361E-01   -0.56354E-01  1488   0.499E+00    0.111E+01
DAV:   3    -0.290059433750E+03   -0.33577E-02   -0.57635E-02  1456   0.234E+00    0.932E+00
DAV:   4    -0.290059472814E+03   -0.39064E-04   -0.13286E-02   944   0.893E-01    0.707E+00
DAV:   5    -0.290059538320E+03   -0.65506E-04   -0.89653E-03   880   0.596E-01    0.544E+00
DAV:   6    -0.290059543810E+03   -0.54894E-05   -0.32040E-03   688   0.454E-01    0.411E+00
DAV:   7    -0.290059629861E+03   -0.86051E-04   -0.24014E-03   592   0.431E-01    0.310E+00
DAV:   8    -0.290059791042E+03   -0.16118E-03   -0.22661E-03   656   0.369E-01    0.235E+00
DAV:   9    -0.290059882041E+03   -0.90998E-04   -0.52176E-04   528   0.381E-01    0.177E+00
DAV:  10    -0.290059986896E+03   -0.10485E-03   -0.61832E-04   512   0.329E-01    0.134E+00
DAV:  11    -0.290060091480E+03   -0.10458E-03   -0.44979E-04   480   0.327E-01    0.102E+00
DAV:  12    -0.290060207399E+03   -0.11592E-03   -0.54664E-04   512   0.287E-01    0.788E-01
DAV:  13    -0.290060353742E+03   -0.14634E-03   -0.83215E-04   512   0.288E-01    0.601E-01
DAV:  14    -0.290060456167E+03   -0.10243E-03   -0.26273E-04   480   0.268E-01
   1 F= -.29006046E+03 E0= -.29006046E+03  d E =-.381488E-10  mag=    28.0000
```

```
* Integrated atomic properties
# Integrable properties 1 to 4
# Id   cp   ncp   Name  Z   mult     Volume            Pop             Lap          electrons
  1    1    1      Cl   17  --   1.95993380E+02  1.73064491E+01 -2.32968182E-01  7.81217092E+00
  2    2    2      Cl   17  --   2.02610492E+02  1.74089698E+01 -3.13106634E-01  7.82502830E+00
  3    3    3      Cl   17  --   2.05086171E+02  1.75959718E+01  8.91235260E-01  7.82395023E+00
  4    4    4      Cl   17  --   2.01489340E+02  1.77002831E+01 -3.30021728E-01  7.81164063E+00
  5    5    5      Cl   17  --   1.68216680E+02  1.73626865E+01  2.01328219E-01  7.79218783E+00
  6    6    6      Cl   17  --   2.00241485E+02  1.87353721E+01 -5.90852111E+00  7.80385402E+00
  7    7    7      Cl   17  --   1.81002042E+02  1.75908205E+01  1.42990794E-01  7.80480380E+00
  8    8    8      Cl   17  --   1.81515651E+02  1.76167093E+01 -9.40425364E-01  7.78980814E+00
  9    9    9      Cl   17  --   1.86158429E+02  1.74156704E+01 -7.24135401E-01  7.80817932E+00
  10   10   10     Cl   17  --   2.08122792E+02  1.93842863E+01 -1.67888067E-01  7.75896030E+00
  11   11   11     Cl   17  --   2.08885976E+02  1.74676085E+01  8.78912650E-02  7.78971203E+00
  12   12   12     Cl   17  --   1.98852128E+02  1.75440432E+01  3.49964635E+00  7.78598429E+00
  13   13   13     Cl   17  --   2.18503440E+02  1.74852910E+01  2.07700466E+00  7.79082458E+00
  14   14   14     Cl   17  --   1.76781070E+02  1.73148154E+01 -2.61545257E-01  7.80073294E+00
  15   15   15     Cl   17  --   1.94864106E+02  1.82041831E+01  5.31669471E+00  7.73568580E+00
  16   16   16     Cl   17  --   1.99753289E+02  1.94619310E+01  9.10203600E-01  7.81115070E+00
  17   17   17     Cl   17  --   2.17831074E+02  1.75441362E+01  1.11292500E+00  7.76114849E+00
  18   18   18     Cl   17  --   1.76141308E+02  1.74159881E+01 -6.66338439E-01  7.75769096E+00
  19   19   19     Cl   17  --   1.74724198E+02  1.76262579E+01  3.50066336E-04  7.77469538E+00
  20   20   20     Cl   17  --   2.05844787E+02  1.75454282E+01 -2.71102388E-01  7.82779212E+00
  21   21   21     Cl   17  --   1.91556284E+02  1.79025683E+01  1.96220283E+00  7.68647879E+00
  22   22   22     Cl   17  --   1.93204201E+02  1.73656419E+01 -4.51287393E+00  7.70150638E+00
  23   23   23     Cl   17  --   1.92958208E+02  1.74444795E+01  1.81271309E+00  7.78394917E+00
  24   24   24     Cl   17  --   1.56903900E+02  1.77912502E+01  7.71642602E+00  7.75984446E+00
  25   25   25     Mn   25  --   7.65523435E+01  2.38989640E+01 -5.04613947E-01  1.35625440E+01
  26   26   26     Mn   25  --   7.94784768E+01  2.56726603E+01 -9.96852988E+00  1.35516652E+01
  27   27   27     Co   27  --   7.44981217E+01  2.47822970E+01  1.61681369E+00  1.57267052E+01
  28   28   28     Sr   38  --   1.28981012E+02  3.58506530E+01 -5.16730871E-01  8.34430707E+00
  29   29   29     Sr   38  --   1.22815985E+02  3.49173755E+01  8.05125199E-01  8.36348238E+00
  30   30   30     Sr   38  --   1.22401561E+02  3.50003564E+01  2.67020126E-01  8.35552598E+00
  31   31   31     Sr   38  --   1.24761930E+02  3.54170425E+01 -9.29727903E-01  8.35178511E+00
  32   32   32     Sr   38  --   1.30460124E+02  4.54581994E+01 -1.99746346E+00  8.37017922E+00
  33   33   33     Sr   38  --   1.19692581E+02  3.56456614E+01 -6.70580485E-01  8.36735297E+00
  34   34   34     Eu   63  --   1.33083234E+02  5.79272524E+01 -3.38330273E-01  1.54097119E+01
  35   35   35     Eu   63  --   1.34602419E+02  5.79249585E+01  5.91239451E-01  1.53983189E+01
  36   36   36     Eu   63  --   1.32607168E+02  5.75569776E+01  2.43092990E-01  1.54006424E+01
------------------------------------------------------------------------------------------------
  Sum                            6.01717539E+03  8.96283239E+02 -2.47018794E-11  3.26000000E+02
```

The error bar is the root of the sum of the squares of the two changes in each element's mean. It covers the settings and the choice between these two functionals, and not the choice of how to divide space.

| Element | First run (e) | Lighter settings (e) | HSE06 (e) | ± |
| --- | --- | --- | --- | --- |
| Sr | +1.635 | +1.639 | +1.641 | 0.004 |
| Eu | +1.588 | +1.591 | +1.597 | 0.007 |
| Mn | +1.457 | +1.462 | +1.443 | 0.020 |
| Co | +1.285 | +1.290 | +1.273 | 0.018 |
| Cl | -0.782 | -0.784 | -0.783 | 0.002 |

Hirshfeld's rule divides space otherwise. It shares the density at each point among the atoms in proportion to their free, neutral densities, and usually gives smaller charges. Here it was applied to the smooth valence density of the first run.

```
* Integrated atomic properties
# Integrable properties 1 to 4
# Id   cp   ncp   Name  Z   mult     Volume            Pop             Lap          electrons
  1    1    1      Cl   17  --   1.40988930E+02  1.68561518E+01 -1.55041689E+00  7.14690199E+00
  2    2    2      Cl   17  --   1.44028893E+02  1.71160001E+01 -1.56226856E+00  7.15925563E+00
  3    3    3      Cl   17  --   1.44857362E+02  1.72552200E+01 -1.56450394E+00  7.15770637E+00
  4    4    4      Cl   17  --   1.48484007E+02  1.69954210E+01 -1.40767268E+00  7.21083119E+00
  5    5    5      Cl   17  --   1.29056419E+02  1.69070562E+01 -1.48001174E+00  7.15735881E+00
  6    6    6      Cl   17  --   1.44943290E+02  1.71718317E+01 -1.47246872E+00  7.16596646E+00
  7    7    7      Cl   17  --   1.35499340E+02  1.70618924E+01 -1.50907597E+00  7.16225952E+00
  8    8    8      Cl   17  --   1.35838167E+02  1.73535455E+01 -1.44688745E+00  7.15896301E+00
  9    9    9      Cl   17  --   1.38054169E+02  1.72681709E+01 -1.50081543E+00  7.16187677E+00
  10   10   10     Cl   17  --   1.48877830E+02  1.79448378E+01 -1.41391055E+00  7.11721371E+00
  11   11   11     Cl   17  --   1.48723953E+02  1.73603965E+01 -1.47818695E+00  7.12760842E+00
  12   12   12     Cl   17  --   1.48396272E+02  1.71493010E+01 -1.32223856E+00  7.20450190E+00
  13   13   13     Cl   17  --   1.54357095E+02  1.71780665E+01 -1.42800812E+00  7.14106681E+00
  14   14   14     Cl   17  --   1.33335375E+02  1.71572731E+01 -1.50811906E+00  7.15903949E+00
  15   15   15     Cl   17  --   1.44640870E+02  1.69698606E+01 -1.25680113E+00  7.09910084E+00
  16   16   16     Cl   17  --   1.44426311E+02  1.70232482E+01 -1.51153136E+00  7.16985221E+00
  17   17   17     Cl   17  --   1.57735525E+02  1.73536148E+01 -1.28251976E+00  7.15848170E+00
  18   18   18     Cl   17  --   1.34004627E+02  1.69770371E+01 -1.39306858E+00  7.13052262E+00
  19   19   19     Cl   17  --   1.32908765E+02  1.69864279E+01 -1.42665285E+00  7.13505268E+00
  20   20   20     Cl   17  --   1.45941889E+02  1.74751166E+01 -1.55082185E+00  7.16660992E+00
  21   21   21     Cl   17  --   1.45555521E+02  1.68428250E+01 -1.09697937E+00  7.08237738E+00
  22   22   22     Cl   17  --   1.45770204E+02  1.67663786E+01 -1.16978273E+00  7.08818021E+00
  23   23   23     Cl   17  --   1.40767652E+02  1.68250680E+01 -1.48526758E+00  7.13189269E+00
  24   24   24     Cl   17  --   1.19472164E+02  1.67089768E+01 -1.42745265E+00  7.04652285E+00
  25   25   25     Mn   25  --   1.54758855E+02  2.46581536E+01  2.03002520E+00  1.47250322E+01
  26   26   26     Mn   25  --   1.53640096E+02  2.47539366E+01  2.00060773E+00  1.46857494E+01
  27   27   27     Co   27  --   1.31698174E+02  2.63600117E+01  1.50544381E+00  1.67188826E+01
  28   28   28     Sr   38  --   2.58658540E+02  3.69570459E+01  3.21860837E+00  9.67099262E+00
  29   29   29     Sr   38  --   2.30950781E+02  3.65960924E+01  3.21281526E+00  9.70769287E+00
  30   30   30     Sr   38  --   2.33716299E+02  3.67403901E+01  3.28695408E+00  9.72207414E+00
  31   31   31     Sr   38  --   2.40626722E+02  3.70923239E+01  3.25453048E+00  9.70390347E+00
  32   32   32     Sr   38  --   2.68222529E+02  3.69238364E+01  3.14115385E+00  9.67894925E+00
  33   33   33     Sr   38  --   2.20657354E+02  3.69494454E+01  3.30087029E+00  9.74555394E+00
  34   34   34     Eu   63  --   2.36708720E+02  6.34686389E+01  3.08469712E+00  1.67412671E+01
  35   35   35     Eu   63  --   2.43461656E+02  6.05570480E+01  3.09471241E+00  1.67254201E+01
  36   36   36     Eu   63  --   2.37411031E+02  6.05095103E+01  3.11504390E+00  1.67353388E+01
------------------------------------------------------------------------------------------------
  Sum                            6.01717539E+03  8.92270151E+02 -4.27904823E-10  3.26000000E+02
```

critic2 took 34.8 s, reading the grids included, with 16 threads (AMD EPYC).

| Element | Valence | Mean N | Hirshfeld charge (e) | Bader charge (e) |
| --- | --- | --- | --- | --- |
| Sr | 10 | 9.705 | +0.295 | +1.635 |
| Eu | 17 | 16.734 | +0.266 | +1.588 |
| Mn | 15 | 14.705 | +0.295 | +1.457 |
| Co | 17 | 16.719 | +0.281 | +1.285 |
| Cl | 7 | 7.143 | -0.143 | -0.782 |

The nominal charges are oxidation states that were assumed with the composition, and not calculated, so they need not be this structure's. Against them the mean Bader charges are Sr +1.64 for +2 (82%), Eu +1.59 for +2 (79%), Mn +1.46 for +2 (73%), Co +1.28 for +2 (64%) and Cl -0.78 for -1 (78%).

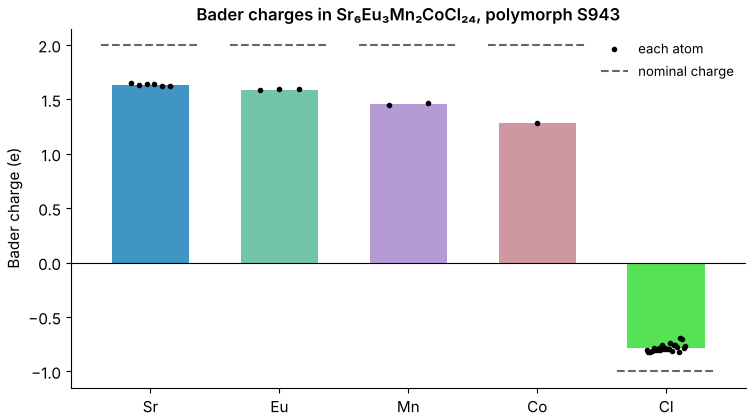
The Bader charge of each atom (dots) and each element's mean (bars), with the assumed nominal charges (dashed).

Neighbours are pairs with no third atom in the sphere that they span, and within 1.2 times either atom's nearest distance, with each distance scaled by the two covalent radii. A contact with under a fifth of the density of the densest one between the same elements is left out, as is one whose line dips twice. Along each pair's straight line the density of all electrons was interpolated, and its least value found. That lies close to the bond critical point of an unbent bond. It is low where closed shells touch, and higher where electrons are shared. Its place divides the distance into two radii.

| Pair | Distance (Å) | In the cell | Least density (e/Å³) | First radius (Å) | Second radius (Å) |
| --- | --- | --- | --- | --- | --- |
| Mn2–Cl21 | 2.340 | 1 | 0.433 | 1.05 | 1.29 |
| Mn1–Cl22 | 2.383 | 1 | 0.405 | 1.07 | 1.31 |
| Mn2–Cl15 | 2.391 | 1 | 0.395 | 1.08 | 1.32 |
| Mn1–Cl17 | 2.438 | 1 | 0.359 | 1.10 | 1.34 |
| Mn1–Cl13 | 2.464 | 1 | 0.334 | 1.11 | 1.36 |
| Mn1–Cl15 | 2.487 | 1 | 0.324 | 1.12 | 1.37 |
| Mn2–Cl24 | 2.509 | 1 | 0.292 | 1.13 | 1.38 |
| Mn2–Cl11 | 2.519 | 1 | 0.302 | 1.13 | 1.39 |
| Mn2–Cl19 | 2.612 | 1 | 0.252 | 1.18 | 1.44 |
| Mn1–Cl24 | 2.669 | 1 | 0.214 | 1.20 | 1.47 |
| Mn1–Cl9 | 2.782 | 1 | 0.176 | 1.25 | 1.53 |
| Co–Cl21 | 2.327 | 1 | 0.424 | 1.02 | 1.30 |
| Co–Cl24 | 2.398 | 1 | 0.355 | 1.08 | 1.32 |
| Co–Cl22 | 2.417 | 1 | 0.357 | 1.06 | 1.35 |
| Co–Cl10 | 2.464 | 1 | 0.320 | 1.08 | 1.38 |
| Co–Cl18 | 2.614 | 1 | 0.236 | 1.15 | 1.46 |
| Co–Cl23 | 2.772 | 1 | 0.174 | 1.22 | 1.55 |
| Eu1–Cl8 | 2.814 | 1 | 0.233 | 1.38 | 1.44 |
| Eu1–Cl1 | 2.863 | 1 | 0.213 | 1.40 | 1.46 |
| Eu1–Cl18 | 2.881 | 1 | 0.202 | 1.41 | 1.47 |
| Eu1–Cl19 | 2.905 | 1 | 0.191 | 1.42 | 1.48 |
| Eu3–Cl12 | 2.908 | 1 | 0.192 | 1.42 | 1.48 |
| Eu2–Cl12 | 2.916 | 1 | 0.189 | 1.43 | 1.49 |
| Eu2–Cl5 | 2.924 | 1 | 0.183 | 1.43 | 1.49 |
| Eu3–Cl5 | 2.924 | 1 | 0.183 | 1.43 | 1.49 |
| Eu2–Cl18 | 2.925 | 1 | 0.177 | 1.43 | 1.49 |
| Eu2–Cl7 | 2.927 | 1 | 0.181 | 1.43 | 1.49 |
| Eu3–Cl14 | 2.939 | 1 | 0.175 | 1.44 | 1.50 |
| Eu3–Cl8 | 2.958 | 1 | 0.171 | 1.45 | 1.51 |
| Eu2–Cl6 | 2.968 | 1 | 0.163 | 1.45 | 1.51 |
| Eu2–Cl17 | 2.972 | 1 | 0.164 | 1.46 | 1.52 |
| Eu2–Cl8 | 2.973 | 1 | 0.166 | 1.46 | 1.52 |
| Eu1–Cl21 | 2.974 | 1 | 0.162 | 1.46 | 1.52 |
| Eu3–Cl19 | 2.976 | 1 | 0.160 | 1.46 | 1.52 |
| Eu3–Cl17 | 2.989 | 1 | 0.157 | 1.46 | 1.52 |
| Eu1–Cl3 | 3.025 | 1 | 0.148 | 1.48 | 1.54 |
| Eu3–Cl23 | 3.046 | 1 | 0.134 | 1.49 | 1.55 |
| Eu1–Cl2 | 3.083 | 1 | 0.131 | 1.51 | 1.57 |
| Eu3–Cl20 | 3.188 | 1 | 0.105 | 1.53 | 1.66 |
| Eu3–Cl1 | 3.397 | 1 | 0.066 | 1.63 | 1.77 |
| Eu2–Cl20 | 3.490 | 1 | 0.055 | 1.68 | 1.81 |
| Eu1–Cl23 | 3.499 | 1 | 0.052 | 1.68 | 1.82 |
| Sr1–Cl4 | 2.804 | 1 | 0.213 | 1.35 | 1.46 |
| Sr5–Cl12 | 2.839 | 1 | 0.202 | 1.36 | 1.48 |
| Sr5–Cl16 | 2.847 | 1 | 0.194 | 1.37 | 1.48 |
| Sr2–Cl5 | 2.852 | 1 | 0.193 | 1.37 | 1.48 |
| Sr1–Cl14 | 2.870 | 1 | 0.184 | 1.38 | 1.49 |
| Sr2–Cl9 | 2.899 | 1 | 0.170 | 1.39 | 1.51 |
| Sr5–Cl23 | 2.904 | 1 | 0.172 | 1.39 | 1.51 |
| Sr5–Cl6 | 2.918 | 1 | 0.169 | 1.40 | 1.52 |
| Sr1–Cl7 | 2.920 | 1 | 0.166 | 1.40 | 1.52 |
| Sr4–Cl4 | 2.932 | 1 | 0.160 | 1.41 | 1.52 |
| Sr3–Cl14 | 2.937 | 1 | 0.158 | 1.41 | 1.53 |
| Sr2–Cl14 | 2.940 | 1 | 0.158 | 1.41 | 1.53 |
| Sr4–Cl7 | 2.944 | 1 | 0.156 | 1.41 | 1.53 |
| Sr6–Cl5 | 2.947 | 1 | 0.155 | 1.41 | 1.53 |
| Sr3–Cl4 | 2.949 | 1 | 0.154 | 1.42 | 1.53 |
| Sr1–Cl13 | 2.950 | 1 | 0.147 | 1.42 | 1.53 |
| Sr6–Cl20 | 2.953 | 1 | 0.157 | 1.42 | 1.54 |
| Sr3–Cl9 | 2.958 | 1 | 0.151 | 1.42 | 1.54 |
| Sr4–Cl3 | 2.976 | 1 | 0.148 | 1.43 | 1.55 |
| Sr4–Cl9 | 2.981 | 1 | 0.144 | 1.43 | 1.55 |
| Sr2–Cl7 | 3.003 | 1 | 0.138 | 1.44 | 1.56 |
| Sr6–Cl19 | 3.005 | 1 | 0.138 | 1.44 | 1.56 |
| Sr6–Cl18 | 3.009 | 1 | 0.137 | 1.44 | 1.56 |
| Sr3–Cl2 | 3.010 | 1 | 0.138 | 1.44 | 1.57 |
| Sr4–Cl16 | 3.017 | 1 | 0.131 | 1.45 | 1.57 |
| Sr5–Cl10 | 3.017 | 1 | 0.134 | 1.45 | 1.57 |
| Sr4–Cl22 | 3.021 | 1 | 0.129 | 1.45 | 1.57 |
| Sr6–Cl2 | 3.025 | 1 | 0.133 | 1.45 | 1.57 |
| Sr2–Cl16 | 3.029 | 1 | 0.133 | 1.45 | 1.58 |
| Sr2–Cl11 | 3.033 | 1 | 0.128 | 1.46 | 1.58 |
| Sr6–Cl3 | 3.034 | 1 | 0.130 | 1.46 | 1.58 |
| Sr2–Cl10 | 3.058 | 1 | 0.120 | 1.47 | 1.59 |
| Sr3–Cl15 | 3.066 | 1 | 0.118 | 1.47 | 1.59 |
| Sr3–Cl1 | 3.084 | 1 | 0.116 | 1.48 | 1.60 |
| Sr6–Cl23 | 3.094 | 1 | 0.114 | 1.49 | 1.61 |
| Sr5–Cl11 | 3.100 | 1 | 0.112 | 1.49 | 1.61 |
| Sr6–Cl24 | 3.102 | 1 | 0.106 | 1.49 | 1.61 |
| Sr3–Cl16 | 3.104 | 1 | 0.108 | 1.49 | 1.61 |
| Sr6–Cl6 | 3.127 | 1 | 0.107 | 1.47 | 1.66 |
| Sr5–Cl24 | 3.135 | 1 | 0.099 | 1.50 | 1.63 |
| Sr1–Cl11 | 3.141 | 1 | 0.099 | 1.51 | 1.63 |
| Sr1–Cl8 | 3.148 | 1 | 0.101 | 1.48 | 1.67 |
| Sr1–Cl10 | 3.175 | 1 | 0.091 | 1.52 | 1.65 |
| Sr3–Cl20 | 3.180 | 1 | 0.095 | 1.49 | 1.69 |
| Sr4–Cl13 | 3.183 | 1 | 0.094 | 1.50 | 1.69 |
| Sr4–Cl1 | 3.234 | 1 | 0.084 | 1.52 | 1.71 |
| Sr3–Cl13 | 3.249 | 1 | 0.081 | 1.53 | 1.72 |
| Sr2–Cl2 | 3.400 | 1 | 0.059 | 1.60 | 1.80 |
| Sr2–Cl3 | 3.488 | 1 | 0.049 | 1.64 | 1.85 |
| Sr4–Cl20 | 3.532 | 1 | 0.045 | 1.66 | 1.87 |
| Sr5–Co | 3.730 | 1 | 0.048 | 1.75 | 1.98 |
| Sr2–Sr5 | 4.079 | 1 | 0.031 | 2.04 | 2.04 |

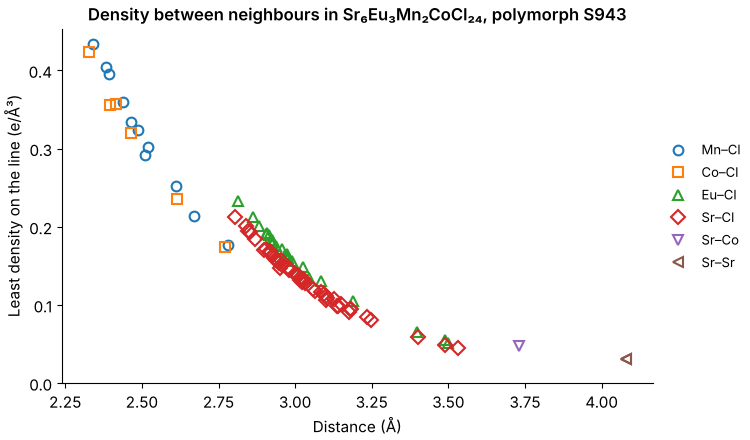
The least electron density on the straight line between each pair of neighbours, against their distance.

This is the density in e/Å³ along the densest contact of each pair of elements, against the share of the way from the first atom to the second.

| Share | Mn–Cl, 2.34 Å | Co–Cl, 2.33 Å | Eu–Cl, 2.81 Å | Sr–Cl, 2.80 Å | Sr–Co, 3.73 Å | Sr–Sr, 4.08 Å |
| --- | --- | --- | --- | --- | --- | --- |
| 0.15 | 18.1 | 21.4 | 22.3 | 9.68 | 3.72 | 3.07 |
| 0.20 | 9.43 | 9.51 | 6.5 | 3.68 | 1.82 | 1.37 |
| 0.25 | 4.16 | 3.76 | 3.12 | 2.17 | 0.775 | 0.512 |
| 0.30 | 1.81 | 1.54 | 1.61 | 1.2 | 0.301 | 0.181 |
| 0.35 | 0.866 | 0.744 | 0.815 | 0.625 | 0.123 | 0.0726 |
| 0.40 | 0.52 | 0.475 | 0.428 | 0.339 | 0.0636 | 0.0405 |
| 0.45 | 0.433 | 0.424 | 0.266 | 0.228 | 0.0486 | 0.0322 |
| 0.50 | 0.477 | 0.482 | 0.234 | 0.219 | 0.05 | 0.0307 |
| 0.55 | 0.612 | 0.621 | 0.286 | 0.283 | 0.0598 | 0.0327 |
| 0.60 | 0.834 | 0.842 | 0.418 | 0.421 | 0.0791 | 0.0412 |
| 0.65 | 1.15 | 1.16 | 0.651 | 0.659 | 0.119 | 0.073 |
| 0.70 | 1.55 | 1.55 | 1.02 | 1.02 | 0.214 | 0.18 |
| 0.75 | 1.96 | 1.95 | 1.51 | 1.52 | 0.499 | 0.509 |
| 0.80 | 2.57 | 2.58 | 2.02 | 2.02 | 1.52 | 1.36 |
| 0.85 | 7.21 | 7.4 | 3.35 | 3.38 | 5.79 | 3.07 |

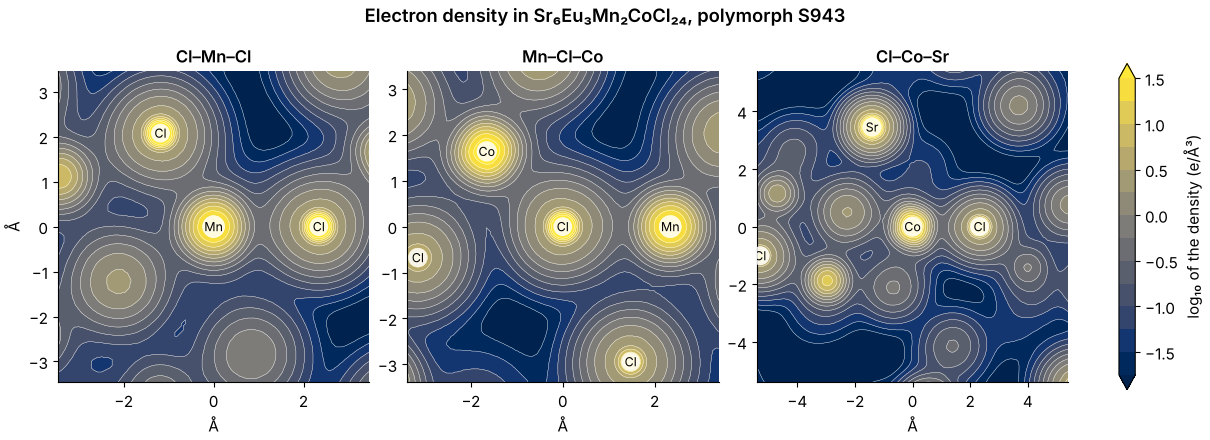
The density of all electrons in planes through Cl–Mn–Cl, Mn–Cl–Co and Cl–Co–Sr, with contours a quarter of a decade apart. Atoms within 0.35 Å of a plane are labelled.

The electron localisation function, ELF, is near 1 where electrons pair, 0.5 in a uniform gas, and near 0 between closed shells. It was found from the smooth valence orbitals, as the mean of the two spins', on a grid of 56×60×70 points, so it is only qualitative near a nucleus, and means nothing inside the cores. These are its values along the same lines.

| Share | Mn–Cl | Co–Cl | Eu–Cl | Sr–Cl | Sr–Co | Sr–Sr |
| --- | --- | --- | --- | --- | --- | --- |
| 0.25 | 0.64 | 0.36 | 0.77 | 0.88 | 0.81 | 0.75 |
| 0.30 | 0.44 | 0.20 | 0.72 | 0.83 | 0.50 | 0.33 |
| 0.35 | 0.20 | 0.11 | 0.57 | 0.62 | 0.11 | 0.05 |
| 0.40 | 0.11 | 0.09 | 0.30 | 0.27 | 0.02 | 0.02 |
| 0.45 | 0.21 | 0.20 | 0.10 | 0.10 | 0.02 | 0.02 |
| 0.50 | 0.45 | 0.46 | 0.12 | 0.14 | 0.03 | 0.02 |
| 0.55 | 0.68 | 0.71 | 0.35 | 0.43 | 0.05 | 0.02 |
| 0.60 | 0.82 | 0.84 | 0.70 | 0.73 | 0.07 | 0.02 |
| 0.65 | 0.87 | 0.87 | 0.84 | 0.85 | 0.12 | 0.04 |
| 0.70 | 0.87 | 0.87 | 0.88 | 0.88 | 0.21 | 0.30 |
| 0.75 | 0.83 | 0.83 | 0.88 | 0.88 | 0.38 | 0.73 |

| Pair | Mean ELF where the density is least |
| --- | --- |
| Mn–Cl | 0.19 |
| Co–Cl | 0.15 |
| Eu–Cl | 0.07 |
| Sr–Cl | 0.06 |
| Sr–Co | 0.02 |
| Sr–Sr | 0.02 |

Its maxima above 0.6 that lie over 0.45 Å from every nucleus mark bonding pairs, lone pairs, or the closed outer shell of an anion or a cation. One this close to a heavy atom can lie inside its core. In a void with almost no density the function is unreliable. Those over 0.5 Å beyond the nearest atom's covalent radius aren't listed. This is the highest beside each site.

| Nearest site | ELF | Fractional position | Distance (Å) | Next nearest | Its distance (Å) |
| --- | --- | --- | --- | --- | --- |
| Cl22 | 0.91 | 0.893 0.167 0.686 | 0.75 | Mn1 | 2.74 |
| Cl21 | 0.91 | 0.929 0.617 0.629 | 0.76 | Co | 2.58 |
| Cl15 | 0.91 | 0.482 0.133 0.686 | 0.80 | Cl12 | 2.82 |
| Cl24 | 0.90 | 0.339 0.433 0.543 | 0.77 | Sr6 | 2.36 |
| Cl12 | 0.90 | 0.679 0.117 0.543 | 0.77 | Cl22 | 3.00 |
| Cl10 | 0.90 | 0.161 0.700 0.829 | 0.82 | Sr1 | 2.46 |
| Sr5 | 0.90 | 0.607 0.850 0.671 | 0.76 | Cl16 | 2.61 |
| Sr1 | 0.90 | 0.018 0.800 0.000 | 0.73 | Cl13 | 2.46 |
| Cl19 | 0.90 | 0.482 0.217 0.414 | 0.81 | Eu3 | 2.18 |
| Sr2 | 0.90 | 0.518 0.783 0.014 | 0.71 | Cl16 | 2.49 |
| Cl17 | 0.89 | 0.089 0.933 0.529 | 0.82 | Mn1 | 2.79 |
| Sr4 | 0.89 | 0.000 0.267 0.957 | 0.69 | Cl9 | 2.56 |
| Cl18 | 0.89 | 0.107 0.333 0.400 | 0.80 | Sr6 | 2.23 |
| Cl11 | 0.89 | 0.768 0.700 0.843 | 0.78 | Sr1 | 2.41 |
| Sr3 | 0.89 | 0.500 0.267 0.971 | 0.69 | Cl9 | 2.54 |
| Cl7 | 0.89 | 0.839 0.917 0.157 | 0.82 | Eu2 | 2.12 |
| Sr6 | 0.89 | 0.321 0.400 0.357 | 0.71 | Cl20 | 2.54 |
| Cl5 | 0.89 | 0.500 0.767 0.186 | 0.81 | Sr2 | 2.04 |
| Cl9 | 0.89 | 0.357 0.467 0.929 | 0.79 | Sr2 | 2.14 |
| Cl4 | 0.89 | 0.804 0.383 0.857 | 0.82 | Cl22 | 2.92 |
| Cl13 | 0.89 | 0.196 0.033 0.900 | 0.79 | Sr3 | 2.48 |
| Cl14 | 0.89 | 0.375 0.867 0.057 | 0.76 | Sr2 | 2.22 |
| Cl16 | 0.89 | 0.571 0.050 0.900 | 0.84 | Sr3 | 2.28 |
| Cl8 | 0.89 | 0.000 0.750 0.200 | 0.75 | Sr1 | 2.41 |
| Cl2 | 0.89 | 0.571 0.417 0.114 | 0.84 | Sr3 | 2.17 |
| Cl20 | 0.89 | 0.250 0.250 0.243 | 0.83 | Sr6 | 2.13 |
| Cl3 | 0.89 | 0.143 0.567 0.129 | 0.78 | Cl14 | 2.96 |
| Cl23 | 0.89 | 0.286 0.650 0.429 | 0.84 | Sr6 | 2.28 |
| Cl6 | 0.89 | 0.750 0.667 0.486 | 0.79 | Cl21 | 2.58 |
| Cl1 | 0.89 | 0.696 0.100 0.214 | 0.79 | Eu2 | 2.81 |
| Eu1 | 0.80 | 0.821 0.400 0.343 | 0.63 | Cl1 | 2.47 |
| Eu3 | 0.80 | 0.321 0.900 0.314 | 0.69 | Cl5 | 2.53 |
| Eu2 | 0.80 | 0.821 0.900 0.314 | 0.68 | Cl8 | 2.57 |
| Mn1 | 0.72 | 0.214 0.217 0.743 | 0.47 | Cl9 | 2.31 |
| Mn2 | 0.72 | 0.625 0.417 0.614 | 0.45 | Cl21 | 2.19 |

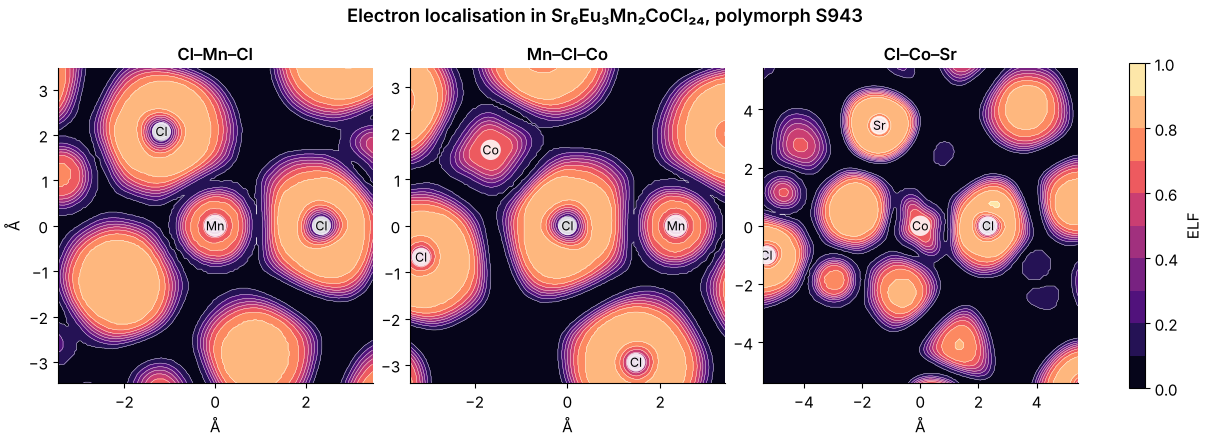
The electron localisation function of the valence electrons in planes through Cl–Mn–Cl, Mn–Cl–Co and Cl–Co–Sr. Atoms within 0.35 Å of a plane are labelled, and values inside their cores mean nothing. Any specks or ragged edges where the density is low are numerical noise.

VASP averages an electron's electrostatic energy in the smooth density over a small sphere round each nucleus. Between atoms of one element, a lower energy tends to bind the core electrons more tightly. It isn't a core level, which also feels exchange and correlation, and the true shape of the atom's own shells inside its sphere. So calculated core levels can split by more or less. These are VASP's values in eV, with the atoms in order of atomic number.

```
 average (electrostatic) potential at core
       1-149.4162       2-149.3671       3-149.4831       4-149.3859       5-149.4020
       6-149.5771       7-149.5591       8-149.4269       9-149.8436      10-150.3580
      11-150.2286      12-149.2002      13-149.9347      14-149.6149      15-150.2211
      16-149.6833      17-149.6353      18-149.9675      19-149.8180      20-149.2768
      21-150.5349      22-150.3917      23-149.9696      24-151.1179      25 -95.4735
      26 -95.7960      27 -93.8427      28 -62.0221      29 -61.8827      30 -61.7631
      31 -61.8902      32 -62.0743      33 -61.6866      34 -90.5116      35 -90.4720
      36 -90.4722
```

| Site | Energy at the core (eV) | Below the element's mean (eV) | Madelung potential of the Bader charges (V) | Of the nominal charges (V) |
| --- | --- | --- | --- | --- |
| Sr1 | -62.022 | +0.14 | -12.84 | -15.91 |
| Sr2 | -61.883 | 0.00 | -12.36 | -15.43 |
| Sr3 | -61.763 | -0.12 | -12.64 | -15.66 |
| Sr4 | -61.890 | 0.00 | -12.48 | -15.43 |
| Sr5 | -62.074 | +0.19 | -11.67 | -14.36 |
| Sr6 | -61.687 | -0.20 | -12.17 | -14.97 |
| Eu1 | -90.512 | +0.03 | -12.58 | -15.91 |
| Eu2 | -90.472 | -0.01 | -13.16 | -16.71 |
| Eu3 | -90.472 | -0.01 | -13.20 | -16.78 |
| Mn1 | -95.474 | -0.16 | -12.23 | -16.26 |
| Mn2 | -95.796 | +0.16 | -12.54 | -16.69 |
| Co | -93.843 | 0.00 | -11.30 | -16.37 |
| Cl1 | -149.416 | -0.39 | +6.20 | +7.48 |
| Cl2 | -149.367 | -0.44 | +6.63 | +7.93 |
| Cl3 | -149.483 | -0.33 | +6.79 | +8.14 |
| Cl4 | -149.386 | -0.42 | +6.65 | +8.07 |
| Cl5 | -149.402 | -0.41 | +6.54 | +8.02 |
| Cl6 | -149.577 | -0.23 | +6.69 | +8.37 |
| Cl7 | -149.559 | -0.25 | +6.58 | +7.85 |
| Cl8 | -149.427 | -0.38 | +5.96 | +7.37 |
| Cl9 | -149.844 | +0.03 | +8.05 | +10.15 |
| Cl10 | -150.358 | +0.55 | +7.29 | +9.91 |
| Cl11 | -150.229 | +0.42 | +7.52 | +9.59 |
| Cl12 | -149.200 | -0.61 | +5.74 | +7.20 |
| Cl13 | -149.935 | +0.13 | +7.07 | +8.93 |
| Cl14 | -149.615 | -0.19 | +6.67 | +7.98 |
| Cl15 | -150.221 | +0.41 | +6.92 | +9.59 |
| Cl16 | -149.683 | -0.13 | +6.70 | +7.95 |
| Cl17 | -149.635 | -0.17 | +6.11 | +8.21 |
| Cl18 | -149.968 | +0.16 | +6.92 | +9.50 |
| Cl19 | -149.818 | +0.01 | +6.93 | +9.05 |
| Cl20 | -149.277 | -0.53 | +6.34 | +7.55 |
| Cl21 | -150.535 | +0.73 | +6.69 | +10.17 |
| Cl22 | -150.392 | +0.58 | +6.78 | +10.08 |
| Cl23 | -149.970 | +0.16 | +6.95 | +9.16 |
| Cl24 | -151.118 | +1.31 | +9.41 | +13.24 |

The Madelung potentials are Ewald sums over point charges at the other nuclei. A higher one binds electrons more tightly, but it leaves out the atom's own charge and the shapes of its neighbours, so it need not follow small shifts. Their energy, E = ½ Σ qV, is -5.03 eV per atom with the Bader charges and -8.23 with the nominal ones.

## Elastic constants of Sr6Eu3Mn2CoCl24, polymorph S943

The elastic tensor says how hard the crystal is to deform in each way, and so whether it is mechanically stable, how stiff a polycrystal or a film of it would be, and how fast sound travels in it. It is found here by straining the cell a little, relaxing the atoms and reading the stress.

### The set-up

The calculations are in VASP, with the projector augmented-wave method, plane waves up to 600 eV and r²SCAN+rVV10 with a Hubbard U of 3 eV on Co's d shell (fitted to half of HSE06's gap), 4.1 eV on Eu's f shell (fitted to HSE06's gap) and 3 eV on Mn's d shell (fitted to half of HSE06's gap). The cell has 36 atoms, and its k-mesh is 3×2×2, centred on Γ. There is no spin–orbit coupling. Every distorted cell keeps that mesh and the same Fourier grids, of which the finer is 192×200×240, so that the errors of the grids cancel between cells. VASP calculates one fixed geometry at a time, which is called a point, and a quasi-Newton optimiser outside it moves the atoms between points, with a first guess at the curvatures that it corrects as it goes. The U comes from a separate calculation on this compound, and is held fixed as the cell is strained. No error bar here covers its uncertainty. The spins are in the lowest collinear order that was found for this structure. The cell's moment is 28.00 μB, and the moments within the atoms' spheres are 4.45, 4.44 μB on Mn, -2.67 μB on Co and 6.90, 6.90, 6.90 μB on Eu.

The U and these settings move the minimum a little, so the cell was relaxed again, from where an earlier relaxation had ended, and then the atoms alone. The points' volumes were 891.65, 891.65, 891.65, 909.60, 907.89, 905.69, 907.42, 906.75, 907.03, 907.17, 907.08, 907.16, 907.09, 907.09, 907.09, 907.09, 907.09, 907.09, 907.09, 907.09, 907.09, 907.09 and 907.09 Å³. A soft crystal's stress depends strongly on where its atoms sit, so the limit on forces is 3 meV/Å, or 6 after eight points. A relaxation that never meets its limits ends by calculating its best geometry again. VASP's input for the last of these points was:

```
ENCUT = 600
PREC = Normal
LASPH = True
GGA_COMPAT = False
LMAXMIX = 6
LREAL = False
ISIF = 2
ALGO = Normal
EDIFF = 1.8e-06
NELM = 100
NELMIN = 14
NBANDS = 218
ISMEAR = 0
SIGMA = 0.03
NGXF = 192
NGYF = 200
NGZF = 240
NGX = 60
NGY = 64
NGZ = 72
AMIX = 0.2
AMIX_MAG = 0.6
BMIX_MAG = 0.3
AMIN = 0.03
ISPIN = 2
MAGMOM = 0.0 0.0 0.0 0.0 0.0 0.0 0.0 0.0 0.0 0.0 0.0 0.0 0.0 0.0 0.0 0.0 0.0 0.0 0.0 0.0 0.0 0.0 0.0 0.0 4.363 4.361 -2.178 0.0 0.0 0.0 0.0 0.0 0.0 6.369 6.38 6.384
LDAU = True
LDAUTYPE = 2
LDAUL = -1 2 2 -1 3
LDAUU = 0.0 3.0 3.0 0.0 4.1
LDAUJ = 0 0 0 0 0
METAGGA = R2SCAN
LUSE_VDW = True
IVDW_NL = 2
BPARAM = 11.95
CPARAM = 0.0093
```

The run was last resumed at point 3, which starts the electrons afresh. There they settled in these cycles, whose columns are the step, the energy in eV, its change, the change of the band energy, the number of evaluations, and the residuals of the orbitals and of the density:

```
DAV:   1     0.381899195345E+04    0.38190E+04   -0.15993E+05 11280   0.180E+03
DAV:   2     0.124021008637E+03   -0.36950E+04   -0.34060E+04 11910   0.622E+02
DAV:   3    -0.549302027812E+03   -0.67332E+03   -0.65071E+03 13410   0.270E+02
DAV:   4    -0.591796850819E+03   -0.42495E+02   -0.41807E+02 13575   0.650E+01
DAV:   5    -0.594236493114E+03   -0.24396E+01   -0.23680E+01 10965   0.169E+01
DAV:   6    -0.594850952767E+03   -0.61446E+00   -0.60278E+00 12960   0.107E+01    0.757E+01
DAV:   7    -0.502693503817E+03    0.92157E+02   -0.13301E+02 12510   0.946E+01    0.531E+01
DAV:   8    -0.501082165884E+03    0.16113E+01   -0.58478E+01 13500   0.116E+02    0.360E+01
DAV:   9    -0.503521180806E+03   -0.24390E+01   -0.77516E+00 13335   0.227E+01    0.308E+01
DAV:  10    -0.503256642735E+03    0.26454E+00   -0.27498E+00 13905   0.134E+01    0.287E+01
DAV:  11    -0.503078143279E+03    0.17850E+00   -0.89968E-01 13905   0.117E+01    0.201E+01
DAV:  12    -0.502938616212E+03    0.13953E+00   -0.43307E+00 13485   0.362E+01    0.113E+01
DAV:  13    -0.503067310565E+03   -0.12869E+00   -0.11976E+00 13515   0.966E+00    0.785E+00
DAV:  14    -0.503104989942E+03   -0.37679E-01   -0.33366E-01 13830   0.100E+01    0.644E+00
DAV:  15    -0.503071456190E+03    0.33534E-01   -0.40662E-01 13050   0.106E+01    0.409E+00
DAV:  16    -0.503093357343E+03   -0.21901E-01   -0.86130E-02 13935   0.189E+00    0.245E+00
DAV:  17    -0.503103394135E+03   -0.10037E-01   -0.37145E-02 14040   0.179E+00    0.148E+00
DAV:  18    -0.503110997049E+03   -0.76029E-02   -0.36223E-02 13590   0.334E+00    0.914E-01
DAV:  19    -0.503114748247E+03   -0.37512E-02   -0.19166E-02 13890   0.136E+00    0.939E-01
DAV:  20    -0.503116009937E+03   -0.12617E-02   -0.59218E-03 13650   0.358E-01    0.104E+00
DAV:  21    -0.503119546666E+03   -0.35367E-02   -0.39116E-03 13920   0.104E+00    0.589E-01
DAV:  22    -0.503125644172E+03   -0.60975E-02   -0.79700E-03 13740   0.236E+00    0.450E-01
DAV:  23    -0.503127820969E+03   -0.21768E-02   -0.41412E-03 13905   0.774E-01    0.240E-01
DAV:  24    -0.503129729349E+03   -0.19084E-02   -0.15341E-03 13995   0.776E-01    0.335E-01
DAV:  25    -0.503131363266E+03   -0.16339E-02   -0.19929E-03 13995   0.101E+00    0.226E-01
DAV:  26    -0.503132229070E+03   -0.86580E-03   -0.10031E-03 13575   0.512E-01    0.173E-01
DAV:  27    -0.503133282007E+03   -0.10529E-02   -0.10050E-03 13935   0.744E-01    0.109E-01
DAV:  28    -0.503133693307E+03   -0.41130E-03   -0.42256E-04 13845   0.276E-01    0.987E-02
DAV:  29    -0.503134054518E+03   -0.36121E-03   -0.15234E-04 13635   0.262E-01    0.993E-02
DAV:  30    -0.503134601741E+03   -0.54722E-03   -0.28433E-04 13785   0.391E-01    0.957E-02
DAV:  31    -0.503135192800E+03   -0.59106E-03   -0.32524E-04 13770   0.419E-01    0.106E-01
DAV:  32    -0.503135873091E+03   -0.68029E-03   -0.47482E-04 13845   0.528E-01    0.930E-02
DAV:  33    -0.503136701445E+03   -0.82835E-03   -0.69348E-04 13245   0.642E-01    0.830E-02
DAV:  34    -0.503137334721E+03   -0.63328E-03   -0.48115E-04 13305   0.490E-01    0.748E-02
DAV:  35    -0.503137834881E+03   -0.50016E-03   -0.26910E-04 12075   0.370E-01    0.852E-02
DAV:  36    -0.503138452868E+03   -0.61799E-03   -0.42329E-04 12720   0.502E-01    0.835E-02
DAV:  37    -0.503139083400E+03   -0.63053E-03   -0.47409E-04 12660   0.506E-01    0.969E-02
DAV:  38    -0.503139712999E+03   -0.62960E-03   -0.48899E-04 12750   0.520E-01    0.814E-02
DAV:  39    -0.503139819460E+03   -0.10646E-03   -0.81077E-05 10020   0.668E-02    0.755E-02
DAV:  40    -0.503139937058E+03   -0.11760E-03   -0.26511E-05 10650   0.103E-01    0.807E-02
DAV:  41    -0.503140935242E+03   -0.99818E-03   -0.13004E-03 11970   0.877E-01    0.117E-01
DAV:  42    -0.503141506970E+03   -0.57173E-03   -0.46371E-04 13275   0.443E-01    0.130E-01
DAV:  43    -0.503142498568E+03   -0.99160E-03   -0.40520E-03 11970   0.157E+00    0.177E-01
DAV:  44    -0.503143823680E+03   -0.13251E-02   -0.10908E-03 12720   0.477E-01    0.190E-01
DAV:  45    -0.503144104900E+03   -0.28122E-03   -0.11920E-04 11025   0.176E-01    0.183E-01
DAV:  46    -0.503144661356E+03   -0.55646E-03   -0.32483E-04 12270   0.454E-01    0.183E-01
DAV:  47    -0.503145570063E+03   -0.90871E-03   -0.45233E-03 11970   0.165E+00    0.192E-01
DAV:  48    -0.503146821438E+03   -0.12514E-02   -0.99882E-04 12180   0.366E-01    0.146E-01
DAV:  49    -0.503146939457E+03   -0.11802E-03   -0.94344E-05 12060   0.133E-01    0.143E-01
DAV:  50    -0.503146949116E+03   -0.96588E-05   -0.92820E-06  9705   0.457E-02    0.142E-01
DAV:  51    -0.503147945187E+03   -0.99607E-03   -0.37066E-03 11925   0.149E+00    0.205E-01
DAV:  52    -0.503148875054E+03   -0.92987E-03   -0.54616E-04 11475   0.245E-01    0.214E-01
DAV:  53    -0.503149527348E+03   -0.65229E-03   -0.88141E-04 12480   0.722E-01    0.217E-01
DAV:  54    -0.503149983432E+03   -0.45608E-03   -0.32279E-04 12030   0.332E-01    0.151E-01
DAV:  55    -0.503150726638E+03   -0.74321E-03   -0.24023E-03 11940   0.122E+00    0.137E-01
DAV:  56    -0.503151020105E+03   -0.29347E-03   -0.49891E-04 11745   0.339E-01    0.771E-02
DAV:  57    -0.503151629507E+03   -0.60940E-03   -0.47343E-03 11985   0.169E+00    0.897E-02
DAV:  58    -0.503152987894E+03   -0.13584E-02   -0.12653E-03 12735   0.573E-01    0.843E-02
DAV:  59    -0.503152749418E+03    0.23848E-03   -0.26910E-04 10710   0.299E-01    0.802E-02
DAV:  60    -0.503152990552E+03   -0.24113E-03   -0.10548E-04 11265   0.257E-01    0.794E-02
DAV:  61    -0.503153035750E+03   -0.45197E-04   -0.51166E-03 12015   0.176E+00    0.104E-01
DAV:  62    -0.503152921701E+03    0.11405E-03   -0.27690E-03 11655   0.116E+00    0.112E-01
DAV:  63    -0.503153570926E+03   -0.64923E-03   -0.47116E-03 11730   0.172E+00    0.101E-01
DAV:  64    -0.503154638095E+03   -0.10672E-02   -0.16399E-03 13335   0.716E-01    0.895E-02
DAV:  65    -0.503154887771E+03   -0.24968E-03   -0.28327E-04 11610   0.354E-01    0.822E-02
DAV:  66    -0.503155004440E+03   -0.11667E-03   -0.31424E-04 12330   0.435E-01    0.711E-02
DAV:  67    -0.503154811444E+03    0.19300E-03   -0.74130E-04 11310   0.657E-01    0.455E-02
DAV:  68    -0.503154916094E+03   -0.10465E-03   -0.10920E-04 10845   0.216E-01    0.377E-02
DAV:  69    -0.503155044617E+03   -0.12852E-03   -0.28437E-04 11100   0.409E-01    0.363E-02
DAV:  70    -0.503154984079E+03    0.60538E-04   -0.86523E-05 11190   0.165E-01    0.461E-02
DAV:  71    -0.503155081058E+03   -0.96979E-04   -0.29960E-04 11490   0.435E-01    0.477E-02
DAV:  72    -0.503154967831E+03    0.11323E-03   -0.72377E-05 10035   0.143E-01    0.607E-02
DAV:  73    -0.503154964317E+03    0.35145E-05   -0.35155E-06  6660   0.403E-02    0.622E-02
DAV:  74    -0.503155011927E+03   -0.47610E-04   -0.20850E-05 10050   0.980E-02    0.588E-02
DAV:  75    -0.503155075866E+03   -0.63939E-04   -0.66323E-05 10095   0.199E-01    0.552E-02
DAV:  76    -0.503155120612E+03   -0.44747E-04   -0.47872E-05 10665   0.153E-01    0.524E-02
DAV:  77    -0.503155197296E+03   -0.76683E-04   -0.14727E-04 11685   0.304E-01    0.454E-02
DAV:  78    -0.503155276680E+03   -0.79384E-04   -0.76200E-04 12060   0.681E-01    0.293E-02
DAV:  79    -0.503155299115E+03   -0.22436E-04   -0.57172E-04 12765   0.519E-01    0.296E-02
DAV:  80    -0.503155379729E+03   -0.80614E-04   -0.13248E-04  9930   0.195E-01    0.975E-03
DAV:  81    -0.503155378243E+03    0.14861E-05   -0.74452E-06  7980   0.367E-02
```

For each point the next listing has VASP's last cycle, its energy in eV and its stress, and then the largest force. The stress is in kbar, in the order xx, yy, zz, xy, yz, zx, and is positive in compression. Below, stresses are multiplied by −0.1, to be in GPa and positive in tension, and are put in the order xx, yy, zz, yz, xz, xy.

```
point 1
DAV:   5    -0.503155378675E+03   -0.33149E-07   -0.67480E-07  5055   0.114E-02
   1 F= -.50315538E+03 E0= -.50315538E+03  d E =-.113651E-25  mag=    28.0000
  in kB       9.15316     4.34046     3.57305     0.67374    -0.87063     0.00313
  largest force 523.5 meV/Å
point 2
DAV:   5    -0.503155377399E+03   -0.54133E-07   -0.57840E-07  5325   0.743E-03
   1 F= -.50315538E+03 E0= -.50315538E+03  d E =-.164878E-27  mag=    28.0000
  in kB       9.14432     4.33779     3.57059     0.67465    -0.86972     0.00054
  largest force 523.6 meV/Å
point 3
DAV:  81    -0.503155378243E+03    0.14861E-05   -0.74452E-06  7980   0.367E-02
   1 F= -.50315538E+03 E0= -.50315538E+03  d E =-.151368E-17  mag=    28.0000
  in kB       9.20311     4.39853     3.61968     0.65950    -0.84648     0.00385
  largest force 523.2 meV/Å
point 4
DAV:  25    -0.503176443188E+03   -0.15730E-05   -0.92465E-06  5760   0.101E-02
   1 F= -.50317644E+03 E0= -.50317644E+03  d E =-.228364E-14  mag=    28.0000
  in kB       1.95817    -2.92974    -3.46708     0.68316    -0.91814    -0.04450
  largest force 533.1 meV/Å
point 5
DAV:  39    -0.503405272317E+03   -0.12410E-05   -0.57588E-06  7230   0.634E-02
   1 F= -.50340527E+03 E0= -.50340527E+03  d E =-.291252E-38  mag=    28.0000
  in kB      -1.72801    -2.37797    -1.61706     0.03373     0.13198     0.10331
  largest force 196.8 meV/Å
point 6
DAV:  31    -0.503394205282E+03   -0.13833E-05   -0.13989E-06  5940   0.321E-02
   1 F= -.50339421E+03 E0= -.50339421E+03  d E =-.323847E-54  mag=    28.0000
  in kB      -2.25865    -1.55363    -1.57960     0.10312     0.08208    -0.02901
  largest force 365.7 meV/Å
point 7
DAV:  19    -0.503418718013E+03   -0.16332E-05   -0.62847E-06  6480   0.197E-02
   1 F= -.50341872E+03 E0= -.50341872E+03  d E =-.173871E-44  mag=    28.0000
  in kB      -2.54924    -2.55957    -3.00853    -0.07910    -0.20963    -0.02031
  largest force 78.5 meV/Å
point 8
DAV:  16    -0.503418954133E+03   -0.95079E-06   -0.59823E-06  6630   0.114E-02
   1 F= -.50341895E+03 E0= -.50341895E+03  d E =-.154300E-51  mag=    28.0000
  in kB      -2.24441    -2.13255    -2.16317     0.19409    -0.00161    -0.02632
  largest force 110.1 meV/Å
point 9
DAV:  16    -0.503421021328E+03   -0.11285E-05   -0.10764E-05  6210   0.129E-02
   1 F= -.50342102E+03 E0= -.50342102E+03  d E =-.812983E-48  mag=    28.0000
  in kB      -2.36193    -2.40027    -2.24192     0.00811     0.11677    -0.00812
  largest force 28.1 meV/Å
point 10
DAV:  15    -0.503421268987E+03   -0.11068E-05   -0.92079E-06  6060   0.119E-02
   1 F= -.50342127E+03 E0= -.50342127E+03  d E =-.380419E-47  mag=    28.0000
  in kB      -2.37203    -2.39523    -2.44763    -0.03860    -0.05387     0.00215
  largest force 17.9 meV/Å
point 11
DAV:  13    -0.503421352735E+03   -0.97083E-06   -0.10189E-05  5400   0.116E-02
   1 F= -.50342135E+03 E0= -.50342135E+03  d E =-.105137E-47  mag=    28.0000
  in kB      -2.39722    -2.38994    -2.42442     0.00766    -0.01832    -0.00042
  largest force 20.1 meV/Å
point 12
DAV:  12    -0.503421324159E+03   -0.17748E-05   -0.17774E-05  5805   0.122E-02
   1 F= -.50342132E+03 E0= -.50342132E+03  d E =-.266487E-48  mag=    28.0000
  in kB      -2.37461    -2.36463    -2.33652     0.01712     0.04050    -0.00350
  largest force 24.4 meV/Å
point 13
DAV:  11    -0.503421432851E+03   -0.14568E-05   -0.12801E-05  5760   0.130E-02
   1 F= -.50342143E+03 E0= -.50342143E+03  d E =-.106777E-47  mag=    28.0000
  in kB      -2.36839    -2.38153    -2.36618    -0.00244    -0.00127     0.00140
  largest force 12.6 meV/Å
point 14
DAV:   5    -0.503421435960E+03   -0.28017E-06   -0.14396E-06  5100   0.867E-03
   1 F= -.50342144E+03 E0= -.50342144E+03  d E =-.109550E-47  mag=    28.0000
  in kB      -2.36757    -2.37848    -2.36282    -0.00340    -0.00111     0.00097
  largest force 6.9 meV/Å
point 15
DAV:  13    -0.503421374792E+03   -0.10660E-05   -0.11564E-05  5295   0.107E-02
   1 F= -.50342137E+03 E0= -.50342137E+03  d E =-.219540E-48  mag=    28.0000
  in kB      -2.31206    -2.35938    -2.37189    -0.00883     0.04234     0.01527
  largest force 20.4 meV/Å
point 16
DAV:  12    -0.503421431863E+03   -0.15476E-05   -0.15490E-05  5370   0.118E-02
   1 F= -.50342143E+03 E0= -.50342143E+03  d E =-.612636E-48  mag=    28.0000
  in kB      -2.35906    -2.38889    -2.37577    -0.01407     0.01511     0.00581
  largest force 18.1 meV/Å
point 17
DAV:  11    -0.503421403447E+03   -0.17543E-05   -0.17734E-05  5805   0.120E-02
   1 F= -.50342140E+03 E0= -.50342140E+03  d E =-.107703E-47  mag=    28.0000
  in kB      -2.39796    -2.39554    -2.39469     0.00260    -0.00973    -0.00070
  largest force 16.4 meV/Å
point 18
DAV:  14    -0.503421426492E+03   -0.22611E-06   -0.19782E-06  5220   0.103E-02
   1 F= -.50342143E+03 E0= -.50342143E+03  d E =-.549807E-48  mag=    28.0000
  in kB      -2.33365    -2.36499    -2.36257    -0.00425     0.02004     0.00598
  largest force 8.9 meV/Å
point 19
DAV:  14    -0.503421438902E+03   -0.41175E-06   -0.34707E-06  5310   0.951E-03
   1 F= -.50342144E+03 E0= -.50342144E+03  d E =-.539831E-48  mag=    28.0000
  in kB      -2.41513    -2.41302    -2.41295    -0.00571    -0.00198     0.00878
  largest force 12.5 meV/Å
point 20
DAV:  14    -0.503421435053E+03   -0.22875E-06   -0.18603E-06  5010   0.943E-03
   1 F= -.50342144E+03 E0= -.50342144E+03  d E =-.755902E-48  mag=    28.0000
  in kB      -2.37608    -2.37937    -2.38870     0.00819     0.00216    -0.00023
  largest force 12.3 meV/Å
point 21
DAV:  14    -0.503421440366E+03   -0.69740E-07   -0.36581E-07  4275   0.790E-03
   1 F= -.50342144E+03 E0= -.50342144E+03  d E =-.620060E-48  mag=    28.0000
  in kB      -2.37151    -2.36618    -2.36164     0.02370     0.00615     0.00178
  largest force 7.0 meV/Å
point 22
DAV:  14    -0.503421442043E+03    0.41822E-07   -0.49094E-07  4545   0.786E-03
   1 F= -.50342144E+03 E0= -.50342144E+03  d E =-.622466E-48  mag=    28.0000
  in kB      -2.36822    -2.37339    -2.37159    -0.00310     0.00329     0.00477
  largest force 6.0 meV/Å
point 23
DAV:  14    -0.503421442272E+03   -0.85129E-08   -0.79231E-08  3765   0.361E-03
   1 F= -.50342144E+03 E0= -.50342144E+03  d E =-.623128E-48  mag=    28.0000
  in kB      -2.37456    -2.37751    -2.37719    -0.00347     0.00185     0.00410
  largest force 4.8 meV/Å
```

The last point's cell, and its atoms' positions in Å and forces in eV/Å, follow. The atoms are in the order 24 Cl, 2 Mn, 1 Co, 6 Sr and 3 Eu.

```
  volume of cell :      907.09
      direct lattice vectors                 reciprocal lattice vectors
     9.279690519  0.007071528  0.001237711     0.107718373  0.056366045  0.006657054
    -4.593852267  8.778168490  0.007759148    -0.000088426  0.113861711  0.012436726
    -0.051680829 -1.215727010 11.129953814    -0.000011917 -0.000085646  0.089838222

 POSITION                                       TOTAL-FORCE (eV/Angst)
 -----------------------------------------------------------------------------------
      5.72261      1.30626      2.10311         0.000018      0.000339      0.000129
      3.34655      4.21287      1.71301         0.000843      0.000060     -0.000442
     -1.11803      4.17478      1.70186         0.000049      0.000493      0.000196
      5.67742      2.35245     10.35029        -0.000196     -0.000077     -0.000258
      1.10028      6.56695      2.91085         0.000604      0.000317     -0.000366
      3.13366      5.49999      5.39310         0.000695      0.000164     -0.000578
      3.48402      7.78439      0.91251        -0.000162      0.000132     -0.000496
     -3.49841      6.47259      2.96179         0.000306      0.000709     -0.000294
      1.07899      2.12840     10.22799         0.000350     -0.000357      0.000171
     -0.98355      4.80324      8.93060        -0.000153     -0.000363     -0.000873
      3.21308      4.78259      9.01006        -0.000123     -0.000536     -0.000136
      5.71275     -0.22555      5.59879         0.000417      0.000202      0.000166
     -3.65866      7.64986      9.57620         0.000281     -0.000731      0.000492
     -1.21550      7.75277      0.82722        -0.000044      0.000439     -0.000346
      3.49758      0.90320      8.07017        -0.000017      0.000830     -0.000002
      1.13864      7.64675      9.83815         0.000100      0.000099     -0.000028
      1.07121     -0.42841      5.74032         0.000626     -0.000089     -0.000234
     -1.27496      2.22283      4.73099        -0.000122      0.001315      0.001093
      3.49420      2.20983      4.72729         0.000736     -0.001030     -0.001502
      1.15978      1.24843      2.20504         0.000540     -0.000125     -0.000236
      5.78961      4.04180      6.69086        -0.000670     -0.000166      0.000728
      7.88031      1.17968      8.00900         0.000286     -0.001245      0.000644
     -0.87174      5.47377      5.42137        -0.000281     -0.000733      0.000098
      1.11335      3.14054      6.82776         0.000374     -0.000679     -0.000306
      1.01977      0.69096      7.91353         0.000045      0.000731     -0.000577
      3.61178      3.16097      7.11826         0.001811     -0.000118      0.002666
     -1.30093      3.34902      7.00535        -0.000053      0.002873     -0.000918
      5.70097      5.08779     11.03959         0.000283      0.000551     -0.000121
      1.14828      6.12047      0.09218         0.000465      0.000512     -0.000227
      3.45421      0.55939     11.11419        -0.000034     -0.000143      0.000218
      7.93781      0.56997     11.06845         0.000283     -0.000040      0.000605
      1.13885      6.33067      7.33242         0.000443      0.000145     -0.000154
      1.11787      3.77094      3.73002        -0.000528      0.000095      0.000533
      5.75006      3.74876      3.64922        -0.003737     -0.002374      0.001852
      3.44308      8.14557      3.84660        -0.000964     -0.002540     -0.003382
     -1.20891      8.17364      3.79568        -0.002472      0.001341      0.001884
 -----------------------------------------------------------------------------------
    total drift:                               -0.007925      0.000809      0.007881
```

This is the unstrained structure of polymorph S943. Reduced by its symmetry, with the conventional cell in Å and degrees and one atom of each site, it is:

```
P1; a 9.280, b 9.908, c 11.196, α 95.4, β 90.3, γ 117.6
Sr 0.974 0.716 0.991
Sr 0.469 0.698 0.008
Sr 0.478 0.202 0.998
Sr 0.961 0.202 0.994
Sr 0.528 0.812 0.658
Sr 0.358 0.476 0.335
Eu 0.855 0.472 0.327
Eu 0.856 0.975 0.345
Eu 0.356 0.978 0.340
Mn 0.201 0.177 0.711
Mn 0.615 0.448 0.639
Co 0.095 0.469 0.629
Cl 0.704 0.174 0.189
Cl 0.609 0.501 0.153
Cl 0.126 0.497 0.153
Cl 0.813 0.396 0.930
Cl 0.508 0.784 0.261
Cl 0.683 0.693 0.484
Cl 0.820 0.897 0.081
Cl 0.008 0.774 0.266
Cl 0.304 0.369 0.919
Cl 0.224 0.658 0.802
Cl 0.676 0.656 0.809
Cl 0.640 0.043 0.503
Cl 0.101 0.990 0.860
Cl 0.312 0.893 0.074
Cl 0.481 0.203 0.725
Cl 0.619 0.993 0.883
Cl 0.129 0.023 0.516
Cl 0.019 0.312 0.425
Cl 0.532 0.310 0.424
Cl 0.210 0.169 0.198
Cl 0.896 0.543 0.601
Cl 0.969 0.233 0.719
Cl 0.251 0.691 0.487
Cl 0.342 0.442 0.613
Sr has 7 or 9 Cl at 2.81–3.40 Å; Eu has 7 or 9 Cl at 2.82–3.48 Å; Mn has 5 or 6 Cl at 2.39–2.73 Å; Co has 6 Cl at 2.32–2.68 Å.
```

Tensors and directions refer to the frame that has x along a and y in the plane of a and b. In it the conventional cell's vectors, in Å, are:

```
a = 9.2797 0.0071 0.0012
b = -4.5939 8.7782 0.0078
c = -0.0517 -1.2157 11.1300
```

### The strained cells

Hooke's law in Voigt's notation is σ = C ε, where the indices 1 to 6 stand for xx, yy, zz, yz, xz and xy, and a shear is the engineering strain, twice the tensor's entry. The symmetry of this cell leaves 21 independent constants. Each strain gives six stresses, and 6 strains fix them all. Each is taken with both signs, and half the difference of the two stresses is used, which cancels the stress at rest and the term of second order. In each run the first point has the atoms carried along by the strain, and the later ones relax them at a fixed cell. The last geometry is calculated again, from its own orbitals, since the stress settles later than the energy. The forces' change between such repeats is their noise, and can take them a little over the limit.

Strain 1 is ε₁ = 1%.

```
point 1
DAV:  76    -0.503400563565E+03   -0.32898E-06   -0.53605E-06  6340   0.657E-02
   1 F= -.50340056E+03 E0= -.50340056E+03  d E =-.149119E-42  mag=    28.0000
  in kB      -9.54653    -5.40377    -5.39100     0.03889    -0.23294    -0.01341
  largest force 96.0 meV/Å
point 2
DAV:  38    -0.503406570723E+03   -0.15837E-05   -0.11256E-05  5584   0.198E-02
   1 F= -.50340657E+03 E0= -.50340657E+03  d E =-.784091E-37  mag=    28.0000
  in kB      -6.87307    -4.97374    -4.82292    -0.06619     0.03001    -0.06107
  largest force 34.9 meV/Å
point 3
DAV:  26    -0.503407213720E+03   -0.16174E-05   -0.17881E-05  5648   0.146E-02
   1 F= -.50340721E+03 E0= -.50340721E+03  d E =-.209599E-32  mag=    28.0000
  in kB      -7.25558    -5.03574    -4.76501    -0.15183    -0.10427    -0.04628
  largest force 62.4 meV/Å
point 4
DAV:  29    -0.503406750075E+03   -0.14466E-05   -0.14746E-05  5816   0.169E-02
   1 F= -.50340675E+03 E0= -.50340675E+03  d E =-.300408E-29  mag=    28.0000
  in kB      -7.39065    -4.95923    -4.74652    -0.19422    -0.11876    -0.04412
  largest force 40.1 meV/Å
point 5
DAV:  26    -0.503407271445E+03   -0.14219E-05   -0.14072E-05  5496   0.151E-02
   1 F= -.50340727E+03 E0= -.50340727E+03  d E =-.182626E-29  mag=    28.0000
  in kB      -7.26319    -5.04281    -4.80066    -0.14007    -0.07627    -0.04456
  largest force 11.3 meV/Å
point 6
DAV:  25    -0.503407274277E+03   -0.16771E-05   -0.16553E-05  5676   0.182E-02
   1 F= -.50340727E+03 E0= -.50340727E+03  d E =-.130362E-29  mag=    28.0000
  in kB      -7.22166    -4.95517    -4.75635    -0.16481    -0.03590    -0.04749
  largest force 30.6 meV/Å
point 7
DAV:  24    -0.503407229871E+03   -0.10287E-05   -0.13388E-05  5560   0.144E-02
   1 F= -.50340723E+03 E0= -.50340723E+03  d E =-.806982E-30  mag=    28.0000
  in kB      -7.19970    -4.96870    -4.75292    -0.15133    -0.03849    -0.05872
  largest force 49.6 meV/Å
point 8
DAV:  24    -0.503407356821E+03   -0.16664E-05   -0.13335E-05  5536   0.159E-02
   1 F= -.50340736E+03 E0= -.50340736E+03  d E =-.516610E-29  mag=    28.0000
  in kB      -7.15912    -4.98115    -4.71754    -0.17292    -0.09513    -0.05734
  largest force 39.6 meV/Å
point 9
DAV:  24    -0.503407285767E+03   -0.15926E-05   -0.11920E-05  5424   0.130E-02
   1 F= -.50340729E+03 E0= -.50340729E+03  d E =-.737752E-29  mag=    28.0000
  in kB      -7.18832    -4.96839    -4.72103    -0.22639    -0.05725    -0.02796
  largest force 61.3 meV/Å
point 10
DAV:  24    -0.503407326218E+03   -0.17933E-05   -0.11324E-05  5392   0.152E-02
   1 F= -.50340733E+03 E0= -.50340733E+03  d E =-.183181E-29  mag=    28.0000
  in kB      -7.19627    -4.98200    -4.74077    -0.14095    -0.05074    -0.06227
  largest force 31.3 meV/Å
point 11
DAV:  20    -0.503407339169E+03   -0.14779E-05   -0.14314E-05  5616   0.139E-02
   1 F= -.50340734E+03 E0= -.50340734E+03  d E =-.712324E-29  mag=    28.0000
  in kB      -7.16447    -5.02183    -4.74374    -0.19180    -0.07618    -0.05220
  largest force 37.0 meV/Å
point 12
DAV:  67    -0.503407277223E+03   -0.17261E-05   -0.10736E-05  5952   0.607E-02
   1 F= -.50340728E+03 E0= -.50340728E+03  d E =-.209080E-48  mag=    28.0000
  in kB      -7.26232    -5.06030    -4.80469    -0.13625    -0.07894    -0.04376
  largest force 7.7 meV/Å
point 13
DAV:  22    -0.503407299340E+03   -0.21073E-06   -0.14745E-05  6056   0.186E-02
   1 F= -.50340730E+03 E0= -.50340730E+03  d E =-.723786E-33  mag=    28.0000
  in kB      -7.23103    -4.99361    -4.75979    -0.16119    -0.03935    -0.04573
  largest force 56.5 meV/Å
point 14
DAV:  25    -0.503406739736E+03   -0.17923E-05   -0.17661E-05  5684   0.179E-02
   1 F= -.50340674E+03 E0= -.50340674E+03  d E =-.168438E-32  mag=    28.0000
  in kB      -7.18648    -4.93128    -4.71353    -0.14316    -0.01885    -0.05318
  largest force 32.9 meV/Å
point 15
DAV:  24    -0.503407316200E+03   -0.17352E-05   -0.15473E-05  5576   0.160E-02
   1 F= -.50340732E+03 E0= -.50340732E+03  d E =-.180532E-31  mag=    28.0000
  in kB      -7.18559    -4.95304    -4.71476    -0.15400    -0.04942    -0.04879
  largest force 24.7 meV/Å
point 16
DAV:  18    -0.503407285715E+03   -0.16101E-05   -0.15750E-05  5488   0.156E-02
   1 F= -.50340729E+03 E0= -.50340729E+03  d E =-.386867E-31  mag=    28.0000
  in kB      -7.17499    -4.98090    -4.72301    -0.15947    -0.04304    -0.04981
  largest force 34.1 meV/Å
point 17
DAV:  18    -0.503407312682E+03   -0.16810E-05   -0.15926E-05  5776   0.149E-02
   1 F= -.50340731E+03 E0= -.50340731E+03  d E =-.130228E-30  mag=    28.0000
  in kB      -7.25756    -5.07036    -4.78423    -0.16985    -0.07584    -0.04843
  largest force 26.2 meV/Å
point 18
DAV:  19    -0.503407310726E+03   -0.17459E-05   -0.17376E-05  5624   0.154E-02
   1 F= -.50340731E+03 E0= -.50340731E+03  d E =-.102155E-30  mag=    28.0000
  in kB      -7.19268    -4.98353    -4.76195    -0.15613    -0.07558    -0.05276
  largest force 36.0 meV/Å
point 19
DAV:  20    -0.503407232329E+03   -0.16412E-05   -0.16159E-05  5604   0.157E-02
   1 F= -.50340723E+03 E0= -.50340723E+03  d E =-.645398E-31  mag=    28.0000
  in kB      -7.20962    -4.95833    -4.69774    -0.16412    -0.04604    -0.04975
  largest force 31.2 meV/Å
point 20
DAV:  67    -0.503407269240E+03   -0.71928E-06   -0.28495E-07  4455   0.181E-02
   1 F= -.50340727E+03 E0= -.50340727E+03  d E =-.187385E-51  mag=    28.0000
  in kB      -7.29271    -5.06179    -4.81856    -0.13630    -0.08689    -0.04731
  largest force 7.8 meV/Å
point 21
DAV:  14    -0.503407301618E+03   -0.14550E-05   -0.14239E-05  5580   0.161E-02
   1 F= -.50340730E+03 E0= -.50340730E+03  d E =-.115775E-50  mag=    28.0000
  in kB      -7.20799    -4.97075    -4.73479    -0.16325    -0.03793    -0.05120
  largest force 16.6 meV/Å
point 22
DAV:  14    -0.503407272310E+03   -0.16711E-05   -0.13443E-05  5670   0.124E-02
   1 F= -.50340727E+03 E0= -.50340727E+03  d E =-.284428E-50  mag=    28.0000
  in kB      -7.26993    -5.05998    -4.81068    -0.14066    -0.07148    -0.04255
  largest force 20.5 meV/Å
point 23
DAV:  14    -0.503407276041E+03   -0.14096E-06   -0.20951E-07  4245   0.766E-03
   1 F= -.50340728E+03 E0= -.50340728E+03  d E =-.293862E-50  mag=    28.0000
  in kB      -7.26957    -5.05040    -4.80860    -0.14165    -0.07749    -0.04450
  largest force 9.0 meV/Å
```

The last point's cell, positions and forces are:

```
  volume of cell :      916.16
      direct lattice vectors                 reciprocal lattice vectors
     9.372487400  0.007071500  0.001237700     0.106651855  0.056366045  0.006657053
    -4.639790800  8.778168500  0.007759100    -0.000087551  0.113861711  0.012436726
    -0.052197600 -1.215727000 11.129953800    -0.000011799 -0.000085645  0.089838222

 POSITION                                       TOTAL-FORCE (eV/Angst)
 -----------------------------------------------------------------------------------
      5.76863      1.30187      2.09479        -0.000066     -0.003739     -0.003896
      3.37872      4.21611      1.71930         0.001640      0.000381     -0.000340
     -1.12314      4.15995      1.71470        -0.002329     -0.000892      0.001713
      5.73769      2.36353     10.36446        -0.000012      0.000674      0.000461
      1.11158      6.56210      2.91324        -0.000651     -0.001252      0.000841
      3.16095      5.49571      5.41090        -0.001972     -0.003004      0.003860
      3.51467      7.79450      0.92040        -0.000314      0.000780      0.001591
     -3.53505      6.46447      2.96473        -0.001311     -0.003218      0.000237
      1.08768      2.12765     10.24050        -0.000369      0.002329      0.001729
     -0.98445      4.79987      8.92145        -0.000555      0.002587      0.001002
      3.23502      4.78688      9.00901        -0.000102      0.001168      0.000369
      5.76619     -0.22836      5.59617        -0.001187     -0.000527      0.001517
     -3.69833      7.65243      9.57442         0.000122      0.000790      0.000542
     -1.22665      7.74448      0.82200        -0.000103     -0.000720      0.001163
      3.51697      0.93153      8.07482         0.000999      0.001636     -0.000238
      1.14597      7.65171      9.83562        -0.000132      0.001258     -0.000090
      1.08607     -0.41771      5.73767        -0.000430     -0.001649      0.000220
     -1.28298      2.21460      4.72448         0.000559     -0.003322     -0.001883
      3.53057      2.21249      4.72211         0.000639     -0.002344     -0.001387
      1.19772      1.23819      2.20610         0.001454      0.000937     -0.001259
      5.85346      4.01102      6.68829         0.001229      0.000872     -0.004365
      7.98059      1.18252      8.00943        -0.000623      0.002960     -0.000514
     -0.88121      5.46794      5.42031        -0.000571     -0.004552      0.001362
      1.12127      3.14436      6.81934        -0.000435     -0.004852      0.001516
      1.03671      0.70026      7.91663        -0.000022      0.001584     -0.000869
      3.63716      3.19088      7.09836         0.001195      0.001231     -0.002070
     -1.30768      3.35161      6.99489         0.000527      0.002467     -0.002485
      5.74756      5.10623     11.04791        -0.000835      0.000087     -0.001844
      1.16090      6.13014      0.09006         0.000204      0.000403      0.000098
      3.49313      0.56966     11.11699        -0.002118     -0.001546      0.000176
      8.00866      0.57981     11.05800         0.001084     -0.001653     -0.000435
      1.13803      6.32550      7.33108        -0.001083      0.000907      0.000798
      1.13050      3.75653      3.72309         0.001048      0.000092      0.001914
      5.81514      3.72904      3.64312         0.002585      0.004023      0.005006
      3.47624      8.12630      3.86253        -0.000133     -0.000675      0.001126
     -1.22419      8.16435      3.79694         0.002068      0.006780     -0.005572
 -----------------------------------------------------------------------------------
    total drift:                                0.002394     -0.005060      0.003077
```

Strain 1 reversed is ε₁ = −1%.

```
point 1
DAV:  62    -0.503399158383E+03   -0.88615E-06   -0.73888E-06  7125   0.657E-02
   1 F= -.50339916E+03 E0= -.50339916E+03  d E =-.271397E-50  mag=    28.0000
  in kB       5.32865     0.80755     0.82289    -0.03532     0.21207     0.01859
  largest force 106.4 meV/Å
point 2
DAV:  27    -0.503406174187E+03   -0.13014E-05   -0.76389E-06  6735   0.213E-02
   1 F= -.50340617E+03 E0= -.50340617E+03  d E =-.222290E-44  mag=    28.0000
  in kB       2.27873     0.43137     0.25783     0.09593    -0.09586     0.06301
  largest force 39.7 meV/Å
point 3
DAV:  17    -0.503406569451E+03   -0.13855E-05   -0.13273E-05  6360   0.132E-02
   1 F= -.50340657E+03 E0= -.50340657E+03  d E =-.235841E-44  mag=    28.0000
  in kB       2.63311     0.41147     0.29866     0.18375     0.05295     0.04614
  largest force 27.2 meV/Å
point 4
DAV:  15    -0.503406758217E+03   -0.13475E-05   -0.13205E-05  5520   0.115E-02
   1 F= -.50340676E+03 E0= -.50340676E+03  d E =-.215603E-44  mag=    28.0000
  in kB       2.73233     0.38343     0.28259     0.18860     0.00051     0.01940
  largest force 23.1 meV/Å
point 5
DAV:  15    -0.503406735719E+03   -0.14598E-05   -0.12512E-05  5355   0.123E-02
   1 F= -.50340674E+03 E0= -.50340674E+03  d E =-.393691E-44  mag=    28.0000
  in kB       2.70834     0.43987     0.30053     0.13257    -0.02357     0.01614
  largest force 21.1 meV/Å
point 6
DAV:  15    -0.503406741132E+03   -0.14461E-05   -0.12961E-05  5565   0.107E-02
   1 F= -.50340674E+03 E0= -.50340674E+03  d E =-.227109E-44  mag=    28.0000
  in kB       2.59344     0.41552     0.26535     0.18500     0.01380     0.03972
  largest force 24.4 meV/Å
point 7
DAV:  15    -0.503406768630E+03   -0.15306E-05   -0.14048E-05  5430   0.116E-02
   1 F= -.50340677E+03 E0= -.50340677E+03  d E =-.356605E-44  mag=    28.0000
  in kB       2.60390     0.40086     0.28633     0.17537    -0.00825     0.02517
  largest force 30.1 meV/Å
point 8
DAV:  14    -0.503406755465E+03   -0.65558E-06   -0.10461E-05  5355   0.138E-02
   1 F= -.50340676E+03 E0= -.50340676E+03  d E =-.503906E-44  mag=    28.0000
  in kB       2.74023     0.41397     0.29585     0.13204    -0.01330     0.02107
  largest force 12.3 meV/Å
point 9
DAV:  14    -0.503406805887E+03   -0.37754E-06   -0.28749E-06  5235   0.934E-03
   1 F= -.50340681E+03 E0= -.50340681E+03  d E =-.211448E-44  mag=    28.0000
  in kB       2.63537     0.44457     0.30080     0.17071    -0.00907     0.02823
  largest force 12.9 meV/Å
point 10
DAV:  14    -0.503406793240E+03   -0.31021E-06   -0.31041E-06  5325   0.826E-03
   1 F= -.50340679E+03 E0= -.50340679E+03  d E =-.308759E-44  mag=    28.0000
  in kB       2.66489     0.40960     0.29034     0.13472    -0.00312     0.03677
  largest force 10.5 meV/Å
point 11
DAV:  14    -0.503406806795E+03   -0.15353E-06   -0.13557E-06  4965   0.887E-03
   1 F= -.50340681E+03 E0= -.50340681E+03  d E =-.396593E-44  mag=    28.0000
  in kB       2.67648     0.42704     0.28919     0.15462    -0.02203     0.02229
  largest force 9.0 meV/Å
point 12
DAV:  14    -0.503406815179E+03   -0.38846E-07   -0.25489E-07  4215   0.619E-03
   1 F= -.50340682E+03 E0= -.50340682E+03  d E =-.429969E-44  mag=    28.0000
  in kB       2.65702     0.40016     0.28960     0.15016    -0.01476     0.03014
  largest force 5.2 meV/Å
point 13
DAV:  14    -0.503406815312E+03   -0.41255E-08   -0.67713E-08  4170   0.304E-03
   1 F= -.50340682E+03 E0= -.50340682E+03  d E =-.428913E-44  mag=    28.0000
  in kB       2.66123     0.40250     0.29279     0.15041    -0.01436     0.03074
  largest force 4.5 meV/Å
```

The last point's cell, positions and forces are:

```
  volume of cell :      898.02
      direct lattice vectors                 reciprocal lattice vectors
     9.186893600  0.007071500  0.001237700     0.108806438  0.056366046  0.006657053
    -4.547913800  8.778168500  0.007759100    -0.000089319  0.113861711  0.012436726
    -0.051164000 -1.215727000 11.129953800    -0.000012037 -0.000085645  0.089838222

 POSITION                                       TOTAL-FORCE (eV/Angst)
 -----------------------------------------------------------------------------------
      5.66894      1.31611      2.11326         0.000149      0.000448      0.000106
      3.31621      4.21612      1.70493        -0.000269     -0.000128     -0.000292
     -1.11457      4.18690      1.68688         0.000703      0.000168     -0.000351
      5.61191      2.34266     10.32880         0.000356     -0.000232     -0.000479
      1.08353      6.57343      2.90567         0.000471      0.000055      0.000093
      3.11271      5.51509      5.36594        -0.000117     -0.001024     -0.000042
      3.45174      7.78081      0.90857        -0.000023     -0.000433     -0.000361
     -3.45892      6.48384      2.95764         0.000936     -0.000291      0.000146
      1.07033      2.12573     10.21385         0.000141     -0.000375     -0.000617
     -0.97764      4.80587      8.93688        -0.000271      0.000402      0.000714
      3.19136      4.77353      9.01394        -0.000449      0.000131     -0.000159
      5.65865     -0.22194      5.60048         0.000748      0.000136      0.000144
     -3.63171      7.64179      9.57555         0.000418     -0.000039     -0.000876
     -1.20473      7.75992      0.82600         0.000152      0.000409      0.000336
      3.47313      0.85496      8.06862         0.001380      0.002372     -0.000628
      1.13454      7.63985      9.83838         0.000052      0.000112     -0.000011
      1.05542     -0.43604      5.73847         0.000844     -0.000257      0.000031
     -1.26575      2.23351      4.73738         0.000513     -0.000340     -0.000104
      3.46083      2.21182      4.74064        -0.000082     -0.000758     -0.000922
      1.13803      1.26108      2.20627        -0.001266      0.000197     -0.000168
      5.72367      4.06875      6.70128        -0.000804      0.000810      0.000081
      7.77949      1.17872      8.00578        -0.000914     -0.001064     -0.000045
     -0.86428      5.48126      5.42346         0.000358     -0.001265      0.000056
      1.11234      3.13958      6.83521        -0.000167     -0.001637      0.000143
      0.99790      0.67491      7.90838         0.000325     -0.000361      0.000506
      3.59485      3.11242      7.15664         0.000391     -0.001847      0.001863
     -1.29061      3.34937      7.01345         0.001099      0.001162     -0.001512
      5.65018      5.06869     11.03761         0.000255     -0.000080     -0.000087
      1.13577      6.11005      0.09251         0.000375     -0.000114      0.000019
      3.41429      0.54955     11.11575         0.000366      0.000098     -0.000190
      7.86150      0.56302     11.07400         0.000213      0.000099      0.000370
      1.14567      6.33339      7.33018         0.000058     -0.000195     -0.000129
      1.10762      3.78821      3.73747         0.000279      0.000036     -0.000425
      5.68376      3.77235      3.66148        -0.000347      0.002933      0.000156
      3.40709      8.16233      3.83129        -0.003603      0.001600      0.002148
     -1.19530      8.19049      3.79119        -0.002272     -0.000729      0.000488
 -----------------------------------------------------------------------------------
    total drift:                               -0.009408     -0.001328      0.003345
```

Strain 2 is ε₂ = 1%.

```
point 1
DAV:  68    -0.503399274755E+03    0.14434E-06   -0.88942E-06  6048   0.154E-02
   1 F= -.50339927E+03 E0= -.50339927E+03  d E =-.118351E-31  mag=    28.0000
  in kB      -5.25729   -10.13971    -5.25409    -0.01823    -0.10263    -0.03719
  largest force 93.4 meV/Å
point 2
DAV:  32    -0.503404647308E+03   -0.19811E-06   -0.12200E-05  5796   0.301E-02
   1 F= -.50340465E+03 E0= -.50340465E+03  d E =-.204856E-28  mag=    28.0000
  in kB      -4.98481    -7.38420    -4.73513    -0.02250    -0.39182     0.01901
  largest force 34.3 meV/Å
point 3
DAV:  87    -0.503404673731E+03   -0.93714E-06   -0.66025E-06  7815   0.461E-02
   1 F= -.50340467E+03 E0= -.50340467E+03  d E =-.121095E-53  mag=    28.0000
  in kB      -5.00789    -7.40723    -4.74788    -0.02081    -0.39565     0.01436
  largest force 33.8 meV/Å
point 4
DAV:  17    -0.503405198749E+03   -0.12837E-05   -0.12093E-05  6585   0.116E-02
   1 F= -.50340520E+03 E0= -.50340520E+03  d E =-.417893E-50  mag=    28.0000
  in kB      -4.97188    -8.10168    -4.80700    -0.06152    -0.36130    -0.03481
  largest force 19.9 meV/Å
point 5
DAV:  16    -0.503405378573E+03   -0.13938E-05   -0.14152E-05  5385   0.146E-02
   1 F= -.50340538E+03 E0= -.50340538E+03  d E =-.950833E-50  mag=    28.0000
  in kB      -4.97334    -7.93891    -4.75602    -0.05837    -0.31297    -0.01652
  largest force 25.2 meV/Å
point 6
DAV:  17    -0.503405319177E+03   -0.10281E-05   -0.11380E-05  5325   0.121E-02
   1 F= -.50340532E+03 E0= -.50340532E+03  d E =-.164029E-50  mag=    28.0000
  in kB      -5.02619    -7.87529    -4.81221    -0.03636    -0.34318    -0.01058
  largest force 15.1 meV/Å
point 7
DAV:  16    -0.503405401771E+03   -0.14260E-05   -0.13006E-05  5355   0.120E-02
   1 F= -.50340540E+03 E0= -.50340540E+03  d E =-.178751E-49  mag=    28.0000
  in kB      -5.00265    -7.94868    -4.79794    -0.07471    -0.37620    -0.02015
  largest force 22.4 meV/Å
point 8
DAV:  14    -0.503405378675E+03   -0.93754E-06   -0.11136E-05  5355   0.105E-02
   1 F= -.50340538E+03 E0= -.50340538E+03  d E =-.441548E-50  mag=    28.0000
  in kB      -4.96850    -7.93154    -4.77527    -0.04640    -0.31910    -0.01463
  largest force 21.3 meV/Å
point 9
DAV:  14    -0.503405398338E+03   -0.70308E-06   -0.69374E-06  5430   0.861E-03
   1 F= -.50340540E+03 E0= -.50340540E+03  d E =-.490292E-50  mag=    28.0000
  in kB      -5.03968    -7.90710    -4.80118    -0.04955    -0.35901    -0.01296
  largest force 20.9 meV/Å
point 10
DAV:  14    -0.503405382524E+03   -0.14556E-05   -0.11798E-05  5505   0.118E-02
   1 F= -.50340538E+03 E0= -.50340538E+03  d E =-.133482E-49  mag=    28.0000
  in kB      -4.96684    -7.91003    -4.80432    -0.06935    -0.36432    -0.02137
  largest force 20.9 meV/Å
point 11
DAV:  14    -0.503405412730E+03   -0.59803E-06   -0.55707E-06  5340   0.927E-03
   1 F= -.50340541E+03 E0= -.50340541E+03  d E =-.608581E-50  mag=    28.0000
  in kB      -4.98075    -7.91332    -4.75199    -0.04996    -0.33705    -0.01670
  largest force 14.3 meV/Å
point 12
DAV:  14    -0.503405414657E+03   -0.19312E-06   -0.18270E-06  4845   0.903E-03
   1 F= -.50340541E+03 E0= -.50340541E+03  d E =-.576084E-50  mag=    28.0000
  in kB      -4.98255    -7.89557    -4.77814    -0.05932    -0.35191    -0.01287
  largest force 13.1 meV/Å
point 13
DAV:  14    -0.503405261847E+03   -0.30109E-06   -0.19512E-06  5415   0.103E-02
   1 F= -.50340526E+03 E0= -.50340526E+03  d E =-.272022E-50  mag=    28.0000
  in kB      -4.98850    -7.83876    -4.81372    -0.04774    -0.36828    -0.02018
  largest force 12.9 meV/Å
point 14
DAV:  14    -0.503405405175E+03   -0.18608E-06   -0.22537E-06  5100   0.894E-03
   1 F= -.50340541E+03 E0= -.50340541E+03  d E =-.483625E-50  mag=    28.0000
  in kB      -4.97958    -7.89054    -4.78150    -0.04998    -0.34432    -0.01869
  largest force 5.6 meV/Å
point 15
DAV:  14    -0.503405405561E+03   -0.12427E-07   -0.12602E-07  3975   0.448E-03
   1 F= -.50340541E+03 E0= -.50340541E+03  d E =-.494610E-50  mag=    28.0000
  in kB      -4.98175    -7.89012    -4.78206    -0.05037    -0.34512    -0.01988
  largest force 4.3 meV/Å
```

The last point's cell, positions and forces are:

```
  volume of cell :      916.16
      direct lattice vectors                 reciprocal lattice vectors
     9.279690500  0.007142200  0.001237700     0.107718374  0.055807966  0.006657053
    -4.593852300  8.865950200  0.007759100    -0.000088426  0.112734367  0.012436726
    -0.051680800 -1.227884300 11.129953800    -0.000011917 -0.000084797  0.089838222

 POSITION                                       TOTAL-FORCE (eV/Angst)
 -----------------------------------------------------------------------------------
      5.71721      1.32291      2.10251        -0.000981     -0.000782      0.000253
      3.33852      4.25456      1.71846         0.000237     -0.000367     -0.000115
     -1.10823      4.20554      1.70838        -0.000496     -0.000577      0.000165
      5.67646      2.38970     10.37899        -0.000175     -0.000596      0.000185
      1.09201      6.62751      2.91273         0.000255     -0.000241     -0.000443
      3.13153      5.54423      5.38735        -0.000163      0.000416     -0.000029
      3.48308      7.86874      0.91357         0.000267      0.000378      0.000392
     -3.49389      6.53317      2.96046        -0.000335     -0.000477     -0.000123
      1.07736      2.15045     10.23716        -0.000218      0.000237      0.000183
     -0.97707      4.84270      8.92836        -0.000806     -0.000332     -0.000377
      3.21087      4.82209      9.01062         0.000147      0.000501      0.000433
      5.70703     -0.25598      5.60779        -0.000584      0.000058     -0.000794
     -3.66999      7.74752      9.57404         0.001327      0.000236      0.001387
     -1.21629      7.83576      0.81470         0.000002     -0.000882     -0.000356
      3.49547      0.93315      8.07883        -0.000010      0.001135      0.000208
      1.14165      7.72485      9.82597        -0.000457     -0.000154      0.000136
      1.07243     -0.41975      5.74299         0.000573      0.000064     -0.000519
     -1.28353      2.23730      4.72678         0.000076     -0.000208     -0.000657
      3.50962      2.23176      4.72821        -0.000736     -0.000491      0.000426
      1.17589      1.26170      2.21005         0.001388     -0.000367     -0.000137
      5.78918      4.07812      6.69074         0.000216     -0.000678     -0.001441
      7.87853      1.21874      8.01141         0.001144     -0.001609     -0.000161
     -0.86811      5.50133      5.42049        -0.000532      0.000777     -0.001198
      1.11770      3.16450      6.82353         0.000418      0.000571     -0.000006
      1.01600      0.71341      7.91767        -0.001639      0.000092     -0.000178
      3.61488      3.18720      7.11809         0.000457     -0.001998     -0.000256
     -1.29649      3.38482      6.99303        -0.000409      0.002524     -0.000951
      5.69794      5.15412     11.02073         0.000228      0.000311     -0.000112
      1.14791      6.18060      0.09347        -0.000684     -0.000262      0.000246
      3.45413      0.56883     11.12096        -0.000045     -0.000013     -0.000171
      7.93196      0.57683     11.07011         0.000007      0.000024      0.000193
      1.13944      6.37395      7.33064         0.000546     -0.000189     -0.000336
      1.12071      3.80440      3.72783        -0.000429     -0.000021     -0.000135
      5.75433      3.79101      3.63443         0.002681      0.002849      0.000996
      3.43966      8.21491      3.85387        -0.000092     -0.002027     -0.000294
     -1.21186      8.26359      3.78889        -0.001178      0.002096      0.003584
 -----------------------------------------------------------------------------------
    total drift:                               -0.000790      0.001495      0.006246
```

Strain 2 reversed is ε₂ = −1%.

```
point 1
DAV:  65    -0.503398015569E+03   -0.14347E-06   -0.59919E-06  5144   0.344E-02
   1 F= -.50339802E+03 E0= -.50339802E+03  d E =-.400294E-88  mag=    28.0000
  in kB       0.81347     5.87209     0.59099     0.00259     0.03135     0.02614
  largest force 100.6 meV/Å
point 2
DAV:  35    -0.503404062741E+03   -0.14551E-05   -0.11652E-05  5936   0.188E-02
   1 F= -.50340406E+03 E0= -.50340406E+03  d E =-.742219E-61  mag=    28.0000
  in kB       0.30640     3.02266     0.14980     0.04084     0.35984    -0.01091
  largest force 80.0 meV/Å
point 3
DAV:  42    -0.503402756820E+03   -0.14460E-05   -0.12941E-05  5704   0.240E-02
   1 F= -.50340276E+03 E0= -.50340276E+03  d E =-.735405E-45  mag=    28.0000
  in kB       0.48803     3.18008     0.24038     0.04256     0.44208    -0.00096
  largest force 63.8 meV/Å
point 4
DAV:  36    -0.503404390069E+03   -0.15214E-05   -0.13859E-05  5632   0.182E-02
   1 F= -.50340439E+03 E0= -.50340439E+03  d E =-.107262E-35  mag=    28.0000
  in kB       0.34164     3.40141     0.21507     0.04891     0.34996    -0.00237
  largest force 13.5 meV/Å
point 5
DAV:  71    -0.503403467121E+03   -0.15407E-05   -0.11205E-06  4604   0.177E-02
   1 F= -.50340347E+03 E0= -.50340347E+03  d E =-.104396E-52  mag=    28.0000
  in kB       0.39446     3.48662     0.47019     0.20847     0.45181    -0.04111
  largest force 17.9 meV/Å
point 6
DAV:  30    -0.503404370929E+03    0.31768E-06   -0.22576E-06  4840   0.369E-02
   1 F= -.50340437E+03 E0= -.50340437E+03  d E =-.348078E-43  mag=    28.0000
  in kB       0.26122     3.47675     0.22794     0.05489     0.34304     0.05384
  largest force 17.1 meV/Å
point 7
DAV:  18    -0.503404485814E+03   -0.14924E-05   -0.13142E-05  5592   0.180E-02
   1 F= -.50340449E+03 E0= -.50340449E+03  d E =-.320947E-38  mag=    28.0000
  in kB       0.36065     3.52388     0.24775     0.06994     0.36592     0.04922
  largest force 15.7 meV/Å
point 8
DAV:  22    -0.503404158285E+03   -0.16684E-05   -0.15068E-05  5960   0.149E-02
   1 F= -.50340416E+03 E0= -.50340416E+03  d E =-.823335E-35  mag=    28.0000
  in kB       0.42198     3.49505     0.23085     0.12989     0.37036     0.01266
  largest force 34.3 meV/Å
point 9
DAV:  21    -0.503404528064E+03   -0.16788E-05   -0.16178E-05  6144   0.168E-02
   1 F= -.50340453E+03 E0= -.50340453E+03  d E =-.960240E-31  mag=    28.0000
  in kB       0.33627     3.47097     0.24009     0.07122     0.33951     0.01326
  largest force 27.8 meV/Å
point 10
DAV:  23    -0.503404335075E+03   -0.13382E-05   -0.13419E-05  5480   0.147E-02
   1 F= -.50340434E+03 E0= -.50340434E+03  d E =-.426838E-29  mag=    28.0000
  in kB       0.32578     3.42373     0.21895     0.11152     0.30618    -0.02146
  largest force 37.7 meV/Å
point 11
DAV:  20    -0.503404538612E+03   -0.16639E-05   -0.16212E-05  5756   0.170E-02
   1 F= -.50340454E+03 E0= -.50340454E+03  d E =-.357860E-29  mag=    28.0000
  in kB       0.33801     3.46346     0.23923     0.08864     0.34129     0.01262
  largest force 15.5 meV/Å
point 12
DAV:  80    -0.503404585340E+03   -0.15065E-05   -0.32497E-06  4980   0.338E-02
   1 F= -.50340459E+03 E0= -.50340459E+03  d E =-.280215E-53  mag=    28.0000
  in kB       0.04856     3.21585     0.00421     0.09649     0.32770     0.02690
  largest force 6.7 meV/Å
point 13
DAV:  18    -0.503404517610E+03   -0.16484E-05   -0.14003E-05  5704   0.200E-02
   1 F= -.50340452E+03 E0= -.50340452E+03  d E =-.268635E-45  mag=    28.0000
  in kB       0.37711     3.52993     0.23886     0.09526     0.32429     0.02849
  largest force 28.8 meV/Å
point 14
DAV:  20    -0.503404509910E+03   -0.17568E-05   -0.13359E-05  5816   0.286E-02
   1 F= -.50340451E+03 E0= -.50340451E+03  d E =-.557520E-41  mag=    28.0000
  in kB       0.31627     3.49783     0.20025     0.10775     0.30348     0.03327
  largest force 15.5 meV/Å
point 15
DAV:  21    -0.503404511706E+03   -0.16827E-05   -0.14187E-05  6264   0.173E-02
   1 F= -.50340451E+03 E0= -.50340451E+03  d E =-.549361E-35  mag=    28.0000
  in kB       0.33406     3.43824     0.25980     0.08198     0.36596     0.02125
  largest force 25.3 meV/Å
point 16
DAV:  23    -0.503404459442E+03   -0.14024E-05   -0.12516E-05  5592   0.186E-02
   1 F= -.50340446E+03 E0= -.50340446E+03  d E =-.490257E-31  mag=    28.0000
  in kB       0.38198     3.46008     0.25535     0.09312     0.38825     0.01583
  largest force 23.0 meV/Å
point 17
DAV:  19    -0.503404548129E+03   -0.17966E-05   -0.17631E-05  5696   0.168E-02
   1 F= -.50340455E+03 E0= -.50340455E+03  d E =-.246550E-29  mag=    28.0000
  in kB       0.32365     3.46885     0.23645     0.08739     0.34277     0.01526
  largest force 24.0 meV/Å
point 18
DAV:  16    -0.503404519584E+03   -0.15054E-05   -0.14555E-05  5440   0.167E-02
   1 F= -.50340452E+03 E0= -.50340452E+03  d E =-.435174E-29  mag=    28.0000
  in kB       0.34540     3.48451     0.22303     0.08559     0.34622     0.01805
  largest force 31.6 meV/Å
point 19
DAV:  14    -0.503404557676E+03   -0.50184E-06   -0.58249E-06  5292   0.161E-02
   1 F= -.50340456E+03 E0= -.50340456E+03  d E =-.547484E-29  mag=    28.0000
  in kB       0.33404     3.49114     0.23014     0.09637     0.32756     0.02284
  largest force 16.1 meV/Å
point 20
DAV:  14    -0.503404402242E+03   -0.66760E-06   -0.70965E-06  6144   0.148E-02
   1 F= -.50340440E+03 E0= -.50340440E+03  d E =-.345444E-29  mag=    28.0000
  in kB       0.28240     3.50542     0.21259     0.09817     0.30482     0.03123
  largest force 27.4 meV/Å
point 21
DAV:  14    -0.503404541264E+03   -0.13613E-05   -0.13683E-05  6168   0.188E-02
   1 F= -.50340454E+03 E0= -.50340454E+03  d E =-.461386E-29  mag=    28.0000
  in kB       0.32822     3.45356     0.22953     0.08697     0.34112     0.01392
  largest force 27.2 meV/Å
point 22
DAV:  14    -0.503404545173E+03   -0.23523E-07   -0.39639E-07  4148   0.795E-03
   1 F= -.50340455E+03 E0= -.50340455E+03  d E =-.479992E-29  mag=    28.0000
  in kB       0.34454     3.46874     0.24584     0.08804     0.34143     0.01351
  largest force 15.0 meV/Å
point 23
DAV:  67    -0.503404541246E+03   -0.23227E-06   -0.30520E-07  4380   0.772E-03
   1 F= -.50340454E+03 E0= -.50340454E+03  d E =-.160212E-53  mag=    28.0000
  in kB       0.31989     3.45182     0.22782     0.08615     0.33456     0.01276
  largest force 6.8 meV/Å
point 24
DAV:  14    -0.503404543090E+03   -0.15299E-06   -0.14906E-07  4290   0.575E-03
   1 F= -.50340454E+03 E0= -.50340454E+03  d E =-.214409E-53  mag=    28.0000
  in kB       0.33003     3.46064     0.23269     0.08647     0.33673     0.01156
  largest force 6.4 meV/Å
```

The last point's cell, positions and forces are:

```
  volume of cell :      898.02
      direct lattice vectors                 reciprocal lattice vectors
     9.279690500  0.007000800  0.001237700     0.107718373  0.056935400  0.006657053
    -4.593852300  8.690386800  0.007759100    -0.000088426  0.115011830  0.012436726
    -0.051680800 -1.203569700 11.129953800    -0.000011917 -0.000086510  0.089838222

 POSITION                                       TOTAL-FORCE (eV/Angst)
 -----------------------------------------------------------------------------------
      5.72606      1.29504      2.10324         0.000166     -0.000007     -0.000244
      3.35530      4.17398      1.70798        -0.000018      0.000178      0.000258
     -1.12778      4.14350      1.69479        -0.000111      0.000404     -0.000204
      5.67681      2.31796     10.31555        -0.000273      0.000523      0.000285
      1.10443      6.50744      2.90898         0.000223      0.000037     -0.000184
      3.13736      5.45877      5.39642         0.000259     -0.000269     -0.000813
      3.48316      7.70145      0.91287         0.000370      0.000081     -0.000849
     -3.50079      6.41342      2.96213        -0.000333     -0.000842     -0.000242
      1.08144      2.10289     10.21721         0.000415      0.000470      0.000012
     -0.98539      4.76429      8.93291         0.000178      0.000021      0.000250
      3.21335      4.74014      9.01204         0.000027      0.000391     -0.000010
      5.71732     -0.19466      5.58789         0.000399      0.000032     -0.000266
     -3.65562      7.54858      9.57506         0.000094      0.000282     -0.000056
     -1.21506      7.67176      0.83581         0.000004      0.000203      0.000890
      3.49833      0.86221      8.06157         0.000702     -0.000706      0.000090
      1.13810      7.56922      9.85051         0.000066     -0.000019     -0.000205
      1.06965     -0.43725      5.73293        -0.000652      0.000281     -0.000508
     -1.26663      2.20984      4.73516        -0.001367      0.001087      0.000121
      3.48059      2.18968      4.73029        -0.001481     -0.001481      0.000459
      1.14898      1.23706      2.19981        -0.000452      0.000220      0.000157
      5.78907      4.00586      6.69849        -0.000723      0.000815     -0.000015
      7.88179      1.14278      8.00451         0.000383      0.000796      0.000241
     -0.87438      5.44193      5.42666         0.000536     -0.000123      0.000913
      1.11321      3.11315      6.83222        -0.000761     -0.000764      0.000289
      1.02129      0.66303      7.90560        -0.000409      0.001459     -0.000297
      3.61256      3.12573      7.12922         0.000238     -0.001094      0.001300
     -1.30191      3.31755      7.01491        -0.000376     -0.001943      0.001353
      5.70250      5.02157     11.06103         0.000598      0.000446     -0.000220
      1.14734      6.05773      0.09183        -0.000086      0.000381      0.000017
      3.45514      0.55240     11.10759        -0.000188     -0.000071      0.000541
      7.94196      0.56505     11.06387         0.000115      0.000849     -0.000498
      1.14168      6.28897      7.33446         0.000887      0.000098     -0.000204
      1.11627      3.73774      3.73459        -0.000551     -0.000041      0.000248
      5.74253      3.70900      3.67097         0.004131     -0.001170     -0.004692
      3.44428      8.07511      3.83699        -0.000653     -0.002470      0.003934
     -1.20690      8.08920      3.79775        -0.001360      0.001950     -0.001851
 -----------------------------------------------------------------------------------
    total drift:                               -0.000884     -0.004313      0.004485
```

Strain 3 is ε₃ = 1%.

```
point 1
DAV:  64    -0.503401502998E+03   -0.17629E-05   -0.13087E-05  9360   0.859E-02
   1 F= -.50340150E+03 E0= -.50340150E+03  d E =-.515758E-44  mag=    28.0000
  in kB      -5.53055    -5.23602    -9.27374     0.02809    -0.35517     0.05300
  largest force 59.3 meV/Å
point 2
DAV:  19    -0.503404804738E+03   -0.98754E-06   -0.10115E-05  5925   0.104E-02
   1 F= -.50340480E+03 E0= -.50340480E+03  d E =-.569397E-50  mag=    28.0000
  in kB      -4.76695    -4.72631    -7.73545    -0.11262     0.17792     0.04140
  largest force 26.5 meV/Å
point 3
DAV:  15    -0.503405027639E+03   -0.13955E-05   -0.15920E-05  5745   0.150E-02
   1 F= -.50340503E+03 E0= -.50340503E+03  d E =-.188027E-47  mag=    28.0000
  in kB      -4.69397    -4.79554    -7.93579    -0.14609     0.03173     0.00922
  largest force 24.8 meV/Å
point 4
DAV:  18    -0.503405017301E+03    0.83470E-07   -0.11628E-05  5355   0.969E-03
   1 F= -.50340502E+03 E0= -.50340502E+03  d E =-.473914E-46  mag=    28.0000
  in kB      -4.69204    -4.77350    -8.11482    -0.16961    -0.03623     0.02026
  largest force 45.2 meV/Å
point 5
DAV:  17    -0.503405091893E+03   -0.11089E-05   -0.10550E-05  5310   0.115E-02
   1 F= -.50340509E+03 E0= -.50340509E+03  d E =-.109182E-47  mag=    28.0000
  in kB      -4.79525    -4.80401    -8.10547    -0.11728     0.05523     0.04349
  largest force 19.3 meV/Å
point 6
DAV:  14    -0.503405124587E+03   -0.14145E-05   -0.12303E-05  5460   0.124E-02
   1 F= -.50340512E+03 E0= -.50340512E+03  d E =-.951781E-48  mag=    28.0000
  in kB      -4.72763    -4.81132    -7.94690    -0.18001     0.06230     0.02201
  largest force 19.6 meV/Å
point 7
DAV:  14    -0.503405194619E+03   -0.95151E-06   -0.76485E-06  5490   0.110E-02
   1 F= -.50340519E+03 E0= -.50340519E+03  d E =-.899968E-48  mag=    28.0000
  in kB      -4.79972    -4.79713    -8.05083    -0.12092     0.03028     0.03057
  largest force 16.7 meV/Å
point 8
DAV:  14    -0.503405105795E+03   -0.86018E-06   -0.10882E-05  5385   0.104E-02
   1 F= -.50340511E+03 E0= -.50340511E+03  d E =-.254230E-47  mag=    28.0000
  in kB      -4.71897    -4.79553    -8.07167    -0.14609     0.06787     0.04338
  largest force 23.4 meV/Å
point 9
DAV:  14    -0.503405192553E+03   -0.13197E-05   -0.99203E-06  5370   0.901E-03
   1 F= -.50340519E+03 E0= -.50340519E+03  d E =-.234586E-47  mag=    28.0000
  in kB      -4.76272    -4.81847    -8.01658    -0.15321     0.04769     0.02926
  largest force 24.4 meV/Å
point 10
DAV:  14    -0.503405176900E+03   -0.95404E-06   -0.68992E-06  5250   0.100E-02
   1 F= -.50340518E+03 E0= -.50340518E+03  d E =-.731320E-48  mag=    28.0000
  in kB      -4.74561    -4.76355    -7.99987    -0.12445     0.04763     0.02919
  largest force 20.7 meV/Å
point 11
DAV:  14    -0.503405170562E+03   -0.62834E-06   -0.57272E-06  5370   0.904E-03
   1 F= -.50340517E+03 E0= -.50340517E+03  d E =-.105899E-47  mag=    28.0000
  in kB      -4.74722    -4.78204    -8.01895    -0.15582     0.05918     0.04542
  largest force 14.7 meV/Å
point 12
DAV:  14    -0.503405193431E+03   -0.32572E-06   -0.21510E-06  4950   0.865E-03
   1 F= -.50340519E+03 E0= -.50340519E+03  d E =-.207595E-47  mag=    28.0000
  in kB      -4.74820    -4.79492    -8.04343    -0.13535     0.04140     0.03099
  largest force 10.8 meV/Å
point 13
DAV:  14    -0.503405133555E+03   -0.24302E-06   -0.19142E-06  5190   0.803E-03
   1 F= -.50340513E+03 E0= -.50340513E+03  d E =-.454015E-47  mag=    28.0000
  in kB      -4.76161    -4.82001    -8.06257    -0.13228     0.04110     0.00977
  largest force 16.0 meV/Å
point 14
DAV:  14    -0.503405193229E+03    0.37719E-07   -0.21325E-06  5160   0.779E-03
   1 F= -.50340519E+03 E0= -.50340519E+03  d E =-.143814E-47  mag=    28.0000
  in kB      -4.74123    -4.79570    -8.02245    -0.13418     0.06311     0.02435
  largest force 13.8 meV/Å
point 15
DAV:  14    -0.503405149803E+03   -0.21012E-06   -0.42630E-06  5355   0.940E-03
   1 F= -.50340515E+03 E0= -.50340515E+03  d E =-.653821E-48  mag=    28.0000
  in kB      -4.73121    -4.72556    -7.97386    -0.15728     0.03743     0.04913
  largest force 17.8 meV/Å
point 16
DAV:  14    -0.503405211882E+03   -0.42150E-06   -0.31958E-06  5250   0.962E-03
   1 F= -.50340521E+03 E0= -.50340521E+03  d E =-.203764E-47  mag=    28.0000
  in kB      -4.74085    -4.77020    -8.00700    -0.14181     0.03734     0.03381
  largest force 12.4 meV/Å
point 17
DAV:  14    -0.503405154986E+03   -0.32678E-06   -0.22913E-06  5280   0.958E-03
   1 F= -.50340515E+03 E0= -.50340515E+03  d E =-.381805E-47  mag=    28.0000
  in kB      -4.70678    -4.82238    -8.04754    -0.13347     0.06576     0.00435
  largest force 13.5 meV/Å
point 18
DAV:  14    -0.503405204932E+03   -0.10191E-06   -0.11656E-06  4995   0.878E-03
   1 F= -.50340520E+03 E0= -.50340520E+03  d E =-.192356E-47  mag=    28.0000
  in kB      -4.74124    -4.79226    -8.03947    -0.14333     0.04769     0.02341
  largest force 6.6 meV/Å
point 19
DAV:  14    -0.503405205179E+03   -0.11743E-07   -0.11453E-07  3795   0.418E-03
   1 F= -.50340521E+03 E0= -.50340521E+03  d E =-.190821E-47  mag=    28.0000
  in kB      -4.73369    -4.78596    -8.03159    -0.14330     0.04875     0.02346
  largest force 5.0 meV/Å
```

The last point's cell, positions and forces are:

```
  volume of cell :      916.16
      direct lattice vectors                 reciprocal lattice vectors
     9.279690500  0.007071500  0.001250100     0.107718374  0.056366046  0.006591142
    -4.593852300  8.778168500  0.007836700    -0.000088426  0.113861711  0.012313590
    -0.051680800 -1.215727000 11.241253300    -0.000011917 -0.000085646  0.088948735

 POSITION                                       TOTAL-FORCE (eV/Angst)
 -----------------------------------------------------------------------------------
      5.70666      1.30410      2.12191        -0.000546     -0.000470      0.000028
      3.34930      4.21126      1.73252        -0.001057     -0.000581      0.000324
     -1.11844      4.15360      1.73196         0.001274     -0.000969     -0.000093
      5.67966      2.35552     10.46348        -0.000301      0.000040      0.000194
      1.09795      6.56382      2.92830         0.000050     -0.000413      0.000284
      3.11853      5.50337      5.45536        -0.000389      0.000750     -0.000157
      3.48336      7.79384      0.93105         0.000132     -0.000110     -0.000215
     -3.49756      6.46884      2.99443         0.000724     -0.000658     -0.000514
      1.07552      2.13227     10.33519         0.000249      0.000078     -0.000824
     -0.98027      4.80543      9.00454        -0.000074      0.000352     -0.000110
      3.21150      4.78534      9.09326         0.000318     -0.000243     -0.000747
      5.70770     -0.23308      5.64158         0.000118     -0.000114     -0.000106
     -3.65984      7.65739      9.67695         0.000533      0.000732     -0.001081
     -1.21896      7.74322      0.83004         0.000550     -0.000556     -0.000323
      3.49762      0.91878      8.15939         0.000319      0.000707     -0.000408
      1.13787      7.64557      9.93928         0.000077     -0.000117     -0.000260
      1.07657     -0.42952      5.79978         0.000261      0.000010      0.000289
     -1.27038      2.21575      4.78218        -0.000790      0.000178     -0.000628
      3.49504      2.21454      4.78211         0.000402      0.000677      0.000891
      1.18307      1.24605      2.23768         0.000935     -0.000842      0.001327
      5.79131      4.03804      6.73881        -0.000214      0.001976     -0.001127
      7.88402      1.18453      8.08812        -0.000458      0.001532     -0.000639
     -0.85843      5.46831      5.47744         0.001134      0.000489      0.000386
      1.11384      3.13250      6.89833         0.000203      0.000681     -0.000066
      1.02290      0.68224      7.98412         0.001390     -0.001235      0.000390
      3.60902      3.17260      7.18145        -0.001169     -0.000551      0.000443
     -1.29769      3.35392      7.07102         0.001951     -0.002261      0.001449
      5.68900      5.09253     11.15890         0.000127     -0.000459      0.000608
      1.15057      6.12356      0.09203        -0.000117      0.000166      0.000093
      3.44983      0.56126     11.22756         0.000605      0.000294     -0.000404
      7.93570      0.57431     11.17274         0.000387      0.000221      0.000254
      1.13228      6.34306      7.41136         0.000066     -0.000130     -0.000296
      1.11949      3.77061      3.77109         0.000150      0.000554     -0.000671
      5.75530      3.73736      3.68241        -0.001321     -0.000188      0.003947
      3.44288      8.13633      3.88833        -0.002853      0.001440      0.001866
     -1.20891      8.18089      3.82096        -0.002665     -0.000981     -0.004103
 -----------------------------------------------------------------------------------
    total drift:                               -0.006506      0.005069     -0.002071
```

Strain 3 reversed is ε₃ = −1%.

```
point 1
DAV:  66    -0.503400242625E+03   -0.16319E-05   -0.73051E-06  6108   0.429E-02
   1 F= -.50340024E+03 E0= -.50340024E+03  d E =-.104729E-56  mag=    28.0000
  in kB       0.85513     0.57416     5.08693    -0.01205     0.39356    -0.02634
  largest force 63.3 meV/Å
point 2
DAV:  34    -0.503403693057E+03   -0.99323E-06   -0.86262E-06  5576   0.246E-02
   1 F= -.50340369E+03 E0= -.50340369E+03  d E =-.245962E-40  mag=    28.0000
  in kB       0.33358     0.25486     3.49566     0.12413    -0.12669    -0.02179
  largest force 56.6 meV/Å
point 3
DAV:  39    -0.503401967735E+03   -0.16319E-05   -0.14773E-05  5616   0.147E-02
   1 F= -.50340197E+03 E0= -.50340197E+03  d E =-.346121E-28  mag=    28.0000
  in kB       0.25734     0.18312     3.38673     0.08835    -0.03187    -0.03153
  largest force 27.0 meV/Å
point 4
DAV:  35    -0.503403478457E+03   -0.13303E-05   -0.14954E-05  5472   0.130E-02
   1 F= -.50340348E+03 E0= -.50340348E+03  d E =-.154732E-28  mag=    28.0000
  in kB       0.06755    -0.03937     3.46575     0.06136     0.00242    -0.07208
  largest force 201.8 meV/Å
point 5
DAV:  65    -0.503403711825E+03   -0.65572E-06   -0.98518E-06  5764   0.578E-02
   1 F= -.50340371E+03 E0= -.50340371E+03  d E =-.252577E-55  mag=    28.0000
  in kB       0.30075     0.19518     3.44838     0.12683    -0.12525    -0.01989
  largest force 28.6 meV/Å
point 6
DAV:  20    -0.503403936123E+03   -0.17155E-05   -0.14680E-05  5948   0.168E-02
   1 F= -.50340394E+03 E0= -.50340394E+03  d E =-.367885E-49  mag=    28.0000
  in kB       0.25224     0.22722     3.79439     0.13884     0.06320    -0.00771
  largest force 49.3 meV/Å
point 7
DAV:  29    -0.503403476657E+03   -0.15177E-05   -0.13996E-05  5688   0.133E-02
   1 F= -.50340348E+03 E0= -.50340348E+03  d E =-.755895E-35  mag=    28.0000
  in kB       0.28777     0.19525     3.87956     0.14647     0.09111     0.01574
  largest force 101.5 meV/Å
point 8
DAV:  29    -0.503404003311E+03   -0.15227E-05   -0.14596E-05  5504   0.166E-02
   1 F= -.50340400E+03 E0= -.50340400E+03  d E =-.615881E-30  mag=    28.0000
  in kB       0.29829     0.20569     3.70197     0.13070    -0.01096    -0.00771
  largest force 25.8 meV/Å
point 9
DAV:  25    -0.503403725097E+03   -0.12809E-05   -0.15241E-05  5400   0.169E-02
   1 F= -.50340373E+03 E0= -.50340373E+03  d E =-.131527E-27  mag=    28.0000
  in kB       0.27603     0.17830     3.54502     0.15254    -0.10569    -0.01932
  largest force 40.8 meV/Å
point 10
DAV:  22    -0.503404034090E+03   -0.16681E-05   -0.16882E-05  5632   0.171E-02
   1 F= -.50340403E+03 E0= -.50340403E+03  d E =-.113899E-27  mag=    28.0000
  in kB       0.28104     0.19391     3.67598     0.13312    -0.01434    -0.01116
  largest force 18.3 meV/Å
point 11
DAV:  16    -0.503403999057E+03   -0.15407E-05   -0.15135E-05  5408   0.152E-02
   1 F= -.50340400E+03 E0= -.50340400E+03  d E =-.820540E-28  mag=    28.0000
  in kB       0.24701     0.18149     3.66534     0.15465    -0.00958    -0.01767
  largest force 35.2 meV/Å
point 12
DAV:  14    -0.503404040915E+03   -0.57342E-06   -0.62503E-06  5656   0.126E-02
   1 F= -.50340404E+03 E0= -.50340404E+03  d E =-.657732E-28  mag=    28.0000
  in kB       0.24468     0.18340     3.65159     0.13970    -0.01081    -0.01161
  largest force 15.9 meV/Å
point 13
DAV:  17    -0.503404025209E+03   -0.14852E-05   -0.14726E-05  5480   0.145E-02
   1 F= -.50340403E+03 E0= -.50340403E+03  d E =-.211211E-27  mag=    28.0000
  in kB       0.25980     0.20083     3.66284     0.16612    -0.03245    -0.01841
  largest force 28.2 meV/Å
point 14
DAV:  16    -0.503404045677E+03   -0.14209E-05   -0.15045E-05  5600   0.169E-02
   1 F= -.50340405E+03 E0= -.50340405E+03  d E =-.108924E-27  mag=    28.0000
  in kB       0.25064     0.18698     3.66068     0.14999    -0.01792    -0.01392
  largest force 28.9 meV/Å
point 15
DAV:  16    -0.503403964287E+03   -0.13826E-05   -0.13900E-05  5864   0.163E-02
   1 F= -.50340396E+03 E0= -.50340396E+03  d E =-.206490E-28  mag=    28.0000
  in kB       0.30429     0.24898     3.73293     0.13718     0.01043    -0.00613
  largest force 24.7 meV/Å
point 16
DAV:  17    -0.503404036140E+03   -0.11947E-05   -0.11238E-05  5632   0.148E-02
   1 F= -.50340404E+03 E0= -.50340404E+03  d E =-.102118E-27  mag=    28.0000
  in kB       0.23901     0.17535     3.65301     0.16320    -0.02920    -0.02066
  largest force 23.1 meV/Å
point 17
DAV:  17    -0.503404019236E+03   -0.13834E-05   -0.13440E-05  5712   0.137E-02
   1 F= -.50340402E+03 E0= -.50340402E+03  d E =-.133948E-27  mag=    28.0000
  in kB       0.22671     0.17314     3.63967     0.14059    -0.01930    -0.00783
  largest force 33.8 meV/Å
point 18
DAV:  65    -0.503404041392E+03   -0.14137E-07   -0.73993E-06  5408   0.545E-02
   1 F= -.50340404E+03 E0= -.50340404E+03  d E =-.113990E-52  mag=    28.0000
  in kB       0.26462     0.17981     3.65768     0.13727    -0.00758    -0.01033
  largest force 3.6 meV/Å
point 19
DAV:  14    -0.503404044638E+03    0.68976E-07   -0.49903E-07  4360   0.132E-02
   1 F= -.50340404E+03 E0= -.50340404E+03  d E =-.579626E-29  mag=    28.0000
  in kB       0.28235     0.22218     3.68929     0.13931    -0.01354    -0.01158
  largest force 5.6 meV/Å
```

The last point's cell, positions and forces are:

```
  volume of cell :      898.02
      direct lattice vectors                 reciprocal lattice vectors
     9.279690500  0.007071500  0.001225300     0.107718374  0.056366046  0.006724296
    -4.593852300  8.778168500  0.007681500    -0.000088426  0.113861711  0.012562350
    -0.051680800 -1.215727000 11.018654300    -0.000011917 -0.000085645  0.090745679

 POSITION                                       TOTAL-FORCE (eV/Angst)
 -----------------------------------------------------------------------------------
      5.73839      1.30857      2.08493        -0.000247     -0.000727     -0.000836
      3.34526      4.21635      1.69293        -0.000737     -0.000286     -0.000616
     -1.12046      4.19710      1.67345         0.000468     -0.000143     -0.000948
      5.67427      2.34995     10.23630         0.000647      0.000257      0.000570
      1.10433      6.56999      2.89449        -0.001129      0.000163     -0.001017
      3.15054      5.49293      5.33053         0.000094      0.001258     -0.000446
      3.48444      7.77637      0.89222         0.000396     -0.000822      0.000684
     -3.49970      6.47740      2.92926         0.000702      0.000259     -0.000125
      1.08227      2.12643     10.12426         0.000262      0.000049      0.000615
     -0.98547      4.80190      8.85538         0.000643     -0.000782     -0.000002
      3.21403      4.77924      8.92587         0.000450     -0.000205      0.000809
      5.72069     -0.21815      5.55712        -0.000602      0.000323     -0.000876
     -3.65633      7.64376      9.47610         0.001274     -0.000133      0.000927
     -1.21218      7.76270      0.82588         0.000543     -0.000385     -0.001093
      3.49632      0.88823      7.98010         0.000520      0.001368      0.000030
      1.13845      7.64914      9.73649        -0.000337     -0.000058      0.000480
      1.06515     -0.43129      5.68068         0.000793     -0.000235     -0.001766
     -1.28032      2.23123      4.68009         0.000603     -0.001406      0.000291
      3.49218      2.20246      4.66982         0.000890      0.000834     -0.000360
      1.13433      1.25121      2.17245         0.000146     -0.000280      0.000031
      5.78829      4.04332      6.64491        -0.000527     -0.000311      0.000302
      7.87819      1.17403      7.93067        -0.000070      0.000493     -0.000898
     -0.88519      5.47937      5.36682         0.000382     -0.001575      0.001331
      1.11285      3.14647      6.75661         0.000495     -0.000718      0.001246
      1.01706      0.69795      7.83922         0.000804      0.000794     -0.000090
      3.61418      3.14953      7.05273         0.001354     -0.001117     -0.000018
     -1.30353      3.34457      6.94076        -0.002794      0.003320      0.003480
      5.71280      5.08386     10.91927         0.000721     -0.000328      0.000461
      1.14652      6.11958      0.09226        -0.000160     -0.000015      0.000070
      3.45746      0.55804     11.00243        -0.000300      0.000134     -0.000054
      7.93955      0.56771     10.96422         0.000338      0.000350      0.000030
      1.14765      6.31805      7.25334        -0.000808      0.000018     -0.000307
      1.11494      3.77082      3.68772        -0.000401      0.000054      0.000252
      5.74218      3.76021      3.61533        -0.000695     -0.000197      0.002278
      3.44426      8.15545      3.80303        -0.001421     -0.001218     -0.000570
     -1.20737      8.16370      3.77434        -0.002297      0.001266     -0.003862
 -----------------------------------------------------------------------------------
    total drift:                               -0.008914     -0.003227      0.002765
```

Strain 4 is ε₄ = 1.5%.

```
point 1
DAV:  63    -0.503406253557E+03   -0.17233E-05   -0.82933E-06  5324   0.408E-02
   1 F= -.50340625E+03 E0= -.50340625E+03  d E =-.976328E-57  mag=    28.0000
  in kB      -2.66360    -2.34792    -2.79185    -0.01862    -3.48133     0.01620
  largest force 83.3 meV/Å
point 2
DAV:  33    -0.503411894971E+03    0.16628E-05   -0.13952E-05  5784   0.163E-02
   1 F= -.50341189E+03 E0= -.50341189E+03  d E =-.328519E-39  mag=    28.0000
  in kB      -2.28559    -2.87241    -1.98054    -0.12940    -1.59103     0.00387
  largest force 117.2 meV/Å
point 3
DAV:  35    -0.503411014416E+03   -0.17650E-05   -0.17135E-05  5728   0.170E-02
   1 F= -.50341101E+03 E0= -.50341101E+03  d E =-.542391E-34  mag=    28.0000
  in kB      -2.54193    -3.10971    -2.26206    -0.08777    -1.86954    -0.04599
  largest force 88.1 meV/Å
point 4
DAV:  32    -0.503412526221E+03   -0.13872E-05   -0.13643E-05  5608   0.174E-02
   1 F= -.50341253E+03 E0= -.50341253E+03  d E =-.294355E-33  mag=    28.0000
  in kB      -2.34014    -2.80476    -2.16982    -0.12646    -1.92015    -0.00986
  largest force 31.8 meV/Å
point 5
DAV:  27    -0.503412740210E+03   -0.15287E-05   -0.13496E-05  5536   0.180E-02
   1 F= -.50341274E+03 E0= -.50341274E+03  d E =-.272921E-32  mag=    28.0000
  in kB      -2.52452    -2.94519    -2.34416    -0.09992    -2.03811     0.00884
  largest force 55.2 meV/Å
point 6
DAV:  30    -0.503412526361E+03   -0.16354E-05   -0.16682E-05  5448   0.162E-02
   1 F= -.50341253E+03 E0= -.50341253E+03  d E =-.130973E-31  mag=    28.0000
  in kB      -2.48823    -2.90040    -2.31400    -0.14318    -2.05369     0.01087
  largest force 47.0 meV/Å
point 7
DAV:  27    -0.503412860790E+03   -0.17196E-05   -0.16926E-05  5768   0.172E-02
   1 F= -.50341286E+03 E0= -.50341286E+03  d E =-.591371E-32  mag=    28.0000
  in kB      -2.47588    -2.92013    -2.31482    -0.09793    -2.00240     0.00696
  largest force 19.4 meV/Å
point 8
DAV:  23    -0.503412731392E+03   -0.98548E-06   -0.11971E-05  5712   0.136E-02
   1 F= -.50341273E+03 E0= -.50341273E+03  d E =-.519014E-32  mag=    28.0000
  in kB      -2.43955    -2.89226    -2.25131    -0.09358    -1.92108     0.00627
  largest force 58.5 meV/Å
point 9
DAV:  21    -0.503412906664E+03   -0.13895E-05   -0.13776E-05  5696   0.138E-02
   1 F= -.50341291E+03 E0= -.50341291E+03  d E =-.678562E-32  mag=    28.0000
  in kB      -2.45685    -2.89906    -2.27750    -0.09095    -1.96007     0.00724
  largest force 43.4 meV/Å
point 10
DAV:  17    -0.503412866740E+03   -0.16262E-05   -0.15957E-05  5584   0.155E-02
   1 F= -.50341287E+03 E0= -.50341287E+03  d E =-.770332E-32  mag=    28.0000
  in kB      -2.44666    -2.89926    -2.25467    -0.09418    -1.91843     0.01077
  largest force 31.2 meV/Å
point 11
DAV:  64    -0.503412866586E+03   -0.10124E-05   -0.67132E-06  5328   0.477E-02
   1 F= -.50341287E+03 E0= -.50341287E+03  d E =-.219312E-41  mag=    28.0000
  in kB      -2.51825    -2.95770    -2.33745    -0.08585    -2.00724     0.00568
  largest force 13.1 meV/Å
point 12
DAV:  21    -0.503412888615E+03   -0.17655E-05   -0.17675E-05  5848   0.149E-02
   1 F= -.50341289E+03 E0= -.50341289E+03  d E =-.187281E-38  mag=    28.0000
  in kB      -2.38432    -2.85099    -2.21045    -0.09373    -1.85734     0.02254
  largest force 42.8 meV/Å
point 13
DAV:  22    -0.503412902996E+03   -0.14144E-05   -0.11708E-05  5372   0.127E-02
   1 F= -.50341290E+03 E0= -.50341290E+03  d E =-.857003E-37  mag=    28.0000
  in kB      -2.45128    -2.89880    -2.25014    -0.08983    -1.91870     0.01732
  largest force 50.2 meV/Å
point 14
DAV:  21    -0.503412868197E+03   -0.17701E-05   -0.17405E-05  5800   0.156E-02
   1 F= -.50341287E+03 E0= -.50341287E+03  d E =-.289897E-35  mag=    28.0000
  in kB      -2.42284    -2.89016    -2.29734    -0.10396    -1.98256     0.00555
  largest force 25.0 meV/Å
point 15
DAV:  21    -0.503412943206E+03   -0.14052E-05   -0.14208E-05  5560   0.146E-02
   1 F= -.50341294E+03 E0= -.50341294E+03  d E =-.291369E-35  mag=    28.0000
  in kB      -2.42483    -2.89227    -2.23133    -0.10458    -1.89506     0.01731
  largest force 26.9 meV/Å
point 16
DAV:  23    -0.503412913015E+03   -0.15968E-05   -0.13931E-05  5560   0.141E-02
   1 F= -.50341291E+03 E0= -.50341291E+03  d E =-.830234E-35  mag=    28.0000
  in kB      -2.41753    -2.89528    -2.24678    -0.08403    -1.88617     0.02093
  largest force 39.9 meV/Å
point 17
DAV:  67    -0.503412871146E+03   -0.11529E-05   -0.51780E-06  5336   0.471E-02
   1 F= -.50341287E+03 E0= -.50341287E+03  d E =-.117033E-40  mag=    28.0000
  in kB      -2.50283    -2.94391    -2.32758    -0.09139    -2.00518     0.00986
  largest force 13.1 meV/Å
point 18
DAV:  22    -0.503412892851E+03   -0.15319E-05   -0.15485E-05  5632   0.157E-02
   1 F= -.50341289E+03 E0= -.50341289E+03  d E =-.505757E-38  mag=    28.0000
  in kB      -2.37942    -2.84864    -2.20998    -0.09434    -1.85833     0.02426
  largest force 28.5 meV/Å
point 19
DAV:  19    -0.503412918836E+03   -0.15319E-05   -0.15996E-05  5584   0.127E-02
   1 F= -.50341292E+03 E0= -.50341292E+03  d E =-.130220E-36  mag=    28.0000
  in kB      -2.43674    -2.89641    -2.25093    -0.09332    -1.91275     0.01694
  largest force 61.6 meV/Å
point 20
DAV:  20    -0.503412909627E+03   -0.17849E-05   -0.16894E-05  5688   0.176E-02
   1 F= -.50341291E+03 E0= -.50341291E+03  d E =-.213889E-35  mag=    28.0000
  in kB      -2.39777    -2.87492    -2.27189    -0.10816    -1.94946     0.00913
  largest force 27.4 meV/Å
point 21
DAV:  20    -0.503412863889E+03   -0.15436E-05   -0.15344E-05  5480   0.139E-02
   1 F= -.50341286E+03 E0= -.50341286E+03  d E =-.113058E-34  mag=    28.0000
  in kB      -2.48181    -2.92100    -2.31632    -0.09624    -2.00138     0.00784
  largest force 41.6 meV/Å
point 22
DAV:  14    -0.503412869761E+03   -0.74011E-07   -0.65479E-07  4168   0.801E-03
   1 F= -.50341287E+03 E0= -.50341287E+03  d E =-.204861E-34  mag=    28.0000
  in kB      -2.48084    -2.92130    -2.31692    -0.09503    -2.00018     0.00782
  largest force 21.1 meV/Å
point 23
DAV:  62    -0.503412858308E+03   -0.51406E-06   -0.36980E-07  4500   0.158E-02
   1 F= -.50341286E+03 E0= -.50341286E+03  d E =-.787244E-57  mag=    28.0000
  in kB      -2.54716    -2.96849    -2.35582    -0.08406    -2.01943     0.00594
  largest force 13.1 meV/Å
point 24
DAV:  14    -0.503412867800E+03   -0.24273E-06   -0.18573E-06  5010   0.631E-03
   1 F= -.50341287E+03 E0= -.50341287E+03  d E =-.505336E-55  mag=    28.0000
  in kB      -2.48228    -2.91464    -2.31452    -0.09547    -2.00311     0.00634
  largest force 12.9 meV/Å
```

The last point's cell, positions and forces are:

```
  volume of cell :      907.04
      direct lattice vectors                 reciprocal lattice vectors
     9.279690500  0.007080800  0.001290700     0.107718374  0.056319286  0.006234658
    -4.593852300  8.778226700  0.073595400    -0.000088426  0.113774835  0.011583414
    -0.051680800 -1.132252300 11.120835800    -0.000011917 -0.000759475  0.089843919

 POSITION                                       TOTAL-FORCE (eV/Angst)
 -----------------------------------------------------------------------------------
      5.72881      1.31669      2.11443        -0.000709     -0.000809     -0.001062
      3.35244      4.22669      1.72894        -0.000718     -0.000410     -0.000132
     -1.12377      4.19727      1.71389        -0.000723      0.001526     -0.001061
      5.67958      2.43414     10.35031         0.000196      0.000771      0.000480
      1.10521      6.58920      2.96071        -0.001013      0.000292      0.000956
      3.12294      5.52943      5.44620        -0.001308     -0.002256      0.002079
      3.48765      7.78663      0.96745        -0.000104     -0.000859      0.002598
     -3.50011      6.48717      3.03262         0.000816      0.001475      0.000338
      1.07966      2.20577     10.24223        -0.000073      0.000827      0.001187
     -0.98827      4.86709      8.96996        -0.000121      0.000265      0.001170
      3.21226      4.85499      9.04798         0.000167      0.000103     -0.000235
      5.71838     -0.18221      5.58304        -0.000930      0.000376      0.000575
     -3.64933      7.72249      9.64476         0.001005      0.000899      0.000302
     -1.22044      7.76144      0.89252         0.000238      0.000875     -0.001211
      3.50023      0.97938      8.07205         0.001156      0.001112      0.000198
      1.13545      7.72097      9.89194        -0.000047      0.000062      0.000486
      1.07004     -0.39616      5.74197         0.000596      0.000130      0.001409
     -1.26910      2.26172      4.75348         0.000005     -0.002859     -0.000518
      3.48478      2.24188      4.74663         0.000538      0.001927     -0.000789
      1.14591      1.26352      2.22910         0.001923      0.000007      0.000466
      5.79320      4.08990      6.70415        -0.000714      0.000839     -0.003287
      7.88275      1.23338      8.02037        -0.000313      0.001010      0.000616
     -0.86097      5.51740      5.46710         0.001605     -0.004850      0.002324
      1.10795      3.18970      6.85705        -0.000011     -0.003520      0.001529
      1.02565      0.74300      7.90403         0.000216      0.000960      0.000496
      3.60279      3.24971      7.13568         0.000136      0.001374     -0.001040
     -1.29974      3.41082      7.03854         0.000852      0.003634     -0.000365
      5.70351      5.15690     11.10157        -0.001639      0.001578      0.000368
      1.14438      6.11569      0.14340         0.001183      0.000812      0.000863
      3.45647      0.64741     11.10799         0.000076      0.000798     -0.001561
      7.93937      0.65666     11.06592         0.000125     -0.000857      0.000065
      1.13636      6.38760      7.38981        -0.002687     -0.000337      0.001730
      1.11514      3.79498      3.75970        -0.000907     -0.000610      0.000723
      5.74828      3.75481      3.67143        -0.000878     -0.012811     -0.000946
      3.44824      8.18199      3.89879         0.003406      0.007081     -0.007803
     -1.20967      8.20150      3.85765        -0.001343      0.001444     -0.000950
 -----------------------------------------------------------------------------------
    total drift:                                0.002791      0.002292     -0.002428
```

Strain 4 reversed is ε₄ = −1.5%.

```
point 1
DAV:  65    -0.503406337393E+03   -0.17503E-05   -0.73539E-06  5444   0.311E-02
   1 F= -.50340634E+03 E0= -.50340634E+03  d E =-.636797E-33  mag=    28.0000
  in kB      -1.97309    -2.19945    -1.72604     0.01076     3.49321    -0.00207
  largest force 80.6 meV/Å
point 2
DAV:  39    -0.503411888083E+03   -0.15885E-05   -0.70310E-06  5424   0.212E-02
   1 F= -.50341189E+03 E0= -.50341189E+03  d E =-.878778E-26  mag=    28.0000
  in kB      -2.46356    -1.63798    -2.45083     0.14439     1.33474    -0.01241
  largest force 70.9 meV/Å
point 3
DAV:  27    -0.503413194253E+03   -0.14187E-05   -0.13962E-05  5880   0.135E-02
   1 F= -.50341319E+03 E0= -.50341319E+03  d E =-.525398E-27  mag=    28.0000
  in kB      -2.29339    -1.78799    -2.30294     0.20128     1.80199     0.01863
  largest force 35.5 meV/Å
point 4
DAV:  26    -0.503413232177E+03   -0.17918E-05   -0.17901E-05  5784   0.159E-02
   1 F= -.50341323E+03 E0= -.50341323E+03  d E =-.140745E-25  mag=    28.0000
  in kB      -2.23616    -1.91348    -2.29763     0.16006     1.93457    -0.01477
  largest force 46.4 meV/Å
point 5
DAV:  30    -0.503413429387E+03   -0.17303E-05   -0.13739E-05  5464   0.175E-02
   1 F= -.50341343E+03 E0= -.50341343E+03  d E =-.611754E-24  mag=    28.0000
  in kB      -2.34610    -1.83365    -2.26728     0.14447     1.84522    -0.03206
  largest force 49.6 meV/Å
point 6
DAV:  28    -0.503413417099E+03   -0.14973E-05   -0.12667E-05  5552   0.140E-02
   1 F= -.50341342E+03 E0= -.50341342E+03  d E =-.591969E-24  mag=    28.0000
  in kB      -2.37421    -1.76733    -2.29099     0.20033     1.79234     0.00469
  largest force 81.8 meV/Å
point 7
DAV:  26    -0.503413262696E+03   -0.14940E-05   -0.14905E-05  5592   0.135E-02
   1 F= -.50341326E+03 E0= -.50341326E+03  d E =-.303136E-24  mag=    28.0000
  in kB      -2.16182    -1.79215    -2.28452     0.13546     1.83409     0.00195
  largest force 74.9 meV/Å
point 8
DAV:  26    -0.503413472807E+03   -0.15457E-05   -0.12361E-05  5456   0.169E-02
   1 F= -.50341347E+03 E0= -.50341347E+03  d E =-.715498E-23  mag=    28.0000
  in kB      -2.39660    -1.82662    -2.32325     0.19494     1.79762    -0.00102
  largest force 34.4 meV/Å
point 9
DAV:  18    -0.503413451860E+03   -0.16601E-05   -0.16500E-05  5456   0.160E-02
   1 F= -.50341345E+03 E0= -.50341345E+03  d E =-.118406E-22  mag=    28.0000
  in kB      -2.32632    -1.83388    -2.30694     0.16488     1.83457     0.00391
  largest force 32.9 meV/Å
point 10
DAV:  15    -0.503413496454E+03   -0.14352E-05   -0.13851E-05  5960   0.146E-02
   1 F= -.50341350E+03 E0= -.50341350E+03  d E =-.156111E-22  mag=    28.0000
  in kB      -2.35103    -1.86667    -2.31819     0.17204     1.85350    -0.02133
  largest force 24.5 meV/Å
point 11
DAV:  18    -0.503413471022E+03   -0.13137E-05   -0.12712E-05  5644   0.160E-02
   1 F= -.50341347E+03 E0= -.50341347E+03  d E =-.143517E-22  mag=    28.0000
  in kB      -2.36391    -1.80647    -2.30441     0.19656     1.83410    -0.02220
  largest force 32.3 meV/Å
point 12
DAV:  17    -0.503413510319E+03   -0.12687E-05   -0.11906E-05  5472   0.159E-02
   1 F= -.50341351E+03 E0= -.50341351E+03  d E =-.460906E-22  mag=    28.0000
  in kB      -2.37188    -1.85631    -2.31644     0.15305     1.83244    -0.00287
  largest force 21.9 meV/Å
point 13
DAV:  66    -0.503413513868E+03   -0.14141E-05   -0.87437E-06  6688   0.719E-02
   1 F= -.50341351E+03 E0= -.50341351E+03  d E =-.954542E-29  mag=    28.0000
  in kB      -2.33895    -1.81759    -2.27112     0.15729     1.82790     0.00430
  largest force 6.0 meV/Å
point 14
DAV:  14    -0.503413516720E+03   -0.23341E-07   -0.28514E-07  4280   0.666E-03
   1 F= -.50341352E+03 E0= -.50341352E+03  d E =-.160337E-25  mag=    28.0000
  in kB      -2.36711    -1.85536    -2.31334     0.15154     1.83177    -0.00222
  largest force 6.1 meV/Å
```

The last point's cell, positions and forces are:

```
  volume of cell :      907.04
      direct lattice vectors                 reciprocal lattice vectors
     9.279690500  0.007062200  0.001184700     0.107718374  0.056419147  0.007080197
    -4.593852300  8.778110300 -0.058077200    -0.000088426  0.113961397  0.013291437
    -0.051680800 -1.299201700 11.139071800    -0.000011917  0.000588175  0.089842633

 POSITION                                       TOTAL-FORCE (eV/Angst)
 -----------------------------------------------------------------------------------
      5.72038      1.30150      2.09316         0.000818     -0.000553     -0.000442
      3.34262      4.19775      1.69910        -0.000275      0.000148      0.000059
     -1.11602      4.15452      1.69128         0.000472      0.000491     -0.000502
      5.67370      2.27100     10.34501         0.000347     -0.000170      0.000455
      1.09544      6.54498      2.85834         0.000541      0.000134     -0.000164
      3.14997      5.47599      5.33239         0.000655     -0.000912     -0.000621
      3.48034      7.78103      0.85316         0.000614     -0.000860      0.000034
     -3.49717      6.46035      2.88634        -0.000235     -0.000177     -0.000628
      1.07910      2.05022     10.21444        -0.000026     -0.000329      0.000213
     -0.97686      4.74063      8.89139         0.000281      0.000010      0.000343
      3.21355      4.70697      8.97203         0.000896     -0.000546      0.000101
      5.70986     -0.26732      5.61321         0.000764     -0.000325     -0.000569
     -3.67103      7.57526      9.50476        -0.000018      0.000108      0.000264
     -1.21055      7.74708      0.76391        -0.000193      0.000241      0.000180
      3.49252      0.81550      8.06932        -0.000196     -0.001392      0.000333
      1.14195      7.57190      9.78289         0.000701      0.000126      0.000316
      1.06987     -0.46238      5.73374         0.000042      0.000076      0.000170
     -1.28258      2.18951      4.71204         0.000500     -0.001443     -0.000018
      3.50292      2.17619      4.71083        -0.000032      0.000265     -0.000070
      1.16665      1.23568      2.18045        -0.000997     -0.000107     -0.000552
      5.78453      3.99054      6.68641        -0.000576      0.000422     -0.000890
      7.87882      1.12372      7.99820         0.000475     -0.000364      0.000554
     -0.88452      5.43683      5.37809         0.000034      0.000844     -0.000100
      1.12097      3.09317      6.79774        -0.000169     -0.000550      0.000325
      1.01243      0.63342      7.91658         0.002242     -0.001180      0.000515
      3.62389      3.05995      7.11104         0.000126      0.003065      0.000476
     -1.30203      3.28653      6.97731         0.001948     -0.000388     -0.005143
      5.70141      5.01822     10.97430        -0.000676      0.000225      0.001252
      1.15119      6.12603      0.03859         0.000560     -0.000391      0.000713
      3.45271      0.47183     11.12271        -0.000001     -0.000221     -0.000137
      7.93621      0.48446     11.07324         0.000280     -0.000309     -0.000278
      1.14879      6.27461      7.27223        -0.001329     -0.000927     -0.000403
      1.11984      3.74838      3.70135         0.000418     -0.000316     -0.000609
      5.74769      3.74921      3.63333        -0.001798      0.002836      0.003406
      3.43703      8.11109      3.78837        -0.004696     -0.001037      0.003724
     -1.20760      8.14244      3.73698        -0.001498      0.003506     -0.002309
 -----------------------------------------------------------------------------------
    total drift:                               -0.003351      0.003682      0.001640
```

Strain 5 is ε₅ = 1.5%.

```
point 1
DAV:  76    -0.503405266559E+03   -0.14623E-05   -0.41110E-06  5512   0.402E-02
   1 F= -.50340527E+03 E0= -.50340527E+03  d E =-.199156E-38  mag=    28.0000
  in kB      -2.17922    -2.27530    -2.14848    -0.12406     0.02841    -3.73196
  largest force 58.0 meV/Å
point 2
DAV:  24    -0.503408303124E+03   -0.12724E-05   -0.15825E-05  5776   0.176E-02
   1 F= -.50340830E+03 E0= -.50340830E+03  d E =-.182175E-32  mag=    28.0000
  in kB      -2.31481    -2.31666    -2.19297    -0.22103     0.05957    -2.83399
  largest force 74.5 meV/Å
point 3
DAV:  32    -0.503407010117E+03   -0.16935E-05   -0.16437E-05  5608   0.186E-02
   1 F= -.50340701E+03 E0= -.50340701E+03  d E =-.178953E-31  mag=    28.0000
  in kB      -2.18552    -2.30232    -2.23755    -0.05232    -0.04397    -2.75960
  largest force 64.6 meV/Å
point 4
DAV:  29    -0.503408415369E+03   -0.17441E-05   -0.17252E-05  5696   0.166E-02
   1 F= -.50340842E+03 E0= -.50340842E+03  d E =-.272334E-29  mag=    28.0000
  in kB      -2.29894    -2.32661    -2.21045    -0.15177     0.03277    -2.92884
  largest force 15.0 meV/Å
point 5
DAV:  24    -0.503408381537E+03   -0.14271E-05   -0.13783E-05  5480   0.137E-02
   1 F= -.50340838E+03 E0= -.50340838E+03  d E =-.736282E-29  mag=    28.0000
  in kB      -2.23075    -2.35008    -2.22063    -0.15631     0.03327    -3.02520
  largest force 51.3 meV/Å
point 6
DAV:  23    -0.503408422241E+03   -0.15602E-05   -0.15482E-05  5528   0.139E-02
   1 F= -.50340842E+03 E0= -.50340842E+03  d E =-.412485E-28  mag=    28.0000
  in kB      -2.26071    -2.37348    -2.22690    -0.20630     0.03196    -3.03472
  largest force 29.3 meV/Å
point 7
DAV:  27    -0.503408486209E+03   -0.17156E-05   -0.12793E-05  5560   0.151E-02
   1 F= -.50340849E+03 E0= -.50340849E+03  d E =-.253173E-28  mag=    28.0000
  in kB      -2.31750    -2.35989    -2.24994    -0.18078     0.03831    -2.94782
  largest force 32.6 meV/Å
point 8
DAV:  23    -0.503408490061E+03   -0.15681E-05   -0.15637E-05  5600   0.145E-02
   1 F= -.50340849E+03 E0= -.50340849E+03  d E =-.347517E-28  mag=    28.0000
  in kB      -2.27139    -2.33253    -2.22488    -0.19496     0.05239    -2.93917
  largest force 34.9 meV/Å
point 9
DAV:  68    -0.503408420408E+03   -0.30897E-06   -0.16546E-05  7872   0.120E-01
   1 F= -.50340842E+03 E0= -.50340842E+03  d E =-.116510E-35  mag=    28.0000
  in kB      -2.32787    -2.35367    -2.22360    -0.14530     0.02202    -2.92821
  largest force 20.7 meV/Å
point 10
DAV:  23    -0.503408508471E+03   -0.17696E-05   -0.17285E-05  5768   0.160E-02
   1 F= -.50340851E+03 E0= -.50340851E+03  d E =-.269066E-30  mag=    28.0000
  in kB      -2.28334    -2.37637    -2.22693    -0.24332     0.04071    -2.97982
  largest force 29.1 meV/Å
point 11
DAV:  25    -0.503408444826E+03   -0.15631E-05   -0.15359E-05  5448   0.157E-02
   1 F= -.50340844E+03 E0= -.50340844E+03  d E =-.101810E-28  mag=    28.0000
  in kB      -2.28476    -2.37704    -2.22661    -0.24842     0.05855    -3.00738
  largest force 27.7 meV/Å
point 12
DAV:  23    -0.503408524024E+03   -0.15342E-05   -0.15559E-05  5600   0.154E-02
   1 F= -.50340852E+03 E0= -.50340852E+03  d E =-.108307E-28  mag=    28.0000
  in kB      -2.30592    -2.35224    -2.23787    -0.17323     0.04833    -2.96092
  largest force 25.1 meV/Å
point 13
DAV:  22    -0.503408516718E+03   -0.37406E-06   -0.11637E-05  5560   0.152E-02
   1 F= -.50340852E+03 E0= -.50340852E+03  d E =-.149584E-28  mag=    28.0000
  in kB      -2.31629    -2.35584    -2.22488    -0.23560     0.04161    -2.92508
  largest force 50.6 meV/Å
point 14
DAV:  19    -0.503408544345E+03   -0.16995E-05   -0.16313E-05  5600   0.161E-02
   1 F= -.50340854E+03 E0= -.50340854E+03  d E =-.205533E-28  mag=    28.0000
  in kB      -2.29438    -2.35585    -2.23182    -0.19209     0.04697    -2.97710
  largest force 22.1 meV/Å
point 15
DAV:  21    -0.503408524948E+03   -0.14385E-05   -0.14298E-05  5504   0.142E-02
   1 F= -.50340852E+03 E0= -.50340852E+03  d E =-.239718E-28  mag=    28.0000
  in kB      -2.32404    -2.38429    -2.23646    -0.20623     0.04390    -2.98125
  largest force 30.2 meV/Å
point 16
DAV:  19    -0.503408561851E+03   -0.16887E-05   -0.15635E-05  5480   0.146E-02
   1 F= -.50340856E+03 E0= -.50340856E+03  d E =-.249622E-28  mag=    28.0000
  in kB      -2.24098    -2.32902    -2.19441    -0.23008     0.05209    -2.96026
  largest force 25.9 meV/Å
point 17
DAV:  16    -0.503408563108E+03   -0.13791E-05   -0.14666E-05  5536   0.162E-02
   1 F= -.50340856E+03 E0= -.50340856E+03  d E =-.263782E-28  mag=    28.0000
  in kB      -2.35537    -2.36040    -2.24112    -0.20018     0.03048    -2.95577
  largest force 30.6 meV/Å
point 18
DAV:  17    -0.503408542914E+03   -0.15743E-05   -0.15705E-05  5496   0.153E-02
   1 F= -.50340854E+03 E0= -.50340854E+03  d E =-.450088E-28  mag=    28.0000
  in kB      -2.29414    -2.38520    -2.24851    -0.20451     0.03007    -2.96278
  largest force 26.6 meV/Å
point 19
DAV:  18    -0.503408563160E+03   -0.16575E-05   -0.15917E-05  5512   0.162E-02
   1 F= -.50340856E+03 E0= -.50340856E+03  d E =-.397573E-28  mag=    28.0000
  in kB      -2.30339    -2.40081    -2.24439    -0.21375     0.04469    -2.96774
  largest force 34.3 meV/Å
point 20
DAV:  18    -0.503408544388E+03   -0.16054E-05   -0.15856E-05  5496   0.162E-02
   1 F= -.50340854E+03 E0= -.50340854E+03  d E =-.343175E-28  mag=    28.0000
  in kB      -2.28187    -2.34459    -2.22066    -0.19238     0.04845    -2.97707
  largest force 26.9 meV/Å
point 21
DAV:  14    -0.503408549896E+03   -0.73400E-07   -0.55555E-07  3880   0.762E-03
   1 F= -.50340855E+03 E0= -.50340855E+03  d E =-.356781E-28  mag=    28.0000
  in kB      -2.29224    -2.35460    -2.23073    -0.19255     0.04731    -2.97635
  largest force 14.4 meV/Å
```

The last point's cell, positions and forces are:

```
  volume of cell :      907.04
      direct lattice vectors                 reciprocal lattice vectors
     9.279699800  0.007071500  0.070835400     0.107674502  0.056366045  0.005849494
    -4.593794100  8.778168500 -0.026694800    -0.000181712  0.113861711  0.012438089
     0.031793900 -1.215727000 11.129566200    -0.000685743 -0.000085645  0.089843365

 POSITION                                       TOTAL-FORCE (eV/Angst)
 -----------------------------------------------------------------------------------
      5.73554      1.30704      2.14323        -0.000932     -0.000578     -0.000630
      3.36054      4.21361      1.73384        -0.000466     -0.000121     -0.000555
     -1.09842      4.17083      1.69917        -0.000053     -0.000257     -0.000542
      5.75909      2.35323     10.39572        -0.000174     -0.000246     -0.000420
      1.12477      6.56731      2.92050        -0.000843      0.000184     -0.000471
      3.17852      5.49700      5.40174        -0.000578      0.000584     -0.000300
      3.49510      7.78490      0.93230        -0.000563      0.000168     -0.000582
     -3.47561      6.47133      2.93221        -0.000046     -0.000309     -0.000095
      1.15431      2.12746     10.23637        -0.000759     -0.000092     -0.000581
     -0.93166      4.79524      8.93687        -0.001137     -0.000887     -0.000820
      3.27138      4.79068      9.02290        -0.000680      0.000129     -0.000199
      5.74880     -0.22554      5.63917        -0.000476      0.000094     -0.000393
     -3.56848      7.65039      9.54881         0.000109      0.000284     -0.000005
     -1.20454      7.75212      0.82315        -0.000483     -0.000118     -0.000401
      3.56419      0.91060      8.09261         0.000410      0.002155     -0.000918
      1.21825      7.64742      9.84644        -0.000752      0.000003     -0.000309
      1.10723     -0.43097      5.74891        -0.000514     -0.000129     -0.000170
     -1.24399      2.22641      4.72574         0.000000     -0.000644     -0.000349
      3.52565      2.20692      4.75056        -0.000137      0.000276     -0.001072
      1.17981      1.24433      2.22223        -0.000242     -0.000229     -0.000297
      5.83494      4.04115      6.73628         0.000196     -0.000597     -0.000810
      7.94517      1.17255      8.07133        -0.000259     -0.002986      0.000540
     -0.82687      5.47688      5.43238        -0.000036     -0.002622      0.000461
      1.15674      3.14202      6.83699         0.000992     -0.001290     -0.000155
      1.08756      0.69044      7.92061        -0.001227      0.000053     -0.000545
      3.65228      3.16698      7.13673        -0.001666     -0.002043      0.000868
     -1.25754      3.34661      7.00163        -0.003441      0.005233     -0.001814
      5.79913      5.08948     11.07571         0.000096     -0.000352     -0.000703
      1.15094      6.11864      0.10304        -0.001065      0.000114     -0.000065
      3.53151      0.55995     11.14074        -0.000519      0.000107     -0.000338
      8.01138      0.56997     11.12513        -0.000810     -0.000270     -0.000369
      1.18675      6.33290      7.34106        -0.000817     -0.000075     -0.000812
      1.14730      3.77100      3.74011        -0.000807      0.000451     -0.000582
      5.77870      3.74801      3.69019        -0.001192      0.003899      0.013847
      3.47832      8.14914      3.86572         0.008190      0.005340     -0.003207
     -1.17940      8.17214      3.78978         0.010679     -0.005230      0.002789
 -----------------------------------------------------------------------------------
    total drift:                                0.007985      0.002515      0.013886
```

Strain 5 reversed is ε₅ = −1.5%.

```
point 1
DAV:  64    -0.503402855650E+03   -0.99203E-06   -0.54748E-06  4968   0.131E-02
   1 F= -.50340286E+03 E0= -.50340286E+03  d E =-.278540E-41  mag=    28.0000
  in kB      -1.82940    -2.09722    -2.01462     0.16805     0.01571     3.75139
  largest force 63.8 meV/Å
point 2
DAV:  36    -0.503408214229E+03   -0.14653E-05   -0.45017E-06  5112   0.204E-02
   1 F= -.50340821E+03 E0= -.50340821E+03  d E =-.121495E-29  mag=    28.0000
  in kB      -2.12834    -2.37230    -2.33152     0.22310    -0.00367     2.84147
  largest force 35.8 meV/Å
point 3
DAV:  28    -0.503408636162E+03   -0.14869E-05   -0.96008E-06  5372   0.239E-02
   1 F= -.50340864E+03 E0= -.50340864E+03  d E =-.719468E-29  mag=    28.0000
  in kB      -2.13837    -2.28854    -2.26078     0.19731     0.07282     2.91334
  largest force 17.5 meV/Å
point 4
DAV:  24    -0.503408719439E+03    0.17272E-06   -0.13895E-05  5484   0.156E-02
   1 F= -.50340872E+03 E0= -.50340872E+03  d E =-.906125E-28  mag=    28.0000
  in kB      -2.17297    -2.31506    -2.26056     0.22707     0.00365     3.00098
  largest force 54.8 meV/Å
point 5
DAV:  26    -0.503408673077E+03   -0.15474E-05   -0.15360E-05  5528   0.142E-02
   1 F= -.50340867E+03 E0= -.50340867E+03  d E =-.924626E-27  mag=    28.0000
  in kB      -2.21993    -2.36066    -2.31675     0.20692    -0.06819     3.01682
  largest force 32.6 meV/Å
point 6
DAV:  23    -0.503408684263E+03   -0.16819E-05   -0.14663E-05  5536   0.205E-02
   1 F= -.50340868E+03 E0= -.50340868E+03  d E =-.154434E-27  mag=    28.0000
  in kB      -2.11814    -2.30475    -2.26721     0.18775     0.07398     2.90739
  largest force 31.5 meV/Å
point 7
DAV:  24    -0.503408752066E+03   -0.88799E-06   -0.12669E-05  5344   0.131E-02
   1 F= -.50340875E+03 E0= -.50340875E+03  d E =-.710918E-27  mag=    28.0000
  in kB      -2.19819    -2.33587    -2.27567     0.18952     0.01699     2.91107
  largest force 84.6 meV/Å
point 8
DAV:  24    -0.503408745998E+03   -0.14885E-05   -0.13504E-05  5416   0.157E-02
   1 F= -.50340875E+03 E0= -.50340875E+03  d E =-.215416E-26  mag=    28.0000
  in kB      -2.16124    -2.31898    -2.30732     0.18819    -0.04837     2.98067
  largest force 32.6 meV/Å
point 9
DAV:  22    -0.503408768835E+03   -0.15218E-05   -0.14781E-05  5496   0.145E-02
   1 F= -.50340877E+03 E0= -.50340877E+03  d E =-.116445E-26  mag=    28.0000
  in kB      -2.20821    -2.32529    -2.27354     0.19556     0.04041     2.95019
  largest force 36.6 meV/Å
point 10
DAV:  20    -0.503408800808E+03   -0.16468E-05   -0.15861E-05  5612   0.184E-02
   1 F= -.50340880E+03 E0= -.50340880E+03  d E =-.255156E-26  mag=    28.0000
  in kB      -2.15008    -2.33606    -2.29924     0.19562     0.00941     2.92399
  largest force 24.0 meV/Å
point 11
DAV:  18    -0.503408817384E+03   -0.15226E-05   -0.15439E-05  5608   0.164E-02
   1 F= -.50340882E+03 E0= -.50340882E+03  d E =-.404769E-26  mag=    28.0000
  in kB      -2.19622    -2.33011    -2.29981     0.18189    -0.01796     2.95636
  largest force 23.5 meV/Å
point 12
DAV:  19    -0.503408808946E+03   -0.13922E-05   -0.13625E-05  5520   0.134E-02
   1 F= -.50340881E+03 E0= -.50340881E+03  d E =-.425036E-26  mag=    28.0000
  in kB      -2.20955    -2.33091    -2.29300     0.19939     0.00514     2.95668
  largest force 28.6 meV/Å
point 13
DAV:  16    -0.503408809455E+03   -0.15654E-05   -0.15348E-05  5672   0.165E-02
   1 F= -.50340881E+03 E0= -.50340881E+03  d E =-.499895E-26  mag=    28.0000
  in kB      -2.13110    -2.30687    -2.27208     0.18792     0.01165     2.92847
  largest force 22.1 meV/Å
point 14
DAV:  15    -0.503408827274E+03   -0.15627E-05   -0.15728E-05  5448   0.145E-02
   1 F= -.50340883E+03 E0= -.50340883E+03  d E =-.756960E-26  mag=    28.0000
  in kB      -2.20307    -2.32483    -2.30334     0.20252    -0.00755     2.94223
  largest force 31.2 meV/Å
point 15
DAV:  94    -0.503408813869E+03   -0.41252E-06   -0.42062E-06  5192   0.559E-02
   1 F= -.50340881E+03 E0= -.50340881E+03  d E =-.483019E-34  mag=    28.0000
  in kB      -2.14260    -2.31870    -2.28429     0.18941     0.01413     2.92829
  largest force 6.0 meV/Å
point 16
DAV:  14    -0.503408849551E+03   -0.15789E-05   -0.15634E-05  5768   0.168E-02
   1 F= -.50340885E+03 E0= -.50340885E+03  d E =-.103522E-32  mag=    28.0000
  in kB      -2.20981    -2.34245    -2.30402     0.19156    -0.01819     2.94068
  largest force 24.1 meV/Å
point 17
DAV:  16    -0.503408804784E+03   -0.16179E-05   -0.16416E-05  5420   0.170E-02
   1 F= -.50340880E+03 E0= -.50340880E+03  d E =-.562237E-32  mag=    28.0000
  in kB      -2.18771    -2.34376    -2.30790     0.18501    -0.01577     2.95575
  largest force 34.2 meV/Å
point 18
DAV:  20    -0.503408730885E+03   -0.17591E-05   -0.16663E-05  5776   0.175E-02
   1 F= -.50340873E+03 E0= -.50340873E+03  d E =-.334158E-31  mag=    28.0000
  in kB      -2.09647    -2.31297    -2.26329     0.16728     0.02906     2.94213
  largest force 28.1 meV/Å
point 19
DAV:  20    -0.503408820325E+03   -0.15637E-05   -0.15568E-05  5584   0.152E-02
   1 F= -.50340882E+03 E0= -.50340882E+03  d E =-.127422E-30  mag=    28.0000
  in kB      -2.19286    -2.34859    -2.29955     0.19837    -0.00527     2.94200
  largest force 26.5 meV/Å
point 20
DAV:  18    -0.503408801143E+03   -0.13837E-05   -0.13954E-05  5272   0.161E-02
   1 F= -.50340880E+03 E0= -.50340880E+03  d E =-.398192E-30  mag=    28.0000
  in kB      -2.18218    -2.34259    -2.29285     0.18195    -0.00091     2.94148
  largest force 24.0 meV/Å
point 21
DAV:  14    -0.503408832607E+03   -0.80912E-06   -0.75147E-06  5280   0.164E-02
   1 F= -.50340883E+03 E0= -.50340883E+03  d E =-.423587E-30  mag=    28.0000
  in kB      -2.16943    -2.31923    -2.27627     0.18531     0.00078     2.93674
  largest force 15.5 meV/Å
point 22
DAV:  66    -0.503408809978E+03    0.70385E-06   -0.92287E-06  6440   0.774E-02
   1 F= -.50340881E+03 E0= -.50340881E+03  d E =-.534580E-40  mag=    28.0000
  in kB      -2.15590    -2.36756    -2.31864     0.18497     0.01643     2.92670
  largest force 6.2 meV/Å
point 23
DAV:  14    -0.503408817416E+03   -0.82742E-07   -0.48667E-07  4360   0.118E-02
   1 F= -.50340882E+03 E0= -.50340882E+03  d E =-.356323E-36  mag=    28.0000
  in kB      -2.14606    -2.33245    -2.29221     0.18663     0.01244     2.92918
  largest force 5.9 meV/Å
```

The last point's cell, positions and forces are:

```
  volume of cell :      907.04
      direct lattice vectors                 reciprocal lattice vectors
     9.279681200  0.007071500 -0.068360000     0.107774364  0.056366046  0.007465361
    -4.593910500  8.778168500  0.042213000     0.000004850  0.113861711  0.012436762
    -0.135155500 -1.215727000 11.130341400     0.000661907 -0.000085645  0.089843187

 POSITION                                       TOTAL-FORCE (eV/Angst)
 -----------------------------------------------------------------------------------
      5.70502      1.30555      2.06371        -0.000635      0.000085     -0.000055
      3.33397      4.21565      1.69148         0.000427     -0.000463     -0.000379
     -1.13871      4.17628      1.70527         0.000451     -0.000434      0.000046
      5.59458      2.35367     10.30215         0.000402     -0.000294      0.000136
      1.07175      6.56526      2.90129        -0.000098     -0.000167      0.000187
      3.08849      5.50381      5.38503         0.000967     -0.000022     -0.001112
      3.47086      7.78813      0.89597         0.000052      0.000336     -0.000259
     -3.52133      6.47361      2.99228         0.000352     -0.000283     -0.000254
      1.00404      2.12940     10.21988         0.000292     -0.000322     -0.000066
     -1.03036      4.81251      8.92073        -0.000933      0.000290      0.000874
      3.15321      4.77496      8.99810        -0.000105     -0.000437     -0.000459
      5.67417     -0.22665      5.55827        -0.000454     -0.000184     -0.000146
     -3.75263      7.64848      9.60266         0.000117      0.000402     -0.000428
     -1.22704      7.75199      0.82776        -0.000050     -0.000239     -0.000065
      3.43032      0.89284      8.04881         0.000289     -0.000097      0.000292
      1.06011      7.64764      9.82938         0.000675     -0.000226      0.000117
      1.03485     -0.42803      5.73160         0.000155      0.000122     -0.000240
     -1.30491      2.21668      4.73479         0.000144      0.000049      0.000462
      3.46447      2.21365      4.70659        -0.000013      0.000113     -0.000033
      1.14910      1.25327      2.18732         0.001047      0.000095     -0.000142
      5.74513      4.04257      6.64689         0.001926      0.000643      0.000159
      7.81635      1.19023      7.94464        -0.000373      0.002011     -0.000098
     -0.91625      5.46706      5.41025         0.000387      0.001768      0.000541
      1.07352      3.13728      6.81769         0.001078      0.001396     -0.000828
      0.95171      0.69119      7.90492         0.000819     -0.002671      0.002113
      3.57543      3.15256      7.10556        -0.001882     -0.002068      0.001873
     -1.33981      3.35536      7.00434        -0.003356     -0.004596      0.001404
      5.59843      5.08662     11.00935         0.000642     -0.000169      0.000080
      1.14568      6.12261      0.08170         0.000274     -0.000341      0.000264
      3.37641      0.55915     11.08809        -0.000305      0.000267      0.000322
      7.86314      0.57189     11.00769        -0.000531     -0.000041     -0.000456
      1.09095      6.32818      7.32430         0.000768      0.001150      0.000178
      1.08949      3.77001      3.72124         0.001350     -0.000680     -0.001149
      5.72247      3.74835      3.60979        -0.000432      0.000473     -0.001558
      3.40360      8.13635      3.82975        -0.001429      0.002046      0.001303
     -1.24155      8.18004      3.79854        -0.002020      0.002488     -0.002623
 -----------------------------------------------------------------------------------
    total drift:                                0.002905      0.007465      0.009148
```

Strain 6 is ε₆ = 0.75%.

```
point 1
DAV:  75    -0.503417672974E+03   -0.11043E-06   -0.31835E-06  5460   0.539E-02
   1 F= -.50341767E+03 E0= -.50341767E+03  d E =-.576463E-55  mag=    28.0000
  in kB      -2.29173    -2.36146    -2.35411    -1.79061    -0.00076    -0.05937
  largest force 41.5 meV/Å
point 2
DAV:  29    -0.503419430769E+03   -0.16454E-05   -0.16559E-05  5960   0.169E-02
   1 F= -.50341943E+03 E0= -.50341943E+03  d E =-.551343E-39  mag=    28.0000
  in kB      -2.40216    -2.39076    -2.45587    -0.82274    -0.05937    -0.10355
  largest force 23.2 meV/Å
point 3
DAV:  24    -0.503419386599E+03   -0.14261E-05   -0.16759E-05  5568   0.164E-02
   1 F= -.50341939E+03 E0= -.50341939E+03  d E =-.111552E-32  mag=    28.0000
  in kB      -2.47240    -2.41659    -2.45265    -0.94494    -0.07292    -0.10132
  largest force 85.2 meV/Å
point 4
DAV:  27    -0.503419475598E+03   -0.15108E-05   -0.14910E-05  5528   0.148E-02
   1 F= -.50341948E+03 E0= -.50341948E+03  d E =-.676668E-29  mag=    28.0000
  in kB      -2.53599    -2.46539    -2.47904    -0.97216    -0.09325    -0.11355
  largest force 24.4 meV/Å
point 5
DAV:  29    -0.503419276247E+03   -0.16474E-05   -0.16056E-05  5408   0.154E-02
   1 F= -.50341928E+03 E0= -.50341928E+03  d E =-.162867E-27  mag=    28.0000
  in kB      -2.43183    -2.37004    -2.43065    -0.88513    -0.04421    -0.11887
  largest force 37.9 meV/Å
point 6
DAV:  26    -0.503419549270E+03   -0.14304E-05   -0.14077E-05  5460   0.146E-02
   1 F= -.50341955E+03 E0= -.50341955E+03  d E =-.122788E-26  mag=    28.0000
  in kB      -2.49229    -2.44527    -2.47984    -0.92190    -0.06615    -0.11021
  largest force 16.3 meV/Å
point 7
DAV:  21    -0.503419437911E+03   -0.17116E-05   -0.16896E-05  5328   0.134E-02
   1 F= -.50341944E+03 E0= -.50341944E+03  d E =-.222473E-26  mag=    28.0000
  in kB      -2.47087    -2.41061    -2.46074    -0.88148    -0.06868    -0.12750
  largest force 44.1 meV/Å
point 8
DAV:  19    -0.503419546730E+03   -0.14464E-05   -0.13834E-05  5308   0.140E-02
   1 F= -.50341955E+03 E0= -.50341955E+03  d E =-.144962E-26  mag=    28.0000
  in kB      -2.49501    -2.43952    -2.48063    -0.91964    -0.06547    -0.11033
  largest force 15.7 meV/Å
point 9
DAV:  17    -0.503419479859E+03   -0.17936E-05   -0.17100E-05  5440   0.143E-02
   1 F= -.50341948E+03 E0= -.50341948E+03  d E =-.181908E-26  mag=    28.0000
  in kB      -2.47743    -2.40067    -2.45326    -0.91133    -0.07430    -0.12221
  largest force 33.5 meV/Å
point 10
DAV:  63    -0.503419500544E+03    0.56127E-06   -0.18203E-06  5970   0.806E-03
   1 F= -.50341950E+03 E0= -.50341950E+03  d E =-.121596E-54  mag=    28.0000
  in kB      -2.60395    -2.52582    -2.51489    -0.89383    -0.10900    -0.11374
  largest force 5.5 meV/Å
point 11
DAV:  14    -0.503419548138E+03   -0.39242E-06   -0.35041E-06  5505   0.756E-03
   1 F= -.50341955E+03 E0= -.50341955E+03  d E =-.307084E-54  mag=    28.0000
  in kB      -2.47658    -2.42016    -2.46823    -0.93169    -0.06693    -0.10378
  largest force 12.8 meV/Å
point 12
DAV:  14    -0.503419548476E+03   -0.41753E-06   -0.29007E-06  5355   0.103E-02
   1 F= -.50341955E+03 E0= -.50341955E+03  d E =-.598201E-53  mag=    28.0000
  in kB      -2.48124    -2.41149    -2.46209    -0.93457    -0.06926    -0.10865
  largest force 10.5 meV/Å
point 13
DAV:  14    -0.503419549574E+03   -0.26535E-06   -0.43798E-07  4350   0.848E-03
   1 F= -.50341955E+03 E0= -.50341955E+03  d E =-.430392E-52  mag=    28.0000
  in kB      -2.47618    -2.40091    -2.44997    -0.93241    -0.07252    -0.10727
  largest force 6.5 meV/Å
point 14
DAV:  14    -0.503419527048E+03   -0.13768E-06   -0.16443E-06  5145   0.863E-03
   1 F= -.50341953E+03 E0= -.50341953E+03  d E =-.705793E-51  mag=    28.0000
  in kB      -2.46135    -2.41657    -2.44455    -0.96436    -0.06917    -0.09826
  largest force 11.8 meV/Å
point 15
DAV:  14    -0.503419428244E+03   -0.38056E-06   -0.20581E-06  4950   0.981E-03
   1 F= -.50341943E+03 E0= -.50341943E+03  d E =-.116675E-49  mag=    28.0000
  in kB      -2.42602    -2.43150    -2.41904    -1.00651    -0.06962    -0.09476
  largest force 8.0 meV/Å
point 16
DAV:  14    -0.503419539178E+03   -0.40392E-06   -0.27422E-06  5265   0.894E-03
   1 F= -.50341954E+03 E0= -.50341954E+03  d E =-.284195E-49  mag=    28.0000
  in kB      -2.46709    -2.43439    -2.45110    -0.95674    -0.07227    -0.10699
  largest force 12.5 meV/Å
point 17
DAV:  14    -0.503419513485E+03   -0.26830E-06   -0.24048E-06  5145   0.878E-03
   1 F= -.50341951E+03 E0= -.50341951E+03  d E =-.225541E-49  mag=    28.0000
  in kB      -2.44016    -2.41402    -2.45052    -0.97241    -0.06899    -0.10857
  largest force 10.4 meV/Å
point 18
DAV:  14    -0.503419517877E+03   -0.43377E-06   -0.21563E-06  5100   0.963E-03
   1 F= -.50341952E+03 E0= -.50341952E+03  d E =-.188199E-49  mag=    28.0000
  in kB      -2.46603    -2.41658    -2.44588    -0.97327    -0.06965    -0.10433
  largest force 11.7 meV/Å
point 19
DAV:  14    -0.503419533085E+03   -0.10397E-06   -0.95423E-07  4905   0.779E-03
   1 F= -.50341953E+03 E0= -.50341953E+03  d E =-.259316E-49  mag=    28.0000
  in kB      -2.47322    -2.41564    -2.45705    -0.96146    -0.07322    -0.10105
  largest force 6.8 meV/Å
point 20
DAV:  14    -0.503419551602E+03   -0.96850E-07   -0.42066E-07  4395   0.673E-03
   1 F= -.50341955E+03 E0= -.50341955E+03  d E =-.348538E-49  mag=    28.0000
  in kB      -2.47966    -2.44013    -2.47310    -0.94370    -0.07919    -0.10501
  largest force 5.7 meV/Å
point 21
DAV:  14    -0.503419552285E+03   -0.70249E-07   -0.11123E-07  4170   0.525E-03
   1 F= -.50341955E+03 E0= -.50341955E+03  d E =-.344358E-49  mag=    28.0000
  in kB      -2.48277    -2.44186    -2.47493    -0.94385    -0.07958    -0.10473
  largest force 4.6 meV/Å
```

The last point's cell, positions and forces are:

```
  volume of cell :      907.08
      direct lattice vectors                 reciprocal lattice vectors
     9.279717000  0.041870300  0.001237700     0.107508513  0.055962889  0.006657054
    -4.560934200  8.760941600  0.007759100    -0.000515414  0.113863644  0.012436726
    -0.056239800 -1.215920800 11.129953800    -0.000011596 -0.000085602  0.089838222

 POSITION                                       TOTAL-FORCE (eV/Angst)
 -----------------------------------------------------------------------------------
      5.74636      1.33113      2.10390        -0.001179     -0.000982      0.000104
      3.35355      4.21858      1.71787         0.000813     -0.000894      0.000194
     -1.11146      4.17918      1.69503         0.000103     -0.000136      0.000343
      5.67917      2.37304     10.34725         0.000757     -0.000590      0.000467
      1.12251      6.57274      2.91006         0.001145     -0.000485      0.000324
      3.15258      5.50699      5.38252        -0.000484     -0.001373      0.001750
      3.51987      7.78737      0.90800         0.000154     -0.000018      0.000407
     -3.47273      6.46061      2.96036         0.000227     -0.000355      0.000636
      1.08720      2.12953     10.22815        -0.000141      0.000508     -0.000132
     -0.96526      4.80646      8.93402        -0.002138      0.000117     -0.000577
      3.23024      4.78582      9.00686         0.000847     -0.000064     -0.000038
      5.71200     -0.20396      5.59969         0.000657      0.000156      0.000581
     -3.63484      7.63194      9.57176        -0.000680      0.001034     -0.000206
     -1.18021      7.75799      0.83029        -0.000649     -0.000638      0.000117
      3.50049      0.90050      8.06919         0.000693      0.002471     -0.001106
      1.17502      7.65060      9.83835         0.000113     -0.000168     -0.000002
      1.06258     -0.42427      5.73938         0.000728      0.001233      0.000518
     -1.26903      2.22614      4.73310         0.000915      0.000762      0.001009
      3.50162      2.21778      4.72732        -0.000696     -0.001232     -0.001099
      1.15634      1.25398      2.20571        -0.000442      0.000231     -0.000667
      5.79950      4.06678      6.69556         0.000872     -0.001189     -0.001622
      7.88554      1.22042      8.01071        -0.000388      0.001123     -0.001039
     -0.85581      5.47935      5.42772        -0.000077     -0.000489      0.001362
      1.12779      3.14563      6.82736        -0.001397     -0.001204      0.000978
      1.02207      0.69390      7.91365        -0.000161      0.000334     -0.000669
      3.62967      3.15968      7.12228         0.001566     -0.001795      0.000585
     -1.28636      3.35332      7.00561         0.000590      0.000235      0.000264
      5.74659      5.10822     11.03668         0.000146      0.000459      0.000089
      1.18298      6.12394      0.09193        -0.000099     -0.000055      0.000139
      3.46576      0.57455     11.11485        -0.000145     -0.000062      0.000537
      7.94625      0.59707     11.07127         0.000034      0.000142     -0.000266
      1.16406      6.33380      7.33206        -0.000353      0.000369     -0.001048
      1.12249      3.77654      3.73017        -0.000143      0.000197      0.000246
      5.74755      3.77337      3.65276         0.001720      0.001195     -0.001596
      3.46488      8.16237      3.84145        -0.000156     -0.001735     -0.002829
     -1.18815      8.16510      3.80099        -0.002751      0.002900      0.002242
 -----------------------------------------------------------------------------------
    total drift:                                0.001370      0.000715      0.006539
```

Strain 6 reversed is ε₆ = −0.75%.

```
point 1
DAV:  67    -0.503417159207E+03   -0.11392E-05   -0.48279E-06  5384   0.483E-02
   1 F= -.50341716E+03 E0= -.50341716E+03  d E =-.761591E-40  mag=    28.0000
  in kB      -2.38993    -2.36942    -2.37113     1.78630    -0.00019     0.07130
  largest force 41.4 meV/Å
point 2
DAV:  28    -0.503418797269E+03   -0.15360E-05   -0.15207E-05  5800   0.144E-02
   1 F= -.50341880E+03 E0= -.50341880E+03  d E =-.547895E-33  mag=    28.0000
  in kB      -2.20252    -2.29163    -2.19688     0.84938     0.06624     0.11253
  largest force 99.0 meV/Å
point 3
DAV:  37    -0.503415823709E+03   -0.15385E-05   -0.14600E-05  5536   0.179E-02
   1 F= -.50341582E+03 E0= -.50341582E+03  d E =-.299501E-30  mag=    28.0000
  in kB      -2.17066    -2.33102    -2.23732     0.39447     0.10283     0.08180
  largest force 55.3 meV/Å
point 4
DAV:  32    -0.503418791575E+03   -0.17397E-05   -0.17407E-05  5488   0.150E-02
   1 F= -.50341879E+03 E0= -.50341879E+03  d E =-.187014E-28  mag=    28.0000
  in kB      -2.26145    -2.35032    -2.27576     0.97190     0.06546     0.07421
  largest force 13.1 meV/Å
point 5
DAV:  26    -0.503418664162E+03   -0.13677E-05   -0.13633E-05  5440   0.140E-02
   1 F= -.50341866E+03 E0= -.50341866E+03  d E =-.203288E-28  mag=    28.0000
  in kB      -2.22763    -2.36689    -2.31109     1.03430     0.09236     0.11963
  largest force 34.4 meV/Å
point 6
DAV:  24    -0.503418836810E+03   -0.14595E-05   -0.13843E-05  5392   0.150E-02
   1 F= -.50341884E+03 E0= -.50341884E+03  d E =-.352610E-28  mag=    28.0000
  in kB      -2.22043    -2.33322    -2.28072     1.01334     0.08902     0.11955
  largest force 25.5 meV/Å
point 7
DAV:  18    -0.503418745015E+03   -0.15908E-05   -0.15446E-05  5368   0.160E-02
   1 F= -.50341875E+03 E0= -.50341875E+03  d E =-.290171E-28  mag=    28.0000
  in kB      -2.21111    -2.34484    -2.29519     1.00797     0.09485     0.14828
  largest force 35.1 meV/Å
point 8
DAV:  14    -0.503418832888E+03   -0.13592E-05   -0.13251E-05  5480   0.160E-02
   1 F= -.50341883E+03 E0= -.50341883E+03  d E =-.481672E-28  mag=    28.0000
  in kB      -2.24989    -2.36731    -2.31335     1.01153     0.08214     0.12179
  largest force 18.9 meV/Å
point 9
DAV:  14    -0.503418805395E+03   -0.11147E-05   -0.10517E-05  5624   0.193E-02
   1 F= -.50341881E+03 E0= -.50341881E+03  d E =-.371840E-28  mag=    28.0000
  in kB      -2.25494    -2.40291    -2.31963     0.98886     0.10467     0.10082
  largest force 24.1 meV/Å
point 10
DAV:  16    -0.503418786709E+03   -0.17774E-05   -0.16621E-05  5672   0.176E-02
   1 F= -.50341879E+03 E0= -.50341879E+03  d E =-.574043E-28  mag=    28.0000
  in kB      -2.27352    -2.39311    -2.31439     0.97949     0.07937     0.10143
  largest force 28.2 meV/Å
point 11
DAV:  16    -0.503418815882E+03   -0.15590E-05   -0.15665E-05  5688   0.166E-02
   1 F= -.50341882E+03 E0= -.50341882E+03  d E =-.675646E-28  mag=    28.0000
  in kB      -2.23168    -2.33926    -2.31022     0.99184     0.07707     0.12106
  largest force 39.3 meV/Å
point 12
DAV:  20    -0.503418663380E+03   -0.17499E-05   -0.16962E-05  5640   0.165E-02
   1 F= -.50341866E+03 E0= -.50341866E+03  d E =-.393777E-28  mag=    28.0000
  in kB      -2.24988    -2.31574    -2.28632     1.01034     0.08987     0.15163
  largest force 35.8 meV/Å
point 13
DAV:  18    -0.503418836036E+03   -0.13395E-05   -0.13232E-05  5692   0.169E-02
   1 F= -.50341884E+03 E0= -.50341884E+03  d E =-.594002E-28  mag=    28.0000
  in kB      -2.20827    -2.33107    -2.27120     0.98864     0.08617     0.12325
  largest force 22.6 meV/Å
point 14
DAV:  16    -0.503418810974E+03   -0.13423E-05   -0.13381E-05  5432   0.181E-02
   1 F= -.50341881E+03 E0= -.50341881E+03  d E =-.409099E-28  mag=    28.0000
  in kB      -2.29041    -2.36117    -2.30269     0.98849     0.08728     0.11731
  largest force 26.0 meV/Å
point 15
DAV:  79    -0.503418797613E+03   -0.88767E-09   -0.70441E-06  6344   0.626E-02
   1 F= -.50341880E+03 E0= -.50341880E+03  d E =-.306937E-40  mag=    28.0000
  in kB      -2.27446    -2.36787    -2.29641     0.97028     0.08193     0.07497
  largest force 19.4 meV/Å
point 16
DAV:  24    -0.503418906430E+03   -0.17603E-05   -0.17811E-05  5640   0.165E-02
   1 F= -.50341891E+03 E0= -.50341891E+03  d E =-.301463E-35  mag=    28.0000
  in kB      -2.18386    -2.33254    -2.25947     0.94015     0.09813     0.12750
  largest force 24.9 meV/Å
point 17
DAV:  24    -0.503418860808E+03   -0.14258E-05   -0.13363E-05  5488   0.167E-02
   1 F= -.50341886E+03 E0= -.50341886E+03  d E =-.529561E-33  mag=    28.0000
  in kB      -2.20850    -2.34562    -2.28604     0.99116     0.08857     0.12811
  largest force 24.7 meV/Å
point 18
DAV:  22    -0.503418906837E+03   -0.17387E-05   -0.16992E-05  5600   0.170E-02
   1 F= -.50341891E+03 E0= -.50341891E+03  d E =-.122603E-31  mag=    28.0000
  in kB      -2.22342    -2.31745    -2.25194     0.97070     0.06911     0.10177
  largest force 26.8 meV/Å
point 19
DAV:  23    -0.503418883539E+03   -0.13868E-05   -0.14278E-05  5512   0.153E-02
   1 F= -.50341888E+03 E0= -.50341888E+03  d E =-.386252E-31  mag=    28.0000
  in kB      -2.19197    -2.35085    -2.26634     0.90455     0.09156     0.11837
  largest force 20.0 meV/Å
point 20
DAV:  14    -0.503418888178E+03   -0.45242E-07   -0.51477E-07  4136   0.784E-03
   1 F= -.50341889E+03 E0= -.50341889E+03  d E =-.668836E-31  mag=    28.0000
  in kB      -2.18765    -2.34521    -2.26214     0.90467     0.09161     0.11830
  largest force 13.0 meV/Å
```

The last point's cell, positions and forces are:

```
  volume of cell :      907.08
      direct lattice vectors                 reciprocal lattice vectors
     9.279664000 -0.027727300  0.001237700     0.107931264  0.056770787  0.006657053
    -4.626770400  8.795395400  0.007759100     0.000338560  0.113862981  0.012436726
    -0.047121800 -1.215533200 11.129953800    -0.000012238 -0.000085691  0.089838222

 POSITION                                       TOTAL-FORCE (eV/Angst)
 -----------------------------------------------------------------------------------
      5.70185      1.28347      2.10157         0.001045     -0.000387     -0.000265
      3.33923      4.20637      1.70737         0.000873     -0.000267      0.000040
     -1.12528      4.17236      1.70789         0.001551     -0.000143     -0.000907
      5.67530      2.33280     10.35175         0.000758     -0.000632     -0.000158
      1.07979      6.56166      2.91115        -0.000109      0.000005     -0.000571
      3.11571      5.49228      5.40228         0.000814      0.000238     -0.000587
      3.44770      7.78059      0.91464         0.000590     -0.000136      0.000018
     -3.52405      6.48439      2.96343         0.000706     -0.000158     -0.000342
      1.07065      2.12637     10.22807         0.000347     -0.000306      0.000078
     -0.99961      4.79936      8.92644         0.000215     -0.000548      0.000439
      3.19300      4.78031      9.01295         0.000601     -0.000621     -0.000087
      5.71572     -0.24711      5.59721         0.000550      0.000187     -0.000081
     -3.67975      7.66601      9.58077         0.001037     -0.000235     -0.000168
     -1.25056      7.74897      0.82578         0.000796     -0.000188     -0.000288
      3.49430      0.90676      8.07033         0.000952     -0.000060      0.000029
      1.10074      7.64362      9.83744         0.000690     -0.000172      0.000256
      1.07973     -0.43390      5.74177         0.000423      0.000019      0.000213
     -1.28193      2.22083      4.73041        -0.000249     -0.000103     -0.000946
      3.48703      2.20098      4.72666         0.000276     -0.000705     -0.000328
      1.15827      1.24221      2.20582         0.001670     -0.000685      0.000276
      5.77912      4.01713      6.68998         0.000185     -0.000941     -0.000298
      7.87559      1.13691      8.00852         0.001480     -0.000173      0.000234
     -0.88820      5.46962      5.41388         0.001022     -0.001647      0.000238
      1.09817      3.13490      6.82614         0.002225     -0.001398      0.000172
      1.01771      0.68716      7.91389         0.000592     -0.000872     -0.000379
      3.59206      3.16419      7.11521         0.001988     -0.000961     -0.000154
     -1.31608      3.34357      7.00581         0.002078      0.003242      0.001148
      5.65624      5.06682     11.04446         0.001649     -0.000182     -0.000217
      1.11265      6.11719      0.09191         0.000309      0.000021      0.000405
      3.44308      0.54435     11.11263         0.001783     -0.000610     -0.000375
      7.92872      0.54328     11.06653         0.000686      0.000067     -0.000187
      1.11437      6.32817      7.33213        -0.000284     -0.000795     -0.000341
      1.11302      3.76544      3.72934        -0.000782      0.000135      0.000531
      5.75155      3.72376      3.64753        -0.006420      0.004084      0.005851
      3.42390      8.12953      3.84942        -0.010831     -0.002182      0.002492
     -1.22847      8.17981      3.79273        -0.009216      0.007111     -0.005742
 -----------------------------------------------------------------------------------
    total drift:                               -0.027014      0.010018      0.011547
```

At its whole size, which isn't used, strain 6 is ε₆ = 1.5%.

```
point 1
DAV:  74    -0.503406176121E+03   -0.73956E-06   -0.27738E-06  5288   0.464E-02
   1 F= -.50340618E+03 E0= -.50340618E+03  d E =-.212134E-31  mag=    28.0000
  in kB      -2.10409    -2.22162    -2.24464    -3.57651    -0.01779    -0.12732
  largest force 83.0 meV/Å
point 2
DAV:  36    -0.503412885386E+03   -0.15770E-05   -0.14483E-05  5824   0.156E-02
   1 F= -.50341289E+03 E0= -.50341289E+03  d E =-.185981E-29  mag=    28.0000
  in kB      -2.33818    -2.37759    -2.46105    -1.64279    -0.08579    -0.20750
  largest force 51.7 meV/Å
point 3
DAV:  32    -0.503412695882E+03    0.10247E-05   -0.12389E-05  5720   0.155E-02
   1 F= -.50341270E+03 E0= -.50341270E+03  d E =-.157110E-28  mag=    28.0000
  in kB      -2.43436    -2.39146    -2.42431    -1.95734    -0.12558    -0.18462
  largest force 146.7 meV/Å
point 4
DAV:  30    -0.503413392114E+03   -0.17939E-05   -0.14071E-05  5648   0.141E-02
   1 F= -.50341339E+03 E0= -.50341339E+03  d E =-.162146E-28  mag=    28.0000
  in kB      -2.43250    -2.39120    -2.47554    -1.87030    -0.11575    -0.19700
  largest force 67.9 meV/Å
point 5
DAV:  63    -0.503218587617E+03    0.21938E-06   -0.16682E-05  6768   0.301E-02
   1 F= -.50321859E+03 E0= -.50321859E+03  d E =-.248402E-49  mag=    28.0000
  in kB      -1.66831    -3.27899    -3.18839    -2.16868    -0.08261    -0.33295
  largest force 287.4 meV/Å
point 6
DAV:  44    -0.503222399644E+03   -0.14121E-05   -0.16550E-05  5464   0.211E-02
   1 F= -.50322240E+03 E0= -.50322240E+03  d E =-.411601E-48  mag=    28.0000
  in kB      -2.16435    -1.18683    -2.43356    -1.61098    -0.77189    -0.54342
  largest force 322.7 meV/Å
point 7
DAV:  41    -0.503236080720E+03   -0.15390E-05   -0.12003E-05  6000   0.195E-02
   1 F= -.50323608E+03 E0= -.50323608E+03  d E =-.148546E-39  mag=    28.0000
  in kB      -2.55998    -2.49998    -3.20517    -1.78933    -0.72655    -0.71900
  largest force 176.9 meV/Å
point 8
DAV:  64    -0.503236076058E+03   -0.14321E-05   -0.71344E-06  5032   0.212E-02
   1 F= -.50323608E+03 E0= -.50323608E+03  d E =-.573233E-54  mag=    28.0000
  in kB      -2.55137    -2.48987    -3.19305    -1.78356    -0.72469    -0.71877
  largest force 178.6 meV/Å
point 9
DAV:  41    -0.503237816939E+03    0.16725E-06   -0.12778E-05  6012   0.189E-02
   1 F= -.50323782E+03 E0= -.50323782E+03  d E =-.257000E-39  mag=    28.0000
  in kB      -2.13077    -1.80573    -2.67066    -1.72225    -0.58775    -0.49339
  largest force 281.1 meV/Å
point 10
DAV:  58    -0.503230451031E+03   -0.16448E-05   -0.79640E-06  5680   0.220E-02
   1 F= -.50323045E+03 E0= -.50323045E+03  d E =-.204762E-38  mag=    28.0000
  in kB      -2.11655    -2.60853    -2.97360    -1.63694    -0.42075    -0.37152
  largest force 250.2 meV/Å
point 11
DAV:  53    -0.503241467530E+03    0.34960E-06   -0.16221E-05  7812   0.207E-02
   1 F= -.50324147E+03 E0= -.50324147E+03  d E =-.468540E-37  mag=    28.0000
  in kB      -2.16191    -1.96036    -2.75055    -1.78699    -0.62910    -0.56269
  largest force 287.4 meV/Å
point 12
DAV:  58    -0.503241866627E+03   -0.14999E-05   -0.10600E-05  4968   0.380E-02
   1 F= -.50324187E+03 E0= -.50324187E+03  d E =-.216641E-50  mag=    27.9999
  in kB      -2.11015    -1.99663    -2.77187    -1.78758    -0.59743    -0.55360
  largest force 47.6 meV/Å
point 13
DAV:  27    -0.503243241456E+03   -0.72014E-06   -0.17534E-05  7780   0.807E-02
   1 F= -.50324324E+03 E0= -.50324324E+03  d E =-.268249E-36  mag=    28.0000
  in kB      -2.37236    -2.49995    -3.08003    -1.84179    -0.63827    -0.66051
  largest force 53.6 meV/Å
point 14
DAV:  42    -0.503241849816E+03    0.97988E-06   -0.36915E-06  4576   0.127E-02
   1 F= -.50324185E+03 E0= -.50324185E+03  d E =-.605634E-33  mag=    28.0000
  in kB      -2.56863    -2.80359    -3.26270    -1.77727    -0.56460    -0.63922
  largest force 140.5 meV/Å
point 15
DAV:  38    -0.503243426260E+03   -0.17800E-05   -0.83857E-06  5272   0.162E-02
   1 F= -.50324343E+03 E0= -.50324343E+03  d E =-.184813E-34  mag=    28.0000
  in kB      -2.33080    -2.34664    -2.95735    -1.84125    -0.58486    -0.62103
  largest force 98.0 meV/Å
point 16
DAV:  23    -0.503242631636E+03    0.13758E-05   -0.17366E-05  5560   0.186E-02
   1 F= -.50324263E+03 E0= -.50324263E+03  d E =-.140038E-35  mag=    28.0000
  in kB      -2.41951    -2.35243    -3.00590    -1.80765    -0.54306    -0.58598
  largest force 132.0 meV/Å
point 17
DAV:  24    -0.503243371101E+03   -0.17773E-05   -0.15651E-05  6808   0.168E-02
   1 F= -.50324337E+03 E0= -.50324337E+03  d E =-.169663E-34  mag=    28.0000
  in kB      -2.32886    -2.37087    -2.98007    -1.82027    -0.58123    -0.62231
  largest force 54.0 meV/Å
point 18
DAV:  15    -0.503243277313E+03   -0.97606E-06   -0.13679E-05  5568   0.176E-02
   1 F= -.50324328E+03 E0= -.50324328E+03  d E =-.550760E-35  mag=    28.0000
  in kB      -2.39726    -2.42073    -3.03127    -1.84804    -0.57007    -0.60767
  largest force 63.7 meV/Å
point 19
DAV:  14    -0.503243410619E+03   -0.71895E-06   -0.50018E-06  4876   0.137E-02
   1 F= -.50324341E+03 E0= -.50324341E+03  d E =-.107499E-34  mag=    28.0000
  in kB      -2.38519    -2.40452    -3.01940    -1.83597    -0.57800    -0.61382
  largest force 10.4 meV/Å
point 20
DAV:  19    -0.503243337720E+03   -0.51194E-06   -0.41700E-06  5360   0.434E-02
   1 F= -.50324334E+03 E0= -.50324334E+03  d E =-.118137E-34  mag=    28.0000
  in kB      -2.39134    -2.39338    -3.00511    -1.84319    -0.58159    -0.60632
  largest force 27.8 meV/Å
point 21
DAV:  16    -0.503243321200E+03   -0.14137E-05   -0.11822E-05  5604   0.178E-02
   1 F= -.50324332E+03 E0= -.50324332E+03  d E =-.279540E-34  mag=    28.0000
  in kB      -2.38988    -2.39053    -3.01252    -1.82060    -0.57614    -0.61070
  largest force 29.7 meV/Å
point 22
DAV:  14    -0.503243355825E+03   -0.39257E-06   -0.55792E-06  5656   0.167E-02
   1 F= -.50324336E+03 E0= -.50324336E+03  d E =-.103349E-34  mag=    28.0000
  in kB      -2.38429    -2.40161    -3.02243    -1.82822    -0.58038    -0.61017
  largest force 22.4 meV/Å
point 23
DAV:  14    -0.503243350846E+03    0.32078E-06   -0.11557E-06  4348   0.246E-02
   1 F= -.50324335E+03 E0= -.50324335E+03  d E =-.990927E-35  mag=    28.0000
  in kB      -2.38295    -2.40031    -3.01882    -1.83347    -0.57935    -0.61493
  largest force 21.4 meV/Å
point 24
DAV:  58    -0.503243354464E+03   -0.25542E-06   -0.16230E-06  4965   0.122E-02
   1 F= -.50324335E+03 E0= -.50324335E+03  d E =-.568654E-67  mag=    28.0000
  in kB      -2.37373    -2.39795    -3.01935    -1.83233    -0.58159    -0.61319
  largest force 22.0 meV/Å
point 25
DAV:  18    -0.503243494561E+03   -0.14101E-05   -0.12834E-05  5475   0.109E-02
   1 F= -.50324349E+03 E0= -.50324349E+03  d E =-.586648E-64  mag=    28.0000
  in kB      -2.34012    -2.35048    -2.99285    -1.83386    -0.64197    -0.64499
  largest force 45.6 meV/Å
point 26
DAV:  17    -0.503243426324E+03   -0.17243E-05   -0.14077E-05  5565   0.139E-02
   1 F= -.50324343E+03 E0= -.50324343E+03  d E =-.549044E-64  mag=    28.0000
  in kB      -2.36088    -2.43199    -3.04461    -1.80119    -0.61717    -0.63838
  largest force 22.9 meV/Å
point 27
DAV:  14    -0.503243453069E+03   -0.10317E-05   -0.98660E-06  5460   0.833E-03
   1 F= -.50324345E+03 E0= -.50324345E+03  d E =-.255229E-64  mag=    28.0000
  in kB      -2.36332    -2.35301    -2.99797    -1.84243    -0.59956    -0.62249
  largest force 19.7 meV/Å
point 28
DAV:  14    -0.503243493724E+03   -0.15556E-05   -0.93981E-06  5235   0.133E-02
   1 F= -.50324349E+03 E0= -.50324349E+03  d E =-.124224E-63  mag=    28.0000
  in kB      -2.35935    -2.39721    -3.02706    -1.80414    -0.63644    -0.64723
  largest force 24.2 meV/Å
point 29
DAV:  14    -0.503243489976E+03   -0.15211E-05   -0.59423E-06  5355   0.121E-02
   1 F= -.50324349E+03 E0= -.50324349E+03  d E =-.136382E-63  mag=    28.0000
  in kB      -2.33017    -2.38699    -3.02823    -1.82279    -0.61565    -0.63145
  largest force 21.6 meV/Å
point 30
DAV:  14    -0.503243529470E+03    0.22519E-07   -0.63129E-06  5220   0.100E-02
   1 F= -.50324353E+03 E0= -.50324353E+03  d E =-.932425E-64  mag=    28.0000
  in kB      -2.41013    -2.39599    -3.02488    -1.81532    -0.61954    -0.62825
  largest force 18.3 meV/Å
point 31
DAV:  17    -0.503243515100E+03    0.12571E-05   -0.11687E-06  5970   0.283E-02
   1 F= -.50324352E+03 E0= -.50324352E+03  d E =-.212117E-63  mag=    28.0000
  in kB      -2.36215    -2.38256    -3.03043    -1.81052    -0.63432    -0.64134
  largest force 20.4 meV/Å
point 32
DAV:  15    -0.503243510219E+03   -0.23835E-06   -0.90687E-07  4455   0.750E-03
   1 F= -.50324351E+03 E0= -.50324351E+03  d E =-.982029E-64  mag=    28.0000
  in kB      -2.36648    -2.38017    -3.01972    -1.82094    -0.62642    -0.63899
  largest force 9.0 meV/Å
point 33
DAV:  16    -0.503243504642E+03    0.16420E-05   -0.78453E-07  4815   0.272E-02
   1 F= -.50324350E+03 E0= -.50324350E+03  d E =-.132566E-63  mag=    28.0000
  in kB      -2.36319    -2.38520    -3.01125    -1.83108    -0.62810    -0.64185
  largest force 9.3 meV/Å
point 34
DAV:  14    -0.503243512455E+03   -0.19761E-06   -0.65083E-07  4545   0.851E-03
   1 F= -.50324351E+03 E0= -.50324351E+03  d E =-.104837E-63  mag=    28.0000
  in kB      -2.36638    -2.37745    -3.01886    -1.82124    -0.62628    -0.63835
  largest force 9.5 meV/Å
point 35
DAV:  14    -0.503243502544E+03    0.99659E-07   -0.10331E-06  4470   0.226E-02
   1 F= -.50324350E+03 E0= -.50324350E+03  d E =-.103629E-63  mag=    28.0000
  in kB      -2.37052    -2.38209    -3.02159    -1.82399    -0.62549    -0.64176
  largest force 9.0 meV/Å
```

At its whole size, which isn't used, strain 6 reversed is ε₆ = −1.5%.

```
point 1
DAV:  67    -0.503405806032E+03   -0.63815E-06   -0.50063E-06  5176   0.379E-02
   1 F= -.50340581E+03 E0= -.50340581E+03  d E =-.398468E-39  mag=    28.0000
  in kB      -2.30578    -2.31865    -2.34363     3.57746     0.01653     0.13818
  largest force 82.9 meV/Å
point 2
DAV:  36    -0.503412453057E+03   -0.16178E-05   -0.16011E-05  5840   0.162E-02
   1 F= -.50341245E+03 E0= -.50341245E+03  d E =-.843795E-31  mag=    28.0000
  in kB      -2.09122    -2.33301    -2.10328     1.64418     0.13592     0.22902
  largest force 31.8 meV/Å
point 3
DAV:  27    -0.503412757520E+03   -0.17669E-05   -0.17012E-05  5720   0.185E-02
   1 F= -.50341276E+03 E0= -.50341276E+03  d E =-.377911E-30  mag=    28.0000
  in kB      -1.98955    -2.25645    -2.10890     1.93069     0.18060     0.18748
  largest force 27.7 meV/Å
point 4
DAV:  26    -0.503412950724E+03   -0.16215E-05   -0.13483E-05  5920   0.177E-02
   1 F= -.50341295E+03 E0= -.50341295E+03  d E =-.158976E-29  mag=    28.0000
  in kB      -1.99640    -2.27970    -2.10329     1.94312     0.14657     0.21188
  largest force 25.4 meV/Å
point 5
DAV:  25    -0.503412826523E+03   -0.14903E-05   -0.14616E-05  5616   0.135E-02
   1 F= -.50341283E+03 E0= -.50341283E+03  d E =-.113058E-29  mag=    28.0000
  in kB      -2.03480    -2.29125    -2.12218     1.93285     0.14190     0.21417
  largest force 35.9 meV/Å
point 6
DAV:  24    -0.503412953984E+03   -0.96014E-06   -0.14569E-05  5496   0.140E-02
   1 F= -.50341295E+03 E0= -.50341295E+03  d E =-.198602E-29  mag=    28.0000
  in kB      -1.95996    -2.23076    -2.06286     1.93134     0.15540     0.20085
  largest force 61.8 meV/Å
point 7
DAV:  66    -0.503412958016E+03   -0.47081E-06   -0.48410E-06  4920   0.267E-02
   1 F= -.50341296E+03 E0= -.50341296E+03  d E =-.592100E-58  mag=    28.0000
  in kB      -1.95798    -2.26642    -2.06633     1.94013     0.15982     0.21867
  largest force 10.0 meV/Å
point 8
DAV:  16    -0.503412991966E+03   -0.15563E-05   -0.15407E-05  5800   0.164E-02
   1 F= -.50341299E+03 E0= -.50341299E+03  d E =-.200105E-39  mag=    28.0000
  in kB      -1.99682    -2.25652    -2.07362     1.86126     0.13997     0.19981
  largest force 22.3 meV/Å
point 9
DAV:  22    -0.503412875398E+03   -0.14256E-05   -0.13559E-05  5560   0.134E-02
   1 F= -.50341288E+03 E0= -.50341288E+03  d E =-.622573E-32  mag=    28.0000
  in kB      -2.02264    -2.29813    -2.10196     1.81173     0.12951     0.19774
  largest force 41.1 meV/Å
point 10
DAV:  20    -0.503412984732E+03   -0.16647E-05   -0.15963E-05  5680   0.156E-02
   1 F= -.50341298E+03 E0= -.50341298E+03  d E =-.114262E-30  mag=    28.0000
  in kB      -1.97953    -2.27379    -2.06595     1.88563     0.15166     0.20478
  largest force 22.1 meV/Å
point 11
DAV:  17    -0.503412930744E+03   -0.14977E-05   -0.14949E-05  5432   0.145E-02
   1 F= -.50341293E+03 E0= -.50341293E+03  d E =-.247422E-30  mag=    28.0000
  in kB      -1.98473    -2.29960    -2.08928     1.90562     0.16294     0.20637
  largest force 38.6 meV/Å
point 12
DAV:  14    -0.503412973895E+03   -0.92149E-06   -0.97687E-06  5468   0.155E-02
   1 F= -.50341297E+03 E0= -.50341297E+03  d E =-.273926E-30  mag=    28.0000
  in kB      -1.98367    -2.27869    -2.08708     1.87419     0.13465     0.20250
  largest force 14.5 meV/Å
point 13
DAV:  16    -0.503412952627E+03   -0.15958E-05   -0.15401E-05  5760   0.157E-02
   1 F= -.50341295E+03 E0= -.50341295E+03  d E =-.559133E-30  mag=    28.0000
  in kB      -1.99763    -2.24647    -2.06992     1.92420     0.14669     0.19928
  largest force 25.8 meV/Å
point 14
DAV:  17    -0.503412963775E+03   -0.16962E-05   -0.16544E-05  5600   0.153E-02
   1 F= -.50341296E+03 E0= -.50341296E+03  d E =-.562117E-30  mag=    28.0000
  in kB      -1.97196    -2.27361    -2.08245     1.88217     0.16495     0.20845
  largest force 20.8 meV/Å
point 15
DAV:  16    -0.503412952070E+03   -0.16303E-05   -0.17541E-05  5744   0.153E-02
   1 F= -.50341295E+03 E0= -.50341295E+03  d E =-.143485E-29  mag=    28.0000
  in kB      -2.03774    -2.30438    -2.09932     1.87953     0.12844     0.19857
  largest force 30.7 meV/Å
point 16
DAV:  64    -0.503412956081E+03   -0.53180E-06   -0.11512E-05  6116   0.637E-02
   1 F= -.50341296E+03 E0= -.50341296E+03  d E =-.179784E-61  mag=    28.0000
  in kB      -1.96276    -2.27587    -2.08157     1.94220     0.16253     0.21610
  largest force 10.2 meV/Å
point 17
DAV:  16    -0.503412990285E+03   -0.17426E-05   -0.17170E-05  5944   0.183E-02
   1 F= -.50341299E+03 E0= -.50341299E+03  d E =-.313690E-41  mag=    28.0000
  in kB      -1.99077    -2.24805    -2.06370     1.86089     0.14164     0.20080
  largest force 21.2 meV/Å
point 18
DAV:  21    -0.503412884225E+03   -0.17636E-05   -0.17448E-05  5568   0.140E-02
   1 F= -.50341288E+03 E0= -.50341288E+03  d E =-.500492E-32  mag=    28.0000
  in kB      -2.01690    -2.29103    -2.09195     1.81466     0.13234     0.19936
  largest force 31.0 meV/Å
point 19
DAV:  22    -0.503412926075E+03   -0.14861E-05   -0.12514E-05  5612   0.161E-02
   1 F= -.50341293E+03 E0= -.50341293E+03  d E =-.816704E-31  mag=    28.0000
  in kB      -1.94988    -2.27785    -2.06882     1.90471     0.16015     0.21041
  largest force 37.4 meV/Å
point 20
DAV:  23    -0.503412860278E+03   -0.16061E-05   -0.16385E-05  5552   0.153E-02
   1 F= -.50341286E+03 E0= -.50341286E+03  d E =-.198265E-30  mag=    28.0000
  in kB      -1.96342    -2.23404    -2.09582     1.97238     0.17363     0.20468
  largest force 36.8 meV/Å
point 21
DAV:  20    -0.503412944874E+03   -0.16429E-05   -0.16825E-05  5536   0.149E-02
   1 F= -.50341294E+03 E0= -.50341294E+03  d E =-.596840E-30  mag=    28.0000
  in kB      -1.93740    -2.22643    -2.05287     1.94436     0.15372     0.21084
  largest force 63.2 meV/Å
point 22
DAV:  64    -0.503412956885E+03   -0.48490E-06   -0.72231E-06  5028   0.345E-02
   1 F= -.50341296E+03 E0= -.50341296E+03  d E =-.194108E-61  mag=    28.0000
  in kB      -1.96694    -2.27791    -2.08398     1.94058     0.15905     0.21432
  largest force 10.1 meV/Å
point 23
DAV:  14    -0.503412960272E+03   -0.31476E-07   -0.66735E-07  4528   0.734E-03
   1 F= -.50341296E+03 E0= -.50341296E+03  d E =-.128499E-41  mag=    28.0000
  in kB      -1.97780    -2.27270    -2.08850     1.94451     0.15181     0.21148
  largest force 9.1 meV/Å
```

### From the stresses to their changes

With a finite basis, VASP's normal stresses carry an offset, which its energies don't, and which falls as one over the volume. It can be read from any strain that changes the volume, provided that both its cells settled and stayed in the same state. Between the two signs, Simpson's rule gives the work per volume as (σ₊ + 4σ₀ + σ₋)·ε/3, and the excess of that over the rise in energy per volume, divided by the change in relative volume, is the offset.

| strain | work (MPa) | rise in energy (MPa) | change in relative volume | offset (GPa) |
| --- | --- | --- | --- | --- |
| 1 | 4.70 | -0.08 | 0.020 | 0.239 |
| 2 | 4.65 | -0.15 | 0.020 | 0.240 |
| 3 | 4.62 | -0.20 | 0.020 | 0.241 |

Their median, 0.240 GPa, times the unstrained volume over the cell's own, is taken off every normal stress from here on. The values span 0.002 GPa. That leaves the unstrained cell with a stress of -0.002 -0.002 -0.002 0.000 0.000 0.000 GPa.

Strain 1. Less the offset, the relaxed stress is 0.489 0.267 0.243 0.008 0.004 0.014 GPa, and the opposite strain's -0.508 -0.283 -0.272 0.001 -0.003 -0.015. Half their difference is 0.499 0.275 0.257 0.003 0.004 0.015 GPa. From the first points, with the atoms clamped, it is 0.746 0.313 0.313 0.022 0.002 -0.004 GPa. The atoms relaxed away from where the strain put them. Taking half the difference between the two signs, the root mean square and the largest shift of each element are, in mÅ: Cl 16.7 and 40.6; Mn 37.9 and 51.1; Co 10.4 and 10.4; Sr 15.2 and 21.2; Eu 21.4 and 24.9.

Strain 2. Less the offset, the relaxed stress is 0.261 0.551 0.241 0.035 0.002 0.005 GPa, and the opposite strain's -0.275 -0.588 -0.266 -0.034 -0.001 -0.009. Half their difference is 0.268 0.570 0.253 0.034 0.002 0.007 GPa. From the first points, with the atoms clamped, it is 0.306 0.803 0.295 0.007 0.003 0.001 GPa. The atoms relaxed away from where the strain put them. Taking half the difference between the two signs, the root mean square and the largest shift of each element are, in mÅ: Cl 17.0 and 34.0; Mn 14.3 and 19.4; Co 11.3 and 11.3; Sr 14.2 and 25.5; Eu 14.7 and 19.5.

Strain 3. Less the offset, the relaxed stress is 0.236 0.241 0.566 -0.005 -0.002 0.014 GPa, and the opposite strain's -0.271 -0.265 -0.611 0.001 0.001 -0.014. Half their difference is 0.253 0.253 0.588 -0.003 -0.002 0.014 GPa. From the first points, with the atoms clamped, it is 0.322 0.293 0.720 0.037 -0.004 -0.002 GPa. The atoms relaxed away from where the strain put them. Taking half the difference between the two signs, the root mean square and the largest shift of each element are, in mÅ: Cl 13.8 and 26.7; Mn 12.3 and 13.6; Co 7.4 and 7.4; Sr 10.0 and 15.8; Eu 13.9 and 17.0.

Strain 4. Less the offset, the relaxed stress is 0.008 0.052 -0.009 0.200 -0.001 0.010 GPa, and the opposite strain's -0.003 -0.054 -0.009 -0.183 0.000 -0.015. Half their difference is 0.006 0.053 0.000 0.192 0.000 0.012 GPa. From the first points, with the atoms clamped, it is 0.035 0.007 0.053 0.349 -0.001 0.001 GPa. The atoms relaxed away from where the strain put them. Taking half the difference between the two signs, the root mean square and the largest shift of each element are, in mÅ: Cl 14.5 and 26.2; Mn 32.9 and 44.3; Co 11.1 and 11.1; Sr 15.0 and 28.8; Eu 16.3 and 26.2.

Strain 5. Less the offset, the relaxed stress is -0.011 -0.004 -0.017 -0.005 0.298 0.019 GPa, and the opposite strain's -0.025 -0.007 -0.011 -0.001 -0.293 -0.019. Half their difference is 0.007 0.001 -0.003 -0.002 0.295 0.019 GPa. From the first points, with the atoms clamped, it is 0.017 0.009 0.007 -0.001 0.374 0.015 GPa. The atoms relaxed away from where the strain put them. Taking half the difference between the two signs, the root mean square and the largest shift of each element are, in mÅ: Cl 11.2 and 25.0; Mn 15.5 and 20.2; Co 14.8 and 14.8; Sr 9.9 and 20.0; Eu 8.7 and 13.2.

Strain 6. Less the offset, the relaxed stress is 0.008 0.004 0.008 0.008 0.010 0.094 GPa, and the opposite strain's -0.021 -0.005 -0.014 -0.009 -0.012 -0.090. Half their difference is 0.015 0.005 0.011 0.009 0.011 0.092 GPa. From the first points, with the atoms clamped, it is -0.005 0.000 -0.001 0.000 0.007 0.179 GPa. The atoms relaxed away from where the strain put them. Taking half the difference between the two signs, the root mean square and the largest shift of each element are, in mÅ: Cl 9.5 and 17.6; Mn 12.5 and 17.6; Co 10.0 and 10.0; Sr 13.5 and 26.4; Eu 13.4 and 16.6.

### Checks

The energies give a second estimate of each strain's stiffness, ε·Cε/|ε|², which owes nothing to the stresses. It can be much noisier, since the number of plane waves changes in steps with the cell, and so is only a check against gross errors. The sag is the work done on a cell, by the trapezoid rule, less its rise in energy, as a mean over the two signs. It is near zero if the response is linear, and large if the atoms or electrons fell into another state.

| strain | stiffness from the stresses (GPa) | from the energies (GPa) | mean sag (meV/atom) | largest shift of an atom (mÅ) | largest stress that the fit misses (GPa) |
| --- | --- | --- | --- | --- | --- |
| 1 | 49.9 | 50.9 | -0.008 | 64.8 | 0.004 |
| 2 | 57.0 | 58.2 | -0.009 | 36.4 | 0.004 |
| 3 | 58.8 | 59.4 | -0.004 | 27.7 | 0.002 |
| 4 | 12.8 | 13.0 | -0.003 | 51.8 | 0.001 |
| 5 | 19.7 | 20.0 | -0.006 | 28.1 | 0.001 |
| 6 | 12.3 | 14.0 | -0.007 | 26.7 | 0.002 |

To test the k-mesh, strain 1's relaxed cells were calculated again on a 3×3×3 mesh, without relaxing further. Less the offset, the stress came out, in GPa, as:

```
strain 1          0.4889 0.2664 0.2423 0.0080 0.0046 0.0141
strain 1 reversed -0.5087 -0.2843 -0.2724 0.0013 -0.0033 -0.0154
```

Divided by the strain's smallest component, 1%, the change in half their difference moves a constant by at most 0.03 GPa.

### The tensor

A least-squares fit of a tensor with the crystal's symmetry to all these stresses has 15 to spare. It leaves at most 0.35 GPa unexplained in a constant, and a standard deviation of 0.21 GPa. With the atoms relaxed it is, in GPa:

```
    49.9     27.2     25.5      0.4      0.5      1.6
    27.2     57.0     25.3      3.5      0.1      0.7
    25.5     25.3     58.8     -0.1     -0.2      1.4
     0.4      3.5     -0.1     12.8     -0.1      0.9
     0.5      0.1     -0.2     -0.1     19.7      1.3
     1.6      0.7      1.4      0.9      1.3     12.3
```

With the atoms clamped it is:

```
    74.6     30.9     31.7      2.3      0.9     -0.5
    30.9     80.3     29.4      0.5      0.5      0.0
    31.7     29.4     72.0      3.6      0.2     -0.2
     2.3      0.5      3.6     23.2     -0.1      0.1
     0.9      0.5      0.2     -0.1     24.9      1.0
    -0.5      0.0     -0.2      0.1      1.0     23.8
```

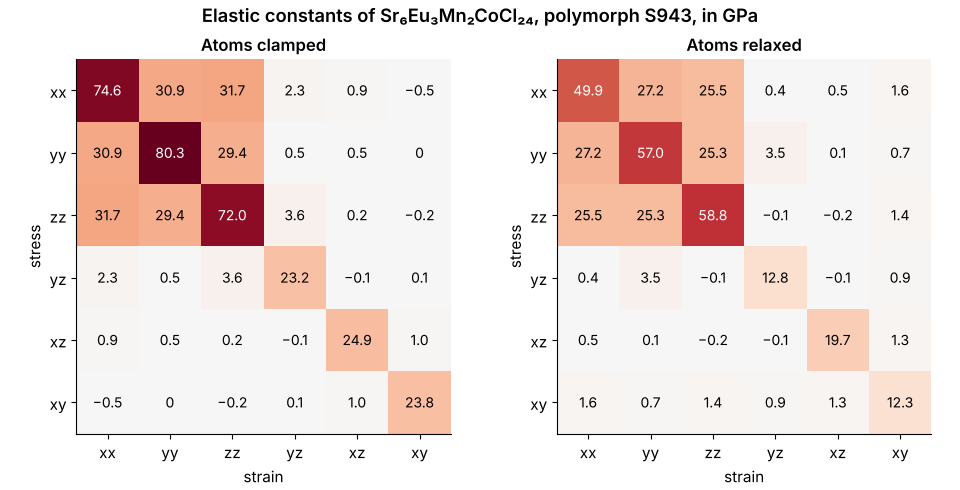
The elastic constants of polymorph S943 in GPa, with the atoms carried along by the strain (left) and after they relax (right). The atoms' own relaxation lowers the six diagonal constants by 18 to 48%.

The error bar of a constant is taken as the root of the summed squares of the fit's scatter and the change with the mesh, which is √(0.21² + 0.03²) = 0.21 GPa. It covers those alone, as far as the runs here test them. It leaves out the cutoff, the Fourier grids, the limit on forces, the stress left in the unstrained cell, the functional's error and the effect of temperature.

A crystal is mechanically stable if every strain costs energy, which needs all six eigenvalues to be positive in Kelvin's form, where each shear's row and column is multiplied by √2. They are 21.4, 25.4, 26.9, 34.2, 39.9 and 107.6 GPa. It is mechanically stable, since the tensor's least eigenvalue is 21.4 GPa, for a strain in the proportions ε₁ = 0.37, ε₂ = −0.41, ε₃ = 0.06, ε₄ = 1, ε₅ = 0.13, ε₆ = −0.9. This tests uniform strains only. The atoms relax within each strained cell's own size and symmetry, so an unstable vibration need not show.

Strain 6 is taken at half its planned size, as 0.75%, since at the whole one cell's energy is 4.7 meV per atom from the work done on it, so it ended in another state. So the error bars lack the test of the strain's size.

In 4 of the 13 cells the relaxation stopped above the limit on forces, at up to 14 meV/Å.

### A polycrystal's moduli

The compliance is the tensor's inverse. In 1/TPa it is:

```
   30.32   -10.80    -8.45     2.20    -0.55    -2.58
  -10.80    26.00    -6.53    -6.94    -0.06     1.28
   -8.45    -6.53    23.51     2.30     0.57    -1.44
    2.20    -6.94     2.30    80.50     0.71    -6.05
   -0.55    -0.06     0.57     0.71    51.18    -5.47
   -2.58     1.28    -1.44    -6.05    -5.47    82.60
```

Voigt's bound gives every grain the same strain. With A = C₁₁ + C₂₂ + C₃₃ = 165.7, B = C₁₂ + C₁₃ + C₂₃ = 78.0 and D = C₄₄ + C₅₅ + C₆₆ = 44.8 GPa, the bulk modulus is (A + 2B)/9 = 35.7 GPa and the shear modulus (A − B + 3D)/15 = 14.8 GPa. Reuss's bound gives every grain the same stress. The same sums of the compliance are A′ = 79.82, B′ = -25.78 and D′ = 214.29 per TPa, so the bulk modulus is 1/(A′ + 2B′) = 35.4 GPa and the shear modulus 15/(4A′ − 4B′ + 3D′) = 14.1 GPa.

Hill's means of the two bounds are K = 35.6 GPa and G = 14.4 GPa. Young's modulus is then 9KG/(3K + G) = 38.2 GPa, and Poisson's ratio (3K − 2G)/(6K + 2G) = 0.321. The universal index of anisotropy comes from the ratios of the bounds, as 5 × 14.808/14.081 + 35.744/35.379 − 6 = 0.27, where an isotropic solid has 0.

Pugh's ratio K/G is 2.46. The larger it is, the more easily the crystal shears for its resistance to compression.

### How it depends on direction

Written with four indices, C_ijkl is the entry of Voigt's matrix, and S_ijkl is that of the compliance above, halved for each of its two pairs of indices that is a shear. Along a unit vector n, Young's modulus is 1/(S_ijkl n_i n_j n_k n_l), and the linear compressibility, by which a pressure shortens that direction, is S_ijkk n_i n_j. The shear modulus and Poisson's ratio also depend on a second direction at right angles, so the table has their ranges. The squares of the three sound speeds are the eigenvalues of C_ijkl n_j n_l over the density. The directions are those of the conventional cell.

| direction | Young's modulus (GPa) | linear compressibility (1/TPa) | shear modulus (GPa) | Poisson's ratio | sound speeds (km/s) |
| --- | --- | --- | --- | --- | --- |
| [1 0 0] | 33.0 | 11.07 | 12.0 to 19.9 | 0.26 to 0.37 | 1.81, 2.33, 3.69 |
| [0 1 0] | 36.6 | 10.31 | 11.4 to 14.6 | 0.23 to 0.39 | 1.79, 2.00, 3.83 |
| [0 0 1] | 43.0 | 8.79 | 11.9 to 19.0 | 0.25 to 0.38 | 1.82, 2.30, 4.00 |
| [1 1 0] | 35.6 | 8.06 | 12.9 to 13.7 | 0.27 to 0.45 | 1.90, 1.95, 3.93 |
| [1 −1 0] | 31.9 | 11.62 | 12.9 to 17.4 | 0.22 to 0.41 | 1.89, 2.22, 3.65 |
| [1 0 1] | 45.6 | 9.84 | 13.1 to 14.3 | 0.13 to 0.42 | 1.90, 2.00, 4.04 |
| [1 0 −1] | 46.5 | 9.60 | 11.2 to 14.2 | 0.18 to 0.37 | 1.77, 1.98, 4.05 |
| [0 1 1] | 37.0 | 8.31 | 15.5 to 16.9 | 0.18 to 0.51 | 2.09, 2.17, 3.95 |
| [0 1 −1] | 34.5 | 10.41 | 12.9 to 15.9 | 0.30 to 0.34 | 1.95, 2.09, 3.78 |
| [1 1 1] | 39.5 | 7.34 | 15.5 to 17.0 | 0.26 to 0.45 | 2.09, 2.17, 4.03 |
| [1 1 −1] | 32.5 | 9.39 | 14.0 to 15.2 | 0.28 to 0.41 | 1.99, 2.06, 3.80 |
| [1 −1 1] | 36.7 | 11.28 | 12.0 to 16.3 | 0.20 to 0.39 | 1.83, 2.11, 3.80 |
| [1 −1 −1] | 38.4 | 10.11 | 13.3 to 14.8 | 0.10 to 0.52 | 1.91, 2.03, 3.92 |

Over all directions, given as Cartesian unit vectors, Young's modulus runs from 29.8 GPa along (0.23, 0.83, -0.51) to 47.2 GPa along (-0.55, -0.04, 0.84), and the linear compressibility runs from 7.12 per TPa along (0.26, 0.73, 0.64) to 11.77 per TPa along (0.88, -0.45, 0.16). The shear modulus runs from 10.9 to 19.9 GPa, and Poisson's ratio from 0.09 to 0.54.

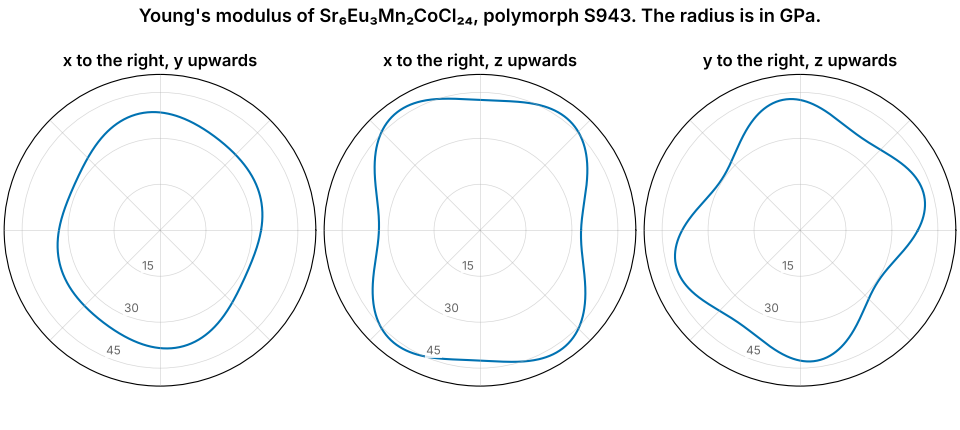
Young's modulus of polymorph S943 along each direction in the three Cartesian planes. An isotropic solid would give three equal circles. Over all directions, in these planes or not, it runs from 29.8 to 47.2 GPa.

### Sound and the Debye temperature

With the standard atomic masses, the cell's 2001.22 u in 907.09 Å³ make a density ρ of 3.663 g/cm³. In a polycrystal the longitudinal speed is √((K + 4G/3)/ρ) = 3.868 km/s and the transverse √(G/ρ) = 1.986 km/s. With these as v_l and v_t, Debye's mean speed is v = [(2/v_t³ + 1/v_l³)/3]^(−1/3) = 2.224 km/s. Averaging the single crystal's own 1/v³ over directions gives 2.215 km/s instead. With 36 atoms in the cell, Debye's wave number is k_D = (6π² N/V)^(1/3) = 1.3295 per Å, and the Debye temperature is ħ k_D v/k_B = 226 K. It governs the lattice's heat capacity at low temperatures, and ignores the optical branches.

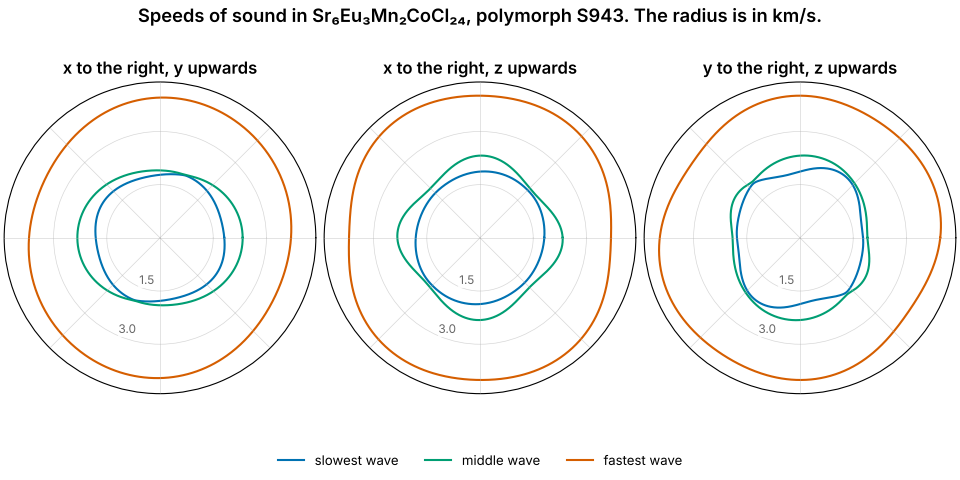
The phase speeds of the three sound waves of polymorph S943 along each direction in the three Cartesian planes. In these planes the slowest falls to 1.76 km/s, and the fastest reaches 4.07 km/s.

For error bars, the working above was repeated on 1,000 tensors. In each, every independent constant was shifted by a Gaussian draw with a standard deviation of 0.21 GPa. Half the range that holds the middle 68% of the results gives K = 35.6 ± 0.1 GPa, G = 14.4 ± 0.1 GPa, a Young's modulus of 38.2 ± 0.2 GPa, a Poisson's ratio of 0.321 ± 0.001, a longitudinal speed of 3.87 ± 0.01 km/s, a transverse speed of 1.99 ± 0.01 km/s and a Debye temperature of 226 ± 1 K. These leave out the uncertainty of Hill's mean itself, which the bounds put within ±0.2 GPa for K and ±0.4 GPa for G.

### Films

A film that is held to a substrate has an equal strain e in its plane and no stress on its faces. Its energy per volume is M e², where M is the plane's biaxial modulus, and its strain along the normal is proportional to e. The tensor gives these for the low-index planes:

| plane | biaxial modulus (GPa) | normal strain over e | energy at a misfit of 2% (meV/atom) |
| --- | --- | --- | --- |
| (1 0 0) | 53.2 | -1.00 | 3.3 |
| (0 1 0) | 56.4 | -0.89 | 3.5 |
| (0 0 1) | 58.0 | -0.86 | 3.7 |
| (1 1 0) | 52.1 | -0.96 | 3.3 |
| (1 0 1) | 60.7 | -0.80 | 3.8 |
| (1 0 −1) | 57.4 | -0.94 | 3.6 |
| (1 −1 0) | 55.8 | -1.08 | 3.5 |
| (0 1 1) | 50.0 | -0.96 | 3.1 |
| (0 1 −1) | 48.4 | -1.11 | 3.0 |
| (1 1 1) | 54.9 | -0.87 | 3.5 |
| (1 1 −1) | 47.4 | -1.09 | 3.0 |
| (1 −1 1) | 62.8 | -0.92 | 3.9 |
| (1 −1 −1) | 61.8 | -0.87 | 3.9 |

### How far to trust it

These are the constants of a perfect crystal at 0 K without vibrations. Warming usually softens a crystal, and pores soften a polycrystal much more. No error bar here covers the functional's own error. The cell has no centre of inversion, so a strain may polarise it. These constants are at zero electric field, and the sound speeds leave out the stiffening that such a polarisation would bring.

## Compression and biaxial strain of Sr6Eu3Mn2CoCl24, polymorph S943

The elastic constants hold for small strains. These calculations go further, to see how the crystal stiffens under pressure, which of its bonds give way, and what it would cost to hold it to a substrate.

### The set-up

The settings and the unstrained structure are those of the elastic constants: VASP with plane waves up to 600 eV and r²SCAN+rVV10 with a Hubbard U of 3 eV on Co's d shell (fitted to half of HSE06's gap), 4.1 eV on Eu's f shell (fitted to HSE06's gap) and 3 eV on Mn's d shell (fitted to half of HSE06's gap), in a cell of 36 atoms with a 3×2×2 k-mesh. There is no spin–orbit coupling. The spins are in the lowest collinear order that was found for this structure. Normal stresses first have the finite basis's offset taken off, which the strained cells put at 0.240 GPa, with tension positive, times the unstrained volume over the cell's own. The unstrained cell keeps a stress of -0.002 -0.002 -0.002 0.000 0.000 0.000 GPa, with tension positive and in the order xx, yy, zz, yz, xz, xy. All pressures, stresses and energies here are counted from the unstrained cell's. A gap is the least over the k-mesh, whose points are in the calculated cell's reciprocal vectors, so the true one may be smaller, or none. A relaxation starts from a guess in the open learned potential PET-OMat, as far as that stays near the start, and DFT takes it to forces under 10 meV/Å, or 20 after eight points. One that doesn't get there may end by repeating its best geometry. For each point the listings have VASP's last cycle, its energy in eV and its stress, and then the largest force. The stress is in kbar, in the order xx, yy, zz, xy, yz, zx, and is positive in compression, so a tenth of the mean of the first three is a pressure in GPa. The unstrained cell's last point was:

```
DAV:  14    -0.503421442272E+03   -0.85129E-08   -0.79231E-08  3765   0.361E-03
   1 F= -.50342144E+03 E0= -.50342144E+03  d E =-.623128E-48  mag=    28.0000
  in kB      -2.37456    -2.37751    -2.37719    -0.00347     0.00185     0.00410
```

The levels, in eV, are:

```
on the mesh  k = 0.0000 0.0000 0.5000  spin 1  highest filled 4.0434  lowest empty 5.1565
on the mesh  k = 0.3333 0.0000 0.0000  spin 1  highest filled 4.0339  lowest empty 5.1532
```

The gap is 5.1532 − 4.0434 = 1.1098 eV.

### Under pressure

At each pressure the cell and the atoms relax to the least enthalpy, E + PV. The cell keeps its atoms and whatever symmetry it has, so a transition that needs a larger or less symmetric one would not show. Space groups are those found within 0.01 Å.

At a target of 0.75 GPa the points were:

```
point 1
DAV:  66    -0.503354789734E+03    0.68714E-07   -0.42936E-06  4640   0.275E-02
   1 F= -.50335479E+03 E0= -.50335479E+03  d E =-.268294E-33  mag=    28.0000
  in kB       5.84386     5.45644     5.40142    -0.23413    -0.06852     0.03799
  largest force 95.9 meV/Å
point 2
DAV:  50    -0.503368863001E+03    0.12259E-05   -0.16463E-05  6544   0.397E-02
   1 F= -.50336886E+03 E0= -.50336886E+03  d E =-.333993E-28  mag=    28.0000
  in kB       5.36484     5.75553     5.54801     0.10982    -0.20116    -0.09396
  largest force 113.7 meV/Å
point 3
DAV:  37    -0.503377106083E+03   -0.16087E-05   -0.15427E-05  5704   0.162E-02
   1 F= -.50337711E+03 E0= -.50337711E+03  d E =-.695414E-30  mag=    28.0000
  in kB       4.95710     4.84750     5.01526     0.00437     0.10652     0.00189
  largest force 85.0 meV/Å
point 4
DAV:  35    -0.503378157053E+03   -0.13899E-05   -0.12831E-05  5504   0.165E-02
   1 F= -.50337816E+03 E0= -.50337816E+03  d E =-.186701E-30  mag=    28.0000
  in kB       5.08101     5.04993     5.06749    -0.06023    -0.03126     0.04716
  largest force 37.5 meV/Å
point 5
DAV:  71    -0.503378165959E+03   -0.16496E-05   -0.51405E-06  5940   0.390E-02
   1 F= -.50337817E+03 E0= -.50337817E+03  d E =-.107759E-56  mag=    28.0000
  in kB       5.09604     5.04543     5.05878    -0.06686    -0.03687     0.04200
  largest force 37.4 meV/Å
point 6
DAV:  40    -0.503379149635E+03   -0.10799E-05   -0.12677E-05  5376   0.208E-02
   1 F= -.50337915E+03 E0= -.50337915E+03  d E =-.595901E-37  mag=    28.0000
  in kB       5.08369     5.18740     5.20738     0.05942    -0.06762    -0.03767
  largest force 50.8 meV/Å
point 7
DAV:  53    -0.503359710766E+03   -0.41289E-06   -0.76560E-06  5204   0.225E-02
   1 F= -.50335971E+03 E0= -.50335971E+03  d E =-.295509E-28  mag=    28.0000
  in kB       5.42774     5.72890     5.65874     0.19015    -0.60785    -0.21235
  largest force 212.0 meV/Å
point 8
DAV:  48    -0.503380212288E+03   -0.14913E-05   -0.12905E-05  5304   0.154E-02
   1 F= -.50338021E+03 E0= -.50338021E+03  d E =-.224860E-32  mag=    28.0000
  in kB       4.92958     5.00337     4.99732     0.01889     0.02406    -0.01583
  largest force 94.6 meV/Å
point 9
DAV:  91    -0.503379674968E+03   -0.98604E-06   -0.49607E-06  6816   0.135E-02
   1 F= -.50337967E+03 E0= -.50337967E+03  d E =-.432849E-36  mag=    28.0000
  in kB       4.95858     5.10952     5.00358    -0.12006     0.16582     0.05873
  largest force 26.4 meV/Å
point 10
DAV:  40    -0.503378016357E+03   -0.17793E-05   -0.11385E-05  5792   0.394E-02
   1 F= -.50337802E+03 E0= -.50337802E+03  d E =-.639587E-30  mag=    28.0000
  in kB       5.19907     4.99485     5.12795     0.13565    -0.20576    -0.06337
  largest force 30.9 meV/Å
point 11
DAV:  40    -0.503380044120E+03   -0.11767E-05   -0.94054E-06  5124   0.166E-02
   1 F= -.50338004E+03 E0= -.50338004E+03  d E =-.102275E-28  mag=    28.0000
  in kB       5.03066     4.96410     5.04210     0.09774    -0.04772    -0.02658
  largest force 15.0 meV/Å
```

The last point's cell, positions and forces are:

```
  volume of cell :      889.18
      direct lattice vectors                 reciprocal lattice vectors
     9.204979585  0.010197221  0.001720234     0.108572844  0.056659484  0.006637562
    -4.553888548  8.724475103  0.015724704    -0.000129194  0.114530288  0.012402082
    -0.051133188 -1.198063802 11.063302423    -0.000016698 -0.000171596  0.090370264

 POSITION                                       TOTAL-FORCE (eV/Angst)
 -----------------------------------------------------------------------------------
      5.67965      1.31130      2.10121         0.000777      0.000018      0.000479
      3.33128      4.20511      1.69254         0.000228     -0.000991      0.000383
     -1.12113      4.17285      1.67297         0.000528      0.000183     -0.000478
      5.62417      2.33654     10.24485        -0.000848      0.000169      0.000430
      1.08862      6.54082      2.90226         0.001275      0.000184      0.000221
      3.12395      5.49155      5.35022         0.001338     -0.001364     -0.000541
      3.46079      7.73647      0.91517        -0.000323     -0.000521     -0.001498
     -3.46346      6.45042      2.94972        -0.000811     -0.000748     -0.000277
      1.07486      2.12077     10.15144         0.000856      0.000211     -0.000377
     -0.98046      4.78739      8.89700        -0.000944     -0.000166     -0.001368
      3.19717      4.76103      8.97138         0.000416     -0.000340     -0.000351
      5.66781     -0.19482      5.56797         0.001411      0.000278     -0.000627
     -3.63563      7.58758      9.52348        -0.000384      0.000466      0.000580
     -1.20317      7.71169      0.82879        -0.000060     -0.000345      0.001664
      3.47922      0.84254      8.01494        -0.000922     -0.000638      0.000229
      1.13994      7.60666      9.79345        -0.000500     -0.000553      0.000316
      1.06110     -0.43675      5.70006        -0.000842     -0.000054     -0.000204
     -1.26029      2.22257      4.70694         0.000999      0.001878      0.001448
      3.46316      2.20844      4.71172        -0.001475     -0.001748      0.001065
      1.14405      1.25757      2.18458        -0.002086     -0.000673      0.001197
      5.73715      4.05214      6.67613         0.004975     -0.001965      0.000302
      7.80001      1.16427      7.95516        -0.001161      0.000476      0.001208
     -0.87253      5.45832      5.39579        -0.000455      0.006181     -0.000966
      1.11419      3.13148      6.79905         0.000760     -0.000459     -0.000079
      1.00387      0.67387      7.86064        -0.001018     -0.000751      0.000873
      3.60188      3.10682      7.12312         0.000088     -0.000684      0.000705
     -1.29145      3.33630      6.97908        -0.002731      0.002330      0.000142
      5.66417      5.04279     10.98946         0.000080     -0.000527     -0.000737
      1.14176      6.07523      0.09900        -0.000949      0.000017     -0.000007
      3.42481      0.56086     11.04756        -0.000635     -0.000930      0.000725
      7.87898      0.57399     11.00411        -0.000053      0.000399      0.000316
      1.14194      6.30674      7.29424         0.001234      0.000189      0.000520
      1.11116      3.76726      3.71805         0.000640     -0.000091      0.000035
      5.69930      3.75251      3.65271         0.005712     -0.000286     -0.001189
      3.41511      8.11631      3.82350        -0.001206     -0.009636      0.005886
     -1.19558      8.14825      3.77475        -0.003911      0.010491     -0.010022
 -----------------------------------------------------------------------------------
    total drift:                                0.000184     -0.000729     -0.007502
```

The levels, in eV, are:

```
on the mesh  k = 0.0000 0.0000 0.5000  spin 1  highest filled 4.2875  lowest empty 5.3196
on the mesh  k = 0.3333 0.0000 0.0000  spin 1  highest filled 4.2787  lowest empty 5.3160
```

The gap is 5.3160 − 4.2875 = 1.0285 eV.

At a target of 1.50 GPa the points were:

```
point 1
DAV:  87    -0.503252567524E+03    0.81929E-06   -0.69364E-07  4496   0.276E-02
   1 F= -.50325257E+03 E0= -.50325257E+03  d E =-.327582E-56  mag=    28.0000
  in kB      13.52173    13.15753    13.06668    -0.05508    -0.02840     0.06681
  largest force 53.9 meV/Å
point 2
DAV:  45    -0.503269641288E+03   -0.71788E-06   -0.49194E-06  5024   0.384E-02
   1 F= -.50326964E+03 E0= -.50326964E+03  d E =-.359715E-53  mag=    28.0000
  in kB      12.19968    12.67917    12.60274     0.16022    -0.08741    -0.07921
  largest force 104.5 meV/Å
point 3
DAV:  33    -0.503271139193E+03   -0.15863E-05   -0.15154E-05  5752   0.148E-02
   1 F= -.50327114E+03 E0= -.50327114E+03  d E =-.673222E-39  mag=    28.0000
  in kB      12.10984    12.26701    12.24494    -0.02230     0.03212    -0.01978
  largest force 73.4 meV/Å
point 4
DAV:  39    -0.503263849152E+03   -0.17891E-05   -0.11608E-05  5440   0.181E-02
   1 F= -.50326385E+03 E0= -.50326385E+03  d E =-.627246E-27  mag=    28.0000
  in kB      12.66432    12.47465    12.48812    -0.08309    -0.06125     0.03219
  largest force 76.2 meV/Å
point 5
DAV:  34    -0.503267896257E+03   -0.17079E-05   -0.17341E-05  5600   0.168E-02
   1 F= -.50326790E+03 E0= -.50326790E+03  d E =-.242947E-28  mag=    28.0000
  in kB      12.52269    12.48579    12.45343    -0.02125     0.05789     0.00046
  largest force 20.0 meV/Å
point 6
DAV:  25    -0.503265871522E+03   -0.17009E-05   -0.16586E-05  5980   0.179E-02
   1 F= -.50326587E+03 E0= -.50326587E+03  d E =-.150544E-27  mag=    28.0000
  in kB      12.56657    12.59017    12.55221     0.00755    -0.04048     0.00448
  largest force 36.0 meV/Å
point 7
DAV:  27    -0.503267063269E+03   -0.14211E-05   -0.91203E-06  5408   0.147E-02
   1 F= -.50326706E+03 E0= -.50326706E+03  d E =-.800704E-28  mag=    28.0000
  in kB      12.48854    12.56403    12.54951     0.00487    -0.03889    -0.00461
  largest force 45.1 meV/Å
point 8
DAV:  22    -0.503266776760E+03   -0.16323E-05   -0.16001E-05  5712   0.173E-02
   1 F= -.50326678E+03 E0= -.50326678E+03  d E =-.130293E-27  mag=    28.0000
  in kB      12.51641    12.54199    12.52818     0.01602    -0.01987    -0.00344
  largest force 31.0 meV/Å
point 9
DAV:  70    -0.503266776722E+03    0.90207E-06   -0.30402E-06  6150   0.477E-02
   1 F= -.50326678E+03 E0= -.50326678E+03  d E =-.796978E-52  mag=    28.0000
  in kB      12.50526    12.54227    12.51716     0.01308    -0.01645    -0.00526
  largest force 10.5 meV/Å
point 10
DAV:  19    -0.503266080754E+03   -0.17738E-05   -0.14966E-05  5550   0.141E-02
   1 F= -.50326608E+03 E0= -.50326608E+03  d E =-.196027E-48  mag=    28.0000
  in kB      12.53371    12.52271    12.52680    -0.02443    -0.01563    -0.00417
  largest force 25.4 meV/Å
point 11
DAV:  17    -0.503267205709E+03   -0.13317E-05   -0.12171E-05  5880   0.112E-02
   1 F= -.50326721E+03 E0= -.50326721E+03  d E =-.841200E-47  mag=    28.0000
  in kB      12.47204    12.48369    12.49152     0.00693    -0.01265     0.00124
  largest force 22.6 meV/Å
point 12
DAV:  14    -0.503267203696E+03   -0.15319E-05   -0.13741E-05  5595   0.114E-02
   1 F= -.50326720E+03 E0= -.50326720E+03  d E =-.320321E-46  mag=    28.0000
  in kB      12.49578    12.46792    12.50474     0.00759     0.00059     0.01419
  largest force 23.9 meV/Å
point 13
DAV:  13    -0.503266899608E+03   -0.15360E-05   -0.15336E-05  6375   0.140E-02
   1 F= -.50326690E+03 E0= -.50326690E+03  d E =-.719509E-44  mag=    28.0000
  in kB      12.48294    12.42675    12.46968    -0.06256     0.04033     0.00843
  largest force 29.7 meV/Å
point 14
DAV:  12    -0.503266990892E+03   -0.16457E-05   -0.16311E-05  6375   0.186E-02
   1 F= -.50326699E+03 E0= -.50326699E+03  d E =-.142645E-44  mag=    28.0000
  in kB      12.49930    12.49444    12.49856    -0.01088     0.00183     0.00540
  largest force 15.7 meV/Å
```

The last point's cell, positions and forces are:

```
  volume of cell :      872.83
      direct lattice vectors                 reciprocal lattice vectors
     9.135081693  0.021309380 -0.001046691     0.109336261  0.056844832  0.006694728
    -4.508714855  8.669939302  0.018638354    -0.000267243  0.115175328  0.012446086
    -0.055487532 -1.189319920 11.004703281     0.000010852 -0.000189662  0.090849795

 POSITION                                       TOTAL-FORCE (eV/Angst)
 -----------------------------------------------------------------------------------
      5.64919      1.32091      2.09535         0.003110     -0.000592      0.000362
      3.31490      4.18839      1.67516        -0.002024     -0.003255      0.001036
     -1.12417      4.16938      1.64266        -0.000884      0.001413     -0.000864
      5.56239      2.32003     10.14468        -0.000857     -0.001760      0.000306
      1.08669      6.51529      2.88757         0.000115      0.000414     -0.000519
      3.12363      5.48046      5.29442         0.003035     -0.001919     -0.004431
      3.44734      7.68809      0.90289         0.001455     -0.002354     -0.001820
     -3.42771      6.42249      2.93219         0.000573      0.000185     -0.000820
      1.07030      2.10841     10.08148         0.000402     -0.001856     -0.000200
     -0.97333      4.77492      8.86116         0.001428      0.000433      0.001065
      3.18592      4.73386      8.92952         0.001765     -0.003994     -0.000954
      5.63443     -0.16392      5.53716         0.003235      0.000037      0.000508
     -3.61515      7.52149      9.47252        -0.000003     -0.001385     -0.000894
     -1.18424      7.67307      0.83290         0.001352      0.000945      0.001440
      3.45444      0.76811      7.96228        -0.000475     -0.006858     -0.000179
      1.14496      7.56212      9.74914         0.001051     -0.000869     -0.000192
      1.03895     -0.44666      5.66559        -0.002263      0.001344      0.000058
     -1.24745      2.22869      4.68655        -0.001110      0.002567      0.001598
      3.43205      2.19733      4.69976        -0.000676     -0.002239      0.000668
      1.11742      1.26202      2.16888        -0.003488     -0.000306      0.000120
      5.68862      4.06120      6.65908        -0.000066     -0.000197      0.002781
      7.72073      1.16291      7.90751        -0.000911      0.001864      0.001517
     -0.86815      5.45159      5.37518         0.001722      0.002458      0.003615
      1.12027      3.12170      6.77171         0.003316     -0.000409      0.000608
      0.98147      0.65754      7.81505        -0.000014     -0.002070      0.000849
      3.60218      3.03874      7.13313         0.003298     -0.009555      0.001467
     -1.27865      3.32591      6.95225        -0.002356      0.005383      0.000597
      5.63901      4.99960     10.93509         0.002470     -0.000712     -0.000638
      1.14200      6.03502      0.09863         0.000718     -0.000815      0.000081
      3.39312      0.55365     10.98847         0.000457     -0.000978     -0.000054
      7.81938      0.57834     10.94422         0.000553     -0.000799      0.000854
      1.16292      6.28175      7.25261         0.002735     -0.000368     -0.000187
      1.10587      3.76252      3.70496        -0.000359     -0.000115     -0.000026
      5.63880      3.75913      3.65343        -0.005491      0.013719      0.005253
      3.39745      8.10104      3.78430        -0.008664      0.002159     -0.005133
     -1.17862      8.10622      3.76525        -0.003151      0.010484     -0.007872
 -----------------------------------------------------------------------------------
    total drift:                               -0.024842      0.017129     -0.002903
```

The levels, in eV, are:

```
on the mesh  k = 0.0000 0.0000 0.5000  spin 1  highest filled 4.5225  lowest empty 5.4759
on the mesh  k = 0.3333 0.0000 0.0000  spin 1  highest filled 4.5149  lowest empty 5.4716
```

The gap is 5.4716 − 4.5225 = 0.9491 eV.

At a target of 3.00 GPa the points were:

```
point 1
DAV:  92    -0.502645874228E+03    0.10608E-05   -0.73024E-06  7112   0.224E-02
   1 F= -.50264587E+03 E0= -.50264587E+03  d E =-.969818E-21  mag=    28.0000
  in kB      30.31104    27.75643    27.98882    -0.35227    -0.01529    -0.07581
  largest force 246.1 meV/Å
point 2
DAV:  35    -0.502702254254E+03   -0.14149E-05   -0.16464E-05  6848   0.185E-02
   1 F= -.50270225E+03 E0= -.50270225E+03  d E =-.114033E-33  mag=    28.0000
  in kB      26.99250    28.44019    27.89797     0.42456    -0.23561    -0.13212
  largest force 223.9 meV/Å
point 3
DAV:  39    -0.502715550566E+03   -0.83419E-06   -0.10342E-05  5960   0.434E-02
   1 F= -.50271555E+03 E0= -.50271555E+03  d E =-.114921E-36  mag=    28.0000
  in kB      26.02902    27.06864    26.91597     0.00968     0.22035    -0.02027
  largest force 170.1 meV/Å
point 4
DAV:  31    -0.502696860692E+03   -0.13699E-05   -0.10123E-05  6208   0.269E-02
   1 F= -.50269686E+03 E0= -.50269686E+03  d E =-.182424E-34  mag=    28.0000
  in kB      27.49425    27.31211    27.33842    -0.09168     0.05383    -0.00187
  largest force 43.6 meV/Å
point 5
DAV:  24    -0.502694183961E+03   -0.13208E-05   -0.89181E-06  5760   0.152E-02
   1 F= -.50269418E+03 E0= -.50269418E+03  d E =-.160299E-33  mag=    28.0000
  in kB      27.42700    27.48408    27.40914    -0.03565     0.01530     0.01097
  largest force 33.1 meV/Å
point 6
DAV:  32    -0.502688401123E+03   -0.10928E-05   -0.12243E-05  5544   0.202E-02
   1 F= -.50268840E+03 E0= -.50268840E+03  d E =-.212267E-32  mag=    28.0000
  in kB      27.33897    27.57372    27.48999     0.00101    -0.01717     0.01592
  largest force 44.9 meV/Å
point 7
DAV:  58    -0.502694240313E+03    0.16477E-05   -0.12108E-05  4824   0.288E-02
   1 F= -.50269424E+03 E0= -.50269424E+03  d E =-.261535E-23  mag=    28.0000
  in kB      27.45934    27.46499    27.40238    -0.04438     0.00818     0.01282
  largest force 18.7 meV/Å
point 8
DAV:  27    -0.502685927301E+03   -0.81248E-06   -0.75433E-06  5656   0.218E-02
   1 F= -.50268593E+03 E0= -.50268593E+03  d E =-.486752E-32  mag=    28.0000
  in kB      27.28540    27.51766    27.42844     0.00870     0.01251    -0.02002
  largest force 21.6 meV/Å
point 9
DAV:  28    -0.502676737362E+03    0.10340E-05   -0.15367E-05  5872   0.284E-02
   1 F= -.50267674E+03 E0= -.50267674E+03  d E =-.341242E-32  mag=    28.0000
  in kB      27.23818    27.42503    27.48249     0.02064    -0.00363     0.04503
  largest force 69.1 meV/Å
point 10
DAV:  28    -0.502684845563E+03   -0.15216E-05   -0.15676E-05  6384   0.142E-02
   1 F= -.50268485E+03 E0= -.50268485E+03  d E =-.306679E-31  mag=    28.0000
  in kB      27.29644    27.40373    27.40773     0.00083    -0.00099     0.01179
  largest force 54.0 meV/Å
point 11
DAV:  29    -0.502681300039E+03   -0.66309E-06   -0.47954E-06  5256   0.221E-02
   1 F= -.50268130E+03 E0= -.50268130E+03  d E =-.135107E-29  mag=    28.0000
  in kB      27.38211    27.28698    27.34583    -0.01466    -0.00954     0.01310
  largest force 22.8 meV/Å
point 12
DAV:  20    -0.502672605536E+03    0.15379E-05   -0.14138E-05  6416   0.336E-02
   1 F= -.50267261E+03 E0= -.50267261E+03  d E =-.474245E-28  mag=    28.0000
  in kB      27.44341    27.38594    27.44043    -0.03654    -0.00236     0.04603
  largest force 29.8 meV/Å
point 13
DAV:  17    -0.502671092027E+03    0.13767E-05   -0.15994E-05  5860   0.221E-02
   1 F= -.50267109E+03 E0= -.50267109E+03  d E =-.382074E-28  mag=    28.0000
  in kB      27.42506    27.42137    27.45254    -0.01963     0.01421     0.02869
  largest force 46.0 meV/Å
point 14
DAV:  59    -0.502672649757E+03    0.10640E-05   -0.14034E-05  4668   0.179E-02
   1 F= -.50267265E+03 E0= -.50267265E+03  d E =-.159822E-17  mag=    28.0000
  in kB      27.60464    27.54853    27.60706    -0.03928    -0.00618     0.05185
  largest force 15.0 meV/Å
```

The last point's cell, positions and forces are:

```
  volume of cell :      842.10
      direct lattice vectors                 reciprocal lattice vectors
     8.985226200  0.046504300 -0.031387300     0.111023587  0.056982630  0.007072165
    -4.410726000  8.588271600  0.044161800    -0.000557373  0.116087644  0.012439809
    -0.094431500 -1.166355400 10.880136600     0.000322546 -0.000306808  0.091880520

 POSITION                                       TOTAL-FORCE (eV/Angst)
 -----------------------------------------------------------------------------------
      5.55143      1.37046      2.05525         0.000028      0.000217      0.000301
      3.29278      4.18562      1.62284         0.001457     -0.000616     -0.001347
     -1.16689      4.16080      1.55044        -0.001400      0.000229     -0.001199
      5.30122      2.32734      9.81320        -0.000270     -0.001620      0.005015
      1.03107      6.47675      2.86059        -0.000877     -0.000156      0.000798
      3.12307      5.50891      5.14515        -0.000106     -0.002044      0.000726
      3.40340      7.64252      0.90373         0.000469     -0.000463      0.000086
     -3.33727      6.39433      2.91237         0.001692     -0.001002      0.000283
      1.03769      2.10566      9.93508        -0.000080     -0.000232      0.000231
     -0.98520      4.76983      8.76958         0.001038     -0.000270      0.001758
      3.13237      4.73209      8.87463        -0.001123     -0.000078     -0.000862
      5.55239     -0.12173      5.46983         0.000048     -0.000897     -0.000119
     -3.68577      7.43958      9.36577         0.000003      0.000624     -0.000888
     -1.16237      7.61521      0.81538        -0.000137     -0.000178      0.000674
      3.32807      0.49105      7.83966        -0.000348      0.009128     -0.001925
      1.14083      7.51403      9.64668        -0.000058      0.001023      0.000253
      0.96756     -0.45656      5.57801         0.000019      0.000053     -0.000078
     -1.20258      2.24976      4.63542         0.000388     -0.001221     -0.001813
      3.39576      2.18761      4.71555        -0.001188     -0.003249     -0.010734
      1.09694      1.29136      2.12503        -0.000807     -0.000305      0.000263
      5.55248      4.07169      6.62280        -0.004846     -0.005010      0.000337
      7.51738      1.27746      7.76952        -0.001407     -0.000989      0.000267
     -0.86082      5.40908      5.34994         0.001741      0.004848     -0.003400
      1.20840      3.12143      6.73391        -0.001579      0.001689      0.000120
      0.88116      0.66189      7.69278         0.004538     -0.003644      0.000981
      3.71053      2.80808      7.37539         0.011430      0.003943      0.008877
     -1.19582      3.38257      6.82974        -0.005762      0.001260      0.001206
      5.52012      4.94463     10.80973        -0.000503      0.001905     -0.000555
      1.13423      5.98025      0.10146         0.001110     -0.000302     -0.000902
      3.27192      0.54001     10.86036        -0.001126     -0.002955     -0.000584
      7.63973      0.61269     10.77297         0.005065     -0.004688      0.001571
      1.21966      6.22625      7.16689         0.002107      0.001939      0.002097
      1.13772      3.75462      3.69267         0.000514     -0.001398     -0.000597
      5.50191      3.80074      3.67389        -0.008697      0.000986      0.006928
      3.33460      8.08133      3.71384        -0.001909      0.004283     -0.008489
     -1.15964      8.10696      3.73362         0.000578     -0.000809      0.000722
 -----------------------------------------------------------------------------------
    total drift:                               -0.000218      0.002227     -0.011854
```

The levels, in eV, are:

```
on the mesh  k = 0.0000 0.0000 0.5000  spin 1  highest filled 4.9818  lowest empty 5.5029
on the mesh  k = 0.0000 0.0000 0.0000  spin 1  highest filled 4.9801  lowest empty 5.4974
```

The gap is 5.4974 − 4.9818 = 0.5156 eV.

Together, the points are:

| pressure (GPa) | volume (Å³/atom) | energy (meV/atom) | a, b, c (Å) | space group | gap (eV) | cell's moment (μB) | largest atom's moment (μB) | Co–Cl (Å) | Eu–Cl (Å) | Mn–Cl (Å) | Sr–Cl (Å) |
| --- | --- | --- | --- | --- | --- | --- | --- | --- | --- | --- | --- |
| 0.000 | 25.197 | 0.00 | 9.2797, 9.9076, 11.1963 | P1 | 1.110 | 28.00 | 6.90 | 2.4667 | 3.0642 | 2.5207 | 3.0550 |
| 0.744 | 24.699 | 1.15 | 9.2050, 9.8415, 11.1281 | P1 | 1.028 | 28.00 | 6.90 | 2.4597 | 3.0443 | 2.5115 | 3.0378 |
| 1.497 | 24.245 | 4.29 | 9.1351, 9.7722, 11.0689 | P1 | 0.949 | 28.00 | 6.89 | 2.4526 | 3.0260 | 2.5039 | 3.0221 |
| 3.015 | 23.392 | 20.80 | 8.9854, 9.6548, 10.9429 | P1 | 0.516 | 28.00 | 6.88 | 2.4209 | 2.9958 | 2.5138 | 2.9957 |

By 3.01 GPa the crystal's lengths have changed by -2.45% on average, and its mean bond lengths by -1.85% for Co–Cl, -2.23% for Eu–Cl, -0.27% for Mn–Cl and -1.94% for Sr–Cl. The columns of bonds follow the same pairs of atoms at every pressure, those that at rest are within 1.2 times an atom's nearest distance and under 1 Å longer than the sum of the covalent radii, or else under 1.1 times that sum, counting only a cation's distances to anions.

The Birch–Murnaghan equation of third order is P = (3K/2)(x⁷ − x⁵)[1 + (3/4)(K′ − 4)(x² − 1)], with x = (V₀/V)^(1/3). With V₀ held at 25.197 Å³/atom, a fit to 4 points gives K = 36.7 ± 0.5 GPa and K′ = 2.73 ± 0.35, where the error bars are the standard errors of the fit. It returns the pressures 0.000 0.753 1.490 3.016 GPa, and misses none by more than 0.009. A single crystal under pressure has the same stress everywhere, so K should equal Reuss's bound from the elastic tensor, which is 35.4 GPa.

The parabola through the three points nearest to zero pressure gives the gap a slope of -111.2 ± 79.3 meV/GPa. Against the logarithm of the volume the slope, which is the gap's deformation potential, is +3.97 ± 3.25 eV. The error bar is the largest change as further points join the fit.

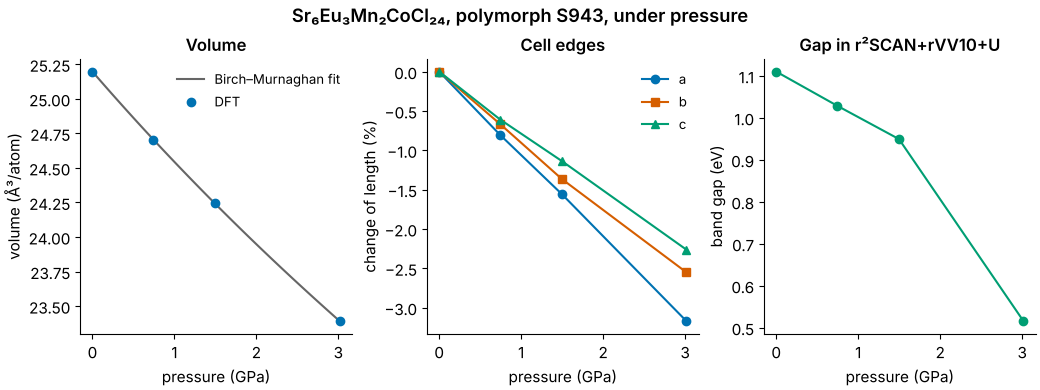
The volume of polymorph S943 against pressure (left), and the change in its cell's edges (middle) and its gap in DFT (right). That is the conventional P1 cell of these runs, whose a, b and c at rest are 9.28, 9.91 and 11.20 Å. At 3.01 GPa the volume is 7.2% smaller than at rest.

### As a strained film

The (0 0 1) planes are the lattice's most widely spaced, with the normal (0.00, 0.00, 1.00), and are the one orientation tried for a film. That plane is stretched or squeezed equally in all directions, as a substrate would hold it, with a positive misfit for a stretch, while the atoms, the thickness and the tilt of the cell's third axis relax. The cell is bulk crystal, with no surface or interface.

At a misfit of -2.0% the points were:

```
point 1
DAV:  64    -0.503261477239E+03   -0.28522E-06   -0.56606E-06  4600   0.189E-02
   1 F= -.50326148E+03 E0= -.50326148E+03  d E =-.273935E-28  mag=    28.0000
  in kB       9.52212    10.57691    -3.46916     0.51255     0.01124    -0.01503
  largest force 94.2 meV/Å
point 2
DAV:  50    -0.503273934418E+03   -0.14221E-05   -0.16054E-05  5936   0.178E-02
   1 F= -.50327393E+03 E0= -.50327393E+03  d E =-.327022E-25  mag=    28.0000
  in kB       9.92467    11.05515    -1.38406     0.06344    -0.46095    -0.09553
  largest force 155.6 meV/Å
point 3
DAV:  62    -0.503273978037E+03    0.26172E-07   -0.48231E-07  4860   0.286E-02
   1 F= -.50327398E+03 E0= -.50327398E+03  d E =-.123049E-53  mag=    28.0000
  in kB       9.83331    10.98903    -1.45367     0.05899    -0.48131    -0.10605
  largest force 155.2 meV/Å
point 4
DAV:  24    -0.503284275484E+03   -0.17792E-05   -0.14255E-05  5610   0.175E-02
   1 F= -.50328428E+03 E0= -.50328428E+03  d E =-.309353E-55  mag=    28.0000
  in kB       9.16099    10.55337    -2.48177     0.15005     0.06888    -0.01384
  largest force 38.3 meV/Å
point 5
DAV:  19    -0.503285190068E+03   -0.48235E-06   -0.60960E-06  5610   0.100E-02
   1 F= -.50328519E+03 E0= -.50328519E+03  d E =-.129914E-52  mag=    28.0000
  in kB       9.03073    10.59830    -2.35728     0.15151     0.07825     0.02550
  largest force 31.3 meV/Å
point 6
DAV:  18    -0.503285461934E+03   -0.14793E-05   -0.92264E-06  6135   0.135E-02
   1 F= -.50328546E+03 E0= -.50328546E+03  d E =-.394173E-52  mag=    28.0000
  in kB       8.80772    10.55608    -2.55623     0.15522    -0.05350    -0.00864
  largest force 32.8 meV/Å
point 7
DAV:  16    -0.503285734637E+03   -0.11998E-05   -0.13061E-05  6150   0.122E-02
   1 F= -.50328573E+03 E0= -.50328573E+03  d E =-.124202E-50  mag=    28.0000
  in kB       8.91372    10.56529    -2.45389     0.20606    -0.00296    -0.00410
  largest force 15.7 meV/Å
point 8
DAV:  15    -0.503285796657E+03   -0.13053E-05   -0.12046E-05  5970   0.129E-02
   1 F= -.50328580E+03 E0= -.50328580E+03  d E =-.241601E-51  mag=    28.0000
  in kB       8.94188    10.59787    -2.40513     0.17576     0.02448     0.00308
  largest force 17.2 meV/Å
point 9
DAV:  13    -0.503285798213E+03   -0.17403E-05   -0.16414E-05  6165   0.158E-02
   1 F= -.50328580E+03 E0= -.50328580E+03  d E =-.999146E-51  mag=    28.0000
  in kB       8.91229    10.55943    -2.45498     0.19632     0.00898     0.00074
  largest force 15.2 meV/Å
point 10
DAV:  10    -0.503285797425E+03   -0.69021E-06   -0.10031E-05  5565   0.160E-02
   1 F= -.50328580E+03 E0= -.50328580E+03  d E =-.527796E-51  mag=    28.0000
  in kB       8.91010    10.57154    -2.44375     0.18776     0.01622     0.00256
  largest force 16.6 meV/Å
```

The last point's cell, positions and forces are:

```
  volume of cell :      886.96
      direct lattice vectors                 reciprocal lattice vectors
     9.094091642  0.006919426  0.004402310     0.109914685  0.057499121  0.006341673
    -4.501979226  8.602587146  0.030344271    -0.000094135  0.116152881  0.011894279
    -0.046736472 -1.160098932 11.328507669    -0.000042461 -0.000333469  0.088238556

 POSITION                                       TOTAL-FORCE (eV/Angst)
 -----------------------------------------------------------------------------------
      5.60634      1.30050      2.15926        -0.001272      0.001871      0.001587
      3.30820      4.13701      1.72435         0.000413      0.000809     -0.000309
     -1.12946      4.11180      1.70557         0.000395     -0.000397      0.001077
      5.55699      2.30269     10.44738         0.000497     -0.000341      0.000541
      1.07724      6.46265      2.94861        -0.003364      0.000046      0.001460
      3.06317      5.45750      5.48145        -0.000610      0.001720     -0.000566
      3.42192      7.62417      0.96166         0.000127      0.000738      0.000846
     -3.42404      6.36954      3.04137         0.000118      0.000081      0.000175
      1.06430      2.11059     10.37102        -0.000451      0.000045      0.000068
     -0.97410      4.75801      9.10160         0.000458     -0.000241     -0.002824
      3.17222      4.71685      9.18554         0.000513     -0.000417      0.000814
      5.60875     -0.15199      5.65480        -0.004009     -0.000633     -0.001271
     -3.58561      7.47547      9.78398        -0.000816     -0.001209      0.001270
     -1.20013      7.59555      0.88082        -0.000081      0.000105     -0.002970
      3.45838      0.78889      8.20727        -0.001454     -0.000644      0.000150
      1.12936      7.50061     10.07038         0.000826      0.000091      0.000105
      1.04456     -0.44834      5.83432         0.001137     -0.000316     -0.001594
     -1.22647      2.21979      4.85297         0.001183     -0.003091     -0.000935
      3.39592      2.19078      4.86329         0.001875      0.002221     -0.000336
      1.11857      1.25505      2.26359         0.002537     -0.000268     -0.000590
      5.66424      4.03847      6.80878        -0.007355      0.002394      0.001168
      7.68635      1.12806      8.14320        -0.000451      0.006444     -0.001958
     -0.82771      5.43390      5.55551        -0.001047     -0.000514     -0.001644
      1.10787      3.08622      6.99574        -0.006013     -0.001886      0.001607
      0.98772      0.60811      8.01871         0.001206      0.003205     -0.001310
      3.57103      3.05878      7.33256        -0.000175      0.000652      0.000185
     -1.27834      3.31566      7.17698         0.013994     -0.004792      0.005235
      5.59210      4.94955     11.32209        -0.001949     -0.000262     -0.000879
      1.12417      5.97713      0.11288         0.000882     -0.000925     -0.001605
      3.37516      0.56192     11.30217         0.000473      0.002109     -0.001248
      7.79662      0.58263     11.26580         0.000245      0.000256     -0.001791
      1.14515      6.30164      7.49829        -0.000460     -0.000749      0.002590
      1.09735      3.74687      3.83841         0.002711     -0.000508     -0.000232
      5.61879      3.69063      3.77705        -0.010776     -0.000764     -0.007735
      3.37650      8.03887      3.89697         0.006370      0.004271     -0.002244
     -1.17885      8.05638      3.86400         0.004325     -0.009101      0.013161
 -----------------------------------------------------------------------------------
    total drift:                               -0.005286     -0.010430     -0.000611
```

The levels, in eV, are:

```
on the mesh  k = 0.0000 0.0000 0.5000  spin 1  highest filled 4.3499  lowest empty 5.3536
on the mesh  k = 0.3333 0.0000 0.0000  spin 1  highest filled 4.3409  lowest empty 5.3499
```

The gap is 5.3499 − 4.3499 = 1.0000 eV.

At a misfit of +2.0% the points were:

```
point 1
DAV:  60    -0.503235981533E+03   -0.59410E-05   -0.33061E-05  6548   0.403E-02
   1 F= -.50323598E+03 E0= -.50323598E+03  d E =-.224683E-61  mag=    27.9991
  in kB     -12.12054   -11.79450    -0.35957    -0.85656     0.05441    -0.02263
  largest force 115.6 meV/Å
point 2
DAV:  60    -0.503257417826E+03    0.39985E-05   -0.11550E-05  6885   0.212E-02
   1 F= -.50325742E+03 E0= -.50325742E+03  d E =-.800484E-55  mag=    27.9998
  in kB     -12.48773   -14.19684    -3.25354     0.07131    -0.21253     0.28635
  largest force 122.0 meV/Å
point 3
DAV:  29    -0.503265994578E+03   -0.10320E-05   -0.44411E-06  5355   0.236E-02
   1 F= -.50326599E+03 E0= -.50326599E+03  d E =-.360653E-62  mag=    28.0000
  in kB     -12.24673   -13.17594    -1.72025    -0.16901     0.06290     0.06150
  largest force 84.2 meV/Å
point 4
DAV:  78    -0.503268266971E+03    0.50008E-07   -0.54745E-06  7650   0.384E-02
   1 F= -.50326827E+03 E0= -.50326827E+03  d E =-.316295E-56  mag=    28.0000
  in kB     -12.27956   -13.56696    -2.34099    -0.11856     0.08120     0.02604
  largest force 19.9 meV/Å
point 5
DAV:  13    -0.503268591286E+03   -0.62356E-06   -0.12643E-05  6135   0.129E-02
   1 F= -.50326859E+03 E0= -.50326859E+03  d E =-.372755E-56  mag=    28.0000
  in kB     -12.31887   -13.59917    -2.27319    -0.04403    -0.08280    -0.04028
  largest force 13.0 meV/Å
point 6
DAV:  23    -0.503268718199E+03   -0.35783E-07   -0.62026E-06  7935   0.865E-03
   1 F= -.50326872E+03 E0= -.50326872E+03  d E =-.211721E-55  mag=    28.0000
  in kB     -12.36531   -13.58707    -2.36218    -0.12251    -0.06442    -0.01092
  largest force 23.7 meV/Å
point 7
DAV:  14    -0.503268923399E+03    0.51441E-07   -0.14817E-05  5415   0.127E-02
   1 F= -.50326892E+03 E0= -.50326892E+03  d E =-.704385E-56  mag=    28.0000
  in kB     -12.30631   -13.57645    -2.25296    -0.06590    -0.00872    -0.00269
  largest force 23.7 meV/Å
point 8
DAV:  14    -0.503269053926E+03   -0.73084E-06   -0.37268E-06  5775   0.614E-03
   1 F= -.50326905E+03 E0= -.50326905E+03  d E =-.140889E-55  mag=    28.0000
  in kB     -12.30860   -13.54356    -2.27069    -0.07738     0.01448     0.00977
  largest force 21.3 meV/Å
point 9
DAV:  35    -0.503268608885E+03   -0.17526E-05   -0.13319E-05 10170   0.178E-02
   1 F= -.50326861E+03 E0= -.50326861E+03  d E =-.129342E-55  mag=    28.0000
  in kB     -12.16268   -13.53056    -2.22853    -0.14482     0.10085     0.00902
  largest force 7.5 meV/Å
```

The last point's cell, positions and forces are:

```
  volume of cell :      928.87
      direct lattice vectors                 reciprocal lattice vectors
     9.465278009  0.007211464 -0.003231419     0.105609574  0.055285759  0.007015935
    -4.685725262  8.953717387 -0.022179358    -0.000080631  0.111675567  0.013042916
    -0.057981133 -1.280007822 10.959276370     0.000030977  0.000242310  0.091275365

 POSITION                                       TOTAL-FORCE (eV/Angst)
 -----------------------------------------------------------------------------------
      5.77776      1.32325      2.05024         0.000874      0.000419     -0.000456
      3.39874      4.32538      1.68961        -0.000151      0.000007     -0.000396
     -1.11274      4.20373      1.68993         0.000644      0.000615     -0.000620
      5.78225      2.40574     10.25258        -0.000188     -0.000286     -0.000045
      1.09288      6.66632      2.87066         0.000104      0.000218      0.000202
      3.20232      5.57110      5.31697         0.000498      0.000085     -0.000315
      3.54486      7.98470      0.90394         0.000194     -0.000241     -0.000288
     -3.55438      6.57924      2.88906         0.000091     -0.000009     -0.000025
      1.08725      2.13612     10.09944         0.000254     -0.000679     -0.000616
     -0.98491      4.82250      8.77622        -0.000115     -0.000641      0.002453
      3.25721      4.84179      8.86957        -0.000142     -0.000407     -0.000129
      5.78591     -0.30690      5.55400         0.000802      0.000179      0.000168
     -3.78339      7.81165      9.38164        -0.000555     -0.000338     -0.000620
     -1.23493      7.89683      0.73564         0.000234      0.000604      0.000291
      3.52634      0.96106      7.96011        -0.000248     -0.000903      0.000038
      1.15800      7.77544      9.62623         0.000119     -0.000146     -0.000092
      1.10803     -0.39803      5.64293        -0.000643      0.000567     -0.000505
     -1.31219      2.19928      4.59358        -0.000372      0.001231     -0.000399
      3.60234      2.25711      4.63311         0.000186     -0.000306      0.000084
      1.31594      1.26072      2.14525        -0.000582      0.000386     -0.000286
      5.91361      4.01283      6.58946        -0.002062     -0.000522      0.001539
      8.06456      1.23086      7.86583        -0.001580     -0.001718      0.002597
     -0.90556      5.46123      5.29405         0.000471      0.000113     -0.000113
      1.14357      3.19160      6.68593        -0.000526      0.000795     -0.000863
      1.03599      0.74663      7.81761        -0.000509      0.000391      0.000688
      3.67787      3.21774      6.98402         0.000574     -0.000472      0.001043
     -1.29625      3.39704      6.81172         0.004729      0.000797     -0.005771
      5.78396      5.21498     10.80294         0.000666     -0.000171     -0.000038
      1.17599      6.26333      0.06698        -0.000488     -0.000012     -0.000104
      3.57947      1.83728      0.00270         0.000455      0.000051      0.000116
      8.05129      0.55672     10.86692        -0.000082      0.000216      0.000164
      1.12188      6.35879      7.18066         0.000264      0.000100      0.000018
      1.15764      3.79344      3.62722        -0.000115      0.000087      0.000404
      5.89465      3.80896      3.53728        -0.002284      0.001107      0.001872
      3.48801      8.21190      3.83625         0.000182      0.001083     -0.001842
     -1.24420      8.35838      3.67890        -0.000698     -0.002201      0.001846
 -----------------------------------------------------------------------------------
    total drift:                               -0.005515     -0.002942      0.003904
```

The levels, in eV, are:

```
on the mesh  k = 0.0000 0.0000 0.5000  spin 1  highest filled 3.7472  lowest empty 4.9496
on the mesh  k = 0.3333 0.0000 0.0000  spin 1  highest filled 3.7394  lowest empty 4.9465
```

The gap is 4.9465 − 3.7472 = 1.1993 eV.

The stress that the unstrained cell keeps does work on any strain, which would favour one sign. So the strain energy is the energy less V₀ σ₀:ε, where ε is the whole strain of the relaxed cell. Together, the points are:

| misfit (%) | energy (meV/atom) | strain energy (meV/atom) | from the elastic tensor (meV/atom) | mean tension in the plane (GPa) | strain along the normal (%) | space group | gap (eV) | cell's moment (μB) | largest atom's moment (μB) |
| --- | --- | --- | --- | --- | --- | --- | --- | --- | --- |
| -2.0 | 3.77 | 3.76 | 3.65 | -1.217 | 1.81 | P1 | 1.000 | 28.00 | 6.89 |
| 0.0 | 0.00 | 0.00 | 0.00 | 0.000 | 0.00 | P1 | 1.110 | 28.00 | 6.90 |
| 2.0 | 4.25 | 4.25 | 3.65 | 1.053 | -1.57 | P1 | 1.199 | 28.00 | 6.91 |

The elastic tensor gives this plane a biaxial modulus M of 58.0 GPa, an energy of M e² per volume, and a strain along the normal of -0.86 e. The strain energies depart from that as the response stops being linear.

A strain can split a band edge or change which band it is, so the gap's slope is given for each side, from the unstrained point and the nearest other. For each 1% by which the misfit rises it is +55 meV when squeezed and +45 meV when stretched.

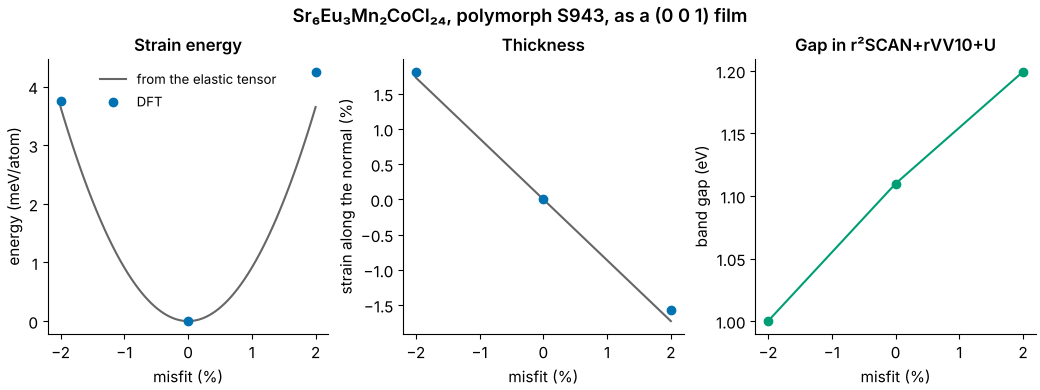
The strain energy of polymorph S943 when its (0 0 1) plane is stretched or squeezed equally in all directions (left), and its strain along the normal (middle) and its gap in DFT (right). The grey lines are what the elastic tensor predicts.

A compressed cell's energy is 4.5 meV per atom from the work that the fitted pressure does on it, so its atoms or electrons may have changed their state.

### How far to trust it

The error bars are those of the fits, and leave out the functional's error and the effect of temperature. These runs follow this polymorph alone, in its own cell and symmetry, so they would miss most transitions. A U was fitted to HSE06's gap or a share of it, and is held fixed under strain, so the gap at rest is no independent result, and only its changes are.

## Ideal strength of Sr6Eu3Mn2CoCl24, polymorph S943

The ideal strength is the highest stress that a perfect crystal bears before it gives way. A real one fails at its flaws far sooner, but the ideal strength sets the limit, and shows which bonds go first and whether shear or tension is the easier way to fail.

The settings and the unstrained structure are those of the elastic constants: VASP with plane waves up to 600 eV and r²SCAN+rVV10 with a Hubbard U of 3 eV on Co's d shell (fitted to half of HSE06's gap), 4.1 eV on Eu's f shell (fitted to HSE06's gap) and 3 eV on Mn's d shell (fitted to half of HSE06's gap), in a cell of 36 atoms with a 3×2×2 k-mesh. There is no spin–orbit coupling. The spins are in the lowest collinear order that was found for this structure. A load is applied in steps, each to the last one's relaxed cell. One strain is imposed, and the other five and the atoms relax until those stresses match the unstrained cell's, to forces under 10 meV/Å, or 20 after eight points. A relaxation starts from a guess in the open learned potential PET-OMat, where that stays near the start. That guess could break a bond too soon, so where the stress falls by over 3% straight after its highest, the step is done again without it. So only the first peak is found, which may be a slip or a change of structure rather than a fracture. The first pull is across the most widely spaced planes. The shear slides the most widely spaced planes along their shortest repeat, in one sense only. The cell keeps whatever symmetry the load leaves it, so a weaker way of failing that breaks that symmetry, or needs a larger cell, would be missed. The numbers of k-points and of points in the Fourier grids stay as they were, so along a stretch the k-mesh gets finer and the grids coarser.

For each point the listings have VASP's last cycle, its energy in eV and its stress, and then the largest force. The stress is in kbar, in the order xx, yy, zz, xy, yz, zx, and is positive in compression. In the tables it is multiplied by −0.1 and resolved on the load. It is the true stress, and the strain is the engineering one. Normal stresses first have the finite basis's offset taken off, which is 0.240 GPa, with tension positive, times the unstrained volume over the cell's own. The unstrained cell keeps a stress of -0.002 -0.002 -0.002 0.000 0.000 0.000 GPa, with tension positive and in the order xx, yy, zz, yz, xz, xy. Indices are the conventional cell's, and Cartesian directions refer to the frame that has x along a and y in the plane of a and b. The unstrained cell's last point was:

```
DAV:  14    -0.503421442272E+03   -0.85129E-08   -0.79231E-08  3765   0.361E-03
   1 F= -.50342144E+03 E0= -.50342144E+03  d E =-.623128E-48  mag=    28.0000
  in kB      -2.37456    -2.37751    -2.37719    -0.00347     0.00185     0.00410
```

Gaps are followed on the k-mesh alone, whose points are in the calculated cell's reciprocal vectors, so the true one may be smaller.

The levels, in eV, are:

```
on the mesh  k = 0.0000 0.0000 0.5000  spin 1  highest filled 4.0434  lowest empty 5.1565
on the mesh  k = 0.3333 0.0000 0.0000  spin 1  highest filled 4.0339  lowest empty 5.1532
```

The gap is 5.1532 − 4.0434 = 1.1098 eV.

### The pull across (0 0 1)

In Cartesian axes the pull is along (0.00, 0.00, 1.00). Each step adds a strain of 4% to the last cell.

Step 1:

```
point 1
DAV:  65    -0.503156646568E+03   -0.17263E-05   -0.62082E-06  5160   0.192E-02
   1 F= -.50315665E+03 E0= -.50315665E+03  d E =-.706744E-24  mag=    28.0000
  in kB      -2.00557    -2.30207   -14.04675     0.51486    -0.50498     0.09510
  largest force 178.5 meV/Å
point 2
DAV:  50    -0.503210502207E+03   -0.72818E-07   -0.14323E-05  5304   0.209E-02
   1 F= -.50321050E+03 E0= -.50321050E+03  d E =-.213751E-15  mag=    28.0000
  in kB      -1.67625    -2.19256   -15.71352     0.14871     0.22552    -0.14040
  largest force 105.1 meV/Å
point 3
DAV:  44    -0.503220217992E+03   -0.97451E-06   -0.66166E-06  5752   0.325E-02
   1 F= -.50322022E+03 E0= -.50322022E+03  d E =-.185393E-31  mag=    28.0000
  in kB      -2.36495    -2.05639   -16.24706     0.13052    -0.06196    -0.08398
  largest force 87.2 meV/Å
point 4
DAV:  42    -0.503231562560E+03   -0.15272E-05   -0.14947E-05  6024   0.159E-02
   1 F= -.50323156E+03 E0= -.50323156E+03  d E =-.189352E-31  mag=    28.0000
  in kB      -2.66379    -2.26417   -16.67983     0.01899    -0.18901     0.14404
  largest force 94.5 meV/Å
point 5
DAV:  44    -0.503239668597E+03   -0.55215E-06   -0.12525E-05  5656   0.173E-02
   1 F= -.50323967E+03 E0= -.50323967E+03  d E =-.516669E-15  mag=    28.0000
  in kB      -2.27144    -2.26811   -16.99200    -0.14075    -0.15961     0.18779
  largest force 34.0 meV/Å
point 6
DAV:  42    -0.503241950957E+03   -0.16330E-05   -0.13533E-05  5672   0.218E-02
   1 F= -.50324195E+03 E0= -.50324195E+03  d E =-.372909E-17  mag=    28.0000
  in kB      -2.13444    -2.23394   -17.38807    -0.04597    -0.19226     0.09219
  largest force 40.4 meV/Å
point 7
DAV:  76    -0.503231708069E+03   -0.73517E-05   -0.50189E-05  7000   0.378E-02
   1 F= -.50323171E+03 E0= -.50323171E+03  d E =-.111753E-21  mag=    27.9999
  in kB      -1.77783    -2.09804   -16.91963     0.07103    -0.14594     0.12983
  largest force 34.4 meV/Å
point 8
DAV: 145    -0.503221683191E+03    0.12480E-05   -0.30107E-06  4395   0.180E-02
   1 F= -.50322168E+03 E0= -.50322168E+03  d E =-.450355E-53  mag=    27.9996
  in kB      -1.95545    -1.92494   -16.78003     0.19461    -0.14449     0.09952
  largest force 45.4 meV/Å
point 9
DAV:  57    -0.503240402902E+03   -0.51971E-06   -0.17659E-05  9120   0.417E-02
   1 F= -.50324040E+03 E0= -.50324040E+03  d E =-.375965E-50  mag=    28.0000
  in kB      -2.40243    -2.64377   -17.92432    -0.20793     0.01834    -0.02950
  largest force 58.3 meV/Å
point 10
DAV:  21    -0.503242657154E+03   -0.15886E-05   -0.12312E-05  8070   0.999E-03
   1 F= -.50324266E+03 E0= -.50324266E+03  d E =-.545797E-53  mag=    28.0000
  in kB      -2.53021    -2.50950   -17.85053    -0.12283     0.05331    -0.01301
  largest force 23.6 meV/Å
point 11
DAV:  28    -0.503243167849E+03   -0.16077E-05   -0.21429E-06  5925   0.345E-02
   1 F= -.50324317E+03 E0= -.50324317E+03  d E =-.111340E-54  mag=    28.0000
  in kB      -2.32919    -2.25575   -17.58329     0.03900    -0.00527    -0.01514
  largest force 21.6 meV/Å
point 12
DAV:  14    -0.503243467955E+03   -0.12217E-05   -0.14462E-05  5865   0.161E-02
   1 F= -.50324347E+03 E0= -.50324347E+03  d E =-.218367E-53  mag=    28.0000
  in kB      -2.25680    -2.27764   -17.66864     0.00927     0.00526     0.01703
  largest force 15.0 meV/Å
```

The last point's cell, positions and forces are:

```
  volume of cell :      921.43
      direct lattice vectors                 reciprocal lattice vectors
     9.171819686 -0.020125191  0.001738790     0.109154258  0.057338307  0.006194494
    -4.566159975  8.688449361  0.037909601     0.000250533  0.115176552  0.011562586
    -0.046514792 -1.161506024 11.570932956    -0.000017224 -0.000385967  0.086384642

 POSITION                                       TOTAL-FORCE (eV/Angst)
 -----------------------------------------------------------------------------------
      5.54812      1.28267      2.20027         0.000018      0.000034     -0.000071
      3.33790      4.20222      1.74885         0.000360      0.000058      0.001421
     -1.13419      4.06377      1.80217        -0.000384      0.000002      0.001016
      5.60535      2.34016     10.73083         0.000127      0.000481      0.000724
      1.05197      6.49800      3.00407        -0.000082     -0.000905      0.000223
      3.03330      5.49490      5.65465        -0.000454     -0.002093      0.001960
      3.40852      7.74887      1.03563        -0.000371      0.000585      0.000978
     -3.46800      6.41652      3.13152         0.000551     -0.000262      0.000703
      1.05544      2.15486     10.64213         0.000377      0.000834      0.001764
     -0.96921      4.80210      9.23582        -0.000599     -0.001759      0.000007
      3.16965      4.76874      9.37087         0.000098      0.000073     -0.000952
      5.62919     -0.20516      5.75634         0.000285     -0.000046      0.000709
     -3.65820      7.59777     10.01324        -0.000856     -0.000237      0.000520
     -1.25605      7.61472      0.85890        -0.000154     -0.000033      0.000399
      3.46602      0.88409      8.41629         0.000408     -0.001577      0.001132
      1.10339      7.57592     10.28213         0.000891      0.000239      0.000837
      1.08430     -0.44930      5.96862        -0.000616      0.000104      0.001772
     -1.22276      2.19444      4.93670        -0.002487     -0.001323     -0.001859
      3.43924      2.22812      4.97426         0.000293      0.000222     -0.000259
      1.25095      1.25188      2.33822        -0.000766      0.000759      0.000057
      5.71663      4.01266      6.90307        -0.002921     -0.001091     -0.001559
      7.77448      1.15155      8.31033        -0.005724     -0.001257      0.000059
     -0.81692      5.42261      5.67047         0.002198     -0.003461      0.001890
      1.10794      3.07797      7.13900        -0.001858     -0.002489      0.003075
      1.00335      0.60876      8.17270         0.005237     -0.001309     -0.004030
      3.56990      3.14528      7.45412         0.001666     -0.000123     -0.000410
     -1.27819      3.36365      7.29821         0.009374      0.011733      0.000735
      5.52946      5.01462     11.59858         0.000736      0.000594      0.000376
      1.11405      6.04869      0.11901        -0.000602      0.000135      0.000868
      3.38265      0.57471     11.56493        -0.000357     -0.000171      0.000239
      7.83893      0.59958     11.46424         0.000357     -0.000393      0.000941
      1.09958      6.36357      7.67193         0.000575      0.001428      0.000695
      1.11497      3.75810      3.91551         0.001061      0.000776     -0.000298
      5.70638      3.66400      3.83013        -0.000221     -0.003766     -0.007414
      3.38175      8.03549      4.03965        -0.002036     -0.003932     -0.000554
     -1.20483      8.15952      3.90850        -0.004126      0.008167     -0.005693
 -----------------------------------------------------------------------------------
    total drift:                               -0.004292      0.007703     -0.008033
```

The levels, in eV, are:

```
on the mesh  k = 0.0000 0.0000 0.5000  spin 1  highest filled 3.9096  lowest empty 5.0637
on the mesh  k = 0.3333 0.0000 0.0000  spin 1  highest filled 3.8987  lowest empty 5.0608
```

The gap is 5.0608 − 3.9096 = 1.1512 eV.

Step 2:

```
point 1
DAV:  66    -0.502714891864E+03    0.25204E-06   -0.14222E-05  7168   0.747E-02
   1 F= -.50271489E+03 E0= -.50271489E+03  d E =-.257295E-32  mag=    28.0000
  in kB      -2.30444    -2.34663   -23.78959     0.18159    -0.09251     0.09300
  largest force 187.3 meV/Å
point 2
DAV:  49    -0.502756380889E+03   -0.10560E-05   -0.80844E-06  5656   0.408E-02
   1 F= -.50275638E+03 E0= -.50275638E+03  d E =-.302420E-17  mag=    28.0000
  in kB      -1.47842    -1.64555   -25.97313     0.34573     0.04100     0.10771
  largest force 178.1 meV/Å
point 3
DAV:  55    -0.502752920185E+03   -0.29293E-07   -0.42169E-06  5232   0.174E-02
   1 F= -.50275292E+03 E0= -.50275292E+03  d E =-.271990E-31  mag=    28.0000
  in kB      -1.50771    -2.76927   -25.85217    -0.23937     0.33976    -0.09219
  largest force 151.5 meV/Å
point 4
DAV:  45    -0.502767814982E+03   -0.16148E-05   -0.16098E-05  5472   0.143E-02
   1 F= -.50276781E+03 E0= -.50276781E+03  d E =-.460220E-26  mag=    28.0000
  in kB      -2.40479    -2.57976   -25.98920    -0.00405     0.23177     0.00033
  largest force 42.5 meV/Å
point 5
DAV:  68    -0.502767809259E+03   -0.71986E-06   -0.55169E-06  5376   0.532E-02
   1 F= -.50276781E+03 E0= -.50276781E+03  d E =-.814205E-32  mag=    28.0000
  in kB      -2.44293    -2.60715   -26.01507     0.01480     0.22243    -0.00275
  largest force 42.5 meV/Å
point 6
DAV:  44    -0.502771811833E+03    0.45111E-06   -0.17081E-05  5724   0.302E-02
   1 F= -.50277181E+03 E0= -.50277181E+03  d E =-.325939E-31  mag=    28.0000
  in kB      -2.21984    -2.14071   -26.15857    -0.05881     0.04024     0.02281
  largest force 52.1 meV/Å
point 7
DAV:  30    -0.502773501620E+03   -0.16667E-05   -0.13632E-05  5696   0.143E-02
   1 F= -.50277350E+03 E0= -.50277350E+03  d E =-.631077E-30  mag=    28.0000
  in kB      -2.12039    -2.21357   -25.81208    -0.00974     0.00434     0.02673
  largest force 43.3 meV/Å
point 8
DAV:  29    -0.502773546977E+03   -0.14567E-05   -0.13965E-05  5576   0.143E-02
   1 F= -.50277355E+03 E0= -.50277355E+03  d E =-.621784E-30  mag=    28.0000
  in kB      -2.28479    -2.28714   -25.99164     0.02547    -0.03466     0.01020
  largest force 80.5 meV/Å
point 9
DAV:  69    -0.502773566074E+03   -0.65564E-06   -0.34543E-06  5304   0.457E-02
   1 F= -.50277357E+03 E0= -.50277357E+03  d E =-.313598E-15  mag=    28.0000
  in kB      -2.32385    -2.33137   -26.03467     0.03207    -0.04245     0.01280
  largest force 30.3 meV/Å
point 10
DAV:  31    -0.502773999029E+03   -0.16270E-05   -0.16100E-05  5728   0.147E-02
   1 F= -.50277400E+03 E0= -.50277400E+03  d E =-.122629E-31  mag=    28.0000
  in kB      -2.27010    -2.31277   -25.85440    -0.04224     0.07058     0.01179
  largest force 30.9 meV/Å
point 11
DAV:  27    -0.502774109478E+03   -0.16752E-05   -0.98040E-06  5480   0.142E-02
   1 F= -.50277411E+03 E0= -.50277411E+03  d E =-.434586E-31  mag=    28.0000
  in kB      -2.23892    -2.28992   -25.95031    -0.02555     0.02228     0.01651
  largest force 39.8 meV/Å
point 12
DAV:  23    -0.502774118662E+03   -0.16349E-05   -0.16361E-05  5680   0.151E-02
   1 F= -.50277412E+03 E0= -.50277412E+03  d E =-.198471E-31  mag=    28.0000
  in kB      -2.25737    -2.30875   -25.87538    -0.03251     0.02926     0.01300
  largest force 19.1 meV/Å
```

The last point's cell, positions and forces are:

```
  volume of cell :      938.69
      direct lattice vectors                 reciprocal lattice vectors
     9.247692361 -0.142604278  0.063172590     0.109036657  0.060489155  0.004567712
    -4.722578179  8.505303512  0.099725235     0.001759063  0.118434965  0.009846946
     0.051305369 -1.000304918 12.022086300    -0.000587548 -0.001300291  0.083074554

 POSITION                                       TOTAL-FORCE (eV/Angst)
 -----------------------------------------------------------------------------------
      5.33577      1.28697      2.26025        -0.000229     -0.001048     -0.001844
      3.14572      4.17796      1.62819        -0.000232     -0.001178     -0.000092
     -1.09179      3.82491      1.95568        -0.001292     -0.000268     -0.000527
      5.67028      2.41770     11.15808        -0.000258     -0.000394     -0.001024
      1.00789      6.38001      3.20778         0.000172     -0.000652     -0.000181
      2.95276      5.44127      6.19938        -0.000795      0.002863     -0.002974
      3.28827      7.68631      1.27306         0.000137     -0.001374     -0.001172
      5.64202      5.97465      3.42204        -0.000615     -0.000452      0.000702
      1.06937      2.22638     11.04793        -0.000508     -0.000550      0.000486
     -0.91242      4.82651      9.54072        -0.000159     -0.000333     -0.001607
      3.11769      4.84966      9.78379        -0.000738      0.000679     -0.000023
      5.73201     -0.06992      5.81087        -0.000624      0.000211     -0.000378
     -3.65732      7.51156     10.49768         0.001145     -0.000367     -0.000273
     -1.45042      7.30547      0.98310         0.000004     -0.001657     -0.000120
      3.57904      0.95228      8.73598         0.000450      0.000592     -0.000919
      0.98423      7.49713     10.87321        -0.001023     -0.000229     -0.000104
     -3.48519      7.95732      6.31994         0.000050     -0.001365      0.000643
     -0.98844      2.08349      5.16226         0.000370     -0.000049      0.000977
      3.45128      2.27140      5.19946         0.000297      0.000076      0.000048
      1.37623      1.14065      2.56803         0.000613     -0.001653      0.001213
      5.82980      3.71973      7.20453        -0.000877     -0.000583     -0.000257
      7.88972      0.93587      8.66942        -0.000065     -0.000702      0.000170
     -0.73014      5.30539      6.00831        -0.001510      0.000480     -0.000896
      1.12954      2.90967      7.51742         0.000736      0.001261      0.000365
      1.12201      0.50908      8.42063        -0.000902      0.000121     -0.000260
      3.53776      3.33414      7.81750         0.000820     -0.001262      0.000964
     -1.20624      3.37663      7.67664         0.001133     -0.001161     -0.005161
      5.31797      5.94662      0.30274        -0.000582     -0.000747      0.000364
      0.99020      5.86645      0.24630         0.000063     -0.000148     -0.000505
      3.38932      0.64075     12.01290        -0.000786     -0.001218      0.000810
      7.88713      0.70487     11.82664        -0.001274     -0.000911      0.000035
      1.00631      6.60587      8.10460        -0.000009     -0.000546      0.000719
      1.18362      3.68079      4.08866         0.000959     -0.001573     -0.000239
      5.97551      3.26961      4.20416         0.017357      0.005306      0.005927
      3.45331      7.72459      4.32906        -0.008328     -0.004528      0.010246
     -1.29734      8.00126      4.09513        -0.003500      0.013361     -0.005113
 -----------------------------------------------------------------------------------
    total drift:                                0.001199      0.030072     -0.004126
```

The levels, in eV, are:

```
on the mesh  k = 0.0000 0.5000 0.5000  spin 1  highest filled 3.7477  lowest empty 4.9452
on the mesh  k = 0.0000 0.0000 0.5000  spin 1  highest filled 3.7463  lowest empty 4.9420
```

The gap is 4.9420 − 3.7477 = 1.1943 eV.

Step 3:

```
point 1
DAV:  66    -0.501922743160E+03   -0.77584E-05   -0.13407E-05  4880   0.897E-02
   1 F= -.50192274E+03 E0= -.50192274E+03  d E =-.375443E-23  mag=    28.0000
  in kB     -11.49267   -11.31414   -45.94533     0.10964    -0.21793    -0.14779
  largest force 350.7 meV/Å
point 2
DAV:  98    -0.502085631428E+03   -0.12018E-05   -0.50370E-06  7725   0.263E-02
   1 F= -.50208563E+03 E0= -.50208563E+03  d E =-.143138E-31  mag=    28.0000
  in kB      -2.78675    -1.42397   -31.87681    -0.43018     2.42010     0.12161
  largest force 516.4 meV/Å
point 3
DAV:  34    -0.502155661363E+03   -0.35916E-06   -0.79387E-06  5955   0.118E-02
   1 F= -.50215566E+03 E0= -.50215566E+03  d E =-.744886E-32  mag=    28.0000
  in kB      -1.93760    -2.86388   -32.60244    -0.03341    -0.21332     0.03875
  largest force 229.3 meV/Å
point 4
DAV:  34    -0.502165600949E+03   -0.70550E-06   -0.30028E-06  6090   0.321E-02
   1 F= -.50216560E+03 E0= -.50216560E+03  d E =-.863546E-43  mag=    28.0000
  in kB      -2.30970    -2.52436   -31.52282     0.02169    -1.03733     0.02951
  largest force 178.8 meV/Å
point 5
DAV:  40    -0.502162148575E+03    0.47228E-06   -0.43742E-07  4365   0.190E-02
   1 F= -.50216215E+03 E0= -.50216215E+03  d E =-.259721E-42  mag=    28.0000
  in kB      -2.44461    -2.16787   -30.19818     0.26513    -0.75683    -0.10846
  largest force 184.5 meV/Å
point 6
DAV:  36    -0.502175459740E+03   -0.14504E-05   -0.26940E-06  5610   0.212E-02
   1 F= -.50217546E+03 E0= -.50217546E+03  d E =-.197892E-42  mag=    28.0000
  in kB      -2.26691    -2.33539   -31.02432    -0.10143    -0.33090     0.09818
  largest force 61.9 meV/Å
point 7
DAV:  19    -0.502179604434E+03   -0.15895E-05   -0.12274E-05  6555   0.134E-02
   1 F= -.50217960E+03 E0= -.50217960E+03  d E =-.557751E-44  mag=    28.0000
  in kB      -1.98341    -2.25200   -30.43604     0.02663    -0.15418    -0.10855
  largest force 29.5 meV/Å
point 8
DAV:  20    -0.502179803469E+03   -0.12160E-05   -0.12009E-05  5310   0.950E-03
   1 F= -.50217980E+03 E0= -.50217980E+03  d E =-.624445E-43  mag=    28.0000
  in kB      -2.32642    -2.13392   -30.51180    -0.07442    -0.03254    -0.00821
  largest force 47.0 meV/Å
point 9
DAV:  21    -0.502180474131E+03   -0.15600E-05   -0.12113E-05  5835   0.147E-02
   1 F= -.50218047E+03 E0= -.50218047E+03  d E =-.265226E-46  mag=    28.0000
  in kB      -2.22659    -2.13736   -30.51967     0.02867    -0.11011    -0.11234
  largest force 25.3 meV/Å
point 10
DAV:  19    -0.502180490784E+03   -0.14625E-05   -0.11761E-05  6120   0.125E-02
   1 F= -.50218049E+03 E0= -.50218049E+03  d E =-.594358E-44  mag=    28.0000
  in kB      -2.22806    -2.43245   -30.78281     0.02859    -0.11398    -0.04398
  largest force 34.4 meV/Å
point 11
DAV:  18    -0.502181251088E+03   -0.13997E-05   -0.13243E-05  6165   0.137E-02
   1 F= -.50218125E+03 E0= -.50218125E+03  d E =-.463440E-47  mag=    28.0000
  in kB      -2.23200    -2.23411   -30.39732    -0.00444    -0.09940    -0.04966
  largest force 20.9 meV/Å
point 12
DAV:  16    -0.502181091641E+03   -0.15436E-05   -0.15898E-05  5700   0.167E-02
   1 F= -.50218109E+03 E0= -.50218109E+03  d E =-.588044E-47  mag=    28.0000
  in kB      -2.26387    -2.16598   -30.30174    -0.01345    -0.08104    -0.04705
  largest force 36.5 meV/Å
point 13
DAV:  16    -0.502181324248E+03   -0.87880E-06   -0.96898E-06  5685   0.106E-02
   1 F= -.50218132E+03 E0= -.50218132E+03  d E =-.804790E-46  mag=    28.0000
  in kB      -2.21649    -2.24726   -30.46905    -0.00610    -0.10452    -0.07940
  largest force 14.6 meV/Å
```

The last point's cell, positions and forces are:

```
  volume of cell :      951.87
      direct lattice vectors                 reciprocal lattice vectors
     9.284756333 -0.170373413  0.114989719     0.108815862  0.062622461  0.002960587
    -4.770246218  8.280051095  0.189583257     0.002138250  0.121824371  0.007848591
     0.124529643 -0.806919567 12.490929332    -0.001034197 -0.002425504  0.079911716

 POSITION                                       TOTAL-FORCE (eV/Angst)
 -----------------------------------------------------------------------------------
      5.21826      1.32898      2.35370        -0.000161      0.000838      0.001598
      3.06161      4.05007      1.71826        -0.001664      0.001227     -0.000139
     -1.07530      3.66141      2.06171         0.002492      0.000391     -0.001519
      5.70990      2.60354     11.61881        -0.000497      0.000381      0.000498
      1.04816      6.30020      3.42253         0.000399      0.000804     -0.000370
      2.92472      5.40366      6.54649        -0.001001     -0.001247     -0.001206
      3.28387      7.55724      1.44171        -0.001140      0.000777     -0.000051
      5.63501      5.65469      3.73662        -0.000051     -0.000324     -0.001285
      1.13353      2.41575     11.54898         0.000503     -0.000321     -0.002281
     -0.90806      4.89142      9.78657         0.001142     -0.000478     -0.000416
      3.12802      4.99154     10.07662         0.001196     -0.000196     -0.001067
      5.83172      0.09347      5.90808        -0.000103      0.000950     -0.000992
     -3.59163      7.45303     11.05636         0.000165      0.000014     -0.000131
     -1.50073      7.12744      1.19213        -0.001372      0.000209      0.000806
      3.68192      0.98921      9.06733        -0.000492      0.000201     -0.002404
      0.98049      7.44503     11.43827        -0.000857     -0.000446      0.000360
     -3.45717      7.69304      6.70288        -0.001872      0.000185      0.001342
     -0.83727      2.08503      5.50865         0.004274      0.001294     -0.001445
      3.41211      2.25074      5.44644        -0.001370     -0.000106      0.000965
      1.30839      1.01510      2.89708         0.002393      0.000702     -0.001160
      5.88917      3.59030      7.48709         0.003348      0.000290      0.000136
      7.96790      0.89708      9.05616        -0.002541     -0.000925     -0.000861
     -0.63629      5.29777      6.30995         0.001101     -0.003304      0.002193
      1.18845      2.85081      7.95981         0.000625     -0.002541      0.001351
      1.21500      0.44091      8.71444         0.001105     -0.000640     -0.002275
      3.57252      3.45897      8.19781        -0.002031      0.000951     -0.001928
     -1.13698      3.42683      7.94755        -0.004063      0.001782     -0.000933
      5.32010      5.74543      0.66290        -0.000469     -0.000603      0.001792
      0.95802      5.74651      0.46594        -0.000791     -0.000163      0.001779
      3.46646      0.80389     12.43439         0.000664      0.001199      0.001538
      7.95845      0.89228     12.22213         0.000571      0.000094      0.000531
      1.05310      6.72119      8.53373         0.000690      0.002371     -0.000853
      1.21626      3.62420      4.26798         0.000472      0.000109     -0.001761
      6.03684      2.94225      4.54557        -0.001422     -0.004551      0.013777
      3.57585      7.54503      4.61936         0.001588     -0.003910      0.001121
     -1.31843      7.77373      4.41592        -0.000830      0.004987     -0.006707
 -----------------------------------------------------------------------------------
    total drift:                               -0.003707     -0.006266      0.016505
```

The levels, in eV, are:

```
on the mesh  k = 0.0000 0.5000 0.5000  spin 1  highest filled 3.6101  lowest empty 4.9202
on the mesh  k = 0.0000 0.0000 0.5000  spin 1  highest filled 3.6049  lowest empty 4.9134
```

The gap is 4.9134 − 3.6101 = 1.3033 eV.

The table follows the longest of each kind of bond that the unstrained crystal has, which are the contacts within 1.2 times an atom's nearest distance and under 1 Å longer than the sum of the covalent radii, or else under 1.1 times that sum, counting only a cation's distances to anions. Together, the steps are:

| strain (%) | stress (GPa) | energy (meV/atom) | volume (Å³/atom) | space group | gap on the mesh (eV) | cell's moment (μB) | largest atom's moment (μB) | longest Co–Cl (Å) | longest Eu–Cl (Å) | longest Mn–Cl (Å) | longest Sr–Cl (Å) |
| --- | --- | --- | --- | --- | --- | --- | --- | --- | --- | --- | --- |
| 0.00 | -0.002 | 0.00 | 25.197 | P1 | 1.110 | 28.00 | 6.90 | 2.685 | 3.483 | 2.725 | 3.403 |
| 4.00 | 1.531 | 4.94 | 25.595 | P1 | 1.151 | 28.00 | 6.91 | 2.665 | 3.571 | 2.914 | 3.574 |
| 8.17 | 2.356 | 17.98 | 26.075 | P1 | 1.194 | 28.00 | 6.91 | 2.836 | 4.027 | 3.139 | 4.034 |
| 12.52 | 2.818 | 34.45 | 26.441 | P1 | 1.303 | 28.00 | 6.91 | 2.800 | 4.284 | 3.456 | 4.384 |

In the relaxed steps the other five stresses stay within 0.013 GPa of the unstrained cell's. The first step's rise in stress over its strain is 38.3 GPa, where the elastic tensor, calculated separately, gives 42.5 for a very small one. The work of a step is the mean of stress times volume at its two ends, times its logarithmic strain, summed over the components. Up to step 3 that comes to 33.8 meV per atom, against a rise in energy of 34.4.

The stress was at its highest in the last relaxed step, and the steps ended there, so that stress, 2.82 GPa at a strain of 12.5%, is only a lower bound on this path's strength. By the last relaxed step a new bond has formed, Sr–Cl, from 3.66 Å at rest to 3.01, so the structure is rearranging and not only stretching. A contact that was no bond at rest counts as a new one once it comes from beyond 1.25 to within 1.15 times its atom's nearest distance at rest, or from beyond 1.5 to within 1.2, if it is then under 1 Å longer than the sum of the covalent radii.

### The shear on (0 0 −1) along [1 0 0]

In Cartesian axes the plane's normal is (0.00, 0.00, -1.00), and the side that it faces slides along (1.00, 0.00, 0.00). Each step adds a strain of 5.3% to the last cell.

Step 1:

```
point 1
DAV:  66    -0.503201913605E+03   -0.69540E-05   -0.20938E-05  4692   0.536E-02
   1 F= -.50320191E+03 E0= -.50320191E+03  d E =-.231033E-54  mag=    28.0001
  in kB      -2.35003    -2.41974    -1.80721     0.69075    -0.24365     8.58035
  largest force 130.9 meV/Å
point 2
DAV:  67    -0.503231614489E+03   -0.14490E-05   -0.10280E-05  6520   0.795E-02
   1 F= -.50323161E+03 E0= -.50323161E+03  d E =-.836112E-25  mag=    28.0000
  in kB      -2.36508    -2.18019    -2.05358     0.47267    -0.23803     8.58856
  largest force 141.1 meV/Å
point 3
DAV:  57    -0.503260727255E+03   -0.17632E-05   -0.26026E-06  4648   0.236E-02
   1 F= -.50326073E+03 E0= -.50326073E+03  d E =-.316592E-24  mag=    28.0000
  in kB      -1.76014    -1.95355    -2.31926     0.18528     0.02810     9.04028
  largest force 67.0 meV/Å
point 4
DAV:  41    -0.503266899199E+03   -0.15205E-05   -0.85236E-06  5368   0.193E-02
   1 F= -.50326690E+03 E0= -.50326690E+03  d E =-.112440E-24  mag=    28.0000
  in kB      -2.38482    -2.40915    -2.35237     0.03335    -0.03065     9.38773
  largest force 36.5 meV/Å
point 5
DAV:  30    -0.503267877073E+03   -0.51394E-06   -0.12850E-05  5624   0.186E-02
   1 F= -.50326788E+03 E0= -.50326788E+03  d E =-.217428E-24  mag=    28.0000
  in kB      -2.35586    -2.50822    -2.34185    -0.00915     0.02623     9.63483
  largest force 48.1 meV/Å
point 6
DAV:  33    -0.503268353979E+03   -0.12803E-05   -0.11410E-05  6160   0.197E-02
   1 F= -.50326835E+03 E0= -.50326835E+03  d E =-.123772E-24  mag=    28.0000
  in kB      -2.28439    -2.31487    -2.29132    -0.00726     0.02208     9.61622
  largest force 19.8 meV/Å
point 7
DAV:  25    -0.503268504939E+03   -0.16414E-05   -0.13516E-05  5676   0.187E-02
   1 F= -.50326850E+03 E0= -.50326850E+03  d E =-.223956E-24  mag=    28.0000
  in kB      -2.35368    -2.31454    -2.34250     0.00238     0.01256     9.63600
  largest force 16.1 meV/Å
point 8
DAV:  20    -0.503268610674E+03   -0.14999E-05   -0.15296E-05  5656   0.171E-02
   1 F= -.50326861E+03 E0= -.50326861E+03  d E =-.354412E-24  mag=    28.0000
  in kB      -2.38904    -2.37551    -2.38741    -0.01647     0.03627     9.64102
  largest force 34.3 meV/Å
point 9
DAV:  18    -0.503268629428E+03   -0.14928E-05   -0.14335E-05  5584   0.158E-02
   1 F= -.50326863E+03 E0= -.50326863E+03  d E =-.291362E-24  mag=    28.0000
  in kB      -2.38260    -2.34933    -2.35813     0.00200     0.03266     9.64155
  largest force 20.6 meV/Å
point 10
DAV:  16    -0.503268615970E+03   -0.16987E-05   -0.16274E-05  5480   0.182E-02
   1 F= -.50326862E+03 E0= -.50326862E+03  d E =-.332538E-24  mag=    28.0000
  in kB      -2.42004    -2.36828    -2.35926    -0.02435     0.04280     9.65327
  largest force 31.3 meV/Å
point 11
DAV:  12    -0.503268700116E+03   -0.16929E-05   -0.17559E-05  5872   0.193E-02
   1 F= -.50326870E+03 E0= -.50326870E+03  d E =-.303039E-24  mag=    28.0000
  in kB      -2.38402    -2.35984    -2.36170    -0.00428     0.04245     9.65865
  largest force 15.9 meV/Å
```

The last point's cell, positions and forces are:

```
  volume of cell :      910.33
      direct lattice vectors                 reciprocal lattice vectors
     9.308358727  0.012564993  0.001208314     0.107352547  0.056430998  0.012356747
    -4.603146432  8.754749894  0.009729243    -0.000155664  0.114128109  0.012375795
    -0.648042132 -1.211195062 11.161345413    -0.000011486 -0.000105594  0.089582808

 POSITION                                       TOTAL-FORCE (eV/Angst)
 -----------------------------------------------------------------------------------
      5.53182      1.28265      2.15695         0.001047      0.000263     -0.001313
      3.29674      4.25430      1.71174        -0.000592     -0.000020      0.000564
     -1.25522      4.12398      1.71524        -0.001589      0.001384     -0.000718
      5.12785      2.36007     10.35448        -0.000227      0.000143     -0.000712
      0.92064      6.52839      2.90803        -0.000911     -0.000383      0.000133
      2.82956      5.50874      5.48667        -0.001586     -0.001661      0.000161
      3.41746      7.83269      0.99344         0.000178     -0.001278      0.000036
     -3.65647      6.46738      3.00498        -0.000521     -0.000774      0.000852
      0.54153      2.13909     10.25150        -0.001473      0.000089      0.000427
     -1.36470      4.83169      8.87364        -0.002066      0.000207      0.001177
      2.75743      4.75818      9.08151        -0.000611     -0.000233     -0.000232
      5.42646     -0.22422      5.61616        -0.000770     -0.000267     -0.000689
     -4.27635      7.61868      9.59909        -0.000780      0.000188      0.001760
     -1.28207      7.69554      0.76206        -0.000886      0.000983     -0.000126
      3.04590      0.86553      8.12074        -0.001264     -0.000932     -0.000734
      0.61496      7.64184      9.87196        -0.000165      0.000501      0.000612
      0.80527     -0.42589      5.74597         0.000055     -0.001771     -0.000140
     -1.49826      2.17214      4.71303        -0.000424     -0.000342      0.000906
      3.27225      2.23779      4.77873        -0.001671     -0.000321     -0.000510
      1.16186      1.28570      2.14582        -0.002517     -0.000141     -0.000514
      5.47550      4.02834      6.70872        -0.001864     -0.001809     -0.000505
      7.47406      1.22050      7.99734        -0.001670      0.000365      0.001248
     -1.16662      5.42250      5.37412        -0.000907     -0.000032      0.000307
      0.79652      3.11356      6.84080        -0.001190     -0.000120      0.000559
      0.57219      0.66754      7.91818         0.000719      0.000601     -0.000371
      3.29996      3.13189      7.20010        -0.000484      0.000307     -0.000262
     -1.62001      3.36895      6.97558         0.001152     -0.000131      0.001095
      5.66039      6.28147      0.00831        -0.000845     -0.000329      0.000359
      1.15848      6.12784      0.08253        -0.001235     -0.000235      0.000019
      2.88000      0.56303     11.14708        -0.001050     -0.000482     -0.000104
      7.41116      0.59802     11.05452        -0.001240     -0.000457      0.000008
      0.76205      6.31868      7.36180        -0.001004     -0.000712      0.000144
      0.92570      3.74990      3.74694        -0.001257      0.000034      0.000501
      5.58472      3.73508      3.68517         0.008573      0.004727     -0.000786
      3.19939      8.06768      3.92930         0.009806     -0.005155      0.007139
     -1.40348      8.21193      3.73489         0.009270      0.007792     -0.010290
 -----------------------------------------------------------------------------------
    total drift:                                0.034609      0.009146     -0.008037
```

The levels, in eV, are:

```
on the mesh  k = 0.0000 0.0000 0.5000  spin 1  highest filled 4.0087  lowest empty 5.1406
on the mesh  k = 0.3333 0.0000 0.0000  spin 1  highest filled 3.9992  lowest empty 5.1375
```

The gap is 5.1375 − 4.0087 = 1.1288 eV.

Step 2:

```
point 1
DAV:  82    -0.502853481750E+03    0.11920E-05   -0.65362E-06  6184   0.668E-02
   1 F= -.50285348E+03 E0= -.50285348E+03  d E =-.273209E-36  mag=    28.0000
  in kB      -2.56900    -2.26754    -1.70479     0.21086    -0.01747    14.33229
  largest force 130.0 meV/Å
point 2
DAV:  58    -0.502869050305E+03   -0.12326E-05   -0.61058E-06  5616   0.153E-02
   1 F= -.50286905E+03 E0= -.50286905E+03  d E =-.630875E-27  mag=    28.0000
  in kB      -1.90161    -2.04643    -2.22825     0.05743    -0.13277    15.54824
  largest force 59.5 meV/Å
point 3
DAV:  61    -0.502869060492E+03    0.11642E-06   -0.63888E-06  7410   0.729E-02
   1 F= -.50286906E+03 E0= -.50286906E+03  d E =-.240262E-47  mag=    28.0000
  in kB      -1.92811    -2.07060    -2.24018     0.07238    -0.13302    15.54297
  largest force 59.4 meV/Å
point 4
DAV:  24    -0.502868210628E+03   -0.16660E-05   -0.10982E-05  5520   0.123E-02
   1 F= -.50286821E+03 E0= -.50286821E+03  d E =-.260493E-40  mag=    28.0000
  in kB      -2.35607    -2.07251    -2.17250     0.08354    -0.01766    15.36782
  largest force 96.2 meV/Å
point 5
DAV:  21    -0.502871789089E+03   -0.15438E-05   -0.16416E-05  6015   0.118E-02
   1 F= -.50287179E+03 E0= -.50287179E+03  d E =-.453628E-42  mag=    28.0000
  in kB      -2.46481    -2.36416    -2.33036    -0.05991     0.06994    15.43725
  largest force 15.4 meV/Å
point 6
DAV:  20    -0.502871952269E+03   -0.34754E-06   -0.13874E-05  6105   0.145E-02
   1 F= -.50287195E+03 E0= -.50287195E+03  d E =-.111409E-40  mag=    28.0000
  in kB      -2.32108    -2.37633    -2.41036    -0.00849    -0.01447    15.51823
  largest force 17.2 meV/Å
point 7
DAV:  15    -0.502872143133E+03   -0.14014E-05   -0.13291E-05  5535   0.123E-02
   1 F= -.50287214E+03 E0= -.50287214E+03  d E =-.124704E-41  mag=    28.0000
  in kB      -2.32182    -2.31240    -2.30974    -0.00970     0.00452    15.48482
  largest force 13.5 meV/Å
point 8
DAV:  12    -0.502872141883E+03   -0.17744E-05   -0.14165E-05  5640   0.138E-02
   1 F= -.50287214E+03 E0= -.50287214E+03  d E =-.402400E-41  mag=    28.0000
  in kB      -2.33176    -2.31702    -2.31097    -0.01962     0.02676    15.50407
  largest force 17.4 meV/Å
point 9
DAV:  11    -0.502872107537E+03   -0.13140E-05   -0.15295E-05  5700   0.133E-02
   1 F= -.50287211E+03 E0= -.50287211E+03  d E =-.201489E-41  mag=    28.0000
  in kB      -2.33690    -2.34489    -2.33646    -0.02415     0.00958    15.48661
  largest force 15.4 meV/Å
point 10
DAV:  11    -0.502872139297E+03   -0.13521E-05   -0.13102E-05  5595   0.120E-02
   1 F= -.50287214E+03 E0= -.50287214E+03  d E =-.228776E-41  mag=    28.0000
  in kB      -2.37584    -2.35473    -2.36147    -0.02939     0.00322    15.48226
  largest force 22.8 meV/Å
point 11
DAV:  10    -0.502872151076E+03   -0.94506E-06   -0.10077E-05  5355   0.124E-02
   1 F= -.50287215E+03 E0= -.50287215E+03  d E =-.299396E-41  mag=    28.0000
  in kB      -2.33186    -2.33590    -2.33360    -0.02262     0.01484    15.49694
  largest force 11.9 meV/Å
```

The last point's cell, positions and forces are:

```
  volume of cell :      919.67
      direct lattice vectors                 reciprocal lattice vectors
     9.394775941  0.036024409  0.001238521     0.106221856  0.056832427  0.017848581
    -4.624291262  8.639707913  0.010377754    -0.000444465  0.115492101  0.012203590
    -1.257929986 -1.199449007 11.305507243    -0.000011229 -0.000112241  0.088439309

 POSITION                                       TOTAL-FORCE (eV/Angst)
 -----------------------------------------------------------------------------------
      5.29126      1.19503      2.28814        -0.000504     -0.001262     -0.001124
      3.45824      4.30299      1.56928        -0.001012      0.000193     -0.000903
     -1.53906      3.94417      1.83854         0.000242      0.000053      0.000086
      4.68766      2.36893     10.37353        -0.000471      0.000405      0.000260
      0.81351      6.31762      2.89321         0.001601     -0.000295      0.000357
      2.49231      5.43013      5.67388         0.001175     -0.002365      0.000541
      3.40745      7.87948      1.10924         0.000125      0.000757      0.001070
     -3.83179      6.42415      3.12412         0.000364     -0.002118     -0.000021
      0.02536      2.17460     10.37423        -0.000596      0.000397     -0.000164
     -1.74840      4.83700      8.90468         0.000703      0.001806     -0.000148
      2.31496      4.74271      9.22188         0.000395     -0.000877     -0.000738
      5.17402     -0.21987      5.64370         0.002907      0.000357      0.001358
     -4.82586      7.51788      9.75053        -0.001897     -0.000473     -0.000230
     -1.31989      7.51288      0.70588         0.000696     -0.000923     -0.000572
      2.61677      0.86580      8.22685        -0.000168     -0.001093      0.000459
      0.12668      7.59457     10.01507         0.001061      0.000330      0.000256
      0.47366     -0.45355      5.85133         0.000795      0.000737      0.000132
     -1.79429      2.07630      4.80172        -0.001767      0.000756     -0.000011
      3.00659      2.23584      4.86603        -0.000436     -0.002806     -0.000718
      1.20698      1.38005      2.06263        -0.000182      0.000270     -0.000210
      5.19410      3.98716      6.76621         0.000543     -0.001676     -0.003485
      7.13769      1.22065      8.07042        -0.000549      0.002213      0.000662
     -1.45714      5.34756      5.40987         0.002068      0.001171      0.002098
      0.44184      3.05661      6.95135        -0.001157     -0.003161      0.000300
      0.14919      0.61264      8.00387         0.000138     -0.000530     -0.001502
      2.97425      3.15172      7.30503        -0.000055      0.000180      0.000247
     -1.97748      3.34243      7.06080         0.000424     -0.000777     -0.000496
      5.61322      6.16459      0.17083         0.000455     -0.000835     -0.000285
      1.25979      6.13370      0.05034         0.000513     -0.000890     -0.000161
      2.35469      0.56288     11.23949         0.000618     -0.000836      0.000243
      6.99930      0.66873     11.11009         0.000444     -0.000866     -0.000374
      0.37437      6.29370      7.47744         0.000392     -0.001005     -0.000430
      0.60279      3.62725      3.88902         0.000318     -0.000602     -0.000091
      5.41130      3.67933      3.76218         0.003953      0.004754      0.010172
      2.97607      7.90364      4.04456        -0.006877      0.002523     -0.004181
     -1.53873      8.13886      3.66593        -0.004257      0.006486     -0.002396
 -----------------------------------------------------------------------------------
    total drift:                               -0.012803      0.024426      0.002249
```

The levels, in eV, are:

```
on the mesh  k = 0.0000 0.0000 0.5000  spin 1  highest filled 3.9010  lowest empty 5.0666
on the mesh  k = 0.3333 0.0000 0.0000  spin 1  highest filled 3.8936  lowest empty 5.0645
```

The gap is 5.0645 − 3.9010 = 1.1635 eV.

Step 3:

```
point 1
DAV:  62    -0.502308574264E+03    0.28541E-06   -0.13561E-05  6032   0.647E-02
   1 F= -.50230857E+03 E0= -.50230857E+03  d E =-.597631E-48  mag=    28.0000
  in kB      -2.67862    -2.12360    -1.38175     0.03703     0.06279    18.96179
  largest force 111.1 meV/Å
point 2
DAV:  50    -0.502318185948E+03   -0.16643E-05   -0.15037E-05  5296   0.138E-02
   1 F= -.50231819E+03 E0= -.50231819E+03  d E =-.167210E-36  mag=    28.0000
  in kB      -1.59986    -1.74466    -1.87459     0.12836    -0.22288    20.36873
  largest force 133.1 meV/Å
point 3
DAV:  43    -0.502326434919E+03   -0.76742E-06   -0.43573E-06  4768   0.138E-02
   1 F= -.50232643E+03 E0= -.50232643E+03  d E =-.197064E-33  mag=    28.0000
  in kB      -2.26862    -2.58216    -2.78010    -0.00535     0.02813    19.91126
  largest force 90.1 meV/Å
point 4
DAV:  46    -0.502328754387E+03   -0.16332E-05   -0.90461E-06  5288   0.181E-02
   1 F= -.50232875E+03 E0= -.50232875E+03  d E =-.692792E-38  mag=    28.0000
  in kB      -2.57517    -2.53037    -2.32928    -0.07514     0.13130    19.56999
  largest force 46.6 meV/Å
point 5
DAV:  59    -0.502328739142E+03   -0.12673E-05   -0.17194E-05  4792   0.284E-02
   1 F= -.50232874E+03 E0= -.50232874E+03  d E =-.212267E-47  mag=    28.0000
  in kB      -2.58975    -2.54359    -2.35872    -0.05640     0.15017    19.55739
  largest force 35.3 meV/Å
point 6
DAV:  48    -0.502328782300E+03   -0.12123E-05   -0.65859E-06  5012   0.184E-02
   1 F= -.50232878E+03 E0= -.50232878E+03  d E =-.600044E-32  mag=    28.0000
  in kB      -2.13172    -2.25971    -2.28948     0.00833    -0.03666    20.08995
  largest force 54.0 meV/Å
point 7
DAV:  35    -0.502329927987E+03   -0.17575E-05   -0.17646E-05  5552   0.166E-02
   1 F= -.50232993E+03 E0= -.50232993E+03  d E =-.633585E-29  mag=    28.0000
  in kB      -2.25445    -2.24380    -2.30963    -0.00693     0.02989    19.86456
  largest force 38.3 meV/Å
point 8
DAV:  30    -0.502329924957E+03   -0.15550E-05   -0.14759E-05  5376   0.130E-02
   1 F= -.50232992E+03 E0= -.50232992E+03  d E =-.532737E-29  mag=    28.0000
  in kB      -2.25458    -2.32390    -2.34628     0.01664    -0.00918    19.97520
  largest force 84.1 meV/Å
point 9
DAV:  28    -0.502330078976E+03   -0.14281E-05   -0.12490E-05  5104   0.133E-02
   1 F= -.50233008E+03 E0= -.50233008E+03  d E =-.771249E-29  mag=    28.0000
  in kB      -2.30240    -2.30607    -2.31327    -0.01493     0.00184    19.86981
  largest force 59.7 meV/Å
point 10
DAV:  62    -0.502330082544E+03   -0.88317E-06   -0.17499E-05  6408   0.850E-02
   1 F= -.50233008E+03 E0= -.50233008E+03  d E =-.864723E-47  mag=    28.0000
  in kB      -2.31202    -2.32971    -2.33848    -0.00921     0.01159    19.86549
  largest force 7.8 meV/Å
```

The last point's cell, positions and forces are:

```
  volume of cell :      928.25
      direct lattice vectors                 reciprocal lattice vectors
     9.478629300  0.072057600  0.001211600     0.105062508  0.057219103  0.023406136
    -4.632251100  8.513507100 -0.019624000    -0.000891067  0.117004211  0.012425180
    -1.882178400 -1.231119400 11.458103800    -0.000012636  0.000194340  0.087293281

 POSITION                                       TOTAL-FORCE (eV/Angst)
 -----------------------------------------------------------------------------------
      5.17568      1.16190      2.34650        -0.000703     -0.001175      0.001405
      3.58738      4.29785      1.44763        -0.000848     -0.000266      0.000005
     -1.79842      3.80521      1.92974        -0.000250      0.000503      0.000152
      4.25273      2.41194     10.38886         0.000239     -0.000216     -0.000093
      0.75579      6.07205      2.83676         0.000963      0.000494      0.000130
      2.11802      5.29064      5.81989         0.001160     -0.001036     -0.000287
      3.41442      7.88530      1.17193        -0.000283      0.000103     -0.000196
     -3.98527      6.39066      3.18811        -0.001677     -0.000811      0.000163
     -0.49325      2.14780     10.47406        -0.000333      0.000043     -0.000468
     -2.15438      4.82170      8.93719        -0.000161     -0.001627     -0.001946
      1.85102      4.69271      9.34110         0.000513     -0.000588     -0.000549
      4.94855     -0.24819      5.64999         0.001990      0.000914      0.001442
     -5.38814      7.38192      9.90343         0.000025      0.000002     -0.000169
     -1.28217      7.36644      0.62465        -0.000357     -0.000640      0.000925
      2.16864      0.81307      8.32570        -0.000996      0.000009      0.000554
      4.28691     -0.98985     10.15438        -0.000149      0.000311     -0.000386
     -4.65832      7.85245      6.08522         0.000211      0.001196     -0.000525
     -2.10772      1.97051      4.89404        -0.000876      0.001171      0.000191
      2.73263      2.15163      4.94668        -0.000369     -0.001852     -0.000190
      1.20163      1.46052      1.99930         0.000150     -0.000741      0.000678
      4.88883      3.93597      6.80294        -0.000268      0.000293     -0.000651
      6.74212      1.22700      8.17505        -0.000992     -0.003080      0.001432
     -1.75227      5.25501      5.44365         0.001902      0.001536     -0.001013
      0.05949      2.95469      7.06340        -0.000837     -0.000451     -0.000029
     -0.33067      0.55736      8.14206         0.001594      0.000168     -0.000183
      2.63619      3.11483      7.40915         0.000526      0.001451     -0.000499
     -2.36075      3.28374      7.14199         0.000083      0.007722      0.001179
      5.66305      6.13329      0.21736        -0.000187      0.000104      0.000130
      1.38449      6.11410     -0.00631        -0.000034      0.000157     -0.000009
      1.84280      0.53657     11.32015        -0.000484     -0.000426      0.000315
      6.54041      0.71228     11.23555        -0.000145     -0.000210      0.000254
     -0.01029      6.25851      7.56736        -0.000003     -0.000512     -0.000593
      0.29178      3.48705      4.01821         0.000620      0.000339      0.000245
      5.24096      3.65316      3.82597        -0.002066     -0.001220     -0.001687
      2.77333      7.73055      4.09766         0.001336      0.001441     -0.001088
     -1.61486      8.01348      3.54015         0.000707     -0.003104      0.001363
 -----------------------------------------------------------------------------------
    total drift:                               -0.004018     -0.001327     -0.005124
```

The levels, in eV, are:

```
on the mesh  k = 0.0000 0.5000 0.5000  spin 1  highest filled 3.7998  lowest empty 5.0209
on the mesh  k = 0.3333 0.0000 0.0000  spin 1  highest filled 3.7983  lowest empty 5.0122
```

The gap is 5.0122 − 3.7998 = 1.2124 eV.

Step 4:

```
point 1
DAV:  59    -0.501509705778E+03   -0.13506E-05   -0.15363E-05  4848   0.217E-02
   1 F= -.50150971E+03 E0= -.50150971E+03  d E =-.529546E-57  mag=    28.0000
  in kB      -0.21089    -1.29965     2.85763    -0.29382     0.25816    33.37836
  largest force 240.3 meV/Å
point 2
DAV:  49    -0.501626849399E+03   -0.67383E-06   -0.10090E-05  5448   0.159E-02
   1 F= -.50162685E+03 E0= -.50162685E+03  d E =-.788124E-39  mag=    28.0000
  in kB      -1.61128    -1.80035    -1.11559     0.25272    -0.17544    25.60839
  largest force 72.2 meV/Å
point 3
DAV:  48    -0.501645874922E+03   -0.17184E-05   -0.73211E-06  4912   0.178E-02
   1 F= -.50164587E+03 E0= -.50164587E+03  d E =-.196426E-37  mag=    28.0000
  in kB      -2.47208    -2.74899    -3.08000    -0.01798    -0.06129    24.23037
  largest force 196.4 meV/Å
point 4
DAV:  59    -0.501645954007E+03   -0.16340E-05   -0.15366E-05  4872   0.144E-02
   1 F= -.50164595E+03 E0= -.50164595E+03  d E =-.267528E-48  mag=    28.0000
  in kB      -2.47458    -2.84258    -3.12850    -0.05354    -0.10251    24.20251
  largest force 61.4 meV/Å
point 5
DAV:  53    -0.501668444349E+03    0.13790E-05   -0.27511E-06  4760   0.159E-02
   1 F= -.50166844E+03 E0= -.50166844E+03  d E =-.437442E-40  mag=    28.0000
  in kB      -1.45505    -1.56134    -2.18236    -0.04397    -0.09370    22.70564
  largest force 107.1 meV/Å
point 6
DAV:  42    -0.501696287092E+03   -0.23363E-06   -0.84732E-06  5076   0.192E-02
   1 F= -.50169629E+03 E0= -.50169629E+03  d E =-.629377E-35  mag=    28.0000
  in kB      -0.80849    -1.73443    -1.35796     0.41956    -0.15351    21.89407
  largest force 91.9 meV/Å
point 7
DAV:  43    -0.501726611108E+03   -0.75463E-06   -0.12106E-05  5072   0.166E-02
   1 F= -.50172661E+03 E0= -.50172661E+03  d E =-.189667E-28  mag=    28.0000
  in kB      -1.05908    -2.42553    -1.12274     0.21184    -0.46993    20.98372
  largest force 88.1 meV/Å
point 8
DAV:  53    -0.501764643714E+03   -0.23773E-06   -0.61819E-06  5120   0.158E-02
   1 F= -.50176464E+03 E0= -.50176464E+03  d E =-.582779E-28  mag=    28.0000
  in kB      -2.02877    -3.61154    -2.42656     0.33167    -0.60878    18.58423
  largest force 202.2 meV/Å
point 9
DAV:  62    -0.501765132922E+03   -0.17179E-05   -0.11264E-05  5344   0.271E-02
   1 F= -.50176513E+03 E0= -.50176513E+03  d E =-.128410E-40  mag=    28.0000
  in kB      -2.09514    -3.59285    -2.43180     0.32997    -0.58051    18.61105
  largest force 134.7 meV/Å
point 10
DAV:  74    -0.501804916079E+03   -0.15252E-05   -0.13849E-05  7508   0.817E-02
   1 F= -.50180492E+03 E0= -.50180492E+03  d E =-.302492E-19  mag=    28.0000
  in kB      -0.67200    -1.31466    -0.96081    -0.15378    -0.33127    16.87160
  largest force 373.9 meV/Å
point 11
DAV:  60    -0.501804893356E+03   -0.94591E-06   -0.12321E-05  5440   0.308E-02
   1 F= -.50180489E+03 E0= -.50180489E+03  d E =-.507607E-34  mag=    28.0000
  in kB      -0.66581    -1.31043    -0.95845    -0.16007    -0.32500    16.87625
  largest force 374.1 meV/Å
point 12
DAV:  56    -0.501882731638E+03   -0.88093E-06   -0.77459E-06  5776   0.578E-02
   1 F= -.50188273E+03 E0= -.50188273E+03  d E =-.188561E-14  mag=    28.0000
  in kB      -2.41903    -1.91481    -1.81345     0.17390    -0.07969    14.41669
  largest force 143.4 meV/Å
point 13
DAV:  41    -0.501882736030E+03   -0.13640E-05   -0.29966E-06  6135   0.129E-02
   1 F= -.50188274E+03 E0= -.50188274E+03  d E =-.107446E-26  mag=    28.0000
  in kB      -2.42365    -1.90816    -1.81008     0.17429    -0.07392    14.41713
  largest force 143.4 meV/Å
point 14
DAV:  36    -0.501942475529E+03   -0.13357E-05   -0.88869E-07  4950   0.286E-02
   1 F= -.50194248E+03 E0= -.50194248E+03  d E =-.107510E-21  mag=    28.0000
  in kB      -2.67360    -1.75035    -2.07005     0.04368     0.05275    13.00044
  largest force 131.1 meV/Å
point 15
DAV:  31    -0.501992767343E+03   -0.13449E-05   -0.27567E-06  6000   0.169E-02
   1 F= -.50199277E+03 E0= -.50199277E+03  d E =-.493760E-15  mag=    28.0000
  in kB      -3.01556    -1.97688    -2.58709    -0.03741     0.07155    11.99633
  largest force 172.3 meV/Å
point 16
DAV:  26    -0.502044511247E+03   -0.17521E-05   -0.90645E-06  6780   0.121E-02
   1 F= -.50204451E+03 E0= -.50204451E+03  d E =-.746937E-13  mag=    28.0000
  in kB      -2.98908    -2.53348    -2.69317    -0.12610    -0.08430    11.34522
  largest force 154.0 meV/Å
point 17
DAV:  34    -0.502087125697E+03    0.49534E-06   -0.22228E-06  5805   0.266E-02
   1 F= -.50208713E+03 E0= -.50208713E+03  d E =-.193531E-12  mag=    28.0000
  in kB      -3.19365    -1.96907    -2.72435    -0.07858     0.02808    10.79800
  largest force 159.7 meV/Å
point 18
DAV:  24    -0.502124689136E+03   -0.15558E-05   -0.39253E-06  5595   0.208E-02
   1 F= -.50212469E+03 E0= -.50212469E+03  d E =-.147200E-12  mag=    28.0000
  in kB      -2.44909    -1.61215    -1.47802    -0.03916     0.07786    10.86406
  largest force 67.8 meV/Å
point 19
DAV:  27    -0.502136493233E+03   -0.17316E-05   -0.42189E-06  6165   0.410E-02
   1 F= -.50213649E+03 E0= -.50213649E+03  d E =-.436042E-12  mag=    28.0000
  in kB      -2.35122    -1.93087    -2.17574    -0.10052    -0.26555    10.16117
  largest force 160.4 meV/Å
point 20
DAV:  23    -0.502143516538E+03   -0.12503E-05   -0.86374E-06  6765   0.103E-02
   1 F= -.50214352E+03 E0= -.50214352E+03  d E =-.199437E-93  mag=    28.0000
  in kB      -1.81961    -2.00491    -2.06236    -0.05528    -0.32784    10.02288
  largest force 107.4 meV/Å
point 21
DAV:  18    -0.502147586290E+03   -0.17143E-05   -0.13025E-05  6120   0.127E-02
   1 F= -.50214759E+03 E0= -.50214759E+03  d E =-.395255E-11  mag=    28.0000
  in kB      -2.19930    -2.57613    -2.10692     0.04787     0.09862    10.22691
  largest force 77.1 meV/Å
point 22
DAV:  26    -0.502150605678E+03   -0.78705E-06   -0.29585E-06  5475   0.904E-03
   1 F= -.50215061E+03 E0= -.50215061E+03  d E =-.799178E-11  mag=    28.0000
  in kB      -2.21436    -1.97318    -1.97415    -0.01057    -0.11810     9.79197
  largest force 33.1 meV/Å
```

The last point's cell, positions and forces are:

```
  volume of cell :      954.80
      direct lattice vectors                 reciprocal lattice vectors
     9.686878838  0.164982960 -0.000489141     0.102267369  0.056750718  0.029662576
    -4.649436040  8.458010151 -0.152129605    -0.001998563  0.117386334  0.014112925
    -2.559874081 -1.434655439 11.570448514    -0.000021954  0.001545808  0.086613886

 POSITION                                       TOTAL-FORCE (eV/Angst)
 -----------------------------------------------------------------------------------
      4.99357      1.16095      2.43151         0.000906     -0.003585      0.004498
      4.01306      4.25756      1.11880         0.002213      0.002665      0.006648
     -1.92192      3.89400      1.45291        -0.008390      0.013998     -0.001759
      4.23886      3.11422      9.47549        -0.021627     -0.001001      0.025092
      1.06166      5.75684      2.67109        -0.001069      0.000532     -0.004020
      1.84098      4.91708      6.11304        -0.009018      0.012272     -0.009906
      3.49499      7.94867      1.09074         0.003356      0.002432     -0.009301
     -4.12773      6.40236      3.10014         0.002491      0.003934      0.001734
     -1.41550      2.14840     10.63365         0.011282      0.000246      0.002330
     -2.84418      5.13517      8.91857         0.013853      0.010821     -0.003197
      1.13458      4.72147      9.48065         0.012385      0.003933     -0.001987
      5.03552     -0.42772      5.62721         0.000657      0.003269      0.007442
     -5.92984      7.21933      9.96664         0.000331     -0.003768      0.002872
     -1.28283      7.22258      0.64244        -0.007697      0.003599     -0.000793
      1.44408      1.11893      8.78713        -0.004929      0.001189     -0.006081
      3.64993     -0.80655     10.32169        -0.006933     -0.005850     -0.002439
     -5.14314      7.35569      6.37936        -0.001727     -0.006835     -0.004178
     -1.87336      1.61436      4.20073         0.006538      0.013594     -0.004494
      2.09008      1.56009      5.47218         0.005828     -0.015739     -0.001309
      1.26170      1.48664      1.98371        -0.006880      0.000899     -0.001898
      4.92558      3.46252      6.28945        -0.008729     -0.008146     -0.026129
      6.27775      0.81659      8.35328        -0.016581     -0.017724     -0.002516
     -1.73479      5.26644      4.99838        -0.007813     -0.014781     -0.000780
     -1.04849      2.84981      7.20137         0.000310      0.012187     -0.006261
     -0.90394      0.53549      8.20150         0.010252     -0.008568      0.005535
      2.62899      3.00158      7.51654         0.003748     -0.014823      0.015862
     -3.26699      3.01174      8.07240         0.013518      0.023084     -0.013367
      5.79544      6.29014      0.06199        -0.000440     -0.006926     -0.002500
     -1.12576      4.90161     11.41648        -0.000902      0.001768      0.003260
      3.47549      1.64633     -0.01670         0.005046      0.004785     -0.007276
      6.11901      0.48720     11.33561         0.000281     -0.021222      0.016844
     -0.46642      6.15887      7.50522        -0.000894      0.003582      0.003394
      0.31546      3.35952      4.06447        -0.003949      0.008240      0.006528
      5.80386      3.69858      3.51822         0.008877      0.005054      0.003116
      2.88239      7.47056      4.07283        -0.001643     -0.005425      0.002550
     -1.64272      7.87294      3.49800         0.007348      0.002312      0.002487
 -----------------------------------------------------------------------------------
    total drift:                                0.008434      0.003985     -0.006677
```

The levels, in eV, are:

```
on the mesh  k = 0.3333 0.0000 0.5000  spin 1  highest filled 3.6823  lowest empty 4.9103
on the mesh  k = 0.0000 0.5000 0.5000  spin 1  highest filled 3.6802  lowest empty 4.9027
```

The gap is 4.9027 − 3.6823 = 1.2204 eV.

The table follows the longest of each kind of bond that the unstrained crystal has, which are the contacts within 1.2 times an atom's nearest distance and under 1 Å longer than the sum of the covalent radii, or else under 1.1 times that sum, counting only a cation's distances to anions. Together, the steps are:

| strain (%) | stress (GPa) | energy (meV/atom) | volume (Å³/atom) | space group | gap on the mesh (eV) | cell's moment (μB) | largest atom's moment (μB) | longest Co–Cl (Å) | longest Eu–Cl (Å) | longest Mn–Cl (Å) | longest Sr–Cl (Å) |
| --- | --- | --- | --- | --- | --- | --- | --- | --- | --- | --- | --- |
| 0.00 | 0.000 | 0.00 | 25.197 | P1 | 1.110 | 28.00 | 6.90 | 2.685 | 3.483 | 2.725 | 3.403 |
| 5.35 | 0.966 | 4.24 | 25.287 | P1 | 1.129 | 28.00 | 6.91 | 2.643 | 3.768 | 2.759 | 3.730 |
| 10.80 | 1.550 | 15.26 | 25.546 | P1 | 1.163 | 28.00 | 6.91 | 2.649 | 4.186 | 2.841 | 4.177 |
| 16.36 | 1.987 | 30.32 | 25.785 | P1 | 1.212 | 28.00 | 6.91 | 2.672 | 4.535 | 2.827 | 4.477 |
| 22.33 | 0.979 | 35.30 | 26.522 | P1 | 1.220 | 28.00 | 6.89 | 4.346 | 4.865 | 3.694 | 4.877 |

In the relaxed steps the other five stresses stay within 0.028 GPa of the unstrained cell's. The first step's rise in stress over its strain is 18.0 GPa, where the elastic tensor, calculated separately, gives 19.5 for a very small one. The work of a step is the mean of stress times volume at its two ends, times its logarithmic strain, summed over the components. Up to step 3 that comes to 29.8 meV per atom, against a rise in energy of 30.3.

The highest stress is 1.99 GPa, at step 3, so the peak lies at a strain between 10.8 and 22.3%. If the curve bends downwards, no step rises by more than the one before it, so the peak is at most 2 × 1.987 − 1.550 = 2.42 GPa. The strength is then 1.99 to 2.42 GPa. At step 4 the bond that has stretched most in proportion, which need not be the longest, is Co–Cl, from 2.54 Å at rest to 4.35. By the last relaxed step a new bond has formed, Sr–Cl, from 3.66 Å at rest to 2.90, so the structure is rearranging and not only stretching. A contact that was no bond at rest counts as a new one once it comes from beyond 1.25 to within 1.15 times its atom's nearest distance at rest, or from beyond 1.5 to within 1.2, if it is then under 1 Å longer than the sum of the covalent radii.

### All the loads

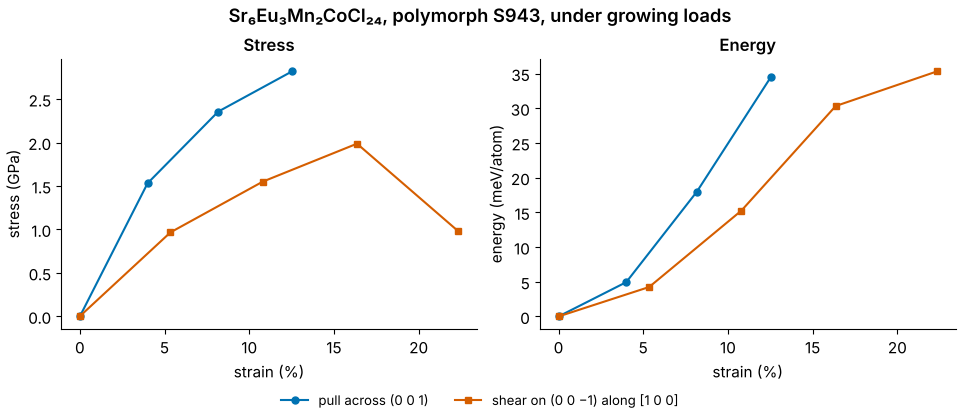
The stress (left) and the energy (right) of polymorph S943 along each load, with the other strains and the atoms relaxed at every step. A curve's peak, which lies near its highest point, is its ideal strength. A curve that ends without a peak gives only a lower bound on its strength.

In the shear on (0 0 −1) along [1 0 0], step 4 stopped short of the limits, with a force of 33 meV/Å. These strengths are for a perfect crystal at 0 K, with its symmetry kept, and along these loads alone. The weakest direction may be another, and vibrations and flaws would lower them all. Their ranges come from the steps' size alone, and leave out the k-mesh and the functional's error.

## Vibrations at the zone centre, in DFT: polymorph S943 of Sr6Eu3Mn2CoCl24

### The relaxed cell

A calculation with spin can converge on a state that isn't the lowest. With a U, here 4.06 eV on Co, 2.63 eV on Eu and 2.85 eV on Mn, several fillings of a partly filled shell can each be self-consistent too. So a single point in r²SCAN+rVV10+U came before the relaxation, on a coarse k-mesh and with scf.lower_state_search set to standard. At that setting our DFT code can try other magnetic orders of the same cell and keep a lower one. It doesn't always try any, and no setting proves that a state is the lowest.

That run ended at an energy of -86667.4009 eV, with a net moment of 28.00 μB in its cell. The magnetic atoms kept the relative signs that they started with. The relaxed cell has a net moment of 28.00 μB, with opposed moments (2 Mn and 3 Eu up, 1 Co down). The table has each atom that was given a starting moment or ended either run with at least 0.3 μB. These moments needn't add up to the cell's.

| Atom | Start (μB) | After the single point (μB) | Relaxed (μB) |
|---|---:|---:|---:|
| Mn1 | 4.45 | 4.46 | 4.45 |
| Mn2 | 4.45 | 4.42 | 4.42 |
| Co1 | -2.68 | -2.68 | -2.68 |
| Eu1 | 6.90 | 6.88 | 6.87 |
| Eu2 | 6.90 | 6.90 | 6.90 |
| Eu3 | 6.90 | 6.90 | 6.90 |

Frequencies are curvatures of the energy at its minimum, and a low one moves a lot with a small error in the structure. So the cell and the atoms were relaxed again with the settings that give the forces: r²SCAN+rVV10 with a Hubbard U of 4.06 eV on Co, 2.63 eV on Eu and 2.85 eV on Mn in our DFT code, with projector-augmented waves up to 500 eV and a mesh of 4×4×3 k-points through Γ. All the runs here are without spin–orbit coupling. Our DFT code's steps follow, between which the energy can also shift slightly as the basis follows the cell. The aim was forces under 0.004 eV/Å and stresses under 0.01 GPa.

| Step | Energy above the lowest (meV/atom) | Largest force component (eV/Å) | Pressure (GPa) |
| --- | --- | --- | --- |
| 1 | 0.413 | 0.0182 | -0.376 |
| 2 | 0.137 | 0.0478 | 0.123 |
| 3 | 0.024 | 0.0285 | 0.027 |
| 4 | 0.002 | 0.0046 | -0.002 |
| 5 | 0.000 | 0.0035 | 0.000 |

The volume went from 25.464 to 25.159 Å³ per atom. The total energy at rest is -2407.4283 eV per atom, which compares only with runs of the same build and settings and the same U. The space group is P1 and the point group 1. The gap on this mesh is 1.23 eV. The primitive cell that it returned, averaged over that symmetry, has these vectors, as rows in Å. They fix the Cartesian axes x, y and z of every tensor below:

```
 9.2579   0.0035  -0.0003
-4.5745   8.7801   0.0081
-0.0517  -1.2406  11.1393
```

| Atom | Fractional coordinates in the primitive cell | Moment (μB) |
| --- | --- | --- |
| Cl1 | 0.70379 0.17636 0.18879 | -0.01 |
| Cl2 | 0.61154 0.50262 0.15319 | 0.00 |
| Cl3 | 0.12529 0.49680 0.15208 | 0.00 |
| Cl4 | 0.81186 0.39561 0.92735 | 0.00 |
| Cl5 | 0.50714 0.78494 0.25998 | -0.01 |
| Cl6 | 0.68592 0.69658 0.48107 | 0.00 |
| Cl7 | 0.82102 0.89881 0.08235 | -0.01 |
| Cl8 | 0.00936 0.77544 0.26545 | -0.02 |
| Cl9 | 0.30464 0.36958 0.91828 | 0.02 |
| Cl10 | 0.22530 0.65920 0.80173 | -0.03 |
| Cl11 | 0.67628 0.65534 0.80902 | 0.02 |
| Cl12 | 0.63968 0.04412 0.50246 | -0.01 |
| Cl13 | 0.09788 0.98985 0.85978 | 0.03 |
| Cl14 | 0.31168 0.89343 0.07274 | -0.01 |
| Cl15 | 0.47787 0.19662 0.72542 | 0.04 |
| Cl16 | 0.62029 0.99239 0.88297 | 0.00 |
| Cl17 | 0.12978 0.02292 0.51396 | 0.01 |
| Cl18 | 0.01972 0.31246 0.42378 | -0.04 |
| Cl19 | 0.53446 0.31170 0.42546 | 0.01 |
| Cl20 | 0.21398 0.17129 0.19759 | -0.01 |
| Cl21 | 0.89581 0.54472 0.60025 | -0.01 |
| Cl22 | 0.96812 0.23335 0.71869 | -0.01 |
| Cl23 | 0.25126 0.69158 0.48626 | -0.02 |
| Cl24 | 0.34481 0.44297 0.61282 | 0.01 |
| Mn1 | 0.19878 0.17416 0.70974 | 4.45 |
| Mn2 | 0.61461 0.44168 0.64343 | 4.42 |
| Co1 | 0.09567 0.46926 0.62900 | -2.68 |
| Sr1 | 0.97380 0.71546 0.99207 | 0.00 |
| Sr2 | 0.46985 0.69821 0.00715 | 0.00 |
| Sr3 | 0.47735 0.20188 -0.00062 | 0.00 |
| Sr4 | 0.96088 0.20217 0.99407 | 0.00 |
| Sr5 | 0.53001 0.81190 0.65725 | 0.00 |
| Sr6 | 0.35947 0.47750 0.33502 | 0.00 |
| Eu1 | 0.85591 0.47389 0.32791 | 6.87 |
| Eu2 | 0.85437 0.97468 0.34487 | 6.90 |
| Eu3 | 0.35709 0.98038 0.33897 | 6.90 |

The spins are collinear and not all parallel, with 28.0 μB in the cell: opposed moments (2 Mn and 3 Eu up, 1 Co down); started from the lowest order of the magnetic calculations.

The U is the same as in the magnetic calculations, where it is calculated by linear response for Co and Mn and matched to HSE06 for Eu. A U belongs to its program's projectors, so this one is our DFT code's alone.

The tensors are averaged over the crystal's symmetry without its spins, which this order may break slightly.

### Displaced cells and force constants

Each atom that symmetry doesn't relate to an earlier one was moved by 0.015 Å, in as many directions as its site's symmetry needs, and in both senses unless symmetry turns one into the other. That takes 216 cells, where there would be 216 without symmetry. Our DFT code returned these energies in eV (at zero smearing) and forces along x, y and z in eV/Å, with the shifts in Å:

```
at rest; energy -86667.417172
Cl1 0.00034 -0.00020 -0.00068
Cl2 0.00058 -0.00031 -0.00041
Cl3 -0.00068 -0.00021 -0.00079
Cl4 0.00041 0.00036 -0.00020
Cl5 0.00052 -0.00005 -0.00058
Cl6 -0.00054 -0.00148 0.00168
Cl7 0.00034 0.00032 -0.00092
Cl8 -0.00039 0.00031 -0.00044
Cl9 0.00006 -0.00117 -0.00052
Cl10 -0.00004 -0.00075 -0.00119
Cl11 -0.00054 0.00057 0.00099
Cl12 0.00012 -0.00085 0.00079
Cl13 -0.00027 0.00001 -0.00066
Cl14 -0.00042 0.00003 -0.00063
Cl15 -0.00191 -0.00228 0.00225
Cl16 0.00011 0.00022 0.00016
Cl17 -0.00087 0.00069 0.00258
Cl18 0.00005 0.00117 0.00255
Cl19 -0.00098 -0.00054 -0.00072
Cl20 -0.00001 -0.00051 -0.00048
Cl21 0.00346 -0.00079 0.00013
Cl22 0.00061 -0.00020 -0.00135
Cl23 0.00094 0.00018 0.00048
Cl24 -0.00232 -0.00108 0.00081
Mn1 0.00233 -0.00050 -0.00138
Mn2 0.00101 0.00117 -0.00219
Co1 -0.00136 0.00287 -0.00116
Sr1 -0.00226 -0.00105 0.00112
Sr2 0.00156 0.00007 0.00149
Sr3 0.00031 0.00106 0.00028
Sr4 -0.00098 0.00090 0.00168
Sr5 0.00008 0.00030 -0.00194
Sr6 0.00174 0.00017 -0.00019
Eu1 -0.00118 0.00017 -0.00007
Eu2 -0.00028 0.00114 -0.00084
Eu3 0.00045 0.00028 0.00031

Cl1 moved by 0.01500 0.00001 0.00000; energy -86667.416973
Cl1 -0.02685 0.00104 -0.00247
Cl2 0.00325 -0.00462 0.00020
Cl3 0.00230 0.00405 -0.00144
Cl4 -0.00145 0.00035 -0.00029
Cl5 -0.00013 0.00005 -0.00058
Cl6 -0.00071 -0.00224 0.00182
Cl7 0.00499 -0.00658 -0.00442
Cl8 0.00039 0.00050 -0.00040
Cl9 0.00204 -0.00133 -0.00045
Cl10 -0.00001 -0.00059 -0.00091
Cl11 -0.00052 0.00040 0.00075
Cl12 -0.00105 -0.00086 0.00085
Cl13 0.00079 -0.00008 -0.00074
Cl14 0.00348 0.00603 0.00250
Cl15 -0.00177 -0.00237 0.00278
Cl16 -0.00127 0.00009 0.00002
Cl17 0.00017 0.00069 0.00252
Cl18 0.00288 0.00422 0.00820
Cl19 0.00176 -0.00344 -0.00680
Cl20 0.00309 -0.00059 -0.00057
Cl21 0.00287 -0.00083 0.00020
Cl22 0.00082 -0.00011 -0.00158
Cl23 0.00087 0.00089 0.00039
Cl24 -0.00101 -0.00118 0.00085
Mn1 0.00150 -0.00051 -0.00139
Mn2 0.00120 0.00232 -0.00071
Co1 -0.00133 0.00157 -0.00273
Sr1 -0.00366 -0.00105 0.00116
Sr2 0.00222 0.00014 0.00150
Sr3 0.00539 0.00103 0.00186
Sr4 0.00106 0.00076 0.00264
Sr5 0.00015 0.00031 -0.00196
Sr6 -0.00097 0.00033 -0.00011
Eu1 0.00298 0.00016 -0.00006
Eu2 -0.00216 0.00514 -0.00416
Eu3 -0.00134 -0.00365 0.00351

Cl1 moved by -0.01500 -0.00001 0.00000; energy -86667.416962
Cl1 0.02765 -0.00141 0.00173
Cl2 -0.00211 0.00406 -0.00102
Cl3 -0.00364 -0.00440 -0.00014
Cl4 0.00227 0.00032 -0.00005
Cl5 0.00116 -0.00011 -0.00058
Cl6 -0.00037 -0.00073 0.00155
Cl7 -0.00424 0.00709 0.00251
Cl8 -0.00118 0.00008 -0.00046
Cl9 -0.00192 -0.00100 -0.00059
Cl10 -0.00007 -0.00091 -0.00148
Cl11 -0.00055 0.00074 0.00123
Cl12 0.00128 -0.00081 0.00070
Cl13 -0.00133 0.00009 -0.00057
Cl14 -0.00438 -0.00608 -0.00381
Cl15 -0.00205 -0.00218 0.00171
Cl16 0.00149 0.00036 0.00033
Cl17 -0.00192 0.00070 0.00264
Cl18 -0.00276 -0.00184 -0.00300
Cl19 -0.00373 0.00240 0.00546
Cl20 -0.00312 -0.00043 -0.00039
Cl21 0.00405 -0.00073 0.00005
Cl22 0.00040 -0.00028 -0.00113
Cl23 0.00100 -0.00052 0.00058
Cl24 -0.00362 -0.00099 0.00076
Mn1 0.00316 -0.00050 -0.00136
Mn2 0.00080 0.00001 -0.00366
Co1 -0.00137 0.00417 0.00041
Sr1 -0.00087 -0.00103 0.00108
Sr2 0.00091 -0.00001 0.00147
Sr3 -0.00521 0.00117 -0.00172
Sr4 -0.00271 0.00109 0.00042
Sr5 0.00000 0.00029 -0.00192
Sr6 0.00446 0.00000 -0.00028
Eu1 -0.00533 0.00014 -0.00015
Eu2 0.00169 -0.00289 0.00250
Eu3 0.00213 0.00416 -0.00285

Cl1 moved by -0.00693 0.01330 0.00001; energy -86667.416803
Cl1 0.01401 -0.04787 -0.01534
Cl2 -0.00455 0.00508 -0.00158
Cl3 0.00159 0.00081 -0.00128
Cl4 0.00121 0.00290 -0.00375
Cl5 0.00079 0.00748 -0.00146
Cl6 -0.00096 -0.00043 0.00167
Cl7 -0.00648 0.00772 0.00337
Cl8 -0.00066 0.00270 -0.00116
Cl9 -0.00083 -0.00120 -0.00083
Cl10 0.00019 -0.00043 -0.00104
Cl11 -0.00085 0.00108 0.00135
Cl12 0.00064 -0.00001 -0.00128
Cl13 -0.00074 -0.00036 -0.00041
Cl14 0.00212 0.00126 0.00061
Cl15 -0.00206 -0.00257 0.00194
Cl16 0.00063 0.00083 0.00293
Cl17 -0.00131 0.00042 0.00209
Cl18 -0.00002 -0.00086 0.00102
Cl19 -0.00358 0.00009 0.00343
Cl20 -0.00133 -0.00104 -0.00034
Cl21 0.00375 -0.00102 0.00120
Cl22 0.00063 -0.00054 -0.00126
Cl23 0.00144 0.00051 0.00053
Cl24 -0.00295 -0.00094 0.00089
Mn1 0.00269 -0.00005 -0.00114
Mn2 0.00156 0.00061 -0.00308
Co1 -0.00197 0.00327 -0.00072
Sr1 -0.00169 -0.00350 0.00088
Sr2 0.00138 -0.00278 0.00066
Sr3 -0.00343 0.00500 -0.00202
Sr4 -0.00133 0.00466 0.00055
Sr5 0.00004 -0.00055 -0.00206
Sr6 0.00304 -0.00074 -0.00079
Eu1 -0.00272 0.02080 0.01229
Eu2 0.00410 -0.00167 0.00299
Eu3 -0.00238 0.00138 0.00109

Cl1 moved by 0.00693 -0.01330 -0.00001; energy -86667.416817
Cl1 -0.01337 0.04675 0.01344
Cl2 0.00558 -0.00557 0.00074
Cl3 -0.00294 -0.00123 -0.00031
Cl4 -0.00038 -0.00220 0.00332
Cl5 0.00021 -0.00778 0.00036
Cl6 -0.00013 -0.00254 0.00170
Cl7 0.00738 -0.00727 -0.00535
Cl8 -0.00012 -0.00209 0.00028
Cl9 0.00096 -0.00115 -0.00021
Cl10 -0.00028 -0.00106 -0.00134
Cl11 -0.00023 0.00006 0.00063
Cl12 -0.00042 -0.00168 0.00287
Cl13 0.00019 0.00038 -0.00090
Cl14 -0.00296 -0.00117 -0.00186
Cl15 -0.00177 -0.00198 0.00257
Cl16 -0.00041 -0.00036 -0.00261
Cl17 -0.00042 0.00097 0.00308
Cl18 0.00010 0.00319 0.00405
Cl19 0.00161 -0.00117 -0.00482
Cl20 0.00133 0.00001 -0.00063
Cl21 0.00317 -0.00055 -0.00092
Cl22 0.00060 0.00015 -0.00144
Cl23 0.00044 -0.00014 0.00043
Cl24 -0.00169 -0.00123 0.00072
Mn1 0.00197 -0.00096 -0.00162
Mn2 0.00046 0.00174 -0.00130
Co1 -0.00076 0.00249 -0.00160
Sr1 -0.00287 0.00140 0.00136
Sr2 0.00177 0.00291 0.00234
Sr3 0.00384 -0.00285 0.00239
Sr4 -0.00059 -0.00287 0.00278
Sr5 0.00012 0.00115 -0.00185
Sr6 0.00046 0.00110 0.00040
Eu1 0.00050 -0.01943 -0.01166
Eu2 -0.00461 0.00390 -0.00464
Eu3 0.00326 -0.00086 -0.00043

Cl1 moved by -0.00007 -0.00166 0.01491; energy -86667.416844
Cl1 -0.00167 -0.01178 -0.04467
Cl2 0.00157 -0.00166 -0.00217
Cl3 -0.00167 -0.00151 -0.00254
Cl4 0.00043 -0.00528 0.00483
Cl5 0.00053 -0.00313 -0.00157
Cl6 -0.00089 -0.00153 0.00219
Cl7 -0.00155 0.00250 -0.00164
Cl8 -0.00043 0.00149 -0.00235
Cl9 0.00029 -0.00222 0.00006
Cl10 -0.00013 -0.00049 -0.00015
Cl11 -0.00038 0.00077 0.00200
Cl12 0.00011 -0.00362 0.00541
Cl13 -0.00036 0.00021 0.00008
Cl14 0.00141 0.00226 -0.00117
Cl15 -0.00177 -0.00283 0.00379
Cl16 -0.00008 0.00406 0.00720
Cl17 -0.00090 0.00091 0.00368
Cl18 0.00397 0.00387 0.00731
Cl19 -0.00538 0.00223 0.00496
Cl20 0.00001 -0.00022 -0.00206
Cl21 0.00345 -0.00079 0.00122
Cl22 0.00047 -0.00082 0.00005
Cl23 0.00122 0.00019 0.00101
Cl24 -0.00241 -0.00114 0.00185
Mn1 0.00227 -0.00029 -0.00355
Mn2 0.00074 0.00106 -0.00546
Co1 -0.00109 0.00263 -0.00398
Sr1 -0.00227 0.00023 0.00217
Sr2 0.00155 -0.00077 0.00252
Sr3 0.00206 0.00011 0.00630
Sr4 -0.00002 0.00033 0.00499
Sr5 0.00005 0.00042 -0.00532
Sr6 0.00179 -0.00032 0.00159
Eu1 -0.00106 0.00908 0.01140
Eu2 -0.00328 0.00358 0.00019
Eu3 0.00340 0.00251 0.00179

Cl1 moved by 0.00007 0.00166 -0.01491; energy -86667.416861
Cl1 0.00251 0.01089 0.04367
Cl2 -0.00039 0.00102 0.00138
Cl3 0.00029 0.00107 0.00098
Cl4 0.00039 0.00613 -0.00534
Cl5 0.00050 0.00304 0.00041
Cl6 -0.00019 -0.00144 0.00116
Cl7 0.00221 -0.00184 -0.00017
Cl8 -0.00035 -0.00087 0.00147
Cl9 -0.00017 -0.00010 -0.00110
Cl10 0.00005 -0.00101 -0.00224
Cl11 -0.00070 0.00038 -0.00001
Cl12 0.00012 0.00187 -0.00371
Cl13 -0.00019 -0.00020 -0.00139
Cl14 -0.00224 -0.00219 -0.00005
Cl15 -0.00205 -0.00172 0.00071
Cl16 0.00031 -0.00371 -0.00707
Cl17 -0.00085 0.00047 0.00147
Cl18 -0.00378 -0.00148 -0.00215
Cl19 0.00332 -0.00326 -0.00631
Cl20 -0.00002 -0.00081 0.00110
Cl21 0.00347 -0.00078 -0.00097
Cl22 0.00075 0.00044 -0.00276
Cl23 0.00065 0.00017 -0.00006
Cl24 -0.00222 -0.00103 -0.00024
Mn1 0.00239 -0.00071 0.00079
Mn2 0.00127 0.00127 0.00110
Co1 -0.00162 0.00311 0.00167
Sr1 -0.00226 -0.00235 0.00005
Sr2 0.00157 0.00090 0.00043
Sr3 -0.00185 0.00210 -0.00611
Sr4 -0.00167 0.00152 -0.00193
Sr5 0.00010 0.00019 0.00144
Sr6 0.00169 0.00066 -0.00195
Eu1 -0.00129 -0.00837 -0.01141
Eu2 0.00276 -0.00134 -0.00179
Eu3 -0.00255 -0.00200 -0.00110

Cl2 moved by 0.01500 0.00001 0.00000; energy -86667.416904
Cl1 0.00303 -0.00454 -0.00017
Cl2 -0.03628 0.00106 0.00382
Cl3 0.00244 0.00000 -0.00087
Cl4 0.00598 -0.00209 -0.00720
Cl5 0.00542 -0.00741 -0.00408
Cl6 -0.00147 -0.00163 0.00146
Cl7 -0.00040 0.00059 -0.00095
Cl8 0.00437 0.00671 0.00282
Cl9 0.00354 0.00218 0.00574
Cl10 0.00068 -0.00063 -0.00091
Cl11 -0.00131 0.00067 0.00117
Cl12 0.00010 -0.00115 0.00057
Cl13 -0.00034 0.00078 -0.00078
Cl14 0.00039 -0.00018 -0.00060
Cl15 -0.00246 -0.00232 0.00231
Cl16 -0.00001 -0.00058 0.00013
Cl17 -0.00085 0.00091 0.00288
Cl18 0.00249 0.00073 0.00270
Cl19 -0.00248 -0.00088 -0.00018
Cl20 0.00229 0.00415 -0.00143
Cl21 0.00341 -0.00080 0.00089
Cl22 0.00161 -0.00030 -0.00124
Cl23 0.00187 -0.00007 0.00014
Cl24 -0.00240 -0.00099 0.00054
Mn1 0.00237 -0.00163 -0.00287
Mn2 0.00197 0.00108 -0.00222
Co1 -0.00225 0.00270 -0.00126
Sr1 -0.00430 -0.00563 0.00390
Sr2 0.00134 0.00352 -0.00109
Sr3 0.00487 0.00092 0.00028
Sr4 -0.00396 0.00102 0.00167
Sr5 0.00012 0.00049 -0.00172
Sr6 0.00859 0.00075 -0.00354
Eu1 0.00187 0.00085 0.00049
Eu2 0.00063 0.00129 -0.00086
Eu3 -0.00087 0.00043 0.00043

Cl2 moved by -0.01500 -0.00001 0.00000; energy -86667.416886
Cl1 -0.00233 0.00408 -0.00120
Cl2 0.03754 -0.00166 -0.00534
Cl3 -0.00381 -0.00042 -0.00072
Cl4 -0.00510 0.00275 0.00666
Cl5 -0.00445 0.00742 0.00299
Cl6 0.00040 -0.00133 0.00189
Cl7 0.00108 0.00000 -0.00089
Cl8 -0.00509 -0.00598 -0.00362
Cl9 -0.00343 -0.00456 -0.00688
Cl10 -0.00076 -0.00087 -0.00147
Cl11 0.00023 0.00047 0.00084
Cl12 0.00013 -0.00055 0.00103
Cl13 -0.00020 -0.00076 -0.00053
Cl14 -0.00123 0.00025 -0.00066
Cl15 -0.00136 -0.00224 0.00220
Cl16 0.00023 0.00103 0.00019
Cl17 -0.00089 0.00047 0.00228
Cl18 -0.00238 0.00158 0.00240
Cl19 0.00052 -0.00017 -0.00131
Cl20 -0.00230 -0.00522 0.00047
Cl21 0.00350 -0.00077 -0.00061
Cl22 -0.00039 -0.00010 -0.00146
Cl23 0.00001 0.00044 0.00083
Cl24 -0.00222 -0.00119 0.00108
Mn1 0.00228 0.00063 0.00010
Mn2 0.00005 0.00126 -0.00215
Co1 -0.00048 0.00304 -0.00107
Sr1 -0.00016 0.00353 -0.00166
Sr2 0.00162 -0.00328 0.00399
Sr3 -0.00425 0.00120 0.00030
Sr4 0.00199 0.00080 0.00168
Sr5 0.00003 0.00011 -0.00218
Sr6 -0.00561 -0.00050 0.00367
Eu1 -0.00376 -0.00057 -0.00025
Eu2 -0.00119 0.00101 -0.00080
Eu3 0.00178 0.00011 0.00019

Cl2 moved by -0.00693 0.01330 0.00001; energy -86667.416841
Cl1 -0.00468 0.00504 -0.00175
Cl2 0.01888 -0.03920 -0.01232
Cl3 -0.00229 -0.00086 -0.00061
Cl4 -0.00339 -0.00006 0.00397
Cl5 -0.00778 0.00868 0.00431
Cl6 -0.00043 -0.00146 0.00318
Cl7 0.00098 0.00767 -0.00164
Cl8 0.00209 0.00092 0.00058
Cl9 -0.00008 -0.00347 -0.00207
Cl10 -0.00055 -0.00101 -0.00167
Cl11 -0.00018 0.00039 -0.00017
Cl12 -0.00001 -0.00031 0.00118
Cl13 0.00025 0.00023 -0.00069
Cl14 -0.00094 0.00189 -0.00086
Cl15 -0.00151 -0.00245 0.00267
Cl16 -0.00063 0.00155 0.00036
Cl17 -0.00078 0.00089 0.00276
Cl18 -0.00107 0.00139 0.00224
Cl19 -0.00045 0.00092 -0.00472
Cl20 0.00310 0.00158 -0.00130
Cl21 0.00345 -0.00097 -0.00040
Cl22 0.00019 -0.00008 -0.00134
Cl23 0.00054 -0.00016 0.00077
Cl24 -0.00217 -0.00138 0.00087
Mn1 0.00197 -0.00027 -0.00098
Mn2 0.00047 0.00267 -0.00121
Co1 -0.00096 0.00330 -0.00095
Sr1 -0.00464 0.00004 0.00198
Sr2 0.00416 -0.00140 0.00450
Sr3 -0.00196 0.01256 0.00670
Sr4 0.00044 -0.00007 0.00135
Sr5 0.00046 -0.00007 -0.00224
Sr6 -0.00021 0.00385 -0.00005
Eu1 -0.00274 0.00348 -0.00075
Eu2 -0.00101 -0.00159 -0.00184
Eu3 0.00147 -0.00222 0.00012

Cl2 moved by 0.00693 -0.01330 -0.00001; energy -86667.416856
Cl1 0.00550 -0.00558 0.00042
Cl2 -0.01768 0.03894 0.01194
Cl3 0.00093 0.00044 -0.00096
Cl4 0.00423 0.00080 -0.00441
Cl5 0.00857 -0.00857 -0.00532
Cl6 -0.00064 -0.00151 0.00017
Cl7 -0.00027 -0.00687 -0.00024
Cl8 -0.00289 -0.00035 -0.00147
Cl9 0.00024 0.00114 0.00107
Cl10 0.00046 -0.00050 -0.00073
Cl11 -0.00089 0.00075 0.00215
Cl12 0.00024 -0.00138 0.00041
Cl13 -0.00080 -0.00021 -0.00063
Cl14 0.00009 -0.00184 -0.00039
Cl15 -0.00232 -0.00209 0.00182
Cl16 0.00086 -0.00111 -0.00005
Cl17 -0.00096 0.00049 0.00240
Cl18 0.00117 0.00095 0.00285
Cl19 -0.00151 -0.00199 0.00332
Cl20 -0.00314 -0.00259 0.00034
Cl21 0.00347 -0.00060 0.00066
Cl22 0.00103 -0.00031 -0.00137
Cl23 0.00133 0.00051 0.00019
Cl24 -0.00247 -0.00079 0.00074
Mn1 0.00270 -0.00075 -0.00178
Mn2 0.00155 -0.00034 -0.00315
Co1 -0.00176 0.00245 -0.00136
Sr1 0.00014 -0.00210 0.00023
Sr2 -0.00120 0.00169 -0.00163
Sr3 0.00257 -0.01115 -0.00672
Sr4 -0.00243 0.00184 0.00201
Sr5 -0.00031 0.00068 -0.00163
Sr6 0.00366 -0.00351 -0.00033
Eu1 0.00060 -0.00318 0.00076
Eu2 0.00042 0.00388 0.00015
Eu3 -0.00052 0.00278 0.00049

Cl2 moved by -0.00007 -0.00166 0.01491; energy -86667.416866
Cl1 0.00141 -0.00156 -0.00247
Cl2 0.00524 -0.00642 -0.04144
Cl3 -0.00059 0.00000 -0.00277
Cl4 -0.00672 0.00267 0.00477
Cl5 -0.00167 0.00240 -0.00143
Cl6 -0.00141 0.00021 0.00584
Cl7 0.00026 -0.00321 -0.00210
Cl8 0.00160 0.00246 -0.00114
Cl9 0.00551 0.00215 0.00516
Cl10 0.00001 -0.00072 0.00007
Cl11 -0.00030 0.00024 0.00390
Cl12 0.00024 -0.00113 0.00131
Cl13 -0.00017 0.00019 -0.00026
Cl14 -0.00024 0.00036 -0.00212
Cl15 -0.00203 -0.00274 0.00383
Cl16 -0.00018 0.00045 0.00081
Cl17 -0.00098 0.00080 0.00349
Cl18 0.00029 -0.00020 0.00351
Cl19 -0.00075 -0.00452 0.00619
Cl20 -0.00126 -0.00225 -0.00218
Cl21 0.00366 -0.00081 0.00138
Cl22 0.00072 -0.00039 0.00002
Cl23 0.00077 0.00062 0.00139
Cl24 -0.00255 -0.00156 0.00207
Mn1 0.00256 -0.00103 -0.00434
Mn2 0.00113 0.00073 -0.00652
Co1 -0.00142 0.00325 -0.00344
Sr1 0.00124 0.00223 0.00163
Sr2 -0.00123 0.00249 0.00344
Sr3 0.00039 0.00513 0.00844
Sr4 -0.00095 0.00007 0.00350
Sr5 0.00031 0.00024 -0.00477
Sr6 -0.00242 -0.00161 0.00807
Eu1 -0.00063 -0.00013 0.00475
Eu2 -0.00036 0.00042 0.00024
Eu3 0.00052 0.00122 0.00116

Cl2 moved by 0.00007 0.00166 -0.01491; energy -86667.416879
Cl1 -0.00074 0.00119 0.00109
Cl2 -0.00390 0.00635 0.04031
Cl3 -0.00076 -0.00041 0.00118
Cl4 0.00768 -0.00202 -0.00523
Cl5 0.00273 -0.00253 0.00025
Cl6 0.00032 -0.00312 -0.00239
Cl7 0.00042 0.00385 0.00028
Cl8 -0.00240 -0.00187 0.00024
Cl9 -0.00550 -0.00455 -0.00628
Cl10 -0.00009 -0.00078 -0.00245
Cl11 -0.00078 0.00092 -0.00195
Cl12 -0.00001 -0.00056 0.00027
Cl13 -0.00038 -0.00018 -0.00105
Cl14 -0.00061 -0.00031 0.00088
Cl15 -0.00179 -0.00182 0.00069
Cl16 0.00040 -0.00001 -0.00049
Cl17 -0.00077 0.00059 0.00166
Cl18 -0.00019 0.00251 0.00160
Cl19 -0.00120 0.00332 -0.00746
Cl20 0.00127 0.00126 0.00120
Cl21 0.00326 -0.00076 -0.00112
Cl22 0.00050 0.00000 -0.00273
Cl23 0.00110 -0.00024 -0.00043
Cl24 -0.00208 -0.00061 -0.00046
Mn1 0.00210 0.00003 0.00158
Mn2 0.00088 0.00161 0.00214
Co1 -0.00130 0.00250 0.00112
Sr1 -0.00575 -0.00432 0.00055
Sr2 0.00427 -0.00228 -0.00056
Sr3 0.00024 -0.00332 -0.00806
Sr4 -0.00102 0.00174 -0.00017
Sr5 -0.00014 0.00036 0.00088
Sr6 0.00542 0.00187 -0.00806
Eu1 -0.00139 0.00042 -0.00463
Eu2 -0.00020 0.00187 -0.00188
Eu3 0.00039 -0.00065 -0.00052

Cl3 moved by 0.01500 0.00001 0.00000; energy -86667.416904
Cl1 0.00331 0.00387 -0.00120
Cl2 0.00371 -0.00050 -0.00033
Cl3 -0.03513 -0.00126 -0.00536
Cl4 0.00606 0.00251 0.00624
Cl5 0.00508 0.00732 0.00291
Cl6 0.00047 -0.00116 0.00196
Cl7 0.00106 0.00053 -0.00094
Cl8 0.00406 -0.00612 -0.00373
Cl9 0.00376 -0.00448 -0.00696
Cl10 -0.00068 -0.00082 -0.00138
Cl11 0.00028 0.00042 0.00080
Cl12 0.00018 -0.00055 0.00104
Cl13 -0.00047 -0.00070 -0.00051
Cl14 -0.00115 -0.00020 -0.00065
Cl15 -0.00094 -0.00221 0.00215
Cl16 0.00004 0.00097 0.00020
Cl17 -0.00083 0.00046 0.00227
Cl18 -0.00157 0.00149 0.00194
Cl19 0.00132 -0.00011 -0.00084
Cl20 0.00267 -0.00481 0.00045
Cl21 0.00333 -0.00077 -0.00057
Cl22 0.00006 -0.00016 -0.00142
Cl23 0.00012 0.00028 0.00079
Cl24 -0.00237 -0.00118 0.00107
Mn1 0.00254 0.00065 0.00006
Mn2 -0.00005 0.00123 -0.00228
Co1 -0.00056 0.00307 -0.00108
Sr1 -0.00438 0.00352 -0.00160
Sr2 0.00048 -0.00387 0.00445
Sr3 -0.00281 0.00097 0.00033
Sr4 0.00351 0.00127 0.00185
Sr5 0.00007 0.00012 -0.00222
Sr6 0.00827 -0.00028 0.00299
Eu1 0.00104 -0.00057 0.00016
Eu2 -0.00176 0.00090 -0.00086
Eu3 0.00124 0.00021 0.00025

Cl3 moved by -0.01500 -0.00001 0.00000; energy -86667.416924
Cl1 -0.00263 -0.00433 -0.00017
Cl2 -0.00254 -0.00012 -0.00049
Cl3 0.03369 0.00086 0.00308
Cl4 -0.00530 -0.00184 -0.00678
Cl5 -0.00400 -0.00731 -0.00401
Cl6 -0.00155 -0.00179 0.00141
Cl7 -0.00038 0.00012 -0.00091
Cl8 -0.00489 0.00685 0.00293
Cl9 -0.00362 0.00210 0.00581
Cl10 0.00059 -0.00068 -0.00099
Cl11 -0.00136 0.00072 0.00119
Cl12 0.00006 -0.00114 0.00056
Cl13 -0.00008 0.00072 -0.00080
Cl14 0.00030 0.00021 -0.00060
Cl15 -0.00289 -0.00235 0.00236
Cl16 0.00019 -0.00052 0.00012
Cl17 -0.00092 0.00092 0.00289
Cl18 0.00167 0.00087 0.00310
Cl19 -0.00328 -0.00098 -0.00059
Cl20 -0.00269 0.00374 -0.00141
Cl21 0.00359 -0.00080 0.00085
Cl22 0.00116 -0.00023 -0.00128
Cl23 0.00174 0.00008 0.00017
Cl24 -0.00227 -0.00099 0.00055
Mn1 0.00213 -0.00165 -0.00283
Mn2 0.00207 0.00111 -0.00211
Co1 -0.00216 0.00268 -0.00124
Sr1 -0.00021 -0.00562 0.00384
Sr2 0.00279 0.00408 -0.00152
Sr3 0.00343 0.00118 0.00024
Sr4 -0.00548 0.00053 0.00151
Sr5 0.00010 0.00049 -0.00168
Sr6 -0.00430 0.00055 -0.00289
Eu1 -0.00384 0.00086 0.00007
Eu2 0.00120 0.00136 -0.00081
Eu3 -0.00034 0.00037 0.00038

Cl3 moved by -0.00693 0.01330 0.00001; energy -86667.416875
Cl1 0.00272 0.00088 -0.00125
Cl2 -0.00069 -0.00078 -0.00032
Cl3 0.01428 -0.03735 -0.01026
Cl4 -0.00112 -0.00220 -0.00243
Cl5 0.00418 0.00194 0.00105
Cl6 -0.00104 -0.00203 0.00174
Cl7 0.00011 0.00189 -0.00116
Cl8 -0.00749 0.00737 0.00394
Cl9 -0.00302 -0.00049 0.00360
Cl10 0.00031 -0.00083 -0.00198
Cl11 -0.00077 0.00043 0.00076
Cl12 0.00015 -0.00062 0.00100
Cl13 -0.00093 0.00105 -0.00066
Cl14 -0.00022 0.00698 -0.00138
Cl15 -0.00241 -0.00225 0.00238
Cl16 0.00116 0.00098 0.00040
Cl17 -0.00097 0.00112 0.00312
Cl18 0.00098 0.00221 -0.00134
Cl19 -0.00205 -0.00074 -0.00087
Cl20 -0.00521 0.00494 -0.00203
Cl21 0.00356 -0.00097 0.00032
Cl22 0.00070 -0.00045 -0.00102
Cl23 0.00159 -0.00006 0.00149
Cl24 -0.00239 -0.00128 0.00065
Mn1 0.00259 -0.00125 -0.00241
Mn2 0.00147 0.00143 -0.00205
Co1 -0.00160 0.00440 -0.00036
Sr1 0.00210 -0.00437 0.00468
Sr2 -0.00101 0.00142 0.00239
Sr3 0.00167 0.00032 -0.00016
Sr4 -0.00270 0.01311 0.00933
Sr5 -0.00025 0.00011 -0.00212
Sr6 -0.00232 0.00425 -0.00286
Eu1 -0.00192 0.00427 -0.00064
Eu2 0.00013 -0.00104 -0.00108
Eu3 0.00038 -0.00238 -0.00048

Cl3 moved by 0.00693 -0.01330 -0.00001; energy -86667.416869
Cl1 -0.00203 -0.00128 -0.00012
Cl2 0.00183 0.00016 -0.00049
Cl3 -0.01566 0.03733 0.00895
Cl4 0.00197 0.00290 0.00206
Cl5 -0.00313 -0.00208 -0.00221
Cl6 -0.00005 -0.00094 0.00162
Cl7 0.00056 -0.00125 -0.00067
Cl8 0.00650 -0.00658 -0.00467
Cl9 0.00317 -0.00184 -0.00469
Cl10 -0.00039 -0.00067 -0.00041
Cl11 -0.00031 0.00071 0.00122
Cl12 0.00009 -0.00108 0.00058
Cl13 0.00039 -0.00103 -0.00066
Cl14 -0.00060 -0.00676 0.00009
Cl15 -0.00141 -0.00230 0.00212
Cl16 -0.00095 -0.00055 -0.00008
Cl17 -0.00078 0.00027 0.00205
Cl18 -0.00089 0.00014 0.00647
Cl19 0.00010 -0.00032 -0.00057
Cl20 0.00533 -0.00610 0.00111
Cl21 0.00335 -0.00060 -0.00006
Cl22 0.00052 0.00007 -0.00169
Cl23 0.00028 0.00042 -0.00053
Cl24 -0.00224 -0.00089 0.00095
Mn1 0.00207 0.00023 -0.00034
Mn2 0.00054 0.00091 -0.00232
Co1 -0.00112 0.00134 -0.00194
Sr1 -0.00664 0.00228 -0.00243
Sr2 0.00416 -0.00124 0.00056
Sr3 -0.00107 0.00179 0.00073
Sr4 0.00062 -0.01192 -0.00654
Sr5 0.00041 0.00050 -0.00176
Sr6 0.00601 -0.00392 0.00267
Eu1 -0.00047 -0.00392 0.00051
Eu2 -0.00066 0.00331 -0.00060
Eu3 0.00050 0.00295 0.00107

Cl3 moved by -0.00007 -0.00166 0.01491; energy -86667.416867
Cl1 -0.00077 -0.00146 -0.00245
Cl2 0.00046 -0.00008 -0.00238
Cl3 -0.00467 -0.00808 -0.04118
Cl4 0.00728 0.00235 0.00429
Cl5 0.00267 0.00242 -0.00140
Cl6 -0.00045 -0.00096 0.00253
Cl7 0.00025 0.00068 -0.00246
Cl8 -0.00255 0.00271 -0.00107
Cl9 -0.00556 0.00201 0.00515
Cl10 -0.00032 -0.00096 0.00145
Cl11 -0.00053 0.00054 0.00217
Cl12 -0.00004 -0.00113 0.00134
Cl13 -0.00054 0.00027 -0.00016
Cl14 -0.00039 -0.00337 -0.00163
Cl15 -0.00205 -0.00226 0.00356
Cl16 0.00057 0.00063 0.00085
Cl17 -0.00073 0.00077 0.00351
Cl18 -0.00026 -0.00320 0.01027
Cl19 -0.00120 -0.00191 0.00026
Cl20 0.00125 -0.00199 -0.00212
Cl21 0.00314 -0.00084 0.00138
Cl22 0.00071 -0.00086 0.00039
Cl23 0.00167 0.00133 0.00406
Cl24 -0.00203 -0.00159 0.00209
Mn1 0.00201 -0.00095 -0.00439
Mn2 0.00111 0.00160 -0.00476
Co1 -0.00141 0.00242 -0.00528
Sr1 -0.00568 0.00222 0.00168
Sr2 0.00472 0.00284 0.00306
Sr3 0.00033 0.00018 0.00233
Sr4 -0.00099 0.00601 0.01041
Sr5 -0.00010 0.00018 -0.00468
Sr6 0.00517 -0.00131 0.00741
Eu1 -0.00132 -0.00004 0.00447
Eu2 -0.00030 0.00209 -0.00002
Eu3 0.00050 -0.00024 0.00127

Cl3 moved by 0.00007 0.00166 -0.01491; energy -86667.416892
Cl1 0.00148 0.00107 0.00106
Cl2 0.00068 -0.00055 0.00157
Cl3 0.00317 0.00828 0.03927
Cl4 -0.00659 -0.00169 -0.00474
Cl5 -0.00166 -0.00255 0.00022
Cl6 -0.00063 -0.00199 0.00083
Cl7 0.00043 -0.00004 0.00063
Cl8 0.00178 -0.00212 0.00017
Cl9 0.00581 -0.00441 -0.00628
Cl10 0.00024 -0.00053 -0.00386
Cl11 -0.00054 0.00060 -0.00018
Cl12 0.00027 -0.00057 0.00024
Cl13 -0.00001 -0.00025 -0.00114
Cl14 -0.00045 0.00342 0.00039
Cl15 -0.00177 -0.00229 0.00094
Cl16 -0.00035 -0.00018 -0.00052
Cl17 -0.00102 0.00061 0.00164
Cl18 0.00035 0.00539 -0.00498
Cl19 -0.00076 0.00081 -0.00170
Cl20 -0.00130 0.00099 0.00113
Cl21 0.00377 -0.00073 -0.00112
Cl22 0.00052 0.00046 -0.00308
Cl23 0.00022 -0.00093 -0.00303
Cl24 -0.00261 -0.00058 -0.00048
Mn1 0.00265 -0.00005 0.00164
Mn2 0.00090 0.00073 0.00039
Co1 -0.00131 0.00332 0.00295
Sr1 0.00113 -0.00431 0.00050
Sr2 -0.00153 -0.00264 -0.00017
Sr3 0.00029 0.00196 -0.00179
Sr4 -0.00101 -0.00459 -0.00726
Sr5 0.00025 0.00042 0.00079
Sr6 -0.00123 0.00159 -0.00743
Eu1 -0.00135 0.00034 -0.00436
Eu2 -0.00026 0.00020 -0.00163
Eu3 0.00041 0.00080 -0.00063

Cl4 moved by 0.01500 0.00001 0.00000; energy -86667.416808
Cl1 -0.00151 -0.00026 -0.00070
Cl2 0.00609 -0.00170 -0.00772
Cl3 0.00504 0.00102 0.00642
Cl4 -0.04899 0.00129 0.00151
Cl5 0.00101 -0.00004 -0.00058
Cl6 -0.00046 -0.00164 0.00166
Cl7 -0.00015 -0.00128 -0.00054
Cl8 -0.00071 0.00035 -0.00038
Cl9 0.00243 -0.00114 -0.00052
Cl10 0.00230 0.00113 -0.00279
Cl11 0.00283 -0.00281 0.00320
Cl12 -0.00023 -0.00087 0.00085
Cl13 0.00091 -0.00013 -0.00091
Cl14 -0.00076 0.00182 -0.00092
Cl15 0.00320 0.00092 0.00736
Cl16 -0.00114 -0.00010 0.00005
Cl17 -0.00019 0.00067 0.00260
Cl18 0.00005 0.00114 0.00246
Cl19 -0.00099 -0.00050 -0.00058
Cl20 0.00155 -0.00050 -0.00069
Cl21 0.00253 -0.00086 0.00021
Cl22 0.00669 -0.00305 -0.00765
Cl23 0.00105 0.00032 0.00052
Cl24 -0.00124 -0.00106 0.00086
Mn1 -0.00123 -0.00036 -0.00144
Mn2 0.00073 0.00208 -0.00497
Co1 -0.00157 0.00195 0.00061
Sr1 -0.00036 -0.00094 0.00127
Sr2 -0.00057 0.00014 0.00163
Sr3 0.01275 0.00795 -0.00335
Sr4 0.01137 -0.00561 0.00564
Sr5 -0.00088 0.00034 -0.00206
Sr6 -0.00078 0.00018 -0.00025
Eu1 0.00102 0.00018 -0.00021
Eu2 -0.00027 0.00150 -0.00090
Eu3 0.00046 -0.00008 0.00030

Cl4 moved by -0.01500 -0.00001 0.00000; energy -86667.416795
Cl1 0.00220 -0.00012 -0.00070
Cl2 -0.00499 0.00111 0.00704
Cl3 -0.00633 -0.00140 -0.00787
Cl4 0.04981 0.00091 -0.00236
Cl5 0.00002 -0.00006 -0.00057
Cl6 -0.00062 -0.00132 0.00170
Cl7 0.00084 0.00189 -0.00130
Cl8 -0.00007 0.00026 -0.00051
Cl9 -0.00231 -0.00120 -0.00052
Cl10 -0.00236 -0.00259 0.00037
Cl11 -0.00395 0.00403 -0.00125
Cl12 0.00046 -0.00082 0.00074
Cl13 -0.00145 0.00012 -0.00039
Cl14 -0.00009 -0.00180 -0.00033
Cl15 -0.00708 -0.00555 -0.00297
Cl16 0.00136 0.00058 0.00027
Cl17 -0.00156 0.00071 0.00256
Cl18 0.00005 0.00120 0.00265
Cl19 -0.00096 -0.00058 -0.00085
Cl20 -0.00157 -0.00053 -0.00026
Cl21 0.00439 -0.00071 0.00007
Cl22 -0.00539 0.00259 0.00479
Cl23 0.00083 0.00004 0.00044
Cl24 -0.00340 -0.00110 0.00075
Mn1 0.00590 -0.00064 -0.00131
Mn2 0.00126 0.00025 0.00059
Co1 -0.00113 0.00379 -0.00294
Sr1 -0.00417 -0.00133 0.00091
Sr2 0.00370 -0.00001 0.00135
Sr3 -0.01283 -0.00649 0.00421
Sr4 -0.01264 0.00677 -0.00202
Sr5 0.00104 0.00026 -0.00183
Sr6 0.00426 0.00017 -0.00015
Eu1 -0.00337 0.00017 0.00008
Eu2 -0.00029 0.00079 -0.00077
Eu3 0.00044 0.00064 0.00032

Cl4 moved by -0.00693 0.01330 0.00001; energy -86667.416624
Cl1 0.00120 0.00239 -0.00547
Cl2 -0.00414 -0.00123 0.00494
Cl3 -0.00140 -0.00230 -0.00247
Cl4 0.02284 -0.07076 -0.01007
Cl5 0.00027 0.00025 -0.00045
Cl6 -0.00076 -0.00127 0.00161
Cl7 -0.00156 0.00341 -0.00044
Cl8 -0.00021 0.00050 0.00098
Cl9 -0.00098 -0.00211 -0.00030
Cl10 0.00164 -0.00018 -0.00199
Cl11 -0.00633 0.00471 -0.00228
Cl12 0.00024 -0.00055 0.00074
Cl13 -0.00104 0.00302 -0.00147
Cl14 0.00198 0.00167 0.00007
Cl15 -0.00098 -0.00345 0.00291
Cl16 0.00047 0.01063 0.00247
Cl17 -0.00111 0.00104 0.00305
Cl18 0.00002 0.00078 0.00249
Cl19 -0.00093 -0.00095 -0.00093
Cl20 -0.00054 -0.00041 -0.00132
Cl21 0.00403 -0.00082 -0.00106
Cl22 -0.00528 0.00101 0.00442
Cl23 0.00107 0.00025 0.00037
Cl24 -0.00292 -0.00175 0.00075
Mn1 0.00372 -0.00113 -0.00112
Mn2 0.00198 0.00299 0.00035
Co1 -0.00193 0.00490 -0.00112
Sr1 -0.00265 0.03457 0.00989
Sr2 0.00269 -0.00099 0.00138
Sr3 0.00001 0.00501 -0.00033
Sr4 -0.01097 0.01014 -0.00219
Sr5 0.00069 -0.00153 -0.00260
Sr6 0.00293 0.00061 -0.00039
Eu1 -0.00219 0.00209 0.00031
Eu2 0.00040 0.00002 -0.00097
Eu3 -0.00029 -0.00055 0.00018

Cl4 moved by 0.00693 -0.01330 -0.00001; energy -86667.416622
Cl1 -0.00054 -0.00280 0.00414
Cl2 0.00529 0.00057 -0.00571
Cl3 -0.00001 0.00190 0.00085
Cl4 -0.02320 0.07031 0.00879
Cl5 0.00076 -0.00037 -0.00070
Cl6 -0.00032 -0.00170 0.00175
Cl7 0.00223 -0.00278 -0.00138
Cl8 -0.00057 0.00010 -0.00183
Cl9 0.00113 -0.00023 -0.00074
Cl10 -0.00173 -0.00133 -0.00039
Cl11 0.00513 -0.00347 0.00417
Cl12 -0.00001 -0.00114 0.00085
Cl13 0.00051 -0.00298 0.00012
Cl14 -0.00279 -0.00159 -0.00132
Cl15 -0.00278 -0.00106 0.00164
Cl16 -0.00027 -0.01047 -0.00221
Cl17 -0.00062 0.00035 0.00211
Cl18 0.00008 0.00156 0.00261
Cl19 -0.00102 -0.00013 -0.00050
Cl20 0.00054 -0.00061 0.00036
Cl21 0.00289 -0.00076 0.00133
Cl22 0.00659 -0.00140 -0.00723
Cl23 0.00080 0.00011 0.00059
Cl24 -0.00172 -0.00042 0.00085
Mn1 0.00091 0.00011 -0.00163
Mn2 0.00001 -0.00061 -0.00474
Co1 -0.00077 0.00085 -0.00121
Sr1 -0.00168 -0.03459 -0.00704
Sr2 0.00045 0.00116 0.00159
Sr3 0.00055 -0.00293 0.00091
Sr4 0.01008 -0.00913 0.00592
Sr5 -0.00052 0.00213 -0.00126
Sr6 0.00056 -0.00027 0.00001
Eu1 -0.00016 -0.00174 -0.00043
Eu2 -0.00096 0.00226 -0.00072
Eu3 0.00119 0.00111 0.00042

Cl4 moved by -0.00007 -0.00166 0.01491; energy -86667.416941
Cl1 0.00024 -0.00461 0.00461
Cl2 -0.00614 0.00101 0.00452
Cl3 0.00559 0.00085 0.00364
Cl4 0.00254 -0.00019 -0.03078
Cl5 0.00050 0.00034 -0.00017
Cl6 -0.00049 -0.00159 0.00255
Cl7 0.00050 -0.00008 -0.00130
Cl8 -0.00039 0.00077 -0.00016
Cl9 0.00009 -0.00114 -0.00168
Cl10 -0.00169 -0.00196 -0.00089
Cl11 0.00229 -0.00182 0.00150
Cl12 0.00011 -0.00106 0.00174
Cl13 -0.00017 0.00040 -0.00201
Cl14 -0.00054 -0.00044 -0.00097
Cl15 0.00365 0.00120 0.00550
Cl16 0.00014 0.00029 -0.00118
Cl17 -0.00087 0.00110 0.00385
Cl18 0.00008 0.00130 0.00368
Cl19 -0.00098 -0.00042 0.00050
Cl20 -0.00005 -0.00084 -0.00011
Cl21 0.00313 -0.00150 0.00299
Cl22 -0.00578 0.00284 0.00290
Cl23 0.00081 0.00002 0.00131
Cl24 -0.00223 -0.00141 0.00131
Mn1 0.00231 -0.00080 -0.00070
Mn2 -0.00138 0.00174 -0.00583
Co1 0.00000 0.00339 -0.00332
Sr1 -0.00200 0.00783 0.00511
Sr2 0.00143 -0.00044 0.00401
Sr3 -0.00554 -0.00409 0.00576
Sr4 0.00405 -0.00332 0.00674
Sr5 0.00003 0.00068 -0.00292
Sr6 0.00177 0.00058 -0.00248
Eu1 -0.00121 -0.00043 -0.00439
Eu2 -0.00086 0.00133 -0.00224
Eu3 0.00106 0.00050 -0.00111

Cl4 moved by 0.00007 0.00166 -0.01491; energy -86667.416947
Cl1 0.00045 0.00408 -0.00586
Cl2 0.00715 -0.00159 -0.00526
Cl3 -0.00682 -0.00123 -0.00516
Cl4 -0.00172 0.00130 0.03060
Cl5 0.00053 -0.00044 -0.00099
Cl6 -0.00059 -0.00137 0.00081
Cl7 0.00019 0.00072 -0.00055
Cl8 -0.00039 -0.00016 -0.00072
Cl9 0.00003 -0.00120 0.00064
Cl10 0.00163 0.00048 -0.00149
Cl11 -0.00341 0.00299 0.00050
Cl12 0.00013 -0.00064 -0.00015
Cl13 -0.00038 -0.00039 0.00071
Cl14 -0.00031 0.00050 -0.00029
Cl15 -0.00759 -0.00584 -0.00105
Cl16 0.00008 0.00020 0.00152
Cl17 -0.00088 0.00028 0.00130
Cl18 0.00002 0.00103 0.00142
Cl19 -0.00098 -0.00066 -0.00194
Cl20 0.00003 -0.00019 -0.00086
Cl21 0.00380 -0.00004 -0.00281
Cl22 0.00716 -0.00332 -0.00568
Cl23 0.00107 0.00035 -0.00035
Cl24 -0.00240 -0.00076 0.00030
Mn1 0.00236 -0.00021 -0.00208
Mn2 0.00344 0.00059 0.00149
Co1 -0.00274 0.00236 0.00101
Sr1 -0.00253 -0.01007 -0.00304
Sr2 0.00169 0.00057 -0.00103
Sr3 0.00603 0.00613 -0.00526
Sr4 -0.00593 0.00505 -0.00345
Sr5 0.00012 -0.00008 -0.00098
Sr6 0.00172 -0.00023 0.00210
Eu1 -0.00114 0.00077 0.00425
Eu2 0.00029 0.00096 0.00058
Eu3 -0.00015 0.00006 0.00174

Cl5 moved by 0.01500 0.00001 0.00000; energy -86667.416699
Cl1 -0.00030 -0.00022 -0.00067
Cl2 0.00553 -0.00701 -0.00337
Cl3 0.00385 0.00622 0.00210
Cl4 0.00091 0.00034 -0.00021
Cl5 -0.06360 0.00212 -0.00058
Cl6 0.00333 -0.00562 0.01016
Cl7 0.00860 0.00548 -0.00925
Cl8 0.00125 0.00038 -0.00043
Cl9 -0.00019 -0.00122 -0.00052
Cl10 -0.00032 -0.00064 -0.00155
Cl11 -0.00072 0.00042 0.00119
Cl12 -0.00220 -0.00080 0.00080
Cl13 0.00049 0.00006 -0.00075
Cl14 0.00730 -0.00496 0.00808
Cl15 -0.00190 -0.00224 0.00229
Cl16 -0.00031 0.00025 0.00014
Cl17 0.00145 0.00071 0.00263
Cl18 -0.00021 0.00245 0.00299
Cl19 -0.00135 -0.00192 -0.00119
Cl20 0.00093 -0.00074 -0.00030
Cl21 0.00443 -0.00078 0.00012
Cl22 0.00061 -0.00020 -0.00140
Cl23 0.00403 0.00467 -0.00733
Cl24 -0.00282 -0.00108 0.00080
Mn1 0.00242 -0.00055 -0.00138
Mn2 0.00079 0.00234 -0.00226
Co1 -0.00171 0.00123 -0.00080
Sr1 -0.00525 -0.00105 0.00113
Sr2 0.00437 -0.00008 0.00091
Sr3 0.00057 0.00331 0.00054
Sr4 -0.00082 -0.00127 0.00139
Sr5 0.00180 0.00029 -0.00203
Sr6 0.00432 0.00008 -0.00014
Eu1 -0.00303 0.00020 -0.00009
Eu2 0.01269 0.00879 0.00239
Eu3 0.01502 -0.00895 -0.00348

Cl5 moved by -0.01500 -0.00001 0.00000; energy -86667.416683
Cl1 0.00099 -0.00021 -0.00070
Cl2 -0.00433 0.00626 0.00249
Cl3 -0.00524 -0.00675 -0.00375
Cl4 -0.00009 0.00037 -0.00018
Cl5 0.06465 -0.00360 -0.00119
Cl6 -0.00438 0.00259 -0.00665
Cl7 -0.00777 -0.00471 0.00720
Cl8 -0.00204 0.00022 -0.00045
Cl9 0.00032 -0.00110 -0.00051
Cl10 0.00025 -0.00086 -0.00082
Cl11 -0.00037 0.00073 0.00081
Cl12 0.00243 -0.00093 0.00074
Cl13 -0.00103 -0.00004 -0.00057
Cl14 -0.00828 0.00514 -0.00954
Cl15 -0.00192 -0.00231 0.00221
Cl16 0.00053 0.00017 0.00018
Cl17 -0.00319 0.00067 0.00256
Cl18 0.00031 -0.00009 0.00211
Cl19 -0.00060 0.00087 -0.00025
Cl20 -0.00095 -0.00027 -0.00066
Cl21 0.00248 -0.00079 0.00015
Cl22 0.00061 -0.00019 -0.00130
Cl23 -0.00218 -0.00438 0.00842
Cl24 -0.00182 -0.00109 0.00081
Mn1 0.00224 -0.00047 -0.00140
Mn2 0.00122 0.00000 -0.00213
Co1 -0.00101 0.00452 -0.00152
Sr1 0.00072 -0.00104 0.00110
Sr2 -0.00125 0.00026 0.00221
Sr3 0.00004 -0.00119 0.00002
Sr4 -0.00115 0.00306 0.00196
Sr5 -0.00164 0.00032 -0.00187
Sr6 -0.00083 0.00035 -0.00025
Eu1 0.00067 0.00015 -0.00005
Eu2 -0.01249 -0.00587 -0.00369
Eu3 -0.01492 0.01024 0.00448

Cl5 moved by -0.00693 0.01330 0.00001; energy -86667.416635
Cl1 0.00072 0.00757 -0.00262
Cl2 -0.00817 0.00784 0.00362
Cl3 0.00371 0.00221 0.00070
Cl4 0.00019 0.00068 0.00019
Cl5 0.03331 -0.06312 -0.00408
Cl6 -0.00510 0.00004 -0.00600
Cl7 0.00096 -0.00175 -0.00085
Cl8 -0.00121 -0.00088 -0.00077
Cl9 0.00016 -0.00058 0.00002
Cl10 0.00030 -0.00090 -0.00108
Cl11 -0.00070 0.00055 0.00093
Cl12 0.00130 0.00274 0.00951
Cl13 -0.00067 0.00030 -0.00082
Cl14 -0.00859 0.00266 -0.00888
Cl15 -0.00204 -0.00188 0.00241
Cl16 0.00032 -0.00011 0.00008
Cl17 -0.00198 0.00090 0.00448
Cl18 0.00114 0.00183 0.00219
Cl19 -0.00176 0.00144 -0.00067
Cl20 -0.00069 0.00167 -0.00014
Cl21 0.00305 -0.00058 0.00006
Cl22 0.00073 0.00022 -0.00121
Cl23 0.00206 -0.00178 0.00020
Cl24 -0.00211 -0.00072 0.00022
Mn1 0.00230 -0.00153 -0.00214
Mn2 0.00132 -0.00010 -0.00201
Co1 -0.00138 0.00290 -0.00101
Sr1 -0.00084 0.00078 0.00116
Sr2 0.00008 0.00310 0.00658
Sr3 0.00085 -0.00196 0.00014
Sr4 -0.00164 -0.00005 0.00169
Sr5 -0.00073 0.00215 -0.00211
Sr6 0.00033 0.02112 -0.00561
Eu1 -0.00037 -0.00096 0.00046
Eu2 -0.00074 0.00385 -0.00003
Eu3 -0.01417 0.01237 0.00536

Cl5 moved by 0.00693 -0.01330 -0.00001; energy -86667.416642
Cl1 -0.00001 -0.00777 0.00119
Cl2 0.00956 -0.00869 -0.00458
Cl3 -0.00507 -0.00259 -0.00229
Cl4 0.00063 0.00004 -0.00059
Cl5 -0.03108 0.06378 0.00193
Cl6 0.00407 -0.00298 0.00947
Cl7 -0.00039 0.00234 -0.00091
Cl8 0.00042 0.00149 -0.00011
Cl9 -0.00004 -0.00175 -0.00106
Cl10 -0.00037 -0.00060 -0.00130
Cl11 -0.00039 0.00060 0.00107
Cl12 -0.00104 -0.00442 -0.00781
Cl13 0.00011 -0.00029 -0.00048
Cl14 0.00760 -0.00260 0.00747
Cl15 -0.00178 -0.00268 0.00209
Cl16 -0.00009 0.00054 0.00024
Cl17 0.00019 0.00049 0.00070
Cl18 -0.00106 0.00049 0.00292
Cl19 -0.00018 -0.00251 -0.00075
Cl20 0.00066 -0.00271 -0.00085
Cl21 0.00387 -0.00098 0.00021
Cl22 0.00049 -0.00061 -0.00149
Cl23 -0.00015 0.00218 0.00070
Cl24 -0.00253 -0.00145 0.00141
Mn1 0.00236 0.00052 -0.00064
Mn2 0.00069 0.00242 -0.00238
Co1 -0.00133 0.00283 -0.00131
Sr1 -0.00368 -0.00290 0.00107
Sr2 0.00300 -0.00292 -0.00352
Sr3 -0.00023 0.00410 0.00045
Sr4 -0.00033 0.00187 0.00167
Sr5 0.00089 -0.00155 -0.00178
Sr6 0.00307 -0.02228 0.00574
Eu1 -0.00200 0.00129 -0.00062
Eu2 0.00017 -0.00159 -0.00161
Eu3 0.01395 -0.01110 -0.00428

Cl5 moved by -0.00007 -0.00166 0.01491; energy -86667.416505
Cl1 0.00034 -0.00218 -0.00154
Cl2 -0.00213 0.00264 -0.00118
Cl3 0.00192 0.00270 -0.00153
Cl4 0.00040 0.00046 0.00019
Cl5 0.00076 0.00482 -0.08799
Cl6 0.00697 -0.00615 0.01051
Cl7 -0.00820 -0.00389 0.00370
Cl8 -0.00041 0.00007 -0.00161
Cl9 0.00009 0.00042 0.00038
Cl10 0.00093 -0.00036 0.00140
Cl11 -0.00163 0.00100 0.00341
Cl12 0.00025 0.00693 0.01094
Cl13 -0.00024 -0.00059 0.00056
Cl14 0.00854 -0.00440 0.00501
Cl15 -0.00221 -0.00248 0.00304
Cl16 0.00007 -0.00057 0.00143
Cl17 -0.00084 0.00084 0.00333
Cl18 -0.00031 0.00111 0.00225
Cl19 -0.00066 -0.00055 -0.00096
Cl20 -0.00007 -0.00103 -0.00234
Cl21 0.00331 -0.00121 0.00078
Cl22 0.00089 -0.00047 -0.00058
Cl23 -0.00576 -0.00545 0.00983
Cl24 -0.00223 -0.00154 0.00152
Mn1 0.00233 -0.00024 -0.00338
Mn2 0.00129 0.00168 -0.00431
Co1 -0.00147 0.00412 -0.00346
Sr1 -0.00229 -0.00223 0.00071
Sr2 0.00082 0.00491 0.03700
Sr3 0.00026 0.00183 -0.00012
Sr4 -0.00096 0.00165 0.00122
Sr5 0.00008 0.00092 -0.00617
Sr6 0.00178 -0.00998 0.00639
Eu1 -0.00119 0.00054 0.00248
Eu2 0.00237 0.00346 0.00396
Eu3 -0.00280 0.00323 0.00510

Cl5 moved by 0.00007 0.00166 -0.01491; energy -86667.416512
Cl1 0.00035 0.00176 0.00020
Cl2 0.00329 -0.00326 0.00040
Cl3 -0.00328 -0.00312 -0.00001
Cl4 0.00041 0.00025 -0.00057
Cl5 0.00020 -0.00439 0.08899
Cl6 -0.00782 0.00308 -0.00698
Cl7 0.00906 0.00460 -0.00561
Cl8 -0.00037 0.00055 0.00075
Cl9 0.00004 -0.00280 -0.00143
Cl10 -0.00104 -0.00115 -0.00381
Cl11 0.00058 0.00014 -0.00145
Cl12 -0.00001 -0.00838 -0.00915
Cl13 -0.00030 0.00061 -0.00188
Cl14 -0.00958 0.00454 -0.00636
Cl15 -0.00162 -0.00207 0.00145
Cl16 0.00016 0.00103 -0.00112
Cl17 -0.00091 0.00054 0.00179
Cl18 0.00041 0.00122 0.00284
Cl19 -0.00130 -0.00054 -0.00048
Cl20 0.00006 0.00000 0.00138
Cl21 0.00360 -0.00037 -0.00052
Cl22 0.00034 0.00008 -0.00213
Cl23 0.00742 0.00569 -0.00868
Cl24 -0.00240 -0.00063 0.00008
Mn1 0.00233 -0.00076 0.00065
Mn2 0.00073 0.00067 -0.00005
Co1 -0.00126 0.00164 0.00116
Sr1 -0.00224 0.00014 0.00151
Sr2 0.00237 -0.00527 -0.03647
Sr3 0.00034 0.00029 0.00066
Sr4 -0.00100 0.00014 0.00212
Sr5 0.00008 -0.00033 0.00233
Sr6 0.00171 0.01008 -0.00683
Eu1 -0.00116 -0.00019 -0.00262
Eu2 -0.00287 -0.00113 -0.00567
Eu3 0.00367 -0.00263 -0.00453

Cl6 moved by 0.01500 0.00001 0.00000; energy -86667.416791
Cl1 0.00018 -0.00076 -0.00110
Cl2 -0.00037 -0.00068 -0.00131
Cl3 0.00033 -0.00024 -0.00070
Cl4 0.00049 0.00015 -0.00017
Cl5 0.00435 -0.00319 0.00647
Cl6 -0.05023 0.00601 0.00645
Cl7 -0.00003 0.00033 -0.00133
Cl8 0.00338 0.00211 -0.00421
Cl9 -0.00002 -0.00106 -0.00080
Cl10 0.00124 0.00019 -0.00141
Cl11 -0.00176 0.00090 0.00119
Cl12 0.00179 -0.00490 0.00165
Cl13 -0.00022 0.00010 -0.00055
Cl14 0.00033 0.00007 -0.00077
Cl15 -0.00199 -0.00244 0.00240
Cl16 -0.00024 -0.00083 -0.00191
Cl17 0.00114 0.00301 0.00331
Cl18 0.00089 0.00154 0.00261
Cl19 -0.00222 -0.00348 -0.00117
Cl20 -0.00014 0.00039 -0.00031
Cl21 0.01621 -0.00784 0.00594
Cl22 0.00119 -0.00035 -0.00124
Cl23 0.00449 0.00078 0.00081
Cl24 0.00080 0.00525 -0.00261
Mn1 0.00223 -0.00246 -0.00186
Mn2 0.00417 0.00269 -0.00371
Co1 -0.00532 0.00258 -0.00086
Sr1 -0.00243 -0.00101 0.00202
Sr2 0.00196 -0.00044 0.00122
Sr3 0.00015 0.00148 0.00069
Sr4 -0.00078 0.00098 0.00193
Sr5 0.01649 -0.00489 -0.01388
Sr6 0.00776 0.00145 0.00100
Eu1 -0.00495 0.00395 0.00273
Eu2 0.00304 -0.00032 -0.00059
Eu3 -0.00192 0.00097 0.00005

Cl6 moved by -0.01500 -0.00001 0.00000; energy -86667.416804
Cl1 0.00051 0.00035 -0.00027
Cl2 0.00151 0.00007 0.00052
Cl3 -0.00168 -0.00017 -0.00088
Cl4 0.00033 0.00056 -0.00022
Cl5 -0.00335 0.00314 -0.00774
Cl6 0.04976 -0.00888 -0.00374
Cl7 0.00071 0.00031 -0.00051
Cl8 -0.00410 -0.00146 0.00325
Cl9 0.00015 -0.00128 -0.00024
Cl10 -0.00132 -0.00169 -0.00097
Cl11 0.00068 0.00025 0.00075
Cl12 -0.00154 0.00324 -0.00006
Cl13 -0.00032 -0.00008 -0.00076
Cl14 -0.00117 -0.00001 -0.00048
Cl15 -0.00183 -0.00210 0.00210
Cl16 0.00047 0.00128 0.00225
Cl17 -0.00286 -0.00158 0.00185
Cl18 -0.00078 0.00078 0.00249
Cl19 0.00025 0.00247 -0.00025
Cl20 0.00013 -0.00143 -0.00065
Cl21 -0.00900 0.00605 -0.00548
Cl22 0.00004 -0.00005 -0.00146
Cl23 -0.00270 -0.00042 0.00015
Cl24 -0.00545 -0.00751 0.00427
Mn1 0.00243 0.00146 -0.00090
Mn2 -0.00214 -0.00040 -0.00064
Co1 0.00258 0.00317 -0.00145
Sr1 -0.00208 -0.00109 0.00022
Sr2 0.00115 0.00058 0.00176
Sr3 0.00047 0.00064 -0.00013
Sr4 -0.00119 0.00083 0.00142
Sr5 -0.01696 0.00579 0.01078
Sr6 -0.00454 -0.00137 -0.00162
Eu1 0.00264 -0.00358 -0.00287
Eu2 -0.00359 0.00258 -0.00108
Eu3 0.00281 -0.00043 0.00056

Cl6 moved by -0.00693 0.01330 0.00001; energy -86667.416755
Cl1 -0.00025 0.00076 -0.00046
Cl2 0.00087 -0.00018 0.00150
Cl3 -0.00085 -0.00059 -0.00042
Cl4 0.00023 0.00059 -0.00029
Cl5 -0.00491 0.00101 -0.00807
Cl6 0.02930 -0.04636 0.00295
Cl7 0.00065 -0.00009 -0.00194
Cl8 -0.00062 -0.00129 0.00020
Cl9 0.00020 -0.00109 -0.00060
Cl10 -0.00122 -0.00207 -0.00149
Cl11 0.00042 -0.00089 -0.00154
Cl12 -0.00649 0.00651 0.00020
Cl13 -0.00018 0.00016 -0.00075
Cl14 -0.00098 0.00017 -0.00093
Cl15 -0.00176 -0.00086 0.00181
Cl16 0.00024 0.00110 0.00169
Cl17 0.00098 0.00198 0.00309
Cl18 0.00001 0.00274 0.00342
Cl19 -0.00196 0.01584 0.00344
Cl20 0.00073 0.00017 -0.00036
Cl21 -0.01062 0.00474 -0.00492
Cl22 0.00086 0.00106 -0.00179
Cl23 -0.00090 -0.00137 0.00032
Cl24 0.00325 0.00192 -0.00148
Mn1 0.00201 -0.00212 -0.00161
Mn2 0.00115 -0.00357 0.00318
Co1 0.00023 0.00275 -0.00158
Sr1 -0.00206 -0.00042 0.00140
Sr2 0.00112 0.00122 0.00261
Sr3 0.00059 0.00016 0.00014
Sr4 -0.00126 0.00014 0.00174
Sr5 -0.01156 0.00820 0.00681
Sr6 -0.00038 0.00353 -0.00041
Eu1 0.00329 -0.00111 -0.00312
Eu2 -0.00243 0.00916 -0.00338
Eu3 0.00227 -0.00190 0.00063

Cl6 moved by 0.00693 -0.01330 -0.00001; energy -86667.416788
Cl1 0.00094 -0.00117 -0.00092
Cl2 0.00027 -0.00043 -0.00231
Cl3 -0.00049 0.00018 -0.00116
Cl4 0.00059 0.00012 -0.00010
Cl5 0.00591 -0.00114 0.00683
Cl6 -0.03015 0.04324 0.00031
Cl7 0.00003 0.00071 0.00009
Cl8 -0.00019 0.00190 -0.00105
Cl9 -0.00008 -0.00125 -0.00044
Cl10 0.00114 0.00058 -0.00089
Cl11 -0.00151 0.00205 0.00351
Cl12 0.00656 -0.00801 0.00140
Cl13 -0.00037 -0.00014 -0.00057
Cl14 0.00014 -0.00012 -0.00033
Cl15 -0.00208 -0.00370 0.00269
Cl16 -0.00002 -0.00066 -0.00138
Cl17 -0.00273 -0.00060 0.00207
Cl18 0.00010 -0.00041 0.00168
Cl19 0.00000 -0.01742 -0.00502
Cl20 -0.00075 -0.00118 -0.00060
Cl21 0.01789 -0.00642 0.00535
Cl22 0.00037 -0.00146 -0.00091
Cl23 0.00280 0.00173 0.00064
Cl24 -0.00793 -0.00404 0.00308
Mn1 0.00265 0.00111 -0.00114
Mn2 0.00091 0.00580 -0.00751
Co1 -0.00299 0.00300 -0.00073
Sr1 -0.00247 -0.00169 0.00083
Sr2 0.00200 -0.00108 0.00036
Sr3 0.00003 0.00197 0.00042
Sr4 -0.00071 0.00166 0.00162
Sr5 0.01127 -0.00750 -0.01019
Sr6 0.00383 -0.00326 -0.00002
Eu1 -0.00561 0.00141 0.00296
Eu2 0.00197 -0.00625 0.00134
Eu3 -0.00135 0.00251 0.00001

Cl6 moved by -0.00007 -0.00166 0.01491; energy -86667.416859
Cl1 0.00056 -0.00023 -0.00016
Cl2 0.00039 0.00125 0.00366
Cl3 -0.00044 0.00005 0.00004
Cl4 0.00041 0.00025 0.00067
Cl5 0.00919 -0.00426 0.00813
Cl6 0.00438 0.00755 -0.04299
Cl7 0.00032 0.00049 0.00079
Cl8 -0.00434 -0.00108 0.00234
Cl9 0.00008 -0.00115 0.00048
Cl10 -0.00080 -0.00120 0.00002
Cl11 -0.00030 -0.00089 0.00952
Cl12 0.00045 -0.00011 -0.00199
Cl13 -0.00014 -0.00004 -0.00002
Cl14 -0.00017 -0.00029 0.00079
Cl15 -0.00211 -0.00314 0.00254
Cl16 0.00018 0.00128 0.00265
Cl17 -0.00087 0.00039 0.00077
Cl18 0.00019 0.00003 0.00039
Cl19 -0.00098 0.00053 -0.00385
Cl20 -0.00037 -0.00030 0.00007
Cl21 0.01169 -0.00394 0.00069
Cl22 0.00035 -0.00075 -0.00108
Cl23 0.00032 0.00025 -0.00168
Cl24 -0.00835 -0.00697 0.00266
Mn1 0.00222 0.00096 -0.00153
Mn2 -0.00102 0.00742 -0.00173
Co1 -0.00110 0.00315 0.00017
Sr1 -0.00297 -0.00132 -0.00208
Sr2 0.00231 0.00001 -0.00306
Sr3 0.00064 0.00053 -0.00185
Sr4 -0.00128 0.00072 -0.00017
Sr5 -0.01249 0.00439 0.01232
Sr6 0.00232 0.00016 0.00493
Eu1 0.00209 -0.00277 0.00078
Eu2 -0.00067 -0.00233 0.00561
Eu3 0.00027 0.00139 0.00212

Cl6 moved by 0.00007 0.00166 -0.01491; energy -86667.416805
Cl1 0.00012 -0.00018 -0.00120
Cl2 0.00076 -0.00192 -0.00456
Cl3 -0.00091 -0.00047 -0.00161
Cl4 0.00042 0.00046 -0.00107
Cl5 -0.00840 0.00427 -0.00945
Cl6 -0.00455 -0.01100 0.04619
Cl7 0.00036 0.00016 -0.00261
Cl8 0.00363 0.00172 -0.00325
Cl9 0.00004 -0.00120 -0.00153
Cl10 0.00071 -0.00031 -0.00241
Cl11 -0.00078 0.00199 -0.00730
Cl12 -0.00017 -0.00164 0.00357
Cl13 -0.00040 0.00006 -0.00129
Cl14 -0.00068 0.00035 -0.00204
Cl15 -0.00172 -0.00141 0.00195
Cl16 0.00004 -0.00084 -0.00233
Cl17 -0.00089 0.00098 0.00438
Cl18 -0.00009 0.00231 0.00472
Cl19 -0.00098 -0.00151 0.00244
Cl20 0.00035 -0.00073 -0.00103
Cl21 -0.00471 0.00235 -0.00046
Cl22 0.00087 0.00035 -0.00163
Cl23 0.00158 0.00012 0.00263
Cl24 0.00363 0.00474 -0.00105
Mn1 0.00244 -0.00197 -0.00121
Mn2 0.00304 -0.00514 -0.00253
Co1 -0.00161 0.00259 -0.00249
Sr1 -0.00157 -0.00079 0.00431
Sr2 0.00083 0.00012 0.00603
Sr3 -0.00003 0.00161 0.00241
Sr4 -0.00069 0.00108 0.00352
Sr5 0.01193 -0.00349 -0.01566
Sr6 0.00102 0.00005 -0.00544
Eu1 -0.00441 0.00311 -0.00097
Eu2 0.00016 0.00505 -0.00753
Eu3 0.00063 -0.00084 -0.00154

Cl7 moved by 0.01500 0.00001 0.00000; energy -86667.416647
Cl1 0.00493 -0.00555 -0.00312
Cl2 -0.00016 0.00002 -0.00046
Cl3 0.00004 -0.00009 -0.00086
Cl4 -0.00008 -0.00206 -0.00031
Cl5 0.00863 0.00492 -0.00857
Cl6 -0.00091 -0.00132 0.00167
Cl7 -0.07042 0.00764 0.00190
Cl8 0.00673 -0.00511 0.00785
Cl9 -0.00015 0.00039 0.00000
Cl10 0.00129 -0.00055 -0.00107
Cl11 -0.00184 0.00093 0.00133
Cl12 -0.00001 -0.00099 0.00071
Cl13 0.00329 0.00423 -0.00704
Cl14 0.00159 0.00020 -0.00040
Cl15 -0.00136 -0.00222 0.00227
Cl16 0.00676 -0.00351 0.00862
Cl17 -0.00114 0.00079 0.00237
Cl18 -0.00007 0.00113 0.00253
Cl19 -0.00074 -0.00049 -0.00067
Cl20 0.00461 0.00479 0.00268
Cl21 0.00348 -0.00073 0.00013
Cl22 0.00037 -0.00003 -0.00137
Cl23 0.00159 0.00046 0.00027
Cl24 -0.00228 -0.00099 0.00073
Mn1 0.00236 -0.00234 -0.00063
Mn2 0.00113 0.00101 -0.00218
Co1 -0.00142 0.00265 -0.00106
Sr1 0.01874 -0.01337 -0.00779
Sr2 0.01341 0.00679 0.00423
Sr3 -0.00150 0.00126 0.00030
Sr4 0.00121 0.00052 0.00156
Sr5 0.00019 -0.00049 -0.00298
Sr6 0.00200 -0.00209 -0.00036
Eu1 -0.00093 0.00248 0.00019
Eu2 0.00309 0.00126 -0.00067
Eu3 -0.00247 0.00047 0.00017

Cl7 moved by -0.01500 -0.00001 0.00000; energy -86667.416637
Cl1 -0.00430 0.00526 0.00182
Cl2 0.00131 -0.00062 -0.00035
Cl3 -0.00140 -0.00034 -0.00072
Cl4 0.00090 0.00273 -0.00008
Cl5 -0.00775 -0.00515 0.00761
Cl6 -0.00017 -0.00163 0.00168
Cl7 0.07094 -0.00554 -0.00302
Cl8 -0.00739 0.00560 -0.00854
Cl9 0.00028 -0.00275 -0.00105
Cl10 -0.00137 -0.00095 -0.00134
Cl11 0.00077 0.00022 0.00068
Cl12 0.00026 -0.00070 0.00087
Cl13 -0.00380 -0.00415 0.00562
Cl14 -0.00243 -0.00014 -0.00084
Cl15 -0.00247 -0.00233 0.00223
Cl16 -0.00664 0.00403 -0.00849
Cl17 -0.00061 0.00059 0.00278
Cl18 0.00017 0.00119 0.00257
Cl19 -0.00121 -0.00059 -0.00077
Cl20 -0.00458 -0.00571 -0.00358
Cl21 0.00343 -0.00084 0.00013
Cl22 0.00085 -0.00037 -0.00133
Cl23 0.00028 -0.00010 0.00070
Cl24 -0.00235 -0.00118 0.00088
Mn1 0.00231 0.00133 -0.00212
Mn2 0.00088 0.00132 -0.00219
Co1 -0.00130 0.00311 -0.00125
Sr1 -0.02231 0.01045 0.00945
Sr2 -0.01099 -0.00727 -0.00155
Sr3 0.00211 0.00087 0.00026
Sr4 -0.00318 0.00120 0.00180
Sr5 -0.00004 0.00109 -0.00089
Sr6 0.00148 0.00245 -0.00003
Eu1 -0.00142 -0.00212 -0.00034
Eu2 -0.00366 0.00100 -0.00107
Eu3 0.00338 0.00008 0.00043

Cl7 moved by -0.00693 0.01330 0.00001; energy -86667.416652
Cl1 -0.00797 0.00673 0.00291
Cl2 0.00116 0.00686 -0.00268
Cl3 -0.00082 0.00141 -0.00025
Cl4 -0.00078 0.00382 -0.00025
Cl5 0.00129 -0.00205 -0.00061
Cl6 -0.00036 -0.00194 0.00178
Cl7 0.03825 -0.05847 0.00189
Cl8 -0.00835 0.00372 -0.00855
Cl9 0.00132 -0.00035 -0.00072
Cl10 -0.00071 -0.00080 -0.00026
Cl11 0.00039 0.00259 0.00585
Cl12 -0.00017 -0.00102 0.00088
Cl13 0.00067 -0.00196 -0.00056
Cl14 -0.00151 -0.00142 -0.00115
Cl15 -0.00208 -0.00177 0.00206
Cl16 -0.00670 0.00122 -0.00752
Cl17 -0.00044 0.00055 0.00256
Cl18 0.00006 0.00163 0.00291
Cl19 -0.00102 -0.00013 -0.00035
Cl20 0.00400 0.00107 0.00088
Cl21 0.00317 -0.00064 0.00034
Cl22 0.00086 0.00026 -0.00212
Cl23 0.00058 0.00027 0.00030
Cl24 -0.00196 -0.00074 0.00099
Mn1 0.00204 -0.00032 -0.00132
Mn2 0.00117 -0.00017 -0.00328
Co1 -0.00136 0.00194 -0.00145
Sr1 -0.02126 0.01247 0.00967
Sr2 0.00138 0.00309 0.00223
Sr3 0.00128 -0.00020 0.00052
Sr4 -0.00213 0.02014 -0.00442
Sr5 -0.00034 0.00179 -0.00138
Sr6 0.00084 -0.00064 0.00003
Eu1 -0.00049 -0.00310 -0.00012
Eu2 -0.00170 0.00405 0.00084
Eu3 0.00169 0.00214 0.00031

Cl7 moved by 0.00693 -0.01330 -0.00001; energy -86667.416648
Cl1 0.00843 -0.00695 -0.00416
Cl2 -0.00004 -0.00766 0.00193
Cl3 -0.00052 -0.00180 -0.00132
Cl4 0.00158 -0.00312 -0.00015
Cl5 -0.00016 0.00199 -0.00062
Cl6 -0.00072 -0.00101 0.00157
Cl7 -0.03881 0.05847 -0.00262
Cl8 0.00772 -0.00313 0.00784
Cl9 -0.00118 -0.00198 -0.00032
Cl10 0.00065 -0.00069 -0.00213
Cl11 -0.00149 -0.00145 -0.00389
Cl12 0.00042 -0.00067 0.00070
Cl13 -0.00125 0.00195 -0.00070
Cl14 0.00069 0.00148 -0.00010
Cl15 -0.00175 -0.00279 0.00244
Cl16 0.00684 -0.00079 0.00771
Cl17 -0.00131 0.00083 0.00260
Cl18 0.00004 0.00070 0.00219
Cl19 -0.00094 -0.00095 -0.00108
Cl20 -0.00402 -0.00213 -0.00184
Cl21 0.00375 -0.00093 -0.00008
Cl22 0.00037 -0.00066 -0.00059
Cl23 0.00131 0.00010 0.00065
Cl24 -0.00268 -0.00142 0.00061
Mn1 0.00261 -0.00067 -0.00143
Mn2 0.00084 0.00250 -0.00110
Co1 -0.00136 0.00380 -0.00085
Sr1 0.01800 -0.01527 -0.00808
Sr2 0.00174 -0.00295 0.00072
Sr3 -0.00066 0.00235 0.00006
Sr4 0.00020 -0.01702 0.00724
Sr5 0.00050 -0.00119 -0.00250
Sr6 0.00265 0.00097 -0.00043
Eu1 -0.00187 0.00344 -0.00005
Eu2 0.00116 -0.00176 -0.00254
Eu3 -0.00079 -0.00155 0.00030

Cl7 moved by -0.00007 -0.00166 0.01491; energy -86667.416639
Cl1 -0.00237 0.00237 -0.00139
Cl2 0.00051 -0.00202 -0.00141
Cl3 -0.00072 -0.00070 -0.00243
Cl4 0.00096 0.00080 -0.00048
Cl5 -0.00835 -0.00438 0.00411
Cl6 -0.00095 -0.00279 0.00322
Cl7 0.00239 0.01086 -0.06958
Cl8 0.00810 -0.00448 0.00470
Cl9 -0.00027 -0.00136 -0.00078
Cl10 -0.00007 -0.00048 -0.00038
Cl11 -0.00010 0.00496 0.00826
Cl12 -0.00149 -0.00114 0.00226
Cl13 -0.00645 -0.00448 0.00596
Cl14 -0.00066 -0.00033 -0.00210
Cl15 -0.00196 -0.00277 0.00311
Cl16 0.00899 -0.00319 0.00688
Cl17 0.00033 0.00117 0.00462
Cl18 0.00007 0.00237 0.00341
Cl19 -0.00101 -0.00026 0.00006
Cl20 0.00280 0.00191 -0.00095
Cl21 0.00300 -0.00083 0.00096
Cl22 0.00069 -0.00072 -0.00048
Cl23 0.00109 -0.00034 0.00187
Cl24 -0.00171 -0.00118 0.00165
Mn1 0.00201 0.00067 -0.00434
Mn2 0.00146 0.00039 -0.00519
Co1 -0.00140 0.00303 -0.00305
Sr1 -0.00847 0.00294 0.00697
Sr2 0.00386 0.00188 0.00646
Sr3 0.00010 0.00184 0.00314
Sr4 -0.00096 -0.00847 0.00869
Sr5 -0.00027 0.00055 -0.00577
Sr6 0.00182 0.00087 -0.00060
Eu1 -0.00121 0.00094 -0.00045
Eu2 -0.00034 0.00305 0.02277
Eu3 0.00056 -0.00068 0.00024

Cl7 moved by 0.00007 0.00166 -0.01491; energy -86667.416676
Cl1 0.00305 -0.00277 -0.00001
Cl2 0.00064 0.00142 0.00057
Cl3 -0.00063 0.00028 0.00084
Cl4 -0.00014 -0.00007 0.00009
Cl5 0.00920 0.00420 -0.00519
Cl6 -0.00013 -0.00019 0.00015
Cl7 -0.00167 -0.01062 0.06602
Cl8 -0.00871 0.00500 -0.00549
Cl9 0.00039 -0.00098 -0.00025
Cl10 -0.00001 -0.00102 -0.00198
Cl11 -0.00098 -0.00394 -0.00641
Cl12 0.00169 -0.00056 -0.00067
Cl13 0.00606 0.00457 -0.00739
Cl14 -0.00018 0.00037 0.00084
Cl15 -0.00186 -0.00177 0.00140
Cl16 -0.00897 0.00371 -0.00665
Cl17 -0.00205 0.00022 0.00055
Cl18 0.00003 -0.00001 0.00170
Cl19 -0.00095 -0.00082 -0.00150
Cl20 -0.00281 -0.00293 -0.00004
Cl21 0.00392 -0.00074 -0.00069
Cl22 0.00054 0.00033 -0.00221
Cl23 0.00079 0.00070 -0.00090
Cl24 -0.00293 -0.00099 -0.00004
Mn1 0.00266 -0.00168 0.00155
Mn2 0.00055 0.00195 0.00081
Co1 -0.00132 0.00271 0.00071
Sr1 0.00404 -0.00512 -0.00467
Sr2 -0.00077 -0.00177 -0.00344
Sr3 0.00051 0.00028 -0.00258
Sr4 -0.00102 0.01058 -0.00532
Sr5 0.00043 0.00007 0.00185
Sr6 0.00166 -0.00052 0.00023
Eu1 -0.00113 -0.00059 0.00032
Eu2 -0.00025 -0.00051 -0.02262
Eu3 0.00035 0.00123 0.00040

Cl8 moved by 0.01500 0.00001 0.00000; energy -86667.416756
Cl1 0.00113 -0.00009 -0.00070
Cl2 0.00528 0.00491 0.00219
Cl3 0.00382 -0.00581 -0.00360
Cl4 0.00009 0.00040 -0.00019
Cl5 0.00216 -0.00012 -0.00060
Cl6 0.00317 0.00021 -0.00208
Cl7 0.00734 -0.00500 0.00687
Cl8 -0.05504 -0.00276 -0.00125
Cl9 0.00045 -0.00116 -0.00052
Cl10 -0.00003 -0.00087 -0.00118
Cl11 -0.00054 0.00072 0.00104
Cl12 0.00297 -0.00088 0.00074
Cl13 -0.00058 -0.00004 -0.00062
Cl14 0.00578 0.00475 -0.00812
Cl15 -0.00189 -0.00234 0.00221
Cl16 0.00107 0.00020 0.00023
Cl17 -0.00266 0.00062 0.00254
Cl18 -0.00042 0.00003 0.00203
Cl19 -0.00129 0.00088 -0.00009
Cl20 -0.00076 -0.00026 -0.00055
Cl21 0.00312 -0.00078 0.00011
Cl22 0.00061 -0.00016 -0.00131
Cl23 0.00411 -0.00164 0.00404
Cl24 -0.00188 -0.00108 0.00082
Mn1 0.00228 -0.00049 -0.00140
Mn2 0.00117 0.00035 -0.00232
Co1 -0.00100 0.00393 -0.00118
Sr1 0.00123 -0.00097 0.00121
Sr2 -0.00120 0.00008 0.00146
Sr3 0.00044 -0.00101 0.00006
Sr4 -0.00071 0.00295 0.00194
Sr5 -0.00129 0.00029 -0.00185
Sr6 -0.00020 0.00009 -0.00023
Eu1 0.00036 0.00080 -0.00024
Eu2 0.00949 -0.00488 -0.00255
Eu3 0.01342 0.00915 0.00310

Cl8 moved by -0.01500 -0.00001 0.00000; energy -86667.416768
Cl1 -0.00044 -0.00030 -0.00066
Cl2 -0.00419 -0.00564 -0.00307
Cl3 -0.00513 0.00529 0.00195
Cl4 0.00073 0.00033 -0.00019
Cl5 -0.00113 0.00001 -0.00056
Cl6 -0.00430 -0.00320 0.00552
Cl7 -0.00678 0.00577 -0.00890
Cl8 0.05424 0.00195 0.00017
Cl9 -0.00032 -0.00119 -0.00052
Cl10 -0.00006 -0.00063 -0.00119
Cl11 -0.00053 0.00042 0.00096
Cl12 -0.00274 -0.00083 0.00087
Cl13 0.00003 0.00004 -0.00069
Cl14 -0.00652 -0.00459 0.00670
Cl15 -0.00193 -0.00221 0.00229
Cl16 -0.00085 0.00024 0.00009
Cl17 0.00091 0.00073 0.00257
Cl18 0.00051 0.00233 0.00307
Cl19 -0.00065 -0.00193 -0.00134
Cl20 0.00074 -0.00079 -0.00041
Cl21 0.00380 -0.00079 0.00015
Cl22 0.00062 -0.00023 -0.00139
Cl23 -0.00219 0.00198 -0.00301
Cl24 -0.00276 -0.00109 0.00079
Mn1 0.00238 -0.00052 -0.00136
Mn2 0.00084 0.00199 -0.00206
Co1 -0.00171 0.00182 -0.00115
Sr1 -0.00576 -0.00111 0.00104
Sr2 0.00433 0.00007 0.00152
Sr3 0.00017 0.00313 0.00051
Sr4 -0.00125 -0.00116 0.00141
Sr5 0.00145 0.00032 -0.00205
Sr6 0.00369 0.00026 -0.00015
Eu1 -0.00271 -0.00026 0.00006
Eu2 -0.01070 0.00774 0.00118
Eu3 -0.01181 -0.00793 -0.00217

Cl8 moved by -0.00693 0.01330 0.00001; energy -86667.416613
Cl1 0.00016 0.00223 0.00064
Cl2 0.00403 0.00084 0.00074
Cl3 -0.00840 0.00625 0.00301
Cl4 0.00060 0.00057 0.00025
Cl5 -0.00018 -0.00117 -0.00091
Cl6 -0.00067 -0.00304 0.00210
Cl7 -0.00775 0.00377 -0.00879
Cl8 0.02336 -0.07227 0.00300
Cl9 -0.00013 -0.00065 0.00004
Cl10 -0.00021 -0.00090 -0.00141
Cl11 -0.00035 0.00030 0.00081
Cl12 -0.00124 -0.00121 0.00271
Cl13 -0.00016 -0.00013 -0.00048
Cl14 0.00082 -0.00141 -0.00105
Cl15 -0.00155 -0.00171 0.00245
Cl16 -0.00033 0.00048 -0.00021
Cl17 -0.00025 0.00497 0.01086
Cl18 -0.00149 0.00314 0.00234
Cl19 0.00095 0.00044 -0.00146
Cl20 0.00060 0.00691 -0.00223
Cl21 0.00362 -0.00066 -0.00075
Cl22 0.00025 0.00035 -0.00127
Cl23 -0.00196 0.00040 -0.00235
Cl24 -0.00251 -0.00067 0.00056
Mn1 0.00242 -0.00191 -0.00316
Mn2 0.00033 0.00106 -0.00161
Co1 -0.00094 0.00207 -0.00058
Sr1 -0.00384 0.00255 0.00205
Sr2 0.00283 0.00200 0.00132
Sr3 -0.00059 0.00010 0.00012
Sr4 -0.00041 -0.00202 0.00119
Sr5 0.00072 0.00126 -0.00187
Sr6 0.00272 -0.00066 0.00025
Eu1 -0.00149 0.03577 -0.00871
Eu2 -0.00938 0.00980 0.00143
Eu3 0.00044 0.00319 0.00092

Cl8 moved by 0.00693 -0.01330 -0.00001; energy -86667.416595
Cl1 0.00052 -0.00265 -0.00203
Cl2 -0.00286 -0.00142 -0.00155
Cl3 0.00725 -0.00683 -0.00470
Cl4 0.00022 0.00016 -0.00064
Cl5 0.00120 0.00107 -0.00025
Cl6 -0.00038 0.00008 0.00124
Cl7 0.00827 -0.00311 0.00679
Cl8 -0.02302 0.07442 -0.00475
Cl9 0.00026 -0.00169 -0.00109
Cl10 0.00013 -0.00060 -0.00097
Cl11 -0.00073 0.00085 0.00119
Cl12 0.00142 -0.00049 -0.00110
Cl13 -0.00038 0.00014 -0.00083
Cl14 -0.00174 0.00140 -0.00013
Cl15 -0.00228 -0.00284 0.00205
Cl16 0.00054 -0.00004 0.00053
Cl17 -0.00147 -0.00357 -0.00561
Cl18 0.00160 -0.00080 0.00277
Cl19 -0.00294 -0.00154 0.00003
Cl20 -0.00058 -0.00775 0.00121
Cl21 0.00330 -0.00090 0.00102
Cl22 0.00098 -0.00075 -0.00143
Cl23 0.00386 -0.00002 0.00335
Cl24 -0.00212 -0.00149 0.00106
Mn1 0.00224 0.00091 0.00040
Mn2 0.00169 0.00127 -0.00278
Co1 -0.00178 0.00367 -0.00176
Sr1 -0.00071 -0.00466 0.00017
Sr2 0.00031 -0.00187 0.00166
Sr3 0.00120 0.00204 0.00045
Sr4 -0.00155 0.00383 0.00218
Sr5 -0.00056 -0.00064 -0.00202
Sr6 0.00076 0.00098 -0.00065
Eu1 -0.00108 -0.03755 0.00920
Eu2 0.00793 -0.00693 -0.00276
Eu3 0.00048 -0.00263 -0.00027

Cl8 moved by -0.00007 -0.00166 0.01491; energy -86667.416777
Cl1 0.00034 -0.00131 -0.00284
Cl2 0.00305 0.00203 -0.00106
Cl3 -0.00328 0.00242 -0.00138
Cl4 0.00047 0.00192 0.00021
Cl5 0.00051 -0.00027 -0.00175
Cl6 -0.00449 -0.00263 0.00452
Cl7 0.00895 -0.00467 0.00410
Cl8 -0.00056 0.01358 -0.05085
Cl9 0.00007 -0.00100 0.00014
Cl10 -0.00053 -0.00048 0.00036
Cl11 0.00012 0.00086 0.00255
Cl12 0.00002 -0.00089 0.00108
Cl13 -0.00024 -0.00165 0.00091
Cl14 -0.00846 -0.00461 0.00451
Cl15 -0.00147 -0.00234 0.00310
Cl16 0.00011 0.00012 0.00155
Cl17 -0.00110 0.00869 0.01351
Cl18 0.00049 0.00109 0.00243
Cl19 -0.00145 -0.00062 -0.00078
Cl20 -0.00011 -0.00234 -0.00142
Cl21 0.00338 -0.00098 0.00073
Cl22 0.00019 -0.00029 -0.00056
Cl23 0.00444 -0.00114 0.00332
Cl24 -0.00225 -0.00110 0.00138
Mn1 0.00240 -0.00078 -0.00505
Mn2 0.00111 0.00134 -0.00378
Co1 -0.00137 0.00323 -0.00267
Sr1 -0.00239 -0.00121 0.01254
Sr2 0.00157 -0.00103 0.00107
Sr3 0.00037 0.00185 -0.00011
Sr4 -0.00101 0.00166 0.00120
Sr5 0.00007 -0.00010 -0.00454
Sr6 0.00175 0.00080 0.00239
Eu1 -0.00143 -0.01574 0.00654
Eu2 -0.00266 0.00300 0.00377
Eu3 0.00338 0.00262 0.00484

Cl8 moved by 0.00007 0.00166 -0.01491; energy -86667.416784
Cl1 0.00034 0.00089 0.00148
Cl2 -0.00191 -0.00266 0.00028
Cl3 0.00194 -0.00284 -0.00017
Cl4 0.00035 -0.00124 -0.00060
Cl5 0.00052 0.00017 0.00061
Cl6 0.00334 -0.00034 -0.00113
Cl7 -0.00846 0.00540 -0.00602
Cl8 -0.00016 -0.01304 0.05135
Cl9 0.00006 -0.00134 -0.00117
Cl10 0.00046 -0.00102 -0.00276
Cl11 -0.00121 0.00028 -0.00058
Cl12 0.00021 -0.00080 0.00049
Cl13 -0.00031 0.00169 -0.00224
Cl14 0.00780 0.00476 -0.00586
Cl15 -0.00235 -0.00221 0.00140
Cl16 0.00011 0.00032 -0.00124
Cl17 -0.00065 -0.00709 -0.00813
Cl18 -0.00039 0.00124 0.00266
Cl19 -0.00050 -0.00047 -0.00067
Cl20 0.00009 0.00130 0.00048
Cl21 0.00354 -0.00060 -0.00047
Cl22 0.00103 -0.00010 -0.00215
Cl23 -0.00250 0.00149 -0.00233
Cl24 -0.00238 -0.00107 0.00023
Mn1 0.00226 -0.00023 0.00230
Mn2 0.00091 0.00101 -0.00057
Co1 -0.00135 0.00252 0.00038
Sr1 -0.00216 -0.00099 -0.01157
Sr2 0.00156 0.00118 0.00189
Sr3 0.00025 0.00027 0.00066
Sr4 -0.00097 0.00014 0.00214
Sr5 0.00009 0.00069 0.00067
Sr6 0.00173 -0.00045 -0.00278
Eu1 -0.00093 0.01589 -0.00684
Eu2 0.00205 -0.00070 -0.00548
Eu3 -0.00245 -0.00205 -0.00428

Cl9 moved by 0.01500 0.00001 0.00000; energy -86667.416773
Cl1 0.00233 -0.00018 -0.00043
Cl2 0.00407 0.00133 0.00538
Cl3 0.00300 -0.00176 -0.00662
Cl4 0.00278 0.00041 -0.00015
Cl5 0.00026 -0.00007 -0.00056
Cl6 -0.00063 -0.00137 0.00172
Cl7 0.00013 0.00160 -0.00111
Cl8 -0.00001 0.00028 -0.00043
Cl9 -0.05328 0.00014 -0.00257
Cl10 0.00163 -0.00435 0.00096
Cl11 0.00165 0.00462 -0.00124
Cl12 0.00081 -0.00082 0.00074
Cl13 -0.00254 0.00133 -0.00056
Cl14 -0.00073 -0.00141 -0.00049
Cl15 0.00364 -0.00575 -0.00482
Cl16 0.00149 0.00038 0.00027
Cl17 -0.00124 0.00072 0.00266
Cl18 0.00006 0.00118 0.00282
Cl19 -0.00096 -0.00052 -0.00089
Cl20 -0.00143 -0.00054 -0.00038
Cl21 0.00434 -0.00078 0.00012
Cl22 0.00673 0.00207 0.00623
Cl23 0.00082 0.00007 0.00052
Cl24 -0.00373 -0.00105 0.00062
Mn1 0.00706 -0.00056 -0.00144
Mn2 0.00047 -0.00014 -0.00017
Co1 -0.00141 0.00420 -0.00300
Sr1 -0.00360 -0.00122 0.00113
Sr2 0.00388 0.00016 0.00158
Sr3 0.01355 -0.00632 0.00448
Sr4 0.00962 0.00626 -0.00156
Sr5 0.00084 0.00037 -0.00189
Sr6 0.00345 0.00018 -0.00020
Eu1 -0.00319 0.00014 -0.00013
Eu2 -0.00034 0.00083 -0.00088
Eu3 0.00047 0.00060 0.00028

Cl9 moved by -0.01500 -0.00001 0.00000; energy -86667.416771
Cl1 -0.00164 -0.00022 -0.00091
Cl2 -0.00289 -0.00192 -0.00610
Cl3 -0.00438 0.00137 0.00514
Cl4 -0.00196 0.00032 -0.00024
Cl5 0.00077 -0.00003 -0.00060
Cl6 -0.00046 -0.00160 0.00165
Cl7 0.00056 -0.00099 -0.00073
Cl8 -0.00077 0.00033 -0.00044
Cl9 0.05339 -0.00122 0.00102
Cl10 -0.00172 0.00292 -0.00339
Cl11 -0.00271 -0.00340 0.00319
Cl12 -0.00058 -0.00088 0.00085
Cl13 0.00200 -0.00121 -0.00075
Cl14 -0.00011 0.00144 -0.00077
Cl15 -0.00739 0.00110 0.00917
Cl16 -0.00127 0.00003 0.00003
Cl17 -0.00050 0.00067 0.00252
Cl18 0.00005 0.00116 0.00229
Cl19 -0.00100 -0.00056 -0.00054
Cl20 0.00141 -0.00048 -0.00060
Cl21 0.00258 -0.00079 0.00015
Cl22 -0.00560 -0.00253 -0.00910
Cl23 0.00106 0.00029 0.00045
Cl24 -0.00091 -0.00115 0.00105
Mn1 -0.00240 -0.00046 -0.00133
Mn2 0.00157 0.00247 -0.00421
Co1 -0.00133 0.00154 0.00067
Sr1 -0.00093 -0.00091 0.00111
Sr2 -0.00075 -0.00011 0.00139
Sr3 -0.01214 0.00782 -0.00355
Sr4 -0.01237 -0.00504 0.00523
Sr5 -0.00068 0.00025 -0.00199
Sr6 0.00003 0.00017 -0.00019
Eu1 0.00084 0.00020 -0.00003
Eu2 -0.00023 0.00146 -0.00080
Eu3 0.00044 -0.00004 0.00032

Cl9 moved by -0.00693 0.01330 0.00001; energy -86667.416639
Cl1 -0.00071 -0.00031 -0.00174
Cl2 0.00194 -0.00182 -0.00015
Cl3 -0.00532 -0.00034 0.00472
Cl4 -0.00066 -0.00060 -0.00029
Cl5 0.00058 0.00051 0.00093
Cl6 -0.00040 -0.00141 0.00170
Cl7 0.00184 0.00127 -0.00082
Cl8 -0.00055 0.00084 -0.00023
Cl9 0.02480 -0.06592 -0.00841
Cl10 -0.00445 0.00438 -0.00521
Cl11 0.00243 0.00221 -0.00071
Cl12 -0.00027 -0.00045 0.00120
Cl13 0.00180 0.01839 0.00144
Cl14 -0.00169 0.00228 -0.00069
Cl15 -0.00922 -0.00128 0.00866
Cl16 -0.00040 0.00218 0.00003
Cl17 -0.00073 0.00102 0.00382
Cl18 0.00011 0.00074 0.00266
Cl19 -0.00105 -0.00098 -0.00045
Cl20 0.00052 0.00055 -0.00352
Cl21 0.00308 -0.00108 0.00010
Cl22 0.00191 -0.00268 -0.00208
Cl23 0.00091 0.00033 0.00041
Cl24 -0.00173 -0.00196 -0.00081
Mn1 0.00019 0.00396 -0.00175
Mn2 0.00069 0.00411 -0.00246
Co1 -0.00077 0.00423 0.00034
Sr1 -0.00164 -0.00328 0.00202
Sr2 0.00072 0.01693 0.00697
Sr3 -0.01250 0.01192 -0.00330
Sr4 -0.00013 0.00537 0.00193
Sr5 -0.00030 -0.00112 -0.00116
Sr6 0.00095 0.00135 -0.00099
Eu1 -0.00026 0.00083 -0.00078
Eu2 -0.00097 0.00052 -0.00128
Eu3 0.00124 -0.00069 -0.00011

Cl9 moved by 0.00693 -0.01330 -0.00001; energy -86667.416669
Cl1 0.00142 -0.00009 0.00039
Cl2 -0.00083 0.00118 -0.00070
Cl3 0.00393 -0.00010 -0.00623
Cl4 0.00149 0.00131 -0.00010
Cl5 0.00045 -0.00061 -0.00205
Cl6 -0.00068 -0.00156 0.00166
Cl7 -0.00114 -0.00061 -0.00102
Cl8 -0.00023 -0.00023 -0.00064
Cl9 -0.02575 0.06345 0.00695
Cl10 0.00423 -0.00571 0.00270
Cl11 -0.00349 -0.00108 0.00269
Cl12 0.00051 -0.00124 0.00039
Cl13 -0.00245 -0.01883 -0.00287
Cl14 0.00083 -0.00222 -0.00055
Cl15 0.00549 -0.00328 -0.00427
Cl16 0.00064 -0.00172 0.00027
Cl17 -0.00102 0.00038 0.00135
Cl18 -0.00001 0.00159 0.00245
Cl19 -0.00091 -0.00010 -0.00098
Cl20 -0.00055 -0.00157 0.00257
Cl21 0.00383 -0.00049 0.00017
Cl22 -0.00059 0.00229 -0.00055
Cl23 0.00096 0.00003 0.00055
Cl24 -0.00290 -0.00025 0.00246
Mn1 0.00446 -0.00514 -0.00132
Mn2 0.00134 -0.00176 -0.00192
Co1 -0.00197 0.00156 -0.00265
Sr1 -0.00288 0.00119 0.00021
Sr2 0.00250 -0.01564 -0.00353
Sr3 0.01417 -0.01040 0.00429
Sr4 -0.00186 -0.00355 0.00144
Sr5 0.00045 0.00172 -0.00271
Sr6 0.00253 -0.00099 0.00060
Eu1 -0.00209 -0.00049 0.00063
Eu2 0.00039 0.00175 -0.00040
Eu3 -0.00032 0.00125 0.00071

Cl9 moved by -0.00007 -0.00166 0.01491; energy -86667.416836
Cl1 0.00042 -0.00050 -0.00003
Cl2 0.00652 0.00130 0.00516
Cl3 -0.00674 0.00126 0.00477
Cl4 0.00040 0.00072 -0.00132
Cl5 0.00052 0.00048 0.00020
Cl6 -0.00083 -0.00174 0.00265
Cl7 0.00069 0.00017 -0.00118
Cl8 -0.00040 0.00087 0.00026
Cl9 -0.00155 -0.00243 -0.04490
Cl10 0.00158 -0.00322 -0.00130
Cl11 -0.00231 -0.00198 0.00078
Cl12 0.00009 -0.00064 0.00203
Cl13 -0.00009 0.00429 -0.00428
Cl14 -0.00079 -0.00021 -0.00091
Cl15 -0.01024 0.00054 0.00629
Cl16 0.00006 0.00007 -0.00159
Cl17 -0.00094 0.00129 0.00496
Cl18 0.00030 0.00125 0.00398
Cl19 -0.00118 -0.00051 0.00073
Cl20 0.00027 -0.00404 0.00492
Cl21 0.00350 -0.00098 0.00071
Cl22 0.00926 0.00143 0.00332
Cl23 0.00120 -0.00018 0.00142
Cl24 -0.00233 -0.00555 0.00956
Mn1 0.00236 -0.00074 0.00171
Mn2 0.00270 0.00279 -0.00365
Co1 -0.00287 0.00451 -0.00278
Sr1 -0.00217 -0.00202 0.00335
Sr2 0.00162 0.00424 0.00579
Sr3 0.00551 -0.00212 0.00613
Sr4 -0.00536 -0.00144 0.00712
Sr5 0.00020 0.00080 -0.00195
Sr6 0.00179 -0.00012 -0.00469
Eu1 -0.00120 0.00086 -0.00267
Eu2 0.00000 0.00115 -0.00285
Eu3 0.00001 0.00046 -0.00178

Cl9 moved by 0.00007 0.00166 -0.01491; energy -86667.416843
Cl1 0.00026 0.00009 -0.00135
Cl2 -0.00524 -0.00188 -0.00589
Cl3 0.00526 -0.00163 -0.00627
Cl4 0.00042 -0.00001 0.00093
Cl5 0.00051 -0.00058 -0.00137
Cl6 -0.00025 -0.00122 0.00071
Cl7 -0.00001 0.00047 -0.00067
Cl8 -0.00038 -0.00026 -0.00114
Cl9 0.00168 0.00052 0.04468
Cl10 -0.00168 0.00175 -0.00106
Cl11 0.00125 0.00315 0.00123
Cl12 0.00015 -0.00106 -0.00045
Cl13 -0.00045 -0.00420 0.00301
Cl14 -0.00004 0.00027 -0.00035
Cl15 0.00655 -0.00515 -0.00183
Cl16 0.00017 0.00036 0.00191
Cl17 -0.00080 0.00010 0.00020
Cl18 -0.00020 0.00109 0.00112
Cl19 -0.00077 -0.00057 -0.00217
Cl20 -0.00028 0.00292 -0.00577
Cl21 0.00342 -0.00059 -0.00045
Cl22 -0.00819 -0.00186 -0.00608
Cl23 0.00068 0.00055 -0.00046
Cl24 -0.00230 0.00353 -0.00828
Mn1 0.00228 -0.00071 -0.00507
Mn2 -0.00069 -0.00047 -0.00074
Co1 0.00017 0.00122 0.00044
Sr1 -0.00236 -0.00009 -0.00110
Sr2 0.00150 -0.00407 -0.00285
Sr3 -0.00476 0.00417 -0.00561
Sr4 0.00328 0.00317 -0.00381
Sr5 -0.00004 -0.00019 -0.00196
Sr6 0.00169 0.00046 0.00432
Eu1 -0.00115 -0.00051 0.00253
Eu2 -0.00056 0.00114 0.00119
Eu3 0.00088 0.00011 0.00241

Cl10 moved by 0.01500 0.00001 0.00000; energy -86667.416871
Cl1 0.00037 0.00008 -0.00074
Cl2 0.00129 -0.00051 -0.00037
Cl3 -0.00131 -0.00014 -0.00107
Cl4 0.00272 0.00345 -0.00150
Cl5 0.00023 0.00018 0.00045
Cl6 0.00074 -0.00214 0.00085
Cl7 0.00166 0.00025 -0.00095
Cl8 -0.00037 0.00012 -0.00095
Cl9 0.00174 -0.00521 0.00068
Cl10 -0.04023 -0.00527 -0.00720
Cl11 0.00256 -0.00021 0.00103
Cl12 -0.00008 0.00045 -0.00042
Cl13 0.00094 -0.00243 -0.00094
Cl14 -0.00172 -0.00061 -0.00144
Cl15 -0.00167 -0.00231 0.00232
Cl16 0.00228 0.00461 0.00218
Cl17 -0.00096 0.00049 0.00268
Cl18 -0.00067 0.00167 0.00240
Cl19 -0.00014 -0.00031 -0.00075
Cl20 -0.00002 -0.00059 -0.00039
Cl21 0.01169 0.00188 0.00756
Cl22 -0.00050 0.00192 -0.00133
Cl23 -0.00066 -0.00058 0.00051
Cl24 0.00254 -0.00697 -0.00538
Mn1 0.00327 0.00148 -0.00184
Mn2 -0.00272 0.00085 -0.00140
Co1 0.00680 0.00387 -0.00044
Sr1 -0.00407 0.00055 0.00373
Sr2 0.00889 -0.00004 0.00469
Sr3 -0.00004 0.00081 0.00011
Sr4 -0.00100 -0.00006 0.00197
Sr5 0.00755 0.00323 -0.00349
Sr6 0.00210 0.00032 0.00051
Eu1 -0.00137 -0.00003 -0.00102
Eu2 -0.00084 0.00087 -0.00069
Eu3 0.00099 0.00034 0.00061

Cl10 moved by -0.01500 -0.00001 0.00000; energy -86667.416874
Cl1 0.00032 -0.00048 -0.00062
Cl2 -0.00014 -0.00012 -0.00044
Cl3 -0.00004 -0.00027 -0.00051
Cl4 -0.00193 -0.00279 0.00113
Cl5 0.00079 -0.00028 -0.00158
Cl6 -0.00182 -0.00082 0.00251
Cl7 -0.00099 0.00040 -0.00088
Cl8 -0.00040 0.00049 0.00009
Cl9 -0.00161 0.00283 -0.00171
Cl10 0.03971 0.00354 0.00474
Cl11 -0.00359 0.00134 0.00094
Cl12 0.00031 -0.00213 0.00200
Cl13 -0.00151 0.00249 -0.00038
Cl14 0.00088 0.00065 0.00017
Cl15 -0.00216 -0.00224 0.00217
Cl16 -0.00203 -0.00412 -0.00185
Cl17 -0.00078 0.00090 0.00248
Cl18 0.00078 0.00066 0.00272
Cl19 -0.00182 -0.00077 -0.00068
Cl20 0.00000 -0.00043 -0.00057
Cl21 -0.00488 -0.00351 -0.00748
Cl22 0.00173 -0.00225 -0.00137
Cl23 0.00253 0.00090 0.00055
Cl24 -0.00718 0.00471 0.00688
Mn1 0.00141 -0.00251 -0.00091
Mn2 0.00475 0.00150 -0.00296
Co1 -0.00952 0.00190 -0.00187
Sr1 -0.00063 -0.00266 -0.00137
Sr2 -0.00548 0.00021 -0.00134
Sr3 0.00067 0.00132 0.00046
Sr4 -0.00098 0.00184 0.00139
Sr5 -0.00699 -0.00231 -0.00070
Sr6 0.00141 0.00002 -0.00091
Eu1 -0.00100 0.00038 0.00086
Eu2 0.00027 0.00141 -0.00099
Eu3 -0.00008 0.00023 -0.00001

Cl10 moved by -0.00693 0.01330 0.00001; energy -86667.416861
Cl1 0.00048 0.00006 -0.00038
Cl2 0.00035 -0.00042 -0.00041
Cl3 -0.00044 -0.00035 -0.00087
Cl4 0.00098 0.00035 -0.00051
Cl5 0.00074 -0.00026 -0.00070
Cl6 -0.00030 -0.00207 0.00157
Cl7 -0.00010 0.00039 -0.00066
Cl8 -0.00051 0.00018 0.00002
Cl9 -0.00387 0.00397 -0.00289
Cl10 0.01454 -0.03840 -0.01962
Cl11 -0.00134 0.00015 0.00054
Cl12 0.00038 -0.00064 0.00078
Cl13 -0.00236 0.00317 -0.00055
Cl14 -0.00023 0.00263 0.00455
Cl15 -0.00229 -0.00152 0.00196
Cl16 0.00295 0.00283 0.00127
Cl17 -0.00112 0.00107 0.00282
Cl18 0.00063 0.00070 0.00336
Cl19 -0.00165 -0.00028 -0.00008
Cl20 -0.00021 -0.00015 -0.00038
Cl21 0.00341 -0.00226 -0.00091
Cl22 0.00071 0.00576 -0.00082
Cl23 0.00113 -0.00159 -0.00115
Cl24 -0.01095 0.00338 0.00746
Mn1 0.00364 -0.00344 -0.00083
Mn2 0.00282 0.00108 -0.00169
Co1 -0.00219 0.01946 0.01140
Sr1 -0.00068 0.00020 -0.00009
Sr2 -0.00305 0.00280 -0.00126
Sr3 0.00111 -0.00084 0.00023
Sr4 -0.00170 -0.00061 0.00210
Sr5 -0.00144 0.00263 -0.00088
Sr6 0.00160 0.00074 -0.00110
Eu1 -0.00118 0.00053 -0.00037
Eu2 -0.00025 0.00088 -0.00132
Eu3 0.00039 -0.00012 -0.00062

Cl10 moved by 0.00693 -0.01330 -0.00001; energy -86667.416878
Cl1 0.00021 -0.00046 -0.00099
Cl2 0.00080 -0.00020 -0.00040
Cl3 -0.00091 -0.00006 -0.00071
Cl4 -0.00016 0.00037 0.00011
Cl5 0.00029 0.00015 -0.00045
Cl6 -0.00078 -0.00089 0.00179
Cl7 0.00077 0.00024 -0.00118
Cl8 -0.00027 0.00043 -0.00089
Cl9 0.00413 -0.00647 0.00194
Cl10 -0.01460 0.03741 0.01777
Cl11 0.00026 0.00100 0.00144
Cl12 -0.00014 -0.00106 0.00081
Cl13 0.00174 -0.00309 -0.00075
Cl14 -0.00061 -0.00255 -0.00570
Cl15 -0.00153 -0.00303 0.00254
Cl16 -0.00269 -0.00238 -0.00095
Cl17 -0.00063 0.00031 0.00234
Cl18 -0.00054 0.00164 0.00174
Cl19 -0.00030 -0.00080 -0.00136
Cl20 0.00019 -0.00087 -0.00058
Cl21 0.00356 0.00069 0.00120
Cl22 0.00049 -0.00624 -0.00192
Cl23 0.00076 0.00193 0.00215
Cl24 0.00646 -0.00562 -0.00602
Mn1 0.00102 0.00242 -0.00192
Mn2 -0.00081 0.00124 -0.00268
Co1 -0.00077 -0.01400 -0.01439
Sr1 -0.00386 -0.00229 0.00233
Sr2 0.00618 -0.00260 0.00428
Sr3 -0.00051 0.00296 0.00033
Sr4 -0.00026 0.00240 0.00125
Sr5 0.00155 -0.00204 -0.00297
Sr6 0.00189 -0.00040 0.00071
Eu1 -0.00117 -0.00018 0.00022
Eu2 -0.00031 0.00141 -0.00035
Eu3 0.00051 0.00069 0.00122

Cl10 moved by -0.00007 -0.00166 0.01491; energy -86667.416683
Cl1 0.00061 0.00006 0.00036
Cl2 0.00084 -0.00067 0.00081
Cl3 -0.00086 -0.00119 0.00180
Cl4 -0.00138 -0.00156 0.00002
Cl5 0.00015 -0.00011 0.00197
Cl6 -0.00087 -0.00182 0.00292
Cl7 0.00045 0.00144 -0.00002
Cl8 -0.00037 0.00009 0.00108
Cl9 0.00263 -0.00489 -0.00078
Cl10 -0.00546 -0.01920 -0.06649
Cl11 -0.00056 0.00012 -0.00143
Cl12 0.00021 -0.00161 0.00193
Cl13 -0.00084 0.00105 -0.00197
Cl14 -0.00088 0.00614 0.00828
Cl15 -0.00196 -0.00155 0.00103
Cl16 0.00184 0.00212 -0.00117
Cl17 -0.00088 0.00087 0.00283
Cl18 -0.00033 0.00231 0.00411
Cl19 -0.00123 0.00008 0.00074
Cl20 -0.00035 -0.00015 0.00069
Cl21 0.01188 0.00136 0.00429
Cl22 0.00016 0.00278 -0.00321
Cl23 0.00037 -0.00335 0.01261
Cl24 -0.01154 0.00426 0.00462
Mn1 0.00285 -0.00210 0.00161
Mn2 0.00125 0.00050 0.00009
Co1 0.00266 0.01543 0.02187
Sr1 0.00211 -0.00188 0.00049
Sr2 0.00337 -0.00047 0.00619
Sr3 0.00019 0.00008 0.00054
Sr4 -0.00098 0.00185 0.00198
Sr5 -0.00399 -0.00187 0.00578
Sr6 0.00233 -0.00025 -0.00380
Eu1 -0.00139 0.00009 -0.00335
Eu2 -0.00011 0.00086 -0.00294
Eu3 0.00007 0.00116 -0.00351

Cl10 moved by 0.00007 0.00166 -0.01491; energy -86667.416710
Cl1 0.00008 -0.00047 -0.00173
Cl2 0.00032 0.00004 -0.00162
Cl3 -0.00050 0.00075 -0.00335
Cl4 0.00219 0.00226 -0.00043
Cl5 0.00089 0.00001 -0.00312
Cl6 -0.00021 -0.00115 0.00046
Cl7 0.00024 -0.00079 -0.00182
Cl8 -0.00041 0.00053 -0.00194
Cl9 -0.00249 0.00252 -0.00028
Cl10 0.00507 0.01876 0.06547
Cl11 -0.00053 0.00102 0.00340
Cl12 0.00003 -0.00009 -0.00033
Cl13 0.00031 -0.00104 0.00064
Cl14 0.00002 -0.00592 -0.00931
Cl15 -0.00186 -0.00301 0.00347
Cl16 -0.00165 -0.00172 0.00144
Cl17 -0.00086 0.00052 0.00234
Cl18 0.00044 0.00001 0.00101
Cl19 -0.00072 -0.00116 -0.00217
Cl20 0.00032 -0.00087 -0.00165
Cl21 -0.00505 -0.00297 -0.00404
Cl22 0.00106 -0.00311 0.00052
Cl23 0.00152 0.00380 -0.01198
Cl24 0.00699 -0.00650 -0.00302
Mn1 0.00182 0.00109 -0.00437
Mn2 0.00076 0.00184 -0.00447
Co1 -0.00571 -0.01112 -0.02573
Sr1 -0.00672 -0.00022 0.00187
Sr2 0.00014 0.00063 -0.00278
Sr3 0.00042 0.00204 0.00005
Sr4 -0.00099 -0.00004 0.00140
Sr5 0.00450 0.00270 -0.00989
Sr6 0.00114 0.00061 0.00340
Eu1 -0.00095 0.00026 0.00318
Eu2 -0.00046 0.00142 0.00125
Eu3 0.00084 -0.00062 0.00410

Cl11 moved by 0.01500 0.00001 0.00000; energy -86667.416848
Cl1 0.00036 -0.00054 -0.00056
Cl2 -0.00020 -0.00031 -0.00017
Cl3 0.00015 -0.00004 -0.00076
Cl4 0.00382 -0.00437 0.00219
Cl5 0.00034 -0.00032 -0.00171
Cl6 -0.00176 -0.00104 0.00200
Cl7 -0.00097 0.00069 -0.00045
Cl8 -0.00040 0.00052 0.00026
Cl9 0.00223 0.00328 -0.00179
Cl10 0.00301 -0.00006 -0.00113
Cl11 -0.04264 0.00574 0.00471
Cl12 -0.00003 -0.00214 0.00197
Cl13 0.00124 0.00362 -0.00036
Cl14 0.00126 0.00019 -0.00055
Cl15 -0.00256 -0.00353 0.00230
Cl16 0.00221 -0.00453 -0.00187
Cl17 -0.00092 0.00093 0.00252
Cl18 0.00082 0.00096 0.00254
Cl19 -0.00136 -0.00077 -0.00112
Cl20 -0.00003 -0.00045 -0.00055
Cl21 0.01128 -0.00266 -0.00638
Cl22 0.00097 -0.00019 -0.00144
Cl23 0.00223 0.00085 0.00112
Cl24 0.00237 0.00381 0.00666
Mn1 0.00268 -0.00271 -0.00081
Mn2 0.00593 -0.00109 -0.00302
Co1 -0.00487 0.00312 -0.00195
Sr1 -0.00081 -0.00280 0.00089
Sr2 0.00951 0.00015 -0.00221
Sr3 0.00060 0.00193 0.00011
Sr4 -0.00150 0.00137 0.00182
Sr5 0.00611 -0.00165 -0.00105
Sr6 0.00199 -0.00001 -0.00093
Eu1 -0.00125 0.00039 0.00073
Eu2 0.00028 0.00117 -0.00115
Eu3 -0.00011 0.00051 0.00011

Cl11 moved by -0.01500 -0.00001 0.00000; energy -86667.416862
Cl1 0.00033 0.00014 -0.00080
Cl2 0.00135 -0.00031 -0.00064
Cl3 -0.00150 -0.00038 -0.00082
Cl4 -0.00296 0.00501 -0.00254
Cl5 0.00070 0.00021 0.00058
Cl6 0.00068 -0.00194 0.00143
Cl7 0.00165 -0.00007 -0.00141
Cl8 -0.00039 0.00010 -0.00112
Cl9 -0.00212 -0.00567 0.00077
Cl10 -0.00314 -0.00145 -0.00127
Cl11 0.04191 -0.00482 -0.00305
Cl12 0.00027 0.00046 -0.00039
Cl13 -0.00176 -0.00355 -0.00095
Cl14 -0.00209 -0.00013 -0.00070
Cl15 -0.00126 -0.00097 0.00219
Cl16 -0.00201 0.00502 0.00220
Cl17 -0.00082 0.00045 0.00264
Cl18 -0.00072 0.00138 0.00256
Cl19 -0.00059 -0.00030 -0.00030
Cl20 0.00001 -0.00058 -0.00041
Cl21 -0.00428 0.00104 0.00649
Cl22 0.00026 -0.00020 -0.00126
Cl23 -0.00036 -0.00049 -0.00015
Cl24 -0.00699 -0.00607 -0.00516
Mn1 0.00197 0.00169 -0.00194
Mn2 -0.00395 0.00343 -0.00135
Co1 0.00214 0.00264 -0.00036
Sr1 -0.00343 0.00071 0.00161
Sr2 -0.00674 0.00003 0.00564
Sr3 0.00002 0.00018 0.00047
Sr4 -0.00048 0.00043 0.00154
Sr5 -0.00628 0.00254 -0.00311
Sr6 0.00149 0.00035 0.00053
Eu1 -0.00109 -0.00004 -0.00089
Eu2 -0.00085 0.00113 -0.00053
Eu3 0.00102 0.00005 0.00049

Cl11 moved by -0.00693 0.01330 0.00001; energy -86667.416818
Cl1 0.00018 0.00038 -0.00052
Cl2 0.00102 -0.00044 -0.00084
Cl3 -0.00119 -0.00049 -0.00085
Cl4 -0.00413 0.00498 -0.00313
Cl5 0.00046 -0.00003 0.00032
Cl6 0.00032 -0.00302 0.00014
Cl7 0.00127 0.00232 0.00309
Cl8 -0.00026 0.00000 -0.00052
Cl9 0.00260 0.00027 -0.00181
Cl10 -0.00215 -0.00186 -0.00172
Cl11 0.02382 -0.04163 -0.02021
Cl12 -0.00002 0.00063 -0.00035
Cl13 0.00148 0.00164 -0.00057
Cl14 -0.00135 0.00002 -0.00042
Cl15 -0.00106 0.00316 0.00196
Cl16 -0.00501 0.00774 0.00334
Cl17 -0.00057 0.00087 0.00287
Cl18 -0.00002 0.00167 0.00316
Cl19 -0.00076 -0.00017 0.00045
Cl20 0.00019 -0.00022 -0.00029
Cl21 -0.00397 -0.00025 0.00525
Cl22 0.00064 0.00051 -0.00158
Cl23 -0.00050 -0.00117 -0.00014
Cl24 0.00201 -0.00214 0.00199
Mn1 0.00073 -0.00160 -0.00121
Mn2 -0.00508 0.01787 0.01085
Co1 0.00002 0.00288 0.00005
Sr1 -0.00368 0.00209 0.00129
Sr2 -0.00092 0.00261 0.00192
Sr3 0.00072 -0.00144 0.00095
Sr4 -0.00126 -0.00168 0.00149
Sr5 -0.00431 0.00476 -0.00201
Sr6 0.00165 0.00092 -0.00044
Eu1 -0.00109 0.00038 -0.00108
Eu2 -0.00074 0.00071 -0.00142
Eu3 0.00094 -0.00026 -0.00006

Cl11 moved by 0.00693 -0.01330 -0.00001; energy -86667.416794
Cl1 0.00051 -0.00079 -0.00085
Cl2 0.00013 -0.00017 0.00001
Cl3 -0.00016 0.00008 -0.00073
Cl4 0.00507 -0.00436 0.00282
Cl5 0.00057 -0.00008 -0.00148
Cl6 -0.00139 0.00004 0.00324
Cl7 -0.00057 -0.00170 -0.00491
Cl8 -0.00052 0.00061 -0.00036
Cl9 -0.00249 -0.00259 0.00077
Cl10 0.00206 0.00035 -0.00066
Cl11 -0.02465 0.04321 0.02343
Cl12 0.00026 -0.00231 0.00192
Cl13 -0.00202 -0.00163 -0.00073
Cl14 0.00051 0.00002 -0.00084
Cl15 -0.00278 -0.00780 0.00253
Cl16 0.00507 -0.00710 -0.00293
Cl17 -0.00118 0.00051 0.00229
Cl18 0.00013 0.00066 0.00194
Cl19 -0.00120 -0.00091 -0.00189
Cl20 -0.00020 -0.00081 -0.00068
Cl21 0.01094 -0.00131 -0.00505
Cl22 0.00059 -0.00090 -0.00112
Cl23 0.00237 0.00152 0.00108
Cl24 -0.00659 0.00001 -0.00034
Mn1 0.00394 0.00059 -0.00156
Mn2 0.00723 -0.01631 -0.01640
Co1 -0.00275 0.00287 -0.00237
Sr1 -0.00076 -0.00418 0.00099
Sr2 0.00395 -0.00247 0.00115
Sr3 -0.00008 0.00355 -0.00041
Sr4 -0.00074 0.00348 0.00186
Sr5 0.00403 -0.00387 -0.00221
Sr6 0.00183 -0.00057 0.00006
Eu1 -0.00125 -0.00003 0.00094
Eu2 0.00017 0.00158 -0.00024
Eu3 -0.00003 0.00082 0.00068

Cl11 moved by -0.00007 -0.00166 0.01491; energy -86667.416765
Cl1 0.00013 0.00003 0.00032
Cl2 0.00073 -0.00152 0.00244
Cl3 -0.00086 -0.00054 0.00035
Cl4 0.00299 -0.00240 0.00025
Cl5 0.00072 -0.00002 0.00182
Cl6 -0.00036 -0.00401 0.00987
Cl7 0.00064 0.00573 0.00660
Cl8 -0.00036 0.00014 0.00107
Cl9 -0.00260 -0.00469 -0.00087
Cl10 0.00008 -0.00113 -0.00360
Cl11 0.00310 -0.01646 -0.05729
Cl12 0.00001 -0.00165 0.00205
Cl13 0.00017 0.00106 -0.00218
Cl14 -0.00041 0.00133 0.00012
Cl15 -0.00155 0.00002 0.00087
Cl16 -0.00130 0.00184 -0.00136
Cl17 -0.00087 0.00089 0.00287
Cl18 0.00031 0.00188 0.00397
Cl19 -0.00090 0.00004 0.00099
Cl20 0.00025 -0.00025 0.00057
Cl21 -0.00485 0.00077 0.00425
Cl22 0.00073 0.00077 -0.00260
Cl23 0.00113 -0.00027 0.00168
Cl24 0.00715 0.00381 0.00531
Mn1 0.00190 -0.00207 0.00149
Mn2 -0.00189 0.01360 0.01524
Co1 -0.00155 0.00243 0.00085
Sr1 -0.00433 -0.00189 0.00270
Sr2 -0.00175 -0.00048 0.00784
Sr3 0.00037 0.00212 0.00062
Sr4 -0.00098 0.00017 0.00213
Sr5 0.00350 -0.00129 0.00501
Sr6 0.00149 0.00002 -0.00373
Eu1 -0.00117 0.00025 -0.00340
Eu2 0.00008 0.00191 -0.00446
Eu3 0.00024 -0.00008 -0.00184

Cl11 moved by 0.00007 0.00166 -0.01491; energy -86667.416734
Cl1 0.00056 -0.00043 -0.00169
Cl2 0.00042 0.00088 -0.00321
Cl3 -0.00050 0.00013 -0.00193
Cl4 -0.00216 0.00310 -0.00066
Cl5 0.00031 -0.00008 -0.00296
Cl6 -0.00073 0.00111 -0.00670
Cl7 0.00006 -0.00496 -0.00827
Cl8 -0.00041 0.00047 -0.00194
Cl9 0.00271 0.00233 -0.00020
Cl10 -0.00015 -0.00036 0.00121
Cl11 -0.00385 0.01839 0.05991
Cl12 0.00022 -0.00004 -0.00045
Cl13 -0.00074 -0.00106 0.00085
Cl14 -0.00043 -0.00125 -0.00137
Cl15 -0.00227 -0.00453 0.00363
Cl16 0.00155 -0.00144 0.00164
Cl17 -0.00087 0.00049 0.00231
Cl18 -0.00021 0.00046 0.00113
Cl19 -0.00105 -0.00112 -0.00241
Cl20 -0.00026 -0.00077 -0.00154
Cl21 0.01186 -0.00238 -0.00402
Cl22 0.00050 -0.00117 -0.00010
Cl23 0.00075 0.00064 -0.00071
Cl24 -0.01189 -0.00605 -0.00373
Mn1 0.00275 0.00107 -0.00426
Mn2 0.00416 -0.01236 -0.02053
Co1 -0.00117 0.00331 -0.00318
Sr1 -0.00002 -0.00019 -0.00029
Sr2 0.00444 0.00065 -0.00442
Sr3 0.00024 0.00002 -0.00002
Sr4 -0.00099 0.00162 0.00125
Sr5 -0.00367 0.00212 -0.00912
Sr6 0.00201 0.00034 0.00333
Eu1 -0.00119 0.00011 0.00323
Eu2 -0.00065 0.00036 0.00277
Eu3 0.00067 0.00063 0.00245

Cl12 moved by 0.01500 0.00001 0.00000; energy -86667.416808
Cl1 -0.00082 -0.00022 -0.00069
Cl2 0.00056 -0.00046 -0.00030
Cl3 -0.00062 -0.00014 -0.00094
Cl4 0.00007 0.00032 -0.00021
Cl5 -0.00180 0.00009 -0.00040
Cl6 0.00112 -0.00800 0.00128
Cl7 0.00020 -0.00009 -0.00259
Cl8 0.00247 0.00028 -0.00052
Cl9 0.00076 -0.00125 -0.00056
Cl10 -0.00023 -0.00055 -0.00108
Cl11 -0.00070 0.00034 0.00086
Cl12 -0.04863 0.00189 0.00358
Cl13 0.00020 0.00005 -0.00067
Cl14 -0.00053 0.00045 0.00068
Cl15 0.00225 -0.00502 -0.00231
Cl16 -0.00036 0.00024 0.00019
Cl17 0.00166 0.00075 0.00262
Cl18 0.00428 0.00785 0.00123
Cl19 0.00388 -0.00839 0.00125
Cl20 0.00144 -0.00075 -0.00035
Cl21 0.00350 -0.00083 0.00013
Cl22 0.00414 0.00269 0.00238
Cl23 0.00229 0.00625 0.00023
Cl24 -0.00183 -0.00117 0.00081
Mn1 -0.00055 -0.00047 -0.00157
Mn2 0.00086 0.00388 -0.00207
Co1 -0.00171 0.00022 -0.00081
Sr1 -0.00287 -0.00101 0.00117
Sr2 0.00207 0.00014 0.00149
Sr3 0.00044 0.00127 0.00087
Sr4 -0.00099 0.00066 0.00118
Sr5 0.00364 0.00000 -0.00182
Sr6 0.00127 0.00033 -0.00014
Eu1 -0.00049 0.00031 -0.00004
Eu2 0.01412 -0.00072 -0.00941
Eu3 0.01091 0.00108 0.00649

Cl12 moved by -0.01500 -0.00001 0.00000; energy -86667.416805
Cl1 0.00151 -0.00019 -0.00066
Cl2 0.00059 -0.00016 -0.00051
Cl3 -0.00073 -0.00027 -0.00064
Cl4 0.00075 0.00039 -0.00018
Cl5 0.00283 -0.00014 -0.00067
Cl6 -0.00221 0.00498 0.00209
Cl7 0.00047 0.00072 0.00071
Cl8 -0.00324 0.00030 -0.00036
Cl9 -0.00063 -0.00109 -0.00048
Cl10 0.00016 -0.00094 -0.00131
Cl11 -0.00040 0.00081 0.00112
Cl12 0.04877 -0.00375 -0.00047
Cl13 -0.00075 -0.00003 -0.00065
Cl14 -0.00030 -0.00040 -0.00196
Cl15 -0.00612 0.00053 0.00692
Cl16 0.00058 0.00020 0.00010
Cl17 -0.00341 0.00064 0.00256
Cl18 -0.00411 -0.00539 0.00383
Cl19 -0.00590 0.00746 -0.00273
Cl20 -0.00146 -0.00027 -0.00062
Cl21 0.00342 -0.00074 0.00013
Cl22 -0.00289 -0.00302 -0.00500
Cl23 -0.00041 -0.00594 0.00074
Cl24 -0.00280 -0.00099 0.00080
Mn1 0.00521 -0.00055 -0.00120
Mn2 0.00114 -0.00154 -0.00231
Co1 -0.00100 0.00553 -0.00152
Sr1 -0.00166 -0.00108 0.00109
Sr2 0.00106 0.00000 0.00150
Sr3 0.00016 0.00086 -0.00029
Sr4 -0.00097 0.00114 0.00218
Sr5 -0.00349 0.00072 -0.00218
Sr6 0.00222 0.00000 -0.00025
Eu1 -0.00186 0.00006 -0.00012
Eu2 -0.01376 0.00283 0.00693
Eu3 -0.01080 -0.00063 -0.00658

Cl12 moved by -0.00693 0.01330 0.00001; energy -86667.416702
Cl1 0.00086 0.00063 -0.00304
Cl2 0.00031 0.00016 -0.00067
Cl3 -0.00044 0.00014 -0.00093
Cl4 0.00055 0.00066 -0.00034
Cl5 0.00163 0.00352 0.00657
Cl6 -0.00485 0.00679 0.00312
Cl7 0.00027 0.00026 -0.00044
Cl8 -0.00174 -0.00005 -0.00048
Cl9 -0.00023 -0.00072 -0.00027
Cl10 0.00118 -0.00003 -0.00182
Cl11 -0.00162 0.00154 0.00043
Cl12 0.02520 -0.05657 0.00851
Cl13 -0.00053 -0.00036 -0.00053
Cl14 -0.00022 -0.00044 -0.00153
Cl15 -0.00584 -0.00084 0.00630
Cl16 0.00034 -0.00084 -0.00126
Cl17 -0.00208 0.00044 0.00265
Cl18 0.00361 0.00370 0.00189
Cl19 -0.01015 0.01017 -0.00372
Cl20 -0.00070 -0.00058 -0.00074
Cl21 0.00357 0.00006 0.00026
Cl22 0.00103 -0.00092 -0.00122
Cl23 0.00334 0.00273 0.00118
Cl24 -0.00261 0.00009 0.00102
Mn1 0.00363 -0.00048 -0.00125
Mn2 0.00210 -0.00260 -0.00350
Co1 -0.00193 0.00161 -0.00193
Sr1 -0.00196 -0.00107 0.00157
Sr2 0.00134 -0.00032 0.00172
Sr3 0.00030 0.00119 0.00034
Sr4 -0.00101 0.00130 0.00220
Sr5 -0.00215 0.02635 -0.01971
Sr6 0.00206 -0.00239 -0.00036
Eu1 -0.00153 -0.00266 0.00022
Eu2 -0.01087 0.00588 0.00570
Eu3 -0.00089 0.00367 0.00003

Cl12 moved by 0.00693 -0.01330 -0.00001; energy -86667.416722
Cl1 -0.00017 -0.00104 0.00166
Cl2 0.00083 -0.00078 -0.00015
Cl3 -0.00091 -0.00054 -0.00065
Cl4 0.00027 0.00005 -0.00005
Cl5 -0.00062 -0.00360 -0.00778
Cl6 0.00391 -0.00996 0.00022
Cl7 0.00041 0.00037 -0.00139
Cl8 0.00095 0.00067 -0.00039
Cl9 0.00035 -0.00162 -0.00077
Cl10 -0.00128 -0.00147 -0.00056
Cl11 0.00055 -0.00040 0.00156
Cl12 -0.02485 0.05573 -0.00746
Cl13 -0.00001 0.00038 -0.00078
Cl14 -0.00062 0.00050 0.00029
Cl15 0.00195 -0.00372 -0.00171
Cl16 -0.00011 0.00128 0.00158
Cl17 0.00033 0.00094 0.00250
Cl18 -0.00348 -0.00138 0.00321
Cl19 0.00786 -0.01093 0.00213
Cl20 0.00068 -0.00045 -0.00022
Cl21 0.00336 -0.00162 0.00001
Cl22 0.00017 0.00051 -0.00150
Cl23 -0.00148 -0.00234 -0.00022
Cl24 -0.00204 -0.00226 0.00059
Mn1 0.00105 -0.00052 -0.00150
Mn2 -0.00008 0.00494 -0.00091
Co1 -0.00080 0.00413 -0.00038
Sr1 -0.00257 -0.00104 0.00065
Sr2 0.00179 0.00045 0.00123
Sr3 0.00031 0.00094 0.00022
Sr4 -0.00097 0.00050 0.00114
Sr5 0.00220 -0.02676 0.01684
Sr6 0.00146 0.00271 -0.00001
Eu1 -0.00085 0.00298 -0.00034
Eu2 0.01065 -0.00354 -0.00766
Eu3 0.00174 -0.00308 0.00056

Cl12 moved by -0.00007 -0.00166 0.01491; energy -86667.416725
Cl1 0.00043 -0.00256 0.00385
Cl2 0.00038 -0.00005 0.00017
Cl3 -0.00047 0.00010 -0.00017
Cl4 0.00047 0.00029 0.00076
Cl5 0.00055 0.00910 0.00955
Cl6 0.00074 -0.00232 -0.00128
Cl7 0.00028 0.00041 0.00060
Cl8 -0.00047 0.00244 0.00010
Cl9 0.00000 -0.00080 0.00074
Cl10 -0.00139 -0.00150 -0.00007
Cl11 0.00079 -0.00020 0.00225
Cl12 0.00202 0.01672 -0.05897
Cl13 -0.00029 -0.00042 0.00010
Cl14 -0.00036 0.00011 0.00080
Cl15 -0.00707 0.00076 0.00604
Cl16 0.00009 0.00083 0.00320
Cl17 -0.00088 0.00027 0.00049
Cl18 -0.00277 -0.00231 0.00162
Cl19 0.00227 -0.00444 -0.00164
Cl20 0.00009 -0.00116 0.00024
Cl21 0.00342 -0.00079 -0.00054
Cl22 0.00477 0.00276 0.00142
Cl23 -0.00031 -0.00095 -0.00208
Cl24 -0.00227 -0.00185 -0.00009
Mn1 0.00251 0.00048 -0.00056
Mn2 0.00068 0.00047 0.00000
Co1 -0.00097 0.00269 0.00110
Sr1 -0.00231 -0.00139 -0.00103
Sr2 0.00163 0.00021 -0.00233
Sr3 0.00016 0.00120 -0.00275
Sr4 -0.00093 0.00095 -0.00116
Sr5 0.00054 -0.02248 0.01617
Sr6 0.00173 -0.00016 0.00145
Eu1 -0.00116 0.00152 0.00108
Eu2 -0.00917 0.00164 0.01051
Eu3 0.00729 0.00048 0.01036

Cl12 moved by 0.00007 0.00166 -0.01491; energy -86667.416699
Cl1 0.00026 0.00222 -0.00534
Cl2 0.00077 -0.00057 -0.00098
Cl3 -0.00088 -0.00052 -0.00140
Cl4 0.00035 0.00042 -0.00116
Cl5 0.00048 -0.00942 -0.01089
Cl6 -0.00185 -0.00058 0.00464
Cl7 0.00041 0.00023 -0.00243
Cl8 -0.00031 -0.00185 -0.00098
Cl9 0.00012 -0.00154 -0.00178
Cl10 0.00129 -0.00001 -0.00232
Cl11 -0.00185 0.00134 -0.00026
Cl12 -0.00181 -0.01703 0.06061
Cl13 -0.00025 0.00044 -0.00141
Cl14 -0.00048 -0.00005 -0.00205
Cl15 0.00313 -0.00524 -0.00147
Cl16 0.00013 -0.00040 -0.00287
Cl17 -0.00087 0.00111 0.00466
Cl18 0.00287 0.00464 0.00350
Cl19 -0.00422 0.00335 0.00023
Cl20 -0.00011 0.00014 -0.00120
Cl21 0.00350 -0.00078 0.00080
Cl22 -0.00347 -0.00309 -0.00407
Cl23 0.00221 0.00137 0.00303
Cl24 -0.00237 -0.00033 0.00169
Mn1 0.00215 -0.00147 -0.00218
Mn2 0.00132 0.00188 -0.00434
Co1 -0.00173 0.00306 -0.00338
Sr1 -0.00222 -0.00071 0.00326
Sr2 0.00150 -0.00007 0.00530
Sr3 0.00047 0.00093 0.00331
Sr4 -0.00105 0.00084 0.00451
Sr5 -0.00036 0.02187 -0.01938
Sr6 0.00176 0.00051 -0.00186
Eu1 -0.00118 -0.00116 -0.00126
Eu2 0.00919 0.00053 -0.01250
Eu3 -0.00691 0.00000 -0.01006

Cl13 moved by 0.01500 0.00001 0.00000; energy -86667.417020
Cl1 0.00141 -0.00017 -0.00076
Cl2 0.00050 0.00025 -0.00024
Cl3 -0.00087 -0.00104 -0.00114
Cl4 0.00159 0.00011 -0.00011
Cl5 0.00128 -0.00009 -0.00055
Cl6 -0.00049 -0.00134 0.00183
Cl7 0.00387 0.00323 -0.00682
Cl8 -0.00069 0.00027 -0.00041
Cl9 -0.00221 -0.00001 -0.00023
Cl10 0.00120 -0.00244 -0.00195
Cl11 0.00095 0.00330 0.00176
Cl12 0.00059 -0.00089 0.00077
Cl13 -0.02000 -0.00089 0.00442
Cl14 0.00333 -0.00263 0.00438
Cl15 0.00236 0.00416 -0.00148
Cl16 0.00193 0.00037 0.00010
Cl17 -0.00175 0.00072 0.00234
Cl18 0.00001 0.00110 0.00289
Cl19 -0.00098 -0.00040 -0.00108
Cl20 -0.00089 -0.00040 -0.00027
Cl21 0.00382 -0.00083 0.00016
Cl22 0.00292 -0.00588 0.00180
Cl23 0.00099 0.00010 0.00034
Cl24 -0.00257 -0.00102 0.00079
Mn1 0.00522 0.00073 -0.00280
Mn2 0.00135 -0.00139 -0.00213
Co1 -0.00073 0.00496 -0.00124
Sr1 -0.00038 -0.00126 0.00125
Sr2 -0.00033 -0.00010 0.00155
Sr3 -0.00173 -0.00183 -0.00213
Sr4 0.00118 0.00147 0.00175
Sr5 -0.00168 0.00014 -0.00225
Sr6 0.00192 0.00011 -0.00017
Eu1 -0.00139 0.00022 -0.00001
Eu2 -0.00015 0.00126 -0.00002
Eu3 0.00043 0.00014 -0.00038

Cl13 moved by -0.01500 -0.00001 0.00000; energy -86667.417027
Cl1 -0.00072 -0.00024 -0.00060
Cl2 0.00065 -0.00086 -0.00057
Cl3 -0.00048 0.00064 -0.00043
Cl4 -0.00077 0.00063 -0.00028
Cl5 -0.00025 -0.00001 -0.00060
Cl6 -0.00059 -0.00162 0.00154
Cl7 -0.00323 -0.00264 0.00509
Cl8 -0.00009 0.00034 -0.00047
Cl9 0.00233 -0.00245 -0.00085
Cl10 -0.00126 0.00090 -0.00044
Cl11 -0.00205 -0.00221 0.00022
Cl12 -0.00036 -0.00080 0.00082
Cl13 0.01962 0.00086 -0.00625
Cl14 -0.00412 0.00264 -0.00553
Cl15 -0.00613 -0.00860 0.00590
Cl16 -0.00173 0.00007 0.00022
Cl17 0.00000 0.00066 0.00286
Cl18 0.00009 0.00123 0.00221
Cl19 -0.00098 -0.00068 -0.00036
Cl20 0.00088 -0.00064 -0.00070
Cl21 0.00310 -0.00074 0.00010
Cl22 -0.00170 0.00556 -0.00455
Cl23 0.00088 0.00027 0.00062
Cl24 -0.00207 -0.00116 0.00082
Mn1 -0.00060 -0.00195 0.00027
Mn2 0.00067 0.00371 -0.00224
Co1 -0.00199 0.00078 -0.00107
Sr1 -0.00416 -0.00076 0.00094
Sr2 0.00345 0.00025 0.00144
Sr3 0.00247 0.00401 0.00275
Sr4 -0.00341 0.00053 0.00179
Sr5 0.00184 0.00047 -0.00163
Sr6 0.00156 0.00024 -0.00022
Eu1 -0.00096 0.00012 -0.00015
Eu2 -0.00042 0.00103 -0.00166
Eu3 0.00049 0.00042 0.00098

Cl13 moved by -0.00693 0.01330 0.00001; energy -86667.416664
Cl1 -0.00022 -0.00063 -0.00051
Cl2 0.00129 0.00000 -0.00025
Cl3 -0.00121 0.00089 -0.00031
Cl4 -0.00025 0.00340 0.00043
Cl5 0.00021 0.00029 -0.00108
Cl6 -0.00049 -0.00135 0.00159
Cl7 0.00243 -0.00103 -0.00222
Cl8 -0.00029 0.00018 -0.00194
Cl9 0.00228 0.01767 0.00533
Cl10 -0.00275 0.00198 0.00029
Cl11 0.00193 0.00258 0.00196
Cl12 -0.00007 -0.00117 0.00039
Cl13 0.00816 -0.07245 0.03337
Cl14 -0.00542 0.00115 -0.00584
Cl15 0.00173 -0.00139 0.00158
Cl16 -0.00072 -0.00047 0.00035
Cl17 -0.00036 -0.00012 0.00005
Cl18 -0.00006 0.00127 0.00195
Cl19 -0.00084 -0.00048 -0.00087
Cl20 0.00049 -0.00103 -0.00001
Cl21 0.00312 -0.00019 0.00014
Cl22 -0.00556 0.00773 -0.00580
Cl23 0.00087 0.00041 0.00054
Cl24 -0.00197 0.00040 0.00059
Mn1 0.00189 0.02438 -0.02314
Mn2 0.00041 -0.00057 -0.00251
Co1 -0.00159 -0.00080 -0.00103
Sr1 -0.00357 0.00815 -0.00536
Sr2 0.00225 -0.00293 0.00085
Sr3 -0.00064 0.00527 -0.00016
Sr4 -0.00241 0.00568 0.00154
Sr5 0.00065 0.00102 -0.00272
Sr6 0.00159 -0.00031 0.00001
Eu1 -0.00101 -0.00044 0.00006
Eu2 -0.00007 0.00185 0.00050
Eu3 0.00019 0.00109 0.00221

Cl13 moved by 0.00693 -0.01330 -0.00001; energy -86667.416665
Cl1 0.00090 0.00022 -0.00086
Cl2 -0.00014 -0.00064 -0.00056
Cl3 -0.00013 -0.00131 -0.00126
Cl4 0.00106 -0.00272 -0.00084
Cl5 0.00083 -0.00039 -0.00006
Cl6 -0.00059 -0.00161 0.00177
Cl7 -0.00171 0.00172 0.00032
Cl8 -0.00049 0.00045 0.00110
Cl9 -0.00207 -0.01959 -0.00625
Cl10 0.00275 -0.00355 -0.00270
Cl11 -0.00304 -0.00145 0.00001
Cl12 0.00030 -0.00052 0.00120
Cl13 -0.00865 0.07144 -0.03431
Cl14 0.00465 -0.00108 0.00467
Cl15 -0.00561 -0.00324 0.00296
Cl16 0.00094 0.00092 -0.00004
Cl17 -0.00138 0.00151 0.00517
Cl18 0.00017 0.00106 0.00314
Cl19 -0.00112 -0.00060 -0.00056
Cl20 -0.00051 -0.00001 -0.00098
Cl21 0.00379 -0.00139 0.00012
Cl22 0.00667 -0.00801 0.00300
Cl23 0.00101 -0.00004 0.00042
Cl24 -0.00265 -0.00260 0.00103
Mn1 0.00302 -0.02431 0.01904
Mn2 0.00161 0.00295 -0.00186
Co1 -0.00114 0.00656 -0.00126
Sr1 -0.00099 -0.01105 0.00814
Sr2 0.00086 0.00306 0.00212
Sr3 0.00134 -0.00310 0.00078
Sr4 0.00002 -0.00357 0.00209
Sr5 -0.00050 -0.00043 -0.00117
Sr6 0.00189 0.00067 -0.00040
Eu1 -0.00134 0.00080 -0.00022
Eu2 -0.00051 0.00043 -0.00217
Eu3 0.00073 -0.00054 -0.00162

Cl13 moved by -0.00007 -0.00166 0.01491; energy -86667.416699
Cl1 0.00026 0.00008 0.00005
Cl2 0.00037 -0.00048 -0.00005
Cl3 -0.00045 -0.00022 -0.00033
Cl4 0.00016 -0.00104 -0.00176
Cl5 0.00042 -0.00033 0.00068
Cl6 -0.00045 -0.00155 0.00232
Cl7 -0.00651 -0.00294 0.00596
Cl8 -0.00035 0.00053 0.00135
Cl9 0.00002 -0.00117 -0.00465
Cl10 -0.00006 -0.00102 -0.00264
Cl11 -0.00064 0.00041 -0.00066
Cl12 0.00010 -0.00067 0.00162
Cl13 0.00518 0.04906 -0.05716
Cl14 0.00508 -0.00232 0.00380
Cl15 -0.00794 -0.00719 0.00345
Cl16 0.00004 0.00018 -0.00115
Cl17 -0.00126 0.00040 0.01085
Cl18 0.00013 0.00125 0.00365
Cl19 -0.00099 -0.00050 0.00038
Cl20 0.00025 0.00071 0.00351
Cl21 0.00361 -0.00111 0.00048
Cl22 0.00578 -0.00596 0.00022
Cl23 0.00083 0.00007 0.00103
Cl24 -0.00250 -0.00279 0.00131
Mn1 0.00139 -0.02322 0.02399
Mn2 0.00115 0.00332 -0.00258
Co1 -0.00110 0.00492 -0.00193
Sr1 -0.00202 -0.00880 0.00903
Sr2 0.00171 0.00180 0.00311
Sr3 -0.00143 -0.00156 0.00303
Sr4 -0.00138 -0.00057 0.00630
Sr5 -0.00003 -0.00005 -0.00135
Sr6 0.00177 -0.00007 -0.00211
Eu1 -0.00119 0.00035 -0.00165
Eu2 -0.00128 0.00063 -0.00479
Eu3 0.00133 -0.00013 -0.00334

Cl13 moved by 0.00007 0.00166 -0.01491; energy -86667.416713
Cl1 0.00043 -0.00048 -0.00143
Cl2 0.00078 -0.00014 -0.00076
Cl3 -0.00090 -0.00019 -0.00125
Cl4 0.00066 0.00174 0.00136
Cl5 0.00061 0.00022 -0.00183
Cl6 -0.00063 -0.00141 0.00105
Cl7 0.00702 0.00349 -0.00768
Cl8 -0.00043 0.00007 -0.00223
Cl9 0.00009 -0.00130 0.00358
Cl10 -0.00003 -0.00047 0.00026
Cl11 -0.00042 0.00076 0.00266
Cl12 0.00013 -0.00102 -0.00003
Cl13 -0.00576 -0.05047 0.05674
Cl14 -0.00581 0.00233 -0.00500
Cl15 0.00417 0.00267 0.00107
Cl16 0.00019 0.00025 0.00146
Cl17 -0.00047 0.00100 -0.00584
Cl18 -0.00003 0.00109 0.00146
Cl19 -0.00096 -0.00057 -0.00181
Cl20 -0.00026 -0.00170 -0.00440
Cl21 0.00331 -0.00046 -0.00022
Cl22 -0.00460 0.00561 -0.00291
Cl23 0.00105 0.00029 -0.00006
Cl24 -0.00213 0.00062 0.00031
Mn1 0.00337 0.02416 -0.02810
Mn2 0.00087 -0.00100 -0.00180
Co1 -0.00162 0.00081 -0.00040
Sr1 -0.00249 0.00617 -0.00655
Sr2 0.00142 -0.00165 -0.00010
Sr3 0.00211 0.00373 -0.00241
Sr4 -0.00071 0.00245 -0.00288
Sr5 0.00018 0.00066 -0.00256
Sr6 0.00172 0.00041 0.00172
Eu1 -0.00117 0.00000 0.00150
Eu2 0.00073 0.00166 0.00312
Eu3 -0.00044 0.00070 0.00396

Cl14 moved by 0.01500 0.00001 0.00000; energy -86667.416611
Cl1 0.00429 0.00476 0.00175
Cl2 0.00138 -0.00048 -0.00023
Cl3 -0.00140 -0.00035 -0.00079
Cl4 0.00007 0.00285 -0.00003
Cl5 0.00837 -0.00519 0.00811
Cl6 0.00021 -0.00172 0.00192
Cl7 0.00235 0.00014 -0.00117
Cl8 0.00571 0.00491 -0.00799
Cl9 -0.00025 -0.00277 -0.00108
Cl10 -0.00135 -0.00121 -0.00169
Cl11 0.00113 0.00039 0.00098
Cl12 -0.00001 -0.00068 0.00087
Cl13 0.00343 -0.00370 0.00437
Cl14 -0.07438 -0.00388 -0.00166
Cl15 -0.00219 -0.00236 0.00224
Cl16 0.00730 0.00399 -0.00756
Cl17 -0.00108 0.00058 0.00273
Cl18 0.00029 0.00112 0.00252
Cl19 -0.00111 -0.00054 -0.00072
Cl20 0.00433 -0.00681 -0.00442
Cl21 0.00345 -0.00084 0.00013
Cl22 0.00100 -0.00036 -0.00134
Cl23 0.00060 0.00002 0.00047
Cl24 -0.00227 -0.00116 0.00088
Mn1 0.00258 0.00124 -0.00207
Mn2 0.00092 0.00129 -0.00230
Co1 -0.00128 0.00312 -0.00108
Sr1 0.01968 0.01145 0.00908
Sr2 0.01636 -0.00865 -0.00173
Sr3 0.00237 0.00159 0.00026
Sr4 -0.00285 0.00067 0.00165
Sr5 0.00014 0.00111 -0.00087
Sr6 0.00197 0.00251 0.00000
Eu1 -0.00108 -0.00205 -0.00032
Eu2 -0.00300 0.00097 -0.00078
Eu3 0.00428 0.00007 -0.00016

Cl14 moved by -0.01500 -0.00001 0.00000; energy -86667.416623
Cl1 -0.00357 -0.00507 -0.00306
Cl2 -0.00023 -0.00016 -0.00058
Cl3 0.00005 -0.00004 -0.00079
Cl4 0.00074 -0.00218 -0.00036
Cl5 -0.00721 0.00496 -0.00906
Cl6 -0.00129 -0.00124 0.00145
Cl7 -0.00167 0.00051 -0.00066
Cl8 -0.00659 -0.00440 0.00728
Cl9 0.00038 0.00040 0.00004
Cl10 0.00126 -0.00028 -0.00067
Cl11 -0.00222 0.00075 0.00098
Cl12 0.00023 -0.00101 0.00071
Cl13 -0.00403 0.00377 -0.00578
Cl14 0.07372 0.00555 0.00108
Cl15 -0.00163 -0.00220 0.00227
Cl16 -0.00696 -0.00346 0.00770
Cl17 -0.00065 0.00080 0.00242
Cl18 -0.00018 0.00121 0.00258
Cl19 -0.00085 -0.00056 -0.00072
Cl20 -0.00438 0.00590 0.00353
Cl21 0.00347 -0.00073 0.00013
Cl22 0.00023 -0.00002 -0.00137
Cl23 0.00127 0.00035 0.00049
Cl24 -0.00236 -0.00101 0.00072
Mn1 0.00207 -0.00225 -0.00067
Mn2 0.00109 0.00106 -0.00206
Co1 -0.00144 0.00262 -0.00124
Sr1 -0.02533 -0.01445 -0.00741
Sr2 -0.01240 0.00808 0.00440
Sr3 -0.00176 0.00046 0.00031
Sr4 0.00087 0.00112 0.00169
Sr5 0.00003 -0.00051 -0.00301
Sr6 0.00152 -0.00215 -0.00038
Eu1 -0.00128 0.00241 0.00017
Eu2 0.00244 0.00131 -0.00090
Eu3 -0.00336 0.00047 0.00075

Cl14 moved by -0.00693 0.01330 0.00001; energy -86667.416683
Cl1 0.00390 0.00153 0.00066
Cl2 0.00002 0.00153 0.00002
Cl3 -0.00054 0.00656 -0.00304
Cl4 0.00218 0.00168 -0.00041
Cl5 -0.00748 0.00259 -0.00844
Cl6 -0.00085 -0.00121 0.00130
Cl7 -0.00043 -0.00097 -0.00127
Cl8 0.00095 -0.00106 -0.00103
Cl9 -0.00107 0.00115 -0.00031
Cl10 0.00000 0.00176 0.00465
Cl11 -0.00116 0.00073 0.00215
Cl12 0.00054 -0.00120 0.00080
Cl13 -0.00435 0.00163 -0.00513
Cl14 0.02899 -0.05866 0.00153
Cl15 -0.00191 -0.00174 0.00142
Cl16 0.00044 -0.00206 0.00044
Cl17 -0.00110 0.00063 0.00243
Cl18 -0.00016 0.00169 0.00292
Cl19 -0.00084 -0.00014 -0.00032
Cl20 -0.00882 0.00780 0.00537
Cl21 0.00373 -0.00057 0.00033
Cl22 0.00033 0.00044 -0.00159
Cl23 0.00103 0.00000 0.00073
Cl24 -0.00273 -0.00061 0.00090
Mn1 0.00254 -0.00193 -0.00063
Mn2 0.00104 0.00000 -0.00239
Co1 -0.00162 0.00130 -0.00246
Sr1 -0.00155 0.00146 0.00176
Sr2 -0.01135 0.01046 0.00492
Sr3 0.00000 0.02348 -0.00553
Sr4 -0.00023 -0.00018 0.00176
Sr5 0.00046 0.00109 -0.00232
Sr6 0.00243 -0.00287 -0.00029
Eu1 -0.00204 -0.00091 0.00006
Eu2 0.00109 0.00295 -0.00085
Eu3 -0.00147 0.00368 0.00183

Cl14 moved by 0.00693 -0.01330 -0.00001; energy -86667.416678
Cl1 -0.00321 -0.00196 -0.00203
Cl2 0.00115 -0.00214 -0.00081
Cl3 -0.00083 -0.00714 0.00152
Cl4 -0.00134 -0.00093 0.00002
Cl5 0.00865 -0.00269 0.00744
Cl6 -0.00022 -0.00175 0.00206
Cl7 0.00113 0.00161 -0.00057
Cl8 -0.00164 0.00173 0.00007
Cl9 0.00118 -0.00350 -0.00074
Cl10 -0.00009 -0.00327 -0.00710
Cl11 0.00010 0.00041 -0.00018
Cl12 -0.00032 -0.00050 0.00078
Cl13 0.00376 -0.00162 0.00375
Cl14 -0.03113 0.05784 -0.00217
Cl15 -0.00192 -0.00281 0.00306
Cl16 -0.00028 0.00249 -0.00008
Cl17 -0.00063 0.00075 0.00272
Cl18 0.00025 0.00065 0.00219
Cl19 -0.00111 -0.00095 -0.00112
Cl20 0.00857 -0.00862 -0.00616
Cl21 0.00319 -0.00100 -0.00007
Cl22 0.00089 -0.00084 -0.00111
Cl23 0.00084 0.00038 0.00023
Cl24 -0.00191 -0.00156 0.00070
Mn1 0.00212 0.00094 -0.00211
Mn2 0.00097 0.00234 -0.00198
Co1 -0.00110 0.00444 0.00014
Sr1 -0.00289 -0.00351 0.00048
Sr2 0.01558 -0.01099 -0.00230
Sr3 0.00079 -0.01994 0.00563
Sr4 -0.00173 0.00200 0.00161
Sr5 -0.00030 -0.00050 -0.00157
Sr6 0.00104 0.00321 -0.00012
Eu1 -0.00030 0.00124 -0.00021
Eu2 -0.00167 -0.00065 -0.00082
Eu3 0.00241 -0.00311 -0.00121

Cl14 moved by -0.00007 -0.00166 0.01491; energy -86667.416719
Cl1 0.00279 0.00229 -0.00122
Cl2 0.00062 -0.00077 -0.00200
Cl3 -0.00068 -0.00188 -0.00162
Cl4 -0.00009 0.00067 -0.00045
Cl5 0.00990 -0.00472 0.00514
Cl6 -0.00069 -0.00191 0.00309
Cl7 0.00053 0.00001 -0.00239
Cl8 -0.00838 -0.00421 0.00482
Cl9 0.00036 -0.00136 -0.00079
Cl10 -0.00076 0.00421 0.00740
Cl11 -0.00049 0.00084 0.00164
Cl12 0.00139 -0.00116 0.00219
Cl13 0.00487 -0.00327 0.00360
Cl14 -0.00096 0.00885 -0.05937
Cl15 -0.00196 -0.00270 0.00303
Cl16 -0.00793 -0.00280 0.00528
Cl17 -0.00195 0.00113 0.00447
Cl18 0.00005 0.00151 0.00335
Cl19 -0.00093 0.00057 0.00017
Cl20 -0.00333 0.00295 -0.00045
Cl21 0.00391 -0.00079 0.00090
Cl22 0.00059 -0.00047 -0.00064
Cl23 0.00117 -0.00093 0.00209
Cl24 -0.00295 -0.00105 0.00159
Mn1 0.00267 0.00034 -0.00397
Mn2 0.00111 0.00124 -0.00396
Co1 -0.00175 0.00203 -0.00448
Sr1 0.00388 0.00266 0.00612
Sr2 -0.00120 0.00202 0.00621
Sr3 -0.00008 -0.00916 0.00644
Sr4 -0.00077 0.00183 0.00447
Sr5 0.00059 0.00057 -0.00547
Sr6 0.00172 0.00080 -0.00078
Eu1 -0.00116 0.00096 -0.00054
Eu2 -0.00039 0.00017 -0.00103
Eu3 0.00025 0.00155 0.01714

Cl14 moved by 0.00007 0.00166 -0.01491; energy -86667.416746
Cl1 -0.00209 -0.00269 -0.00017
Cl2 0.00053 0.00015 0.00118
Cl3 -0.00068 0.00148 0.00002
Cl4 0.00090 0.00006 0.00006
Cl5 -0.00866 0.00452 -0.00620
Cl6 -0.00039 -0.00105 0.00028
Cl7 0.00015 0.00061 0.00054
Cl8 0.00743 0.00473 -0.00560
Cl9 -0.00023 -0.00097 -0.00024
Cl10 0.00069 -0.00585 -0.00996
Cl11 -0.00059 0.00031 0.00037
Cl12 -0.00113 -0.00055 -0.00059
Cl13 -0.00553 0.00333 -0.00497
Cl14 0.00004 -0.00909 0.05655
Cl15 -0.00187 -0.00185 0.00148
Cl16 0.00832 0.00331 -0.00502
Cl17 0.00018 0.00026 0.00071
Cl18 0.00005 0.00083 0.00175
Cl19 -0.00102 -0.00163 -0.00160
Cl20 0.00329 -0.00396 -0.00054
Cl21 0.00300 -0.00078 -0.00063
Cl22 0.00063 0.00008 -0.00206
Cl23 0.00071 0.00128 -0.00113
Cl24 -0.00168 -0.00113 0.00003
Mn1 0.00199 -0.00135 0.00119
Mn2 0.00091 0.00110 -0.00044
Co1 -0.00096 0.00372 0.00216
Sr1 -0.00845 -0.00478 -0.00379
Sr2 0.00433 -0.00189 -0.00317
Sr3 0.00070 0.01152 -0.00581
Sr4 -0.00120 -0.00004 -0.00113
Sr5 -0.00043 0.00004 0.00156
Sr6 0.00178 -0.00045 0.00041
Eu1 -0.00120 -0.00061 0.00040
Eu2 -0.00018 0.00211 -0.00062
Eu3 0.00066 -0.00075 -0.01505

Cl15 moved by 0.01500 0.00001 0.00000; energy -86667.416538
Cl1 0.00048 -0.00029 -0.00055
Cl2 0.00002 -0.00015 -0.00051
Cl3 0.00030 -0.00026 -0.00093
Cl4 0.00558 0.00408 0.00595
Cl5 0.00053 -0.00019 -0.00089
Cl6 -0.00062 -0.00134 0.00150
Cl7 0.00090 0.00042 -0.00096
Cl8 -0.00037 0.00073 0.00005
Cl9 0.00554 -0.00653 -0.00946
Cl10 0.00020 -0.00106 -0.00128
Cl11 -0.00119 0.00119 0.00142
Cl12 0.00434 -0.00307 -0.00463
Cl13 0.00394 0.00632 -0.00599
Cl14 -0.00070 -0.00011 -0.00069
Cl15 -0.08205 0.00024 -0.00054
Cl16 0.00414 -0.00417 0.00391
Cl17 0.00303 0.00405 0.01028
Cl18 0.00059 0.00112 0.00272
Cl19 -0.00198 -0.00043 -0.00218
Cl20 -0.00034 -0.00055 -0.00066
Cl21 0.00583 0.00088 -0.00100
Cl22 0.00206 -0.00101 -0.00133
Cl23 0.00142 -0.00033 0.00058
Cl24 0.00170 -0.00890 0.00460
Mn1 0.04743 0.00271 0.00198
Mn2 0.00417 -0.00303 -0.00005
Co1 -0.00399 0.00355 -0.00132
Sr1 -0.00227 -0.00368 0.00116
Sr2 0.00196 0.00212 0.00153
Sr3 0.00368 0.00166 -0.00267
Sr4 -0.00420 0.00095 0.00221
Sr5 -0.00055 0.00318 -0.00123
Sr6 0.00221 0.00044 -0.00079
Eu1 -0.00164 -0.00035 0.00043
Eu2 -0.00243 0.00108 -0.00114
Eu3 0.00225 0.00076 0.00042

Cl15 moved by -0.01500 -0.00001 0.00000; energy -86667.416575
Cl1 0.00020 -0.00011 -0.00082
Cl2 0.00113 -0.00048 -0.00030
Cl3 -0.00165 -0.00015 -0.00064
Cl4 -0.00470 -0.00329 -0.00623
Cl5 0.00051 0.00009 -0.00026
Cl6 -0.00046 -0.00163 0.00187
Cl7 -0.00021 0.00022 -0.00088
Cl8 -0.00041 -0.00012 -0.00093
Cl9 -0.00549 0.00429 0.00858
Cl10 -0.00028 -0.00045 -0.00111
Cl11 0.00012 -0.00008 0.00055
Cl12 -0.00404 0.00133 0.00609
Cl13 -0.00456 -0.00640 0.00475
Cl14 -0.00014 0.00017 -0.00057
Cl15 0.08219 -0.00411 0.00515
Cl16 -0.00386 0.00451 -0.00350
Cl17 -0.00482 -0.00271 -0.00522
Cl18 -0.00049 0.00121 0.00238
Cl19 0.00003 -0.00066 0.00079
Cl20 0.00033 -0.00047 -0.00031
Cl21 0.00108 -0.00243 0.00126
Cl22 -0.00081 0.00061 -0.00138
Cl23 0.00045 0.00069 0.00039
Cl24 -0.00638 0.00687 -0.00306
Mn1 -0.04670 -0.00406 -0.00508
Mn2 -0.00217 0.00505 -0.00424
Co1 0.00126 0.00219 -0.00099
Sr1 -0.00226 0.00157 0.00107
Sr2 0.00116 -0.00198 0.00146
Sr3 -0.00304 0.00046 0.00318
Sr4 0.00223 0.00085 0.00114
Sr5 0.00070 -0.00256 -0.00266
Sr6 0.00127 -0.00009 0.00040
Eu1 -0.00070 0.00070 -0.00058
Eu2 0.00186 0.00121 -0.00053
Eu3 -0.00134 -0.00021 0.00020

Cl15 moved by -0.00693 0.01330 0.00001; energy -86667.416551
Cl1 0.00019 -0.00050 -0.00128
Cl2 0.00080 -0.00059 -0.00079
Cl3 -0.00107 -0.00013 -0.00071
Cl4 0.00089 -0.00106 0.00016
Cl5 0.00054 0.00043 -0.00057
Cl6 -0.00065 -0.00021 0.00114
Cl7 0.00014 0.00080 -0.00129
Cl8 -0.00045 0.00065 -0.00066
Cl9 -0.00556 0.00074 0.00615
Cl10 -0.00019 0.00012 -0.00042
Cl11 -0.00137 0.00519 0.00337
Cl12 -0.00424 0.00033 0.00589
Cl13 0.00342 0.00098 -0.00214
Cl14 -0.00037 0.00059 -0.00092
Cl15 0.03794 -0.07278 0.02410
Cl16 -0.00660 0.00553 -0.00458
Cl17 0.00035 -0.00024 0.00308
Cl18 -0.00031 0.00049 0.00188
Cl19 -0.00078 -0.00071 -0.00514
Cl20 0.00013 -0.00084 -0.00089
Cl21 0.00492 -0.00005 -0.00055
Cl22 0.00050 -0.00106 -0.00098
Cl23 0.00077 0.00169 0.00009
Cl24 -0.01212 0.00606 -0.00344
Mn1 -0.02268 0.00215 -0.00444
Mn2 0.00288 0.05106 -0.02087
Co1 0.00041 0.00331 -0.00191
Sr1 -0.00285 -0.00195 0.00083
Sr2 0.00204 -0.00214 0.00084
Sr3 -0.00072 0.00328 0.00425
Sr4 0.00021 0.00268 0.00219
Sr5 0.00304 -0.00494 -0.00330
Sr6 0.00206 -0.00030 0.00126
Eu1 -0.00154 0.00004 0.00088
Eu2 0.00026 0.00083 -0.00099
Eu3 0.00002 0.00059 -0.00031

Cl15 moved by 0.00693 -0.01330 -0.00001; energy -86667.416596
Cl1 0.00049 0.00010 -0.00010
Cl2 0.00036 -0.00003 -0.00003
Cl3 -0.00029 -0.00029 -0.00088
Cl4 -0.00011 0.00175 -0.00060
Cl5 0.00049 -0.00053 -0.00059
Cl6 -0.00042 -0.00276 0.00222
Cl7 0.00055 -0.00017 -0.00055
Cl8 -0.00033 -0.00003 -0.00021
Cl9 0.00562 -0.00310 -0.00711
Cl10 0.00010 -0.00164 -0.00196
Cl11 0.00030 -0.00399 -0.00136
Cl12 0.00456 -0.00202 -0.00443
Cl13 -0.00396 -0.00089 0.00079
Cl14 -0.00048 -0.00053 -0.00033
Cl15 -0.04181 0.06574 -0.01816
Cl16 0.00703 -0.00522 0.00509
Cl17 -0.00206 0.00166 0.00215
Cl18 0.00041 0.00184 0.00322
Cl19 -0.00117 -0.00037 0.00371
Cl20 -0.00015 -0.00019 -0.00008
Cl21 0.00197 -0.00152 0.00082
Cl22 0.00075 0.00065 -0.00172
Cl23 0.00110 -0.00133 0.00086
Cl24 0.00727 -0.00807 0.00494
Mn1 0.02687 -0.00347 0.00160
Mn2 -0.00033 -0.04604 0.01512
Co1 -0.00311 0.00246 -0.00042
Sr1 -0.00168 -0.00015 0.00140
Sr2 0.00109 0.00231 0.00213
Sr3 0.00138 -0.00121 -0.00374
Sr4 -0.00220 -0.00091 0.00117
Sr5 -0.00295 0.00561 -0.00056
Sr6 0.00142 0.00065 -0.00163
Eu1 -0.00081 0.00031 -0.00103
Eu2 -0.00085 0.00146 -0.00069
Eu3 0.00091 -0.00003 0.00094

Cl15 moved by -0.00007 -0.00166 0.01491; energy -86667.416760
Cl1 0.00090 -0.00024 0.00092
Cl2 0.00064 0.00022 0.00128
Cl3 -0.00079 -0.00012 0.00053
Cl4 0.00520 0.00371 0.00307
Cl5 0.00055 0.00010 0.00026
Cl6 -0.00037 -0.00207 0.00201
Cl7 0.00035 0.00004 -0.00004
Cl8 -0.00043 0.00044 0.00044
Cl9 -0.00659 0.00256 0.00365
Cl10 0.00004 -0.00113 -0.00254
Cl11 -0.00033 -0.00035 -0.00075
Cl12 -0.00413 0.00122 0.00442
Cl13 -0.00470 -0.00320 0.00072
Cl14 -0.00042 -0.00097 0.00009
Cl15 -0.00477 0.02808 -0.05481
Cl16 0.00442 -0.00350 0.00182
Cl17 0.00361 0.00311 0.00625
Cl18 0.00017 0.00136 0.00316
Cl19 -0.00101 -0.00330 0.00899
Cl20 -0.00032 -0.00063 0.00112
Cl21 0.00163 -0.00197 0.00046
Cl22 0.00055 0.00044 -0.00229
Cl23 0.00089 -0.00039 0.00074
Cl24 0.00356 -0.00481 0.00166
Mn1 0.00590 -0.00230 0.00313
Mn2 -0.00046 -0.02226 0.00942
Co1 -0.00201 0.00233 0.00017
Sr1 -0.00199 -0.00097 0.00063
Sr2 0.00125 -0.00038 0.00100
Sr3 -0.00104 0.00040 0.01282
Sr4 -0.00067 0.00125 0.00091
Sr5 -0.00044 0.00150 0.00047
Sr6 0.00078 0.00078 -0.00237
Eu1 -0.00009 0.00078 -0.00225
Eu2 -0.00046 0.00123 -0.00278
Eu3 0.00059 -0.00093 -0.00233

Cl15 moved by 0.00007 0.00166 -0.01491; energy -86667.416691
Cl1 -0.00019 -0.00017 -0.00227
Cl2 0.00051 -0.00082 -0.00208
Cl3 -0.00056 -0.00029 -0.00211
Cl4 -0.00429 -0.00294 -0.00342
Cl5 0.00048 -0.00020 -0.00141
Cl6 -0.00071 -0.00090 0.00136
Cl7 0.00033 0.00059 -0.00180
Cl8 -0.00035 0.00017 -0.00130
Cl9 0.00661 -0.00486 -0.00468
Cl10 -0.00012 -0.00038 0.00014
Cl11 -0.00074 0.00146 0.00271
Cl12 0.00447 -0.00296 -0.00290
Cl13 0.00408 0.00320 -0.00206
Cl14 -0.00042 0.00100 -0.00134
Cl15 0.00062 -0.03342 0.05816
Cl16 -0.00411 0.00387 -0.00149
Cl17 -0.00541 -0.00175 -0.00108
Cl18 -0.00007 0.00098 0.00196
Cl19 -0.00094 0.00234 -0.01067
Cl20 0.00029 -0.00040 -0.00207
Cl21 0.00528 0.00040 -0.00018
Cl22 0.00068 -0.00083 -0.00042
Cl23 0.00099 0.00075 0.00023
Cl24 -0.00820 0.00263 -0.00002
Mn1 -0.00102 0.00130 -0.00578
Mn2 0.00254 0.02550 -0.01379
Co1 -0.00071 0.00342 -0.00248
Sr1 -0.00253 -0.00114 0.00161
Sr2 0.00187 0.00052 0.00198
Sr3 0.00163 0.00161 -0.01101
Sr4 -0.00131 0.00055 0.00245
Sr5 0.00060 -0.00089 -0.00434
Sr6 0.00272 -0.00044 0.00196
Eu1 -0.00227 -0.00044 0.00208
Eu2 -0.00011 0.00106 0.00109
Eu3 0.00032 0.00151 0.00291

Cl16 moved by 0.01500 0.00001 0.00000; energy -86667.416873
Cl1 -0.00104 -0.00035 -0.00092
Cl2 0.00046 -0.00120 -0.00079
Cl3 -0.00075 0.00095 -0.00019
Cl4 -0.00084 0.00012 -0.00020
Cl5 0.00009 -0.00004 -0.00063
Cl6 -0.00091 -0.00151 0.00175
Cl7 0.00710 -0.00388 0.00778
Cl8 0.00057 0.00032 -0.00043
Cl9 0.00144 -0.00103 -0.00056
Cl10 0.00211 0.00352 0.00104
Cl11 0.00157 -0.00403 -0.00095
Cl12 -0.00035 -0.00085 0.00078
Cl13 0.00156 0.00002 -0.00072
Cl14 0.00665 0.00411 -0.00821
Cl15 0.00206 -0.00782 0.00589
Cl16 -0.03997 -0.00104 -0.00484
Cl17 -0.00041 0.00074 0.00260
Cl18 0.00002 0.00125 0.00231
Cl19 -0.00101 -0.00067 -0.00045
Cl20 0.00114 -0.00055 -0.00054
Cl21 0.00370 -0.00078 0.00012
Cl22 0.00255 0.00371 -0.00368
Cl23 0.00061 0.00013 0.00047
Cl24 -0.00190 -0.00116 0.00084
Mn1 -0.00020 -0.00082 -0.00108
Mn2 0.00116 0.00349 -0.00149
Co1 -0.00138 0.00085 -0.00193
Sr1 -0.00516 -0.00095 0.00096
Sr2 0.00522 -0.00013 0.00154
Sr3 0.00474 0.00073 -0.00106
Sr4 0.00763 0.00449 0.00543
Sr5 0.00237 0.00053 -0.00198
Sr6 0.00151 0.00017 -0.00024
Eu1 -0.00087 0.00023 -0.00010
Eu2 -0.00007 0.00100 -0.00199
Eu3 0.00056 0.00047 0.00142

Cl16 moved by -0.01500 -0.00001 0.00000; energy -86667.416870
Cl1 0.00173 -0.00008 -0.00048
Cl2 0.00069 0.00060 -0.00001
Cl3 -0.00060 -0.00135 -0.00138
Cl4 0.00166 0.00057 -0.00019
Cl5 0.00094 -0.00006 -0.00053
Cl6 -0.00019 -0.00144 0.00162
Cl7 -0.00631 0.00442 -0.00943
Cl8 -0.00135 0.00029 -0.00044
Cl9 -0.00131 -0.00129 -0.00049
Cl10 -0.00220 -0.00508 -0.00345
Cl11 -0.00265 0.00512 0.00292
Cl12 0.00058 -0.00086 0.00082
Cl13 -0.00210 -0.00001 -0.00059
Cl14 -0.00762 -0.00415 0.00715
Cl15 -0.00594 0.00338 -0.00147
Cl16 0.04015 0.00082 0.00419
Cl17 -0.00133 0.00065 0.00256
Cl18 0.00008 0.00109 0.00279
Cl19 -0.00095 -0.00041 -0.00099
Cl20 -0.00116 -0.00048 -0.00042
Cl21 0.00321 -0.00078 0.00014
Cl22 -0.00130 -0.00405 0.00094
Cl23 0.00128 0.00024 0.00051
Cl24 -0.00273 -0.00100 0.00077
Mn1 0.00486 -0.00020 -0.00166
Mn2 0.00085 -0.00117 -0.00289
Co1 -0.00134 0.00488 -0.00038
Sr1 0.00064 -0.00115 0.00128
Sr2 -0.00209 0.00027 0.00146
Sr3 -0.00447 0.00168 0.00185
Sr4 -0.00916 -0.00228 -0.00177
Sr5 -0.00222 0.00019 -0.00174
Sr6 0.00197 0.00017 -0.00016
Eu1 -0.00148 0.00013 -0.00006
Eu2 -0.00048 0.00128 0.00031
Eu3 0.00033 0.00010 -0.00082

Cl16 moved by -0.00693 0.01330 0.00001; energy -86667.416793
Cl1 0.00087 0.00038 0.00295
Cl2 -0.00009 0.00106 0.00009
Cl3 0.00001 0.00036 -0.00058
Cl4 0.00070 0.01099 0.00103
Cl5 0.00075 -0.00036 -0.00129
Cl6 -0.00131 -0.00106 0.00265
Cl7 -0.00606 0.00150 -0.00801
Cl8 -0.00085 0.00056 -0.00050
Cl9 -0.00043 0.00079 -0.00042
Cl10 0.00283 0.00188 0.00001
Cl11 -0.00568 0.00780 0.00387
Cl12 0.00035 -0.00190 0.00125
Cl13 -0.00099 -0.00062 -0.00073
Cl14 -0.00039 -0.00243 0.00013
Cl15 -0.00769 0.00374 -0.00245
Cl16 0.01806 -0.04768 -0.01039
Cl17 -0.00113 0.00043 0.00217
Cl18 0.00010 0.00139 0.00278
Cl19 -0.00102 -0.00023 -0.00065
Cl20 -0.00055 -0.00086 0.00013
Cl21 0.00330 -0.00044 0.00044
Cl22 0.00199 0.00116 -0.00255
Cl23 0.00197 0.00067 0.00139
Cl24 -0.00244 0.00016 0.00067
Mn1 0.00362 -0.00020 -0.00130
Mn2 0.00102 -0.00259 -0.00316
Co1 -0.00126 0.00126 -0.00157
Sr1 -0.00087 -0.00260 0.00150
Sr2 -0.00003 0.00810 -0.00018
Sr3 -0.00175 0.00394 0.00160
Sr4 -0.00273 0.00340 0.00206
Sr5 -0.00090 0.00983 0.01136
Sr6 0.00181 -0.00062 -0.00072
Eu1 -0.00127 -0.00091 -0.00103
Eu2 -0.00032 0.00208 -0.00035
Eu3 0.00035 0.00107 -0.00022

Cl16 moved by 0.00693 -0.01330 -0.00001; energy -86667.416789
Cl1 -0.00017 -0.00080 -0.00431
Cl2 0.00124 -0.00167 -0.00089
Cl3 -0.00137 -0.00079 -0.00100
Cl4 0.00015 -0.01000 -0.00137
Cl5 0.00028 0.00027 0.00015
Cl6 0.00023 -0.00189 0.00073
Cl7 0.00682 -0.00086 0.00629
Cl8 0.00007 0.00006 -0.00037
Cl9 0.00054 -0.00314 -0.00064
Cl10 -0.00292 -0.00338 -0.00241
Cl11 0.00474 -0.00686 -0.00197
Cl12 -0.00012 0.00021 0.00036
Cl13 0.00043 0.00064 -0.00059
Cl14 -0.00039 0.00250 -0.00143
Cl15 0.00370 -0.00818 0.00682
Cl16 -0.01735 0.04834 0.01047
Cl17 -0.00062 0.00096 0.00299
Cl18 0.00000 0.00094 0.00233
Cl19 -0.00094 -0.00086 -0.00079
Cl20 0.00052 -0.00017 -0.00109
Cl21 0.00362 -0.00113 -0.00018
Cl22 -0.00078 -0.00158 -0.00014
Cl23 -0.00009 -0.00030 -0.00042
Cl24 -0.00221 -0.00232 0.00094
Mn1 0.00107 -0.00080 -0.00146
Mn2 0.00099 0.00493 -0.00119
Co1 -0.00146 0.00450 -0.00076
Sr1 -0.00366 0.00047 0.00073
Sr2 0.00310 -0.00865 0.00353
Sr3 0.00191 -0.00149 -0.00075
Sr4 0.00077 -0.00157 0.00131
Sr5 0.00097 -0.00928 -0.01561
Sr6 0.00168 0.00097 0.00032
Eu1 -0.00109 0.00126 0.00087
Eu2 -0.00024 0.00020 -0.00133
Eu3 0.00056 -0.00051 0.00084

Cl16 moved by -0.00007 -0.00166 0.01491; energy -86667.416691
Cl1 0.00021 0.00279 0.00644
Cl2 0.00064 -0.00022 0.00022
Cl3 -0.00072 -0.00006 -0.00014
Cl4 0.00034 0.00159 -0.00142
Cl5 0.00049 -0.00012 0.00077
Cl6 -0.00248 -0.00090 0.00409
Cl7 0.00933 -0.00372 0.00583
Cl8 -0.00032 -0.00011 0.00092
Cl9 0.00016 -0.00150 -0.00229
Cl10 0.00147 0.00095 -0.00251
Cl11 -0.00205 0.00241 -0.00047
Cl12 0.00016 -0.00228 0.00359
Cl13 -0.00036 0.00028 -0.00193
Cl14 -0.00853 -0.00362 0.00448
Cl15 0.00220 -0.00614 0.00388
Cl16 -0.00408 -0.00706 -0.06526
Cl17 -0.00087 0.00089 0.00339
Cl18 0.00022 0.00154 0.00365
Cl19 -0.00111 -0.00025 0.00044
Cl20 -0.00002 -0.00021 0.00032
Cl21 0.00352 -0.00075 0.00044
Cl22 -0.00161 -0.00294 -0.00027
Cl23 0.00282 0.00089 0.00263
Cl24 -0.00233 -0.00052 0.00110
Mn1 0.00218 -0.00133 -0.00028
Mn2 0.00163 0.00142 -0.00288
Co1 -0.00196 0.00299 -0.00204
Sr1 -0.00223 0.00007 0.00347
Sr2 0.00139 -0.00435 0.00847
Sr3 0.00001 0.00079 0.00421
Sr4 0.00117 0.00218 0.00665
Sr5 -0.00011 0.01662 0.02644
Sr6 0.00174 -0.00024 -0.00235
Eu1 -0.00117 -0.00087 -0.00227
Eu2 0.00021 0.00136 -0.00438
Eu3 0.00006 0.00043 -0.00300

Cl16 moved by 0.00007 0.00166 -0.01491; energy -86667.416683
Cl1 0.00048 -0.00311 -0.00763
Cl2 0.00051 -0.00041 -0.00105
Cl3 -0.00064 -0.00036 -0.00145
Cl4 0.00048 -0.00095 0.00101
Cl5 0.00054 0.00001 -0.00194
Cl6 0.00143 -0.00207 -0.00076
Cl7 -0.00845 0.00427 -0.00758
Cl8 -0.00046 0.00072 -0.00180
Cl9 -0.00003 -0.00085 0.00124
Cl10 -0.00154 -0.00243 0.00016
Cl11 0.00096 -0.00125 0.00249
Cl12 0.00007 0.00060 -0.00202
Cl13 -0.00019 -0.00026 0.00062
Cl14 0.00752 0.00361 -0.00569
Cl15 -0.00609 0.00164 0.00061
Cl16 0.00431 0.00879 0.06669
Cl17 -0.00087 0.00050 0.00177
Cl18 -0.00012 0.00079 0.00146
Cl19 -0.00084 -0.00083 -0.00188
Cl20 0.00001 -0.00081 -0.00129
Cl21 0.00340 -0.00082 -0.00017
Cl22 0.00287 0.00258 -0.00244
Cl23 -0.00097 -0.00054 -0.00169
Cl24 -0.00230 -0.00167 0.00052
Mn1 0.00249 0.00034 -0.00250
Mn2 0.00038 0.00093 -0.00152
Co1 -0.00075 0.00277 -0.00030
Sr1 -0.00230 -0.00216 -0.00122
Sr2 0.00173 0.00412 -0.00536
Sr3 0.00050 0.00142 -0.00360
Sr4 -0.00302 -0.00029 -0.00327
Sr5 0.00027 -0.01711 -0.03192
Sr6 0.00175 0.00059 0.00198
Eu1 -0.00118 0.00122 0.00213
Eu2 -0.00079 0.00092 0.00272
Eu3 0.00086 0.00013 0.00363

Cl17 moved by 0.01500 0.00001 0.00000; energy -86667.416871
Cl1 0.00139 -0.00015 -0.00070
Cl2 0.00060 -0.00020 -0.00050
Cl3 -0.00063 -0.00029 -0.00066
Cl4 0.00110 0.00044 -0.00018
Cl5 0.00284 -0.00008 -0.00053
Cl6 0.00144 0.00163 0.00205
Cl7 0.00008 0.00067 0.00030
Cl8 -0.00218 0.00008 -0.00068
Cl9 -0.00031 -0.00121 -0.00061
Cl10 -0.00013 -0.00107 -0.00124
Cl11 -0.00059 0.00089 0.00102
Cl12 0.00265 -0.00089 0.00080
Cl13 -0.00115 0.00014 -0.00108
Cl14 -0.00064 -0.00035 -0.00176
Cl15 0.00202 0.00115 0.00723
Cl16 0.00057 0.00017 0.00016
Cl17 -0.03920 0.00097 0.00205
Cl18 0.00262 -0.00296 0.00355
Cl19 0.00152 0.00325 -0.00156
Cl20 -0.00113 -0.00036 -0.00069
Cl21 0.00394 -0.00077 0.00016
Cl22 0.00377 -0.00358 -0.00485
Cl23 0.00257 -0.00270 0.00039
Cl24 -0.00312 -0.00097 0.00084
Mn1 0.00647 -0.00103 -0.00275
Mn2 0.00093 -0.00152 -0.00226
Co1 -0.00104 0.00560 -0.00133
Sr1 -0.00178 -0.00115 0.00122
Sr2 0.00115 0.00008 0.00148
Sr3 0.00039 0.00094 -0.00045
Sr4 -0.00100 0.00100 0.00239
Sr5 -0.00206 0.00029 -0.00184
Sr6 0.00220 0.00000 -0.00024
Eu1 -0.00214 0.00020 -0.00014
Eu2 0.01001 0.00028 0.00531
Eu3 0.00882 0.00153 -0.00493

Cl17 moved by -0.01500 -0.00001 0.00000; energy -86667.416897
Cl1 -0.00070 -0.00024 -0.00067
Cl2 0.00055 -0.00043 -0.00032
Cl3 -0.00072 -0.00012 -0.00093
Cl4 -0.00028 0.00028 -0.00022
Cl5 -0.00181 -0.00005 -0.00063
Cl6 -0.00255 -0.00464 0.00131
Cl7 0.00061 -0.00003 -0.00217
Cl8 0.00139 0.00056 -0.00016
Cl9 0.00043 -0.00115 -0.00046
Cl10 0.00005 -0.00043 -0.00115
Cl11 -0.00049 0.00025 0.00096
Cl12 -0.00242 -0.00081 0.00080
Cl13 0.00060 -0.00010 -0.00030
Cl14 -0.00021 0.00040 0.00047
Cl15 -0.00583 -0.00565 -0.00264
Cl16 -0.00035 0.00027 0.00016
Cl17 0.03751 0.00051 0.00450
Cl18 -0.00255 0.00536 0.00153
Cl19 -0.00344 -0.00427 0.00011
Cl20 0.00111 -0.00067 -0.00026
Cl21 0.00297 -0.00080 0.00011
Cl22 -0.00254 0.00322 0.00221
Cl23 -0.00067 0.00301 0.00058
Cl24 -0.00152 -0.00127 0.00078
Mn1 -0.00177 -0.00007 -0.00021
Mn2 0.00110 0.00386 -0.00213
Co1 -0.00170 0.00016 -0.00101
Sr1 -0.00274 -0.00096 0.00103
Sr2 0.00197 0.00007 0.00152
Sr3 0.00024 0.00118 0.00104
Sr4 -0.00099 0.00080 0.00098
Sr5 0.00222 0.00033 -0.00207
Sr6 0.00129 0.00037 -0.00016
Eu1 -0.00021 0.00015 -0.00001
Eu2 -0.01122 0.00194 -0.00761
Eu3 -0.00736 -0.00100 0.00500

Cl17 moved by -0.00693 0.01330 0.00001; energy -86667.416925
Cl1 -0.00014 -0.00050 -0.00051
Cl2 0.00076 -0.00006 -0.00024
Cl3 -0.00090 0.00015 -0.00075
Cl4 0.00007 0.00066 0.00020
Cl5 -0.00054 0.00017 -0.00044
Cl6 0.00057 -0.00057 0.00152
Cl7 0.00055 0.00006 -0.00107
Cl8 0.00037 0.00464 0.00714
Cl9 0.00025 -0.00083 0.00008
Cl10 -0.00018 -0.00031 -0.00098
Cl11 -0.00030 0.00072 0.00119
Cl12 -0.00100 -0.00105 0.00039
Cl13 0.00016 -0.00084 -0.00084
Cl14 -0.00042 0.00009 0.00026
Cl15 -0.00074 -0.00324 0.00221
Cl16 -0.00006 0.00000 0.00031
Cl17 0.01703 -0.02933 -0.02742
Cl18 -0.00403 0.00576 0.00077
Cl19 0.00029 -0.00015 -0.00140
Cl20 0.00059 -0.00057 -0.00134
Cl21 0.00325 -0.00034 0.00000
Cl22 -0.00362 0.00247 0.00221
Cl23 -0.00139 0.00367 0.00032
Cl24 -0.00176 0.00503 0.00151
Mn1 -0.00023 0.01147 0.02081
Mn2 -0.00032 0.00088 -0.00206
Co1 -0.00034 -0.00021 -0.00081
Sr1 -0.00251 -0.00120 0.00000
Sr2 0.00174 -0.00028 0.00094
Sr3 0.00013 0.00143 -0.00014
Sr4 -0.00084 0.00123 0.00060
Sr5 0.00095 -0.00026 -0.00111
Sr6 0.00144 -0.00148 0.00045
Eu1 -0.00065 -0.00179 0.00035
Eu2 -0.00636 0.00315 -0.00419
Eu3 -0.00182 0.00148 0.00202

Cl17 moved by 0.00693 -0.01330 -0.00001; energy -86667.416895
Cl1 0.00083 0.00009 -0.00086
Cl2 0.00039 -0.00056 -0.00058
Cl3 -0.00045 -0.00056 -0.00084
Cl4 0.00074 0.00005 -0.00059
Cl5 0.00158 -0.00027 -0.00071
Cl6 -0.00166 -0.00238 0.00185
Cl7 0.00013 0.00058 -0.00076
Cl8 -0.00118 -0.00407 -0.00815
Cl9 -0.00013 -0.00152 -0.00113
Cl10 0.00010 -0.00119 -0.00140
Cl11 -0.00077 0.00043 0.00080
Cl12 0.00125 -0.00064 0.00120
Cl13 -0.00070 0.00088 -0.00050
Cl14 -0.00042 -0.00003 -0.00152
Cl15 -0.00312 -0.00132 0.00226
Cl16 0.00028 0.00044 0.00001
Cl17 -0.01882 0.03068 0.03229
Cl18 0.00400 -0.00330 0.00427
Cl19 -0.00225 -0.00094 -0.00003
Cl20 -0.00061 -0.00046 0.00039
Cl21 0.00366 -0.00124 0.00026
Cl22 0.00480 -0.00285 -0.00485
Cl23 0.00334 -0.00339 0.00063
Cl24 -0.00285 -0.00708 0.00015
Mn1 0.00505 -0.01253 -0.02301
Mn2 0.00234 0.00147 -0.00232
Co1 -0.00238 0.00596 -0.00152
Sr1 -0.00202 -0.00092 0.00225
Sr2 0.00138 0.00041 0.00204
Sr3 0.00049 0.00069 0.00071
Sr4 -0.00113 0.00057 0.00276
Sr5 -0.00081 0.00085 -0.00279
Sr6 0.00203 0.00184 -0.00083
Eu1 -0.00168 0.00215 -0.00050
Eu2 0.00577 -0.00095 0.00247
Eu3 0.00281 -0.00090 -0.00148

Cl17 moved by -0.00007 -0.00166 0.01491; energy -86667.416602
Cl1 0.00028 -0.00075 0.00033
Cl2 0.00085 0.00000 0.00054
Cl3 -0.00096 0.00019 0.00018
Cl4 0.00043 0.00085 0.00109
Cl5 0.00054 0.00204 0.00041
Cl6 -0.00007 -0.00082 -0.00001
Cl7 0.00012 0.00020 0.00105
Cl8 -0.00039 0.00887 0.01035
Cl9 0.00013 0.00021 0.00194
Cl10 0.00009 -0.00046 -0.00094
Cl11 -0.00063 0.00083 0.00127
Cl12 0.00013 -0.00072 -0.00123
Cl13 -0.00053 -0.00292 0.00747
Cl14 -0.00025 -0.00004 0.00121
Cl15 0.00544 0.00219 0.00616
Cl16 0.00013 -0.00020 0.00090
Cl17 -0.00188 -0.03037 -0.08266
Cl18 0.00165 -0.00127 0.00141
Cl19 -0.00239 -0.00259 -0.00195
Cl20 -0.00025 -0.00284 0.00429
Cl21 0.00341 -0.00062 -0.00093
Cl22 -0.00524 0.00445 0.00116
Cl23 0.00057 0.00092 -0.00112
Cl24 -0.00222 0.00297 -0.00045
Mn1 0.00063 0.01802 0.04048
Mn2 0.00024 -0.00124 0.00062
Co1 -0.00089 0.00055 0.00181
Sr1 -0.00238 0.00006 -0.00266
Sr2 0.00160 -0.00063 -0.00090
Sr3 -0.00008 0.00134 -0.00372
Sr4 -0.00031 0.00096 -0.00210
Sr5 0.00009 0.00022 -0.00024
Sr6 0.00173 0.00109 0.00091
Eu1 -0.00120 -0.00121 0.00078
Eu2 0.00438 0.00092 0.00718
Eu3 -0.00278 -0.00016 0.00732

Cl17 moved by 0.00007 0.00166 -0.01491; energy -86667.416537
Cl1 0.00041 0.00035 -0.00170
Cl2 0.00030 -0.00063 -0.00134
Cl3 -0.00039 -0.00060 -0.00175
Cl4 0.00039 -0.00014 -0.00148
Cl5 0.00049 -0.00217 -0.00156
Cl6 -0.00099 -0.00211 0.00338
Cl7 0.00055 0.00044 -0.00288
Cl8 -0.00039 -0.00850 -0.01147
Cl9 -0.00001 -0.00255 -0.00299
Cl10 -0.00016 -0.00104 -0.00145
Cl11 -0.00045 0.00031 0.00070
Cl12 0.00010 -0.00098 0.00282
Cl13 -0.00002 0.00291 -0.00864
Cl14 -0.00059 0.00010 -0.00245
Cl15 -0.00917 -0.00669 -0.00164
Cl16 0.00009 0.00064 -0.00058
Cl17 0.00022 0.03022 0.08582
Cl18 -0.00155 0.00359 0.00371
Cl19 0.00042 0.00150 0.00053
Cl20 0.00025 0.00186 -0.00535
Cl21 0.00351 -0.00095 0.00119
Cl22 0.00641 -0.00479 -0.00385
Cl23 0.00129 -0.00053 0.00208
Cl24 -0.00242 -0.00515 0.00204
Mn1 0.00393 -0.01725 -0.04040
Mn2 0.00177 0.00356 -0.00497
Co1 -0.00184 0.00518 -0.00411
Sr1 -0.00215 -0.00215 0.00490
Sr2 0.00153 0.00077 0.00389
Sr3 0.00068 0.00079 0.00428
Sr4 -0.00164 0.00083 0.00545
Sr5 0.00007 0.00039 -0.00363
Sr6 0.00176 -0.00075 -0.00134
Eu1 -0.00115 0.00157 -0.00096
Eu2 -0.00543 0.00130 -0.00920
Eu3 0.00414 0.00068 -0.00707

Cl18 moved by 0.01500 0.00001 0.00000; energy -86667.416742
Cl1 0.00315 0.00118 0.00335
Cl2 0.00301 -0.00030 -0.00017
Cl3 -0.00230 -0.00001 -0.00107
Cl4 0.00041 0.00032 -0.00017
Cl5 0.00026 0.00107 -0.00081
Cl6 0.00030 -0.00109 0.00187
Cl7 0.00022 0.00027 -0.00090
Cl8 -0.00085 -0.00166 -0.00021
Cl9 0.00006 -0.00110 -0.00026
Cl10 -0.00076 -0.00047 -0.00156
Cl11 0.00023 0.00089 0.00130
Cl12 0.00428 0.00527 -0.00131
Cl13 -0.00032 -0.00014 -0.00060
Cl14 -0.00018 -0.00008 -0.00064
Cl15 -0.00138 -0.00240 0.00236
Cl16 0.00009 0.00027 0.00033
Cl17 0.00173 -0.00252 0.00387
Cl18 -0.05733 0.00135 -0.00414
Cl19 0.00058 -0.00039 -0.00088
Cl20 0.00321 -0.00200 -0.00447
Cl21 0.00879 -0.00510 -0.00533
Cl22 -0.00059 0.00043 -0.00145
Cl23 -0.00051 0.00271 0.00085
Cl24 0.00788 0.00211 0.00958
Mn1 0.00245 0.00022 -0.00293
Mn2 -0.00286 0.00060 -0.00163
Co1 0.00430 0.00231 -0.00001
Sr1 -0.00230 -0.00073 0.00098
Sr2 0.00155 -0.00010 0.00158
Sr3 -0.00104 0.00100 0.00009
Sr4 0.00005 0.00092 0.00159
Sr5 0.00010 -0.00122 -0.00176
Sr6 0.01227 0.00589 -0.00343
Eu1 0.01470 -0.00923 0.00615
Eu2 0.00177 0.00156 -0.00058
Eu3 -0.00098 0.00022 0.00039

Cl18 moved by -0.01500 -0.00001 0.00000; energy -86667.416741
Cl1 -0.00249 -0.00161 -0.00479
Cl2 -0.00186 -0.00032 -0.00067
Cl3 0.00094 -0.00042 -0.00048
Cl4 0.00041 0.00039 -0.00023
Cl5 0.00077 -0.00115 -0.00034
Cl6 -0.00137 -0.00186 0.00150
Cl7 0.00046 0.00037 -0.00094
Cl8 0.00008 0.00231 -0.00066
Cl9 0.00005 -0.00124 -0.00078
Cl10 0.00069 -0.00103 -0.00083
Cl11 -0.00131 0.00026 0.00069
Cl12 -0.00411 -0.00710 0.00295
Cl13 -0.00023 0.00016 -0.00072
Cl14 -0.00065 0.00014 -0.00061
Cl15 -0.00245 -0.00215 0.00214
Cl16 0.00014 0.00017 -0.00002
Cl17 -0.00344 0.00383 0.00133
Cl18 0.05749 -0.00025 0.00990
Cl19 -0.00254 -0.00069 -0.00055
Cl20 -0.00319 0.00095 0.00344
Cl21 -0.00190 0.00362 0.00570
Cl22 0.00180 -0.00078 -0.00134
Cl23 0.00236 -0.00244 0.00011
Cl24 -0.01234 -0.00418 -0.00773
Mn1 0.00224 -0.00123 0.00017
Mn2 0.00487 0.00174 -0.00274
Co1 -0.00705 0.00345 -0.00237
Sr1 -0.00224 -0.00138 0.00127
Sr2 0.00158 0.00023 0.00141
Sr3 0.00165 0.00114 0.00048
Sr4 -0.00202 0.00087 0.00178
Sr5 0.00007 0.00182 -0.00213
Sr6 -0.00810 -0.00502 0.00270
Eu1 -0.01788 0.01028 -0.00679
Eu2 -0.00233 0.00079 -0.00110
Eu3 0.00188 0.00035 0.00022

Cl18 moved by -0.00693 0.01330 0.00001; energy -86667.416667
Cl1 0.00175 -0.00146 -0.00022
Cl2 -0.00094 -0.00029 -0.00174
Cl3 0.00035 0.00086 -0.00435
Cl4 0.00039 -0.00003 -0.00013
Cl5 0.00175 0.00068 -0.00037
Cl6 -0.00060 0.00008 0.00078
Cl7 0.00037 0.00080 0.00017
Cl8 -0.00119 0.00266 -0.00045
Cl9 0.00007 -0.00162 -0.00062
Cl10 0.00075 -0.00112 -0.00002
Cl11 -0.00109 0.00083 0.00153
Cl12 0.00404 0.00191 -0.00067
Cl13 -0.00031 0.00016 -0.00061
Cl14 -0.00057 0.00057 -0.00026
Cl15 -0.00220 -0.00291 0.00229
Cl16 0.00020 0.00046 0.00044
Cl17 -0.00568 0.00470 0.00014
Cl18 0.02790 -0.06273 0.00146
Cl19 -0.00180 -0.00142 -0.00094
Cl20 -0.00415 -0.00028 0.00343
Cl21 -0.00449 0.00310 0.00610
Cl22 0.00124 -0.00148 -0.00449
Cl23 0.00476 0.01621 0.00353
Cl24 -0.00195 -0.00315 -0.00051
Mn1 0.00275 0.00048 0.00049
Mn2 0.00328 0.00235 -0.00247
Co1 -0.00512 0.01089 0.00214
Sr1 -0.00188 -0.00196 0.00065
Sr2 0.00118 -0.00061 0.00092
Sr3 0.00094 0.00173 -0.00040
Sr4 -0.00146 0.00183 0.00105
Sr5 -0.00133 -0.00080 -0.00247
Sr6 0.00301 0.00461 -0.00029
Eu1 -0.01959 0.01430 -0.00692
Eu2 -0.00169 0.01204 0.00213
Eu3 0.00130 -0.00134 0.00064

Cl18 moved by 0.00693 -0.01330 -0.00001; energy -86667.416639
Cl1 -0.00104 0.00108 -0.00113
Cl2 0.00206 -0.00033 0.00091
Cl3 -0.00169 -0.00130 0.00277
Cl4 0.00044 0.00075 -0.00026
Cl5 -0.00074 -0.00081 -0.00078
Cl6 -0.00049 -0.00307 0.00260
Cl7 0.00031 -0.00016 -0.00203
Cl8 0.00043 -0.00205 -0.00042
Cl9 0.00005 -0.00072 -0.00043
Cl10 -0.00082 -0.00039 -0.00236
Cl11 0.00000 0.00030 0.00045
Cl12 -0.00382 -0.00359 0.00227
Cl13 -0.00023 -0.00014 -0.00071
Cl14 -0.00027 -0.00052 -0.00100
Cl15 -0.00163 -0.00163 0.00220
Cl16 0.00003 -0.00002 -0.00013
Cl17 0.00409 -0.00345 0.00510
Cl18 -0.02661 0.06495 0.00402
Cl19 -0.00016 0.00035 -0.00049
Cl20 0.00419 -0.00073 -0.00446
Cl21 0.01129 -0.00460 -0.00570
Cl22 -0.00005 0.00115 0.00172
Cl23 -0.00276 -0.01550 -0.00246
Cl24 -0.00284 0.00098 0.00204
Mn1 0.00194 -0.00153 -0.00326
Mn2 -0.00124 0.00000 -0.00191
Co1 0.00239 -0.00499 -0.00403
Sr1 -0.00266 -0.00013 0.00160
Sr2 0.00196 0.00075 0.00207
Sr3 -0.00034 0.00039 0.00098
Sr4 -0.00051 -0.00005 0.00232
Sr5 0.00149 0.00142 -0.00143
Sr6 0.00050 -0.00430 -0.00012
Eu1 0.01606 -0.01328 0.00619
Eu2 0.00108 -0.01071 -0.00414
Eu3 -0.00041 0.00190 -0.00001

Cl18 moved by -0.00007 -0.00166 0.01491; energy -86667.416777
Cl1 0.00550 0.00105 0.00386
Cl2 0.00076 -0.00058 0.00067
Cl3 -0.00127 -0.00495 0.00668
Cl4 0.00032 0.00030 0.00091
Cl5 0.00082 -0.00040 -0.00090
Cl6 -0.00053 -0.00069 -0.00027
Cl7 0.00033 0.00066 -0.00015
Cl8 -0.00078 -0.00037 -0.00062
Cl9 0.00033 -0.00087 0.00093
Cl10 -0.00026 0.00011 0.00032
Cl11 -0.00053 0.00119 0.00240
Cl12 -0.00193 -0.00298 -0.00001
Cl13 0.00008 -0.00049 0.00038
Cl14 -0.00045 0.00035 0.00017
Cl15 -0.00174 -0.00285 0.00276
Cl16 -0.00014 0.00031 0.00122
Cl17 0.00058 -0.00106 0.00150
Cl18 -0.00676 0.00357 -0.05531
Cl19 -0.00092 -0.00068 -0.00257
Cl20 -0.00471 0.00076 0.00302
Cl21 -0.00481 0.00315 0.00229
Cl22 0.00196 -0.00723 0.01272
Cl23 0.00140 0.00447 -0.00267
Cl24 0.00997 0.00155 0.00607
Mn1 -0.00008 0.00103 -0.00212
Mn2 0.00088 0.00219 -0.00174
Co1 -0.00071 0.00580 0.01167
Sr1 -0.00264 -0.00074 -0.00105
Sr2 0.00205 0.00042 -0.00074
Sr3 0.00015 0.00141 -0.00236
Sr4 -0.00087 0.00047 -0.00319
Sr5 -0.00037 -0.00046 -0.00192
Sr6 -0.00193 -0.00187 0.00542
Eu1 0.00595 -0.00421 0.00683
Eu2 -0.00039 0.00229 0.00295
Eu3 0.00070 -0.00065 0.00279

Cl18 moved by 0.00007 0.00166 -0.01491; energy -86667.416712
Cl1 -0.00493 -0.00149 -0.00530
Cl2 0.00039 -0.00004 -0.00147
Cl3 -0.00007 0.00470 -0.00845
Cl4 0.00050 0.00042 -0.00130
Cl5 0.00022 0.00029 -0.00025
Cl6 -0.00056 -0.00226 0.00363
Cl7 0.00036 -0.00002 -0.00168
Cl8 -0.00001 0.00099 -0.00025
Cl9 -0.00020 -0.00147 -0.00197
Cl10 0.00017 -0.00159 -0.00271
Cl11 -0.00055 -0.00005 -0.00042
Cl12 0.00215 0.00129 0.00157
Cl13 -0.00062 0.00051 -0.00169
Cl14 -0.00039 -0.00030 -0.00142
Cl15 -0.00209 -0.00171 0.00173
Cl16 0.00036 0.00012 -0.00090
Cl17 -0.00232 0.00243 0.00364
Cl18 0.00684 -0.00222 0.05877
Cl19 -0.00104 -0.00041 0.00113
Cl20 0.00478 -0.00181 -0.00402
Cl21 0.01164 -0.00468 -0.00203
Cl22 -0.00072 0.00665 -0.01499
Cl23 0.00047 -0.00417 0.00358
Cl24 -0.01441 -0.00367 -0.00439
Mn1 0.00472 -0.00203 -0.00061
Mn2 0.00112 0.00015 -0.00263
Co1 -0.00199 0.00076 -0.01252
Sr1 -0.00188 -0.00137 0.00328
Sr2 0.00106 -0.00029 0.00371
Sr3 0.00046 0.00072 0.00293
Sr4 -0.00110 0.00134 0.00652
Sr5 0.00053 0.00106 -0.00195
Sr6 0.00557 0.00230 -0.00581
Eu1 -0.00852 0.00469 -0.00697
Eu2 -0.00017 -0.00002 -0.00460
Eu3 0.00021 0.00122 -0.00219

Cl19 moved by 0.01500 0.00001 0.00000; energy -86667.416717
Cl1 0.00310 -0.00171 -0.00525
Cl2 -0.00092 -0.00050 -0.00020
Cl3 0.00162 -0.00022 -0.00101
Cl4 0.00039 0.00040 -0.00020
Cl5 0.00014 -0.00112 -0.00038
Cl6 -0.00177 -0.00326 0.00148
Cl7 0.00057 0.00040 -0.00094
Cl8 -0.00071 0.00235 -0.00069
Cl9 0.00008 -0.00125 -0.00074
Cl10 0.00080 -0.00107 -0.00148
Cl11 -0.00092 0.00061 0.00107
Cl12 0.00504 -0.00853 0.00326
Cl13 -0.00027 0.00016 -0.00066
Cl14 -0.00055 0.00012 -0.00057
Cl15 -0.00291 -0.00256 0.00214
Cl16 0.00008 0.00016 0.00001
Cl17 0.00159 0.00338 0.00150
Cl18 0.00161 0.00106 0.00261
Cl19 -0.05967 -0.00088 0.00444
Cl20 0.00342 0.00122 0.00447
Cl21 0.00932 0.00367 0.00511
Cl22 0.00123 -0.00010 -0.00145
Cl23 0.00175 -0.00014 0.00019
Cl24 0.00857 -0.00523 -0.00823
Mn1 0.00220 -0.00127 0.00008
Mn2 0.00482 0.00188 -0.00151
Co1 -0.00547 0.00336 -0.00161
Sr1 -0.00230 -0.00142 0.00123
Sr2 0.00158 0.00023 0.00139
Sr3 0.00151 0.00109 0.00027
Sr4 -0.00232 0.00096 0.00181
Sr5 0.00021 0.00188 -0.00231
Sr6 0.01219 -0.00519 0.00314
Eu1 0.01515 0.01018 -0.00655
Eu2 -0.00171 0.00120 -0.00076
Eu3 0.00255 0.00018 0.00027

Cl19 moved by -0.01500 -0.00001 0.00000; energy -86667.416746
Cl1 -0.00239 0.00128 0.00381
Cl2 0.00208 -0.00013 -0.00059
Cl3 -0.00297 -0.00019 -0.00059
Cl4 0.00042 0.00031 -0.00020
Cl5 0.00089 0.00104 -0.00078
Cl6 0.00071 0.00023 0.00188
Cl7 0.00011 0.00024 -0.00090
Cl8 -0.00007 -0.00170 -0.00018
Cl9 0.00005 -0.00110 -0.00031
Cl10 -0.00089 -0.00042 -0.00090
Cl11 -0.00015 0.00052 0.00091
Cl12 -0.00474 0.00667 -0.00162
Cl13 -0.00027 -0.00014 -0.00066
Cl14 -0.00029 -0.00006 -0.00068
Cl15 -0.00090 -0.00195 0.00229
Cl16 0.00014 0.00028 0.00030
Cl17 -0.00337 -0.00206 0.00370
Cl18 -0.00151 0.00127 0.00250
Cl19 0.05774 -0.00143 -0.00519
Cl20 -0.00347 -0.00227 -0.00553
Cl21 -0.00237 -0.00515 -0.00475
Cl22 0.00000 -0.00029 -0.00125
Cl23 0.00012 0.00052 0.00078
Cl24 -0.01338 0.00318 0.01010
Mn1 0.00244 0.00026 -0.00284
Mn2 -0.00282 0.00046 -0.00296
Co1 0.00275 0.00239 -0.00070
Sr1 -0.00222 -0.00069 0.00102
Sr2 0.00155 -0.00010 0.00159
Sr3 -0.00090 0.00105 0.00031
Sr4 0.00036 0.00084 0.00155
Sr5 -0.00006 -0.00128 -0.00157
Sr6 -0.00937 0.00606 -0.00388
Eu1 -0.01670 -0.00915 0.00591
Eu2 0.00115 0.00109 -0.00092
Eu3 -0.00165 0.00047 0.00034

Cl19 moved by -0.00693 0.01330 0.00001; energy -86667.416651
Cl1 -0.00350 -0.00023 0.00374
Cl2 0.00096 0.00106 -0.00386
Cl3 -0.00137 -0.00021 -0.00191
Cl4 0.00045 -0.00005 -0.00014
Cl5 -0.00054 0.00178 -0.00053
Cl6 -0.00263 0.01480 0.00442
Cl7 0.00028 0.00072 -0.00062
Cl8 0.00099 0.00100 -0.00020
Cl9 0.00007 -0.00157 -0.00045
Cl10 -0.00023 -0.00023 -0.00046
Cl11 -0.00056 0.00080 0.00150
Cl12 -0.00903 0.00940 -0.00301
Cl13 -0.00015 0.00006 -0.00061
Cl14 -0.00035 0.00040 0.00037
Cl15 -0.00134 -0.00223 -0.00025
Cl16 0.00001 0.00050 0.00051
Cl17 0.00131 0.00157 0.00152
Cl18 -0.00055 0.00041 0.00232
Cl19 0.02686 -0.06429 -0.01170
Cl20 0.00117 -0.00182 -0.00025
Cl21 0.00601 -0.00120 0.00067
Cl22 0.00037 -0.00099 -0.00114
Cl23 0.00043 0.00178 0.00005
Cl24 -0.01277 0.00045 0.00785
Mn1 0.00173 0.00103 -0.00103
Mn2 0.00030 0.00640 0.00403
Co1 0.00018 0.00322 -0.00075
Sr1 -0.00264 -0.00167 0.00060
Sr2 0.00197 -0.00076 0.00111
Sr3 -0.00017 0.00206 -0.00013
Sr4 -0.00044 0.00150 0.00100
Sr5 0.00125 -0.00222 -0.00219
Sr6 -0.00983 0.00983 -0.00384
Eu1 0.00118 0.00425 -0.00061
Eu2 0.00031 -0.00047 -0.00058
Eu3 0.00024 0.01496 0.00453

Cl19 moved by 0.00693 -0.01330 -0.00001; energy -86667.416651
Cl1 0.00423 -0.00016 -0.00517
Cl2 0.00021 -0.00169 0.00303
Cl3 -0.00002 -0.00020 0.00032
Cl4 0.00037 0.00077 -0.00026
Cl5 0.00159 -0.00188 -0.00063
Cl6 0.00152 -0.01732 -0.00095
Cl7 0.00040 -0.00008 -0.00123
Cl8 -0.00180 -0.00041 -0.00067
Cl9 0.00006 -0.00078 -0.00060
Cl10 0.00014 -0.00127 -0.00193
Cl11 -0.00050 0.00032 0.00047
Cl12 0.00956 -0.01141 0.00473
Cl13 -0.00039 -0.00004 -0.00070
Cl14 -0.00049 -0.00034 -0.00164
Cl15 -0.00248 -0.00227 0.00473
Cl16 0.00021 -0.00006 -0.00020
Cl17 -0.00306 -0.00018 0.00365
Cl18 0.00063 0.00194 0.00279
Cl19 -0.02795 0.06375 0.01065
Cl20 -0.00117 0.00081 -0.00069
Cl21 0.00082 -0.00043 -0.00046
Cl22 0.00085 0.00061 -0.00157
Cl23 0.00143 -0.00143 0.00093
Cl24 0.00804 -0.00263 -0.00612
Mn1 0.00291 -0.00205 -0.00173
Mn2 0.00174 -0.00407 -0.00822
Co1 -0.00287 0.00252 -0.00157
Sr1 -0.00188 -0.00043 0.00165
Sr2 0.00115 0.00091 0.00189
Sr3 0.00078 0.00006 0.00071
Sr4 -0.00153 0.00030 0.00236
Sr5 -0.00107 0.00285 -0.00173
Sr6 0.01247 -0.00900 0.00307
Eu1 -0.00356 -0.00398 0.00045
Eu2 -0.00089 0.00274 -0.00107
Eu3 0.00055 -0.01541 -0.00432

Cl19 moved by -0.00007 -0.00166 0.01491; energy -86667.416686
Cl1 -0.00537 0.00132 0.00477
Cl2 0.00118 -0.00462 0.00629
Cl3 -0.00086 -0.00044 0.00032
Cl4 0.00054 0.00023 0.00100
Cl5 0.00020 -0.00041 -0.00085
Cl6 -0.00066 0.00110 -0.00131
Cl7 0.00038 0.00069 -0.00012
Cl8 0.00008 -0.00042 -0.00055
Cl9 -0.00012 -0.00092 0.00095
Cl10 -0.00011 -0.00010 0.00027
Cl11 -0.00092 0.00164 0.00274
Cl12 0.00295 -0.00392 -0.00007
Cl13 -0.00065 -0.00037 0.00039
Cl14 -0.00042 0.00042 0.00019
Cl15 -0.00341 -0.00807 0.01189
Cl16 0.00039 0.00040 0.00131
Cl17 -0.00213 -0.00078 0.00139
Cl18 -0.00014 0.00093 0.00068
Cl19 0.00401 -0.00306 -0.06517
Cl20 0.00546 0.00123 0.00424
Cl21 0.01167 0.00337 0.00186
Cl22 0.00044 -0.00099 -0.00081
Cl23 0.00114 0.00110 -0.00151
Cl24 -0.01667 0.00271 0.00625
Mn1 0.00447 0.00090 -0.00224
Mn2 0.00299 0.00622 0.01903
Co1 -0.00046 0.00377 -0.00006
Sr1 -0.00198 -0.00082 -0.00119
Sr2 0.00110 0.00042 -0.00091
Sr3 0.00022 0.00058 -0.00451
Sr4 -0.00084 0.00120 -0.00110
Sr5 0.00018 -0.00046 -0.00183
Sr6 0.00512 -0.00184 0.00555
Eu1 -0.00802 -0.00421 0.00710
Eu2 -0.00056 0.00045 0.00165
Eu3 0.00077 0.00277 0.00432

Cl19 moved by 0.00007 0.00166 -0.01491; energy -86667.416715
Cl1 0.00619 -0.00177 -0.00622
Cl2 -0.00005 0.00413 -0.00726
Cl3 -0.00049 0.00003 -0.00189
Cl4 0.00028 0.00048 -0.00139
Cl5 0.00082 0.00031 -0.00029
Cl6 -0.00041 -0.00412 0.00462
Cl7 0.00030 -0.00006 -0.00171
Cl8 -0.00085 0.00103 -0.00031
Cl9 0.00024 -0.00143 -0.00199
Cl10 0.00002 -0.00140 -0.00265
Cl11 -0.00016 -0.00050 -0.00076
Cl12 -0.00271 0.00223 0.00162
Cl13 0.00010 0.00039 -0.00170
Cl14 -0.00042 -0.00036 -0.00143
Cl15 -0.00044 0.00337 -0.00712
Cl16 -0.00017 0.00003 -0.00099
Cl17 0.00038 0.00216 0.00374
Cl18 0.00024 0.00140 0.00441
Cl19 -0.00604 0.00096 0.06183
Cl20 -0.00559 -0.00230 -0.00526
Cl21 -0.00467 -0.00489 -0.00160
Cl22 0.00079 0.00059 -0.00189
Cl23 0.00074 -0.00073 0.00247
Cl24 0.01179 -0.00480 -0.00457
Mn1 0.00021 -0.00190 -0.00049
Mn2 -0.00084 -0.00305 -0.02149
Co1 -0.00224 0.00198 -0.00225
Sr1 -0.00256 -0.00129 0.00341
Sr2 0.00204 -0.00029 0.00388
Sr3 0.00039 0.00156 0.00505
Sr4 -0.00113 0.00060 0.00445
Sr5 -0.00003 0.00106 -0.00204
Sr6 -0.00179 0.00229 -0.00594
Eu1 0.00592 0.00471 -0.00725
Eu2 -0.00001 0.00184 -0.00334
Eu3 0.00014 -0.00224 -0.00368

Cl20 moved by 0.01500 0.00001 0.00000; energy -86667.417006
Cl1 0.00345 -0.00008 -0.00064
Cl2 0.00287 0.00443 -0.00115
Cl3 0.00200 -0.00472 0.00000
Cl4 0.00197 0.00057 -0.00021
Cl5 0.00146 -0.00033 -0.00067
Cl6 -0.00068 -0.00072 0.00140
Cl7 0.00490 0.00717 0.00266
Cl8 -0.00114 0.00061 -0.00051
Cl9 -0.00135 -0.00132 -0.00024
Cl10 -0.00005 -0.00098 -0.00156
Cl11 -0.00056 0.00078 0.00127
Cl12 0.00157 -0.00087 0.00090
Cl13 -0.00116 0.00011 -0.00039
Cl14 0.00396 -0.00755 -0.00481
Cl15 -0.00225 -0.00229 0.00193
Cl16 0.00126 0.00021 0.00014
Cl17 -0.00199 0.00079 0.00231
Cl18 0.00323 -0.00184 -0.00250
Cl19 0.00248 0.00259 0.00525
Cl20 -0.02213 0.00065 0.00025
Cl21 0.00449 -0.00074 0.00009
Cl22 0.00043 -0.00019 -0.00129
Cl23 0.00085 -0.00073 0.00074
Cl24 -0.00298 -0.00106 0.00077
Mn1 0.00300 -0.00043 -0.00141
Mn2 0.00120 0.00000 -0.00380
Co1 -0.00104 0.00423 0.00049
Sr1 -0.00099 -0.00123 0.00102
Sr2 0.00036 0.00018 0.00148
Sr3 0.00131 0.00030 0.00246
Sr4 -0.00359 0.00185 -0.00281
Sr5 -0.00010 0.00040 -0.00194
Sr6 0.00614 0.00047 -0.00007
Eu1 -0.00418 -0.00006 -0.00011
Eu2 -0.00332 -0.00329 0.00271
Eu3 0.00058 0.00313 -0.00184

Cl20 moved by -0.01500 -0.00001 0.00000; energy -86667.417008
Cl1 -0.00276 -0.00032 -0.00073
Cl2 -0.00172 -0.00500 0.00033
Cl3 -0.00336 0.00437 -0.00158
Cl4 -0.00115 0.00016 -0.00018
Cl5 -0.00042 0.00021 -0.00048
Cl6 -0.00041 -0.00225 0.00196
Cl7 -0.00428 -0.00665 -0.00457
Cl8 0.00036 0.00005 -0.00037
Cl9 0.00148 -0.00105 -0.00076
Cl10 -0.00003 -0.00053 -0.00083
Cl11 -0.00052 0.00036 0.00071
Cl12 -0.00133 -0.00082 0.00069
Cl13 0.00061 -0.00009 -0.00091
Cl14 -0.00476 0.00749 0.00349
Cl15 -0.00158 -0.00226 0.00256
Cl16 -0.00104 0.00022 0.00017
Cl17 0.00025 0.00061 0.00281
Cl18 -0.00316 0.00422 0.00769
Cl19 -0.00441 -0.00363 -0.00659
Cl20 0.02192 -0.00149 -0.00102
Cl21 0.00242 -0.00083 0.00017
Cl22 0.00080 -0.00021 -0.00142
Cl23 0.00104 0.00108 0.00022
Cl24 -0.00165 -0.00111 0.00083
Mn1 0.00166 -0.00058 -0.00135
Mn2 0.00083 0.00233 -0.00057
Co1 -0.00169 0.00152 -0.00282
Sr1 -0.00354 -0.00089 0.00121
Sr2 0.00277 -0.00003 0.00150
Sr3 -0.00043 0.00187 -0.00213
Sr4 0.00146 -0.00004 0.00607
Sr5 0.00025 0.00021 -0.00195
Sr6 -0.00266 -0.00014 -0.00034
Eu1 0.00183 0.00039 -0.00004
Eu2 0.00266 0.00555 -0.00437
Eu3 0.00053 -0.00271 0.00256

Cl20 moved by -0.00693 0.01330 0.00001; energy -86667.416830
Cl1 -0.00116 -0.00082 -0.00051
Cl2 0.00368 0.00175 -0.00114
Cl3 -0.00577 0.00551 -0.00212
Cl4 -0.00030 0.00037 -0.00047
Cl5 -0.00012 0.00216 -0.00077
Cl6 0.00034 -0.00073 0.00213
Cl7 0.00289 0.00118 0.00005
Cl8 0.00018 0.00754 -0.00118
Cl9 0.00069 -0.00007 -0.00363
Cl10 -0.00011 -0.00032 -0.00067
Cl11 -0.00047 0.00080 0.00114
Cl12 -0.00076 -0.00101 0.00015
Cl13 0.00024 -0.00049 0.00026
Cl14 -0.00796 0.00867 0.00485
Cl15 -0.00179 -0.00261 0.00226
Cl16 -0.00045 -0.00014 0.00039
Cl17 -0.00022 0.00067 0.00060
Cl18 -0.00275 0.00211 0.00602
Cl19 -0.00103 -0.00249 -0.00194
Cl20 0.01101 -0.04527 -0.01478
Cl21 0.00301 -0.00071 0.00027
Cl22 0.00070 -0.00052 -0.00148
Cl23 0.00015 0.00169 0.00071
Cl24 -0.00204 -0.00125 0.00117
Mn1 0.00207 0.00113 -0.00036
Mn2 0.00074 0.00156 -0.00182
Co1 -0.00134 0.00202 -0.00235
Sr1 -0.00311 -0.00382 0.00004
Sr2 0.00236 -0.00249 0.00154
Sr3 -0.00025 0.00506 -0.00083
Sr4 0.00082 0.00352 0.00426
Sr5 0.00017 -0.00027 -0.00220
Sr6 -0.00044 0.01584 0.00834
Eu1 0.00012 -0.00065 -0.00062
Eu2 -0.00242 0.00255 -0.00036
Eu3 0.00332 -0.00047 0.00301

Cl20 moved by 0.00693 -0.01330 -0.00001; energy -86667.416845
Cl1 0.00185 0.00041 -0.00087
Cl2 -0.00251 -0.00239 0.00032
Cl3 0.00429 -0.00578 0.00051
Cl4 0.00112 0.00034 0.00008
Cl5 0.00116 -0.00226 -0.00039
Cl6 -0.00140 -0.00222 0.00124
Cl7 -0.00219 -0.00049 -0.00187
Cl8 -0.00099 -0.00710 0.00034
Cl9 -0.00056 -0.00229 0.00257
Cl10 0.00002 -0.00118 -0.00172
Cl11 -0.00061 0.00034 0.00085
Cl12 0.00101 -0.00068 0.00145
Cl13 -0.00079 0.00052 -0.00156
Cl14 0.00735 -0.00883 -0.00627
Cl15 -0.00203 -0.00194 0.00225
Cl16 0.00067 0.00058 -0.00007
Cl17 -0.00153 0.00072 0.00456
Cl18 0.00283 0.00022 -0.00088
Cl19 -0.00096 0.00139 0.00047
Cl20 -0.01128 0.04370 0.01320
Cl21 0.00390 -0.00087 0.00000
Cl22 0.00052 0.00012 -0.00122
Cl23 0.00172 -0.00133 0.00026
Cl24 -0.00259 -0.00093 0.00045
Mn1 0.00259 -0.00213 -0.00241
Mn2 0.00127 0.00078 -0.00255
Co1 -0.00138 0.00374 0.00003
Sr1 -0.00139 0.00170 0.00221
Sr2 0.00074 0.00263 0.00145
Sr3 0.00092 -0.00293 0.00136
Sr4 -0.00289 -0.00167 -0.00098
Sr5 -0.00002 0.00087 -0.00171
Sr6 0.00396 -0.01456 -0.00806
Eu1 -0.00245 0.00102 0.00047
Eu2 0.00181 -0.00031 -0.00128
Eu3 -0.00219 0.00082 -0.00224

Cl20 moved by -0.00007 -0.00166 0.01491; energy -86667.416948
Cl1 0.00024 -0.00002 -0.00228
Cl2 -0.00091 -0.00229 -0.00211
Cl3 0.00072 -0.00191 -0.00243
Cl4 0.00019 -0.00070 0.00010
Cl5 0.00072 0.00018 -0.00236
Cl6 -0.00047 -0.00140 0.00222
Cl7 0.00285 0.00294 -0.00134
Cl8 -0.00049 -0.00258 -0.00152
Cl9 0.00018 -0.00461 0.00476
Cl10 0.00006 -0.00064 -0.00005
Cl11 -0.00062 0.00071 0.00203
Cl12 0.00027 -0.00105 0.00156
Cl13 -0.00007 0.00070 0.00320
Cl14 -0.00369 0.00381 -0.00053
Cl15 -0.00208 -0.00278 0.00380
Cl16 0.00005 0.00091 0.00101
Cl17 -0.00110 -0.00042 0.00759
Cl18 -0.00377 0.00362 0.00622
Cl19 0.00383 0.00237 0.00418
Cl20 0.00050 -0.01050 -0.03072
Cl21 0.00355 -0.00043 0.00100
Cl22 0.00080 -0.00076 0.00002
Cl23 0.00085 0.00017 0.00115
Cl24 -0.00236 -0.00139 0.00189
Mn1 0.00232 -0.00083 -0.00607
Mn2 0.00136 0.00101 -0.00519
Co1 -0.00165 0.00274 -0.00381
Sr1 -0.00237 -0.00224 0.00145
Sr2 0.00166 0.00090 0.00217
Sr3 0.00294 0.00108 0.00154
Sr4 -0.00537 0.00120 0.00099
Sr5 0.00006 0.00029 -0.00408
Sr6 0.00166 0.00718 0.00900
Eu1 -0.00125 -0.00049 0.00221
Eu2 0.00293 0.00354 0.00078
Eu3 -0.00159 0.00170 0.00361

Cl20 moved by 0.00007 0.00166 -0.01491; energy -86667.416961
Cl1 0.00044 -0.00039 0.00092
Cl2 0.00204 0.00164 0.00132
Cl3 -0.00205 0.00148 0.00087
Cl4 0.00063 0.00143 -0.00048
Cl5 0.00032 -0.00029 0.00120
Cl6 -0.00061 -0.00157 0.00114
Cl7 -0.00216 -0.00229 -0.00047
Cl8 -0.00029 0.00320 0.00063
Cl9 -0.00006 0.00237 -0.00592
Cl10 -0.00014 -0.00086 -0.00233
Cl11 -0.00046 0.00044 -0.00004
Cl12 -0.00004 -0.00065 0.00002
Cl13 -0.00048 -0.00071 -0.00460
Cl14 0.00285 -0.00375 -0.00069
Cl15 -0.00174 -0.00177 0.00069
Cl16 0.00017 -0.00048 -0.00069
Cl17 -0.00065 0.00176 -0.00234
Cl18 0.00380 -0.00126 -0.00108
Cl19 -0.00569 -0.00340 -0.00556
Cl20 -0.00073 0.00917 0.02981
Cl21 0.00337 -0.00113 -0.00073
Cl22 0.00042 0.00038 -0.00272
Cl23 0.00103 0.00019 -0.00019
Cl24 -0.00227 -0.00078 -0.00029
Mn1 0.00234 -0.00020 0.00332
Mn2 0.00066 0.00132 0.00083
Co1 -0.00108 0.00300 0.00150
Sr1 -0.00216 0.00014 0.00076
Sr2 0.00146 -0.00078 0.00079
Sr3 -0.00212 0.00110 -0.00121
Sr4 0.00331 0.00062 0.00222
Sr5 0.00010 0.00032 0.00020
Sr6 0.00182 -0.00653 -0.00930
Eu1 -0.00110 0.00083 -0.00234
Eu2 -0.00354 -0.00130 -0.00238
Eu3 0.00262 -0.00125 -0.00288

Cl21 moved by 0.01500 0.00001 0.00000; energy -86667.415888
Cl1 -0.00025 -0.00017 -0.00069
Cl2 0.00054 -0.00035 -0.00021
Cl3 -0.00081 -0.00016 -0.00110
Cl4 -0.00052 0.00052 -0.00052
Cl5 0.00149 -0.00001 -0.00072
Cl6 0.01192 -0.01086 0.00882
Cl7 0.00037 0.00000 -0.00142
Cl8 -0.00073 0.00030 -0.00052
Cl9 0.00094 -0.00114 -0.00047
Cl10 0.00829 0.00350 0.00791
Cl11 0.00719 -0.00374 -0.00778
Cl12 0.00016 -0.00070 0.00077
Cl13 0.00009 -0.00019 -0.00053
Cl14 -0.00043 0.00033 -0.00013
Cl15 0.00046 0.00062 0.00075
Cl16 0.00035 0.00017 0.00022
Cl17 -0.00039 0.00071 0.00253
Cl18 0.00541 -0.00497 -0.00643
Cl19 0.00484 0.00538 0.00813
Cl20 0.00103 -0.00047 -0.00038
Cl21 -0.17498 -0.00523 0.00198
Cl22 0.00377 -0.00533 0.00116
Cl23 0.01643 0.01159 -0.00842
Cl24 0.00175 -0.00176 0.00060
Mn1 -0.00133 -0.00038 -0.00145
Mn2 0.05388 0.02837 -0.01560
Co1 0.06475 -0.01955 0.01165
Sr1 -0.00013 -0.00086 0.00134
Sr2 -0.00107 0.00013 0.00157
Sr3 0.00023 0.00049 0.00103
Sr4 -0.00088 0.00141 0.00070
Sr5 -0.00411 0.00026 -0.00220
Sr6 -0.00255 0.00041 -0.00005
Eu1 0.00334 0.00042 -0.00004
Eu2 0.00015 0.00417 -0.00104
Eu3 0.00079 -0.00289 0.00051

Cl21 moved by -0.01500 -0.00001 0.00000; energy -86667.415791
Cl1 0.00094 -0.00021 -0.00067
Cl2 0.00063 -0.00027 -0.00060
Cl3 -0.00055 -0.00026 -0.00048
Cl4 0.00134 0.00020 0.00013
Cl5 -0.00046 -0.00009 -0.00044
Cl6 -0.01329 0.00816 -0.00568
Cl7 0.00032 0.00063 -0.00042
Cl8 -0.00005 0.00030 -0.00035
Cl9 -0.00082 -0.00121 -0.00057
Cl10 -0.00827 -0.00494 -0.01014
Cl11 -0.00837 0.00494 0.00992
Cl12 0.00007 -0.00099 0.00082
Cl13 -0.00063 0.00020 -0.00079
Cl14 -0.00041 -0.00027 -0.00112
Cl15 -0.00429 -0.00518 0.00375
Cl16 -0.00013 0.00027 0.00011
Cl17 -0.00136 0.00067 0.00262
Cl18 -0.00528 0.00722 0.01142
Cl19 -0.00684 -0.00656 -0.00970
Cl20 -0.00104 -0.00055 -0.00058
Cl21 0.18043 0.00728 -0.00334
Cl22 -0.00255 0.00491 -0.00386
Cl23 -0.01419 -0.01092 0.00911
Cl24 -0.00636 -0.00042 0.00101
Mn1 0.00599 -0.00061 -0.00130
Mn2 -0.05576 -0.02818 0.01230
Co1 -0.06216 0.02334 -0.01300
Sr1 -0.00441 -0.00124 0.00089
Sr2 0.00420 0.00001 0.00140
Sr3 0.00038 0.00164 -0.00047
Sr4 -0.00109 0.00039 0.00265
Sr5 0.00427 0.00034 -0.00170
Sr6 0.00604 -0.00006 -0.00033
Eu1 -0.00569 -0.00009 -0.00011
Eu2 -0.00073 -0.00189 -0.00063
Eu3 0.00013 0.00345 0.00011

Cl21 moved by -0.00693 0.01330 0.00001; energy -86667.416651
Cl1 0.00057 -0.00047 -0.00071
Cl2 0.00059 -0.00048 -0.00054
Cl3 -0.00061 -0.00041 -0.00072
Cl4 0.00077 0.00022 -0.00070
Cl5 0.00007 0.00013 -0.00087
Cl6 -0.01270 0.00535 -0.00433
Cl7 0.00037 0.00064 -0.00071
Cl8 -0.00023 0.00043 -0.00055
Cl9 -0.00034 -0.00148 -0.00075
Cl10 -0.00149 -0.00293 -0.00346
Cl11 -0.00581 0.00224 0.00648
Cl12 0.00006 -0.00009 0.00089
Cl13 -0.00048 0.00068 -0.00094
Cl14 -0.00047 0.00008 -0.00084
Cl15 -0.00153 -0.00210 0.00206
Cl16 0.00000 0.00059 0.00021
Cl17 -0.00108 0.00114 0.00279
Cl18 -0.00622 0.00578 0.01028
Cl19 0.00026 -0.00161 -0.00091
Cl20 -0.00044 -0.00043 -0.00020
Cl21 0.07850 -0.03468 0.00568
Cl22 -0.00348 0.00449 -0.00383
Cl23 0.00170 -0.00232 0.00157
Cl24 -0.00360 -0.00200 0.00091
Mn1 0.00412 -0.00093 -0.00155
Mn2 0.00321 0.00125 -0.00267
Co1 -0.05293 0.02357 -0.01071
Sr1 -0.00320 -0.00103 0.00041
Sr2 0.00271 0.00009 0.00120
Sr3 0.00033 0.00116 0.00030
Sr4 -0.00102 0.00050 0.00248
Sr5 0.00191 -0.00045 -0.00256
Sr6 0.00356 0.00171 0.00004
Eu1 -0.00297 0.00242 0.00280
Eu2 -0.00049 -0.00145 -0.00073
Eu3 0.00032 0.00042 0.00016

Cl21 moved by 0.00693 -0.01330 -0.00001; energy -86667.416713
Cl1 0.00011 0.00007 -0.00066
Cl2 0.00057 -0.00014 -0.00027
Cl3 -0.00075 -0.00001 -0.00086
Cl4 0.00005 0.00049 0.00031
Cl5 0.00096 -0.00023 -0.00029
Cl6 0.01127 -0.00817 0.00751
Cl7 0.00031 0.00000 -0.00113
Cl8 -0.00055 0.00018 -0.00032
Cl9 0.00047 -0.00086 -0.00029
Cl10 0.00137 0.00143 0.00105
Cl11 0.00468 -0.00112 -0.00443
Cl12 0.00017 -0.00160 0.00069
Cl13 -0.00007 -0.00066 -0.00037
Cl14 -0.00038 -0.00003 -0.00041
Cl15 -0.00228 -0.00243 0.00243
Cl16 0.00022 -0.00015 0.00011
Cl17 -0.00066 0.00025 0.00236
Cl18 0.00646 -0.00353 -0.00534
Cl19 -0.00216 0.00059 -0.00045
Cl20 0.00044 -0.00060 -0.00076
Cl21 -0.07462 0.03306 -0.00572
Cl22 0.00479 -0.00498 0.00118
Cl23 0.00012 0.00266 -0.00060
Cl24 -0.00103 -0.00016 0.00071
Mn1 0.00052 -0.00009 -0.00121
Mn2 -0.00078 0.00137 -0.00179
Co1 0.05304 -0.01812 0.00891
Sr1 -0.00133 -0.00107 0.00181
Sr2 0.00041 0.00005 0.00178
Sr3 0.00028 0.00096 0.00026
Sr4 -0.00094 0.00130 0.00087
Sr5 -0.00175 0.00105 -0.00134
Sr6 -0.00009 -0.00135 -0.00043
Eu1 0.00063 -0.00202 -0.00286
Eu2 -0.00008 0.00373 -0.00093
Eu3 0.00059 0.00012 0.00045

Cl21 moved by -0.00007 -0.00166 0.01491; energy -86667.416866
Cl1 0.00042 0.00104 0.00055
Cl2 0.00131 -0.00049 0.00083
Cl3 -0.00138 -0.00034 0.00045
Cl4 0.00050 -0.00096 0.00267
Cl5 0.00049 -0.00017 0.00011
Cl6 0.00580 -0.00452 0.00226
Cl7 0.00033 0.00053 -0.00007
Cl8 -0.00041 -0.00071 0.00007
Cl9 0.00004 -0.00118 0.00007
Cl10 0.00715 0.00198 0.00304
Cl11 -0.00681 0.00308 0.00525
Cl12 0.00012 -0.00081 0.00013
Cl13 -0.00024 -0.00004 -0.00028
Cl14 -0.00041 0.00022 0.00016
Cl15 -0.00323 -0.00383 0.00253
Cl16 0.00010 0.00052 0.00049
Cl17 -0.00085 0.00050 0.00149
Cl18 -0.00494 0.00470 0.00470
Cl19 0.00339 0.00239 0.00087
Cl20 -0.00006 -0.00040 0.00036
Cl21 0.00771 0.01157 -0.03960
Cl22 0.00303 -0.00254 -0.00083
Cl23 -0.00715 -0.00347 0.00115
Cl24 -0.00325 -0.00106 -0.00011
Mn1 0.00210 -0.00040 -0.00032
Mn2 -0.01374 -0.00709 0.00228
Co1 0.01026 -0.00214 0.00381
Sr1 -0.00241 -0.00182 -0.00223
Sr2 0.00170 0.00018 -0.00107
Sr3 0.00059 0.00132 -0.00152
Sr4 -0.00127 0.00109 -0.00012
Sr5 0.00021 -0.00022 0.00114
Sr6 0.00192 0.00039 -0.00053
Eu1 -0.00120 0.00175 0.01334
Eu2 -0.00036 0.00082 -0.00113
Eu3 0.00052 0.00010 0.00002

Cl21 moved by 0.00007 0.00166 -0.01491; energy -86667.416851
Cl1 0.00026 -0.00148 -0.00192
Cl2 -0.00018 -0.00013 -0.00165
Cl3 0.00004 -0.00007 -0.00204
Cl4 0.00032 0.00164 -0.00300
Cl5 0.00054 0.00006 -0.00126
Cl6 -0.00697 0.00159 0.00111
Cl7 0.00035 0.00010 -0.00178
Cl8 -0.00037 0.00133 -0.00094
Cl9 0.00008 -0.00116 -0.00113
Cl10 -0.00712 -0.00345 -0.00540
Cl11 0.00564 -0.00192 -0.00325
Cl12 0.00011 -0.00088 0.00146
Cl13 -0.00031 0.00006 -0.00104
Cl14 -0.00043 -0.00017 -0.00142
Cl15 -0.00059 -0.00072 0.00197
Cl16 0.00012 -0.00008 -0.00018
Cl17 -0.00089 0.00088 0.00368
Cl18 0.00510 -0.00240 0.00042
Cl19 -0.00538 -0.00350 -0.00229
Cl20 0.00004 -0.00063 -0.00132
Cl21 -0.00060 -0.01325 0.04176
Cl22 -0.00182 0.00216 -0.00189
Cl23 0.00913 0.00387 -0.00016
Cl24 -0.00138 -0.00111 0.00172
Mn1 0.00256 -0.00062 -0.00244
Mn2 0.01578 0.00953 -0.00700
Co1 -0.01325 0.00803 -0.00647
Sr1 -0.00211 -0.00030 0.00447
Sr2 0.00143 -0.00005 0.00406
Sr3 0.00003 0.00081 0.00210
Sr4 -0.00071 0.00071 0.00349
Sr5 -0.00005 0.00082 -0.00504
Sr6 0.00157 -0.00004 0.00013
Eu1 -0.00116 -0.00155 -0.01483
Eu2 -0.00020 0.00146 -0.00055
Eu3 0.00039 0.00046 0.00059

Cl22 moved by 0.01500 0.00001 0.00000; energy -86667.416485
Cl1 0.00056 -0.00008 -0.00081
Cl2 0.00158 -0.00026 -0.00028
Cl3 -0.00122 -0.00040 -0.00072
Cl4 0.00641 -0.00314 -0.00699
Cl5 0.00052 0.00009 -0.00028
Cl6 0.00004 -0.00090 0.00148
Cl7 0.00010 0.00047 -0.00083
Cl8 -0.00040 -0.00011 -0.00091
Cl9 0.00627 0.00348 0.00890
Cl10 -0.00117 -0.00123 -0.00171
Cl11 -0.00018 0.00078 0.00113
Cl12 0.00361 0.00143 0.00516
Cl13 0.00205 -0.00571 0.00396
Cl14 -0.00004 -0.00009 -0.00066
Cl15 -0.00050 -0.00168 0.00226
Cl16 0.00202 0.00276 -0.00179
Cl17 0.00231 -0.00242 -0.00364
Cl18 -0.00115 0.00127 0.00394
Cl19 -0.00036 -0.00049 -0.00088
Cl20 -0.00019 -0.00051 -0.00030
Cl21 0.00662 -0.00378 0.00224
Cl22 -0.09299 0.00243 0.00196
Cl23 0.00032 0.00023 0.00014
Cl24 0.00486 0.00895 -0.00416
Mn1 0.05804 -0.01262 -0.00414
Mn2 -0.00282 0.00051 -0.00214
Co1 0.00594 0.01126 -0.00515
Sr1 -0.00243 0.00141 0.00120
Sr2 0.00198 -0.00177 0.00145
Sr3 -0.00252 0.00109 -0.00020
Sr4 0.00235 -0.00017 0.00469
Sr5 -0.00016 -0.00227 -0.00259
Sr6 0.00225 -0.00009 0.00061
Eu1 -0.00164 0.00065 -0.00072
Eu2 0.00140 0.00061 -0.00091
Eu3 -0.00147 0.00032 0.00066

Cl22 moved by -0.01500 -0.00001 0.00000; energy -86667.416487
Cl1 0.00014 -0.00033 -0.00056
Cl2 -0.00043 -0.00036 -0.00052
Cl3 -0.00013 -0.00002 -0.00086
Cl4 -0.00567 0.00394 0.00676
Cl5 0.00051 -0.00019 -0.00087
Cl6 -0.00112 -0.00206 0.00188
Cl7 0.00058 0.00017 -0.00101
Cl8 -0.00039 0.00072 0.00004
Cl9 -0.00606 -0.00574 -0.00976
Cl10 0.00107 -0.00032 -0.00069
Cl11 -0.00090 0.00036 0.00085
Cl12 -0.00342 -0.00319 -0.00368
Cl13 -0.00257 0.00568 -0.00523
Cl14 -0.00081 0.00014 -0.00060
Cl15 -0.00336 -0.00288 0.00224
Cl16 -0.00183 -0.00237 0.00214
Cl17 -0.00401 0.00377 0.00874
Cl18 0.00124 0.00106 0.00124
Cl19 -0.00160 -0.00059 -0.00055
Cl20 0.00017 -0.00052 -0.00067
Cl21 0.00030 0.00225 -0.00200
Cl22 0.09008 -0.00166 -0.00466
Cl23 0.00156 0.00014 0.00083
Cl24 -0.00939 -0.01091 0.00566
Mn1 -0.04922 0.01055 0.00117
Mn2 0.00484 0.00182 -0.00224
Co1 -0.00874 -0.00577 0.00289
Sr1 -0.00210 -0.00352 0.00104
Sr2 0.00116 0.00191 0.00154
Sr3 0.00314 0.00105 0.00076
Sr4 -0.00435 0.00196 -0.00138
Sr5 0.00033 0.00289 -0.00131
Sr6 0.00125 0.00044 -0.00100
Eu1 -0.00072 -0.00030 0.00057
Eu2 -0.00197 0.00167 -0.00076
Eu3 0.00238 0.00025 -0.00004

Cl22 moved by -0.00693 0.01330 0.00001; energy -86667.416592
Cl1 0.00032 -0.00057 -0.00122
Cl2 0.00002 -0.00027 -0.00063
Cl3 -0.00039 -0.00036 -0.00144
Cl4 -0.00493 0.00189 0.00577
Cl5 0.00051 0.00030 -0.00091
Cl6 -0.00095 -0.00056 0.00141
Cl7 0.00060 0.00079 -0.00137
Cl8 -0.00036 0.00106 -0.00024
Cl9 -0.00078 -0.00473 -0.00354
Cl10 0.00235 0.00648 0.00248
Cl11 -0.00070 0.00118 0.00187
Cl12 0.00104 -0.00130 0.00146
Cl13 -0.00633 0.00780 -0.00731
Cl14 -0.00075 0.00064 -0.00080
Cl15 -0.00330 -0.00379 0.00267
Cl16 0.00266 0.00221 -0.00103
Cl17 -0.00532 0.00320 0.00963
Cl18 0.00115 0.00007 -0.00437
Cl19 -0.00118 -0.00132 -0.00143
Cl20 0.00008 -0.00083 -0.00111
Cl21 -0.00260 0.00302 -0.00274
Cl22 0.04373 -0.06419 0.01518
Cl23 0.00131 0.00113 -0.00012
Cl24 0.00405 -0.00327 0.00083
Mn1 -0.02564 0.01002 -0.00128
Mn2 0.00273 0.00291 -0.00344
Co1 -0.00378 0.03742 -0.01268
Sr1 -0.00157 -0.00416 0.00086
Sr2 0.00061 0.00005 0.00072
Sr3 0.00200 0.00224 0.00127
Sr4 -0.00326 0.00386 0.00292
Sr5 -0.00229 -0.00228 -0.00247
Sr6 0.00096 -0.00001 0.00080
Eu1 -0.00036 -0.00042 0.00183
Eu2 -0.00151 0.00180 -0.00143
Eu3 0.00186 0.00000 -0.00019

Cl22 moved by 0.00693 -0.01330 -0.00001; energy -86667.416612
Cl1 0.00037 0.00016 -0.00015
Cl2 0.00112 -0.00036 -0.00019
Cl3 -0.00096 -0.00006 -0.00014
Cl4 0.00566 -0.00118 -0.00604
Cl5 0.00052 -0.00040 -0.00024
Cl6 -0.00014 -0.00240 0.00195
Cl7 0.00008 -0.00015 -0.00047
Cl8 -0.00042 -0.00045 -0.00063
Cl9 0.00083 0.00237 0.00243
Cl10 -0.00238 -0.00786 -0.00482
Cl11 -0.00038 -0.00004 0.00012
Cl12 -0.00078 -0.00038 0.00016
Cl13 0.00594 -0.00792 0.00614
Cl14 -0.00009 -0.00059 -0.00045
Cl15 -0.00054 -0.00077 0.00183
Cl16 -0.00244 -0.00174 0.00135
Cl17 0.00364 -0.00183 -0.00455
Cl18 -0.00103 0.00223 0.00947
Cl19 -0.00078 0.00023 -0.00001
Cl20 -0.00010 -0.00019 0.00014
Cl21 0.00940 -0.00450 0.00293
Cl22 -0.04449 0.06141 -0.01669
Cl23 0.00057 -0.00076 0.00108
Cl24 -0.00873 0.00101 0.00082
Mn1 0.03198 -0.01107 -0.00155
Mn2 -0.00068 -0.00056 -0.00094
Co1 0.00138 -0.02921 0.00904
Sr1 -0.00296 0.00208 0.00136
Sr2 0.00251 0.00010 0.00225
Sr3 -0.00139 -0.00013 -0.00070
Sr4 0.00130 -0.00209 0.00047
Sr5 0.00245 0.00288 -0.00141
Sr6 0.00253 0.00035 -0.00119
Eu1 -0.00199 0.00077 -0.00196
Eu2 0.00095 0.00048 -0.00024
Eu3 -0.00096 0.00056 0.00081

Cl22 moved by -0.00007 -0.00166 0.01491; energy -86667.416719
Cl1 0.00010 -0.00018 0.00080
Cl2 0.00069 -0.00025 0.00100
Cl3 -0.00075 0.00017 0.00106
Cl4 -0.00555 0.00372 0.00416
Cl5 0.00046 0.00002 0.00024
Cl6 -0.00042 -0.00207 0.00196
Cl7 0.00030 -0.00063 -0.00010
Cl8 -0.00036 0.00035 0.00038
Cl9 0.00746 0.00211 0.00436
Cl10 -0.00025 -0.00102 -0.00342
Cl11 -0.00063 0.00018 -0.00042
Cl12 0.00342 0.00111 0.00341
Cl13 0.00354 -0.00392 0.00110
Cl14 -0.00039 -0.00031 0.00008
Cl15 -0.00181 -0.00170 0.00130
Cl16 -0.00266 -0.00277 0.00123
Cl17 -0.00401 0.00269 0.00481
Cl18 -0.00006 -0.00215 0.01659
Cl19 -0.00109 -0.00026 -0.00005
Cl20 0.00007 -0.00058 0.00095
Cl21 0.00651 -0.00257 0.00073
Cl22 0.00422 0.02664 -0.05650
Cl23 0.00031 -0.00086 0.00079
Cl24 -0.00999 -0.00480 0.00168
Mn1 -0.00032 -0.00200 0.00263
Mn2 0.00155 0.00026 -0.00036
Co1 -0.00148 -0.01539 0.01101
Sr1 -0.00261 -0.00094 0.00059
Sr2 0.00195 -0.00048 0.00102
Sr3 -0.00006 0.00176 -0.00070
Sr4 0.00045 -0.00017 0.00845
Sr5 0.00087 0.00201 0.00041
Sr6 0.00292 0.00094 -0.00242
Eu1 -0.00250 0.00096 -0.00239
Eu2 -0.00047 -0.00025 -0.00308
Eu3 0.00057 0.00042 -0.00134

Cl22 moved by 0.00007 0.00166 -0.01491; energy -86667.416761
Cl1 0.00057 -0.00023 -0.00216
Cl2 0.00046 -0.00037 -0.00181
Cl3 -0.00060 -0.00056 -0.00264
Cl4 0.00624 -0.00294 -0.00448
Cl5 0.00057 -0.00012 -0.00138
Cl6 -0.00066 -0.00089 0.00141
Cl7 0.00038 0.00124 -0.00173
Cl8 -0.00042 0.00027 -0.00124
Cl9 -0.00721 -0.00441 -0.00538
Cl10 0.00016 -0.00053 0.00101
Cl11 -0.00045 0.00096 0.00239
Cl12 -0.00325 -0.00285 -0.00186
Cl13 -0.00402 0.00391 -0.00243
Cl14 -0.00045 0.00035 -0.00133
Cl15 -0.00203 -0.00285 0.00319
Cl16 0.00282 0.00315 -0.00090
Cl17 0.00229 -0.00131 0.00037
Cl18 0.00017 0.00464 -0.01190
Cl19 -0.00086 -0.00082 -0.00137
Cl20 -0.00007 -0.00045 -0.00190
Cl21 0.00041 0.00100 -0.00045
Cl22 -0.00272 -0.02800 0.05330
Cl23 0.00157 0.00123 0.00018
Cl24 0.00535 0.00262 -0.00003
Mn1 0.00469 0.00103 -0.00529
Mn2 0.00048 0.00208 -0.00400
Co1 -0.00120 0.02221 -0.01353
Sr1 -0.00193 -0.00117 0.00165
Sr2 0.00118 0.00062 0.00196
Sr3 0.00068 0.00037 0.00127
Sr4 -0.00239 0.00178 -0.00419
Sr5 -0.00072 -0.00141 -0.00428
Sr6 0.00055 -0.00060 0.00201
Eu1 0.00017 -0.00062 0.00222
Eu2 -0.00010 0.00255 0.00137
Eu3 0.00034 0.00015 0.00193

Cl23 moved by 0.01500 0.00001 0.00000; energy -86667.416786
Cl1 0.00028 0.00033 -0.00034
Cl2 0.00150 -0.00027 -0.00056
Cl3 -0.00148 0.00011 -0.00002
Cl4 0.00052 0.00056 -0.00030
Cl5 0.00364 0.00283 -0.00693
Cl6 0.00309 -0.00169 0.00104
Cl7 0.00099 0.00025 -0.00077
Cl8 0.00274 -0.00132 0.00285
Cl9 -0.00006 -0.00126 -0.00027
Cl10 -0.00164 -0.00137 -0.00188
Cl11 0.00075 -0.00038 0.00109
Cl12 0.00146 0.00259 -0.00009
Cl13 -0.00022 -0.00004 -0.00077
Cl14 -0.00075 -0.00004 -0.00040
Cl15 -0.00143 -0.00221 0.00221
Cl16 -0.00023 0.00121 0.00219
Cl17 0.00074 -0.00111 0.00202
Cl18 -0.00137 0.00471 0.00342
Cl19 -0.00017 -0.00068 -0.00053
Cl20 -0.00010 -0.00145 -0.00067
Cl21 0.01860 0.00796 -0.00688
Cl22 -0.00001 -0.00010 -0.00198
Cl23 -0.05249 -0.00774 -0.00444
Cl24 0.00183 -0.00849 0.00499
Mn1 0.00260 0.00128 -0.00110
Mn2 -0.00316 0.00083 -0.00210
Co1 0.00376 0.00134 0.00147
Sr1 -0.00247 -0.00105 0.00047
Sr2 0.00190 0.00055 0.00180
Sr3 0.00045 0.00097 0.00010
Sr4 -0.00117 0.00047 0.00141
Sr5 0.01768 0.00617 0.01079
Sr6 0.00839 -0.00190 -0.00219
Eu1 -0.00494 -0.00310 -0.00293
Eu2 -0.00231 0.00027 -0.00048
Eu3 0.00304 0.00180 -0.00022

Cl23 moved by -0.01500 -0.00001 0.00000; energy -86667.416761
Cl1 0.00041 -0.00074 -0.00103
Cl2 -0.00036 -0.00035 -0.00025
Cl3 0.00014 -0.00052 -0.00154
Cl4 0.00030 0.00015 -0.00009
Cl5 -0.00258 -0.00290 0.00568
Cl6 -0.00410 -0.00126 0.00232
Cl7 -0.00032 0.00039 -0.00107
Cl8 -0.00356 0.00197 -0.00380
Cl9 0.00018 -0.00108 -0.00077
Cl10 0.00155 -0.00012 -0.00058
Cl11 -0.00184 0.00152 0.00090
Cl12 -0.00123 -0.00426 0.00168
Cl13 -0.00033 0.00006 -0.00054
Cl14 -0.00009 0.00009 -0.00085
Cl15 -0.00240 -0.00235 0.00229
Cl16 0.00044 -0.00076 -0.00185
Cl17 -0.00250 0.00253 0.00314
Cl18 0.00150 -0.00228 0.00172
Cl19 -0.00179 -0.00040 -0.00091
Cl20 0.00009 0.00041 -0.00029
Cl21 -0.01202 -0.00980 0.00738
Cl22 0.00123 -0.00029 -0.00072
Cl23 0.05371 0.00822 0.00472
Cl24 -0.00645 0.00620 -0.00331
Mn1 0.00207 -0.00228 -0.00166
Mn2 0.00520 0.00152 -0.00227
Co1 -0.00650 0.00436 -0.00376
Sr1 -0.00207 -0.00106 0.00178
Sr2 0.00124 -0.00041 0.00118
Sr3 0.00016 0.00116 0.00046
Sr4 -0.00081 0.00132 0.00194
Sr5 -0.01686 -0.00523 -0.01390
Sr6 -0.00464 0.00199 0.00154
Eu1 0.00256 0.00348 0.00279
Eu2 0.00176 0.00200 -0.00119
Eu3 -0.00214 -0.00124 0.00083

Cl23 moved by -0.00693 0.01330 0.00001; energy -86667.416857
Cl1 0.00100 0.00020 -0.00076
Cl2 -0.00008 -0.00078 -0.00001
Cl3 -0.00021 -0.00054 -0.00015
Cl4 0.00049 0.00040 -0.00028
Cl5 0.00306 -0.00129 -0.00255
Cl6 -0.00167 -0.00265 0.00190
Cl7 0.00028 0.00056 -0.00143
Cl8 -0.00347 0.00043 -0.00324
Cl9 0.00002 -0.00103 -0.00095
Cl10 0.00004 -0.00255 -0.00435
Cl11 -0.00054 -0.00003 0.00043
Cl12 0.00493 0.00293 0.00079
Cl13 -0.00037 0.00022 -0.00068
Cl14 -0.00041 -0.00022 -0.00176
Cl15 -0.00258 -0.00103 0.00191
Cl16 0.00022 0.00022 -0.00009
Cl17 -0.00420 0.00378 0.00373
Cl18 0.00294 0.01643 0.00786
Cl19 -0.00164 0.00098 0.00018
Cl20 -0.00078 0.00101 -0.00029
Cl21 0.00643 -0.00214 0.00048
Cl22 0.00093 0.00073 -0.00189
Cl23 0.01820 -0.03743 0.00545
Cl24 -0.01324 0.00918 -0.00577
Mn1 0.00253 -0.00383 -0.00190
Mn2 0.00334 0.00060 -0.00204
Co1 -0.00541 0.00462 0.00093
Sr1 -0.00236 -0.00050 0.00233
Sr2 0.00174 0.00073 0.00273
Sr3 0.00044 0.00053 0.00054
Sr4 -0.00111 0.00041 0.00201
Sr5 -0.00459 0.00266 -0.00576
Sr6 -0.00294 0.00631 0.00158
Eu1 -0.00148 0.00281 -0.00036
Eu2 -0.00027 -0.00060 -0.00082
Eu3 0.00077 -0.00112 0.00223

Cl23 moved by 0.00693 -0.01330 -0.00001; energy -86667.416860
Cl1 -0.00031 -0.00060 -0.00062
Cl2 0.00124 0.00016 -0.00081
Cl3 -0.00114 0.00014 -0.00142
Cl4 0.00034 0.00032 -0.00011
Cl5 -0.00208 0.00113 0.00149
Cl6 0.00058 -0.00031 0.00148
Cl7 0.00039 0.00007 -0.00041
Cl8 0.00265 0.00017 0.00233
Cl9 0.00010 -0.00131 -0.00009
Cl10 -0.00013 0.00107 0.00188
Cl11 -0.00054 0.00117 0.00155
Cl12 -0.00463 -0.00461 0.00081
Cl13 -0.00017 -0.00020 -0.00063
Cl14 -0.00042 0.00026 0.00048
Cl15 -0.00123 -0.00352 0.00260
Cl16 0.00000 0.00021 0.00039
Cl17 0.00237 -0.00232 0.00145
Cl18 -0.00294 -0.01443 -0.00288
Cl19 -0.00030 -0.00204 -0.00160
Cl20 0.00074 -0.00203 -0.00068
Cl21 0.00063 0.00064 -0.00026
Cl22 0.00028 -0.00111 -0.00082
Cl23 -0.01674 0.03876 -0.00414
Cl24 0.00889 -0.01161 0.00758
Mn1 0.00214 0.00282 -0.00089
Mn2 -0.00137 0.00170 -0.00234
Co1 0.00260 0.00064 -0.00290
Sr1 -0.00217 -0.00160 -0.00008
Sr2 0.00140 -0.00060 0.00026
Sr3 0.00017 0.00160 0.00004
Sr4 -0.00085 0.00138 0.00135
Sr5 0.00467 -0.00201 0.00181
Sr6 0.00690 -0.00636 -0.00238
Eu1 -0.00091 -0.00248 0.00018
Eu2 -0.00027 0.00290 -0.00084
Eu3 0.00011 0.00201 -0.00181

Cl23 moved by -0.00007 -0.00166 0.01491; energy -86667.416820
Cl1 0.00017 -0.00028 -0.00016
Cl2 0.00026 -0.00011 0.00048
Cl3 -0.00038 0.00109 0.00274
Cl4 0.00043 0.00024 0.00064
Cl5 -0.00770 -0.00438 0.00870
Cl6 -0.00031 -0.00133 -0.00046
Cl7 0.00010 -0.00001 0.00048
Cl8 0.00326 -0.00096 0.00238
Cl9 0.00011 -0.00124 0.00045
Cl10 0.00003 -0.00239 0.01149
Cl11 0.00001 0.00034 0.00221
Cl12 -0.00084 -0.00090 -0.00163
Cl13 -0.00040 -0.00002 -0.00010
Cl14 -0.00041 0.00034 0.00114
Cl15 -0.00176 -0.00281 0.00251
Cl16 0.00010 0.00116 0.00233
Cl17 -0.00065 0.00020 0.00085
Cl18 0.00014 0.00263 -0.00087
Cl19 -0.00123 -0.00136 -0.00290
Cl20 0.00034 -0.00026 0.00022
Cl21 -0.00659 -0.00449 0.00076
Cl22 0.00026 -0.00118 -0.00104
Cl23 -0.00293 0.00852 -0.04687
Cl24 0.00528 -0.00775 0.00293
Mn1 0.00244 0.00106 -0.00130
Mn2 0.00067 0.00172 -0.00131
Co1 0.00152 0.00615 0.00277
Sr1 -0.00143 -0.00135 -0.00212
Sr2 0.00055 -0.00010 -0.00330
Sr3 0.00059 0.00090 -0.00154
Sr4 -0.00132 0.00048 -0.00048
Sr5 0.01322 0.00440 0.01282
Sr6 0.00112 -0.00005 0.00463
Eu1 -0.00463 -0.00281 0.00058
Eu2 0.00009 0.00209 0.00067
Eu3 -0.00010 0.00252 0.00229

Cl23 moved by 0.00007 0.00166 -0.01491; energy -86667.416809
Cl1 0.00052 -0.00013 -0.00120
Cl2 0.00089 -0.00051 -0.00128
Cl3 -0.00098 -0.00154 -0.00439
Cl4 0.00038 0.00048 -0.00104
Cl5 0.00898 0.00440 -0.01005
Cl6 -0.00080 -0.00163 0.00382
Cl7 0.00059 0.00065 -0.00232
Cl8 -0.00412 0.00160 -0.00328
Cl9 0.00002 -0.00111 -0.00150
Cl10 -0.00011 0.00083 -0.01354
Cl11 -0.00109 0.00079 -0.00024
Cl12 0.00103 -0.00085 0.00323
Cl13 -0.00014 0.00004 -0.00122
Cl14 -0.00043 -0.00028 -0.00239
Cl15 -0.00206 -0.00174 0.00199
Cl16 0.00012 -0.00072 -0.00202
Cl17 -0.00108 0.00117 0.00431
Cl18 -0.00003 -0.00018 0.00603
Cl19 -0.00072 0.00029 0.00148
Cl20 -0.00037 -0.00076 -0.00118
Cl21 0.01346 0.00291 -0.00053
Cl22 0.00095 0.00078 -0.00167
Cl23 0.00392 -0.00807 0.04735
Cl24 -0.00985 0.00553 -0.00133
Mn1 0.00222 -0.00207 -0.00144
Mn2 0.00133 0.00061 -0.00306
Co1 -0.00430 -0.00085 -0.00474
Sr1 -0.00309 -0.00076 0.00436
Sr2 0.00256 0.00024 0.00628
Sr3 0.00003 0.00123 0.00210
Sr4 -0.00065 0.00133 0.00383
Sr5 -0.01238 -0.00352 -0.01623
Sr6 0.00254 0.00025 -0.00516
Eu1 0.00227 0.00317 -0.00077
Eu2 -0.00065 0.00017 -0.00238
Eu3 0.00098 -0.00175 -0.00185

Cl24 moved by 0.01500 0.00001 0.00000; energy -86667.416208
Cl1 0.00165 -0.00023 -0.00078
Cl2 0.00048 -0.00019 -0.00063
Cl3 -0.00072 -0.00031 -0.00051
Cl4 0.00149 0.00024 -0.00012
Cl5 0.00002 -0.00008 -0.00049
Cl6 0.00259 0.00651 -0.00349
Cl7 0.00038 0.00074 -0.00026
Cl8 0.00005 0.00032 -0.00036
Cl9 -0.00135 -0.00124 -0.00058
Cl10 0.00481 -0.00797 -0.01123
Cl11 0.00416 0.00791 0.01148
Cl12 0.00060 -0.00092 0.00084
Cl13 -0.00052 0.00027 -0.00082
Cl14 -0.00038 -0.00041 -0.00131
Cl15 0.00215 -0.01118 0.00723
Cl16 0.00053 0.00030 0.00015
Cl17 -0.00167 0.00091 0.00271
Cl18 0.01008 0.00685 0.01536
Cl19 0.01009 -0.00661 -0.01582
Cl20 -0.00067 -0.00055 -0.00053
Cl21 0.00751 -0.00012 -0.00071
Cl22 0.00768 0.01063 -0.00776
Cl23 0.00508 -0.01006 0.00692
Cl24 -0.12619 0.00377 -0.00058
Mn1 0.00792 0.00025 -0.00145
Mn2 0.03267 -0.00115 0.00367
Co1 0.02804 -0.00023 -0.00291
Sr1 -0.00509 -0.00115 0.00098
Sr2 0.00421 0.00003 0.00141
Sr3 0.00035 0.00165 -0.00106
Sr4 -0.00097 0.00021 0.00326
Sr5 0.00365 0.00008 -0.00174
Sr6 0.00624 0.00000 -0.00033
Eu1 -0.00521 -0.00001 0.00001
Eu2 -0.00026 -0.00182 -0.00094
Eu3 0.00058 0.00361 0.00034

Cl24 moved by -0.01500 -0.00001 0.00000; energy -86667.416275
Cl1 -0.00096 -0.00018 -0.00059
Cl2 0.00066 -0.00043 -0.00018
Cl3 -0.00062 -0.00010 -0.00107
Cl4 -0.00067 0.00047 -0.00027
Cl5 0.00102 -0.00003 -0.00066
Cl6 -0.00366 -0.00936 0.00677
Cl7 0.00031 -0.00010 -0.00157
Cl8 -0.00083 0.00030 -0.00050
Cl9 0.00147 -0.00110 -0.00051
Cl10 -0.00491 0.00657 0.00899
Cl11 -0.00520 -0.00665 -0.00934
Cl12 -0.00037 -0.00078 0.00075
Cl13 -0.00003 -0.00024 -0.00050
Cl14 -0.00047 0.00047 0.00006
Cl15 -0.00593 0.00648 -0.00266
Cl16 -0.00030 0.00014 0.00016
Cl17 -0.00007 0.00051 0.00247
Cl18 -0.01014 -0.00466 -0.01054
Cl19 -0.01186 0.00538 0.01405
Cl20 0.00066 -0.00047 -0.00043
Cl21 -0.00060 -0.00145 0.00099
Cl22 -0.00656 -0.01121 0.00517
Cl23 -0.00321 0.01057 -0.00604
Cl24 0.12204 -0.00613 0.00174
Mn1 -0.00324 -0.00124 -0.00129
Mn2 -0.02744 0.00341 -0.00754
Co1 -0.03447 0.00632 0.00084
Sr1 0.00055 -0.00096 0.00125
Sr2 -0.00108 0.00012 0.00156
Sr3 0.00027 0.00047 0.00162
Sr4 -0.00101 0.00158 0.00009
Sr5 -0.00349 0.00055 -0.00214
Sr6 -0.00276 0.00036 -0.00009
Eu1 0.00285 0.00034 -0.00015
Eu2 -0.00032 0.00411 -0.00074
Eu3 0.00034 -0.00304 0.00027

Cl24 moved by -0.00693 0.01330 0.00001; energy -86667.416661
Cl1 -0.00034 -0.00008 -0.00067
Cl2 0.00070 -0.00062 -0.00075
Cl3 -0.00073 -0.00039 -0.00139
Cl4 -0.00007 -0.00024 -0.00060
Cl5 0.00075 0.00032 -0.00098
Cl6 0.00366 0.00074 -0.00047
Cl7 0.00041 0.00051 -0.00127
Cl8 -0.00059 0.00071 -0.00044
Cl9 0.00076 -0.00196 -0.00464
Cl10 -0.00755 0.00445 0.00856
Cl11 0.00166 -0.00161 0.00070
Cl12 -0.00018 0.00033 0.00021
Cl13 -0.00010 0.00143 -0.00193
Cl14 -0.00051 0.00067 -0.00022
Cl15 -0.01064 0.00513 -0.00294
Cl16 -0.00015 0.00139 0.00082
Cl17 -0.00038 0.00665 0.00679
Cl18 -0.00178 -0.00210 -0.00112
Cl19 -0.00972 0.00183 0.00938
Cl20 0.00032 -0.00064 -0.00074
Cl21 0.00098 -0.00233 0.00040
Cl22 0.00615 -0.00275 -0.00138
Cl23 -0.00762 0.01211 -0.00781
Cl24 0.05958 -0.04592 0.00542
Mn1 -0.00051 0.00595 -0.00259
Mn2 -0.01327 0.00433 -0.00573
Co1 -0.01849 0.00836 -0.00023
Sr1 -0.00086 -0.00140 0.00066
Sr2 0.00026 0.00074 0.00106
Sr3 0.00093 0.00038 0.00229
Sr4 -0.00164 0.00082 0.00226
Sr5 -0.00145 0.00102 -0.00276
Sr6 -0.00051 0.00258 0.00073
Eu1 0.00083 0.00127 0.00038
Eu2 -0.00142 0.00113 -0.00104
Eu3 0.00150 -0.00278 -0.00002

Cl24 moved by 0.00693 -0.01330 -0.00001; energy -86667.416657
Cl1 0.00103 -0.00032 -0.00069
Cl2 0.00044 0.00000 -0.00005
Cl3 -0.00061 -0.00002 -0.00018
Cl4 0.00089 0.00096 0.00021
Cl5 0.00029 -0.00043 -0.00017
Cl6 -0.00475 -0.00378 0.00386
Cl7 0.00027 0.00013 -0.00058
Cl8 -0.00020 -0.00011 -0.00044
Cl9 -0.00064 -0.00036 0.00360
Cl10 0.00732 -0.00588 -0.01075
Cl11 -0.00279 0.00270 0.00120
Cl12 0.00042 -0.00201 0.00135
Cl13 -0.00045 -0.00141 0.00061
Cl14 -0.00033 -0.00062 -0.00103
Cl15 0.00707 -0.00988 0.00759
Cl16 0.00038 -0.00095 -0.00048
Cl17 -0.00138 -0.00541 -0.00171
Cl18 0.00197 0.00444 0.00628
Cl19 0.00790 -0.00291 -0.01100
Cl20 -0.00034 -0.00038 -0.00021
Cl21 0.00592 0.00075 -0.00015
Cl22 -0.00488 0.00244 -0.00136
Cl23 0.00924 -0.01143 0.00853
Cl24 -0.06385 0.04409 -0.00428
Mn1 0.00511 -0.00779 0.00025
Mn2 0.01586 -0.00188 0.00147
Co1 0.01490 -0.00276 -0.00201
Sr1 -0.00365 -0.00071 0.00158
Sr2 0.00286 -0.00060 0.00192
Sr3 -0.00031 0.00174 -0.00175
Sr4 -0.00034 0.00098 0.00109
Sr5 0.00159 0.00009 -0.00104
Sr6 0.00398 -0.00222 -0.00117
Eu1 -0.00318 -0.00091 -0.00053
Eu2 0.00086 0.00116 -0.00063
Eu3 -0.00060 0.00332 0.00065

Cl24 moved by -0.00007 -0.00166 0.01491; energy -86667.416826
Cl1 0.00039 -0.00010 0.00037
Cl2 0.00030 -0.00035 0.00090
Cl3 -0.00042 -0.00021 0.00054
Cl4 0.00045 0.00041 0.00035
Cl5 0.00051 -0.00076 0.00011
Cl6 -0.00464 -0.00656 0.00363
Cl7 0.00025 0.00044 -0.00006
Cl8 -0.00038 -0.00002 0.00010
Cl9 -0.00016 -0.00307 0.00886
Cl10 -0.00555 0.00346 0.00252
Cl11 0.00481 0.00478 0.00542
Cl12 0.00013 -0.00074 0.00001
Cl13 -0.00030 -0.00044 -0.00002
Cl14 -0.00033 0.00013 0.00016
Cl15 0.00276 -0.00537 0.00314
Cl16 0.00015 -0.00007 0.00035
Cl17 -0.00085 0.00072 0.00090
Cl18 0.00819 0.00424 0.00779
Cl19 -0.00959 0.00259 0.00462
Cl20 -0.00004 -0.00011 0.00069
Cl21 0.00331 -0.00062 -0.00077
Cl22 -0.00541 -0.00308 -0.00041
Cl23 0.00583 -0.00593 0.00266
Cl24 -0.00347 0.00916 -0.04624
Mn1 0.00257 -0.00476 0.00237
Mn2 0.00629 -0.00019 -0.00050
Co1 -0.00436 0.00195 0.00071
Sr1 -0.00243 -0.00083 -0.00061
Sr2 0.00170 -0.00074 -0.00051
Sr3 -0.00056 0.00152 -0.00167
Sr4 -0.00013 0.00128 -0.00014
Sr5 0.00017 0.00216 0.00191
Sr6 0.00192 -0.00129 0.00545
Eu1 -0.00126 0.00097 -0.00088
Eu2 0.00003 0.00112 -0.00145
Eu3 0.00010 0.00035 -0.00033

Cl24 moved by 0.00007 0.00166 -0.01491; energy -86667.416793
Cl1 0.00030 -0.00031 -0.00175
Cl2 0.00087 -0.00027 -0.00173
Cl3 -0.00095 -0.00020 -0.00214
Cl4 0.00037 0.00031 -0.00075
Cl5 0.00052 0.00067 -0.00127
Cl6 0.00363 0.00367 -0.00027
Cl7 0.00043 0.00019 -0.00179
Cl8 -0.00040 0.00063 -0.00098
Cl9 0.00027 0.00063 -0.00958
Cl10 0.00539 -0.00491 -0.00490
Cl11 -0.00581 -0.00358 -0.00341
Cl12 0.00010 -0.00096 0.00160
Cl13 -0.00025 0.00046 -0.00130
Cl14 -0.00051 -0.00008 -0.00142
Cl15 -0.00657 0.00082 0.00134
Cl16 0.00007 0.00051 -0.00004
Cl17 -0.00089 0.00068 0.00429
Cl18 -0.00823 -0.00196 -0.00274
Cl19 0.00780 -0.00373 -0.00612
Cl20 0.00002 -0.00093 -0.00165
Cl21 0.00361 -0.00094 0.00103
Cl22 0.00661 0.00270 -0.00232
Cl23 -0.00402 0.00638 -0.00168
Cl24 -0.00121 -0.01121 0.04877
Mn1 0.00208 0.00342 -0.00511
Mn2 -0.00449 0.00253 -0.00404
Co1 0.00193 0.00376 -0.00314
Sr1 -0.00210 -0.00128 0.00287
Sr2 0.00142 0.00086 0.00353
Sr3 0.00116 0.00062 0.00225
Sr4 -0.00183 0.00053 0.00352
Sr5 -0.00001 -0.00156 -0.00585
Sr6 0.00156 0.00182 -0.00668
Eu1 -0.00108 -0.00063 0.00072
Eu2 -0.00059 0.00116 -0.00023
Eu3 0.00081 0.00021 0.00094

Mn1 moved by 0.01500 0.00001 0.00000; energy -86667.416340
Cl1 -0.00048 -0.00023 -0.00076
Cl2 0.00063 -0.00070 -0.00022
Cl3 -0.00047 0.00019 -0.00107
Cl4 -0.00316 0.00008 -0.00028
Cl5 0.00060 -0.00004 -0.00057
Cl6 -0.00064 -0.00190 0.00153
Cl7 0.00036 0.00001 -0.00128
Cl8 -0.00044 0.00038 -0.00036
Cl9 0.00479 -0.00113 -0.00049
Cl10 0.00089 0.00120 -0.00046
Cl11 -0.00018 -0.00106 0.00038
Cl12 -0.00277 -0.00089 0.00097
Cl13 0.00266 0.00105 -0.00169
Cl14 -0.00016 0.00040 -0.00024
Cl15 0.04712 -0.00558 0.00572
Cl16 -0.00242 0.00035 -0.00001
Cl17 0.00323 -0.00002 0.00106
Cl18 0.00015 0.00168 0.00021
Cl19 -0.00109 -0.00127 0.00135
Cl20 0.00066 -0.00046 -0.00048
Cl21 -0.00020 -0.00067 -0.00010
Cl22 0.05217 -0.00427 -0.00403
Cl23 0.00120 0.00054 0.00063
Cl24 0.00326 -0.00139 0.00107
Mn1 -0.11323 0.00350 0.00097
Mn2 0.00461 0.01707 -0.00848
Co1 -0.00198 -0.01055 0.00523
Sr1 -0.00140 -0.00069 0.00086
Sr2 0.00096 0.00016 0.00151
Sr3 0.00137 0.00022 0.00874
Sr4 0.00054 0.00209 -0.00687
Sr5 0.00278 0.00015 -0.00201
Sr6 0.00063 0.00017 -0.00037
Eu1 0.00017 0.00014 0.00014
Eu2 -0.00052 0.00218 0.00037
Eu3 0.00037 -0.00066 -0.00102

Mn1 moved by -0.01500 -0.00001 0.00000; energy -86667.416269
Cl1 0.00117 -0.00018 -0.00062
Cl2 0.00053 0.00007 -0.00059
Cl3 -0.00089 -0.00061 -0.00051
Cl4 0.00397 0.00062 -0.00013
Cl5 0.00043 -0.00006 -0.00058
Cl6 -0.00044 -0.00106 0.00184
Cl7 0.00031 0.00063 -0.00056
Cl8 -0.00034 0.00023 -0.00052
Cl9 -0.00467 -0.00126 -0.00064
Cl10 -0.00098 -0.00272 -0.00194
Cl11 -0.00089 0.00219 0.00160
Cl12 0.00300 -0.00079 0.00065
Cl13 -0.00316 -0.00073 0.00010
Cl14 -0.00067 -0.00034 -0.00101
Cl15 -0.04702 0.00129 -0.00091
Cl16 0.00264 0.00011 0.00030
Cl17 -0.00501 0.00163 0.00452
Cl18 -0.00006 0.00065 0.00492
Cl19 -0.00085 0.00019 -0.00276
Cl20 -0.00067 -0.00056 -0.00048
Cl21 0.00712 -0.00091 0.00037
Cl22 -0.05509 0.00486 0.00152
Cl23 0.00067 -0.00018 0.00033
Cl24 -0.00790 -0.00088 0.00059
Mn1 0.11810 -0.00628 -0.00441
Mn2 -0.00258 -0.01456 0.00404
Co1 -0.00071 0.01639 -0.00759
Sr1 -0.00314 -0.00137 0.00137
Sr2 0.00217 -0.00006 0.00148
Sr3 -0.00080 0.00191 -0.00810
Sr4 -0.00247 -0.00030 0.01030
Sr5 -0.00262 0.00040 -0.00190
Sr6 0.00286 0.00017 -0.00001
Eu1 -0.00252 0.00023 -0.00030
Eu2 0.00000 0.00010 -0.00205
Eu3 0.00049 0.00122 0.00164

Mn1 moved by -0.00693 0.01330 0.00001; energy -86667.416536
Cl1 0.00073 0.00027 -0.00042
Cl2 -0.00045 -0.00041 -0.00100
Cl3 0.00025 -0.00060 -0.00108
Cl4 0.00218 -0.00007 -0.00048
Cl5 0.00044 -0.00111 -0.00047
Cl6 -0.00223 -0.00382 0.00278
Cl7 -0.00130 -0.00021 0.00021
Cl8 -0.00036 -0.00114 -0.00089
Cl9 -0.00217 0.00337 0.00002
Cl10 0.00130 -0.00366 -0.00318
Cl11 -0.00266 -0.00079 -0.00038
Cl12 0.00149 -0.00079 0.00159
Cl13 -0.00055 0.02407 -0.01797
Cl14 0.00101 -0.00077 -0.00012
Cl15 -0.02048 0.00379 -0.00036
Cl16 0.00100 0.00031 -0.00050
Cl17 -0.00326 0.01287 0.02020
Cl18 0.00065 0.00227 0.00517
Cl19 -0.00160 0.00099 -0.00029
Cl20 -0.00025 0.00113 -0.00058
Cl21 0.00526 -0.00120 0.00030
Cl22 -0.03524 0.00712 -0.00086
Cl23 0.00239 -0.00249 0.00154
Cl24 -0.00419 0.00665 -0.00234
Mn1 0.06090 -0.06235 0.00273
Mn2 0.00910 -0.00429 0.00052
Co1 -0.00981 0.01259 -0.00531
Sr1 -0.00288 0.00548 -0.00053
Sr2 0.00199 0.00390 0.00346
Sr3 -0.00113 -0.00347 -0.00397
Sr4 -0.00023 -0.00555 0.00547
Sr5 -0.00074 0.00461 -0.00112
Sr6 0.00237 0.00057 -0.00387
Eu1 -0.00190 0.00116 -0.00056
Eu2 0.00351 0.00075 -0.00007
Eu3 -0.00317 0.00084 0.00231

Mn1 moved by 0.00693 -0.01330 -0.00001; energy -86667.416587
Cl1 -0.00004 -0.00067 -0.00095
Cl2 0.00160 -0.00021 0.00019
Cl3 -0.00160 0.00019 -0.00050
Cl4 -0.00136 0.00079 0.00010
Cl5 0.00059 0.00100 -0.00068
Cl6 0.00114 0.00084 0.00060
Cl7 0.00198 0.00085 -0.00206
Cl8 -0.00043 0.00174 0.00000
Cl9 0.00230 -0.00562 -0.00088
Cl10 -0.00138 0.00216 0.00077
Cl11 0.00157 0.00194 0.00235
Cl12 -0.00125 -0.00091 0.00000
Cl13 -0.00023 -0.02504 0.01787
Cl14 -0.00185 0.00082 -0.00114
Cl15 0.01698 -0.00813 0.00490
Cl16 -0.00078 0.00012 0.00081
Cl17 0.00140 -0.01146 -0.01553
Cl18 -0.00054 0.00007 -0.00004
Cl19 -0.00036 -0.00205 -0.00114
Cl20 0.00023 -0.00215 -0.00038
Cl21 0.00167 -0.00036 -0.00003
Cl22 0.03483 -0.00748 -0.00179
Cl23 -0.00052 0.00285 -0.00057
Cl24 -0.00035 -0.00803 0.00357
Mn1 -0.05462 0.06112 -0.00607
Mn2 -0.00704 0.00656 -0.00487
Co1 0.00698 -0.00681 0.00296
Sr1 -0.00166 -0.00758 0.00278
Sr2 0.00115 -0.00377 -0.00047
Sr3 0.00173 0.00561 0.00451
Sr4 -0.00173 0.00734 -0.00213
Sr5 0.00091 -0.00397 -0.00277
Sr6 0.00112 -0.00022 0.00345
Eu1 -0.00046 -0.00081 0.00040
Eu2 -0.00405 0.00154 -0.00158
Eu3 0.00405 -0.00027 -0.00168

Mn1 moved by -0.00007 -0.00166 0.01491; energy -86667.416433
Cl1 0.00033 0.00000 -0.00285
Cl2 -0.00078 -0.00059 -0.00335
Cl3 0.00063 -0.00059 -0.00379
Cl4 0.00034 0.00068 0.00057
Cl5 0.00053 -0.00075 -0.00270
Cl6 -0.00079 -0.00167 0.00133
Cl7 0.00128 0.00086 -0.00393
Cl8 -0.00041 -0.00153 -0.00429
Cl9 0.00000 -0.00182 0.00307
Cl10 -0.00073 -0.00014 0.00204
Cl11 0.00026 0.00133 0.00414
Cl12 -0.00006 -0.00081 0.00149
Cl13 -0.00200 -0.02854 0.02563
Cl14 -0.00131 0.00057 -0.00325
Cl15 0.00082 -0.00437 0.00664
Cl16 0.00045 0.00043 0.00140
Cl17 -0.00206 0.02222 0.04213
Cl18 -0.00156 0.00229 0.00175
Cl19 0.00055 0.00046 -0.00164
Cl20 -0.00005 0.00042 -0.00504
Cl21 0.00338 -0.00096 0.00115
Cl22 -0.00077 -0.00208 0.00256
Cl23 0.00101 0.00007 0.00036
Cl24 -0.00250 -0.00349 0.00469
Mn1 0.00496 0.01489 -0.09606
Mn2 -0.00427 0.00060 -0.00720
Co1 0.00376 0.00176 -0.00533
Sr1 -0.00198 -0.00673 0.00561
Sr2 0.00146 0.00503 0.00390
Sr3 0.00888 0.00069 0.00615
Sr4 -0.01048 0.00130 0.00822
Sr5 0.00002 -0.00205 -0.00644
Sr6 0.00170 -0.00105 0.00543
Eu1 -0.00111 0.00032 0.00259
Eu2 0.00578 0.00222 0.00702
Eu3 -0.00530 0.00106 0.00797

Mn1 moved by 0.00007 0.00166 -0.01491; energy -86667.416470
Cl1 0.00036 -0.00041 0.00149
Cl2 0.00192 -0.00003 0.00253
Cl3 -0.00198 0.00018 0.00221
Cl4 0.00048 0.00003 -0.00094
Cl5 0.00050 0.00065 0.00154
Cl6 -0.00028 -0.00128 0.00203
Cl7 -0.00060 -0.00022 0.00209
Cl8 -0.00037 0.00213 0.00340
Cl9 0.00014 -0.00015 -0.00353
Cl10 0.00065 -0.00135 -0.00441
Cl11 -0.00134 -0.00018 -0.00214
Cl12 0.00029 -0.00089 0.00008
Cl13 0.00135 0.02661 -0.02559
Cl14 0.00047 -0.00052 0.00199
Cl15 -0.00501 -0.00018 -0.00219
Cl16 -0.00022 0.00000 -0.00107
Cl17 0.00041 -0.02260 -0.03982
Cl18 0.00168 0.00003 0.00334
Cl19 -0.00252 -0.00155 0.00020
Cl20 0.00003 -0.00145 0.00407
Cl21 0.00353 -0.00060 -0.00090
Cl22 0.00243 0.00163 -0.00529
Cl23 0.00086 0.00030 0.00059
Cl24 -0.00213 0.00158 -0.00314
Mn1 -0.00036 -0.01269 0.09424
Mn2 0.00629 0.00168 0.00288
Co1 -0.00648 0.00393 0.00307
Sr1 -0.00255 0.00462 -0.00337
Sr2 0.00166 -0.00486 -0.00092
Sr3 -0.00817 0.00144 -0.00556
Sr4 0.00840 0.00049 -0.00483
Sr5 0.00014 0.00267 0.00256
Sr6 0.00179 0.00142 -0.00581
Eu1 -0.00124 0.00004 -0.00274
Eu2 -0.00636 0.00005 -0.00871
Eu3 0.00623 -0.00051 -0.00737

Mn2 moved by 0.01500 0.00001 0.00000; energy -86667.416324
Cl1 0.00055 0.00053 -0.00087
Cl2 0.00153 -0.00042 -0.00029
Cl3 -0.00173 -0.00023 -0.00069
Cl4 0.00016 0.00134 -0.00253
Cl5 0.00030 0.00019 -0.00027
Cl6 0.00261 0.00031 -0.00014
Cl7 0.00047 0.00057 -0.00043
Cl8 -0.00023 -0.00038 -0.00041
Cl9 -0.00050 -0.00182 0.00110
Cl10 -0.00378 -0.00066 -0.00097
Cl11 0.00444 -0.00384 -0.00257
Cl12 -0.00002 0.00031 0.00060
Cl13 0.00006 -0.00050 -0.00057
Cl14 -0.00051 0.00002 -0.00053
Cl15 0.00127 0.00141 0.00105
Cl16 0.00027 0.00032 0.00080
Cl17 -0.00096 -0.00084 0.00164
Cl18 -0.00382 0.00171 0.00248
Cl19 0.00286 0.00067 0.00145
Cl20 0.00017 -0.00071 -0.00015
Cl21 0.06026 0.03108 -0.01156
Cl22 -0.00322 -0.00025 -0.00085
Cl23 -0.00323 0.00065 0.00018
Cl24 0.02615 -0.00182 0.00605
Mn1 0.00594 0.01039 -0.00542
Mn2 -0.11428 -0.03149 0.01480
Co1 0.02271 -0.00124 -0.00107
Sr1 -0.00331 0.00069 0.00212
Sr2 0.00251 -0.00074 0.00032
Sr3 -0.00113 0.00090 -0.00034
Sr4 0.00048 0.00030 0.00149
Sr5 0.00232 -0.00620 -0.00171
Sr6 0.00276 -0.00092 0.00522
Eu1 -0.00138 -0.00038 -0.00771
Eu2 0.00027 0.00047 -0.00063
Eu3 0.00001 0.00061 0.00036

Mn2 moved by -0.01500 -0.00001 0.00000; energy -86667.416299
Cl1 0.00015 -0.00093 -0.00050
Cl2 -0.00038 -0.00020 -0.00052
Cl3 0.00038 -0.00018 -0.00089
Cl4 0.00068 -0.00062 0.00211
Cl5 0.00073 -0.00030 -0.00088
Cl6 -0.00370 -0.00326 0.00350
Cl7 0.00022 0.00007 -0.00140
Cl8 -0.00055 0.00099 -0.00046
Cl9 0.00061 -0.00051 -0.00216
Cl10 0.00370 -0.00086 -0.00144
Cl11 -0.00544 0.00488 0.00443
Cl12 0.00026 -0.00200 0.00099
Cl13 -0.00061 0.00052 -0.00074
Cl14 -0.00034 0.00003 -0.00073
Cl15 -0.00507 -0.00554 0.00329
Cl16 -0.00005 0.00012 -0.00048
Cl17 -0.00079 0.00224 0.00353
Cl18 0.00392 0.00064 0.00264
Cl19 -0.00478 -0.00168 -0.00271
Cl20 -0.00020 -0.00031 -0.00081
Cl21 -0.04939 -0.03057 0.01081
Cl22 0.00444 -0.00011 -0.00187
Cl23 0.00513 -0.00029 0.00078
Cl24 -0.03397 -0.00026 -0.00491
Mn1 -0.00125 -0.01156 0.00273
Mn2 0.11532 0.03122 -0.01746
Co1 -0.02543 0.00704 -0.00128
Sr1 -0.00125 -0.00279 0.00012
Sr2 0.00066 0.00089 0.00265
Sr3 0.00175 0.00123 0.00087
Sr4 -0.00245 0.00148 0.00188
Sr5 -0.00213 0.00688 -0.00216
Sr6 0.00076 0.00128 -0.00567
Eu1 -0.00101 0.00072 0.00752
Eu2 -0.00084 0.00179 -0.00105
Eu3 0.00090 -0.00001 0.00026

Mn2 moved by -0.00693 0.01330 0.00001; energy -86667.416644
Cl1 0.00128 -0.00058 -0.00070
Cl2 0.00005 0.00121 -0.00069
Cl3 -0.00014 0.00009 -0.00042
Cl4 0.00133 0.00212 0.00163
Cl5 0.00166 -0.00088 -0.00033
Cl6 -0.00065 -0.00625 0.00770
Cl7 0.00014 -0.00121 -0.00200
Cl8 -0.00120 0.00014 -0.00036
Cl9 -0.00083 0.00146 0.00043
Cl10 0.00141 -0.00101 -0.00192
Cl11 -0.00491 0.01903 0.01656
Cl12 0.00258 -0.00389 0.00000
Cl13 -0.00269 -0.00270 0.00089
Cl14 -0.00028 -0.00109 -0.00073
Cl15 -0.00721 0.04147 -0.01272
Cl16 0.00211 -0.00251 -0.00021
Cl17 -0.00322 -0.00013 0.00070
Cl18 0.00133 0.00182 0.00359
Cl19 -0.00213 0.00450 0.00305
Cl20 -0.00113 -0.00057 -0.00080
Cl21 0.00295 -0.00215 -0.00051
Cl22 0.00180 0.00126 -0.00224
Cl23 0.00258 -0.00073 0.00103
Cl24 -0.01849 0.00124 -0.00275
Mn1 0.01468 -0.00368 0.00029
Mn2 0.02719 -0.06574 -0.00957
Co1 -0.00765 0.00282 -0.00027
Sr1 0.00146 -0.00133 0.00338
Sr2 -0.00217 0.00027 0.00506
Sr3 0.00065 0.00159 -0.00582
Sr4 -0.00144 0.00187 0.00136
Sr5 -0.00896 0.01075 -0.00182
Sr6 0.00138 -0.00291 -0.00400
Eu1 -0.00193 -0.00288 0.00076
Eu2 -0.00005 0.00510 -0.00131
Eu3 0.00048 0.00352 0.00269

Mn2 moved by 0.00693 -0.01330 -0.00001; energy -86667.416622
Cl1 -0.00058 0.00016 -0.00067
Cl2 0.00110 -0.00182 -0.00012
Cl3 -0.00121 -0.00050 -0.00116
Cl4 -0.00052 -0.00142 -0.00203
Cl5 -0.00061 0.00078 -0.00080
Cl6 -0.00046 0.00334 -0.00432
Cl7 0.00054 0.00184 0.00017
Cl8 0.00041 0.00047 -0.00051
Cl9 0.00097 -0.00381 -0.00148
Cl10 -0.00147 -0.00047 -0.00045
Cl11 0.00367 -0.01709 -0.01342
Cl12 -0.00235 0.00221 0.00162
Cl13 0.00214 0.00272 -0.00221
Cl14 -0.00056 0.00114 -0.00052
Cl15 0.00291 -0.04869 0.01852
Cl16 -0.00189 0.00295 0.00052
Cl17 0.00147 0.00151 0.00447
Cl18 -0.00123 0.00049 0.00149
Cl19 0.00014 -0.00555 -0.00456
Cl20 0.00111 -0.00046 -0.00017
Cl21 0.00349 0.00033 0.00087
Cl22 -0.00058 -0.00167 -0.00046
Cl23 -0.00067 0.00113 -0.00008
Cl24 0.01329 -0.00358 0.00429
Mn1 -0.01004 0.00270 -0.00305
Mn2 -0.02333 0.07014 0.00272
Co1 0.00492 0.00297 -0.00206
Sr1 -0.00598 -0.00077 -0.00116
Sr2 0.00529 -0.00013 -0.00209
Sr3 -0.00004 0.00053 0.00640
Sr4 -0.00053 -0.00007 0.00199
Sr5 0.00900 -0.01008 -0.00203
Sr6 0.00209 0.00321 0.00360
Eu1 -0.00042 0.00320 -0.00087
Eu2 -0.00050 -0.00276 -0.00039
Eu3 0.00041 -0.00293 -0.00209

Mn2 moved by -0.00007 -0.00166 0.01491; energy -86667.416671
Cl1 0.00168 -0.00043 -0.00397
Cl2 0.00055 0.00058 -0.00459
Cl3 -0.00077 -0.00014 -0.00341
Cl4 -0.00248 0.00150 -0.00382
Cl5 0.00032 0.00021 -0.00274
Cl6 -0.00225 0.00421 0.00198
Cl7 0.00036 -0.00072 -0.00394
Cl8 -0.00043 0.00095 -0.00199
Cl9 0.00222 -0.00071 -0.00210
Cl10 0.00078 0.00023 0.00129
Cl11 -0.00127 0.01392 0.01931
Cl12 -0.00006 -0.00192 0.00292
Cl13 0.00005 0.00004 -0.00127
Cl14 -0.00055 -0.00012 -0.00241
Cl15 0.00057 -0.02762 0.01376
Cl16 0.00055 -0.00018 -0.00059
Cl17 -0.00064 0.00100 0.00567
Cl18 0.00068 0.00101 0.00285
Cl19 -0.00041 0.00557 0.01877
Cl20 -0.00148 -0.00091 -0.00353
Cl21 -0.01381 -0.01031 0.00477
Cl22 0.00075 -0.00176 0.00040
Cl23 0.00109 0.00050 0.00131
Cl24 0.00345 -0.00248 0.00262
Mn1 -0.00564 -0.00099 -0.00645
Mn2 0.02118 0.01344 -0.06312
Co1 -0.00292 0.00427 -0.00342
Sr1 0.00161 0.00099 0.00668
Sr2 -0.00228 0.00071 0.00785
Sr3 -0.00036 -0.00141 0.00808
Sr4 -0.00038 0.00029 0.00446
Sr5 -0.00016 0.00030 -0.01142
Sr6 0.00829 -0.00212 0.00446
Eu1 -0.00817 -0.00327 0.00678
Eu2 -0.00103 -0.00106 0.00199
Eu3 0.00092 0.00647 0.00274

Mn2 moved by 0.00007 0.00166 -0.01491; energy -86667.416736
Cl1 -0.00100 0.00003 0.00260
Cl2 0.00061 -0.00120 0.00378
Cl3 -0.00059 -0.00028 0.00183
Cl4 0.00325 -0.00077 0.00338
Cl5 0.00071 -0.00032 0.00158
Cl6 0.00118 -0.00715 0.00131
Cl7 0.00032 0.00136 0.00211
Cl8 -0.00035 -0.00035 0.00111
Cl9 -0.00208 -0.00162 0.00107
Cl10 -0.00086 -0.00172 -0.00365
Cl11 -0.00005 -0.01175 -0.01645
Cl12 0.00029 0.00023 -0.00135
Cl13 -0.00061 -0.00003 -0.00002
Cl14 -0.00029 0.00018 0.00116
Cl15 -0.00447 0.02221 -0.00925
Cl16 -0.00032 0.00063 0.00092
Cl17 -0.00110 0.00038 -0.00053
Cl18 -0.00058 0.00130 0.00221
Cl19 -0.00166 -0.00749 -0.02216
Cl20 0.00147 -0.00011 0.00257
Cl21 0.02065 0.00864 -0.00422
Cl22 0.00047 0.00135 -0.00309
Cl23 0.00080 -0.00010 -0.00038
Cl24 -0.00791 0.00030 -0.00091
Mn1 0.01034 0.00002 0.00365
Mn2 -0.01885 -0.01041 0.05965
Co1 0.00020 0.00150 0.00108
Sr1 -0.00613 -0.00305 -0.00445
Sr2 0.00541 -0.00055 -0.00488
Sr3 0.00096 0.00348 -0.00753
Sr4 -0.00158 0.00148 -0.00113
Sr5 0.00030 0.00027 0.00754
Sr6 -0.00488 0.00248 -0.00485
Eu1 0.00590 0.00364 -0.00695
Eu2 0.00047 0.00337 -0.00367
Eu3 -0.00001 -0.00595 -0.00213

Co1 moved by 0.01500 0.00001 0.00000; energy -86667.416142
Cl1 0.00036 -0.00087 -0.00049
Cl2 -0.00031 -0.00032 -0.00047
Cl3 0.00012 -0.00006 -0.00082
Cl4 0.00018 -0.00041 0.00109
Cl5 0.00017 -0.00026 -0.00071
Cl6 -0.00449 -0.00173 0.00189
Cl7 0.00028 0.00028 -0.00097
Cl8 -0.00004 0.00096 -0.00037
Cl9 0.00003 -0.00051 -0.00199
Cl10 0.00810 0.00263 0.00336
Cl11 -0.00404 0.00030 0.00075
Cl12 -0.00024 -0.00167 0.00108
Cl13 0.00036 0.00008 -0.00039
Cl14 -0.00034 -0.00022 -0.00105
Cl15 -0.00454 -0.00165 0.00165
Cl16 0.00009 0.00033 -0.00044
Cl17 -0.00054 0.00202 0.00321
Cl18 0.00575 -0.00007 0.00317
Cl19 -0.00509 -0.00096 0.00012
Cl20 0.00032 -0.00032 -0.00074
Cl21 0.06426 -0.02653 0.00887
Cl22 0.00797 0.00090 -0.00141
Cl23 0.00607 -0.00165 0.00323
Cl24 0.03080 -0.00381 -0.00263
Mn1 0.00167 -0.01034 0.00269
Mn2 0.02507 0.00664 -0.00305
Co1 -0.13573 0.02510 -0.01850
Sr1 -0.00300 -0.00213 0.00011
Sr2 0.00210 0.00065 0.00209
Sr3 0.00120 0.00137 0.00061
Sr4 -0.00165 0.00096 0.00140
Sr5 0.00286 0.00710 -0.00140
Sr6 0.00284 0.00099 -0.00628
Eu1 -0.00090 0.00082 0.00743
Eu2 -0.00047 0.00112 -0.00076
Eu3 0.00070 0.00127 -0.00032

Co1 moved by -0.01500 -0.00001 0.00000; energy -86667.416175
Cl1 0.00032 0.00047 -0.00087
Cl2 0.00146 -0.00031 -0.00034
Cl3 -0.00148 -0.00035 -0.00076
Cl4 0.00063 0.00113 -0.00149
Cl5 0.00087 0.00016 -0.00045
Cl6 0.00340 -0.00124 0.00147
Cl7 0.00040 0.00035 -0.00087
Cl8 -0.00075 -0.00036 -0.00050
Cl9 0.00010 -0.00183 0.00093
Cl10 -0.00822 -0.00426 -0.00591
Cl11 0.00297 0.00083 0.00122
Cl12 0.00048 -0.00002 0.00051
Cl13 -0.00090 -0.00006 -0.00094
Cl14 -0.00050 0.00028 -0.00020
Cl15 0.00071 -0.00288 0.00284
Cl16 0.00013 0.00012 0.00076
Cl17 -0.00120 -0.00062 0.00196
Cl18 -0.00560 0.00248 0.00210
Cl19 0.00313 -0.00011 -0.00154
Cl20 -0.00033 -0.00070 -0.00022
Cl21 -0.06264 0.02690 -0.00945
Cl22 -0.00671 -0.00096 -0.00138
Cl23 -0.00419 0.00205 -0.00227
Cl24 -0.03170 0.00132 0.00399
Mn1 0.00294 0.00925 -0.00542
Mn2 -0.02307 -0.00427 -0.00134
Co1 0.13456 -0.02137 0.01749
Sr1 -0.00150 0.00003 0.00214
Sr2 0.00099 -0.00050 0.00088
Sr3 -0.00059 0.00074 -0.00004
Sr4 -0.00032 0.00084 0.00192
Sr5 -0.00273 -0.00643 -0.00248
Sr6 0.00062 -0.00062 0.00583
Eu1 -0.00143 -0.00047 -0.00762
Eu2 -0.00010 0.00119 -0.00091
Eu3 0.00022 -0.00074 0.00094

Co1 moved by -0.00693 0.01330 0.00001; energy -86667.416326
Cl1 -0.00082 -0.00010 -0.00102
Cl2 0.00083 0.00004 0.00000
Cl3 -0.00087 0.00135 -0.00100
Cl4 -0.00030 0.00231 -0.00016
Cl5 -0.00078 -0.00069 0.00051
Cl6 0.00101 -0.00163 0.00180
Cl7 0.00017 -0.00070 -0.00087
Cl8 0.00038 -0.00031 -0.00017
Cl9 0.00125 0.00046 0.00183
Cl10 -0.00284 0.01499 0.01076
Cl11 0.00129 0.00081 0.00073
Cl12 -0.00207 -0.00295 0.00022
Cl13 0.00129 -0.00274 0.00075
Cl14 -0.00023 -0.00131 -0.00134
Cl15 -0.00010 -0.00183 0.00213
Cl16 -0.00166 -0.00238 0.00024
Cl17 0.00138 -0.00174 0.00005
Cl18 -0.00310 0.00937 0.00525
Cl19 0.00135 0.00023 -0.00024
Cl20 0.00105 -0.00084 -0.00050
Cl21 -0.04631 0.02269 -0.00776
Cl22 0.00459 0.03535 -0.01329
Cl23 -0.00274 0.00252 0.00234
Cl24 -0.01919 0.00424 0.00194
Mn1 -0.00928 0.00746 -0.00387
Mn2 -0.01379 -0.00332 -0.00081
Co1 0.08266 -0.08760 0.00386
Sr1 -0.00463 -0.00027 0.00336
Sr2 0.00429 -0.00068 0.00359
Sr3 -0.00034 0.00176 -0.00024
Sr4 -0.00043 0.00174 -0.00390
Sr5 0.00718 0.00343 -0.00064
Sr6 0.00147 -0.00505 0.00130
Eu1 -0.00039 -0.00401 -0.00546
Eu2 0.00031 0.00504 0.00110
Eu3 -0.00065 0.00435 -0.00053

Co1 moved by 0.00693 -0.01330 -0.00001; energy -86667.416229
Cl1 0.00151 -0.00030 -0.00035
Cl2 0.00032 -0.00066 -0.00081
Cl3 -0.00048 -0.00176 -0.00058
Cl4 0.00112 -0.00161 -0.00023
Cl5 0.00181 0.00058 -0.00165
Cl6 -0.00211 -0.00133 0.00156
Cl7 0.00051 0.00133 -0.00097
Cl8 -0.00116 0.00092 -0.00069
Cl9 -0.00113 -0.00282 -0.00290
Cl10 0.00297 -0.01620 -0.01251
Cl11 -0.00237 0.00033 0.00126
Cl12 0.00231 0.00126 0.00138
Cl13 -0.00183 0.00276 -0.00208
Cl14 -0.00061 0.00137 0.00010
Cl15 -0.00373 -0.00274 0.00237
Cl16 0.00190 0.00283 0.00008
Cl17 -0.00314 0.00313 0.00514
Cl18 0.00316 -0.00716 -0.00046
Cl19 -0.00330 -0.00131 -0.00121
Cl20 -0.00106 -0.00019 -0.00047
Cl21 0.05031 -0.02385 0.00751
Cl22 -0.00370 -0.03828 0.01189
Cl23 0.00467 -0.00177 -0.00165
Cl24 0.01546 -0.00622 -0.00037
Mn1 0.01403 -0.00853 0.00116
Mn2 0.01579 0.00569 -0.00359
Co1 -0.08334 0.09481 -0.00707
Sr1 0.00012 -0.00184 -0.00113
Sr2 -0.00118 0.00082 -0.00063
Sr3 0.00096 0.00036 0.00081
Sr4 -0.00153 0.00005 0.00728
Sr5 -0.00701 -0.00285 -0.00322
Sr6 0.00201 0.00537 -0.00169
Eu1 -0.00196 0.00433 0.00533
Eu2 -0.00088 -0.00273 -0.00279
Eu3 0.00156 -0.00378 0.00113

Co1 moved by -0.00007 -0.00166 0.01491; energy -86667.416671
Cl1 -0.00107 -0.00049 -0.00352
Cl2 0.00050 -0.00018 -0.00271
Cl3 -0.00062 0.00052 -0.00477
Cl4 0.00229 0.00114 -0.00233
Cl5 0.00106 0.00040 -0.00298
Cl6 -0.00020 -0.00176 0.00294
Cl7 0.00046 0.00016 -0.00284
Cl8 -0.00053 0.00099 -0.00192
Cl9 -0.00192 -0.00068 -0.00226
Cl10 0.00066 0.01257 0.02326
Cl11 -0.00134 0.00150 0.00317
Cl12 0.00077 -0.00122 0.00301
Cl13 -0.00059 0.00043 -0.00160
Cl14 -0.00037 -0.00120 -0.00398
Cl15 -0.00214 -0.00330 0.00353
Cl16 -0.00044 -0.00032 -0.00078
Cl17 -0.00133 0.00122 0.00584
Cl18 0.00126 0.00386 0.01397
Cl19 -0.00146 -0.00039 0.00027
Cl20 0.00148 -0.00096 -0.00316
Cl21 0.01794 -0.00671 0.00534
Cl22 -0.00437 -0.01957 0.01099
Cl23 0.00369 0.00373 0.00406
Cl24 -0.00411 -0.00153 0.00280
Mn1 0.01018 -0.00220 -0.00565
Mn2 0.00147 0.00246 -0.00445
Co1 -0.02134 0.00967 -0.06486
Sr1 -0.00603 -0.00011 0.00650
Sr2 0.00559 0.00039 0.00839
Sr3 0.00018 0.00102 0.00323
Sr4 -0.00079 -0.00067 0.00889
Sr5 0.00003 0.00063 -0.01234
Sr6 -0.00580 -0.00112 0.00469
Eu1 0.00608 -0.00243 0.00519
Eu2 -0.00059 0.00706 0.00057
Eu3 0.00138 -0.00290 0.00348

Co1 moved by 0.00007 0.00166 -0.01491; energy -86667.416715
Cl1 0.00176 0.00009 0.00215
Cl2 0.00065 -0.00044 0.00190
Cl3 -0.00073 -0.00094 0.00320
Cl4 -0.00144 -0.00041 0.00193
Cl5 -0.00002 -0.00050 0.00182
Cl6 -0.00090 -0.00118 0.00040
Cl7 0.00022 0.00048 0.00100
Cl8 -0.00026 -0.00039 0.00105
Cl9 0.00203 -0.00165 0.00123
Cl10 -0.00046 -0.01272 -0.02416
Cl11 0.00026 -0.00036 -0.00116
Cl12 -0.00053 -0.00047 -0.00143
Cl13 0.00005 -0.00042 0.00030
Cl14 -0.00047 0.00126 0.00274
Cl15 -0.00169 -0.00127 0.00098
Cl16 0.00065 0.00075 0.00111
Cl17 -0.00041 0.00016 -0.00070
Cl18 -0.00115 -0.00236 -0.01036
Cl19 -0.00049 -0.00070 -0.00174
Cl20 -0.00151 -0.00006 0.00220
Cl21 -0.01068 0.00502 -0.00480
Cl22 0.00556 0.01823 -0.01348
Cl23 -0.00179 -0.00296 -0.00342
Cl24 -0.00083 -0.00060 -0.00116
Mn1 -0.00556 0.00121 0.00286
Mn2 0.00056 -0.00010 0.00005
Co1 0.01831 -0.00386 0.06249
Sr1 0.00150 -0.00198 -0.00426
Sr2 -0.00246 -0.00023 -0.00541
Sr3 0.00043 0.00110 -0.00267
Sr4 -0.00118 0.00244 -0.00556
Sr5 0.00014 -0.00004 0.00845
Sr6 0.00937 0.00149 -0.00511
Eu1 -0.00849 0.00279 -0.00535
Eu2 0.00003 -0.00481 -0.00224
Eu3 -0.00048 0.00347 -0.00287

Sr1 moved by 0.01500 0.00001 0.00000; energy -86667.416700
Cl1 -0.00105 -0.00027 -0.00070
Cl2 -0.00153 -0.00408 0.00268
Cl3 -0.00274 0.00365 -0.00380
Cl4 0.00231 0.00088 0.00017
Cl5 -0.00247 -0.00001 -0.00062
Cl6 -0.00072 -0.00134 0.00099
Cl7 0.02034 -0.01070 -0.00812
Cl8 0.00311 0.00037 -0.00056
Cl9 -0.00127 -0.00115 -0.00043
Cl10 -0.00167 0.00015 0.00330
Cl11 0.00060 -0.00039 -0.00138
Cl12 -0.00049 -0.00082 0.00075
Cl13 0.00162 -0.00051 -0.00043
Cl14 0.02268 0.01295 0.00736
Cl15 -0.00192 -0.00294 0.00244
Cl16 -0.00279 0.00026 0.00019
Cl17 -0.00039 0.00067 0.00246
Cl18 0.00002 0.00159 0.00221
Cl19 -0.00102 -0.00099 -0.00047
Cl20 0.00126 -0.00083 -0.00061
Cl21 0.00560 -0.00072 0.00000
Cl22 0.00045 0.00051 -0.00162
Cl23 0.00074 -0.00003 0.00130
Cl24 -0.00514 -0.00097 0.00064
Mn1 0.00320 -0.00075 -0.00111
Mn2 -0.00002 0.00480 0.00211
Co1 -0.00212 -0.00021 -0.00530
Sr1 -0.06073 -0.00348 -0.00236
Sr2 0.01868 -0.00017 0.00127
Sr3 0.00055 0.00810 -0.00009
Sr4 -0.00092 -0.00574 0.00199
Sr5 0.00476 0.00013 -0.00169
Sr6 0.00545 0.00021 -0.00015
Eu1 -0.00473 0.00007 -0.00008
Eu2 -0.00026 0.00020 -0.00515
Eu3 0.00057 0.00158 0.00481

Sr1 moved by -0.01500 -0.00001 0.00000; energy -86667.416768
Cl1 0.00174 -0.00014 -0.00066
Cl2 0.00262 0.00348 -0.00350
Cl3 0.00144 -0.00404 0.00221
Cl4 -0.00149 -0.00004 -0.00049
Cl5 0.00350 -0.00010 -0.00055
Cl6 -0.00037 -0.00162 0.00237
Cl7 -0.02071 0.01216 0.00683
Cl8 -0.00388 0.00025 -0.00037
Cl9 0.00139 -0.00116 -0.00060
Cl10 0.00177 -0.00164 -0.00576
Cl11 -0.00202 0.00153 0.00316
Cl12 0.00072 -0.00088 0.00084
Cl13 -0.00216 0.00043 -0.00080
Cl14 -0.02233 -0.01200 -0.00805
Cl15 -0.00191 -0.00161 0.00205
Cl16 0.00301 0.00014 0.00013
Cl17 -0.00135 0.00072 0.00270
Cl18 0.00008 0.00075 0.00289
Cl19 -0.00094 -0.00009 -0.00096
Cl20 -0.00128 -0.00020 -0.00035
Cl21 0.00132 -0.00085 0.00026
Cl22 0.00078 -0.00089 -0.00109
Cl23 0.00114 0.00039 -0.00032
Cl24 0.00050 -0.00119 0.00097
Mn1 0.00146 -0.00029 -0.00163
Mn2 0.00205 -0.00249 -0.00649
Co1 -0.00062 0.00592 0.00296
Sr1 0.05620 -0.00044 0.00375
Sr2 -0.01557 0.00030 0.00172
Sr3 0.00010 -0.00593 0.00063
Sr4 -0.00109 0.00757 0.00134
Sr5 -0.00460 0.00048 -0.00222
Sr6 -0.00196 0.00012 -0.00023
Eu1 0.00238 0.00031 -0.00009
Eu2 -0.00028 0.00208 0.00350
Eu3 0.00032 -0.00102 -0.00417

Sr1 moved by -0.00693 0.01330 0.00001; energy -86667.416562
Cl1 0.00099 -0.00261 0.00020
Cl2 -0.00253 0.00038 0.00095
Cl3 0.00433 -0.00321 0.00337
Cl4 -0.00040 0.03375 0.01119
Cl5 0.00190 0.00176 -0.00141
Cl6 -0.00043 -0.00089 0.00184
Cl7 -0.02036 0.01433 0.00732
Cl8 -0.00195 0.00391 -0.00009
Cl9 0.00053 -0.00348 -0.00168
Cl10 0.00221 0.00081 -0.00382
Cl11 -0.00271 0.00334 0.00153
Cl12 0.00043 -0.00086 0.00051
Cl13 -0.00137 0.01014 -0.00665
Cl14 0.00064 0.00270 0.00012
Cl15 -0.00423 -0.00408 0.00199
Cl16 0.00155 -0.00130 0.00098
Cl17 -0.00118 0.00052 0.00360
Cl18 0.00036 0.00021 0.00290
Cl19 -0.00128 -0.00112 -0.00071
Cl20 -0.00076 -0.00322 -0.00182
Cl21 0.00264 -0.00071 -0.00048
Cl22 0.00287 -0.00250 -0.00132
Cl23 0.00103 0.00083 -0.00010
Cl24 -0.00110 -0.00153 0.00103
Mn1 0.00223 0.00631 -0.00583
Mn2 0.00303 0.00002 -0.00230
Co1 -0.00197 0.00459 0.00162
Sr1 0.02419 -0.07921 -0.01151
Sr2 -0.00611 -0.00496 0.00010
Sr3 0.00756 0.00809 0.00013
Sr4 -0.00868 0.01465 0.00168
Sr5 -0.00212 -0.00057 -0.00170
Sr6 0.00002 0.00102 -0.00204
Eu1 0.00045 0.00086 -0.00452
Eu2 -0.00125 0.00191 0.00395
Eu3 0.00144 0.00012 0.00093

Sr1 moved by 0.00693 -0.01330 -0.00001; energy -86667.416559
Cl1 -0.00029 0.00224 -0.00158
Cl2 0.00368 -0.00102 -0.00177
Cl3 -0.00571 0.00277 -0.00500
Cl4 0.00104 -0.03516 -0.01222
Cl5 -0.00085 -0.00187 0.00026
Cl6 -0.00066 -0.00207 0.00153
Cl7 0.01977 -0.01296 -0.00856
Cl8 0.00116 -0.00331 -0.00081
Cl9 -0.00042 0.00113 0.00064
Cl10 -0.00224 -0.00234 0.00139
Cl11 0.00161 -0.00220 0.00044
Cl12 -0.00019 -0.00084 0.00108
Cl13 0.00083 -0.00925 0.00477
Cl14 -0.00153 -0.00270 -0.00140
Cl15 0.00041 -0.00048 0.00252
Cl16 -0.00130 0.00174 -0.00066
Cl17 -0.00057 0.00087 0.00158
Cl18 -0.00025 0.00213 0.00219
Cl19 -0.00068 0.00004 -0.00072
Cl20 0.00071 0.00217 0.00082
Cl21 0.00428 -0.00087 0.00074
Cl22 -0.00166 0.00210 -0.00136
Cl23 0.00084 -0.00047 0.00106
Cl24 -0.00354 -0.00065 0.00057
Mn1 0.00243 -0.00729 0.00304
Mn2 -0.00102 0.00234 -0.00208
Co1 -0.00074 0.00118 -0.00393
Sr1 -0.02719 0.07778 0.01449
Sr2 0.00921 0.00512 0.00287
Sr3 -0.00694 -0.00602 0.00046
Sr4 0.00669 -0.01287 0.00166
Sr5 0.00228 0.00116 -0.00218
Sr6 0.00350 -0.00067 0.00167
Eu1 -0.00283 -0.00047 0.00440
Eu2 0.00070 0.00035 -0.00560
Eu3 -0.00055 0.00041 -0.00036

Sr1 moved by -0.00007 -0.00166 0.01491; energy -86667.416902
Cl1 0.00039 -0.00014 0.00025
Cl2 0.00386 0.00225 0.00009
Cl3 -0.00388 0.00250 -0.00023
Cl4 0.00055 0.00565 0.00353
Cl5 0.00054 -0.00023 -0.00086
Cl6 0.00036 -0.00078 -0.00140
Cl7 -0.00701 0.00482 0.00492
Cl8 -0.00032 0.00099 0.01237
Cl9 0.00009 0.00014 0.00196
Cl10 0.00238 -0.00104 -0.00190
Cl11 -0.00082 0.00025 0.00247
Cl12 0.00016 -0.00031 -0.00126
Cl13 -0.00011 -0.00836 0.00687
Cl14 0.00622 0.00389 0.00431
Cl15 -0.00158 -0.00230 0.00174
Cl16 -0.00004 0.00075 0.00243
Cl17 -0.00077 -0.00050 -0.00146
Cl18 -0.00013 0.00066 0.00030
Cl19 -0.00083 -0.00097 -0.00309
Cl20 -0.00009 -0.00143 -0.00010
Cl21 0.00365 -0.00145 -0.00319
Cl22 0.00042 -0.00018 -0.00190
Cl23 0.00028 0.00113 -0.00263
Cl24 -0.00243 -0.00162 -0.00102
Mn1 0.00204 -0.00333 0.00344
Mn2 0.00179 0.00413 0.00348
Co1 -0.00223 0.00482 0.00435
Sr1 -0.00478 -0.00766 -0.03852
Sr2 0.00167 -0.00108 -0.00691
Sr3 -0.00021 0.00104 -0.00532
Sr4 -0.00014 0.00064 -0.00420
Sr5 0.00020 -0.00243 0.00273
Sr6 0.00164 0.00008 0.00378
Eu1 -0.00119 -0.00697 0.00740
Eu2 -0.00400 0.00384 0.00330
Eu3 0.00430 0.00322 0.00423

Sr1 moved by 0.00007 0.00166 -0.01491; energy -86667.416869
Cl1 0.00030 -0.00025 -0.00160
Cl2 -0.00270 -0.00288 -0.00084
Cl3 0.00252 -0.00292 -0.00129
Cl4 0.00026 -0.00483 -0.00380
Cl5 0.00049 0.00012 -0.00028
Cl6 -0.00142 -0.00218 0.00476
Cl7 0.00767 -0.00414 -0.00681
Cl8 -0.00044 -0.00027 -0.01192
Cl9 0.00003 -0.00247 -0.00299
Cl10 -0.00235 -0.00047 -0.00061
Cl11 -0.00047 0.00087 -0.00066
Cl12 0.00008 -0.00139 0.00284
Cl13 -0.00046 0.00897 -0.00844
Cl14 -0.00709 -0.00383 -0.00563
Cl15 -0.00225 -0.00225 0.00274
Cl16 0.00027 -0.00033 -0.00213
Cl17 -0.00097 0.00187 0.00661
Cl18 0.00022 0.00168 0.00481
Cl19 -0.00112 -0.00010 0.00166
Cl20 0.00007 0.00039 -0.00085
Cl21 0.00327 -0.00009 0.00348
Cl22 0.00080 -0.00020 -0.00082
Cl23 0.00158 -0.00076 0.00359
Cl24 -0.00221 -0.00055 0.00263
Mn1 0.00262 0.00232 -0.00617
Mn2 0.00019 -0.00181 -0.00784
Co1 -0.00046 0.00090 -0.00666
Sr1 0.00042 0.00477 0.03979
Sr2 0.00146 0.00123 0.00990
Sr3 0.00086 0.00109 0.00588
Sr4 -0.00186 0.00116 0.00754
Sr5 -0.00004 0.00304 -0.00660
Sr6 0.00185 0.00026 -0.00418
Eu1 -0.00117 0.00723 -0.00751
Eu2 0.00340 -0.00153 -0.00499
Eu3 -0.00335 -0.00263 -0.00363

Sr2 moved by 0.01500 0.00001 0.00000; energy -86667.416777
Cl1 0.00100 -0.00008 -0.00068
Cl2 0.00052 0.00260 -0.00281
Cl3 -0.00190 -0.00375 0.00198
Cl4 -0.00172 0.00053 -0.00032
Cl5 0.00333 -0.00024 -0.00145
Cl6 -0.00013 -0.00177 0.00240
Cl7 0.01293 0.00677 0.00230
Cl8 -0.00316 0.00029 -0.00046
Cl9 0.00238 -0.00093 -0.00041
Cl10 0.00698 -0.00222 0.00011
Cl11 0.00779 0.00204 -0.00214
Cl12 0.00062 -0.00083 0.00087
Cl13 -0.00216 -0.00021 -0.00053
Cl14 0.01351 -0.00732 -0.00405
Cl15 -0.00151 -0.00153 0.00202
Cl16 0.00377 0.00033 0.00004
Cl17 -0.00128 0.00068 0.00261
Cl18 0.00003 0.00072 0.00300
Cl19 -0.00096 -0.00007 -0.00114
Cl20 -0.00122 -0.00023 -0.00035
Cl21 0.00082 -0.00086 0.00025
Cl22 0.00102 -0.00105 -0.00106
Cl23 0.00127 0.00054 -0.00049
Cl24 0.00033 -0.00117 0.00095
Mn1 0.00173 -0.00033 -0.00145
Mn2 0.00194 -0.00256 -0.00647
Co1 -0.00081 0.00623 0.00326
Sr1 0.01487 -0.00076 0.00133
Sr2 -0.05422 0.00167 0.00375
Sr3 0.00003 -0.00619 0.00018
Sr4 -0.00091 0.00774 0.00169
Sr5 -0.00517 0.00043 -0.00226
Sr6 -0.00302 0.00031 -0.00021
Eu1 0.00354 0.00012 0.00002
Eu2 -0.00065 0.00222 0.00329
Eu3 0.00043 -0.00111 -0.00380

Sr2 moved by -0.01500 -0.00001 0.00000; energy -86667.416730
Cl1 -0.00031 -0.00032 -0.00069
Cl2 0.00080 -0.00330 0.00207
Cl3 0.00041 0.00329 -0.00352
Cl4 0.00254 0.00022 -0.00007
Cl5 -0.00229 0.00013 0.00012
Cl6 -0.00094 -0.00120 0.00097
Cl7 -0.01148 -0.00554 -0.00385
Cl8 0.00237 0.00033 -0.00044
Cl9 -0.00225 -0.00134 -0.00061
Cl10 -0.00739 0.00070 -0.00287
Cl11 -0.00846 -0.00093 0.00368
Cl12 -0.00039 -0.00085 0.00073
Cl13 0.00161 0.00019 -0.00077
Cl14 -0.01524 0.00805 0.00310
Cl15 -0.00231 -0.00302 0.00247
Cl16 -0.00354 0.00005 0.00032
Cl17 -0.00046 0.00070 0.00255
Cl18 0.00007 0.00161 0.00210
Cl19 -0.00099 -0.00101 -0.00030
Cl20 0.00120 -0.00079 -0.00060
Cl21 0.00610 -0.00071 0.00001
Cl22 0.00020 0.00066 -0.00165
Cl23 0.00060 -0.00019 0.00146
Cl24 -0.00496 -0.00099 0.00066
Mn1 0.00294 -0.00065 -0.00128
Mn2 0.00009 0.00488 0.00209
Co1 -0.00192 -0.00050 -0.00559
Sr1 -0.01938 -0.00132 0.00089
Sr2 0.05735 -0.00272 -0.00056
Sr3 0.00057 0.00833 0.00036
Sr4 -0.00104 -0.00593 0.00164
Sr5 0.00533 0.00018 -0.00159
Sr6 0.00651 0.00008 -0.00020
Eu1 -0.00589 0.00021 -0.00016
Eu2 0.00006 0.00007 -0.00494
Eu3 0.00051 0.00167 0.00444

Sr2 moved by -0.00693 0.01330 0.00001; energy -86667.416703
Cl1 0.00010 -0.00308 -0.00176
Cl2 0.00374 -0.00173 0.00291
Cl3 -0.00368 0.00090 0.00032
Cl4 0.00145 -0.00076 -0.00070
Cl5 -0.00093 0.00293 0.00462
Cl6 -0.00118 -0.00043 0.00140
Cl7 0.00094 0.00373 0.00001
Cl8 0.00090 0.00225 -0.00121
Cl9 -0.00093 0.01447 0.00472
Cl10 -0.00347 0.00254 -0.00210
Cl11 -0.00421 0.00245 0.00207
Cl12 -0.00006 -0.00120 0.00085
Cl13 0.00045 -0.00298 0.00048
Cl14 -0.01504 0.01079 0.00368
Cl15 -0.00028 -0.00390 0.00182
Cl16 -0.00175 0.00879 -0.00280
Cl17 -0.00068 0.00035 0.00191
Cl18 -0.00008 0.00061 0.00258
Cl19 -0.00083 -0.00152 -0.00030
Cl20 0.00065 -0.00314 -0.00008
Cl21 0.00473 -0.00070 0.00018
Cl22 -0.00120 -0.00068 -0.00208
Cl23 0.00121 0.00090 0.00088
Cl24 -0.00358 -0.00040 0.00010
Mn1 0.00271 0.00329 0.00349
Mn2 -0.00014 0.00273 0.00034
Co1 -0.00111 0.00085 -0.00297
Sr1 -0.01040 -0.00633 -0.00060
Sr2 0.02980 -0.05423 -0.01050
Sr3 -0.00622 0.01419 0.00025
Sr4 0.00573 0.00741 0.00183
Sr5 0.00252 -0.00265 -0.00736
Sr6 0.00403 0.00021 -0.00527
Eu1 -0.00340 0.00122 -0.00225
Eu2 0.00090 0.00132 0.00032
Eu3 -0.00068 0.00182 0.00519

Sr2 moved by 0.00693 -0.01330 -0.00001; energy -86667.416725
Cl1 0.00057 0.00266 0.00036
Cl2 -0.00242 0.00094 -0.00364
Cl3 0.00230 -0.00135 -0.00189
Cl4 -0.00065 0.00146 0.00032
Cl5 0.00197 -0.00310 -0.00588
Cl6 0.00010 -0.00253 0.00196
Cl7 -0.00026 -0.00312 -0.00186
Cl8 -0.00167 -0.00164 0.00033
Cl9 0.00099 -0.01803 -0.00626
Cl10 0.00338 -0.00409 -0.00033
Cl11 0.00320 -0.00131 -0.00019
Cl12 0.00029 -0.00049 0.00075
Cl13 -0.00098 0.00300 -0.00180
Cl14 0.01310 -0.01003 -0.00458
Cl15 -0.00355 -0.00065 0.00269
Cl16 0.00199 -0.00765 0.00278
Cl17 -0.00106 0.00103 0.00326
Cl18 0.00018 0.00172 0.00253
Cl19 -0.00112 0.00043 -0.00115
Cl20 -0.00065 0.00214 -0.00090
Cl21 0.00219 -0.00087 0.00008
Cl22 0.00244 0.00028 -0.00061
Cl23 0.00067 -0.00054 0.00009
Cl24 -0.00105 -0.00178 0.00152
Mn1 0.00195 -0.00432 -0.00628
Mn2 0.00216 -0.00036 -0.00471
Co1 -0.00162 0.00493 0.00066
Sr1 0.00584 0.00424 0.00282
Sr2 -0.02569 0.05460 0.01410
Sr3 0.00684 -0.01208 0.00031
Sr4 -0.00770 -0.00564 0.00155
Sr5 -0.00236 0.00322 0.00346
Sr6 -0.00058 0.00017 0.00491
Eu1 0.00108 -0.00086 0.00212
Eu2 -0.00149 0.00094 -0.00202
Eu3 0.00161 -0.00128 -0.00454

Sr2 moved by -0.00007 -0.00166 0.01491; energy -86667.416573
Cl1 0.00035 -0.00080 0.00040
Cl2 -0.00230 0.00176 0.00162
Cl3 0.00272 0.00242 0.00087
Cl4 0.00055 0.00044 0.00239
Cl5 -0.00016 0.00512 0.03740
Cl6 -0.00076 -0.00047 -0.00275
Cl7 0.00236 0.00184 0.00399
Cl8 -0.00041 -0.00014 -0.00076
Cl9 0.00013 0.00269 0.00378
Cl10 0.00273 -0.00263 0.00292
Cl11 -0.00425 -0.00138 0.00673
Cl12 0.00010 -0.00053 -0.00300
Cl13 -0.00019 -0.00030 0.00072
Cl14 -0.00258 0.00165 0.00402
Cl15 -0.00210 -0.00282 0.00174
Cl16 0.00016 -0.00271 0.00712
Cl17 -0.00089 0.00011 0.00019
Cl18 0.00016 0.00067 0.00023
Cl19 -0.00110 -0.00093 -0.00319
Cl20 -0.00002 -0.00014 0.00016
Cl21 0.00355 -0.00107 -0.00248
Cl22 0.00077 -0.00096 -0.00185
Cl23 0.00120 0.00162 -0.00413
Cl24 -0.00240 -0.00167 -0.00119
Mn1 0.00233 0.00122 0.00070
Mn2 -0.00006 0.00460 0.00450
Co1 -0.00084 0.00558 0.00599
Sr1 -0.00254 -0.00206 -0.00726
Sr2 0.00370 -0.00621 -0.08273
Sr3 0.00099 0.00012 -0.00597
Sr4 -0.00180 -0.00014 -0.00455
Sr5 -0.00017 -0.00497 0.01339
Sr6 0.00163 -0.00731 0.00904
Eu1 -0.00101 -0.00035 0.00451
Eu2 0.00393 0.00425 0.00327
Eu3 -0.00380 0.00353 0.00414

Sr2 moved by 0.00007 0.00166 -0.01491; energy -86667.416537
Cl1 0.00034 0.00038 -0.00175
Cl2 0.00351 -0.00244 -0.00232
Cl3 -0.00411 -0.00287 -0.00235
Cl4 0.00027 0.00028 -0.00278
Cl5 0.00113 -0.00474 -0.03604
Cl6 -0.00033 -0.00248 0.00610
Cl7 -0.00171 -0.00120 -0.00584
Cl8 -0.00037 0.00075 -0.00009
Cl9 0.00000 -0.00507 -0.00480
Cl10 -0.00322 0.00110 -0.00577
Cl11 0.00364 0.00248 -0.00522
Cl12 0.00013 -0.00117 0.00459
Cl13 -0.00036 0.00030 -0.00204
Cl14 0.00178 -0.00161 -0.00529
Cl15 -0.00172 -0.00172 0.00274
Cl16 0.00007 0.00347 -0.00698
Cl17 -0.00086 0.00127 0.00496
Cl18 -0.00005 0.00166 0.00487
Cl19 -0.00086 -0.00015 0.00176
Cl20 0.00000 -0.00087 -0.00110
Cl21 0.00337 -0.00050 0.00274
Cl22 0.00045 0.00058 -0.00086
Cl23 0.00069 -0.00125 0.00508
Cl24 -0.00224 -0.00048 0.00280
Mn1 0.00233 -0.00222 -0.00340
Mn2 0.00209 -0.00227 -0.00888
Co1 -0.00190 0.00015 -0.00832
Sr1 -0.00199 -0.00002 0.00953
Sr2 -0.00062 0.00567 0.08415
Sr3 -0.00040 0.00200 0.00652
Sr4 -0.00015 0.00193 0.00790
Sr5 0.00033 0.00568 -0.01744
Sr6 0.00186 0.00753 -0.00936
Eu1 -0.00134 0.00070 -0.00467
Eu2 -0.00445 -0.00193 -0.00495
Eu3 0.00466 -0.00293 -0.00353

Sr3 moved by 0.01500 0.00001 0.00000; energy -86667.416761
Cl1 0.00586 -0.00158 0.00135
Cl2 0.00513 -0.00052 -0.00036
Cl3 -0.00380 -0.00030 -0.00080
Cl4 0.01356 0.00705 -0.00540
Cl5 0.00078 0.00069 -0.00053
Cl6 -0.00070 -0.00125 0.00205
Cl7 -0.00147 0.00048 -0.00112
Cl8 -0.00026 -0.00064 -0.00048
Cl9 0.01249 -0.00921 0.00361
Cl10 -0.00039 -0.00002 -0.00124
Cl11 -0.00025 0.00117 0.00113
Cl12 0.00026 -0.00078 0.00064
Cl13 -0.00244 -0.00222 -0.00271
Cl14 0.00165 0.00071 -0.00096
Cl15 0.00143 -0.00170 0.00101
Cl16 0.00492 0.00043 -0.00013
Cl17 -0.00080 0.00052 0.00218
Cl18 -0.00130 0.00119 0.00239
Cl19 0.00023 -0.00045 -0.00079
Cl20 0.00072 -0.00074 0.00214
Cl21 0.00339 -0.00079 0.00041
Cl22 -0.00222 0.00023 -0.00167
Cl23 0.00108 0.00041 0.00079
Cl24 -0.00228 -0.00037 0.00003
Mn1 0.00343 -0.00156 0.00705
Mn2 -0.00044 0.00079 -0.00290
Co1 -0.00046 0.00261 -0.00132
Sr1 -0.00202 0.00725 0.00152
Sr2 0.00129 -0.00742 0.00137
Sr3 -0.05522 0.00439 -0.00275
Sr4 0.01713 0.00114 0.00126
Sr5 0.00002 -0.00189 -0.00563
Sr6 0.00218 -0.00350 -0.00249
Eu1 -0.00126 0.00429 0.00271
Eu2 0.00361 0.00106 -0.00047
Eu3 -0.00388 0.00056 0.00007

Sr3 moved by -0.01500 -0.00001 0.00000; energy -86667.416753
Cl1 -0.00474 0.00109 -0.00233
Cl2 -0.00398 -0.00017 -0.00051
Cl3 0.00245 -0.00014 -0.00079
Cl4 -0.01201 -0.00569 0.00471
Cl5 0.00026 -0.00079 -0.00062
Cl6 -0.00038 -0.00171 0.00132
Cl7 0.00215 0.00018 -0.00073
Cl8 -0.00052 0.00125 -0.00039
Cl9 -0.01320 0.00748 -0.00499
Cl10 0.00032 -0.00147 -0.00116
Cl11 -0.00083 -0.00003 0.00086
Cl12 -0.00002 -0.00091 0.00094
Cl13 0.00176 0.00220 0.00137
Cl14 -0.00249 -0.00057 -0.00033
Cl15 -0.00529 -0.00283 0.00354
Cl16 -0.00430 -0.00025 0.00025
Cl17 -0.00095 0.00086 0.00298
Cl18 0.00140 0.00115 0.00272
Cl19 -0.00219 -0.00064 -0.00065
Cl20 -0.00101 -0.00033 -0.00292
Cl21 0.00353 -0.00078 -0.00015
Cl22 0.00345 -0.00064 -0.00101
Cl23 0.00079 -0.00005 0.00018
Cl24 -0.00236 -0.00180 0.00159
Mn1 0.00126 0.00056 -0.00988
Mn2 0.00245 0.00151 -0.00147
Co1 -0.00226 0.00315 -0.00100
Sr1 -0.00248 -0.00935 0.00074
Sr2 0.00182 0.00757 0.00164
Sr3 0.05545 -0.00316 0.00371
Sr4 -0.01906 0.00066 0.00209
Sr5 0.00013 0.00250 0.00172
Sr6 0.00133 0.00387 0.00210
Eu1 -0.00111 -0.00392 -0.00285
Eu2 -0.00417 0.00122 -0.00120
Eu3 0.00479 0.00000 0.00051

Sr3 moved by -0.00693 0.01330 0.00001; energy -86667.416633
Cl1 -0.00208 0.00429 -0.00191
Cl2 -0.00167 0.01193 0.00492
Cl3 0.00068 -0.00095 -0.00167
Cl4 0.00091 0.00473 -0.00156
Cl5 0.00239 -0.00238 -0.00013
Cl6 -0.00010 -0.00230 0.00095
Cl7 0.00134 -0.00094 -0.00027
Cl8 -0.00228 -0.00118 0.00006
Cl9 -0.01265 0.01090 -0.00464
Cl10 -0.00009 -0.00309 -0.00227
Cl11 0.00010 -0.00181 0.00165
Cl12 0.00024 -0.00066 0.00101
Cl13 -0.00191 0.00386 -0.00177
Cl14 -0.00095 0.02100 -0.00704
Cl15 -0.00295 0.00000 0.00261
Cl16 -0.00222 0.00239 0.00012
Cl17 -0.00102 0.00108 0.00304
Cl18 0.00061 0.00180 0.00301
Cl19 -0.00152 0.00043 -0.00102
Cl20 -0.00112 0.00322 -0.00125
Cl21 0.00299 -0.00094 0.00021
Cl22 0.00194 0.00080 -0.00044
Cl23 0.00079 -0.00050 0.00013
Cl24 -0.00182 -0.00182 0.00152
Mn1 0.00111 -0.00497 -0.00618
Mn2 0.00154 0.00176 -0.00399
Co1 -0.00150 0.00384 -0.00103
Sr1 0.00385 0.00539 0.00207
Sr2 -0.00476 0.01331 0.00177
Sr3 0.02953 -0.06656 0.00920
Sr4 -0.00959 -0.00591 0.00254
Sr5 -0.00066 0.00317 0.00250
Sr6 -0.00172 0.00094 0.00350
Eu1 0.00222 -0.00291 0.00142
Eu2 -0.00204 0.00195 -0.00140
Eu3 0.00239 0.00016 -0.00571

Sr3 moved by 0.00693 -0.01330 -0.00001; energy -86667.416608
Cl1 0.00293 -0.00474 0.00069
Cl2 0.00279 -0.01182 -0.00520
Cl3 -0.00202 0.00054 0.00009
Cl4 -0.00006 -0.00401 0.00119
Cl5 -0.00137 0.00228 -0.00104
Cl6 -0.00099 -0.00066 0.00241
Cl7 -0.00068 0.00156 -0.00158
Cl8 0.00151 0.00180 -0.00094
Cl9 0.01177 -0.01261 0.00323
Cl10 0.00003 0.00161 -0.00010
Cl11 -0.00119 0.00294 0.00036
Cl12 0.00000 -0.00104 0.00058
Cl13 0.00134 -0.00386 0.00045
Cl14 -0.00003 -0.02236 0.00623
Cl15 -0.00090 -0.00452 0.00193
Cl16 0.00289 -0.00230 -0.00005
Cl17 -0.00073 0.00030 0.00211
Cl18 -0.00051 0.00054 0.00210
Cl19 -0.00044 -0.00150 -0.00043
Cl20 0.00108 -0.00424 0.00030
Cl21 0.00393 -0.00062 0.00005
Cl22 -0.00071 -0.00119 -0.00225
Cl23 0.00109 0.00086 0.00084
Cl24 -0.00283 -0.00034 0.00009
Mn1 0.00360 0.00391 0.00341
Mn2 0.00049 0.00052 -0.00039
Co1 -0.00123 0.00190 -0.00130
Sr1 -0.00838 -0.00753 0.00014
Sr2 0.00788 -0.01318 0.00122
Sr3 -0.02835 0.06920 -0.00922
Sr4 0.00761 0.00773 0.00082
Sr5 0.00082 -0.00257 -0.00643
Sr6 0.00519 -0.00062 -0.00387
Eu1 -0.00456 0.00323 -0.00157
Eu2 0.00148 0.00036 -0.00028
Eu3 -0.00149 0.00043 0.00636

Sr3 moved by -0.00007 -0.00166 0.01491; energy -86667.416745
Cl1 0.00231 -0.00228 0.00559
Cl2 0.00055 0.00587 0.00814
Cl3 -0.00061 -0.00059 0.00134
Cl4 -0.00416 -0.00320 0.00550
Cl5 0.00052 0.00016 -0.00102
Cl6 -0.00018 -0.00134 -0.00037
Cl7 0.00035 0.00073 0.00190
Cl8 -0.00038 0.00026 -0.00091
Cl9 0.00472 -0.00426 0.00534
Cl10 -0.00018 -0.00064 -0.00083
Cl11 -0.00081 0.00149 0.00129
Cl12 0.00066 -0.00050 -0.00220
Cl13 -0.00238 -0.00213 0.00209
Cl14 -0.00052 -0.00909 0.00564
Cl15 -0.00488 0.00041 0.01387
Cl16 -0.00126 0.00043 0.00409
Cl17 -0.00159 -0.00020 -0.00154
Cl18 -0.00013 0.00022 -0.00024
Cl19 -0.00101 -0.00115 -0.00552
Cl20 0.00225 -0.00103 0.00096
Cl21 0.00426 -0.00035 -0.00166
Cl22 0.00015 0.00051 -0.00234
Cl23 0.00076 0.00044 -0.00129
Cl24 -0.00370 0.00053 -0.00103
Mn1 0.01072 -0.00028 0.00454
Mn2 0.00044 -0.00601 0.00507
Co1 -0.00108 0.00234 0.00174
Sr1 -0.00339 -0.00275 -0.00467
Sr2 0.00228 -0.00120 -0.00479
Sr3 -0.00315 0.01792 -0.05539
Sr4 -0.00079 0.00255 -0.00681
Sr5 -0.00069 0.00172 0.00204
Sr6 -0.00023 0.00291 0.00471
Eu1 0.00093 0.00347 0.00484
Eu2 -0.00020 -0.00091 0.00309
Eu3 0.00042 -0.00406 0.00881

Sr3 moved by 0.00007 0.00166 -0.01491; energy -86667.416737
Cl1 -0.00121 0.00178 -0.00658
Cl2 0.00059 -0.00618 -0.00876
Cl3 -0.00075 0.00017 -0.00290
Cl4 0.00507 0.00399 -0.00587
Cl5 0.00051 -0.00025 -0.00011
Cl6 -0.00090 -0.00163 0.00374
Cl7 0.00033 -0.00009 -0.00374
Cl8 -0.00039 0.00036 0.00005
Cl9 -0.00471 0.00198 -0.00640
Cl10 0.00010 -0.00085 -0.00157
Cl11 -0.00026 -0.00037 0.00068
Cl12 -0.00044 -0.00118 0.00380
Cl13 0.00180 0.00214 -0.00347
Cl14 -0.00033 0.00893 -0.00691
Cl15 0.00111 -0.00485 -0.01066
Cl16 0.00156 -0.00006 -0.00383
Cl17 -0.00014 0.00159 0.00672
Cl18 0.00023 0.00212 0.00534
Cl19 -0.00095 0.00005 0.00406
Cl20 -0.00248 -0.00005 -0.00168
Cl21 0.00264 -0.00122 0.00192
Cl22 0.00108 -0.00090 -0.00038
Cl23 0.00111 -0.00007 0.00226
Cl24 -0.00091 -0.00271 0.00264
Mn1 -0.00619 -0.00073 -0.00731
Mn2 0.00158 0.00843 -0.00948
Co1 -0.00165 0.00340 -0.00404
Sr1 -0.00112 0.00063 0.00691
Sr2 0.00084 0.00133 0.00777
Sr3 0.00362 -0.01593 0.05658
Sr4 -0.00119 -0.00074 0.01013
Sr5 0.00087 -0.00113 -0.00590
Sr6 0.00371 -0.00254 -0.00511
Eu1 -0.00326 -0.00309 -0.00499
Eu2 -0.00037 0.00319 -0.00477
Eu3 0.00049 0.00454 -0.00815

Sr4 moved by 0.01500 0.00001 0.00000; energy -86667.416737
Cl1 0.00206 0.00033 0.00034
Cl2 -0.00240 -0.00025 -0.00039
Cl3 0.00382 0.00024 -0.00073
Cl4 0.01205 -0.00494 0.00412
Cl5 0.00068 -0.00070 -0.00063
Cl6 -0.00033 -0.00168 0.00137
Cl7 0.00254 0.00019 -0.00092
Cl8 -0.00012 0.00109 -0.00036
Cl9 0.01146 0.00582 -0.00422
Cl10 -0.00004 -0.00157 -0.00128
Cl11 -0.00105 0.00002 0.00093
Cl12 0.00010 -0.00087 0.00085
Cl13 0.00217 -0.00026 -0.00109
Cl14 -0.00228 -0.00008 -0.00043
Cl15 -0.00512 -0.00259 0.00253
Cl16 0.00826 0.00243 0.00243
Cl17 -0.00087 0.00085 0.00327
Cl18 0.00109 0.00117 0.00267
Cl19 -0.00232 -0.00062 -0.00059
Cl20 -0.00246 0.00026 -0.00475
Cl21 0.00356 -0.00078 -0.00015
Cl22 0.00398 -0.00101 0.00002
Cl23 0.00076 -0.00006 0.00012
Cl24 -0.00229 -0.00181 0.00159
Mn1 0.00382 0.00113 -0.01073
Mn2 0.00247 0.00142 -0.00155
Co1 -0.00203 0.00313 -0.00093
Sr1 -0.00219 -0.00967 0.00103
Sr2 0.00163 0.00768 0.00152
Sr3 0.01838 0.00079 0.00054
Sr4 -0.05692 -0.00342 0.00502
Sr5 0.00003 0.00264 0.00196
Sr6 0.00209 0.00351 0.00189
Eu1 -0.00141 -0.00365 -0.00269
Eu2 -0.00375 0.00118 -0.00094
Eu3 0.00463 0.00013 0.00012

Sr4 moved by -0.01500 -0.00001 0.00000; energy -86667.416765
Cl1 -0.00171 -0.00080 -0.00146
Cl2 0.00355 -0.00039 -0.00044
Cl3 -0.00517 -0.00071 -0.00090
Cl4 -0.01197 0.00627 -0.00479
Cl5 0.00035 0.00060 -0.00052
Cl6 -0.00075 -0.00128 0.00200
Cl7 -0.00185 0.00052 -0.00096
Cl8 -0.00066 -0.00048 -0.00051
Cl9 -0.01053 -0.00761 0.00288
Cl10 -0.00003 0.00007 -0.00111
Cl11 -0.00003 0.00113 0.00105
Cl12 0.00012 -0.00082 0.00074
Cl13 -0.00242 0.00009 -0.00039
Cl14 0.00144 0.00016 -0.00082
Cl15 0.00130 -0.00196 0.00198
Cl16 -0.00854 -0.00238 -0.00241
Cl17 -0.00086 0.00053 0.00189
Cl18 -0.00099 0.00116 0.00242
Cl19 0.00036 -0.00046 -0.00085
Cl20 0.00260 -0.00130 0.00384
Cl21 0.00335 -0.00079 0.00041
Cl22 -0.00272 0.00064 -0.00269
Cl23 0.00112 0.00042 0.00085
Cl24 -0.00233 -0.00036 0.00003
Mn1 0.00081 -0.00214 0.00789
Mn2 -0.00046 0.00093 -0.00283
Co1 -0.00069 0.00258 -0.00138
Sr1 -0.00236 0.00757 0.00123
Sr2 0.00151 -0.00754 0.00148
Sr3 -0.01781 0.00134 0.00003
Sr4 0.05532 0.00464 -0.00084
Sr5 0.00012 -0.00204 -0.00587
Sr6 0.00137 -0.00314 -0.00228
Eu1 -0.00091 0.00402 0.00254
Eu2 0.00319 0.00111 -0.00077
Eu3 -0.00371 0.00043 0.00050

Sr4 moved by -0.00693 0.01330 0.00001; energy -86667.416693
Cl1 -0.00068 0.00322 -0.00122
Cl2 0.00206 -0.00124 -0.00127
Cl3 -0.00240 0.01258 0.00558
Cl4 -0.01116 0.01013 -0.00545
Cl5 -0.00148 -0.00171 -0.00011
Cl6 -0.00057 -0.00211 0.00158
Cl7 -0.00099 0.01816 -0.00714
Cl8 0.00130 -0.00203 -0.00001
Cl9 -0.00003 0.00277 -0.00011
Cl10 -0.00089 -0.00232 -0.00052
Cl11 0.00012 -0.00152 0.00012
Cl12 -0.00009 -0.00054 0.00084
Cl13 -0.00074 0.00477 -0.00139
Cl14 0.00023 -0.00112 -0.00001
Cl15 -0.00038 -0.00032 0.00264
Cl16 -0.00076 0.00316 0.00062
Cl17 -0.00078 0.00099 0.00236
Cl18 -0.00041 0.00212 0.00220
Cl19 -0.00031 0.00012 -0.00044
Cl20 0.00203 0.00213 0.00213
Cl21 0.00386 -0.00095 0.00042
Cl22 -0.00187 0.00268 -0.00258
Cl23 0.00065 -0.00039 0.00019
Cl24 -0.00293 -0.00114 0.00073
Mn1 0.00267 -0.00711 0.00265
Mn2 -0.00020 0.00175 -0.00294
Co1 -0.00100 0.00359 -0.00255
Sr1 -0.00821 0.01361 0.00209
Sr2 0.00759 0.00623 0.00165
Sr3 -0.00785 -0.00552 0.00089
Sr4 0.02174 -0.06214 0.00072
Sr5 0.00104 0.00129 -0.00059
Sr6 0.00494 -0.00207 0.00150
Eu1 -0.00452 0.00096 0.00393
Eu2 0.00154 0.00097 -0.00654
Eu3 -0.00155 0.00103 0.00000

Sr4 moved by 0.00693 -0.01330 -0.00001; energy -86667.416656
Cl1 0.00135 -0.00362 -0.00014
Cl2 -0.00089 0.00063 0.00045
Cl3 0.00111 -0.01236 -0.00665
Cl4 0.01092 -0.00861 0.00468
Cl5 0.00252 0.00161 -0.00105
Cl6 -0.00051 -0.00085 0.00177
Cl7 0.00166 -0.01885 0.00579
Cl8 -0.00209 0.00265 -0.00088
Cl9 0.00013 -0.00517 -0.00090
Cl10 0.00079 0.00081 -0.00184
Cl11 -0.00119 0.00268 0.00188
Cl12 0.00032 -0.00115 0.00074
Cl13 0.00054 -0.00508 -0.00011
Cl14 -0.00109 0.00116 -0.00124
Cl15 -0.00343 -0.00424 0.00187
Cl16 0.00100 -0.00272 -0.00029
Cl17 -0.00096 0.00039 0.00280
Cl18 0.00051 0.00022 0.00289
Cl19 -0.00165 -0.00120 -0.00099
Cl20 -0.00198 -0.00321 -0.00305
Cl21 0.00305 -0.00062 -0.00015
Cl22 0.00311 -0.00305 -0.00014
Cl23 0.00123 0.00075 0.00077
Cl24 -0.00170 -0.00102 0.00088
Mn1 0.00194 0.00618 -0.00539
Mn2 0.00220 0.00058 -0.00145
Co1 -0.00172 0.00211 0.00023
Sr1 0.00368 -0.01572 0.00015
Sr2 -0.00447 -0.00611 0.00131
Sr3 0.00844 0.00764 -0.00031
Sr4 -0.02304 0.06421 0.00206
Sr5 -0.00088 -0.00066 -0.00329
Sr6 -0.00145 0.00240 -0.00188
Eu1 0.00216 -0.00063 -0.00405
Eu2 -0.00211 0.00134 0.00491
Eu3 0.00246 -0.00045 0.00061

Sr4 moved by -0.00007 -0.00166 0.01491; energy -86667.416828
Cl1 0.00132 -0.00138 0.00286
Cl2 0.00057 -0.00058 0.00150
Cl3 -0.00056 0.00736 0.00838
Cl4 0.00481 -0.00299 0.00500
Cl5 0.00048 0.00007 -0.00109
Cl6 -0.00029 -0.00119 -0.00011
Cl7 0.00026 -0.00872 0.00617
Cl8 -0.00036 0.00014 -0.00100
Cl9 -0.00393 -0.00355 0.00493
Cl10 0.00035 0.00011 -0.00092
Cl11 -0.00045 0.00073 0.00152
Cl12 -0.00035 -0.00054 -0.00201
Cl13 -0.00030 -0.00094 0.00395
Cl14 -0.00041 0.00025 0.00210
Cl15 -0.00137 -0.00165 0.00150
Cl16 0.00323 0.00194 0.00516
Cl17 -0.00019 -0.00019 -0.00130
Cl18 -0.00005 0.00028 -0.00237
Cl19 -0.00085 -0.00131 -0.00361
Cl20 -0.00447 -0.00027 -0.00104
Cl21 0.00244 -0.00037 -0.00165
Cl22 0.00370 0.00253 0.00490
Cl23 0.00072 0.00050 -0.00159
Cl24 -0.00068 0.00044 -0.00089
Mn1 -0.00627 0.00002 0.00516
Mn2 0.00087 0.00062 0.00062
Co1 -0.00161 -0.00360 0.00550
Sr1 -0.00121 -0.00217 -0.00485
Sr2 0.00084 -0.00100 -0.00474
Sr3 -0.00021 0.00267 -0.00821
Sr4 0.00267 0.00978 -0.04656
Sr5 0.00068 0.00156 0.00196
Sr6 0.00360 0.00242 0.00463
Eu1 -0.00319 0.00320 0.00500
Eu2 -0.00014 -0.00225 0.00692
Eu3 0.00034 -0.00190 0.00416

Sr4 moved by 0.00007 0.00166 -0.01491; energy -86667.416779
Cl1 -0.00091 0.00090 -0.00394
Cl2 0.00058 -0.00006 -0.00230
Cl3 -0.00077 -0.00741 -0.00975
Cl4 -0.00406 0.00377 -0.00537
Cl5 0.00056 -0.00016 -0.00005
Cl6 -0.00078 -0.00177 0.00347
Cl7 0.00043 0.00906 -0.00798
Cl8 -0.00042 0.00048 0.00014
Cl9 0.00416 0.00125 -0.00598
Cl10 -0.00044 -0.00163 -0.00148
Cl11 -0.00063 0.00041 0.00045
Cl12 0.00059 -0.00115 0.00361
Cl13 -0.00015 0.00091 -0.00536
Cl14 -0.00043 -0.00019 -0.00334
Cl15 -0.00246 -0.00290 0.00298
Cl16 -0.00310 -0.00159 -0.00488
Cl17 -0.00157 0.00159 0.00647
Cl18 0.00015 0.00204 0.00745
Cl19 -0.00111 0.00023 0.00218
Cl20 0.00453 -0.00078 0.00020
Cl21 0.00449 -0.00121 0.00191
Cl22 -0.00253 -0.00272 -0.00857
Cl23 0.00115 -0.00014 0.00256
Cl24 -0.00398 -0.00262 0.00250
Mn1 0.01107 -0.00105 -0.00793
Mn2 0.00114 0.00171 -0.00497
Co1 -0.00110 0.00942 -0.00784
Sr1 -0.00333 0.00005 0.00708
Sr2 0.00230 0.00113 0.00771
Sr3 0.00084 -0.00052 0.00874
Sr4 -0.00456 -0.00810 0.05037
Sr5 -0.00053 -0.00097 -0.00581
Sr6 -0.00010 -0.00204 -0.00502
Eu1 0.00082 -0.00282 -0.00515
Eu2 -0.00043 0.00446 -0.00857
Eu3 0.00057 0.00245 -0.00355

Sr5 moved by 0.01500 0.00001 0.00000; energy -86667.416764
Cl1 0.00042 -0.00021 -0.00071
Cl2 0.00062 0.00015 -0.00012
Cl3 -0.00069 -0.00059 -0.00101
Cl4 -0.00055 0.00054 -0.00023
Cl5 0.00224 -0.00007 -0.00057
Cl6 0.01650 -0.00579 -0.01139
Cl7 0.00046 -0.00010 -0.00132
Cl8 -0.00176 0.00031 -0.00045
Cl9 0.00082 -0.00120 -0.00041
Cl10 0.00702 0.00120 -0.00504
Cl11 0.00583 -0.00105 0.00461
Cl12 0.00368 -0.00151 0.00123
Cl13 -0.00204 -0.00027 -0.00081
Cl14 -0.00038 0.00048 -0.00006
Cl15 -0.00254 0.00076 0.00206
Cl16 0.00241 0.00033 -0.00005
Cl17 -0.00301 0.00056 0.00257
Cl18 0.00007 -0.00041 0.00193
Cl19 -0.00085 0.00085 -0.00046
Cl20 -0.00018 -0.00050 -0.00050
Cl21 -0.00073 -0.00090 0.00023
Cl22 0.00037 -0.00300 -0.00087
Cl23 0.01788 0.00377 0.01346
Cl24 0.00125 -0.00091 0.00094
Mn1 0.00503 0.00000 -0.00137
Mn2 0.00323 -0.00782 -0.00341
Co1 0.00144 0.01230 -0.00015
Sr1 0.00241 -0.00111 0.00127
Sr2 -0.00369 0.00011 0.00120
Sr3 0.00027 0.00020 -0.00060
Sr4 -0.00105 0.00195 0.00241
Sr5 -0.05453 -0.00031 -0.00124
Sr6 -0.00369 0.00006 -0.00005
Eu1 0.00254 0.00001 -0.00001
Eu2 0.00018 0.00538 -0.00397
Eu3 0.00099 -0.00318 0.00286

Sr5 moved by -0.01500 -0.00001 0.00000; energy -86667.416761
Cl1 0.00027 -0.00019 -0.00066
Cl2 0.00053 -0.00077 -0.00069
Cl3 -0.00066 0.00017 -0.00057
Cl4 0.00137 0.00019 -0.00017
Cl5 -0.00121 -0.00005 -0.00058
Cl6 -0.01695 0.00250 0.01395
Cl7 0.00023 0.00073 -0.00052
Cl8 0.00098 0.00030 -0.00042
Cl9 -0.00070 -0.00114 -0.00064
Cl10 -0.00752 -0.00303 0.00297
Cl11 -0.00656 0.00190 -0.00233
Cl12 -0.00345 -0.00034 0.00043
Cl13 0.00149 0.00027 -0.00052
Cl14 -0.00048 -0.00044 -0.00119
Cl15 -0.00129 -0.00534 0.00243
Cl16 -0.00219 0.00004 0.00026
Cl17 0.00127 0.00081 0.00260
Cl18 0.00004 0.00276 0.00318
Cl19 -0.00112 -0.00191 -0.00097
Cl20 0.00017 -0.00053 -0.00046
Cl21 0.00765 -0.00066 0.00004
Cl22 0.00086 0.00260 -0.00184
Cl23 -0.01667 -0.00377 -0.01330
Cl24 -0.00589 -0.00120 0.00069
Mn1 -0.00037 -0.00096 -0.00138
Mn2 -0.00122 0.01010 -0.00097
Co1 -0.00415 -0.00661 -0.00218
Sr1 -0.00694 -0.00101 0.00099
Sr2 0.00682 0.00008 0.00175
Sr3 0.00039 0.00192 0.00117
Sr4 -0.00097 -0.00017 0.00095
Sr5 0.05479 0.00247 -0.00159
Sr6 0.00718 0.00028 -0.00033
Eu1 -0.00489 0.00033 -0.00015
Eu2 -0.00079 -0.00307 0.00227
Eu3 -0.00004 0.00377 -0.00226

Sr5 moved by -0.00693 0.01330 0.00001; energy -86667.416705
Cl1 0.00032 -0.00104 -0.00066
Cl2 0.00072 -0.00081 -0.00062
Cl3 -0.00083 -0.00031 -0.00083
Cl4 0.00089 -0.00154 -0.00005
Cl5 -0.00029 0.00180 0.00019
Cl6 -0.01282 0.00577 0.01141
Cl7 -0.00041 0.00163 -0.00041
Cl8 0.00023 0.00125 -0.00068
Cl9 -0.00023 -0.00255 -0.00030
Cl10 -0.00096 0.00187 -0.00096
Cl11 -0.00504 0.00444 -0.00159
Cl12 -0.00180 0.02634 -0.01678
Cl13 0.00040 0.00079 -0.00084
Cl14 0.00027 0.00099 -0.00051
Cl15 0.00095 -0.00767 0.00296
Cl16 -0.00075 0.00981 0.01658
Cl17 0.00010 0.00019 0.00246
Cl18 -0.00130 0.00008 0.00196
Cl19 0.00036 -0.00298 -0.00169
Cl20 0.00016 -0.00105 -0.00055
Cl21 0.00534 -0.00151 -0.00046
Cl22 -0.00156 -0.00268 -0.00049
Cl23 -0.00193 0.00340 -0.00155
Cl24 -0.00415 -0.00103 0.00242
Mn1 0.00095 0.00349 -0.00302
Mn2 -0.00577 0.01268 -0.00084
Co1 0.00333 0.00481 -0.00060
Sr1 -0.00456 -0.00198 -0.00149
Sr2 0.00408 -0.00279 -0.00345
Sr3 -0.00160 0.00330 0.00218
Sr4 0.00110 0.00246 0.00271
Sr5 0.02352 -0.05810 -0.00317
Sr6 0.00417 0.00167 0.00449
Eu1 -0.00280 0.00188 0.00087
Eu2 0.00384 -0.00278 -0.00273
Eu3 -0.00392 0.00018 -0.00399

Sr5 moved by 0.00693 -0.01330 -0.00001; energy -86667.416696
Cl1 0.00037 0.00064 -0.00070
Cl2 0.00043 0.00019 -0.00019
Cl3 -0.00052 -0.00010 -0.00075
Cl4 -0.00008 0.00225 -0.00035
Cl5 0.00133 -0.00190 -0.00133
Cl6 0.01213 -0.00882 -0.00851
Cl7 0.00110 -0.00100 -0.00144
Cl8 -0.00101 -0.00063 -0.00020
Cl9 0.00037 0.00020 -0.00077
Cl10 0.00086 -0.00340 -0.00143
Cl11 0.00440 -0.00362 0.00392
Cl12 0.00215 -0.02697 0.01728
Cl13 -0.00094 -0.00076 -0.00048
Cl14 -0.00112 -0.00093 -0.00073
Cl15 -0.00472 0.00306 0.00152
Cl16 0.00107 -0.00932 -0.01585
Cl17 -0.00184 0.00121 0.00272
Cl18 0.00141 0.00224 0.00315
Cl19 -0.00232 0.00190 0.00029
Cl20 -0.00017 0.00002 -0.00042
Cl21 0.00154 -0.00008 0.00073
Cl22 0.00279 0.00228 -0.00223
Cl23 0.00390 -0.00306 0.00257
Cl24 -0.00044 -0.00161 -0.00088
Mn1 0.00366 -0.00454 0.00027
Mn2 0.00790 -0.01039 -0.00357
Co1 -0.00609 0.00102 -0.00170
Sr1 0.00007 -0.00014 0.00372
Sr2 -0.00100 0.00297 0.00642
Sr3 0.00224 -0.00120 -0.00158
Sr4 -0.00310 -0.00068 0.00064
Sr5 -0.02457 0.05857 0.00014
Sr6 -0.00072 -0.00130 -0.00491
Eu1 0.00047 -0.00151 -0.00101
Eu2 -0.00442 0.00506 0.00105
Eu3 0.00483 0.00036 0.00457

Sr5 moved by -0.00007 -0.00166 0.01491; energy -86667.416343
Cl1 0.00032 -0.00022 -0.00408
Cl2 0.00078 -0.00050 -0.00325
Cl3 -0.00092 -0.00051 -0.00355
Cl4 0.00029 -0.00023 -0.00127
Cl5 0.00043 -0.00050 -0.00494
Cl6 -0.01194 0.00086 0.01523
Cl7 -0.00062 0.00027 -0.00477
Cl8 -0.00028 0.00033 -0.00300
Cl9 0.00010 -0.00010 -0.00044
Cl10 -0.00190 -0.00085 0.00701
Cl11 0.00081 0.00072 0.00838
Cl12 0.00032 -0.02393 0.01805
Cl13 -0.00056 -0.00110 -0.00013
Cl14 0.00056 0.00001 -0.00417
Cl15 -0.00151 -0.00296 0.00446
Cl16 -0.00004 0.01457 0.02982
Cl17 -0.00074 0.00176 0.00440
Cl18 0.00040 0.00092 0.00262
Cl19 -0.00152 -0.00077 -0.00056
Cl20 -0.00001 -0.00072 -0.00265
Cl21 0.00323 -0.00150 0.00320
Cl22 0.00026 -0.00064 0.00075
Cl23 0.01218 0.00155 0.01449
Cl24 -0.00211 -0.00201 0.00438
Mn1 0.00228 -0.00012 -0.00559
Mn2 0.00192 0.00053 -0.01174
Co1 -0.00156 0.00379 -0.01149
Sr1 -0.00200 -0.00054 0.00614
Sr2 0.00124 -0.00588 0.01693
Sr3 -0.00311 0.00395 0.00440
Sr4 0.00265 0.00419 0.00580
Sr5 0.00064 0.00533 -0.10877
Sr6 0.00198 0.00609 0.00614
Eu1 -0.00141 0.00184 0.00342
Eu2 -0.00525 -0.00169 0.00719
Eu3 0.00507 -0.00190 0.00756

Sr5 moved by 0.00007 0.00166 -0.01491; energy -86667.416403
Cl1 0.00037 -0.00019 0.00271
Cl2 0.00036 -0.00012 0.00243
Cl3 -0.00043 0.00010 0.00197
Cl4 0.00053 0.00093 0.00088
Cl5 0.00060 0.00040 0.00380
Cl6 0.01155 -0.00409 -0.01243
Cl7 0.00128 0.00037 0.00292
Cl8 -0.00050 0.00029 0.00212
Cl9 0.00002 -0.00223 -0.00058
Cl10 0.00155 -0.00081 -0.00918
Cl11 -0.00164 0.00026 -0.00616
Cl12 -0.00011 0.02344 -0.01716
Cl13 0.00001 0.00112 -0.00117
Cl14 -0.00138 0.00004 0.00291
Cl15 -0.00230 -0.00159 0.00005
Cl16 0.00026 -0.01309 -0.02786
Cl17 -0.00100 -0.00039 0.00075
Cl18 -0.00030 0.00141 0.00247
Cl19 -0.00044 -0.00031 -0.00088
Cl20 0.00000 -0.00031 0.00168
Cl21 0.00368 -0.00006 -0.00293
Cl22 0.00096 0.00025 -0.00345
Cl23 -0.01094 -0.00145 -0.01400
Cl24 -0.00252 -0.00019 -0.00276
Mn1 0.00238 -0.00086 0.00280
Mn2 0.00005 0.00181 0.00736
Co1 -0.00110 0.00197 0.00917
Sr1 -0.00253 -0.00158 -0.00392
Sr2 0.00188 0.00591 -0.01378
Sr3 0.00371 -0.00179 -0.00383
Sr4 -0.00461 -0.00236 -0.00244
Sr5 -0.00051 -0.00605 0.10440
Sr6 0.00150 -0.00582 -0.00654
Eu1 -0.00094 -0.00148 -0.00355
Eu2 0.00474 0.00401 -0.00887
Eu3 -0.00420 0.00249 -0.00695

Sr6 moved by 0.01500 0.00001 0.00000; energy -86667.416722
Cl1 -0.00237 -0.00015 -0.00064
Cl2 0.00794 0.00127 -0.00438
Cl3 0.00536 -0.00159 0.00208
Cl4 -0.00211 0.00038 -0.00018
Cl5 0.00309 -0.00030 -0.00053
Cl6 0.00576 -0.00053 0.00256
Cl7 0.00060 -0.00057 -0.00094
Cl8 -0.00234 0.00039 -0.00042
Cl9 0.00177 -0.00117 -0.00046
Cl10 0.00030 -0.00073 -0.00059
Cl11 -0.00029 0.00060 0.00074
Cl12 -0.00035 -0.00076 0.00079
Cl13 -0.00009 -0.00007 -0.00064
Cl14 -0.00019 0.00092 -0.00056
Cl15 -0.00144 -0.00167 0.00134
Cl16 -0.00012 0.00017 0.00015
Cl17 -0.00041 0.00060 0.00256
Cl18 0.00988 0.00766 -0.00028
Cl19 0.01017 -0.00774 0.00219
Cl20 0.00440 -0.00066 -0.00053
Cl21 -0.00083 -0.00096 0.00026
Cl22 0.00111 -0.00082 -0.00023
Cl23 0.00731 -0.00185 -0.00033
Cl24 0.00218 -0.00127 0.00098
Mn1 0.00121 -0.00037 -0.00142
Mn2 0.00199 0.00128 0.00448
Co1 -0.00024 0.00315 -0.00872
Sr1 0.00144 -0.00108 0.00103
Sr2 -0.00320 0.00018 0.00138
Sr3 0.00072 -0.00262 -0.00211
Sr4 -0.00061 0.00467 0.00396
Sr5 -0.00535 0.00022 -0.00174
Sr6 -0.06171 0.00165 0.00126
Eu1 0.01597 0.00006 -0.00007
Eu2 -0.00013 0.00794 -0.00093
Eu3 0.00058 -0.00620 -0.00008

Sr6 moved by -0.01500 -0.00001 0.00000; energy -86667.416670
Cl1 0.00306 -0.00023 -0.00072
Cl2 -0.00626 -0.00178 0.00311
Cl3 -0.00721 0.00127 -0.00410
Cl4 0.00293 0.00033 -0.00022
Cl5 -0.00206 0.00009 -0.00057
Cl6 -0.00655 -0.00220 0.00101
Cl7 0.00008 0.00120 -0.00090
Cl8 0.00156 0.00020 -0.00044
Cl9 -0.00165 -0.00117 -0.00057
Cl10 -0.00039 -0.00076 -0.00180
Cl11 -0.00078 0.00054 0.00125
Cl12 0.00059 -0.00094 0.00081
Cl13 -0.00045 0.00008 -0.00067
Cl14 -0.00065 -0.00088 -0.00070
Cl15 -0.00238 -0.00288 0.00315
Cl16 0.00034 0.00027 0.00017
Cl17 -0.00133 0.00079 0.00260
Cl18 -0.01050 -0.00580 0.00568
Cl19 -0.01140 0.00617 -0.00331
Cl20 -0.00441 -0.00029 -0.00037
Cl21 0.00775 -0.00061 -0.00001
Cl22 0.00010 0.00043 -0.00248
Cl23 -0.00572 0.00245 0.00152
Cl24 -0.00682 -0.00091 0.00061
Mn1 0.00345 -0.00062 -0.00134
Mn2 0.00000 0.00106 -0.00880
Co1 -0.00246 0.00260 0.00646
Sr1 -0.00597 -0.00102 0.00121
Sr2 0.00633 -0.00005 0.00164
Sr3 -0.00013 0.00473 0.00267
Sr4 -0.00134 -0.00289 -0.00062
Sr5 0.00551 0.00036 -0.00216
Sr6 0.06517 -0.00088 -0.00194
Eu1 -0.01831 0.00029 -0.00008
Eu2 -0.00045 -0.00567 -0.00076
Eu3 0.00033 0.00676 0.00067

Sr6 moved by -0.00693 0.01330 0.00001; energy -86667.416592
Cl1 0.00174 -0.00107 -0.00123
Cl2 -0.00215 0.00296 0.00022
Cl3 -0.00403 0.00437 -0.00316
Cl4 0.00158 0.00078 0.00020
Cl5 -0.00078 0.02243 -0.00736
Cl6 -0.00213 0.00220 0.00184
Cl7 -0.00180 -0.00112 -0.00050
Cl8 0.00044 -0.00059 0.00003
Cl9 -0.00073 -0.00001 -0.00068
Cl10 -0.00007 -0.00011 -0.00178
Cl11 -0.00081 0.00122 0.00104
Cl12 0.00047 -0.00337 0.00022
Cl13 -0.00041 -0.00048 -0.00093
Cl14 0.00155 -0.00235 -0.00031
Cl15 -0.00189 -0.00291 0.00317
Cl16 0.00022 -0.00055 -0.00030
Cl17 -0.00124 -0.00100 0.00320
Cl18 0.00018 0.00506 0.00286
Cl19 -0.01053 0.00923 -0.00293
Cl20 -0.00178 0.01444 0.00708
Cl21 0.00565 0.00094 0.00044
Cl22 0.00015 -0.00021 -0.00122
Cl23 -0.00401 0.00680 0.00154
Cl24 -0.00455 0.00132 -0.00040
Mn1 0.00284 -0.00015 -0.00241
Mn2 -0.00044 -0.00244 -0.00769
Co1 -0.00115 -0.00212 0.00064
Sr1 -0.00394 -0.00019 0.00118
Sr2 0.00388 0.00007 -0.00508
Sr3 -0.00315 0.00186 0.00369
Sr4 0.00179 -0.00154 0.00254
Sr5 0.00251 0.00176 0.00345
Sr6 0.03202 -0.06979 0.00101
Eu1 -0.00898 -0.00452 0.00146
Eu2 0.00640 0.00673 -0.00054
Eu3 -0.00686 0.01238 0.00065

Sr6 moved by 0.00693 -0.01330 -0.00001; energy -86667.416614
Cl1 -0.00107 0.00066 -0.00013
Cl2 0.00330 -0.00357 -0.00103
Cl3 0.00250 -0.00475 0.00140
Cl4 -0.00076 -0.00008 -0.00060
Cl5 0.00185 -0.02103 0.00574
Cl6 0.00106 -0.00512 0.00153
Cl7 0.00247 0.00176 -0.00133
Cl8 -0.00121 0.00122 -0.00089
Cl9 0.00085 -0.00235 -0.00036
Cl10 -0.00002 -0.00138 -0.00061
Cl11 -0.00026 -0.00007 0.00095
Cl12 -0.00026 0.00166 0.00136
Cl13 -0.00013 0.00049 -0.00038
Cl14 -0.00238 0.00241 -0.00093
Cl15 -0.00193 -0.00165 0.00132
Cl16 0.00000 0.00099 0.00062
Cl17 -0.00049 0.00240 0.00193
Cl18 -0.00007 -0.00267 0.00223
Cl19 0.00941 -0.01083 0.00182
Cl20 0.00176 -0.01641 -0.00867
Cl21 0.00127 -0.00250 -0.00018
Cl22 0.00108 -0.00019 -0.00148
Cl23 0.00547 -0.00605 -0.00025
Cl24 -0.00007 -0.00349 0.00201
Mn1 0.00181 -0.00082 -0.00034
Mn2 0.00242 0.00481 0.00335
Co1 -0.00155 0.00781 -0.00298
Sr1 -0.00059 -0.00194 0.00106
Sr2 -0.00074 0.00003 0.00802
Sr3 0.00378 0.00030 -0.00315
Sr4 -0.00377 0.00336 0.00080
Sr5 -0.00232 -0.00117 -0.00731
Sr6 -0.02891 0.06958 -0.00078
Eu1 0.00664 0.00487 -0.00163
Eu2 -0.00696 -0.00443 -0.00111
Eu3 0.00777 -0.01182 -0.00003

Sr6 moved by -0.00007 -0.00166 0.01491; energy -86667.416685
Cl1 0.00042 -0.00072 0.00108
Cl2 -0.00286 -0.00247 0.00741
Cl3 0.00204 -0.00223 0.00638
Cl4 0.00037 0.00005 -0.00257
Cl5 0.00057 -0.00896 0.00615
Cl6 0.00063 -0.00148 0.00692
Cl7 0.00042 0.00072 -0.00137
Cl8 -0.00041 0.00089 0.00214
Cl9 0.00005 -0.00220 -0.00509
Cl10 0.00065 -0.00148 -0.00483
Cl11 -0.00125 -0.00017 -0.00260
Cl12 0.00015 -0.00071 0.00251
Cl13 -0.00024 0.00032 -0.00251
Cl14 -0.00049 0.00027 -0.00127
Cl15 -0.00255 -0.00092 0.00017
Cl16 0.00007 -0.00028 -0.00202
Cl17 -0.00089 0.00162 0.00371
Cl18 -0.00370 -0.00145 0.00813
Cl19 0.00314 -0.00345 0.00496
Cl20 0.00007 0.00668 0.00867
Cl21 0.00359 -0.00065 -0.00020
Cl22 0.00144 0.00138 -0.00348
Cl23 -0.00079 0.00081 0.00552
Cl24 -0.00244 -0.00047 0.00755
Mn1 0.00216 -0.00478 0.00391
Mn2 0.00658 0.00017 0.00260
Co1 -0.00752 0.00201 0.00380
Sr1 -0.00225 -0.00322 0.00487
Sr2 0.00157 -0.00560 0.01085
Sr3 -0.00156 0.00412 0.00523
Sr4 0.00071 0.00393 0.00659
Sr5 0.00025 0.00549 0.00432
Sr6 0.00347 0.01060 -0.06393
Eu1 -0.00128 0.00270 -0.00977
Eu2 -0.00082 0.00020 -0.00745
Eu3 0.00066 -0.00072 -0.00641

Sr6 moved by 0.00007 0.00166 -0.01491; energy -86667.416693
Cl1 0.00026 0.00032 -0.00246
Cl2 0.00450 0.00196 -0.00861
Cl3 -0.00384 0.00190 -0.00832
Cl4 0.00045 0.00066 0.00216
Cl5 0.00046 0.00910 -0.00730
Cl6 -0.00161 -0.00137 -0.00344
Cl7 0.00025 -0.00009 -0.00048
Cl8 -0.00037 -0.00028 -0.00302
Cl9 0.00008 -0.00013 0.00408
Cl10 -0.00072 -0.00003 0.00243
Cl11 0.00016 0.00130 0.00458
Cl12 0.00008 -0.00100 -0.00091
Cl13 -0.00031 -0.00030 0.00119
Cl14 -0.00035 -0.00022 0.00000
Cl15 -0.00129 -0.00362 0.00433
Cl16 0.00015 0.00072 0.00233
Cl17 -0.00085 -0.00022 0.00146
Cl18 0.00368 0.00372 -0.00299
Cl19 -0.00497 0.00230 -0.00636
Cl20 -0.00008 -0.00798 -0.00974
Cl21 0.00333 -0.00092 0.00048
Cl22 -0.00020 -0.00176 0.00077
Cl23 0.00254 -0.00034 -0.00442
Cl24 -0.00220 -0.00188 -0.00508
Mn1 0.00250 0.00371 -0.00666
Mn2 -0.00448 0.00216 -0.00699
Co1 0.00470 0.00373 -0.00612
Sr1 -0.00228 0.00112 -0.00262
Sr2 0.00156 0.00585 -0.00793
Sr3 0.00219 -0.00202 -0.00466
Sr4 -0.00269 -0.00215 -0.00324
Sr5 -0.00009 -0.00482 -0.00819
Sr6 0.00000 -0.01041 0.06323
Eu1 -0.00107 -0.00236 0.00965
Eu2 0.00024 0.00208 0.00577
Eu3 0.00026 0.00129 0.00702

Eu1 moved by 0.01500 0.00001 0.00000; energy -86667.416756
Cl1 0.00450 0.00024 -0.00044
Cl2 0.00316 -0.00068 -0.00022
Cl3 0.00199 0.00029 -0.00087
Cl4 0.00261 0.00036 -0.00022
Cl5 -0.00133 -0.00011 -0.00060
Cl6 -0.00436 0.00155 0.00527
Cl7 0.00058 0.00122 -0.00086
Cl8 0.00114 0.00081 -0.00059
Cl9 -0.00195 -0.00119 -0.00055
Cl10 -0.00022 -0.00085 -0.00142
Cl11 -0.00062 0.00062 0.00101
Cl12 0.00080 -0.00088 0.00081
Cl13 -0.00049 0.00008 -0.00066
Cl14 -0.00032 -0.00090 -0.00071
Cl15 -0.00238 -0.00293 0.00327
Cl16 0.00042 0.00027 0.00016
Cl17 -0.00184 0.00077 0.00256
Cl18 0.01679 -0.01080 0.00885
Cl19 0.01452 0.01009 -0.00620
Cl20 -0.00301 -0.00061 -0.00058
Cl21 0.00797 -0.00047 0.00015
Cl22 0.00015 0.00048 -0.00262
Cl23 -0.00280 -0.00209 -0.00328
Cl24 -0.00635 -0.00092 0.00071
Mn1 0.00367 -0.00062 -0.00132
Mn2 0.00085 0.00023 -0.00936
Co1 -0.00112 0.00389 0.00631
Sr1 -0.00582 -0.00106 0.00111
Sr2 0.00627 0.00000 0.00166
Sr3 0.00024 0.00483 0.00280
Sr4 -0.00125 -0.00300 -0.00078
Sr5 0.00379 0.00040 -0.00214
Sr6 0.01888 0.00028 -0.00021
Eu1 -0.05437 -0.00040 -0.00096
Eu2 -0.00068 -0.00535 -0.00124
Eu3 0.00057 0.00646 0.00115

Eu1 moved by -0.01500 -0.00001 0.00000; energy -86667.416791
Cl1 -0.00381 -0.00047 -0.00080
Cl2 -0.00248 0.00015 -0.00093
Cl3 -0.00289 -0.00062 -0.00103
Cl4 -0.00179 0.00035 -0.00017
Cl5 0.00237 -0.00002 -0.00055
Cl6 0.00323 -0.00453 -0.00192
Cl7 0.00009 -0.00059 -0.00099
Cl8 -0.00193 -0.00035 -0.00021
Cl9 0.00208 -0.00115 -0.00049
Cl10 0.00015 -0.00064 -0.00096
Cl11 -0.00046 0.00052 0.00098
Cl12 -0.00057 -0.00082 0.00079
Cl13 -0.00006 -0.00006 -0.00065
Cl14 -0.00052 0.00095 -0.00055
Cl15 -0.00145 -0.00162 0.00123
Cl16 -0.00019 0.00016 0.00014
Cl17 0.00010 0.00062 0.00261
Cl18 -0.01579 0.01242 -0.00327
Cl19 -0.01733 -0.01187 0.00524
Cl20 0.00300 -0.00038 -0.00038
Cl21 -0.00106 -0.00112 0.00007
Cl22 0.00107 -0.00087 -0.00009
Cl23 0.00470 0.00244 0.00421
Cl24 0.00171 -0.00124 0.00089
Mn1 0.00099 -0.00040 -0.00145
Mn2 0.00122 0.00212 0.00502
Co1 -0.00165 0.00186 -0.00858
Sr1 0.00129 -0.00105 0.00117
Sr2 -0.00315 0.00015 0.00131
Sr3 0.00039 -0.00273 -0.00225
Sr4 -0.00074 0.00478 0.00412
Sr5 -0.00363 0.00021 -0.00172
Sr6 -0.01540 0.00005 -0.00018
Eu1 0.05205 0.00205 0.00039
Eu2 0.00015 0.00763 -0.00046
Eu3 0.00030 -0.00590 -0.00056

Eu1 moved by -0.00693 0.01330 0.00001; energy -86667.416537
Cl1 -0.00161 0.01924 0.00891
Cl2 -0.00019 0.00357 -0.00047
Cl3 -0.00244 0.00336 -0.00058
Cl4 -0.00060 0.00227 -0.00051
Cl5 0.00140 -0.00113 -0.00035
Cl6 0.00456 -0.00237 -0.00255
Cl7 0.00227 -0.00231 -0.00049
Cl8 -0.00055 0.03802 -0.01067
Cl9 0.00097 -0.00052 0.00017
Cl10 -0.00014 -0.00044 -0.00113
Cl11 -0.00032 0.00086 0.00108
Cl12 -0.00007 -0.00358 0.00167
Cl13 -0.00013 -0.00062 -0.00056
Cl14 -0.00245 -0.00166 -0.00013
Cl15 -0.00217 -0.00235 0.00228
Cl16 0.00002 -0.00087 -0.00090
Cl17 -0.00041 -0.00131 0.00112
Cl18 -0.01557 0.01547 -0.00297
Cl19 0.00022 0.00299 -0.00107
Cl20 0.00117 -0.00140 -0.00113
Cl21 0.00160 0.00139 0.00185
Cl22 0.00125 -0.00088 -0.00011
Cl23 -0.00023 0.00237 -0.00034
Cl24 -0.00062 -0.00014 0.00167
Mn1 0.00167 0.00052 -0.00117
Mn2 0.00063 -0.00170 -0.00234
Co1 -0.00093 -0.00144 -0.00734
Sr1 -0.00073 -0.00045 -0.00516
Sr2 -0.00065 0.00110 0.00106
Sr3 0.00398 -0.00185 0.00193
Sr4 -0.00427 0.00173 0.00536
Sr5 -0.00179 0.00188 -0.00017
Sr6 -0.00627 -0.00464 0.00153
Eu1 0.02183 -0.08502 0.01016
Eu2 -0.00720 0.01332 0.00028
Eu3 0.00776 0.00664 0.00103

Eu1 moved by 0.00693 -0.01330 -0.00001; energy -86667.416516
Cl1 0.00222 -0.02067 -0.01101
Cl2 0.00116 -0.00413 -0.00048
Cl3 0.00109 -0.00376 -0.00100
Cl4 0.00142 -0.00156 0.00012
Cl5 -0.00036 0.00104 -0.00079
Cl6 -0.00563 -0.00053 0.00588
Cl7 -0.00158 0.00294 -0.00133
Cl8 -0.00004 -0.03525 0.00917
Cl9 -0.00084 -0.00183 -0.00122
Cl10 0.00006 -0.00105 -0.00124
Cl11 -0.00077 0.00029 0.00091
Cl12 0.00033 0.00192 -0.00010
Cl13 -0.00042 0.00064 -0.00075
Cl14 0.00160 0.00171 -0.00111
Cl15 -0.00167 -0.00221 0.00223
Cl16 0.00021 0.00131 0.00122
Cl17 -0.00135 0.00267 0.00402
Cl18 0.01678 -0.01382 0.00859
Cl19 -0.00218 -0.00401 -0.00039
Cl20 -0.00120 0.00037 0.00017
Cl21 0.00533 -0.00299 -0.00160
Cl22 -0.00002 0.00049 -0.00260
Cl23 0.00214 -0.00199 0.00132
Cl24 -0.00403 -0.00202 -0.00006
Mn1 0.00300 -0.00152 -0.00158
Mn2 0.00144 0.00402 -0.00209
Co1 -0.00184 0.00724 0.00505
Sr1 -0.00379 -0.00168 0.00734
Sr2 0.00378 -0.00100 0.00192
Sr3 -0.00337 0.00400 -0.00137
Sr4 0.00231 0.00009 -0.00204
Sr5 0.00192 -0.00128 -0.00370
Sr6 0.00977 0.00497 -0.00193
Eu1 -0.02523 0.08466 -0.00919
Eu2 0.00664 -0.01102 -0.00195
Eu3 -0.00685 -0.00603 -0.00040

Eu1 moved by -0.00007 -0.00166 0.01491; energy -86667.416712
Cl1 0.00036 0.01050 0.01089
Cl2 0.00069 -0.00139 0.00407
Cl3 -0.00040 -0.00127 0.00340
Cl4 0.00026 0.00047 -0.00441
Cl5 0.00050 0.00067 0.00202
Cl6 0.00184 -0.00351 0.00268
Cl7 0.00035 0.00068 -0.00135
Cl8 -0.00060 -0.01430 0.00642
Cl9 0.00002 -0.00207 -0.00330
Cl10 -0.00096 -0.00160 -0.00455
Cl11 0.00025 -0.00018 -0.00241
Cl12 0.00014 -0.00016 0.00190
Cl13 -0.00021 0.00028 -0.00222
Cl14 -0.00042 0.00031 -0.00116
Cl15 -0.00135 -0.00089 0.00017
Cl16 0.00008 -0.00072 -0.00204
Cl17 -0.00093 0.00138 0.00369
Cl18 0.00758 -0.00399 0.00940
Cl19 -0.00841 -0.00555 0.00642
Cl20 0.00000 -0.00102 0.00180
Cl21 0.00345 0.00217 0.01503
Cl22 -0.00009 0.00164 -0.00353
Cl23 -0.00152 -0.00173 0.00130
Cl24 -0.00220 -0.00066 -0.00003
Mn1 0.00255 -0.00105 0.00120
Mn2 -0.00655 -0.00147 0.00478
Co1 0.00609 0.00119 0.00422
Sr1 -0.00223 -0.00608 0.00879
Sr2 0.00164 -0.00246 0.00587
Sr3 0.00260 0.00429 0.00520
Sr4 -0.00315 0.00413 0.00678
Sr5 0.00015 0.00118 0.00145
Sr6 0.00168 0.00251 -0.00992
Eu1 -0.00146 0.02145 -0.05941
Eu2 0.00066 -0.00079 -0.00718
Eu3 -0.00043 -0.00197 -0.00598

Eu1 moved by 0.00007 0.00166 -0.01491; energy -86667.416719
Cl1 0.00032 -0.01133 -0.01242
Cl2 0.00014 0.00084 -0.00512
Cl3 -0.00063 0.00092 -0.00522
Cl4 0.00057 0.00026 0.00407
Cl5 0.00053 -0.00079 -0.00317
Cl6 -0.00293 0.00055 0.00073
Cl7 0.00034 -0.00006 -0.00050
Cl8 -0.00018 0.01514 -0.00721
Cl9 0.00010 -0.00028 0.00225
Cl10 0.00086 0.00009 0.00215
Cl11 -0.00132 0.00131 0.00439
Cl12 0.00009 -0.00152 -0.00030
Cl13 -0.00034 -0.00026 0.00090
Cl14 -0.00043 -0.00027 -0.00011
Cl15 -0.00247 -0.00365 0.00433
Cl16 0.00014 0.00116 0.00234
Cl17 -0.00081 0.00000 0.00149
Cl18 -0.00728 0.00621 -0.00426
Cl19 0.00624 0.00434 -0.00781
Cl20 -0.00002 0.00001 -0.00277
Cl21 0.00348 -0.00361 -0.01342
Cl22 0.00130 -0.00202 0.00083
Cl23 0.00340 0.00209 -0.00029
Cl24 -0.00243 -0.00151 0.00165
Mn1 0.00211 0.00004 -0.00397
Mn2 0.00846 0.00378 -0.00913
Co1 -0.00872 0.00454 -0.00653
Sr1 -0.00230 0.00407 -0.00658
Sr2 0.00149 0.00260 -0.00287
Sr3 -0.00201 -0.00220 -0.00462
Sr4 0.00120 -0.00237 -0.00342
Sr5 0.00001 -0.00058 -0.00535
Sr6 0.00181 -0.00217 0.00954
Eu1 -0.00084 -0.02093 0.05832
Eu2 -0.00120 0.00307 0.00549
Eu3 0.00132 0.00254 0.00657

Eu2 moved by 0.01500 0.00001 0.00000; energy -86667.416692
Cl1 -0.00163 0.00371 -0.00330
Cl2 0.00148 -0.00065 -0.00052
Cl3 -0.00216 -0.00053 -0.00086
Cl4 0.00042 0.00113 -0.00069
Cl5 0.01270 0.00571 0.00263
Cl6 0.00277 -0.00221 0.00118
Cl7 0.00372 0.00046 -0.00091
Cl8 0.01006 -0.00445 -0.00340
Cl9 0.00001 -0.00197 -0.00033
Cl10 -0.00060 -0.00101 -0.00105
Cl11 0.00003 0.00035 0.00134
Cl12 0.01358 -0.00561 -0.00855
Cl13 -0.00013 0.00033 -0.00164
Cl14 -0.00314 0.00017 -0.00072
Cl15 -0.00406 -0.00277 0.00201
Cl16 0.00031 0.00028 0.00066
Cl17 0.01010 -0.00059 0.00771
Cl18 0.00210 0.00067 0.00240
Cl19 -0.00240 -0.00062 -0.00102
Cl20 -0.00295 -0.00446 0.00232
Cl21 0.00390 -0.00079 0.00006
Cl22 0.00230 -0.00071 -0.00158
Cl23 -0.00110 -0.00086 0.00072
Cl24 -0.00229 -0.00236 0.00098
Mn1 0.00207 0.00363 0.00521
Mn2 0.00156 0.00173 -0.00288
Co1 -0.00154 0.00344 -0.00143
Sr1 -0.00228 -0.00214 -0.00274
Sr2 0.00123 0.00123 0.00582
Sr3 0.00420 0.00111 0.00038
Sr4 -0.00446 0.00113 0.00184
Sr5 0.00058 0.00520 -0.00641
Sr6 0.00190 0.00779 0.00014
Eu1 -0.00158 -0.00785 -0.00003
Eu2 -0.06366 0.00132 0.00177
Eu3 0.01895 0.00020 0.00084

Eu2 moved by -0.01500 -0.00001 0.00000; energy -86667.416699
Cl1 0.00222 -0.00411 0.00192
Cl2 -0.00034 0.00002 -0.00029
Cl3 0.00080 0.00012 -0.00073
Cl4 0.00040 -0.00042 0.00030
Cl5 -0.01249 -0.00639 -0.00412
Cl6 -0.00386 -0.00071 0.00215
Cl7 -0.00303 0.00017 -0.00088
Cl8 -0.01013 0.00454 0.00226
Cl9 0.00012 -0.00038 -0.00071
Cl10 0.00052 -0.00049 -0.00134
Cl11 -0.00111 0.00078 0.00064
Cl12 -0.01430 0.00410 0.01089
Cl13 -0.00040 -0.00031 0.00031
Cl14 0.00230 -0.00011 -0.00052
Cl15 0.00023 -0.00178 0.00250
Cl16 -0.00010 0.00016 -0.00035
Cl17 -0.01113 0.00203 -0.00196
Cl18 -0.00200 0.00164 0.00270
Cl19 0.00045 -0.00048 -0.00043
Cl20 0.00303 0.00343 -0.00329
Cl21 0.00302 -0.00078 0.00021
Cl22 -0.00107 0.00031 -0.00112
Cl23 0.00298 0.00127 0.00024
Cl24 -0.00234 0.00018 0.00064
Mn1 0.00259 -0.00462 -0.00793
Mn2 0.00045 0.00064 -0.00150
Co1 -0.00118 0.00228 -0.00093
Sr1 -0.00229 0.00005 0.00495
Sr2 0.00194 -0.00108 -0.00286
Sr3 -0.00358 0.00103 0.00017
Sr4 0.00249 0.00063 0.00153
Sr5 -0.00040 -0.00462 0.00255
Sr6 0.00158 -0.00745 -0.00050
Eu1 -0.00075 0.00818 -0.00011
Eu2 0.06343 0.00183 -0.00419
Eu3 -0.01804 0.00035 -0.00022

Eu2 moved by -0.00693 0.01330 0.00001; energy -86667.416775
Cl1 0.00477 -0.00290 0.00263
Cl2 0.00030 -0.00282 -0.00128
Cl3 -0.00021 -0.00235 -0.00017
Cl4 0.00072 -0.00096 0.00009
Cl5 0.00120 0.00328 0.00064
Cl6 -0.00340 0.00559 -0.00043
Cl7 -0.00110 0.00322 0.00106
Cl8 -0.01021 0.00754 0.00294
Cl9 -0.00019 -0.00156 -0.00069
Cl10 -0.00002 -0.00102 -0.00156
Cl11 -0.00078 0.00024 0.00146
Cl12 -0.00806 0.00528 0.00635
Cl13 -0.00023 0.00063 -0.00059
Cl14 0.00068 0.00169 -0.00125
Cl15 -0.00098 -0.00239 0.00240
Cl16 -0.00011 0.00107 0.00021
Cl17 -0.00650 0.00300 0.00038
Cl18 -0.00055 0.01347 0.00514
Cl19 -0.00026 -0.00209 -0.00138
Cl20 -0.00253 0.00072 0.00029
Cl21 0.00595 -0.00198 -0.00025
Cl22 -0.00064 0.00046 -0.00246
Cl23 0.00111 -0.00148 0.00099
Cl24 -0.00497 -0.00188 0.00053
Mn1 0.00338 -0.00234 -0.00344
Mn2 0.00016 0.00454 -0.00344
Co1 -0.00130 0.00649 0.00470
Sr1 -0.00312 -0.00018 0.00532
Sr2 0.00269 0.00024 0.00234
Sr3 -0.00158 0.00180 -0.00152
Sr4 0.00067 0.00060 -0.00141
Sr5 0.00360 -0.00392 -0.00262
Sr6 0.00771 0.00539 -0.00020
Eu1 -0.00674 0.01305 -0.00083
Eu2 0.02860 -0.04607 -0.01219
Eu3 -0.00805 -0.00438 -0.00180

Eu2 moved by 0.00693 -0.01330 -0.00001; energy -86667.416741
Cl1 -0.00412 0.00257 -0.00400
Cl2 0.00088 0.00221 0.00050
Cl3 -0.00117 0.00192 -0.00140
Cl4 0.00010 0.00167 -0.00048
Cl5 -0.00016 -0.00334 -0.00177
Cl6 0.00224 -0.00917 0.00415
Cl7 0.00179 -0.00258 -0.00283
Cl8 0.01033 -0.00751 -0.00415
Cl9 0.00031 -0.00078 -0.00035
Cl10 -0.00006 -0.00048 -0.00084
Cl11 -0.00029 0.00090 0.00051
Cl12 0.00798 -0.00699 -0.00449
Cl13 -0.00031 -0.00061 -0.00073
Cl14 -0.00153 -0.00163 0.00000
Cl15 -0.00285 -0.00215 0.00211
Cl16 0.00033 -0.00062 0.00010
Cl17 0.00478 -0.00154 0.00481
Cl18 0.00067 -0.01008 0.00034
Cl19 -0.00168 0.00101 -0.00006
Cl20 0.00255 -0.00170 -0.00127
Cl21 0.00098 0.00041 0.00050
Cl22 0.00185 -0.00084 -0.00026
Cl23 0.00076 0.00184 -0.00002
Cl24 0.00032 -0.00029 0.00106
Mn1 0.00129 0.00130 0.00066
Mn2 0.00185 -0.00221 -0.00092
Co1 -0.00141 -0.00071 -0.00698
Sr1 -0.00144 -0.00189 -0.00311
Sr2 0.00045 -0.00008 0.00067
Sr3 0.00216 0.00032 0.00206
Sr4 -0.00260 0.00117 0.00474
Sr5 -0.00344 0.00455 -0.00127
Sr6 -0.00421 -0.00502 -0.00021
Eu1 0.00440 -0.01270 0.00068
Eu2 -0.02969 0.04812 0.00979
Eu3 0.00897 0.00493 0.00244

Eu2 moved by -0.00007 -0.00166 0.01491; energy -86667.416675
Cl1 -0.00341 0.00246 0.00029
Cl2 0.00053 -0.00110 0.00064
Cl3 -0.00067 -0.00021 -0.00010
Cl4 0.00031 0.00030 -0.00163
Cl5 0.00268 0.00161 0.00416
Cl6 -0.00018 -0.00509 0.00841
Cl7 0.00053 0.00179 0.02082
Cl8 -0.00160 0.00103 0.00406
Cl9 0.00006 -0.00159 -0.00259
Cl10 0.00014 -0.00116 -0.00330
Cl11 -0.00085 -0.00018 -0.00278
Cl12 -0.00815 0.00198 0.01271
Cl13 0.00052 0.00183 -0.00434
Cl14 -0.00033 -0.00018 -0.00075
Cl15 -0.00220 -0.00255 0.00028
Cl16 -0.00101 0.00007 -0.00344
Cl17 0.00584 0.00013 0.01090
Cl18 0.00026 0.00338 0.00644
Cl19 -0.00090 -0.00003 0.00191
Cl20 0.00402 0.00193 0.00107
Cl21 0.00292 -0.00063 -0.00010
Cl22 0.00058 -0.00096 -0.00351
Cl23 0.00140 0.00065 0.00196
Cl24 -0.00209 -0.00119 0.00019
Mn1 0.00344 0.00094 0.00650
Mn2 0.00129 0.00031 0.00079
Co1 -0.00128 0.00461 -0.00025
Sr1 -0.00644 0.00199 0.00530
Sr2 0.00551 0.00339 0.00563
Sr3 0.00066 0.00053 0.00438
Sr4 -0.00105 -0.00550 0.00905
Sr5 -0.00352 -0.00324 0.00602
Sr6 0.00089 -0.00067 -0.00679
Eu1 -0.00083 0.00012 -0.00619
Eu2 0.00308 -0.00344 -0.06593
Eu3 -0.00013 -0.00134 -0.00984

Eu2 moved by 0.00007 0.00166 -0.01491; energy -86667.416698
Cl1 0.00409 -0.00285 -0.00173
Cl2 0.00062 0.00049 -0.00147
Cl3 -0.00068 -0.00022 -0.00150
Cl4 0.00052 0.00041 0.00124
Cl5 -0.00163 -0.00172 -0.00532
Cl6 -0.00096 0.00171 -0.00480
Cl7 0.00019 -0.00143 -0.02453
Cl8 0.00080 -0.00040 -0.00494
Cl9 0.00006 -0.00076 0.00154
Cl10 -0.00022 -0.00034 0.00092
Cl11 -0.00023 0.00134 0.00479
Cl12 0.00782 -0.00360 -0.01081
Cl13 -0.00108 -0.00182 0.00304
Cl14 -0.00051 0.00024 -0.00052
Cl15 -0.00163 -0.00200 0.00423
Cl16 0.00125 0.00037 0.00377
Cl17 -0.00708 0.00132 -0.00541
Cl18 -0.00016 -0.00103 -0.00135
Cl19 -0.00106 -0.00105 -0.00335
Cl20 -0.00402 -0.00294 -0.00210
Cl21 0.00399 -0.00094 0.00037
Cl22 0.00063 0.00054 0.00080
Cl23 0.00048 -0.00027 -0.00099
Cl24 -0.00255 -0.00099 0.00143
Mn1 0.00126 -0.00193 -0.00927
Mn2 0.00073 0.00204 -0.00518
Co1 -0.00144 0.00114 -0.00213
Sr1 0.00195 -0.00414 -0.00307
Sr2 -0.00243 -0.00329 -0.00264
Sr3 -0.00005 0.00161 -0.00382
Sr4 -0.00092 0.00739 -0.00575
Sr5 0.00362 0.00380 -0.00990
Sr6 0.00257 0.00102 0.00641
Eu1 -0.00150 0.00023 0.00606
Eu2 -0.00349 0.00620 0.06550
Eu3 0.00104 0.00188 0.01046

Eu3 moved by 0.01500 0.00001 0.00000; energy -86667.416688
Cl1 -0.00133 -0.00427 0.00184
Cl2 -0.00075 0.00012 -0.00030
Cl3 0.00011 0.00014 -0.00070
Cl4 0.00042 -0.00047 0.00032
Cl5 0.01592 -0.00843 -0.00484
Cl6 -0.00291 -0.00065 0.00157
Cl7 -0.00258 0.00019 -0.00084
Cl8 0.01184 0.00654 0.00314
Cl9 0.00007 -0.00029 -0.00086
Cl10 0.00049 -0.00054 -0.00155
Cl11 -0.00111 0.00082 0.00080
Cl12 0.01138 0.00338 0.00879
Cl13 -0.00031 -0.00031 0.00020
Cl14 0.00339 -0.00017 -0.00083
Cl15 -0.00012 -0.00185 0.00244
Cl16 0.00023 0.00017 -0.00025
Cl17 0.00692 0.00231 -0.00043
Cl18 -0.00138 0.00137 0.00281
Cl19 0.00112 0.00037 -0.00029
Cl20 -0.00009 0.00265 -0.00229
Cl21 0.00379 -0.00076 0.00020
Cl22 -0.00131 0.00039 -0.00118
Cl23 0.00353 0.00190 0.00014
Cl24 -0.00220 0.00016 0.00059
Mn1 0.00227 -0.00459 -0.00762
Mn2 0.00056 0.00097 -0.00177
Co1 -0.00111 0.00177 -0.00035
Sr1 -0.00212 0.00014 0.00509
Sr2 0.00151 -0.00123 -0.00292
Sr3 -0.00403 0.00097 0.00022
Sr4 0.00319 0.00082 0.00156
Sr5 0.00058 -0.00438 0.00221
Sr6 0.00188 -0.00801 -0.00089
Eu1 -0.00106 0.00848 -0.00002
Eu2 0.01821 0.00117 -0.00133
Eu3 -0.06504 0.00116 -0.00270

Eu3 moved by -0.01500 -0.00001 0.00000; energy -86667.416675
Cl1 0.00213 0.00389 -0.00323
Cl2 0.00190 -0.00074 -0.00052
Cl3 -0.00147 -0.00055 -0.00088
Cl4 0.00040 0.00118 -0.00071
Cl5 -0.01402 0.00766 0.00333
Cl6 0.00182 -0.00227 0.00178
Cl7 0.00327 0.00045 -0.00098
Cl8 -0.01339 -0.00655 -0.00431
Cl9 0.00005 -0.00206 -0.00018
Cl10 -0.00057 -0.00097 -0.00084
Cl11 0.00003 0.00032 0.00119
Cl12 -0.01033 -0.00495 -0.00654
Cl13 -0.00025 0.00034 -0.00152
Cl14 -0.00424 0.00021 -0.00040
Cl15 -0.00371 -0.00271 0.00206
Cl16 0.00000 0.00028 0.00057
Cl17 -0.00927 -0.00090 0.00610
Cl18 0.00148 0.00093 0.00228
Cl19 -0.00308 -0.00147 -0.00115
Cl20 -0.00013 -0.00358 0.00124
Cl21 0.00314 -0.00080 0.00006
Cl22 0.00254 -0.00079 -0.00152
Cl23 -0.00164 -0.00154 0.00082
Cl24 -0.00244 -0.00234 0.00103
Mn1 0.00238 0.00360 0.00490
Mn2 0.00145 0.00135 -0.00266
Co1 -0.00159 0.00401 -0.00197
Sr1 -0.00237 -0.00224 -0.00288
Sr2 0.00158 0.00138 0.00588
Sr3 0.00464 0.00112 0.00036
Sr4 -0.00516 0.00099 0.00178
Sr5 -0.00044 0.00496 -0.00607
Sr6 0.00162 0.00834 0.00052
Eu1 -0.00132 -0.00815 -0.00011
Eu2 -0.01878 0.00110 -0.00033
Eu3 0.06575 0.00051 0.00288

Eu3 moved by -0.00693 0.01330 0.00001; energy -86667.416740
Cl1 -0.00230 0.00102 0.00006
Cl2 0.00132 -0.00294 0.00012
Cl3 -0.00110 -0.00305 -0.00158
Cl4 0.00009 -0.00026 -0.00035
Cl5 -0.01434 0.01061 0.00448
Cl6 0.00116 -0.00374 0.00251
Cl7 0.00186 0.00232 -0.00159
Cl8 0.00134 0.00415 0.00073
Cl9 0.00034 -0.00240 -0.00030
Cl10 -0.00024 -0.00123 -0.00029
Cl11 -0.00007 0.00002 0.00071
Cl12 -0.00412 0.00101 -0.00209
Cl13 -0.00038 0.00091 -0.00134
Cl14 -0.00236 0.00343 0.00090
Cl15 -0.00231 -0.00193 0.00113
Cl16 0.00023 0.00112 0.00057
Cl17 -0.00355 0.00172 0.00399
Cl18 0.00066 -0.00057 0.00141
Cl19 -0.00203 0.01471 0.00323
Cl20 0.00246 -0.00114 0.00168
Cl21 0.00050 -0.00211 -0.00023
Cl22 0.00153 -0.00073 -0.00134
Cl23 0.00111 -0.00166 0.00256
Cl24 0.00058 -0.00317 0.00081
Mn1 0.00151 0.00149 0.00222
Mn2 0.00149 0.00463 0.00355
Co1 -0.00059 0.00790 -0.00385
Sr1 -0.00116 -0.00114 0.00196
Sr2 0.00033 0.00158 0.00649
Sr3 0.00257 0.00108 -0.00353
Sr4 -0.00306 0.00161 -0.00014
Sr5 -0.00323 0.00078 -0.00600
Sr6 -0.00407 0.01306 0.00022
Eu1 0.00424 0.00554 -0.00108
Eu2 -0.00888 -0.00357 -0.00256
Eu3 0.03049 -0.04905 -0.01306

Eu3 moved by 0.00693 -0.01330 -0.00001; energy -86667.416739
Cl1 0.00302 -0.00138 -0.00144
Cl2 -0.00019 0.00230 -0.00092
Cl3 -0.00023 0.00266 0.00003
Cl4 0.00073 0.00097 -0.00004
Cl5 0.01652 -0.01143 -0.00609
Cl6 -0.00227 0.00078 0.00084
Cl7 -0.00119 -0.00168 -0.00025
Cl8 -0.00215 -0.00351 -0.00160
Cl9 -0.00022 0.00006 -0.00074
Cl10 0.00016 -0.00027 -0.00212
Cl11 -0.00101 0.00112 0.00127
Cl12 0.00437 -0.00269 0.00369
Cl13 -0.00017 -0.00089 0.00003
Cl14 0.00152 -0.00336 -0.00211
Cl15 -0.00151 -0.00260 0.00336
Cl16 0.00000 -0.00068 -0.00026
Cl17 0.00168 -0.00034 0.00131
Cl18 -0.00055 0.00292 0.00369
Cl19 0.00018 -0.01468 -0.00423
Cl20 -0.00270 0.00034 -0.00277
Cl21 0.00642 0.00054 0.00048
Cl22 -0.00031 0.00035 -0.00136
Cl23 0.00081 0.00165 -0.00139
Cl24 -0.00521 0.00101 0.00079
Mn1 0.00313 -0.00253 -0.00499
Mn2 0.00053 -0.00228 -0.00788
Co1 -0.00213 -0.00219 0.00156
Sr1 -0.00335 -0.00095 0.00030
Sr2 0.00278 -0.00143 -0.00354
Sr3 -0.00193 0.00102 0.00407
Sr4 0.00106 0.00018 0.00348
Sr5 0.00341 -0.00014 0.00213
Sr6 0.00756 -0.01271 -0.00061
Eu1 -0.00659 -0.00516 0.00090
Eu2 0.00833 0.00585 0.00092
Eu3 -0.03056 0.04913 0.01346

Eu3 moved by -0.00007 -0.00166 0.01491; energy -86667.416773
Cl1 0.00396 0.00241 0.00076
Cl2 0.00069 -0.00016 0.00034
Cl3 -0.00074 -0.00077 0.00015
Cl4 0.00044 0.00034 -0.00166
Cl5 -0.00245 0.00240 0.00419
Cl6 -0.00087 -0.00103 0.00344
Cl7 0.00020 0.00002 -0.00093
Cl8 0.00125 0.00146 0.00399
Cl9 0.00001 -0.00154 -0.00268
Cl10 0.00026 -0.00156 -0.00518
Cl11 -0.00075 0.00012 -0.00116
Cl12 0.00672 0.00176 0.01142
Cl13 -0.00093 0.00171 -0.00407
Cl14 -0.00087 0.00094 0.01470
Cl15 -0.00186 -0.00300 -0.00032
Cl16 0.00120 0.00010 -0.00318
Cl17 -0.00622 -0.00013 0.00989
Cl18 0.00015 0.00178 0.00521
Cl19 -0.00100 0.00251 0.00333
Cl20 -0.00257 0.00122 0.00272
Cl21 0.00401 -0.00068 -0.00012
Cl22 0.00096 -0.00054 -0.00303
Cl23 0.00025 0.00216 0.00263
Cl24 -0.00265 -0.00126 0.00015
Mn1 0.00109 0.00104 0.00639
Mn2 0.00103 0.00346 -0.00022
Co1 -0.00210 0.00106 0.00215
Sr1 0.00203 0.00192 0.00506
Sr2 -0.00236 0.00326 0.00533
Sr3 0.00008 -0.00577 0.00844
Sr4 -0.00118 0.00037 0.00572
Sr5 0.00303 -0.00296 0.00519
Sr6 0.00210 -0.00073 -0.00690
Eu1 -0.00102 0.00024 -0.00608
Eu2 0.00016 -0.00038 -0.01097
Eu3 -0.00206 -0.00975 -0.05472

Eu3 moved by 0.00007 0.00166 -0.01491; energy -86667.416760
Cl1 -0.00324 -0.00279 -0.00221
Cl2 0.00047 -0.00047 -0.00117
Cl3 -0.00062 0.00036 -0.00174
Cl4 0.00038 0.00037 0.00126
Cl5 0.00347 -0.00252 -0.00534
Cl6 -0.00022 -0.00192 -0.00007
Cl7 0.00048 0.00063 -0.00092
Cl8 -0.00198 -0.00083 -0.00485
Cl9 0.00012 -0.00080 0.00163
Cl10 -0.00034 0.00007 0.00281
Cl11 -0.00033 0.00103 0.00315
Cl12 -0.00597 -0.00340 -0.00952
Cl13 0.00039 -0.00170 0.00277
Cl14 0.00002 -0.00114 -0.01746
Cl15 -0.00196 -0.00159 0.00481
Cl16 -0.00099 0.00034 0.00350
Cl17 0.00400 0.00156 -0.00438
Cl18 -0.00004 0.00056 -0.00011
Cl19 -0.00094 -0.00358 -0.00479
Cl20 0.00246 -0.00217 -0.00381
Cl21 0.00291 -0.00089 0.00039
Cl22 0.00026 0.00015 0.00034
Cl23 0.00165 -0.00202 -0.00150
Cl24 -0.00198 -0.00091 0.00147
Mn1 0.00353 -0.00204 -0.00916
Mn2 0.00099 -0.00110 -0.00421
Co1 -0.00062 0.00470 -0.00448
Sr1 -0.00660 -0.00405 -0.00282
Sr2 0.00553 -0.00315 -0.00234
Sr3 0.00054 0.00799 -0.00793
Sr4 -0.00079 0.00143 -0.00235
Sr5 -0.00283 0.00353 -0.00907
Sr6 0.00141 0.00108 0.00651
Eu1 -0.00135 0.00012 0.00594
Eu2 -0.00073 0.00264 0.00929
Eu3 0.00293 0.01051 0.05637
```

The force constants are Φ(iα, jβ) = −ΔF(jβ)/Δu(iα), with the forces at rest taken off. In the first cell the force on Cl1 changes by -0.02719 eV/Å along its shift, so its spring that way is 0.02719/0.015 = 1.813 eV/Å² from this one sense. The two senses are averaged, and symmetry supplies the other atoms.

An exact Φ is symmetric, and each row sums to zero over the atoms, since moving the whole crystal costs nothing. The raw one is asymmetric by 0.00015 eV/Å² in root mean square and 0.0049 at most, and its sums miss zero by up to 0.001. Both faults were taken out. That repair, weighted by the masses and applied to a mode's eigenvector, measures the mode's noise, which is taken as no less than the root-mean-square asymmetry divided by the mode's mean mass, weighted by the squared displacements. For the lowest mode its size is 9.78e-06 eV/Å²/amu, which is worth 521.47 × √9.78e-06 = 1.6 cm⁻¹. A mode whose frequency is under its own noise can't be told from zero.

Each site's own block of Φ gives the springs that hold it when all other atoms stand still, and the frequencies at which it would rattle alone:

| Site | Atoms | Principal springs (eV/Å²) | Lone frequencies (cm⁻¹) |
| --- | --- | --- | --- |
| Cl1 | 1 | 1.75 2.20 4.47 | 116 130 185 |
| Cl2 | 1 | 2.04 2.46 3.67 | 125 137 168 |
| Cl3 | 1 | 1.89 2.31 3.73 | 120 133 169 |
| Cl4 | 1 | 1.99 3.30 5.42 | 124 159 204 |
| Cl5 | 1 | 4.19 4.71 5.99 | 179 190 214 |
| Cl6 | 1 | 2.39 3.27 3.74 | 135 158 169 |
| Cl7 | 1 | 3.79 4.65 4.96 | 171 189 195 |
| Cl8 | 1 | 3.35 3.65 5.64 | 160 167 208 |
| Cl9 | 1 | 2.85 3.58 5.04 | 148 166 197 |
| Cl10 | 1 | 2.00 2.59 5.68 | 124 141 209 |
| Cl11 | 1 | 1.93 2.77 5.22 | 122 146 200 |
| Cl12 | 1 | 3.06 3.53 4.71 | 153 165 190 |
| Cl13 | 1 | 1.16 1.74 7.38 | 94 115 238 |
| Cl14 | 1 | 3.85 4.40 5.11 | 172 184 198 |
| Cl15 | 1 | 2.70 5.40 6.13 | 144 204 217 |
| Cl16 | 1 | 2.61 3.08 5.16 | 142 154 199 |
| Cl17 | 1 | 1.15 2.56 7.00 | 94 140 232 |
| Cl18 | 1 | 3.33 4.25 4.89 | 160 180 194 |
| Cl19 | 1 | 3.62 4.12 5.31 | 167 178 202 |
| Cl20 | 1 | 1.47 1.54 3.91 | 106 109 173 |
| Cl21 | 1 | 2.19 3.22 11.87 | 130 157 302 |
| Cl22 | 1 | 2.64 5.52 6.12 | 142 206 217 |
| Cl23 | 1 | 2.56 3.32 3.93 | 140 160 174 |
| Cl24 | 1 | 2.85 3.49 8.30 | 148 164 252 |
| Mn1 | 1 | 4.34 6.42 7.76 | 147 178 196 |
| Mn2 | 1 | 3.66 4.98 9.31 | 135 157 215 |
| Co1 | 1 | 3.84 5.66 9.86 | 133 162 213 |
| Sr1 | 1 | 2.40 3.91 6.29 | 86 110 140 |
| Sr2 | 1 | 3.60 3.77 6.06 | 106 108 137 |
| Sr3 | 1 | 3.41 3.68 5.26 | 103 107 128 |
| Sr4 | 1 | 3.18 3.75 4.95 | 99 108 124 |
| Sr5 | 1 | 3.63 4.44 7.17 | 106 117 149 |
| Sr6 | 1 | 4.11 4.35 5.22 | 113 116 127 |
| Eu1 | 1 | 3.52 3.71 6.60 | 79 82 109 |
| Eu2 | 1 | 3.15 4.21 4.92 | 75 87 94 |
| Eu3 | 1 | 2.66 4.34 4.88 | 69 88 93 |

### The modes

Dividing Φ by the square roots of the two masses gives the dynamical matrix, whose eigenvalues are the squared frequencies. Three are the crystal's rigid translations, which leaves 105 optical modes. The matrix was first split by the point group's representations, so that each mode has a label however close two frequencies lie. By symmetry the optical modes are 105A, allowed in both Raman and infrared spectra.

For the highest mode the eigenvalue is 0.4223 eV/Å²/amu, and 521.47 × √0.4223 = 338.9 cm⁻¹. These are transverse frequencies, without the field of a long polar wave. The number of atoms that take part is the inverse of the sum of the squares of their shares of the kinetic energy.

| Mode | cm⁻¹ | THz | Symmetry | Allowed in | Atoms taking part | Kinetic energy and motion |
| --- | --- | --- | --- | --- | --- | --- |
| 1 | 24.2 | 0.73 | A | Raman and infrared | 9.2 | Eu 43%, Cl 38% |
| 2 | 33.6 | 1.01 | A | Raman and infrared | 9.2 | Cl 36%, Mn 23%, Eu 23% |
| 3 | 45.5 | 1.37 | A | Raman and infrared | 10.4 | Eu 35%, Cl 30%, Sr 19% |
| 4 | 47.5 | 1.42 | A | Raman and infrared | 7.1 | Eu 63%, Cl 20%, Sr 16% |
| 5 | 50.4 | 1.51 | A | Raman and infrared | 13.1 | Sr 44%, Cl 33%, Eu 21% |
| 6 | 52.7 | 1.58 | A | Raman and infrared | 11.9 | Sr 45%, Eu 30%, Cl 24% |
| 7 | 54.1 | 1.62 | A | Raman and infrared | 11.4 | Sr 40%, Eu 29%, Cl 29% |
| 8 | 54.5 | 1.63 | A | Raman and infrared | 12.1 | Sr 47%, Cl 29%, Eu 21% |
| 9 | 56.5 | 1.69 | A | Raman and infrared | 9.4 | Eu 40%, Sr 31%, Cl 26% |
| 10 | 58.5 | 1.75 | A | Raman and infrared | 13.4 | Eu 37%, Cl 29%, Sr 28% |
| 11 | 62.9 | 1.89 | A | Raman and infrared | 14.9 | Cl 45%, Eu 31%, Sr 21% |
| 12 | 63.7 | 1.91 | A | Raman and infrared | 13.5 | Sr 44%, Eu 24%, Cl 22% |
| 13 | 67.9 | 2.04 | A | Raman and infrared | 11.9 | Cl 38%, Sr 29%, Eu 26% |
| 14 | 68.4 | 2.05 | A | Raman and infrared | 15.0 | Sr 30%, Cl 29%, Eu 28% |
| 15 | 70.3 | 2.11 | A | Raman and infrared | 18.5 | Sr 40%, Cl 39% |
| 16 | 71.7 | 2.15 | A | Raman and infrared | 14.4 | Eu 32%, Cl 31%, Sr 30% |
| 17 | 73.3 | 2.20 | A | Raman and infrared | 7.7 | Sr 57%, Cl 29% |
| 18 | 77.0 | 2.31 | A | Raman and infrared | 14.1 | Cl 47%, Sr 30%, Eu 16% |
| 19 | 79.0 | 2.37 | A | Raman and infrared | 17.5 | Sr 43%, Cl 29% |
| 20 | 80.1 | 2.40 | A | Raman and infrared | 14.9 | Cl 50%, Sr 20% |
| 21 | 81.1 | 2.43 | A | Raman and infrared | 12.1 | Cl 45%, Sr 44% |
| 22 | 84.4 | 2.53 | A | Raman and infrared | 13.7 | Cl 42%, Sr 30%, Eu 20% |
| 23 | 87.0 | 2.61 | A | Raman and infrared | 16.7 | Cl 52%, Sr 26% |
| 24 | 87.9 | 2.63 | A | Raman and infrared | 11.7 | Cl 54%, Sr 25% |
| 25 | 90.0 | 2.70 | A | Raman and infrared | 13.6 | Cl 55%, Sr 18% |
| 26 | 94.6 | 2.83 | A | Raman and infrared | 21.7 | Cl 60%, Sr 34% |
| 27 | 96.5 | 2.89 | A | Raman and infrared | 17.7 | Cl 63%, Sr 17% |
| 28 | 97.6 | 2.93 | A | Raman and infrared | 23.5 | Cl 55%, Sr 21% |
| 29 | 101.7 | 3.05 | A | Raman and infrared | 11.3 | Cl 72% |
| 30 | 103.2 | 3.09 | A | Raman and infrared | 11.0 | Cl 65% |
| 31 | 104.2 | 3.12 | A | Raman and infrared | 16.0 | Cl 54%, Sr 27% |
| 32 | 105.7 | 3.17 | A | Raman and infrared | 16.1 | Cl 75%, Sr 17% |
| 33 | 107.4 | 3.22 | A | Raman and infrared | 22.7 | Cl 63%, Sr 24% |
| 34 | 108.2 | 3.24 | A | Raman and infrared | 17.2 | Cl 57%, Sr 20% |
| 35 | 108.8 | 3.26 | A | Raman and infrared | 14.6 | Cl 69% |
| 36 | 111.1 | 3.33 | A | Raman and infrared | 19.1 | Cl 65%, Sr 19% |
| 37 | 112.9 | 3.39 | A | Raman and infrared | 18.2 | Cl 56%, Sr 28% |
| 38 | 113.4 | 3.40 | A | Raman and infrared | 11.5 | Cl 82% |
| 39 | 117.5 | 3.52 | A | Raman and infrared | 13.6 | Cl 53%, Sr 17% |
| 40 | 118.7 | 3.56 | A | Raman and infrared | 16.8 | Cl 72% |
| 41 | 119.9 | 3.59 | A | Raman and infrared | 21.8 | Cl 61%, Sr 15% |
| 42 | 120.1 | 3.60 | A | Raman and infrared | 16.4 | Cl 80% |
| 43 | 121.2 | 3.63 | A | Raman and infrared | 19.6 | Cl 66%, Sr 21% |
| 44 | 123.3 | 3.70 | A | Raman and infrared | 10.5 | Cl 67%, Sr 22% |
| 45 | 123.9 | 3.72 | A | Raman and infrared | 14.7 | Cl 65%, Mn 18% |
| 46 | 126.5 | 3.79 | A | Raman and infrared | 22.1 | Cl 70%, Sr 18% |
| 47 | 127.9 | 3.83 | A | Raman and infrared | 22.4 | Cl 68%, Sr 20% |
| 48 | 129.9 | 3.89 | A | Raman and infrared | 13.8 | Cl 76%, Sr 16% |
| 49 | 134.8 | 4.04 | A | Raman and infrared | 18.4 | Cl 63%, Sr 31% |
| 50 | 136.5 | 4.09 | A | Raman and infrared | 19.1 | Cl 72%, Sr 19% |
| 51 | 137.9 | 4.13 | A | Raman and infrared | 15.9 | Cl 61%, Sr 29% |
| 52 | 140.7 | 4.22 | A | Raman and infrared | 13.0 | Cl 70%, Sr 18% |
| 53 | 142.9 | 4.28 | A | Raman and infrared | 17.9 | Cl 62%, Sr 29% |
| 54 | 145.2 | 4.35 | A | Raman and infrared | 18.3 | Cl 73%, Sr 18% |
| 55 | 146.8 | 4.40 | A | Raman and infrared | 15.5 | Cl 83% |
| 56 | 148.0 | 4.44 | A | Raman and infrared | 15.7 | Cl 66%, Sr 19% |
| 57 | 149.3 | 4.48 | A | Raman and infrared | 14.5 | Cl 77% |
| 58 | 150.8 | 4.52 | A | Raman and infrared | 15.0 | Cl 79%, Sr 15% |
| 59 | 152.6 | 4.57 | A | Raman and infrared | 11.0 | Cl 79% |
| 60 | 155.0 | 4.65 | A | Raman and infrared | 24.0 | Cl 77% |
| 61 | 157.7 | 4.73 | A | Raman and infrared | 17.8 | Cl 73%, Sr 22% |
| 62 | 158.4 | 4.75 | A | Raman and infrared | 20.7 | Cl 74%, Sr 17% |
| 63 | 162.2 | 4.86 | A | Raman and infrared | 13.8 | Cl 86% |
| 64 | 163.0 | 4.89 | A | Raman and infrared | 16.5 | Cl 82% |
| 65 | 164.5 | 4.93 | A | Raman and infrared | 19.3 | Cl 85% |
| 66 | 166.0 | 4.98 | A | Raman and infrared | 18.6 | Cl 92% |
| 67 | 169.4 | 5.08 | A | Raman and infrared | 17.9 | Cl 88% |
| 68 | 171.6 | 5.15 | A | Raman and infrared | 18.0 | Cl 87% |
| 69 | 173.4 | 5.20 | A | Raman and infrared | 20.1 | Cl 84% |
| 70 | 176.3 | 5.29 | A | Raman and infrared | 12.1 | Cl 89% |
| 71 | 176.5 | 5.29 | A | Raman and infrared | 15.2 | Cl 85% |
| 72 | 177.6 | 5.32 | A | Raman and infrared | 8.5 | Cl 89% |
| 73 | 180.9 | 5.42 | A | Raman and infrared | 15.0 | Cl 86% |
| 74 | 181.5 | 5.44 | A | Raman and infrared | 17.4 | Cl 82% |
| 75 | 184.9 | 5.54 | A | Raman and infrared | 17.0 | Cl 89% |
| 76 | 185.6 | 5.56 | A | Raman and infrared | 13.4 | Cl 86% |
| 77 | 189.9 | 5.69 | A | Raman and infrared | 12.1 | Cl 92% |
| 78 | 192.3 | 5.77 | A | Raman and infrared | 11.4 | Cl 88% |
| 79 | 194.9 | 5.84 | A | Raman and infrared | 15.1 | Cl 93% |
| 80 | 197.5 | 5.92 | A | Raman and infrared | 10.7 | Cl 94% |
| 81 | 199.2 | 5.97 | A | Raman and infrared | 10.7 | Cl 85% |
| 82 | 200.9 | 6.02 | A | Raman and infrared | 10.2 | Cl 93% |
| 83 | 203.5 | 6.10 | A | Raman and infrared | 12.1 | Cl 88% |
| 84 | 205.0 | 6.15 | A | Raman and infrared | 10.5 | Cl 92% |
| 85 | 207.5 | 6.22 | A | Raman and infrared | 13.0 | Cl 90% |
| 86 | 211.9 | 6.35 | A | Raman and infrared | 9.9 | Cl 86% |
| 87 | 214.6 | 6.43 | A | Raman and infrared | 9.2 | Cl 88% |
| 88 | 216.6 | 6.49 | A | Raman and infrared | 4.8 | Cl 91% |
| 89 | 218.0 | 6.53 | A | Raman and infrared | 9.8 | Cl 85% |
| 90 | 220.9 | 6.62 | A | Raman and infrared | 9.8 | Cl 90% |
| 91 | 221.4 | 6.64 | A | Raman and infrared | 7.6 | Cl 93% |
| 92 | 224.8 | 6.74 | A | Raman and infrared | 9.4 | Cl 85% |
| 93 | 226.2 | 6.78 | A | Raman and infrared | 6.4 | Cl 89% |
| 94 | 231.5 | 6.94 | A | Raman and infrared | 12.6 | Cl 84% |
| 95 | 233.0 | 6.99 | A | Raman and infrared | 14.0 | Cl 86% |
| 96 | 237.5 | 7.12 | A | Raman and infrared | 6.4 | Cl 78% |
| 97 | 238.5 | 7.15 | A | Raman and infrared | 6.8 | Cl 79% |
| 98 | 243.6 | 7.30 | A | Raman and infrared | 8.3 | Cl 82% |
| 99 | 245.8 | 7.37 | A | Raman and infrared | 13.1 | Cl 71% |
| 100 | 259.9 | 7.79 | A | Raman and infrared | 9.6 | Cl 69%, Mn 20%; stretches Mn–Cl |
| 101 | 269.8 | 8.09 | A | Raman and infrared | 4.8 | Cl 70%, Mn 26%; stretches Mn–Cl |
| 102 | 271.0 | 8.12 | A | Raman and infrared | 5.1 | Cl 62%, Mn 35%; stretches Mn–Cl |
| 103 | 277.7 | 8.33 | A | Raman and infrared | 6.6 | Cl 66%, Mn 23%; stretches Mn–Cl |
| 104 | 285.6 | 8.56 | A | Raman and infrared | 2.3 | Cl 94%; stretches Co–Cl and Mn–Cl |
| 105 | 338.9 | 10.16 | A | Raman and infrared | 1.7 | Cl 79%; stretches Mn–Cl and Co–Cl |

The eigenvectors of the lowest and highest modes follow, weighted by mass and of unit length, with one partner of any degenerate set:

| Atom | 24 cm⁻¹ (A) | 34 cm⁻¹ (A) | 46 cm⁻¹ (A) | 286 cm⁻¹ (A) | 339 cm⁻¹ (A) |
| --- | --- | --- | --- | --- | --- |
| Cl1 | -0.185 0.021 0.011 | 0.045 0.064 0.027 | 0.097 0.111 0.051 | -0.015 0.002 0.007 | 0.002 0.001 0.001 |
| Cl2 | 0.052 0.130 -0.036 | -0.006 -0.022 0.015 | 0.080 0.033 -0.047 | 0.000 -0.005 0.007 | 0.000 0.001 0.002 |
| Cl3 | 0.008 -0.101 0.018 | -0.038 0.054 -0.065 | -0.009 0.066 -0.050 | 0.000 0.005 0.002 | 0.000 0.000 0.000 |
| Cl4 | -0.033 0.012 -0.059 | -0.055 -0.024 -0.087 | 0.096 -0.047 -0.112 | -0.004 0.002 0.008 | 0.012 0.001 0.001 |
| Cl5 | -0.078 -0.005 -0.003 | -0.053 0.021 -0.023 | 0.008 0.021 -0.018 | 0.008 0.003 0.003 | 0.005 0.000 -0.001 |
| Cl6 | -0.002 0.067 0.022 | 0.103 0.043 -0.197 | -0.003 0.031 0.039 | -0.004 0.089 -0.050 | -0.061 0.046 -0.030 |
| Cl7 | -0.028 0.118 0.126 | -0.010 -0.056 -0.029 | -0.025 -0.033 -0.041 | 0.001 -0.006 0.000 | 0.000 0.000 -0.001 |
| Cl8 | 0.051 0.023 0.006 | 0.023 0.047 -0.029 | -0.031 0.091 -0.002 | 0.002 0.005 0.006 | 0.002 -0.001 0.001 |
| Cl9 | -0.015 -0.019 -0.002 | 0.030 -0.063 -0.014 | 0.040 -0.090 -0.032 | -0.014 0.000 0.004 | -0.005 0.003 0.001 |
| Cl10 | 0.031 -0.009 -0.037 | 0.074 0.040 -0.006 | -0.007 -0.132 0.023 | 0.006 -0.096 -0.155 | -0.039 -0.029 -0.053 |
| Cl11 | -0.004 -0.030 0.039 | 0.038 -0.141 0.012 | -0.079 -0.022 -0.007 | 0.010 0.078 0.110 | -0.040 0.028 0.049 |
| Cl12 | -0.078 -0.017 0.008 | 0.045 -0.008 0.007 | -0.050 -0.001 -0.016 | -0.009 0.003 -0.007 | 0.010 -0.001 -0.001 |
| Cl13 | -0.173 -0.034 -0.028 | -0.197 -0.077 -0.059 | 0.097 -0.139 -0.018 | 0.011 -0.003 0.001 | -0.005 -0.005 0.003 |
| Cl14 | -0.025 -0.071 -0.138 | -0.003 0.057 -0.018 | 0.004 0.027 0.001 | 0.000 0.011 0.015 | -0.001 -0.002 0.001 |
| Cl15 | -0.033 -0.138 0.054 | -0.060 -0.303 0.011 | 0.032 0.005 -0.050 | 0.076 -0.172 0.102 | -0.042 0.052 -0.021 |
| Cl16 | 0.036 -0.013 -0.005 | 0.075 -0.037 -0.024 | -0.022 -0.051 -0.014 | -0.013 0.002 -0.005 | 0.008 -0.003 0.001 |
| Cl17 | 0.066 0.009 -0.029 | -0.081 0.045 -0.051 | 0.015 0.050 -0.086 | -0.010 -0.015 -0.030 | -0.004 -0.001 -0.003 |
| Cl18 | 0.057 -0.083 -0.063 | -0.031 0.105 -0.007 | -0.011 0.004 0.036 | 0.079 0.091 0.149 | -0.027 0.037 0.048 |
| Cl19 | 0.071 0.085 0.075 | -0.001 -0.041 0.063 | 0.010 0.075 -0.051 | 0.090 -0.101 -0.187 | -0.034 -0.034 -0.042 |
| Cl20 | 0.328 0.034 -0.013 | -0.070 0.022 0.011 | -0.071 0.066 -0.049 | 0.009 0.000 0.005 | -0.001 0.000 0.001 |
| Cl21 | -0.005 -0.028 0.030 | -0.029 -0.013 0.087 | -0.004 -0.084 0.140 | 0.142 0.016 -0.009 | 0.861 0.044 -0.021 |
| Cl22 | -0.016 0.040 -0.060 | -0.025 0.106 -0.013 | 0.054 -0.231 -0.011 | 0.100 0.177 -0.114 | -0.049 0.009 -0.004 |
| Cl23 | -0.007 -0.114 -0.020 | 0.031 0.036 0.096 | -0.115 0.002 -0.087 | -0.005 -0.120 0.069 | -0.084 -0.066 0.044 |
| Cl24 | 0.062 -0.031 0.007 | 0.093 0.007 0.000 | -0.063 -0.036 -0.046 | -0.800 0.054 -0.010 | 0.067 -0.002 0.003 |
| Mn1 | -0.048 -0.045 -0.019 | -0.111 -0.065 -0.012 | 0.084 -0.193 -0.003 | -0.050 0.012 0.017 | 0.069 -0.004 0.001 |
| Mn2 | 0.082 -0.167 0.174 | 0.141 -0.382 0.218 | -0.128 0.049 -0.035 | 0.148 0.057 0.016 | -0.271 -0.173 0.073 |
| Co1 | 0.066 0.056 -0.100 | 0.074 0.128 -0.057 | -0.061 -0.264 0.143 | 0.155 -0.071 0.044 | -0.277 0.105 -0.052 |
| Sr1 | -0.207 -0.004 0.070 | 0.067 -0.051 -0.001 | -0.008 -0.165 0.159 | -0.013 -0.003 -0.006 | -0.005 0.000 0.000 |
| Sr2 | 0.019 -0.008 -0.002 | -0.041 -0.057 -0.025 | -0.044 -0.113 -0.023 | 0.018 -0.002 -0.004 | 0.010 0.000 0.000 |
| Sr3 | -0.041 0.015 0.071 | 0.047 -0.007 0.033 | 0.192 0.022 -0.056 | 0.002 0.004 -0.011 | -0.001 0.002 -0.008 |
| Sr4 | -0.094 0.032 -0.136 | -0.020 -0.016 0.004 | 0.108 -0.086 0.021 | 0.003 -0.001 0.001 | -0.001 -0.002 0.005 |
| Sr5 | -0.074 -0.046 0.002 | 0.364 -0.086 -0.049 | -0.224 -0.060 -0.057 | 0.020 -0.002 0.009 | 0.015 0.004 0.003 |
| Sr6 | 0.107 0.003 0.013 | -0.002 0.047 0.011 | -0.014 0.068 -0.030 | 0.013 0.000 -0.002 | 0.015 -0.001 -0.002 |
| Eu1 | 0.191 0.049 0.072 | -0.251 0.191 0.195 | 0.167 0.315 0.355 | -0.024 -0.002 -0.001 | -0.006 -0.001 -0.002 |
| Eu2 | -0.073 -0.251 0.263 | -0.062 0.197 -0.202 | -0.146 0.181 -0.113 | 0.000 -0.021 0.000 | -0.001 -0.008 0.000 |
| Eu3 | 0.002 0.374 -0.331 | -0.017 -0.002 0.080 | 0.016 0.147 -0.103 | 0.001 0.021 0.002 | -0.001 0.009 0.001 |

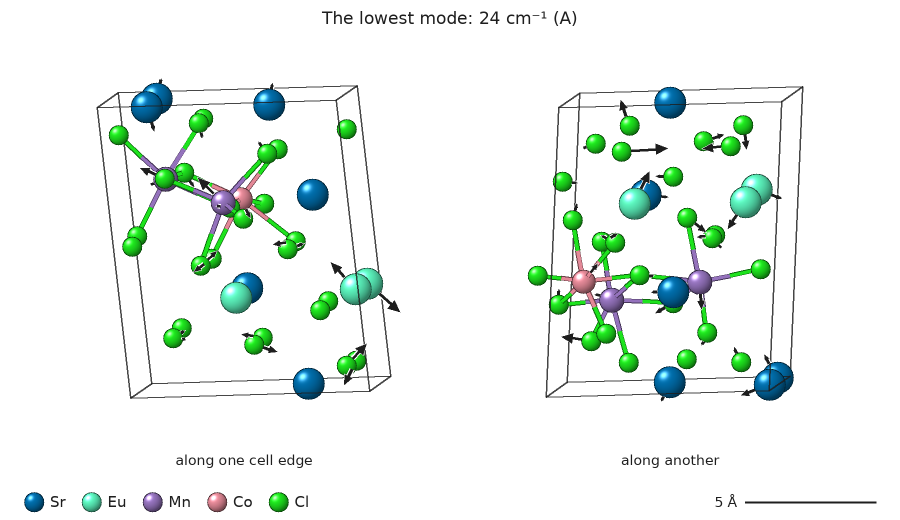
The lowest mode of polymorph S943 of Sr6Eu3Mn2CoCl24, at 24 cm⁻¹ (A). Its kinetic energy and motion: Eu 43%, Cl 38%. The arrows give the atoms' displacements, much enlarged and seen along two edges of the cell. Those under 15% of the largest are left out.

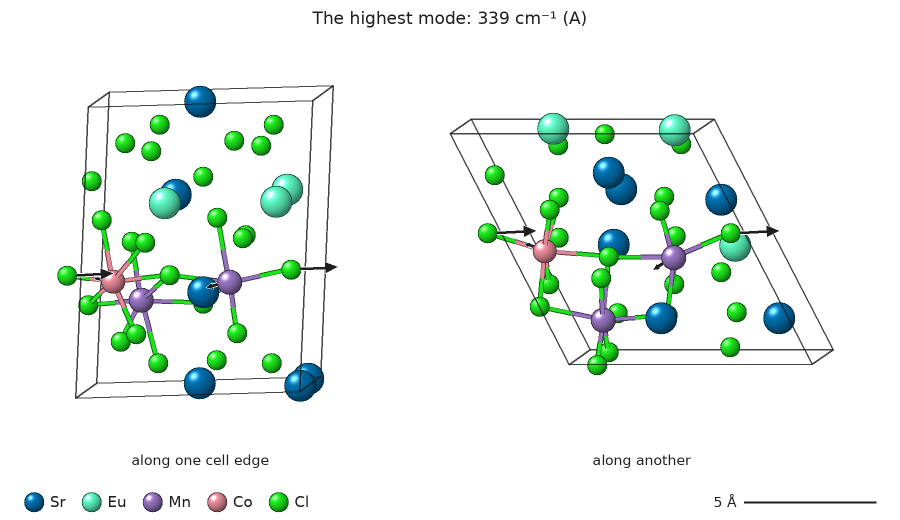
The highest mode of polymorph S943 of Sr6Eu3Mn2CoCl24, at 339 cm⁻¹ (A). Its kinetic energy and motion: Cl 79%; stretches Mn–Cl and Co–Cl. The arrows give the atoms' displacements, much enlarged and seen along two edges of the cell. Those under 15% of the largest are left out.

### Convergence and error bars

To test the settings, a mode was frozen in, by 0.03 Å for the atom that moves most, in both senses. The table has its normal coordinate Q in Å √amu, and the returned forces projected on it, in eV/(Å √amu). The frequency is 521.47 times the root of (F₋ − F₊)/2Q.

| Mode | k-mesh | Cutoff (eV) | Q | F₊ | F₋ | cm⁻¹ |
| --- | --- | --- | --- | --- | --- | --- |
| 50 cm⁻¹ (A) | 4×4×3 | 500 | 0.71802 | -0.006753 | 0.006667 | 50.41 |
| 50 cm⁻¹ (A) | 6×5×4 | 500 | 0.71802 | -0.006753 | 0.006667 | 50.41 |
| 50 cm⁻¹ (A) | 4×4×3 | 650 | 0.71802 | -0.006735 | 0.006685 | 50.41 |
| 339 cm⁻¹ (A) | 4×4×3 | 500 | 0.20710 | -0.087394 | 0.088013 | 339.35 |
| 339 cm⁻¹ (A) | 6×5×4 | 500 | 0.20710 | -0.087394 | 0.088013 | 339.35 |
| 339 cm⁻¹ (A) | 4×4×3 | 650 | 0.20710 | -0.087303 | 0.088042 | 339.29 |

So the mode at 50 cm⁻¹ (A) moves by 0.00 for the finer mesh, 0.00 for the higher cutoff, 0.04 for freezing the mode in place of single atoms and 0.02 for the noise in the force constants, which add in quadrature to ±0.1 cm⁻¹.

So the mode at 339 cm⁻¹ (A) moves by 0.00 for the finer mesh, 0.06 for the higher cutoff, 0.48 for freezing the mode in place of single atoms and 0.02 for the noise in the force constants, which add in quadrature to ±0.5 cm⁻¹.

The error bars are numerical, and rounded up. They leave out the functional's own error, which is usually the larger, and all effects of temperature.

### Against the learned potential

The search kept no frequencies for this cell, so they can't be compared.


```
Our DFT code, r²SCAN+rVV10+U with spin, the search for a lower electronic state: 36 atoms (P1 at rest), 2×2×2 k-points, 500 eV, 102 s on one NVIDIA H100 GPU
Our DFT code, r²SCAN+rVV10+U with spin, a relaxation of the cell and the atoms: 36 atoms (P1 at rest), 4×4×3 k-points, 500 eV, 32 s on one NVIDIA H100 GPU
Our DFT code, r²SCAN+rVV10+U with spin, the forces and stress at rest: 36 atoms (P1 at rest), 4×4×3 k-points, 500 eV, 9 s on one NVIDIA H100 GPU
Our DFT code, r²SCAN+rVV10+U with spin, the forces of a displaced cell: 36 atoms (P1 at rest), 4×4×3 k-points, 500 eV, 10 s (median of 216 runs) on one NVIDIA H100 GPU
Our DFT code, r²SCAN+rVV10+U with spin, the forces of a frozen mode: 36 atoms (P1 at rest), 4×4×3 k-points, 500 eV, 11 s (median of 4 runs) on one NVIDIA H100 GPU
Our DFT code, r²SCAN+rVV10+U with spin, the forces of a frozen mode: 36 atoms (P1 at rest), 6×5×4 k-points, 500 eV, 21 s (median of 4 runs) on one NVIDIA H100 GPU
Our DFT code, r²SCAN+rVV10+U with spin, the forces of a frozen mode: 36 atoms (P1 at rest), 4×4×3 k-points, 650 eV, 14 s (median of 4 runs) on one NVIDIA H100 GPU
```

### Limits

Only Γ was calculated, so these modes say nothing of distortions that enlarge the cell. They are harmonic, at 0 K.

## Permittivity and Born charges: polymorph S943 of Sr6Eu3Mn2CoCl24

### The electrons' response

A steady field polarises the electrons while the nuclei stay where they are. Density-functional perturbation theory gives that response, local fields included, here in HSE06 in our DFT code, starting from a mesh of 2×2×2 k-points. The cell is the one that was relaxed for the vibrations, in r²SCAN+rVV10 with a Hubbard U of 4.06 eV on Co, 2.63 eV on Eu and 2.85 eV on Mn, and the axes are its Cartesian ones. The gap in this run is 1.79 eV.

It printed the following, with the sites numbered from 0 in the order Cl1, Cl2, Cl3, Cl4, Cl5, Cl6, Cl7, Cl8, Cl9, Cl10, Cl11, Cl12, Cl13, Cl14, Cl15, Cl16, Cl17, Cl18, Cl19, Cl20, Cl21, Cl22, Cl23, Cl24, Mn1, Mn2, Co1, Sr1, Sr2, Sr3, Sr4, Sr5, Sr6, Eu1, Eu2, Eu3.

```
  ε∞ (high-frequency dielectric tensor):
        3.135022    -0.001078     0.000890
       -0.001080     3.108915     0.007968
        0.000892     0.007967     3.124440
  Born effective charges Z* (e; rows j = field, columns β = displacement):
    site 0:
        -1.33591   -0.01845   -0.01484
        -0.01199   -1.25701   -0.03582
        -0.01842   -0.04344   -1.29991
    site 1:
        -1.39976    0.07308   -0.03776
         0.06564   -1.17249    0.02859
        -0.06005    0.01445   -1.31694
    site 2:
        -1.40533   -0.06395    0.02508
        -0.06159   -1.15846    0.00175
         0.04918   -0.01585   -1.33119
    site 3:
        -1.29047    0.00523   -0.02525
        -0.00129   -1.52638    0.03886
        -0.01679    0.02983   -0.95886
    site 4:
        -1.20839    0.02603    0.01241
         0.01709   -1.34337   -0.05676
         0.01267   -0.10501   -1.23598
    site 5:
        -1.16450    0.08039    0.17827
         0.02012   -1.49220    0.19599
         0.18974    0.18970   -1.24201
    site 6:
        -1.17085    0.02053    0.03916
         0.00293   -1.33014   -0.06486
         0.03576   -0.09183   -1.29050
    site 7:
        -1.20712   -0.02775   -0.00150
        -0.02672   -1.48995   -0.03899
        -0.00239   -0.07171   -1.11422
    site 8:
        -1.14137   -0.01190   -0.01508
        -0.00937   -1.32833   -0.19776
        -0.02285   -0.26961   -1.28169
    site 9:
        -1.11124   -0.18285    0.04165
        -0.19243   -0.93683   -0.31953
         0.00663   -0.28421   -1.56687
    site 10:
        -1.19426    0.18035   -0.05092
         0.18488   -1.01745   -0.30314
        -0.02662   -0.28108   -1.53380
    site 11:
        -1.33083    0.01989    0.01062
         0.02128   -1.12902    0.18926
         0.01368    0.21110   -1.21816
    site 12:
        -0.93310    0.00237    0.04319
         0.02281   -1.58648    0.51472
         0.02670    0.46687   -1.23648
    site 13:
        -1.20604   -0.02421   -0.02331
        -0.00828   -1.35679   -0.09090
        -0.02422   -0.11717   -1.24055
    site 14:
        -1.14704   -0.09949   -0.03039
        -0.09678   -1.13601    0.27240
         0.01961    0.30620   -1.08476
    site 15:
        -1.08563   -0.01809   -0.00935
        -0.02522   -1.42511   -0.26204
        -0.01058   -0.26387   -1.36171
    site 16:
        -1.18566   -0.00511    0.00795
         0.00711   -0.84135   -0.48490
         0.01393   -0.34370   -1.61151
    site 17:
        -1.10170   -0.00341   -0.08967
         0.02506   -1.29050   -0.25399
        -0.05474   -0.25138   -1.27036
    site 18:
        -1.12145   -0.03733    0.08022
        -0.04952   -1.27843   -0.21621
         0.02992   -0.19199   -1.30377
    site 19:
        -1.37634    0.04303    0.00130
         0.04029   -1.28088    0.01556
         0.00839    0.01277   -1.28374
    site 20:
        -1.86792   -0.08070    0.04520
        -0.02281   -0.50763    0.02509
         0.03363    0.03192   -0.94830
    site 21:
        -1.07969    0.13672    0.04548
         0.12825   -1.15480    0.34956
        -0.01083    0.39247   -1.05884
    site 22:
        -1.09700   -0.12872   -0.10687
        -0.07720   -1.49379    0.26470
        -0.12839    0.27355   -1.25440
    site 23:
        -1.74439    0.04445   -0.02505
         0.01846   -1.14396    0.19397
        -0.01261    0.24924   -0.87173
    site 24:
         2.13848   -0.03747   -0.00427
        -0.05157    2.14138   -0.02496
         0.00914   -0.03426    2.57742
    site 25:
         2.50908    0.28203   -0.18612
         0.06228    2.22443    0.08036
        -0.13100    0.01564    2.40555
    site 26:
         2.27551   -0.16515    0.09789
         0.00430    2.10464    0.01180
         0.05969   -0.04230    2.27613
    site 27:
         2.56444    0.01424    0.02551
         0.00433    2.78910    0.08315
         0.02324    0.03144    2.54574
    site 28:
         2.41566   -0.01351   -0.00888
        -0.00833    2.60258    0.16404
         0.01118    0.11934    2.74429
    site 29:
         2.58319   -0.04058    0.06760
        -0.04911    2.48446   -0.13272
         0.03661   -0.04502    2.53752
    site 30:
         2.63156    0.03889   -0.09431
         0.05206    2.51662   -0.12102
        -0.06114   -0.02225    2.51454
    site 31:
         2.09112   -0.00029   -0.00443
         0.02267    2.53781    0.06936
        -0.01297   -0.07830    2.71580
    site 32:
         2.52377   -0.01963   -0.02222
         0.00935    2.44903   -0.01027
        -0.02947   -0.00444    2.37460
    site 33:
         2.63101    0.00237    0.02196
        -0.00903    2.54592   -0.10347
         0.01924   -0.03781    2.37099
    site 34:
         2.76423    0.05619   -0.05475
         0.13203    2.62844    0.10673
         0.02616    0.13124    2.42072
    site 35:
         2.77793   -0.04720    0.06149
        -0.13971    2.65291    0.11140
        -0.00202    0.11947    2.43301
  Z* charge neutrality: 3.681e-4 e pre-enforcement
```

The principal values of the electronic permittivity ε∞ are 3.105, 3.128 and 3.135, with a mean of 3.123. Their square roots, 1.762, 1.769 and 1.771, are the refractive indices well below the gap and above the vibrations.

The log of the vibrations tells of the spins and the U.

With spin, this code has no perturbation theory for an electric field in r²SCAN, so that is in the hybrid HSE06, without a U, on the same structure and in the same spin order.

### Born charges

A Born charge Z*(αβ) is the dipole along α that appears for each Å that the atom moves along β, which is also the force along β in a field along α. The charges have to sum to zero over the cell. Our DFT code's raw ones missed that by 0.00037 e, which it took off itself. The printed tensors come to the following in e, for one atom of each site:

| Site | Atoms | Mean | Principal values of the symmetric part |
| --- | --- | --- | --- |
| Cl1 | 1 | -1.298 | -1.35 -1.31 -1.23 |
| Cl2 | 1 | -1.296 | -1.44 -1.29 -1.15 |
| Cl3 | 1 | -1.298 | -1.43 -1.32 -1.14 |
| Cl4 | 1 | -1.259 | -1.53 -1.29 -0.96 |
| Cl5 | 1 | -1.263 | -1.39 -1.21 -1.19 |
| Cl6 | 1 | -1.300 | -1.60 -1.33 -0.96 |
| Cl7 | 1 | -1.264 | -1.40 -1.24 -1.16 |
| Cl8 | 1 | -1.270 | -1.50 -1.20 -1.11 |
| Cl9 | 1 | -1.250 | -1.54 -1.14 -1.07 |
| Cl10 | 1 | -1.205 | -1.69 -1.20 -0.73 |
| Cl11 | 1 | -1.249 | -1.67 -1.28 -0.80 |
| Cl12 | 1 | -1.226 | -1.38 -1.33 -0.97 |
| Cl13 | 1 | -1.252 | -1.93 -0.95 -0.87 |
| Cl14 | 1 | -1.268 | -1.42 -1.21 -1.17 |
| Cl15 | 1 | -1.123 | -1.42 -1.14 -0.81 |
| Cl16 | 1 | -1.291 | -1.66 -1.13 -1.08 |
| Cl17 | 1 | -1.213 | -1.79 -1.19 -0.66 |
| Cl18 | 1 | -1.221 | -1.54 -1.13 -0.99 |
| Cl19 | 1 | -1.235 | -1.50 -1.18 -1.03 |
| Cl20 | 1 | -1.314 | -1.39 -1.29 -1.26 |
| Cl21 | 1 | -1.108 | -1.87 -0.95 -0.50 |
| Cl22 | 1 | -1.098 | -1.50 -1.09 -0.71 |
| Cl23 | 1 | -1.282 | -1.67 -1.24 -0.93 |
| Cl24 | 1 | -1.253 | -1.75 -1.27 -0.75 |
| Mn1 | 1 | 2.286 | 2.09 2.18 2.58 |
| Mn2 | 1 | 2.380 | 2.10 2.38 2.66 |
| Co1 | 1 | 2.219 | 2.07 2.21 2.37 |
| Sr1 | 1 | 2.633 | 2.52 2.57 2.80 |
| Sr2 | 1 | 2.588 | 2.41 2.52 2.83 |
| Sr3 | 1 | 2.535 | 2.42 2.52 2.66 |
| Sr4 | 1 | 2.554 | 2.44 2.52 2.70 |
| Sr5 | 1 | 2.448 | 2.09 2.54 2.72 |
| Sr6 | 1 | 2.449 | 2.37 2.45 2.53 |
| Eu1 | 1 | 2.516 | 2.34 2.57 2.63 |
| Eu2 | 1 | 2.604 | 2.36 2.64 2.82 |
| Eu3 | 1 | 2.621 | 2.37 2.66 2.83 |

The mean Born charges are -1.24 on Cl (nominally -1), +2.33 on Mn (nominally +2), +2.22 on Co (nominally +2), +2.53 on Sr (nominally +2) and +2.58 on Eu (nominally +2). A Born charge differs from the ion's own charge because electrons shift along the bonds as their lengths change. The nominal charges are only those assumed for the formula, and needn't be the ions' own.

### The lattice's part

In a slow field the ions move too, along the modes that were calculated for the vibrations at Γ. A mode with the mass-weighted eigenvector e has the dipole p(α) = Σ Z*(αβ) e(β)/√m, summed over the atoms, and adds 4π(e²/4πε₀) p(α) p(β)/(V ω²) to the permittivity, where e²/4πε₀ = 14.400 eV Å.

For the mode that adds most, at 50 cm⁻¹ (A), |p|² is 0.04145 e²/amu, ω² is 0.00933 eV/Å²/amu and V is 905.73 Å³. So it adds 4π × 14.400 × 0.04145/(905.73 × 0.00933) = 0.888 to the trace, or 0.296 to the mean. All the real modes that carry a dipole follow.

| cm⁻¹ | Symmetry | Dipole p (e/√amu) | Δε xx | yy | zz | yz | xz | xy | Mean |
| --- | --- | --- | --- | --- | --- | --- | --- | --- | --- |
| 24.2 | A | -0.0546 0.0161 0.0353 | 0.277 | 0.024 | 0.116 | 0.053 | -0.179 | -0.082 | 0.139 |
| 33.6 | A | 0.0466 -0.0461 0.1059 | 0.104 | 0.102 | 0.538 | -0.234 | 0.237 | -0.103 | 0.248 |
| 45.5 | A | -0.0039 -0.0350 0.1413 | 0.000 | 0.032 | 0.523 | -0.130 | -0.015 | 0.004 | 0.185 |
| 47.5 | A | 0.0037 0.0178 -0.0340 | 0.000 | 0.008 | 0.028 | -0.015 | -0.003 | 0.002 | 0.012 |
| 50.4 | A | 0.0830 0.1158 -0.1454 | 0.147 | 0.287 | 0.453 | -0.361 | -0.258 | 0.206 | 0.296 |
| 52.7 | A | -0.0149 0.0088 -0.0246 | 0.004 | 0.002 | 0.012 | -0.004 | 0.007 | -0.003 | 0.006 |
| 54.1 | A | -0.0357 -0.0476 0.0286 | 0.024 | 0.042 | 0.015 | -0.025 | -0.019 | 0.032 | 0.027 |
| 54.5 | A | -0.0276 0.0864 -0.1384 | 0.014 | 0.137 | 0.350 | -0.219 | 0.070 | -0.044 | 0.167 |
| 56.5 | A | -0.0343 -0.0475 -0.0122 | 0.020 | 0.038 | 0.003 | 0.010 | 0.007 | 0.028 | 0.020 |
| 58.5 | A | -0.1897 0.0571 -0.0845 | 0.571 | 0.052 | 0.113 | -0.077 | 0.254 | -0.172 | 0.245 |
| 62.9 | A | 0.0593 0.0129 -0.2121 | 0.048 | 0.002 | 0.617 | -0.038 | -0.172 | 0.010 | 0.222 |
| 63.7 | A | -0.0036 -0.0282 0.0068 | 0.000 | 0.011 | 0.001 | -0.003 | 0.000 | 0.001 | 0.004 |
| 67.9 | A | 0.0177 -0.1354 0.1570 | 0.004 | 0.216 | 0.290 | -0.250 | 0.033 | -0.028 | 0.170 |
| 68.4 | A | -0.1456 0.0353 -0.0831 | 0.246 | 0.014 | 0.080 | -0.034 | 0.140 | -0.060 | 0.114 |
| 70.3 | A | 0.0175 0.0255 0.0935 | 0.003 | 0.007 | 0.096 | 0.026 | 0.018 | 0.005 | 0.036 |
| 71.7 | A | -0.0659 -0.1800 0.2002 | 0.046 | 0.343 | 0.424 | -0.381 | -0.140 | 0.126 | 0.271 |
| 73.3 | A | -0.0017 0.0472 0.0048 | 0.000 | 0.023 | 0.000 | 0.002 | 0.000 | -0.001 | 0.008 |
| 77.0 | A | -0.0073 -0.0898 0.0691 | 0.000 | 0.074 | 0.044 | -0.057 | -0.005 | 0.006 | 0.039 |
| 79.0 | A | -0.0997 0.0418 -0.0395 | 0.087 | 0.015 | 0.014 | -0.014 | 0.034 | -0.036 | 0.038 |
| 80.1 | A | 0.0197 0.1710 -0.1303 | 0.003 | 0.248 | 0.144 | -0.189 | -0.022 | 0.029 | 0.132 |
| 81.1 | A | -0.1183 -0.0184 0.0952 | 0.116 | 0.003 | 0.075 | -0.014 | -0.093 | 0.018 | 0.064 |
| 84.4 | A | -0.0874 0.0209 0.0004 | 0.058 | 0.003 | 0.000 | 0.000 | 0.000 | -0.014 | 0.021 |
| 87.0 | A | -0.1167 -0.0834 0.0472 | 0.098 | 0.050 | 0.016 | -0.028 | -0.040 | 0.070 | 0.055 |
| 87.9 | A | 0.0013 -0.2343 0.1256 | 0.000 | 0.386 | 0.111 | -0.207 | 0.001 | -0.002 | 0.166 |
| 90.0 | A | 0.2023 0.1908 -0.0781 | 0.274 | 0.244 | 0.041 | -0.100 | -0.106 | 0.259 | 0.186 |
| 94.6 | A | 0.0169 -0.0371 -0.0923 | 0.002 | 0.008 | 0.052 | 0.021 | -0.009 | -0.004 | 0.021 |
| 96.5 | A | -0.2878 -0.0045 -0.0242 | 0.484 | 0.000 | 0.003 | 0.001 | 0.041 | 0.008 | 0.162 |
| 97.6 | A | 0.1114 -0.2274 0.2100 | 0.071 | 0.295 | 0.251 | -0.272 | 0.133 | -0.145 | 0.206 |
| 101.7 | A | 0.0824 0.0736 0.1277 | 0.036 | 0.028 | 0.086 | 0.049 | 0.055 | 0.032 | 0.050 |
| 103.2 | A | -0.1112 -0.0750 -0.0376 | 0.063 | 0.029 | 0.007 | 0.014 | 0.021 | 0.043 | 0.033 |
| 104.2 | A | 0.3932 -0.0003 0.0026 | 0.773 | 0.000 | 0.000 | 0.000 | 0.005 | -0.001 | 0.258 |
| 105.7 | A | 0.0243 -0.0952 0.1476 | 0.003 | 0.044 | 0.106 | -0.068 | 0.017 | -0.011 | 0.051 |
| 107.4 | A | -0.0082 0.1341 -0.1575 | 0.000 | 0.085 | 0.117 | -0.100 | 0.006 | -0.005 | 0.067 |
| 108.2 | A | -0.0338 0.0856 -0.0488 | 0.005 | 0.034 | 0.011 | -0.019 | 0.008 | -0.013 | 0.017 |
| 108.8 | A | -0.0439 -0.1065 0.0465 | 0.009 | 0.052 | 0.010 | -0.023 | -0.009 | 0.021 | 0.024 |
| 111.1 | A | -0.1728 0.1569 0.3062 | 0.132 | 0.108 | 0.413 | 0.212 | -0.233 | -0.119 | 0.218 |
| 112.9 | A | 0.1307 -0.0081 0.1891 | 0.073 | 0.000 | 0.152 | -0.006 | 0.105 | -0.004 | 0.075 |
| 113.4 | A | -0.1318 -0.0112 0.0015 | 0.073 | 0.001 | 0.000 | 0.000 | -0.001 | 0.006 | 0.025 |
| 117.5 | A | -0.0905 -0.0100 0.0697 | 0.032 | 0.000 | 0.019 | -0.003 | -0.025 | 0.004 | 0.017 |
| 118.7 | A | -0.0387 -0.0490 -0.1611 | 0.006 | 0.009 | 0.100 | 0.030 | 0.024 | 0.007 | 0.038 |
| 119.9 | A | 0.1545 0.0909 0.1533 | 0.090 | 0.031 | 0.089 | 0.053 | 0.090 | 0.053 | 0.070 |
| 120.1 | A | -0.1267 -0.0258 0.0292 | 0.060 | 0.003 | 0.003 | -0.003 | -0.014 | 0.012 | 0.022 |
| 121.2 | A | 0.3120 -0.1375 -0.0407 | 0.360 | 0.070 | 0.006 | 0.021 | -0.047 | -0.159 | 0.145 |
| 123.3 | A | -0.0005 0.0692 0.0869 | 0.000 | 0.017 | 0.027 | 0.021 | 0.000 | 0.000 | 0.015 |
| 123.9 | A | -0.1617 0.0898 0.2856 | 0.092 | 0.028 | 0.289 | 0.091 | -0.163 | -0.051 | 0.137 |
| 126.5 | A | 0.1573 0.0663 0.3727 | 0.084 | 0.015 | 0.471 | 0.084 | 0.199 | 0.035 | 0.190 |
| 127.9 | A | 0.0350 0.1366 -0.2395 | 0.004 | 0.062 | 0.191 | -0.109 | -0.028 | 0.016 | 0.086 |
| 129.9 | A | -0.0567 -0.0559 0.2200 | 0.010 | 0.010 | 0.156 | -0.040 | -0.040 | 0.010 | 0.059 |
| 134.8 | A | 0.0449 0.0046 0.0901 | 0.006 | 0.000 | 0.024 | 0.001 | 0.012 | 0.001 | 0.010 |
| 136.5 | A | -0.1087 0.0011 -0.0619 | 0.034 | 0.000 | 0.011 | 0.000 | 0.020 | 0.000 | 0.015 |
| 137.9 | A | -0.1164 -0.1242 -0.0245 | 0.039 | 0.044 | 0.002 | 0.009 | 0.008 | 0.041 | 0.028 |
| 140.7 | A | 0.0725 0.0319 -0.0935 | 0.014 | 0.003 | 0.024 | -0.008 | -0.019 | 0.006 | 0.014 |
| 142.9 | A | -0.0876 0.0126 -0.2631 | 0.020 | 0.000 | 0.184 | -0.009 | 0.061 | -0.003 | 0.068 |
| 145.2 | A | 0.0392 -0.0706 -0.1087 | 0.004 | 0.013 | 0.030 | 0.020 | -0.011 | -0.007 | 0.016 |
| 146.8 | A | 0.1339 -0.0046 -0.1674 | 0.045 | 0.000 | 0.071 | 0.002 | -0.057 | -0.002 | 0.039 |
| 148.0 | A | 0.2416 0.0848 0.1868 | 0.145 | 0.018 | 0.087 | 0.039 | 0.112 | 0.051 | 0.083 |
| 149.3 | A | -0.3231 0.3152 -0.0342 | 0.255 | 0.242 | 0.003 | -0.026 | 0.027 | -0.248 | 0.167 |
| 150.8 | A | 0.2710 0.2591 -0.2088 | 0.175 | 0.160 | 0.104 | -0.129 | -0.135 | 0.168 | 0.147 |
| 152.6 | A | -0.1067 -0.0936 -0.1079 | 0.027 | 0.020 | 0.027 | 0.024 | 0.027 | 0.023 | 0.025 |
| 155.0 | A | -0.0044 -0.0669 0.0119 | 0.000 | 0.010 | 0.000 | -0.002 | 0.000 | 0.001 | 0.003 |
| 157.7 | A | 0.3050 -0.3312 -0.0448 | 0.203 | 0.240 | 0.004 | 0.032 | -0.030 | -0.221 | 0.149 |
| 158.4 | A | 0.2820 0.1520 -0.1363 | 0.172 | 0.050 | 0.040 | -0.045 | -0.083 | 0.093 | 0.088 |
| 162.2 | A | 0.1700 0.1239 -0.0157 | 0.060 | 0.032 | 0.001 | -0.004 | -0.006 | 0.044 | 0.031 |
| 163.0 | A | 0.0567 -0.0689 0.3259 | 0.007 | 0.010 | 0.217 | -0.046 | 0.038 | -0.008 | 0.078 |
| 164.5 | A | 0.0119 0.2323 0.2087 | 0.000 | 0.108 | 0.087 | 0.097 | 0.005 | 0.006 | 0.065 |
| 166.0 | A | 0.1098 -0.0447 -0.0360 | 0.024 | 0.004 | 0.003 | 0.003 | -0.008 | -0.010 | 0.010 |
| 169.4 | A | -0.1028 -0.3619 -0.0368 | 0.020 | 0.248 | 0.003 | 0.025 | 0.007 | 0.070 | 0.090 |
| 171.6 | A | 0.0657 0.2012 0.2004 | 0.008 | 0.075 | 0.074 | 0.074 | 0.024 | 0.024 | 0.052 |
| 173.4 | A | -0.0801 0.3137 0.2967 | 0.012 | 0.178 | 0.159 | 0.168 | -0.043 | -0.045 | 0.116 |
| 176.3 | A | -0.1043 -0.0688 0.0797 | 0.019 | 0.008 | 0.011 | -0.010 | -0.015 | 0.013 | 0.013 |
| 176.5 | A | 0.0819 0.1977 0.3034 | 0.012 | 0.068 | 0.160 | 0.105 | 0.043 | 0.028 | 0.080 |
| 177.6 | A | 0.3438 0.1414 0.0472 | 0.204 | 0.034 | 0.004 | 0.011 | 0.028 | 0.084 | 0.081 |
| 180.9 | A | -0.3312 0.2242 -0.0518 | 0.182 | 0.083 | 0.004 | -0.019 | 0.028 | -0.123 | 0.090 |
| 181.5 | A | -0.0590 -0.1361 0.2689 | 0.006 | 0.031 | 0.119 | -0.060 | -0.026 | 0.013 | 0.052 |
| 184.9 | A | -0.0552 0.0272 0.0763 | 0.005 | 0.001 | 0.009 | 0.003 | -0.007 | -0.002 | 0.005 |
| 185.6 | A | -0.0875 0.0120 -0.1064 | 0.012 | 0.000 | 0.018 | -0.002 | 0.015 | -0.002 | 0.010 |
| 189.9 | A | -0.0208 -0.0991 0.0150 | 0.001 | 0.015 | 0.000 | -0.002 | 0.000 | 0.003 | 0.005 |
| 192.3 | A | -0.0798 -0.0679 0.0973 | 0.009 | 0.007 | 0.014 | -0.010 | -0.011 | 0.008 | 0.010 |
| 194.9 | A | 0.0698 -0.0144 -0.1312 | 0.007 | 0.000 | 0.025 | 0.003 | -0.013 | -0.001 | 0.011 |
| 197.5 | A | -0.0414 -0.0044 -0.0833 | 0.002 | 0.000 | 0.010 | 0.001 | 0.005 | 0.000 | 0.004 |
| 199.2 | A | 0.0331 0.1371 0.0843 | 0.002 | 0.026 | 0.010 | 0.016 | 0.004 | 0.006 | 0.012 |
| 200.9 | A | -0.0281 -0.2271 0.0188 | 0.001 | 0.069 | 0.000 | -0.006 | -0.001 | 0.009 | 0.024 |
| 203.5 | A | -0.0328 0.1582 0.0661 | 0.001 | 0.033 | 0.006 | 0.014 | -0.003 | -0.007 | 0.013 |
| 205.0 | A | -0.1412 -0.0895 -0.0614 | 0.026 | 0.010 | 0.005 | 0.007 | 0.011 | 0.016 | 0.014 |
| 207.5 | A | 0.0204 -0.1423 -0.0847 | 0.001 | 0.026 | 0.009 | 0.015 | -0.002 | -0.004 | 0.012 |
| 211.9 | A | 0.0510 0.3030 -0.0132 | 0.003 | 0.111 | 0.000 | -0.005 | -0.001 | 0.019 | 0.038 |
| 214.6 | A | -0.0377 0.0381 0.0004 | 0.002 | 0.002 | 0.000 | 0.000 | 0.000 | -0.002 | 0.001 |
| 216.6 | A | -0.1303 0.1266 0.0304 | 0.020 | 0.019 | 0.001 | 0.004 | -0.005 | -0.019 | 0.013 |
| 218.0 | A | -0.0361 0.1733 -0.0225 | 0.001 | 0.034 | 0.001 | -0.004 | 0.001 | -0.007 | 0.012 |
| 220.9 | A | -0.0357 -0.3971 -0.0949 | 0.001 | 0.176 | 0.010 | 0.042 | 0.004 | 0.016 | 0.062 |
| 221.4 | A | -0.0408 -0.2444 -0.1154 | 0.002 | 0.066 | 0.015 | 0.031 | 0.005 | 0.011 | 0.028 |
| 224.8 | A | 0.0290 -0.0618 -0.0984 | 0.001 | 0.004 | 0.010 | 0.007 | -0.003 | -0.002 | 0.005 |
| 226.2 | A | -0.0252 0.0826 0.0497 | 0.001 | 0.007 | 0.003 | 0.004 | -0.001 | -0.002 | 0.004 |
| 231.5 | A | -0.0007 -0.1661 -0.2163 | 0.000 | 0.028 | 0.047 | 0.036 | 0.000 | 0.000 | 0.025 |
| 233.0 | A | -0.0068 0.0833 0.0083 | 0.000 | 0.007 | 0.000 | 0.001 | 0.000 | -0.001 | 0.002 |
| 237.5 | A | 0.0143 -0.0810 0.1185 | 0.000 | 0.006 | 0.014 | -0.009 | 0.002 | -0.001 | 0.007 |
| 238.5 | A | -0.0478 0.0781 0.0759 | 0.002 | 0.006 | 0.005 | 0.006 | -0.003 | -0.004 | 0.005 |
| 243.6 | A | 0.0269 -0.1137 -0.0487 | 0.001 | 0.012 | 0.002 | 0.005 | -0.001 | -0.003 | 0.005 |
| 245.8 | A | -0.0069 0.1468 0.0143 | 0.000 | 0.019 | 0.000 | 0.002 | 0.000 | -0.001 | 0.007 |
| 259.9 | A | -0.1084 -0.2800 0.0972 | 0.009 | 0.063 | 0.008 | -0.022 | -0.008 | 0.024 | 0.027 |
| 269.8 | A | -0.0532 0.1252 -0.4418 | 0.002 | 0.012 | 0.146 | -0.041 | 0.018 | -0.005 | 0.053 |
| 271.0 | A | -0.3539 0.0893 0.0471 | 0.093 | 0.006 | 0.002 | 0.003 | -0.012 | -0.023 | 0.033 |
| 277.7 | A | -0.1479 0.0854 -0.0018 | 0.015 | 0.005 | 0.000 | 0.000 | 0.000 | -0.009 | 0.007 |
| 285.6 | A | 0.2275 -0.0003 0.0457 | 0.034 | 0.000 | 0.001 | 0.000 | 0.007 | 0.000 | 0.012 |
| 338.9 | A | -0.3838 -0.0378 0.0190 | 0.070 | 0.001 | 0.000 | 0.000 | -0.003 | 0.007 | 0.024 |

With ε∞, the static permittivity is:

```
 9.760   0.006  -0.109
 0.006   8.852  -1.976
-0.109  -1.976  11.612
```

Its principal values are 7.82, 9.76 and 12.65, with a mean of 10.07, of which the lattice gives 69%. It is the value at fixed cell shape, harmonic and at 0 K.

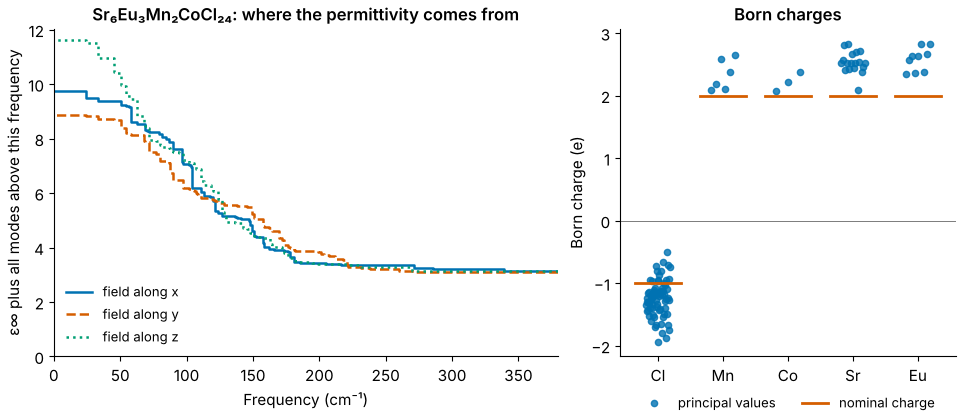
Left: the diagonal entries of the permittivity of polymorph S943 of Sr6Eu3Mn2CoCl24, as ε∞ plus what each real polar mode adds, summed from the highest mode down, so that they reach the static values at zero frequency. Right: the three principal values of the Born charge of each site, by element.

### Longitudinal modes

A long longitudinal wave of polarisation carries its own field, which stiffens it. For a wave along the unit vector q, the dynamical matrix gains 4π(e²/4πε₀) (q·p)(q·p)′/(V q·ε∞·q) between any two polar modes. The table has the polar modes' frequencies in cm⁻¹, in order, without that field and for waves along each axis. A row needn't be one mode throughout, since the field mixes them.

| No field | q along x | q along y | q along z |
| --- | --- | --- | --- |
| 24.2 | 24.5 | 24.2 | 24.3 |
| 33.6 | 33.8 | 33.8 | 34.3 |
| 45.5 | 45.5 | 45.6 | 46.3 |
| 47.5 | 47.5 | 47.5 | 47.5 |
| 50.4 | 50.7 | 51.0 | 51.2 |
| 52.7 | 52.7 | 52.7 | 52.7 |
| 54.1 | 54.1 | 54.1 | 54.1 |
| 54.5 | 54.5 | 54.9 | 55.3 |
| 56.5 | 56.5 | 56.6 | 56.5 |
| 58.5 | 60.0 | 58.7 | 58.8 |
| 62.9 | 63.1 | 63.0 | 63.7 |
| 63.7 | 63.7 | 63.7 | 64.4 |
| 67.9 | 67.9 | 68.3 | 68.3 |
| 68.4 | 69.2 | 68.6 | 69.0 |
| 70.3 | 70.3 | 70.3 | 70.5 |
| 71.7 | 71.8 | 72.7 | 73.3 |
| 73.3 | 73.3 | 73.5 | 74.0 |
| 77.0 | 77.0 | 77.3 | 77.2 |
| 79.0 | 79.2 | 79.0 | 79.0 |
| 80.1 | 80.1 | 81.0 | 80.6 |
| 81.1 | 81.5 | 81.3 | 81.9 |
| 84.4 | 84.6 | 84.4 | 84.4 |
| 87.0 | 87.3 | 87.1 | 87.0 |
| 87.9 | 87.9 | 88.9 | 88.4 |
| 90.0 | 90.9 | 92.2 | 90.3 |
| 94.6 | 94.6 | 94.6 | 94.7 |
| 96.5 | 97.3 | 96.5 | 96.5 |
| 97.6 | 98.5 | 99.7 | 98.6 |
| 101.7 | 101.7 | 101.9 | 102.1 |
| 103.2 | 103.3 | 103.5 | 103.2 |
| 104.2 | 105.7 | 104.2 | 104.2 |
| 105.7 | 107.4 | 105.9 | 106.0 |
| 107.4 | 107.9 | 107.8 | 107.8 |
| 108.2 | 108.4 | 108.4 | 108.3 |
| 108.8 | 109.0 | 109.5 | 108.9 |
| 111.1 | 111.8 | 112.7 | 112.2 |
| 112.9 | 113.2 | 113.0 | 113.4 |
| 113.4 | 114.7 | 113.4 | 114.6 |
| 117.5 | 117.6 | 117.5 | 117.5 |
| 118.7 | 118.7 | 118.7 | 119.0 |
| 119.9 | 120.0 | 120.0 | 120.1 |
| 120.1 | 120.3 | 120.2 | 120.4 |
| 121.2 | 123.3 | 121.9 | 121.2 |
| 123.3 | 123.3 | 123.5 | 123.4 |
| 123.9 | 125.6 | 124.3 | 124.7 |
| 126.5 | 127.8 | 126.6 | 127.5 |
| 127.9 | 129.4 | 128.6 | 129.4 |
| 129.9 | 130.7 | 130.1 | 134.3 |
| 134.8 | 134.9 | 134.8 | 136.1 |
| 136.5 | 136.8 | 136.5 | 137.3 |
| 137.9 | 138.4 | 138.2 | 138.0 |
| 140.7 | 140.9 | 140.8 | 140.9 |
| 142.9 | 143.0 | 142.9 | 144.5 |
| 145.2 | 145.2 | 145.3 | 145.7 |
| 146.8 | 146.9 | 146.8 | 147.3 |
| 148.0 | 148.4 | 148.0 | 149.2 |
| 149.3 | 150.2 | 150.0 | 149.5 |
| 150.8 | 152.4 | 152.2 | 152.2 |
| 152.6 | 154.2 | 153.2 | 154.8 |
| 155.0 | 155.0 | 155.1 | 155.1 |
| 157.7 | 158.0 | 158.2 | 157.7 |
| 158.4 | 161.5 | 160.3 | 159.0 |
| 162.2 | 162.9 | 162.5 | 162.2 |
| 163.0 | 164.5 | 163.1 | 164.0 |
| 164.5 | 165.5 | 165.6 | 166.0 |
| 166.0 | 168.3 | 166.1 | 167.9 |
| 169.4 | 170.5 | 170.8 | 169.5 |
| 171.6 | 171.9 | 172.3 | 172.2 |
| 173.4 | 173.6 | 175.6 | 175.1 |
| 176.3 | 176.4 | 176.3 | 176.3 |
| 176.5 | 176.6 | 177.3 | 177.6 |
| 177.6 | 179.5 | 179.6 | 180.0 |
| 180.9 | 181.5 | 181.4 | 181.0 |
| 181.5 | 184.8 | 184.8 | 184.7 |
| 184.9 | 185.4 | 185.6 | 185.4 |
| 185.6 | 189.9 | 188.4 | 189.9 |
| 189.9 | 192.0 | 191.2 | 191.7 |
| 192.3 | 194.6 | 192.9 | 194.0 |
| 194.9 | 197.3 | 194.9 | 197.1 |
| 197.5 | 199.1 | 197.5 | 198.9 |
| 199.2 | 200.8 | 199.6 | 200.9 |
| 200.9 | 202.4 | 202.3 | 203.0 |
| 203.5 | 203.6 | 204.4 | 204.6 |
| 205.0 | 207.5 | 205.6 | 206.7 |
| 207.5 | 210.7 | 208.2 | 211.8 |
| 211.9 | 212.8 | 214.1 | 212.6 |
| 214.6 | 214.7 | 214.7 | 214.6 |
| 216.6 | 217.8 | 216.9 | 216.7 |
| 218.0 | 220.1 | 218.4 | 218.0 |
| 220.9 | 221.1 | 221.3 | 221.1 |
| 221.4 | 222.8 | 224.7 | 222.8 |
| 224.8 | 225.0 | 226.1 | 225.6 |
| 226.2 | 226.4 | 230.4 | 226.6 |
| 231.5 | 231.5 | 232.8 | 233.0 |
| 233.0 | 233.0 | 236.9 | 235.0 |
| 237.5 | 237.5 | 238.2 | 238.2 |
| 238.5 | 238.7 | 241.7 | 241.0 |
| 243.6 | 243.7 | 244.6 | 244.0 |
| 245.8 | 245.8 | 251.3 | 245.8 |
| 259.9 | 260.3 | 267.0 | 260.2 |
| 269.8 | 269.9 | 270.6 | 271.0 |
| 271.0 | 275.2 | 275.4 | 277.7 |
| 277.7 | 279.6 | 280.6 | 283.4 |
| 285.6 | 289.8 | 285.6 | 286.4 |
| 338.9 | 344.8 | 338.9 | 338.9 |

The Lyddane–Sachs–Teller relation checks the bookkeeping: the product of the squared frequencies with the field, over that without it, has to equal ε(0)/ε∞ along q. Along x the product is 3.113, and 9.760/3.135 = 3.113. Along y the product is 2.847, and 8.852/3.109 = 2.847. Along z the product is 3.716, and 11.612/3.124 = 3.716.

Over all directions the highest polar vibration reaches 345 cm⁻¹, against 339 without the field.

### Error bars

The response was calculated again on the same structure on a mesh of 3×3×2, to see how much rests on the k-points. That run printed:

```
  ε∞ (high-frequency dielectric tensor):
        3.140561    -0.001195     0.000830
       -0.001197     3.114424     0.007353
        0.000831     0.007352     3.125132
  Born effective charges Z* (e; rows j = field, columns β = displacement):
    site 0:
        -1.33610   -0.01842   -0.01481
        -0.01198   -1.25722   -0.03589
        -0.01841   -0.04339   -1.29990
    site 1:
        -1.39989    0.07313   -0.03775
         0.06558   -1.17276    0.02860
        -0.06004    0.01447   -1.31693
    site 2:
        -1.40549   -0.06400    0.02506
        -0.06152   -1.15874    0.00176
         0.04917   -0.01583   -1.33118
    site 3:
        -1.29049    0.00524   -0.02521
        -0.00131   -1.52659    0.03875
        -0.01679    0.02991   -0.95884
    site 4:
        -1.20839    0.02606    0.01235
         0.01707   -1.34317   -0.05654
         0.01269   -0.10505   -1.23601
    site 5:
        -1.16470    0.08037    0.17821
         0.02015   -1.49216    0.19605
         0.18976    0.18968   -1.24197
    site 6:
        -1.17086    0.02054    0.03918
         0.00293   -1.33006   -0.06471
         0.03578   -0.09186   -1.29057
    site 7:
        -1.20704   -0.02778   -0.00150
        -0.02670   -1.48970   -0.03894
        -0.00240   -0.07178   -1.11423
    site 8:
        -1.14141   -0.01191   -0.01510
        -0.00935   -1.32825   -0.19779
        -0.02285   -0.26959   -1.28171
    site 9:
        -1.11126   -0.18284    0.04168
        -0.19236   -0.93683   -0.31949
         0.00663   -0.28422   -1.56694
    site 10:
        -1.19427    0.18027   -0.05097
         0.18484   -1.01747   -0.30311
        -0.02664   -0.28106   -1.53383
    site 11:
        -1.33100    0.01994    0.01063
         0.02125   -1.12923    0.18924
         0.01370    0.21105   -1.21812
    site 12:
        -0.93310    0.00234    0.04321
         0.02280   -1.58653    0.51472
         0.02670    0.46687   -1.23643
    site 13:
        -1.20608   -0.02420   -0.02335
        -0.00828   -1.35669   -0.09077
        -0.02422   -0.11721   -1.24061
    site 14:
        -1.14690   -0.09946   -0.03031
        -0.09682   -1.13612    0.27239
         0.01960    0.30621   -1.08480
    site 15:
        -1.08570   -0.01805   -0.00937
        -0.02522   -1.42525   -0.26197
        -0.01057   -0.26388   -1.36175
    site 16:
        -1.18580   -0.00510    0.00795
         0.00713   -0.84155   -0.48508
         0.01391   -0.34368   -1.61147
    site 17:
        -1.10164   -0.00343   -0.08973
         0.02509   -1.29045   -0.25419
        -0.05471   -0.25129   -1.27030
    site 18:
        -1.12140   -0.03728    0.08040
        -0.04954   -1.27841   -0.21646
         0.02991   -0.19191   -1.30373
    site 19:
        -1.37648    0.04304    0.00130
         0.04031   -1.28114    0.01549
         0.00837    0.01284   -1.28372
    site 20:
        -1.86735   -0.08080    0.04541
        -0.02284   -0.50747    0.02487
         0.03361    0.03193   -0.94839
    site 21:
        -1.07956    0.13670    0.04545
         0.12830   -1.15486    0.34960
        -0.01084    0.39249   -1.05889
    site 22:
        -1.09707   -0.12866   -0.10693
        -0.07722   -1.49357    0.26455
        -0.12840    0.27346   -1.25431
    site 23:
        -1.74399    0.04428   -0.02498
         0.01839   -1.14371    0.19391
        -0.01262    0.24925   -0.87179
    site 24:
         2.13827   -0.03747   -0.00428
        -0.05160    2.14130   -0.02483
         0.00915   -0.03426    2.57736
    site 25:
         2.50870    0.28212   -0.18631
         0.06219    2.22444    0.08048
        -0.13099    0.01562    2.40558
    site 26:
         2.27512   -0.16508    0.09781
         0.00448    2.10435    0.01202
         0.05967   -0.04226    2.27615
    site 27:
         2.56457    0.01423    0.02550
         0.00434    2.78940    0.08327
         0.02323    0.03139    2.54577
    site 28:
         2.41572   -0.01352   -0.00888
        -0.00835    2.60277    0.16398
         0.01119    0.11931    2.74437
    site 29:
         2.58331   -0.04060    0.06764
        -0.04906    2.48456   -0.13287
         0.03659   -0.04503    2.53757
    site 30:
         2.63171    0.03892   -0.09437
         0.05203    2.51671   -0.12119
        -0.06113   -0.02226    2.51461
    site 31:
         2.09116   -0.00029   -0.00450
         0.02264    2.53782    0.06974
        -0.01297   -0.07829    2.71585
    site 32:
         2.52388   -0.01958   -0.02221
         0.00934    2.44902   -0.01030
        -0.02947   -0.00448    2.37453
    site 33:
         2.63109    0.00239    0.02198
        -0.00903    2.54598   -0.10349
         0.01924   -0.03784    2.37090
    site 34:
         2.76437    0.05613   -0.05472
         0.13218    2.62860    0.10672
         0.02615    0.13119    2.42072
    site 35:
         2.77807   -0.04725    0.06149
        -0.13983    2.65298    0.11152
        -0.00199    0.11947    2.43301
  Z* charge neutrality: 3.748e-4 e pre-enforcement
```

Its mean ε∞ is 3.1267, and its Born charges differ from the first run's by at most 0.001 e.

The mean of ε∞ is 3.12 ± 0.01. Worked out again, it changes by 0.004 with the field's response from the other k-mesh.

The mean static permittivity is 10.07 ± 0.02. Worked out again, it changes by 0.015 with every frequency raised by 0.08%, as the tests moved the first frozen mode, with its noise added in quadrature; by 0.004 with the field's response from the other k-mesh. In quadrature those give 0.016.

The error bars are numerical, and rounded up. They leave out the functional's own error, which is usually the larger, and all effects of temperature.


```
Our DFT code, HSE06 with spin, ε∞ and the Born charges: 36 atoms (P1 at rest), 2×2×2 k-points, 500 eV, 7.7 min on one NVIDIA H100 GPU
Our DFT code, HSE06 with spin, ε∞ and the Born charges on the finer mesh: 36 atoms (P1 at rest), 3×3×2 k-points, 500 eV, 22.3 min on one NVIDIA H100 GPU
```

### Limits

The static value is harmonic, at 0 K and fixed cell shape, and leaves out any conduction by ions or electrons.

## Raman spectrum: polymorph S943 of Sr6Eu3Mn2CoCl24

### The Raman tensors

A vibration scatters light if it changes the polarisability. The modes are from r²SCAN+rVV10 with a Hubbard U of 4.06 eV on Co, 2.63 eV on Eu and 2.85 eV on Mn. Each allowed mode was frozen in, by 0.03 Å for the atom that moves most and in both senses, and ε∞ was calculated for both in HSE06, in our DFT code, on a mesh of 2×2×2 k-points. The slope of the polarisability is V/4π times that of ε∞, and was averaged over the symmetry. This took the place of third-order perturbation theory, which was used only without spin.

The log of the vibrations tells of the spins and the U.

Our DFT code returned these values of ε∞, as xx, yy, zz, yz, xz and xy, with the normal coordinate Q in Å √amu:

| cm⁻¹ | Symmetry | Q | At +Q | At −Q |
| --- | --- | --- | --- | --- |
| 24.2 | A | 0.5420 | 3.134251 3.108178 3.124354 0.007987 0.000393 -0.000730 | 3.135686 3.109576 3.124476 0.007908 0.001398 -0.001426 |
| 33.6 | A | 0.4816 | 3.134948 3.108867 3.124859 0.008159 0.000756 -0.000956 | 3.135113 3.108953 3.124022 0.007794 0.001046 -0.001218 |
| 45.5 | A | 0.7353 | 3.136224 3.109170 3.125554 0.007935 0.001264 -0.001480 | 3.133872 3.108636 3.123323 0.008065 0.000544 -0.000663 |
| 47.5 | A | 0.7734 | 3.134425 3.108892 3.123978 0.007797 0.000525 -0.001330 | 3.135576 3.108877 3.124928 0.008139 0.001258 -0.000829 |
| 50.4 | A | 0.7180 | 3.135054 3.108917 3.124296 0.007800 0.000441 -0.000717 | 3.134975 3.108861 3.124604 0.008113 0.001357 -0.001403 |
| 52.7 | A | 0.9013 | 3.135553 3.109459 3.125088 0.007909 0.000097 -0.001196 | 3.134530 3.108374 3.123767 0.008017 0.001668 -0.000947 |
| 54.1 | A | 0.6305 | 3.135612 3.109163 3.124715 0.008303 0.001451 -0.001051 | 3.134427 3.108688 3.124166 0.007637 0.000333 -0.001114 |
| 54.5 | A | 0.6430 | 3.135140 3.108444 3.125055 0.008211 0.001075 -0.001349 | 3.134868 3.109332 3.123826 0.007715 0.000712 -0.000796 |
| 56.5 | A | 0.7335 | 3.134832 3.109288 3.124052 0.007149 0.000950 -0.001143 | 3.135233 3.108579 3.124890 0.008781 0.000835 -0.001047 |
| 58.5 | A | 0.8255 | 3.134322 3.108486 3.124473 0.007818 0.001878 -0.001639 | 3.135647 3.109299 3.124480 0.008096 -0.000102 -0.000542 |
| 62.9 | A | 0.6540 | 3.135061 3.107957 3.124467 0.007754 0.000760 -0.000831 | 3.134966 3.109788 3.124393 0.008159 0.001016 -0.001332 |
| 63.7 | A | 0.7420 | 3.135488 3.110029 3.123959 0.007895 0.001225 -0.001238 | 3.134571 3.107768 3.124923 0.008061 0.000578 -0.000908 |
| 67.9 | A | 0.6205 | 3.135037 3.108938 3.125126 0.007712 0.000648 -0.001516 | 3.135018 3.108893 3.123755 0.008223 0.001136 -0.000635 |
| 68.4 | A | 0.6221 | 3.134982 3.108794 3.124379 0.008017 0.001260 -0.001214 | 3.135094 3.109013 3.124538 0.007921 0.000551 -0.000943 |
| 70.3 | A | 0.7993 | 3.134997 3.108267 3.125499 0.008578 0.000952 -0.000673 | 3.135074 3.109584 3.123449 0.007381 0.000863 -0.001458 |
| 71.7 | A | 0.6467 | 3.135466 3.109464 3.123915 0.007474 0.000988 -0.001044 | 3.134613 3.108332 3.124924 0.008477 0.000779 -0.001116 |
| 73.3 | A | 0.5042 | 3.134915 3.108770 3.123907 0.007559 0.000718 -0.000811 | 3.135178 3.109079 3.125002 0.008405 0.001079 -0.001340 |
| 77.0 | A | 0.4994 | 3.135340 3.108456 3.125044 0.008350 0.000904 -0.001148 | 3.134716 3.109407 3.123825 0.007572 0.000881 -0.001006 |
| 79.0 | A | 0.7344 | 3.134921 3.108967 3.124656 0.008232 0.000372 -0.000863 | 3.135143 3.108842 3.124317 0.007701 0.001437 -0.001304 |
| 80.1 | A | 0.4356 | 3.134542 3.108982 3.123768 0.008201 0.000798 -0.001006 | 3.135505 3.108861 3.125120 0.007730 0.000998 -0.001154 |
| 81.1 | A | 0.4816 | 3.134538 3.108837 3.123818 0.007816 0.000957 -0.000855 | 3.135517 3.109007 3.125099 0.008102 0.000816 -0.001297 |
| 84.4 | A | 0.5872 | 3.134796 3.107708 3.124672 0.007122 0.000656 -0.000877 | 3.135281 3.110194 3.124262 0.008799 0.001122 -0.001278 |
| 87.0 | A | 0.4806 | 3.134838 3.109937 3.124457 0.008191 0.000932 -0.000979 | 3.135215 3.107927 3.124478 0.007772 0.000866 -0.001188 |
| 87.9 | A | 0.3808 | 3.134184 3.109403 3.124973 0.007771 0.001191 -0.001096 | 3.135867 3.108451 3.123925 0.008169 0.000595 -0.001063 |
| 90.0 | A | 0.4054 | 3.134908 3.109558 3.123945 0.007839 0.000557 -0.000406 | 3.135142 3.108272 3.124956 0.008104 0.001227 -0.001743 |
| 94.6 | A | 0.6267 | 3.134733 3.109568 3.124964 0.008695 0.000789 -0.001480 | 3.135299 3.108347 3.124007 0.007219 0.001017 -0.000683 |
| 96.5 | A | 0.5287 | 3.135565 3.109276 3.123579 0.007449 0.000865 -0.001456 | 3.134443 3.108512 3.125312 0.008502 0.000907 -0.000712 |
| 97.6 | A | 0.6904 | 3.135369 3.109404 3.124800 0.007742 0.000568 -0.000523 | 3.134700 3.108456 3.124135 0.008257 0.001254 -0.001600 |
| 101.7 | A | 0.3612 | 3.134583 3.109222 3.125009 0.008366 0.000807 -0.000457 | 3.135482 3.108623 3.123882 0.007574 0.000972 -0.001697 |
| 103.2 | A | 0.3695 | 3.135259 3.108555 3.124243 0.008129 0.000749 -0.000828 | 3.134823 3.109290 3.124662 0.007807 0.001033 -0.001338 |
| 104.2 | A | 0.5258 | 3.135531 3.108509 3.123917 0.007571 0.001289 -0.000717 | 3.134509 3.109342 3.125019 0.008346 0.000468 -0.001437 |
| 105.7 | A | 0.5072 | 3.135167 3.108678 3.123914 0.007935 0.001125 -0.000893 | 3.134898 3.109181 3.125029 0.007995 0.000681 -0.001282 |
| 107.4 | A | 0.5743 | 3.135165 3.108751 3.124550 0.007801 0.000821 -0.001152 | 3.134988 3.109149 3.124423 0.008174 0.000936 -0.001008 |
| 108.2 | A | 0.6401 | 3.135862 3.108403 3.124823 0.007928 0.001562 -0.000428 | 3.134377 3.109556 3.124151 0.007985 0.000266 -0.001738 |
| 108.8 | A | 0.4714 | 3.134808 3.108697 3.124277 0.008011 0.001069 -0.000913 | 3.135325 3.109186 3.124636 0.007900 0.000698 -0.001236 |
| 111.1 | A | 0.6098 | 3.134129 3.108835 3.124261 0.009187 0.000200 -0.001991 | 3.135970 3.109008 3.124653 0.006771 0.001600 -0.000157 |
| 112.9 | A | 0.5555 | 3.134289 3.110209 3.124892 0.008156 0.001660 -0.000743 | 3.135820 3.107642 3.124080 0.007793 0.000158 -0.001420 |
| 113.4 | A | 0.3705 | 3.135084 3.108458 3.124602 0.007850 0.000751 -0.001518 | 3.134978 3.109397 3.124268 0.008066 0.001031 -0.000655 |
| 117.5 | A | 0.4639 | 3.135863 3.108342 3.124570 0.008250 0.001386 -0.000585 | 3.134256 3.109506 3.124286 0.007681 0.000407 -0.001583 |
| 118.7 | A | 0.5195 | 3.135178 3.108330 3.124664 0.008171 0.000496 -0.001045 | 3.134915 3.109582 3.124262 0.007733 0.001297 -0.001116 |
| 119.9 | A | 0.6111 | 3.134855 3.109870 3.124666 0.008140 -0.000182 -0.001981 | 3.135323 3.108022 3.124317 0.007808 0.001956 -0.000177 |
| 120.1 | A | 0.4760 | 3.134933 3.109243 3.124598 0.007701 0.001611 -0.000386 | 3.135122 3.108575 3.124313 0.008225 0.000184 -0.001747 |
| 121.2 | A | 0.4872 | 3.135285 3.108371 3.124486 0.007903 -0.001234 -0.002250 | 3.134759 3.109462 3.124429 0.008016 0.003039 0.000098 |
| 123.3 | A | 0.3563 | 3.134878 3.108224 3.124621 0.008674 0.001792 -0.000381 | 3.135208 3.109616 3.124263 0.007264 -0.000001 -0.001772 |
| 123.9 | A | 0.5568 | 3.134829 3.111431 3.123445 0.007429 0.001901 -0.000708 | 3.135316 3.106444 3.125574 0.008481 -0.000136 -0.001385 |
| 126.5 | A | 0.6296 | 3.134234 3.110119 3.125711 0.007572 0.000113 -0.002184 | 3.135922 3.107804 3.123290 0.008390 0.001684 -0.000019 |
| 127.9 | A | 0.6583 | 3.135397 3.109127 3.123207 0.008896 -0.000456 -0.001344 | 3.134731 3.108666 3.125679 0.007024 0.002238 -0.000832 |
| 129.9 | A | 0.4175 | 3.134747 3.109597 3.124691 0.007323 0.000506 -0.000483 | 3.135323 3.108284 3.124209 0.008609 0.001298 -0.001694 |
| 134.8 | A | 0.5983 | 3.137040 3.109302 3.123038 0.008059 0.000178 -0.002004 | 3.133145 3.108611 3.125918 0.007920 0.001612 -0.000165 |
| 136.5 | A | 0.4946 | 3.134296 3.108208 3.125418 0.007233 0.000232 -0.001432 | 3.135805 3.109633 3.123543 0.008705 0.001594 -0.000717 |
| 137.9 | A | 0.6093 | 3.134519 3.109498 3.124413 0.008345 -0.000725 -0.002035 | 3.135637 3.108438 3.124577 0.007620 0.002491 -0.000134 |
| 140.7 | A | 0.3973 | 3.135154 3.109214 3.124489 0.008864 0.000504 -0.001265 | 3.134887 3.108636 3.124470 0.007098 0.001277 -0.000903 |
| 142.9 | A | 0.4827 | 3.134976 3.108913 3.125276 0.006762 0.000144 -0.001682 | 3.135082 3.108931 3.123668 0.009180 0.001636 -0.000468 |
| 145.2 | A | 0.4876 | 3.135345 3.109208 3.124330 0.006959 0.002927 -0.001248 | 3.134733 3.108670 3.124676 0.008991 -0.001168 -0.000884 |
| 146.8 | A | 0.5143 | 3.134465 3.109000 3.124474 0.007488 -0.000721 0.000136 | 3.135663 3.108914 3.124442 0.008498 0.002514 -0.002307 |
| 148.0 | A | 0.4742 | 3.133758 3.107222 3.124913 0.007673 0.001210 -0.001404 | 3.136393 3.110696 3.124173 0.008300 0.000615 -0.000747 |
| 149.3 | A | 0.4184 | 3.134295 3.107751 3.125814 0.007742 0.000103 -0.001163 | 3.135849 3.110161 3.123177 0.008197 0.001718 -0.000999 |
| 150.8 | A | 0.4334 | 3.134016 3.108070 3.125315 0.008133 0.002042 -0.001261 | 3.136137 3.109814 3.123641 0.007796 -0.000251 -0.000891 |
| 152.6 | A | 0.3712 | 3.135842 3.110259 3.124655 0.008595 0.000878 -0.000998 | 3.134226 3.107587 3.124244 0.007327 0.000905 -0.001153 |
| 155.0 | A | 0.6096 | 3.136231 3.107468 3.122463 0.008127 0.000674 -0.000990 | 3.133960 3.110494 3.126533 0.007848 0.001105 -0.001129 |
| 157.7 | A | 0.5207 | 3.134051 3.108683 3.124097 0.007369 0.001837 -0.001229 | 3.136081 3.109297 3.124901 0.008540 -0.000056 -0.000934 |
| 158.4 | A | 0.5496 | 3.135768 3.109429 3.124749 0.008632 0.000262 -0.000761 | 3.134399 3.108549 3.124368 0.007316 0.001549 -0.001421 |
| 162.2 | A | 0.4562 | 3.135428 3.109392 3.125275 0.007863 0.002717 -0.002027 | 3.134639 3.108574 3.123626 0.008125 -0.000921 -0.000136 |
| 163.0 | A | 0.4929 | 3.134485 3.107479 3.125279 0.007786 0.000628 -0.001046 | 3.135698 3.110401 3.123692 0.008147 0.001165 -0.001114 |
| 164.5 | A | 0.5769 | 3.138127 3.109080 3.123952 0.007390 0.000335 -0.000702 | 3.132076 3.108829 3.125156 0.008533 0.001454 -0.001414 |
| 166.0 | A | 0.6050 | 3.135716 3.109447 3.124226 0.007916 0.000878 -0.001147 | 3.134433 3.108484 3.124745 0.007964 0.000910 -0.001045 |
| 169.4 | A | 0.5577 | 3.133708 3.107478 3.125328 0.008068 0.000714 0.000132 | 3.136500 3.110458 3.123657 0.007830 0.001078 -0.002261 |
| 171.6 | A | 0.5714 | 3.134638 3.107000 3.124187 0.007866 0.000632 -0.003065 | 3.135575 3.110930 3.124848 0.008066 0.001140 0.000930 |
| 173.4 | A | 0.5608 | 3.134817 3.108149 3.124097 0.008049 0.000468 0.000145 | 3.135317 3.109773 3.124846 0.007891 0.001280 -0.002298 |
| 176.3 | A | 0.3880 | 3.135230 3.110011 3.124586 0.007847 0.000922 -0.002416 | 3.134821 3.107868 3.124366 0.008087 0.000856 0.000254 |
| 176.5 | A | 0.5034 | 3.134515 3.108993 3.124152 0.007595 0.000894 -0.000627 | 3.135649 3.108935 3.124836 0.008366 0.000887 -0.001482 |
| 177.6 | A | 0.3326 | 3.134747 3.109082 3.124305 0.008144 0.001407 -0.001564 | 3.135352 3.108788 3.124635 0.007775 0.000382 -0.000592 |
| 180.9 | A | 0.4474 | 3.134810 3.108717 3.124177 0.008140 0.001789 -0.000882 | 3.135303 3.109202 3.124748 0.007818 0.000032 -0.001271 |
| 181.5 | A | 0.5316 | 3.136050 3.109227 3.124273 0.006869 0.001826 -0.001762 | 3.134174 3.108713 3.124772 0.009129 -0.000045 -0.000410 |
| 184.9 | A | 0.5539 | 3.135610 3.107688 3.123952 0.006990 0.000366 0.000701 | 3.134585 3.110287 3.125125 0.008972 0.001386 -0.002921 |
| 185.6 | A | 0.4650 | 3.136483 3.108223 3.124198 0.007375 0.001216 -0.000777 | 3.133705 3.109765 3.124836 0.008562 0.000566 -0.001347 |
| 189.9 | A | 0.4369 | 3.136165 3.110550 3.125472 0.008103 0.000951 -0.000557 | 3.133983 3.107428 3.123496 0.007796 0.000852 -0.001612 |
| 192.3 | A | 0.3964 | 3.135199 3.109249 3.124423 0.008234 0.001090 -0.000920 | 3.134982 3.108641 3.124557 0.007698 0.000710 -0.001249 |
| 194.9 | A | 0.5280 | 3.135250 3.110411 3.127951 0.005265 0.000139 -0.002523 | 3.135092 3.107550 3.121222 0.010721 0.001674 0.000375 |
| 197.5 | A | 0.4206 | 3.134849 3.109327 3.125923 0.006649 0.002240 0.000162 | 3.135408 3.108605 3.123198 0.009325 -0.000475 -0.002340 |
| 199.2 | A | 0.3518 | 3.134270 3.110693 3.124328 0.007999 0.000815 -0.000971 | 3.135874 3.107227 3.124606 0.007916 0.000980 -0.001194 |
| 200.9 | A | 0.3822 | 3.134830 3.108447 3.123682 0.007496 0.001298 -0.000961 | 3.135444 3.109470 3.125397 0.008474 0.000498 -0.001203 |
| 203.5 | A | 0.4458 | 3.133691 3.111065 3.125471 0.007762 0.000798 -0.000896 | 3.136510 3.106877 3.123513 0.008222 0.001032 -0.001265 |
| 205.0 | A | 0.3751 | 3.136007 3.108779 3.124249 0.008430 0.000944 -0.001153 | 3.134109 3.109219 3.124752 0.007548 0.000839 -0.001024 |
| 207.5 | A | 0.3884 | 3.134892 3.108818 3.124869 0.007360 0.000879 -0.001180 | 3.135316 3.109183 3.124145 0.008564 0.000918 -0.000967 |
| 211.9 | A | 0.3663 | 3.135105 3.107762 3.124732 0.008091 0.000980 -0.000921 | 3.135017 3.110087 3.124176 0.007847 0.000794 -0.001238 |
| 214.6 | A | 0.3892 | 3.132448 3.111570 3.123304 0.008569 0.001001 -0.001342 | 3.137698 3.106455 3.125583 0.007416 0.000800 -0.000822 |
| 216.6 | A | 0.3136 | 3.135443 3.108518 3.124481 0.007780 0.000419 -0.002475 | 3.134599 3.109364 3.124446 0.008145 0.001364 0.000320 |
| 218.0 | A | 0.4079 | 3.133572 3.107533 3.123597 0.006850 0.000172 -0.000877 | 3.136558 3.110458 3.125326 0.009094 0.001623 -0.001245 |
| 220.9 | A | 0.3602 | 3.135289 3.109038 3.125790 0.008788 0.000412 -0.001750 | 3.134886 3.108940 3.123155 0.007107 0.001384 -0.000434 |
| 221.4 | A | 0.3710 | 3.134877 3.109337 3.125411 0.008769 0.000725 -0.000685 | 3.135347 3.108687 3.123611 0.007166 0.001050 -0.001459 |
| 224.8 | A | 0.3759 | 3.134427 3.108531 3.124109 0.007236 0.001143 -0.001363 | 3.135707 3.109429 3.124815 0.008706 0.000640 -0.000809 |
| 226.2 | A | 0.2958 | 3.134566 3.111722 3.124942 0.007848 0.000823 -0.001056 | 3.135574 3.106243 3.124029 0.008076 0.000969 -0.001101 |
| 231.5 | A | 0.4227 | 3.135546 3.108602 3.124227 0.006548 0.000694 -0.001341 | 3.134622 3.109368 3.124752 0.009395 0.001106 -0.000830 |
| 233.0 | A | 0.4949 | 3.135914 3.105836 3.126669 0.008128 0.000668 -0.000686 | 3.134430 3.112207 3.122382 0.007829 0.001149 -0.001494 |
| 237.5 | A | 0.3068 | 3.134258 3.107802 3.123785 0.007835 0.001098 -0.001907 | 3.135907 3.110273 3.125299 0.008092 0.000704 -0.000273 |
| 238.5 | A | 0.3314 | 3.134854 3.107862 3.122405 0.007498 0.000715 -0.000691 | 3.135403 3.110204 3.126708 0.008467 0.001082 -0.001454 |
| 243.6 | A | 0.3379 | 3.134140 3.108852 3.123191 0.008169 0.000817 -0.000488 | 3.136188 3.109136 3.125874 0.007749 0.000962 -0.001660 |
| 245.8 | A | 0.4236 | 3.136355 3.111993 3.124148 0.007409 0.001222 -0.001347 | 3.134048 3.106161 3.125024 0.008512 0.000594 -0.000800 |
| 259.9 | A | 0.4387 | 3.131730 3.106514 3.122474 0.007542 0.001216 -0.001921 | 3.138788 3.111776 3.126815 0.008387 0.000586 -0.000349 |
| 269.8 | A | 0.3065 | 3.134084 3.109418 3.124368 0.007742 0.000954 -0.001418 | 3.136065 3.108518 3.124682 0.008246 0.000819 -0.000747 |
| 271.0 | A | 0.3823 | 3.136898 3.110867 3.125386 0.008325 0.001693 -0.002912 | 3.133414 3.107257 3.123835 0.007642 0.000129 0.000763 |
| 277.7 | A | 0.3300 | 3.135116 3.108056 3.124780 0.007871 0.001118 -0.001666 | 3.135237 3.110028 3.124353 0.008034 0.000677 -0.000535 |
| 285.6 | A | 0.2227 | 3.133933 3.108836 3.124044 0.007890 0.001138 -0.001238 | 3.136320 3.109144 3.124986 0.008054 0.000652 -0.000916 |
| 338.9 | A | 0.2071 | 3.134777 3.108569 3.124222 0.007937 0.001406 -0.000782 | 3.135493 3.109362 3.124757 0.007992 0.000383 -0.001365 |

So the Raman tensors, in Å²/√amu, are as follows, with one for each partner of a degenerate mode.

| cm⁻¹ | Symmetry | xx | yy | zz | yz | xz | xy |
| --- | --- | --- | --- | --- | --- | --- | --- |
| 24.2 | A | -0.095 | -0.093 | -0.008 | 0.005 | -0.067 | 0.046 |
| 33.6 | A | -0.012 | -0.006 | 0.063 | 0.027 | -0.022 | 0.020 |
| 45.5 | A | 0.115 | 0.026 | 0.109 | -0.006 | 0.035 | -0.040 |
| 47.5 | A | -0.054 | 0.001 | -0.044 | -0.016 | -0.034 | -0.023 |
| 50.4 | A | 0.004 | 0.003 | -0.015 | -0.016 | -0.046 | 0.034 |
| 52.7 | A | 0.041 | 0.043 | 0.053 | -0.004 | -0.063 | -0.010 |
| 54.1 | A | 0.068 | 0.027 | 0.031 | 0.038 | 0.064 | 0.004 |
| 54.5 | A | 0.015 | -0.050 | 0.069 | 0.028 | 0.020 | -0.031 |
| 56.5 | A | -0.020 | 0.035 | -0.041 | -0.080 | 0.006 | -0.005 |
| 58.5 | A | -0.058 | -0.035 | 0.000 | -0.012 | 0.087 | -0.048 |
| 62.9 | A | 0.005 | -0.101 | 0.004 | -0.022 | -0.014 | 0.028 |
| 63.7 | A | 0.045 | 0.110 | -0.047 | -0.008 | 0.031 | -0.015 |
| 67.9 | A | 0.001 | 0.003 | 0.080 | -0.030 | -0.028 | -0.051 |
| 68.4 | A | -0.006 | -0.013 | -0.009 | 0.006 | 0.041 | -0.015 |
| 70.3 | A | -0.003 | -0.059 | 0.092 | 0.054 | 0.004 | 0.035 |
| 71.7 | A | 0.048 | 0.063 | -0.056 | -0.056 | 0.012 | 0.004 |
| 73.3 | A | -0.019 | -0.022 | -0.078 | -0.060 | -0.026 | 0.038 |
| 77.0 | A | 0.045 | -0.069 | 0.088 | 0.056 | 0.002 | -0.010 |
| 79.0 | A | -0.011 | 0.006 | 0.017 | 0.026 | -0.052 | 0.022 |
| 80.1 | A | -0.080 | 0.010 | -0.112 | 0.039 | -0.016 | 0.012 |
| 81.1 | A | -0.073 | -0.013 | -0.096 | -0.021 | 0.010 | 0.034 |
| 84.4 | A | -0.030 | -0.153 | 0.025 | -0.103 | -0.029 | 0.025 |
| 87.0 | A | -0.028 | 0.151 | -0.002 | 0.031 | 0.005 | 0.016 |
| 87.9 | A | -0.159 | 0.090 | 0.099 | -0.038 | 0.056 | -0.003 |
| 90.0 | A | -0.021 | 0.114 | -0.090 | -0.024 | -0.060 | 0.119 |
| 94.6 | A | -0.033 | 0.070 | 0.055 | 0.085 | -0.013 | -0.046 |
| 96.5 | A | 0.076 | 0.052 | -0.118 | -0.072 | -0.003 | -0.051 |
| 97.6 | A | 0.035 | 0.049 | 0.035 | -0.027 | -0.036 | 0.056 |
| 101.7 | A | -0.090 | 0.060 | 0.112 | 0.079 | -0.017 | 0.124 |
| 103.2 | A | 0.043 | -0.072 | -0.041 | 0.031 | -0.028 | 0.050 |
| 104.2 | A | 0.070 | -0.057 | -0.076 | -0.053 | 0.056 | 0.050 |
| 105.7 | A | 0.019 | -0.036 | -0.079 | -0.004 | 0.032 | 0.027 |
| 107.4 | A | 0.011 | -0.025 | 0.008 | -0.023 | -0.007 | -0.009 |
| 108.2 | A | 0.084 | -0.065 | 0.038 | -0.003 | 0.073 | 0.074 |
| 108.8 | A | -0.040 | -0.037 | -0.027 | 0.008 | 0.028 | 0.025 |
| 111.1 | A | -0.109 | -0.010 | -0.023 | 0.143 | -0.082 | -0.109 |
| 112.9 | A | -0.099 | 0.167 | 0.053 | 0.024 | 0.097 | 0.044 |
| 113.4 | A | 0.010 | -0.091 | 0.032 | -0.021 | -0.027 | -0.084 |
| 117.5 | A | 0.125 | -0.090 | 0.022 | 0.044 | 0.076 | 0.077 |
| 118.7 | A | 0.018 | -0.087 | 0.028 | 0.030 | -0.056 | 0.005 |
| 119.9 | A | -0.028 | 0.109 | 0.021 | 0.020 | -0.126 | -0.107 |
| 120.1 | A | -0.014 | 0.051 | 0.022 | -0.040 | 0.108 | 0.103 |
| 121.2 | A | 0.039 | -0.081 | 0.004 | -0.008 | -0.316 | -0.174 |
| 123.3 | A | -0.033 | -0.141 | 0.036 | 0.143 | 0.182 | 0.140 |
| 123.9 | A | -0.032 | 0.323 | -0.138 | -0.068 | 0.132 | 0.044 |
| 126.5 | A | -0.097 | 0.133 | 0.139 | -0.047 | -0.090 | -0.123 |
| 127.9 | A | 0.036 | 0.025 | -0.135 | 0.102 | -0.147 | -0.028 |
| 129.9 | A | -0.050 | 0.113 | 0.042 | -0.111 | -0.069 | 0.105 |
| 134.8 | A | 0.235 | 0.042 | -0.173 | 0.008 | -0.086 | -0.111 |
| 136.5 | A | -0.110 | -0.104 | 0.137 | -0.107 | -0.099 | -0.052 |
| 137.9 | A | -0.066 | 0.063 | -0.010 | 0.043 | -0.190 | -0.113 |
| 140.7 | A | 0.024 | 0.052 | 0.002 | 0.160 | -0.070 | -0.032 |
| 142.9 | A | -0.008 | -0.001 | 0.120 | -0.181 | -0.111 | -0.091 |
| 145.2 | A | 0.045 | 0.040 | -0.026 | -0.150 | 0.303 | -0.027 |
| 146.8 | A | -0.084 | 0.006 | 0.002 | -0.071 | -0.227 | 0.171 |
| 148.0 | A | -0.200 | -0.264 | 0.056 | -0.048 | 0.045 | -0.051 |
| 149.3 | A | -0.134 | -0.208 | 0.227 | -0.039 | -0.139 | -0.014 |
| 150.8 | A | -0.176 | -0.145 | 0.139 | 0.028 | 0.191 | -0.031 |
| 152.6 | A | 0.157 | 0.259 | 0.040 | 0.123 | -0.003 | 0.015 |
| 155.0 | A | 0.134 | -0.179 | -0.241 | 0.017 | -0.026 | 0.008 |
| 157.7 | A | -0.141 | -0.042 | -0.056 | -0.081 | 0.131 | -0.020 |
| 158.4 | A | 0.090 | 0.058 | 0.025 | 0.086 | -0.084 | 0.043 |
| 162.2 | A | 0.062 | 0.065 | 0.130 | -0.021 | 0.287 | -0.150 |
| 163.0 | A | -0.089 | -0.214 | 0.116 | -0.026 | -0.039 | 0.005 |
| 164.5 | A | 0.378 | 0.016 | -0.075 | -0.071 | -0.070 | 0.044 |
| 166.0 | A | 0.076 | 0.057 | -0.031 | -0.003 | -0.002 | -0.006 |
| 169.4 | A | -0.180 | -0.193 | 0.108 | 0.015 | -0.024 | 0.155 |
| 171.6 | A | -0.059 | -0.248 | -0.042 | -0.013 | -0.032 | -0.252 |
| 173.4 | A | -0.032 | -0.104 | -0.048 | 0.010 | -0.052 | 0.157 |
| 176.3 | A | 0.038 | 0.199 | 0.020 | -0.022 | 0.006 | -0.248 |
| 176.5 | A | -0.081 | 0.004 | -0.049 | -0.055 | 0.001 | 0.061 |
| 177.6 | A | -0.066 | 0.032 | -0.036 | 0.040 | 0.111 | -0.105 |
| 180.9 | A | -0.040 | -0.039 | -0.046 | 0.026 | 0.141 | 0.032 |
| 181.5 | A | 0.127 | 0.035 | -0.034 | -0.153 | 0.127 | -0.091 |
| 184.9 | A | 0.067 | -0.169 | -0.076 | -0.129 | -0.066 | 0.236 |
| 185.6 | A | 0.215 | -0.119 | -0.049 | -0.092 | 0.050 | 0.044 |
| 189.9 | A | 0.180 | 0.258 | 0.163 | 0.025 | 0.009 | 0.086 |
| 192.3 | A | 0.020 | 0.055 | -0.012 | 0.049 | 0.035 | 0.030 |
| 194.9 | A | 0.011 | 0.195 | 0.459 | -0.372 | -0.105 | -0.197 |
| 197.5 | A | -0.048 | 0.062 | 0.234 | -0.229 | 0.233 | 0.214 |
| 199.2 | A | -0.164 | 0.355 | -0.028 | 0.009 | -0.016 | 0.022 |
| 200.9 | A | -0.058 | -0.096 | -0.162 | -0.092 | 0.075 | 0.023 |
| 203.5 | A | -0.228 | 0.339 | 0.158 | -0.037 | -0.019 | 0.030 |
| 205.0 | A | 0.182 | -0.042 | -0.048 | 0.085 | 0.011 | -0.013 |
| 207.5 | A | -0.039 | -0.034 | 0.067 | -0.112 | -0.004 | -0.020 |
| 211.9 | A | 0.009 | -0.229 | 0.055 | 0.024 | 0.018 | 0.031 |
| 214.6 | A | -0.486 | 0.474 | -0.211 | 0.107 | 0.019 | -0.048 |
| 216.6 | A | 0.097 | -0.097 | 0.004 | -0.042 | -0.108 | -0.321 |
| 218.0 | A | -0.264 | -0.258 | -0.153 | -0.198 | -0.128 | 0.033 |
| 220.9 | A | 0.040 | 0.010 | 0.264 | 0.168 | -0.098 | -0.131 |
| 221.4 | A | -0.046 | 0.063 | 0.175 | 0.156 | -0.032 | 0.075 |
| 224.8 | A | -0.123 | -0.086 | -0.068 | -0.141 | 0.048 | -0.053 |
| 226.2 | A | -0.123 | 0.667 | 0.111 | -0.028 | -0.018 | 0.005 |
| 231.5 | A | 0.079 | -0.065 | -0.045 | -0.243 | -0.035 | -0.043 |
| 233.0 | A | 0.108 | -0.464 | 0.312 | 0.022 | -0.035 | 0.059 |
| 237.5 | A | -0.194 | -0.290 | -0.178 | -0.030 | 0.046 | -0.191 |
| 238.5 | A | -0.060 | -0.255 | -0.468 | -0.105 | -0.040 | 0.083 |
| 243.6 | A | -0.218 | -0.030 | -0.286 | 0.045 | -0.015 | 0.124 |
| 245.8 | A | 0.196 | 0.496 | -0.075 | -0.094 | 0.053 | -0.046 |
| 259.9 | A | -0.580 | -0.432 | -0.357 | -0.069 | 0.052 | -0.129 |
| 269.8 | A | -0.233 | 0.106 | -0.037 | -0.059 | 0.016 | -0.079 |
| 271.0 | A | 0.328 | 0.340 | 0.146 | 0.064 | 0.148 | -0.347 |
| 277.7 | A | -0.013 | -0.215 | 0.047 | -0.018 | 0.049 | -0.124 |
| 285.6 | A | -0.386 | -0.050 | -0.152 | -0.026 | 0.079 | -0.053 |
| 338.9 | A | -0.125 | -0.138 | -0.093 | -0.010 | 0.179 | 0.100 |

### The lines of a powder

A powder sees only a tensor's mean a and its anisotropy γ, summed in squares over any partners. The activity, here for each primitive cell, is 45a² + 7γ², and the depolarisation ratio is 3γ²/(45a² + 4γ²), which is 0.75 unless the mode keeps the whole symmetry. For the strongest line, at 24 cm⁻¹ (A), a² = 0.0043 and γ² = 0.0272 Å⁴/amu, so 45a² + 7γ² = 0.38. A line's area is the activity times (ν₀ − ν)⁴ (n + 1)/ν, where ν₀ is the laser's 18,797 cm⁻¹ and n is the mode's occupation, here 8.125 at 300 K. These modes include polar ones. Light that is sent straight back makes a wave along its own path, whose field mixes those modes and moves some of their scattering to other frequencies. So the waves were found for 300 directions, and each one's scattering was shared among the modes that it is made of, with a weight of 1/(1 + (Δ/15 cm⁻¹)⁴) for its distance Δ from each. That usually lowers a polar line's activity, and mixing can raise it. The depolarisation ratios are those of the plain tensors. For this line the activity that is seen becomes 0.39. As the share of the light that is sent straight back, this line's is 11.9 × 10⁻⁹ per cm and steradian.

| cm⁻¹ | Symmetry | a² | γ² | Activity (Å⁴/amu) | Activity seen | Depolarisation | Area (strongest = 100) | Kinetic energy and motion |
| --- | --- | --- | --- | --- | --- | --- | --- | --- |
| 24.2 | A | 0.0043 | 0.0272 | 0.383 | 0.393 | 0.27 | 100.0 | Eu 43%, Cl 38% |
| 33.6 | A | 0.0002 | 0.0100 | 0.0797 | 0.0795 | 0.60 | 10.7 | Cl 36%, Mn 23%, Eu 23% |
| 45.5 | A | 0.0070 | 0.0160 | 0.426 | 0.379 | 0.13 | 28.4 | Eu 35%, Cl 30%, Sr 19% |
| 47.5 | A | 0.0010 | 0.0084 | 0.106 | 0.115 | 0.31 | 8.0 | Eu 63%, Cl 20%, Sr 16% |
| 50.4 | A | 0 | 0.0110 | 0.0772 | 0.0887 | 0.74 | 5.5 | Sr 44%, Cl 33%, Eu 21% |
| 52.7 | A | 0.0021 | 0.0123 | 0.180 | 0.183 | 0.26 | 10.4 | Sr 45%, Eu 30%, Cl 24% |
| 54.1 | A | 0.0018 | 0.0181 | 0.206 | 0.220 | 0.36 | 11.9 | Sr 40%, Eu 29%, Cl 29% |
| 54.5 | A | 0.0001 | 0.0170 | 0.125 | 0.107 | 0.69 | 5.7 | Sr 47%, Cl 29%, Eu 21% |
| 56.5 | A | 0.0001 | 0.0241 | 0.172 | 0.164 | 0.72 | 8.2 | Eu 40%, Sr 31%, Cl 26% |
| 58.5 | A | 0.0010 | 0.0323 | 0.270 | 0.257 | 0.56 | 12.0 | Eu 37%, Cl 29%, Sr 28% |
| 62.9 | A | 0.0009 | 0.0155 | 0.150 | 0.132 | 0.45 | 5.4 | Cl 45%, Eu 31%, Sr 21% |
| 63.7 | A | 0.0013 | 0.0224 | 0.215 | 0.207 | 0.46 | 8.3 | Sr 44%, Eu 24%, Cl 22% |
| 67.9 | A | 0.0008 | 0.0189 | 0.167 | 0.138 | 0.51 | 4.9 | Cl 38%, Sr 29%, Eu 26% |
| 68.4 | A | 0.0001 | 0.0058 | 0.0449 | 0.0826 | 0.64 | 2.9 | Sr 30%, Cl 29%, Eu 28% |
| 70.3 | A | 0.0001 | 0.0302 | 0.216 | 0.229 | 0.72 | 7.6 | Sr 40%, Cl 39% |
| 71.7 | A | 0.0003 | 0.0224 | 0.172 | 0.190 | 0.64 | 6.1 | Eu 32%, Cl 31%, Sr 30% |
| 73.3 | A | 0.0016 | 0.0206 | 0.215 | 0.199 | 0.40 | 6.1 | Sr 57%, Cl 29% |
| 77.0 | A | 0.0005 | 0.0294 | 0.227 | 0.210 | 0.64 | 5.9 | Cl 47%, Sr 30%, Eu 16% |
| 79.0 | A | 0 | 0.0122 | 0.0858 | 0.0999 | 0.74 | 2.7 | Sr 43%, Cl 29% |
| 80.1 | A | 0.0037 | 0.0177 | 0.289 | 0.312 | 0.23 | 8.1 | Cl 50%, Sr 20% |
| 81.1 | A | 0.0037 | 0.0106 | 0.240 | 0.245 | 0.15 | 6.2 | Cl 45%, Sr 44% |
| 84.4 | A | 0.0027 | 0.0610 | 0.550 | 0.559 | 0.50 | 13.2 | Cl 42%, Sr 30%, Eu 20% |
| 87.0 | A | 0.0016 | 0.0318 | 0.295 | 0.276 | 0.48 | 6.2 | Cl 52%, Sr 26% |
| 87.9 | A | 0.0001 | 0.0783 | 0.553 | 0.470 | 0.74 | 10.3 | Cl 54%, Sr 25% |
| 90.0 | A | 0 | 0.0872 | 0.610 | 0.645 | 0.75 | 13.6 | Cl 55%, Sr 18% |
| 94.6 | A | 0.0010 | 0.0377 | 0.307 | 0.310 | 0.58 | 6.0 | Cl 60%, Sr 34% |
| 96.5 | A | 0 | 0.0569 | 0.399 | 0.360 | 0.75 | 6.7 | Cl 63%, Sr 17% |
| 97.6 | A | 0.0016 | 0.0157 | 0.181 | 0.288 | 0.35 | 5.2 | Cl 55%, Sr 21% |
| 101.7 | A | 0.0008 | 0.0988 | 0.725 | 0.736 | 0.69 | 12.4 | Cl 72% |
| 103.2 | A | 0.0005 | 0.0233 | 0.188 | 0.200 | 0.59 | 3.3 | Cl 65% |
| 104.2 | A | 0.0004 | 0.0441 | 0.329 | 0.280 | 0.68 | 4.5 | Cl 54%, Sr 27% |
| 105.7 | A | 0.0010 | 0.0126 | 0.134 | 0.186 | 0.39 | 2.9 | Cl 75%, Sr 17% |
| 107.4 | A | 0 | 0.0033 | 0.0229 | 0.177 | 0.74 | 2.7 | Cl 63%, Sr 24% |
| 108.2 | A | 0.0004 | 0.0498 | 0.365 | 0.302 | 0.69 | 4.6 | Cl 57%, Sr 20% |
| 108.8 | A | 0.0012 | 0.0046 | 0.0867 | 0.155 | 0.19 | 2.3 | Cl 69% |
| 111.1 | A | 0.0022 | 0.126 | 0.981 | 0.855 | 0.62 | 12.3 | Cl 65%, Sr 19% |
| 112.9 | A | 0.0016 | 0.0893 | 0.697 | 0.689 | 0.62 | 9.7 | Cl 56%, Sr 28% |
| 113.4 | A | 0.0003 | 0.0377 | 0.276 | 0.523 | 0.70 | 7.3 | Cl 82% |
| 117.5 | A | 0.0004 | 0.0759 | 0.547 | 0.482 | 0.71 | 6.3 | Cl 53%, Sr 17% |
| 118.7 | A | 0.0002 | 0.0243 | 0.178 | 0.319 | 0.69 | 4.1 | Cl 72% |
| 119.9 | A | 0.0012 | 0.0972 | 0.733 | 0.762 | 0.66 | 9.6 | Cl 61%, Sr 15% |
| 120.1 | A | 0.0004 | 0.0748 | 0.540 | 0.475 | 0.71 | 6.0 | Cl 80% |
| 121.2 | A | 0.0002 | 0.402 | 2.82 | 1.84 | 0.75 | 22.7 | Cl 66%, Sr 21% |
| 123.3 | A | 0.0021 | 0.243 | 1.80 | 1.91 | 0.68 | 22.9 | Cl 67%, Sr 22% |
| 123.9 | A | 0.0026 | 0.246 | 1.84 | 1.49 | 0.67 | 17.8 | Cl 65%, Mn 18% |
| 126.5 | A | 0.0034 | 0.131 | 1.07 | 1.33 | 0.58 | 15.2 | Cl 70%, Sr 18% |
| 127.9 | A | 0.0006 | 0.127 | 0.914 | 1.08 | 0.71 | 12.1 | Cl 68%, Sr 20% |
| 129.9 | A | 0.0012 | 0.104 | 0.784 | 1.05 | 0.66 | 11.5 | Cl 76%, Sr 16% |
| 134.8 | A | 0.0012 | 0.185 | 1.34 | 1.41 | 0.70 | 14.5 | Cl 63%, Sr 31% |
| 136.5 | A | 0.0007 | 0.132 | 0.951 | 0.988 | 0.71 | 9.9 | Cl 72%, Sr 19% |
| 137.9 | A | 0 | 0.165 | 1.15 | 1.10 | 0.75 | 10.9 | Cl 61%, Sr 29% |
| 140.7 | A | 0.0007 | 0.0969 | 0.709 | 0.746 | 0.69 | 7.1 | Cl 70%, Sr 18% |
| 142.9 | A | 0.0014 | 0.175 | 1.29 | 1.20 | 0.69 | 11.1 | Cl 62%, Sr 29% |
| 145.2 | A | 0.0004 | 0.349 | 2.46 | 2.55 | 0.74 | 23.0 | Cl 73%, Sr 18% |
| 146.8 | A | 0.0006 | 0.265 | 1.88 | 1.76 | 0.73 | 15.5 | Cl 83% |
| 148.0 | A | 0.0185 | 0.107 | 1.58 | 1.49 | 0.25 | 13.0 | Cl 66%, Sr 19% |
| 149.3 | A | 0.0015 | 0.226 | 1.64 | 1.37 | 0.70 | 11.8 | Cl 77% |
| 150.8 | A | 0.0037 | 0.205 | 1.60 | 1.48 | 0.62 | 12.6 | Cl 79%, Sr 15% |
| 152.6 | A | 0.0231 | 0.0824 | 1.62 | 1.76 | 0.18 | 14.5 | Cl 79% |
| 155.0 | A | 0.0090 | 0.124 | 1.28 | 1.43 | 0.41 | 11.6 | Cl 77% |
| 157.7 | A | 0.0063 | 0.0807 | 0.850 | 0.822 | 0.40 | 6.4 | Cl 73%, Sr 22% |
| 158.4 | A | 0.0033 | 0.0525 | 0.516 | 0.828 | 0.44 | 6.4 | Cl 74%, Sr 17% |
| 162.2 | A | 0.0074 | 0.321 | 2.58 | 2.08 | 0.60 | 15.6 | Cl 86% |
| 163.0 | A | 0.0039 | 0.0899 | 0.803 | 1.12 | 0.51 | 8.3 | Cl 82% |
| 164.5 | A | 0.0113 | 0.208 | 1.96 | 1.30 | 0.47 | 9.5 | Cl 85% |
| 166.0 | A | 0.0012 | 0.0100 | 0.123 | 0.391 | 0.32 | 2.8 | Cl 92% |
| 169.4 | A | 0.0078 | 0.161 | 1.48 | 1.10 | 0.49 | 7.6 | Cl 88% |
| 171.6 | A | 0.0135 | 0.233 | 2.24 | 2.00 | 0.45 | 13.6 | Cl 87% |
| 173.4 | A | 0.0038 | 0.0867 | 0.777 | 1.06 | 0.50 | 7.1 | Cl 84% |
| 176.3 | A | 0.0074 | 0.215 | 1.84 | 1.46 | 0.54 | 9.5 | Cl 89% |
| 176.5 | A | 0.0018 | 0.0260 | 0.262 | 0.713 | 0.43 | 4.6 | Cl 85% |
| 177.6 | A | 0.0005 | 0.0823 | 0.600 | 0.770 | 0.70 | 4.9 | Cl 89% |
| 180.9 | A | 0.0017 | 0.0650 | 0.533 | 0.733 | 0.58 | 4.6 | Cl 86% |
| 181.5 | A | 0.0018 | 0.163 | 1.22 | 1.03 | 0.67 | 6.3 | Cl 82% |
| 184.9 | A | 0.0035 | 0.272 | 2.06 | 1.97 | 0.65 | 11.8 | Cl 89% |
| 185.6 | A | 0.0002 | 0.132 | 0.938 | 1.09 | 0.74 | 6.5 | Cl 86% |
| 189.9 | A | 0.0401 | 0.0321 | 2.03 | 1.93 | 0.05 | 11.1 | Cl 92% |
| 192.3 | A | 0.0004 | 0.0169 | 0.138 | 0.721 | 0.58 | 4.0 | Cl 88% |
| 194.9 | A | 0.0492 | 0.719 | 7.24 | 5.13 | 0.42 | 28.2 | Cl 93% |
| 197.5 | A | 0.0068 | 0.518 | 3.93 | 3.91 | 0.65 | 21.0 | Cl 94% |
| 199.2 | A | 0.0029 | 0.220 | 1.67 | 2.00 | 0.65 | 10.6 | Cl 85% |
| 200.9 | A | 0.0111 | 0.0523 | 0.865 | 1.04 | 0.22 | 5.4 | Cl 93% |
| 203.5 | A | 0.0080 | 0.259 | 2.17 | 1.48 | 0.56 | 7.6 | Cl 88% |
| 205.0 | A | 0.0009 | 0.0742 | 0.562 | 1.10 | 0.66 | 5.6 | Cl 92% |
| 207.5 | A | 0 | 0.0494 | 0.346 | 0.736 | 0.75 | 3.6 | Cl 90% |
| 211.9 | A | 0.0030 | 0.0751 | 0.662 | 1.44 | 0.52 | 6.9 | Cl 86% |
| 214.6 | A | 0.0056 | 0.775 | 5.67 | 5.05 | 0.69 | 23.7 | Cl 88% |
| 216.6 | A | 0 | 0.379 | 2.65 | 2.58 | 0.75 | 11.9 | Cl 91% |
| 218.0 | A | 0.0506 | 0.182 | 3.55 | 2.57 | 0.18 | 11.7 | Cl 85% |
| 220.9 | A | 0.0109 | 0.223 | 2.05 | 1.66 | 0.48 | 7.4 | Cl 90% |
| 221.4 | A | 0.0041 | 0.129 | 1.09 | 1.04 | 0.55 | 4.7 | Cl 93% |
| 224.8 | A | 0.0085 | 0.0773 | 0.923 | 1.67 | 0.34 | 7.3 | Cl 85% |
| 226.2 | A | 0.0478 | 0.498 | 5.64 | 4.79 | 0.36 | 20.7 | Cl 89% |
| 231.5 | A | 0.0001 | 0.204 | 1.43 | 2.68 | 0.75 | 11.2 | Cl 84% |
| 233.0 | A | 0.0002 | 0.501 | 3.52 | 3.66 | 0.75 | 15.0 | Cl 86% |
| 237.5 | A | 0.0487 | 0.130 | 3.10 | 2.57 | 0.14 | 10.3 | Cl 78% |
| 238.5 | A | 0.0680 | 0.184 | 4.35 | 3.85 | 0.15 | 15.2 | Cl 79% |
| 243.6 | A | 0.0318 | 0.106 | 2.17 | 2.49 | 0.17 | 9.5 | Cl 82% |
| 245.8 | A | 0.0424 | 0.286 | 3.91 | 3.45 | 0.28 | 13.0 | Cl 71% |
| 259.9 | A | 0.208 | 0.111 | 10.1 | 8.85 | 0.03 | 30.6 | Cl 69%, Mn 20%; stretches Mn–Cl |
| 269.8 | A | 0.0030 | 0.117 | 0.953 | 2.22 | 0.58 | 7.3 | Cl 70%, Mn 26%; stretches Mn–Cl |
| 271.0 | A | 0.0738 | 0.474 | 6.64 | 4.44 | 0.27 | 14.4 | Cl 62%, Mn 35%; stretches Mn–Cl |
| 277.7 | A | 0.0037 | 0.111 | 0.941 | 1.26 | 0.55 | 3.9 | Cl 66%, Mn 23%; stretches Mn–Cl |
| 285.6 | A | 0.0385 | 0.118 | 2.56 | 2.35 | 0.16 | 7.0 | Cl 94%; stretches Co–Cl and Mn–Cl |
| 338.9 | A | 0.0141 | 0.128 | 1.53 | 1.41 | 0.34 | 3.3 | Cl 79%; stretches Mn–Cl and Co–Cl |

The Raman tensors are static ones, which hold for a laser well below the crystal's electronic transitions. On its k-mesh, r²SCAN+rVV10+U gives a gap of 1.23 eV and a smallest direct gap of 1.24 eV. The HSE06 run for the field gives a gap of 1.79 eV on its own mesh. The laser's 2.33 eV is above every gap calculated here, so the crystal is likely to absorb the light and scatter it resonantly.

These gaps are only a guide to where absorption starts, since semilocal functionals tend to make gaps too small, a k-mesh can miss the band edges, and excitons are left out. The modes' frequencies and symmetries don't depend on the laser, but the strengths are those of scattering far from resonance, and a spectrum measured with this laser may have different ones.

A band gap doesn't give the energies of any transitions within the d shell of Co, the f shell of Eu and the d shell of Mn, which can lie below it. One near the laser's energy could change the lines' strengths.

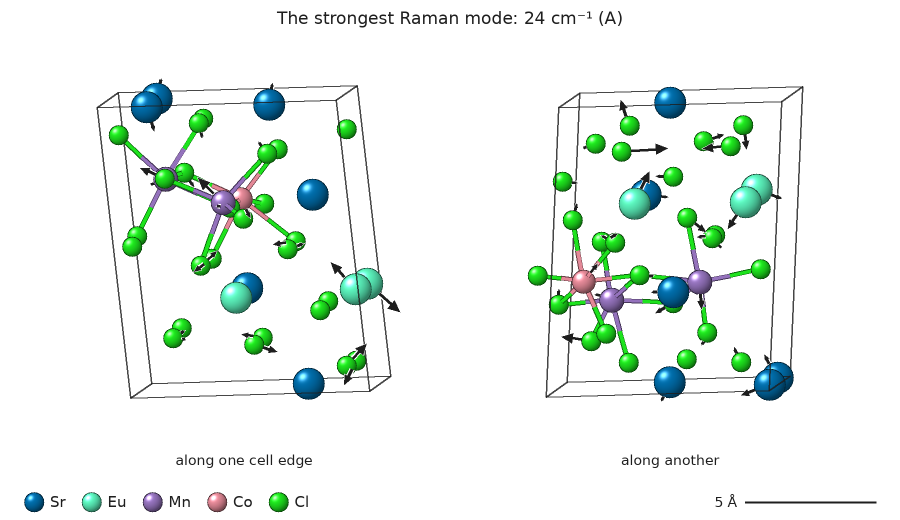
The strongest Raman mode of polymorph S943 of Sr6Eu3Mn2CoCl24, at 24 cm⁻¹ (A). Its kinetic energy and motion: Eu 43%, Cl 38%. The arrows give the atoms' displacements, much enlarged and seen along two edges of the cell. Those under 15% of the largest are left out.

With each line a Lorentzian of 6 cm⁻¹, an assumed width, the spectrum's peaks are as follows, in % of the tallest.

| cm⁻¹ | Height |
| --- | --- |
| 24 | 100.0 |
| 46 | 44.2 |
| 54 | 45.3 |
| 63 | 29.1 |
| 71 | 30.6 |
| 81 | 33.5 |
| 88 | 39.7 |
| 96 | 30.1 |
| 102 | 33.7 |
| 113 | 45.4 |
| 123 | 83.6 |
| 136 | 50.4 |
| 147 | 73.4 |
| 163 | 47.4 |
| 172 | 39.7 |
| 176 | 38.3 |
| 185 | 36.5 |
| 196 | 58.1 |
| 216 | 51.5 |
| 226 | 42.5 |
| 232 | 39.9 |
| 238 | 38.3 |
| 244 | 29.1 |
| 260 | 34.2 |
| 270 | 24.9 |
| 286 | 9.4 |
| 339 | 3.6 |

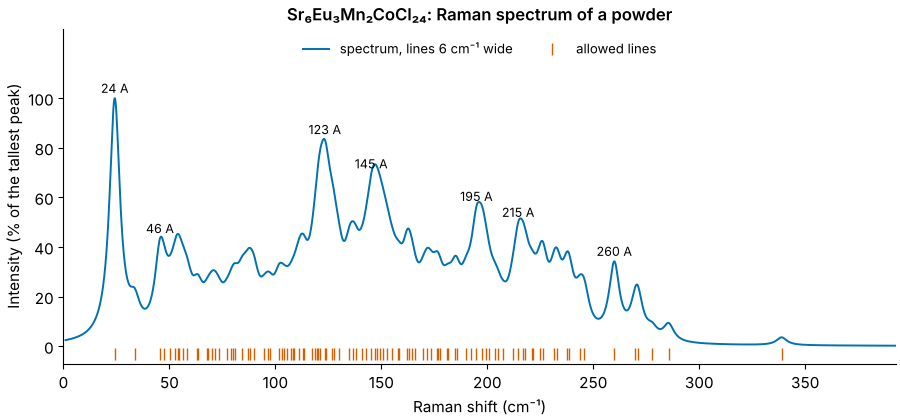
The Stokes Raman spectrum of a powder of polymorph S943 of Sr6Eu3Mn2CoCl24, for a laser at 532 nm and 300 K, with resonance left out, with an assumed width of 6 cm⁻¹. The ticks mark every real line that symmetry allows.

### Error bars

Strong modes were repeated from a mesh of 3×3×2, which returned:

| cm⁻¹ | Symmetry | Q | At +Q | At −Q |
| --- | --- | --- | --- | --- |
| 194.9 | A | 0.5280 | 3.140836 3.115973 3.128653 0.004640 0.000076 -0.002649 | 3.140595 3.113015 3.121907 0.010115 0.001616 0.000267 |
| 121.2 | A | 0.4872 | 3.140828 3.113878 3.125181 0.007286 -0.001300 -0.002375 | 3.140296 3.114974 3.125120 0.007403 0.002984 -0.000011 |

For the mode at 195 cm⁻¹ (A), the tensor above, which is averaged over the symmetry, has a summed square of 0.6266 Å⁴/amu. Times (8πQ/V)², with V = 905.73 Å³, that is 0.0001345 for the change in ε∞. The repeat gives 0.000136, which differs by 2%, rounded up. For the mode at 121 cm⁻¹ (A), the tensor above, which is averaged over the symmetry, has a summed square of 0.2683 Å⁴/amu. Times (8πQ/V)², with V = 905.73 Å³, that is 4.904e-05 for the change in ε∞. The repeat gives 4.941e-05, which differs by 1%, rounded up. The areas are uncertain by about as much.

The error bars are numerical, and rounded up. They leave out the functional's own error, which is usually the larger, and all effects of temperature.


```
Our DFT code, HSE06 with spin, ε∞ of a frozen mode: 36 atoms (P1 at rest), 2×2×2 k-points, 500 eV, 7.6 min (median of 210 runs) on one NVIDIA H100 GPU
Our DFT code, HSE06 with spin, ε∞ of a frozen mode, from a finer mesh: 36 atoms (P1 at rest), 3×3×2 k-points, 500 eV, 21.8 min (median of 4 runs) on one NVIDIA H100 GPU
```

### Limits

The polarisability is the static one. Widths are assumed, and overtones and longitudinal lines are left out.

## The vibrations under pressure: polymorph S943 of Sr6Eu3Mn2CoCl24

The modes are from r²SCAN+rVV10 with a Hubbard U of 4.06 eV on Co, 2.63 eV on Eu and 2.85 eV on Mn, in our DFT code. The log of the vibrations tells of the spins and the U.

Pressure shortens bonds and usually raises their frequencies, and a mode that falls instead may point to a coming distortion. The elastic constants and the atoms' shifts under strain, from strained cells, gave the cell and the atoms for a small pressure of each sign. Each of those cells then had its force constants calculated as the relaxed one had, by displacements of 0.015 Å in r²SCAN+rVV10 with a Hubbard U of 4.06 eV on Co, 2.63 eV on Eu and 2.85 eV on Mn, in our DFT code.

### The squeezed cell

Its vectors, as rows in Å, are:

```
 9.2127   0.0100  -0.0005
-4.5460   8.7456   0.0125
-0.0525  -1.2307  11.0991
```

It returned this stress in GPa, positive in tension:

```
-0.4328  -0.0023   0.0004
-0.0023  -0.4315   0.0019
 0.0004   0.0019  -0.4313
```

So its pressure is +0.4321 GPa from the relaxed cell's -0.0002, at a volume -1.20% from it. The largest force left on an atom is 4.7 meV/Å. Its displaced cells returned these forces in eV/Å, with the shifts in Å:

```
at rest
Cl1 -0.00106 0.00066 -0.00085
Cl2 0.00019 -0.00082 -0.00044
Cl3 -0.00068 -0.00237 -0.00111
Cl4 0.00018 0.00170 0.00051
Cl5 0.00097 -0.00012 -0.00112
Cl6 -0.00095 -0.00186 0.00207
Cl7 0.00085 0.00044 -0.00038
Cl8 -0.00037 0.00056 -0.00071
Cl9 -0.00032 -0.00082 0.00014
Cl10 0.00112 -0.00075 -0.00258
Cl11 -0.00100 0.00085 0.00110
Cl12 0.00067 -0.00164 -0.00020
Cl13 -0.00042 0.00031 -0.00061
Cl14 -0.00121 -0.00074 -0.00045
Cl15 -0.00372 -0.00213 0.00182
Cl16 0.00064 -0.00053 0.00045
Cl17 -0.00182 0.00091 0.00297
Cl18 -0.00026 0.00073 0.00305
Cl19 -0.00141 0.00011 -0.00061
Cl20 0.00234 0.00000 0.00000
Cl21 0.00269 -0.00155 0.00004
Cl22 0.00185 -0.00023 -0.00153
Cl23 0.00161 -0.00161 0.00184
Cl24 -0.00187 -0.00087 0.00043
Mn1 0.00290 -0.00025 -0.00185
Mn2 0.00277 0.00092 -0.00166
Co1 -0.00145 0.00252 -0.00086
Sr1 -0.00297 -0.00107 0.00226
Sr2 0.00160 0.00060 0.00127
Sr3 0.00021 0.00220 0.00023
Sr4 -0.00212 0.00178 -0.00066
Sr5 -0.00003 0.00060 -0.00208
Sr6 0.00211 -0.00014 -0.00026
Eu1 -0.00108 -0.00023 0.00048
Eu2 -0.00073 0.00095 -0.00028
Eu3 0.00078 0.00187 -0.00043

Cl1 moved by 0.01500 0.00002 0.00000
Cl1 -0.02933 0.00197 -0.00199
Cl2 0.00299 -0.00520 0.00021
Cl3 0.00224 0.00194 -0.00182
Cl4 -0.00166 0.00162 0.00050
Cl5 0.00031 0.00004 -0.00114
Cl6 -0.00113 -0.00263 0.00221
Cl7 0.00546 -0.00652 -0.00391
Cl8 0.00042 0.00065 -0.00066
Cl9 0.00167 -0.00095 0.00020
Cl10 0.00115 -0.00059 -0.00231
Cl11 -0.00098 0.00068 0.00086
Cl12 -0.00051 -0.00163 -0.00018
Cl13 0.00065 0.00020 -0.00071
Cl14 0.00279 0.00535 0.00272
Cl15 -0.00357 -0.00220 0.00235
Cl16 -0.00075 -0.00063 0.00036
Cl17 -0.00075 0.00092 0.00296
Cl18 0.00262 0.00390 0.00893
Cl19 0.00142 -0.00278 -0.00674
Cl20 0.00545 -0.00005 -0.00004
Cl21 0.00211 -0.00160 0.00008
Cl22 0.00204 -0.00014 -0.00177
Cl23 0.00153 -0.00089 0.00173
Cl24 -0.00054 -0.00097 0.00047
Mn1 0.00207 -0.00027 -0.00186
Mn2 0.00296 0.00205 -0.00018
Co1 -0.00140 0.00120 -0.00245
Sr1 -0.00433 -0.00106 0.00230
Sr2 0.00223 0.00065 0.00126
Sr3 0.00502 0.00220 0.00163
Sr4 0.00073 0.00176 -0.00046
Sr5 0.00005 0.00059 -0.00210
Sr6 -0.00060 -0.00005 -0.00019
Eu1 0.00304 -0.00033 0.00043
Eu2 -0.00227 0.00478 -0.00346
Eu3 -0.00112 -0.00208 0.00277

Cl1 moved by -0.01500 -0.00002 0.00000
Cl1 0.02728 -0.00061 0.00093
Cl2 -0.00262 0.00362 -0.00109
Cl3 -0.00359 -0.00661 -0.00041
Cl4 0.00201 0.00174 0.00057
Cl5 0.00163 -0.00023 -0.00111
Cl6 -0.00076 -0.00109 0.00193
Cl7 -0.00369 0.00728 0.00308
Cl8 -0.00116 0.00043 -0.00074
Cl9 -0.00232 -0.00067 0.00007
Cl10 0.00109 -0.00091 -0.00286
Cl11 -0.00102 0.00103 0.00133
Cl12 0.00185 -0.00163 -0.00025
Cl13 -0.00149 0.00041 -0.00052
Cl14 -0.00526 -0.00693 -0.00368
Cl15 -0.00386 -0.00205 0.00129
Cl16 0.00202 -0.00041 0.00057
Cl17 -0.00288 0.00090 0.00299
Cl18 -0.00312 -0.00239 -0.00273
Cl19 -0.00426 0.00303 0.00563
Cl20 -0.00077 0.00004 0.00006
Cl21 0.00327 -0.00151 -0.00001
Cl22 0.00166 -0.00031 -0.00129
Cl23 0.00168 -0.00233 0.00195
Cl24 -0.00320 -0.00077 0.00040
Mn1 0.00373 -0.00024 -0.00183
Mn2 0.00257 -0.00021 -0.00314
Co1 -0.00148 0.00383 0.00073
Sr1 -0.00162 -0.00106 0.00222
Sr2 0.00097 0.00053 0.00128
Sr3 -0.00502 0.00227 -0.00157
Sr4 -0.00463 0.00186 -0.00118
Sr5 -0.00012 0.00060 -0.00205
Sr6 0.00483 -0.00025 -0.00034
Eu1 -0.00519 -0.00020 0.00047
Eu2 0.00092 -0.00292 0.00293
Eu3 0.00257 0.00576 -0.00361

Cl1 moved by -0.00692 0.01331 0.00002
Cl1 0.01316 -0.04775 -0.01576
Cl2 -0.00503 0.00461 -0.00164
Cl3 0.00167 -0.00123 -0.00163
Cl4 0.00093 0.00420 -0.00305
Cl5 0.00132 0.00761 -0.00204
Cl6 -0.00139 -0.00077 0.00208
Cl7 -0.00603 0.00802 0.00401
Cl8 -0.00065 0.00298 -0.00143
Cl9 -0.00123 -0.00087 -0.00017
Cl10 0.00135 -0.00044 -0.00244
Cl11 -0.00131 0.00137 0.00146
Cl12 0.00122 -0.00079 -0.00232
Cl13 -0.00089 -0.00005 -0.00037
Cl14 0.00130 0.00046 0.00076
Cl15 -0.00386 -0.00245 0.00151
Cl16 0.00117 0.00009 0.00324
Cl17 -0.00230 0.00063 0.00245
Cl18 -0.00029 -0.00129 0.00155
Cl19 -0.00404 0.00073 0.00354
Cl20 0.00098 -0.00053 0.00013
Cl21 0.00298 -0.00180 0.00111
Cl22 0.00187 -0.00058 -0.00143
Cl23 0.00210 -0.00129 0.00189
Cl24 -0.00250 -0.00072 0.00052
Mn1 0.00325 0.00021 -0.00161
Mn2 0.00333 0.00039 -0.00254
Co1 -0.00205 0.00291 -0.00042
Sr1 -0.00237 -0.00352 0.00204
Sr2 0.00138 -0.00222 0.00048
Sr3 -0.00330 0.00606 -0.00188
Sr4 -0.00269 0.00550 -0.00161
Sr5 -0.00007 -0.00024 -0.00218
Sr6 0.00340 -0.00103 -0.00085
Eu1 -0.00285 0.02039 0.01291
Eu2 0.00338 -0.00160 0.00340
Eu3 -0.00193 0.00297 0.00028

Cl1 moved by 0.00692 -0.01331 -0.00002
Cl1 -0.01533 0.04835 0.01349
Cl2 0.00528 -0.00612 0.00074
Cl3 -0.00304 -0.00352 -0.00060
Cl4 -0.00057 -0.00080 0.00402
Cl5 0.00060 -0.00805 -0.00016
Cl6 -0.00051 -0.00295 0.00207
Cl7 0.00795 -0.00733 -0.00491
Cl8 -0.00008 -0.00186 0.00001
Cl9 0.00058 -0.00078 0.00044
Cl10 0.00089 -0.00106 -0.00272
Cl11 -0.00070 0.00034 0.00073
Cl12 0.00011 -0.00248 0.00193
Cl13 0.00004 0.00067 -0.00085
Cl14 -0.00371 -0.00189 -0.00165
Cl15 -0.00358 -0.00181 0.00214
Cl16 0.00010 -0.00113 -0.00233
Cl17 -0.00132 0.00120 0.00351
Cl18 -0.00027 0.00274 0.00453
Cl19 0.00121 -0.00052 -0.00470
Cl20 0.00372 0.00052 -0.00013
Cl21 0.00240 -0.00132 -0.00101
Cl22 0.00183 0.00013 -0.00163
Cl23 0.00111 -0.00192 0.00180
Cl24 -0.00125 -0.00102 0.00034
Mn1 0.00255 -0.00072 -0.00210
Mn2 0.00222 0.00146 -0.00078
Co1 -0.00084 0.00213 -0.00131
Sr1 -0.00360 0.00139 0.00249
Sr2 0.00185 0.00341 0.00209
Sr3 0.00352 -0.00164 0.00216
Sr4 -0.00151 -0.00194 0.00028
Sr5 0.00001 0.00143 -0.00199
Sr6 0.00084 0.00076 0.00033
Eu1 0.00080 -0.01983 -0.01116
Eu2 -0.00476 0.00342 -0.00392
Eu3 0.00346 0.00072 -0.00112

Cl1 moved by -0.00007 -0.00165 0.01491
Cl1 -0.00246 -0.01076 -0.04616
Cl2 0.00122 -0.00219 -0.00218
Cl3 -0.00173 -0.00372 -0.00282
Cl4 0.00026 -0.00381 0.00558
Cl5 0.00097 -0.00328 -0.00212
Cl6 -0.00131 -0.00192 0.00259
Cl7 -0.00110 0.00272 -0.00103
Cl8 -0.00035 0.00171 -0.00263
Cl9 -0.00014 -0.00188 0.00074
Cl10 0.00103 -0.00049 -0.00154
Cl11 -0.00084 0.00104 0.00210
Cl12 0.00065 -0.00451 0.00462
Cl13 -0.00053 0.00053 0.00013
Cl14 0.00062 0.00147 -0.00100
Cl15 -0.00359 -0.00264 0.00333
Cl16 0.00048 0.00333 0.00757
Cl17 -0.00181 0.00113 0.00409
Cl18 0.00382 0.00357 0.00810
Cl19 -0.00578 0.00281 0.00499
Cl20 0.00235 0.00029 -0.00158
Cl21 0.00266 -0.00157 0.00113
Cl22 0.00172 -0.00086 -0.00012
Cl23 0.00188 -0.00160 0.00236
Cl24 -0.00193 -0.00092 0.00149
Mn1 0.00284 -0.00004 -0.00404
Mn2 0.00247 0.00084 -0.00493
Co1 -0.00115 0.00228 -0.00372
Sr1 -0.00295 0.00020 0.00330
Sr2 0.00158 -0.00021 0.00230
Sr3 0.00183 0.00129 0.00607
Sr4 -0.00185 0.00107 0.00334
Sr5 -0.00006 0.00074 -0.00546
Sr6 0.00215 -0.00064 0.00154
Eu1 -0.00107 0.00873 0.01195
Eu2 -0.00355 0.00320 0.00101
Eu3 0.00370 0.00408 0.00100

Cl1 moved by 0.00007 0.00165 -0.01491
Cl1 0.00043 0.01160 0.04484
Cl2 -0.00080 0.00052 0.00133
Cl3 0.00034 -0.00103 0.00061
Cl4 0.00009 0.00735 -0.00469
Cl5 0.00097 0.00305 -0.00014
Cl6 -0.00058 -0.00180 0.00154
Cl7 0.00278 -0.00181 0.00030
Cl8 -0.00039 -0.00059 0.00121
Cl9 -0.00050 0.00026 -0.00046
Cl10 0.00121 -0.00101 -0.00362
Cl11 -0.00117 0.00067 0.00009
Cl12 0.00070 0.00116 -0.00489
Cl13 -0.00032 0.00008 -0.00135
Cl14 -0.00303 -0.00293 0.00013
Cl15 -0.00385 -0.00161 0.00031
Cl16 0.00080 -0.00449 -0.00687
Cl17 -0.00182 0.00069 0.00186
Cl18 -0.00425 -0.00206 -0.00192
Cl19 0.00287 -0.00254 -0.00612
Cl20 0.00234 -0.00030 0.00159
Cl21 0.00272 -0.00154 -0.00106
Cl22 0.00199 0.00041 -0.00294
Cl23 0.00133 -0.00162 0.00131
Cl24 -0.00181 -0.00082 -0.00062
Mn1 0.00295 -0.00046 0.00034
Mn2 0.00306 0.00101 0.00162
Co1 -0.00173 0.00275 0.00200
Sr1 -0.00299 -0.00235 0.00119
Sr2 0.00162 0.00141 0.00022
Sr3 -0.00181 0.00318 -0.00597
Sr4 -0.00208 0.00255 -0.00496
Sr5 -0.00001 0.00047 0.00131
Sr6 0.00208 0.00035 -0.00204
Eu1 -0.00108 -0.00883 -0.01085
Eu2 0.00215 -0.00135 -0.00150
Eu3 -0.00219 -0.00040 -0.00179

Cl2 moved by 0.01500 0.00002 0.00000
Cl1 0.00175 -0.00372 -0.00030
Cl2 -0.03785 0.00098 0.00318
Cl3 0.00244 -0.00217 -0.00118
Cl4 0.00564 -0.00073 -0.00653
Cl5 0.00587 -0.00752 -0.00466
Cl6 -0.00191 -0.00201 0.00188
Cl7 0.00010 0.00075 -0.00042
Cl8 0.00436 0.00695 0.00254
Cl9 0.00317 0.00257 0.00649
Cl10 0.00186 -0.00062 -0.00229
Cl11 -0.00178 0.00096 0.00128
Cl12 0.00066 -0.00194 -0.00042
Cl13 -0.00050 0.00107 -0.00073
Cl14 -0.00041 -0.00095 -0.00043
Cl15 -0.00426 -0.00217 0.00188
Cl16 0.00051 -0.00134 0.00043
Cl17 -0.00179 0.00113 0.00328
Cl18 0.00221 0.00030 0.00319
Cl19 -0.00291 -0.00023 -0.00009
Cl20 0.00478 0.00461 -0.00096
Cl21 0.00263 -0.00156 0.00082
Cl22 0.00288 -0.00033 -0.00142
Cl23 0.00254 -0.00187 0.00150
Cl24 -0.00196 -0.00078 0.00017
Mn1 0.00293 -0.00139 -0.00335
Mn2 0.00376 0.00085 -0.00168
Co1 -0.00235 0.00236 -0.00098
Sr1 -0.00506 -0.00561 0.00503
Sr2 0.00165 0.00382 -0.00111
Sr3 0.00470 0.00202 0.00021
Sr4 -0.00510 0.00188 -0.00066
Sr5 0.00001 0.00079 -0.00187
Sr6 0.00917 0.00044 -0.00383
Eu1 0.00269 0.00031 0.00164
Eu2 0.00011 0.00110 -0.00030
Eu3 -0.00055 0.00202 -0.00031

Cl2 moved by -0.01500 -0.00002 0.00000
Cl1 -0.00386 0.00497 -0.00139
Cl2 0.03835 -0.00261 -0.00479
Cl3 -0.00383 -0.00256 -0.00105
Cl4 -0.00523 0.00408 0.00739
Cl5 -0.00399 0.00739 0.00248
Cl6 0.00002 -0.00172 0.00225
Cl7 0.00160 0.00008 -0.00034
Cl8 -0.00504 -0.00572 -0.00389
Cl9 -0.00383 -0.00424 -0.00631
Cl10 0.00038 -0.00088 -0.00287
Cl11 -0.00022 0.00075 0.00093
Cl12 0.00068 -0.00134 0.00003
Cl13 -0.00035 -0.00046 -0.00049
Cl14 -0.00201 -0.00051 -0.00047
Cl15 -0.00317 -0.00209 0.00177
Cl16 0.00076 0.00029 0.00047
Cl17 -0.00185 0.00069 0.00268
Cl18 -0.00273 0.00115 0.00292
Cl19 0.00009 0.00047 -0.00117
Cl20 -0.00009 -0.00467 0.00097
Cl21 0.00273 -0.00155 -0.00072
Cl22 0.00083 -0.00012 -0.00163
Cl23 0.00067 -0.00134 0.00218
Cl24 -0.00177 -0.00097 0.00070
Mn1 0.00286 0.00089 -0.00037
Mn2 0.00179 0.00100 -0.00164
Co1 -0.00055 0.00268 -0.00076
Sr1 -0.00082 0.00348 -0.00051
Sr2 0.00137 -0.00251 0.00357
Sr3 -0.00427 0.00238 0.00027
Sr4 0.00085 0.00170 -0.00065
Sr5 -0.00009 0.00041 -0.00230
Sr6 -0.00545 -0.00082 0.00385
Eu1 -0.00437 -0.00085 -0.00027
Eu2 -0.00157 0.00082 -0.00025
Eu3 0.00211 0.00169 -0.00056

Cl2 moved by -0.00692 0.01331 0.00002
Cl1 -0.00620 0.00593 -0.00195
Cl2 0.01944 -0.04120 -0.01228
Cl3 -0.00230 -0.00301 -0.00093
Cl4 -0.00358 0.00130 0.00470
Cl5 -0.00735 0.00871 0.00384
Cl6 -0.00083 -0.00181 0.00361
Cl7 0.00151 0.00808 -0.00115
Cl8 0.00210 0.00121 0.00033
Cl9 -0.00045 -0.00311 -0.00141
Cl10 0.00060 -0.00102 -0.00308
Cl11 -0.00064 0.00068 -0.00007
Cl12 0.00055 -0.00110 0.00019
Cl13 0.00010 0.00053 -0.00065
Cl14 -0.00172 0.00114 -0.00068
Cl15 -0.00332 -0.00229 0.00224
Cl16 -0.00012 0.00081 0.00065
Cl17 -0.00174 0.00111 0.00316
Cl18 -0.00139 0.00094 0.00276
Cl19 -0.00089 0.00158 -0.00467
Cl20 0.00541 0.00199 -0.00077
Cl21 0.00268 -0.00174 -0.00050
Cl22 0.00143 -0.00011 -0.00151
Cl23 0.00121 -0.00194 0.00212
Cl24 -0.00172 -0.00117 0.00050
Mn1 0.00254 -0.00001 -0.00146
Mn2 0.00223 0.00241 -0.00069
Co1 -0.00104 0.00295 -0.00065
Sr1 -0.00527 0.00006 0.00308
Sr2 0.00382 -0.00056 0.00401
Sr3 -0.00204 0.01428 0.00715
Sr4 -0.00070 0.00083 -0.00101
Sr5 0.00035 0.00022 -0.00238
Sr6 0.00010 0.00347 -0.00004
Eu1 -0.00311 0.00313 -0.00058
Eu2 -0.00142 -0.00175 -0.00122
Eu3 0.00178 -0.00060 -0.00065

Cl2 moved by 0.00692 -0.01331 -0.00002
Cl1 0.00422 -0.00475 0.00028
Cl2 -0.01899 0.03990 0.01187
Cl3 0.00092 -0.00173 -0.00129
Cl4 0.00395 0.00213 -0.00373
Cl5 0.00904 -0.00873 -0.00594
Cl6 -0.00106 -0.00192 0.00052
Cl7 0.00022 -0.00702 0.00035
Cl8 -0.00286 -0.00014 -0.00176
Cl9 -0.00016 0.00148 0.00172
Cl10 0.00163 -0.00050 -0.00210
Cl11 -0.00136 0.00103 0.00226
Cl12 0.00079 -0.00218 -0.00057
Cl13 -0.00095 0.00008 -0.00059
Cl14 -0.00071 -0.00263 -0.00021
Cl15 -0.00412 -0.00195 0.00140
Cl16 0.00140 -0.00187 0.00024
Cl17 -0.00190 0.00071 0.00279
Cl18 0.00086 0.00054 0.00334
Cl19 -0.00193 -0.00137 0.00350
Cl20 -0.00074 -0.00199 0.00079
Cl21 0.00269 -0.00137 0.00058
Cl22 0.00228 -0.00034 -0.00155
Cl23 0.00200 -0.00129 0.00155
Cl24 -0.00202 -0.00057 0.00036
Mn1 0.00326 -0.00050 -0.00225
Mn2 0.00331 -0.00056 -0.00261
Co1 -0.00185 0.00210 -0.00107
Sr1 -0.00064 -0.00216 0.00141
Sr2 -0.00081 0.00192 -0.00159
Sr3 0.00246 -0.01062 -0.00729
Sr4 -0.00355 0.00271 -0.00030
Sr5 -0.00042 0.00099 -0.00177
Sr6 0.00410 -0.00377 -0.00047
Eu1 0.00117 -0.00363 0.00171
Eu2 -0.00007 0.00366 0.00064
Eu3 -0.00019 0.00432 -0.00023

Cl2 moved by -0.00007 -0.00165 0.01491
Cl1 0.00004 -0.00072 -0.00261
Cl2 0.00423 -0.00702 -0.04332
Cl3 -0.00058 -0.00214 -0.00308
Cl4 -0.00692 0.00401 0.00558
Cl5 -0.00124 0.00237 -0.00193
Cl6 -0.00183 -0.00009 0.00634
Cl7 0.00076 -0.00323 -0.00154
Cl8 0.00160 0.00271 -0.00139
Cl9 0.00516 0.00256 0.00595
Cl10 0.00118 -0.00071 -0.00132
Cl11 -0.00077 0.00050 0.00401
Cl12 0.00080 -0.00193 0.00032
Cl13 -0.00031 0.00049 -0.00022
Cl14 -0.00102 -0.00039 -0.00197
Cl15 -0.00384 -0.00257 0.00339
Cl16 0.00033 -0.00030 0.00111
Cl17 -0.00192 0.00101 0.00388
Cl18 0.00000 -0.00067 0.00402
Cl19 -0.00118 -0.00391 0.00642
Cl20 0.00107 -0.00169 -0.00168
Cl21 0.00287 -0.00159 0.00131
Cl22 0.00196 -0.00041 -0.00015
Cl23 0.00145 -0.00117 0.00275
Cl24 -0.00210 -0.00136 0.00170
Mn1 0.00313 -0.00079 -0.00483
Mn2 0.00288 0.00048 -0.00600
Co1 -0.00151 0.00290 -0.00317
Sr1 0.00049 0.00214 0.00282
Sr2 -0.00095 0.00280 0.00340
Sr3 0.00029 0.00665 0.00860
Sr4 -0.00209 0.00097 0.00119
Sr5 0.00020 0.00054 -0.00493
Sr6 -0.00233 -0.00193 0.00824
Eu1 0.00012 -0.00064 0.00582
Eu2 -0.00082 0.00029 0.00082
Eu3 0.00085 0.00282 0.00043

Cl2 moved by 0.00007 0.00165 -0.01491
Cl1 -0.00220 0.00206 0.00090
Cl2 -0.00366 0.00594 0.04210
Cl3 -0.00078 -0.00259 0.00085
Cl4 0.00742 -0.00066 -0.00465
Cl5 0.00320 -0.00264 -0.00034
Cl6 -0.00008 -0.00358 -0.00212
Cl7 0.00094 0.00411 0.00080
Cl8 -0.00236 -0.00161 -0.00005
Cl9 -0.00593 -0.00426 -0.00576
Cl10 0.00106 -0.00079 -0.00384
Cl11 -0.00124 0.00122 -0.00186
Cl12 0.00055 -0.00136 -0.00072
Cl13 -0.00053 0.00012 -0.00100
Cl14 -0.00140 -0.00109 0.00108
Cl15 -0.00359 -0.00169 0.00027
Cl16 0.00094 -0.00075 -0.00020
Cl17 -0.00171 0.00080 0.00206
Cl18 -0.00053 0.00212 0.00209
Cl19 -0.00163 0.00400 -0.00747
Cl20 0.00364 0.00171 0.00167
Cl21 0.00251 -0.00152 -0.00123
Cl22 0.00175 -0.00005 -0.00291
Cl23 0.00176 -0.00204 0.00093
Cl24 -0.00164 -0.00039 -0.00083
Mn1 0.00266 0.00029 0.00112
Mn2 0.00266 0.00137 0.00268
Co1 -0.00138 0.00214 0.00144
Sr1 -0.00642 -0.00426 0.00164
Sr2 0.00405 -0.00153 -0.00096
Sr3 0.00015 -0.00258 -0.00831
Sr4 -0.00215 0.00261 -0.00253
Sr5 -0.00026 0.00066 0.00077
Sr6 0.00606 0.00156 -0.00836
Eu1 -0.00191 0.00012 -0.00458
Eu2 -0.00064 0.00161 -0.00136
Eu3 0.00071 0.00092 -0.00127

Cl3 moved by 0.01500 0.00002 0.00000
Cl1 0.00184 0.00480 -0.00141
Cl2 0.00334 -0.00101 -0.00035
Cl3 -0.03527 -0.00333 -0.00542
Cl4 0.00584 0.00395 0.00699
Cl5 0.00565 0.00734 0.00246
Cl6 0.00008 -0.00155 0.00232
Cl7 0.00163 0.00065 -0.00040
Cl8 0.00433 -0.00620 -0.00425
Cl9 0.00341 -0.00419 -0.00629
Cl10 0.00045 -0.00083 -0.00276
Cl11 -0.00014 0.00069 0.00089
Cl12 0.00073 -0.00134 0.00004
Cl13 -0.00061 -0.00044 -0.00045
Cl14 -0.00198 -0.00095 -0.00048
Cl15 -0.00274 -0.00205 0.00173
Cl16 0.00056 0.00024 0.00048
Cl17 -0.00178 0.00067 0.00266
Cl18 -0.00182 0.00102 0.00249
Cl19 0.00081 0.00051 -0.00070
Cl20 0.00498 -0.00441 0.00098
Cl21 0.00256 -0.00155 -0.00063
Cl22 0.00131 -0.00019 -0.00160
Cl23 0.00081 -0.00151 0.00214
Cl24 -0.00192 -0.00096 0.00069
Mn1 0.00311 0.00091 -0.00042
Mn2 0.00170 0.00098 -0.00178
Co1 -0.00066 0.00271 -0.00079
Sr1 -0.00499 0.00357 -0.00050
Sr2 0.00079 -0.00311 0.00404
Sr3 -0.00288 0.00210 0.00028
Sr4 0.00233 0.00211 -0.00050
Sr5 -0.00005 0.00042 -0.00234
Sr6 0.00835 -0.00055 0.00268
Eu1 0.00078 -0.00104 0.00101
Eu2 -0.00219 0.00074 -0.00031
Eu3 0.00163 0.00179 -0.00049

Cl3 moved by -0.01500 -0.00002 0.00000
Cl1 -0.00398 -0.00354 -0.00029
Cl2 -0.00293 -0.00064 -0.00053
Cl3 0.03380 -0.00142 0.00254
Cl4 -0.00555 -0.00058 -0.00612
Cl5 -0.00366 -0.00747 -0.00464
Cl6 -0.00198 -0.00216 0.00182
Cl7 0.00007 0.00026 -0.00037
Cl8 -0.00513 0.00744 0.00291
Cl9 -0.00403 0.00252 0.00646
Cl10 0.00179 -0.00068 -0.00238
Cl11 -0.00186 0.00101 0.00130
Cl12 0.00062 -0.00194 -0.00043
Cl13 -0.00024 0.00106 -0.00078
Cl14 -0.00044 -0.00057 -0.00042
Cl15 -0.00470 -0.00220 0.00192
Cl16 0.00072 -0.00129 0.00042
Cl17 -0.00186 0.00115 0.00330
Cl18 0.00130 0.00046 0.00356
Cl19 -0.00363 -0.00032 -0.00050
Cl20 -0.00029 0.00436 -0.00097
Cl21 0.00283 -0.00156 0.00073
Cl22 0.00239 -0.00026 -0.00145
Cl23 0.00239 -0.00172 0.00153
Cl24 -0.00183 -0.00079 0.00019
Mn1 0.00269 -0.00142 -0.00330
Mn2 0.00384 0.00087 -0.00154
Co1 -0.00224 0.00234 -0.00093
Sr1 -0.00103 -0.00569 0.00501
Sr2 0.00257 0.00439 -0.00155
Sr3 0.00331 0.00232 0.00019
Sr4 -0.00658 0.00145 -0.00081
Sr5 -0.00001 0.00078 -0.00183
Sr6 -0.00365 0.00019 -0.00272
Eu1 -0.00335 0.00052 0.00031
Eu2 0.00073 0.00115 -0.00026
Eu3 -0.00007 0.00195 -0.00036

Cl3 moved by -0.00692 0.01331 0.00002
Cl1 0.00139 0.00186 -0.00143
Cl2 -0.00108 -0.00128 -0.00033
Cl3 0.01443 -0.04130 -0.01086
Cl4 -0.00125 -0.00082 -0.00163
Cl5 0.00463 0.00182 0.00050
Cl6 -0.00146 -0.00241 0.00213
Cl7 0.00060 0.00205 -0.00060
Cl8 -0.00785 0.00798 0.00396
Cl9 -0.00348 -0.00003 0.00432
Cl10 0.00150 -0.00082 -0.00346
Cl11 -0.00125 0.00070 0.00084
Cl12 0.00070 -0.00141 0.00001
Cl13 -0.00109 0.00141 -0.00065
Cl14 -0.00097 0.00673 -0.00124
Cl15 -0.00421 -0.00209 0.00195
Cl16 0.00169 0.00022 0.00068
Cl17 -0.00191 0.00134 0.00351
Cl18 0.00062 0.00175 -0.00069
Cl19 -0.00244 -0.00007 -0.00078
Cl20 -0.00292 0.00569 -0.00162
Cl21 0.00279 -0.00173 0.00020
Cl22 0.00195 -0.00047 -0.00121
Cl23 0.00224 -0.00185 0.00277
Cl24 -0.00194 -0.00107 0.00027
Mn1 0.00314 -0.00103 -0.00289
Mn2 0.00324 0.00119 -0.00150
Co1 -0.00169 0.00402 -0.00004
Sr1 0.00132 -0.00426 0.00578
Sr2 -0.00089 0.00213 0.00203
Sr3 0.00156 0.00140 -0.00018
Sr4 -0.00388 0.01423 0.00701
Sr5 -0.00036 0.00040 -0.00223
Sr6 -0.00171 0.00388 -0.00275
Eu1 -0.00178 0.00383 -0.00015
Eu2 -0.00030 -0.00125 -0.00050
Eu3 0.00067 -0.00076 -0.00126

Cl3 moved by 0.00692 -0.01331 -0.00002
Cl1 -0.00351 -0.00053 -0.00026
Cl2 0.00146 -0.00036 -0.00053
Cl3 -0.01580 0.03696 0.00892
Cl4 0.00164 0.00421 0.00266
Cl5 -0.00268 -0.00211 -0.00275
Cl6 -0.00044 -0.00131 0.00201
Cl7 0.00110 -0.00117 -0.00016
Cl8 0.00688 -0.00667 -0.00523
Cl9 0.00286 -0.00160 -0.00409
Cl10 0.00074 -0.00069 -0.00171
Cl11 -0.00076 0.00100 0.00135
Cl12 0.00064 -0.00188 -0.00040
Cl13 0.00024 -0.00079 -0.00059
Cl14 -0.00143 -0.00802 0.00030
Cl15 -0.00322 -0.00216 0.00169
Cl16 -0.00042 -0.00129 0.00021
Cl17 -0.00172 0.00049 0.00244
Cl18 -0.00116 -0.00027 0.00682
Cl19 -0.00037 0.00030 -0.00043
Cl20 0.00775 -0.00584 0.00167
Cl21 0.00259 -0.00137 -0.00013
Cl22 0.00176 0.00002 -0.00186
Cl23 0.00097 -0.00137 0.00090
Cl24 -0.00180 -0.00068 0.00059
Mn1 0.00265 0.00051 -0.00082
Mn2 0.00230 0.00065 -0.00181
Co1 -0.00120 0.00101 -0.00168
Sr1 -0.00729 0.00215 -0.00127
Sr2 0.00411 -0.00089 0.00048
Sr3 -0.00115 0.00298 0.00066
Sr4 -0.00046 -0.01131 -0.00888
Sr5 0.00029 0.00080 -0.00192
Sr6 0.00613 -0.00418 0.00242
Eu1 -0.00042 -0.00429 0.00113
Eu2 -0.00112 0.00315 -0.00008
Eu3 0.00086 0.00450 0.00037

Cl3 moved by -0.00007 -0.00165 0.01491
Cl1 -0.00224 -0.00068 -0.00257
Cl2 0.00009 -0.00058 -0.00240
Cl3 -0.00444 -0.01022 -0.04119
Cl4 0.00706 0.00380 0.00504
Cl5 0.00327 0.00247 -0.00187
Cl6 -0.00087 -0.00133 0.00294
Cl7 0.00077 0.00075 -0.00195
Cl8 -0.00275 0.00317 -0.00126
Cl9 -0.00591 0.00240 0.00575
Cl10 0.00080 -0.00102 0.00021
Cl11 -0.00099 0.00082 0.00228
Cl12 0.00052 -0.00193 0.00037
Cl13 -0.00067 0.00052 -0.00012
Cl14 -0.00119 -0.00430 -0.00150
Cl15 -0.00385 -0.00208 0.00312
Cl16 0.00106 -0.00017 0.00111
Cl17 -0.00168 0.00099 0.00392
Cl18 -0.00055 -0.00345 0.01057
Cl19 -0.00160 -0.00126 0.00037
Cl20 0.00368 -0.00159 -0.00161
Cl21 0.00239 -0.00162 0.00130
Cl22 0.00195 -0.00087 0.00017
Cl23 0.00232 -0.00050 0.00535
Cl24 -0.00159 -0.00137 0.00172
Mn1 0.00257 -0.00070 -0.00485
Mn2 0.00285 0.00136 -0.00427
Co1 -0.00149 0.00203 -0.00499
Sr1 -0.00644 0.00222 0.00298
Sr2 0.00457 0.00312 0.00315
Sr3 0.00022 0.00133 0.00230
Sr4 -0.00213 0.00697 0.00805
Sr5 -0.00018 0.00050 -0.00483
Sr6 0.00526 -0.00161 0.00705
Eu1 -0.00088 -0.00040 0.00467
Eu2 -0.00075 0.00186 0.00051
Eu3 0.00082 0.00132 0.00049

Cl3 moved by 0.00007 0.00165 -0.01491
Cl1 0.00014 0.00202 0.00086
Cl2 0.00029 -0.00106 0.00153
Cl3 0.00292 0.00608 0.03866
Cl4 -0.00683 -0.00045 -0.00409
Cl5 -0.00135 -0.00274 -0.00040
Cl6 -0.00102 -0.00238 0.00120
Cl7 0.00094 0.00014 0.00120
Cl8 0.00202 -0.00208 -0.00019
Cl9 0.00539 -0.00410 -0.00555
Cl10 0.00145 -0.00047 -0.00540
Cl11 -0.00102 0.00089 -0.00009
Cl12 0.00083 -0.00136 -0.00077
Cl13 -0.00018 0.00010 -0.00110
Cl14 -0.00122 0.00282 0.00062
Cl15 -0.00359 -0.00218 0.00052
Cl16 0.00021 -0.00089 -0.00021
Cl17 -0.00196 0.00082 0.00202
Cl18 0.00001 0.00478 -0.00428
Cl19 -0.00121 0.00145 -0.00158
Cl20 0.00099 0.00161 0.00159
Cl21 0.00298 -0.00149 -0.00122
Cl22 0.00176 0.00041 -0.00321
Cl23 0.00091 -0.00269 -0.00160
Cl24 -0.00215 -0.00037 -0.00085
Mn1 0.00323 0.00020 0.00114
Mn2 0.00269 0.00049 0.00095
Co1 -0.00140 0.00301 0.00326
Sr1 0.00047 -0.00434 0.00148
Sr2 -0.00129 -0.00186 -0.00070
Sr3 0.00020 0.00308 -0.00186
Sr4 -0.00213 -0.00377 -0.00956
Sr5 0.00010 0.00069 0.00067
Sr6 -0.00059 0.00125 -0.00720
Eu1 -0.00158 -0.00011 -0.00345
Eu2 -0.00071 0.00005 -0.00105
Eu3 0.00074 0.00241 -0.00133

Cl4 moved by 0.01500 0.00002 0.00000
Cl1 -0.00290 0.00057 -0.00081
Cl2 0.00560 -0.00221 -0.00771
Cl3 0.00504 -0.00103 0.00612
Cl4 -0.05081 0.00155 0.00272
Cl5 0.00146 -0.00010 -0.00112
Cl6 -0.00088 -0.00202 0.00205
Cl7 0.00033 -0.00113 -0.00003
Cl8 -0.00068 0.00061 -0.00063
Cl9 0.00202 -0.00079 0.00014
Cl10 0.00354 0.00122 -0.00419
Cl11 0.00258 -0.00284 0.00341
Cl12 0.00031 -0.00167 -0.00013
Cl13 0.00074 0.00021 -0.00088
Cl14 -0.00155 0.00114 -0.00078
Cl15 0.00158 0.00137 0.00714
Cl16 -0.00062 -0.00085 0.00034
Cl17 -0.00110 0.00088 0.00299
Cl18 -0.00026 0.00072 0.00296
Cl19 -0.00141 0.00015 -0.00045
Cl20 0.00394 0.00000 -0.00013
Cl21 0.00174 -0.00164 0.00012
Cl22 0.00847 -0.00344 -0.00839
Cl23 0.00171 -0.00147 0.00189
Cl24 -0.00078 -0.00085 0.00049
Mn1 -0.00074 -0.00011 -0.00194
Mn2 0.00245 0.00186 -0.00460
Co1 -0.00168 0.00157 0.00094
Sr1 -0.00118 -0.00067 0.00254
Sr2 -0.00054 0.00066 0.00145
Sr3 0.01362 0.00989 -0.00388
Sr4 0.01019 -0.00469 0.00341
Sr5 -0.00099 0.00065 -0.00223
Sr6 -0.00036 -0.00014 -0.00033
Eu1 0.00108 -0.00022 0.00034
Eu2 -0.00071 0.00130 -0.00036
Eu3 0.00078 0.00151 -0.00046

Cl4 moved by -0.01500 -0.00002 0.00000
Cl1 0.00077 0.00078 -0.00092
Cl2 -0.00527 0.00060 0.00697
Cl3 -0.00635 -0.00367 -0.00821
Cl4 0.05119 0.00338 -0.00217
Cl5 0.00048 -0.00014 -0.00112
Cl6 -0.00102 -0.00170 0.00209
Cl7 0.00138 0.00198 -0.00073
Cl8 -0.00006 0.00050 -0.00080
Cl9 -0.00266 -0.00084 0.00013
Cl10 -0.00128 -0.00268 -0.00100
Cl11 -0.00463 0.00463 -0.00126
Cl12 0.00103 -0.00161 -0.00027
Cl13 -0.00159 0.00037 -0.00034
Cl14 -0.00088 -0.00265 -0.00013
Cl15 -0.00908 -0.00571 -0.00361
Cl16 0.00190 -0.00016 0.00057
Cl17 -0.00253 0.00093 0.00295
Cl18 -0.00027 0.00074 0.00315
Cl19 -0.00140 0.00006 -0.00076
Cl20 0.00075 -0.00001 0.00015
Cl21 0.00363 -0.00147 -0.00002
Cl22 -0.00468 0.00290 0.00517
Cl23 0.00149 -0.00175 0.00179
Cl24 -0.00296 -0.00090 0.00038
Mn1 0.00654 -0.00039 -0.00176
Mn2 0.00306 -0.00002 0.00127
Co1 -0.00120 0.00346 -0.00267
Sr1 -0.00477 -0.00164 0.00192
Sr2 0.00374 0.00052 0.00110
Sr3 -0.01392 -0.00619 0.00466
Sr4 -0.01374 0.00762 -0.00445
Sr5 0.00092 0.00055 -0.00194
Sr6 0.00459 -0.00015 -0.00019
Eu1 -0.00323 -0.00024 0.00064
Eu2 -0.00074 0.00061 -0.00020
Eu3 0.00078 0.00223 -0.00041

Cl4 moved by -0.00692 0.01331 0.00002
Cl1 -0.00028 0.00318 -0.00556
Cl2 -0.00446 -0.00171 0.00488
Cl3 -0.00132 -0.00444 -0.00269
Cl4 0.02237 -0.07185 -0.01052
Cl5 0.00074 0.00018 -0.00099
Cl6 -0.00116 -0.00164 0.00200
Cl7 -0.00101 0.00347 0.00009
Cl8 -0.00020 0.00076 0.00068
Cl9 -0.00132 -0.00176 0.00036
Cl10 0.00283 -0.00016 -0.00338
Cl11 -0.00711 0.00538 -0.00229
Cl12 0.00081 -0.00134 -0.00025
Cl13 -0.00117 0.00326 -0.00140
Cl14 0.00118 0.00094 0.00026
Cl15 -0.00268 -0.00332 0.00255
Cl16 0.00097 0.01037 0.00280
Cl17 -0.00207 0.00127 0.00347
Cl18 -0.00029 0.00033 0.00299
Cl19 -0.00137 -0.00030 -0.00082
Cl20 0.00176 0.00010 -0.00089
Cl21 0.00327 -0.00155 -0.00125
Cl22 -0.00456 0.00119 0.00472
Cl23 0.00174 -0.00153 0.00173
Cl24 -0.00248 -0.00155 0.00038
Mn1 0.00431 -0.00086 -0.00157
Mn2 0.00380 0.00280 0.00098
Co1 -0.00204 0.00457 -0.00080
Sr1 -0.00296 0.03591 0.01181
Sr2 0.00273 -0.00046 0.00114
Sr3 0.00026 0.00623 -0.00052
Sr4 -0.01210 0.01095 -0.00462
Sr5 0.00058 -0.00125 -0.00273
Sr6 0.00326 0.00030 -0.00044
Eu1 -0.00206 0.00163 0.00087
Eu2 -0.00005 -0.00018 -0.00040
Eu3 0.00008 0.00105 -0.00056

Cl4 moved by 0.00692 -0.01331 -0.00002
Cl1 -0.00186 -0.00187 0.00390
Cl2 0.00484 0.00004 -0.00572
Cl3 -0.00011 -0.00028 0.00042
Cl4 -0.02322 0.07406 0.01063
Cl5 0.00120 -0.00043 -0.00125
Cl6 -0.00073 -0.00208 0.00214
Cl7 0.00269 -0.00259 -0.00084
Cl8 -0.00054 0.00035 -0.00208
Cl9 0.00070 0.00012 -0.00009
Cl10 -0.00061 -0.00137 -0.00179
Cl11 0.00497 -0.00356 0.00439
Cl12 0.00054 -0.00194 -0.00013
Cl13 0.00034 -0.00262 0.00014
Cl14 -0.00356 -0.00238 -0.00115
Cl15 -0.00469 -0.00089 0.00115
Cl16 0.00028 -0.01172 -0.00195
Cl17 -0.00156 0.00055 0.00249
Cl18 -0.00023 0.00114 0.00311
Cl19 -0.00144 0.00051 -0.00038
Cl20 0.00295 -0.00010 0.00091
Cl21 0.00210 -0.00157 0.00134
Cl22 0.00836 -0.00165 -0.00790
Cl23 0.00147 -0.00169 0.00195
Cl24 -0.00126 -0.00020 0.00049
Mn1 0.00145 0.00034 -0.00212
Mn2 0.00170 -0.00091 -0.00432
Co1 -0.00083 0.00047 -0.00093
Sr1 -0.00275 -0.03595 -0.00663
Sr2 0.00049 0.00169 0.00139
Sr3 0.00012 -0.00187 0.00101
Sr4 0.00891 -0.00815 0.00369
Sr5 -0.00064 0.00244 -0.00141
Sr6 0.00097 -0.00059 -0.00007
Eu1 -0.00009 -0.00209 0.00011
Eu2 -0.00140 0.00207 -0.00018
Eu3 0.00147 0.00268 -0.00032

Cl4 moved by -0.00007 -0.00165 0.01491
Cl1 -0.00107 -0.00369 0.00449
Cl2 -0.00656 0.00051 0.00460
Cl3 0.00562 -0.00120 0.00337
Cl4 0.00295 0.00049 -0.03136
Cl5 0.00096 0.00027 -0.00069
Cl6 -0.00089 -0.00197 0.00295
Cl7 0.00099 0.00003 -0.00075
Cl8 -0.00037 0.00101 -0.00042
Cl9 -0.00029 -0.00079 -0.00104
Cl10 -0.00055 -0.00201 -0.00233
Cl11 0.00201 -0.00175 0.00160
Cl12 0.00066 -0.00186 0.00076
Cl13 -0.00033 0.00072 -0.00202
Cl14 -0.00130 -0.00123 -0.00076
Cl15 0.00210 0.00167 0.00523
Cl16 0.00067 -0.00053 -0.00096
Cl17 -0.00181 0.00132 0.00428
Cl18 -0.00024 0.00087 0.00419
Cl19 -0.00140 0.00022 0.00063
Cl20 0.00231 -0.00033 0.00040
Cl21 0.00231 -0.00239 0.00311
Cl22 -0.00512 0.00313 0.00311
Cl23 0.00147 -0.00178 0.00267
Cl24 -0.00176 -0.00120 0.00094
Mn1 0.00288 -0.00054 -0.00112
Mn2 0.00018 0.00152 -0.00549
Co1 -0.00003 0.00305 -0.00302
Sr1 -0.00256 0.00852 0.00641
Sr2 0.00145 0.00008 0.00383
Sr3 -0.00620 -0.00340 0.00591
Sr4 0.00297 -0.00245 0.00449
Sr5 -0.00009 0.00097 -0.00304
Sr6 0.00215 0.00027 -0.00258
Eu1 -0.00112 -0.00085 -0.00379
Eu2 -0.00134 0.00116 -0.00173
Eu3 0.00139 0.00207 -0.00190

Cl4 moved by 0.00007 0.00165 -0.01491
Cl1 -0.00105 0.00488 -0.00607
Cl2 0.00680 -0.00212 -0.00540
Cl3 -0.00686 -0.00350 -0.00554
Cl4 -0.00260 0.00332 0.03260
Cl5 0.00098 -0.00052 -0.00156
Cl6 -0.00101 -0.00175 0.00119
Cl7 0.00073 0.00085 -0.00002
Cl8 -0.00037 0.00011 -0.00101
Cl9 -0.00036 -0.00085 0.00132
Cl10 0.00281 0.00052 -0.00283
Cl11 -0.00405 0.00349 0.00060
Cl12 0.00069 -0.00143 -0.00115
Cl13 -0.00052 -0.00012 0.00080
Cl14 -0.00113 -0.00025 -0.00015
Cl15 -0.00966 -0.00601 -0.00163
Cl16 0.00061 -0.00047 0.00188
Cl17 -0.00183 0.00049 0.00166
Cl18 -0.00029 0.00059 0.00191
Cl19 -0.00142 -0.00002 -0.00185
Cl20 0.00238 0.00032 -0.00041
Cl21 0.00308 -0.00068 -0.00312
Cl22 0.00899 -0.00367 -0.00625
Cl23 0.00175 -0.00144 0.00101
Cl24 -0.00198 -0.00054 -0.00007
Mn1 0.00292 0.00003 -0.00260
Mn2 0.00540 0.00032 0.00220
Co1 -0.00288 0.00199 0.00130
Sr1 -0.00338 -0.01079 -0.00206
Sr2 0.00176 0.00111 -0.00128
Sr3 0.00648 0.00770 -0.00551
Sr4 -0.00710 0.00594 -0.00587
Sr5 0.00002 0.00022 -0.00113
Sr6 0.00208 -0.00055 0.00206
Eu1 -0.00104 0.00039 0.00476
Eu2 -0.00013 0.00074 0.00118
Eu3 0.00018 0.00166 0.00105

Cl5 moved by 0.01500 0.00002 0.00000
Cl1 -0.00172 0.00072 -0.00085
Cl2 0.00515 -0.00755 -0.00342
Cl3 0.00396 0.00412 0.00193
Cl4 0.00067 0.00170 0.00050
Cl5 -0.06600 0.00229 -0.00127
Cl6 0.00326 -0.00619 0.01102
Cl7 0.00936 0.00566 -0.00896
Cl8 0.00122 0.00063 -0.00069
Cl9 -0.00057 -0.00087 0.00013
Cl10 0.00084 -0.00064 -0.00294
Cl11 -0.00119 0.00070 0.00128
Cl12 -0.00160 -0.00158 -0.00014
Cl13 0.00036 0.00037 -0.00071
Cl14 0.00684 -0.00598 0.00860
Cl15 -0.00371 -0.00209 0.00186
Cl16 0.00022 -0.00049 0.00043
Cl17 0.00051 0.00091 0.00298
Cl18 -0.00052 0.00200 0.00350
Cl19 -0.00181 -0.00129 -0.00108
Cl20 0.00328 -0.00016 0.00014
Cl21 0.00368 -0.00155 0.00003
Cl22 0.00186 -0.00024 -0.00159
Cl23 0.00484 0.00291 -0.00620
Cl24 -0.00236 -0.00087 0.00042
Mn1 0.00298 -0.00029 -0.00183
Mn2 0.00257 0.00207 -0.00172
Co1 -0.00180 0.00089 -0.00051
Sr1 -0.00596 -0.00105 0.00225
Sr2 0.00430 0.00050 0.00080
Sr3 0.00048 0.00444 0.00049
Sr4 -0.00195 -0.00042 -0.00091
Sr5 0.00171 0.00058 -0.00215
Sr6 0.00456 -0.00015 -0.00027
Eu1 -0.00292 -0.00021 0.00046
Eu2 0.01298 0.00929 0.00316
Eu3 0.01651 -0.00821 -0.00475

Cl5 moved by -0.01500 -0.00002 0.00000
Cl1 -0.00040 0.00057 -0.00085
Cl2 -0.00471 0.00577 0.00248
Cl3 -0.00536 -0.00897 -0.00422
Cl4 -0.00032 0.00171 0.00051
Cl5 0.06797 -0.00400 -0.00163
Cl6 -0.00511 0.00240 -0.00672
Cl7 -0.00750 -0.00464 0.00798
Cl8 -0.00197 0.00047 -0.00073
Cl9 -0.00008 -0.00074 0.00015
Cl10 0.00141 -0.00086 -0.00220
Cl11 -0.00083 0.00102 0.00092
Cl12 0.00294 -0.00174 -0.00030
Cl13 -0.00121 0.00025 -0.00052
Cl14 -0.00940 0.00463 -0.00972
Cl15 -0.00373 -0.00216 0.00179
Cl16 0.00106 -0.00058 0.00047
Cl17 -0.00415 0.00090 0.00299
Cl18 0.00000 -0.00051 0.00260
Cl19 -0.00100 0.00153 -0.00013
Cl20 0.00140 0.00017 -0.00014
Cl21 0.00170 -0.00156 0.00005
Cl22 0.00185 -0.00021 -0.00147
Cl23 -0.00165 -0.00619 0.01001
Cl24 -0.00138 -0.00087 0.00044
Mn1 0.00282 -0.00023 -0.00189
Mn2 0.00297 -0.00022 -0.00161
Co1 -0.00109 0.00415 -0.00122
Sr1 0.00002 -0.00108 0.00227
Sr2 -0.00110 0.00075 0.00190
Sr3 -0.00006 -0.00005 -0.00002
Sr4 -0.00229 0.00397 -0.00041
Sr5 -0.00178 0.00062 -0.00202
Sr6 -0.00033 -0.00004 -0.00025
Eu1 0.00077 -0.00026 0.00052
Eu2 -0.01364 -0.00672 -0.00335
Eu3 -0.01581 0.01270 0.00429

Cl5 moved by -0.00692 0.01331 0.00002
Cl1 -0.00063 0.00862 -0.00283
Cl2 -0.00859 0.00742 0.00364
Cl3 0.00374 0.00002 0.00042
Cl4 -0.00003 0.00202 0.00089
Cl5 0.03537 -0.06614 -0.00460
Cl6 -0.00583 -0.00023 -0.00601
Cl7 0.00142 -0.00170 -0.00025
Cl8 -0.00117 -0.00063 -0.00105
Cl9 -0.00023 -0.00022 0.00068
Cl10 0.00147 -0.00090 -0.00245
Cl11 -0.00117 0.00083 0.00105
Cl12 0.00185 0.00207 0.00856
Cl13 -0.00083 0.00059 -0.00078
Cl14 -0.00976 0.00206 -0.00905
Cl15 -0.00385 -0.00172 0.00199
Cl16 0.00084 -0.00087 0.00037
Cl17 -0.00296 0.00109 0.00495
Cl18 0.00087 0.00140 0.00267
Cl19 -0.00219 0.00210 -0.00057
Cl20 0.00174 0.00214 0.00037
Cl21 0.00226 -0.00134 -0.00003
Cl22 0.00198 0.00021 -0.00138
Cl23 0.00272 -0.00363 0.00160
Cl24 -0.00166 -0.00050 -0.00016
Mn1 0.00286 -0.00130 -0.00263
Mn2 0.00308 -0.00034 -0.00150
Co1 -0.00147 0.00254 -0.00072
Sr1 -0.00157 0.00079 0.00230
Sr2 0.00019 0.00361 0.00668
Sr3 0.00073 -0.00084 0.00011
Sr4 -0.00279 0.00085 -0.00063
Sr5 -0.00085 0.00245 -0.00226
Sr6 0.00081 0.02239 -0.00616
Eu1 -0.00023 -0.00135 0.00101
Eu2 -0.00097 0.00368 0.00061
Eu3 -0.01515 0.01477 0.00514

Cl5 moved by 0.00692 -0.01331 -0.00002
Cl1 -0.00146 -0.00710 0.00107
Cl2 0.00922 -0.00929 -0.00466
Cl3 -0.00511 -0.00472 -0.00265
Cl4 0.00039 0.00139 0.00011
Cl5 -0.03217 0.06669 0.00131
Cl6 0.00399 -0.00347 0.01026
Cl7 0.00017 0.00253 -0.00043
Cl8 0.00041 0.00175 -0.00037
Cl9 -0.00042 -0.00140 -0.00040
Cl10 0.00077 -0.00061 -0.00270
Cl11 -0.00084 0.00088 0.00116
Cl12 -0.00047 -0.00534 -0.00884
Cl13 -0.00002 0.00001 -0.00044
Cl14 0.00719 -0.00353 0.00799
Cl15 -0.00358 -0.00253 0.00166
Cl16 0.00044 -0.00020 0.00053
Cl17 -0.00071 0.00072 0.00103
Cl18 -0.00141 0.00005 0.00344
Cl19 -0.00060 -0.00188 -0.00063
Cl20 0.00294 -0.00216 -0.00039
Cl21 0.00312 -0.00176 0.00012
Cl22 0.00173 -0.00066 -0.00167
Cl23 0.00053 0.00045 0.00202
Cl24 -0.00208 -0.00124 0.00104
Mn1 0.00293 0.00079 -0.00110
Mn2 0.00245 0.00218 -0.00184
Co1 -0.00142 0.00248 -0.00101
Sr1 -0.00436 -0.00296 0.00222
Sr2 0.00296 -0.00237 -0.00406
Sr3 -0.00031 0.00525 0.00038
Sr4 -0.00146 0.00274 -0.00069
Sr5 0.00079 -0.00125 -0.00191
Sr6 0.00333 -0.02423 0.00618
Eu1 -0.00194 0.00087 -0.00006
Eu2 -0.00049 -0.00180 -0.00114
Eu3 0.01553 -0.01031 -0.00552

Cl5 moved by -0.00007 -0.00165 0.01491
Cl1 -0.00108 -0.00138 -0.00170
Cl2 -0.00256 0.00219 -0.00116
Cl3 0.00200 0.00059 -0.00179
Cl4 0.00017 0.00180 0.00091
Cl5 0.00107 0.00512 -0.09112
Cl6 0.00706 -0.00674 0.01126
Cl7 -0.00796 -0.00382 0.00449
Cl8 -0.00041 0.00033 -0.00188
Cl9 -0.00029 0.00077 0.00105
Cl10 0.00211 -0.00036 -0.00001
Cl11 -0.00210 0.00127 0.00349
Cl12 0.00085 0.00624 0.00997
Cl13 -0.00039 -0.00030 0.00062
Cl14 0.00811 -0.00536 0.00545
Cl15 -0.00402 -0.00233 0.00261
Cl16 0.00059 -0.00131 0.00170
Cl17 -0.00182 0.00105 0.00372
Cl18 -0.00063 0.00065 0.00276
Cl19 -0.00108 0.00011 -0.00083
Cl20 0.00228 -0.00052 -0.00186
Cl21 0.00256 -0.00200 0.00072
Cl22 0.00214 -0.00050 -0.00076
Cl23 -0.00533 -0.00729 0.01142
Cl24 -0.00178 -0.00132 0.00115
Mn1 0.00289 0.00001 -0.00386
Mn2 0.00307 0.00140 -0.00378
Co1 -0.00157 0.00376 -0.00315
Sr1 -0.00299 -0.00226 0.00184
Sr2 0.00087 0.00586 0.03793
Sr3 0.00018 0.00297 -0.00018
Sr4 -0.00209 0.00253 -0.00110
Sr5 -0.00005 0.00120 -0.00628
Sr6 0.00211 -0.01112 0.00645
Eu1 -0.00111 0.00014 0.00307
Eu2 0.00213 0.00346 0.00450
Eu3 -0.00291 0.00512 0.00435

Cl5 moved by 0.00007 0.00165 -0.01491
Cl1 -0.00104 0.00268 0.00003
Cl2 0.00295 -0.00383 0.00032
Cl3 -0.00338 -0.00533 -0.00040
Cl4 0.00018 0.00160 0.00011
Cl5 0.00080 -0.00479 0.09109
Cl6 -0.00871 0.00291 -0.00694
Cl7 0.00985 0.00478 -0.00532
Cl8 -0.00033 0.00080 0.00048
Cl9 -0.00035 -0.00244 -0.00078
Cl10 0.00010 -0.00114 -0.00518
Cl11 0.00012 0.00043 -0.00132
Cl12 0.00050 -0.00927 -0.01016
Cl13 -0.00045 0.00092 -0.00186
Cl14 -0.01074 0.00397 -0.00645
Cl15 -0.00342 -0.00193 0.00103
Cl16 0.00069 0.00026 -0.00081
Cl17 -0.00182 0.00077 0.00219
Cl18 0.00011 0.00080 0.00333
Cl19 -0.00174 0.00009 -0.00039
Cl20 0.00241 0.00050 0.00188
Cl21 0.00282 -0.00111 -0.00064
Cl22 0.00156 0.00005 -0.00231
Cl23 0.00832 0.00394 -0.00755
Cl24 -0.00196 -0.00042 -0.00029
Mn1 0.00290 -0.00050 0.00018
Mn2 0.00248 0.00047 0.00048
Co1 -0.00133 0.00130 0.00145
Sr1 -0.00295 0.00013 0.00265
Sr2 0.00239 -0.00518 -0.03789
Sr3 0.00023 0.00142 0.00063
Sr4 -0.00215 0.00103 -0.00024
Sr5 -0.00002 -0.00002 0.00217
Sr6 0.00212 0.01058 -0.00703
Eu1 -0.00104 -0.00061 -0.00210
Eu2 -0.00354 -0.00153 -0.00511
Eu3 0.00443 -0.00136 -0.00528

Cl6 moved by 0.01500 0.00002 0.00000
Cl1 -0.00125 0.00006 -0.00129
Cl2 -0.00078 -0.00119 -0.00136
Cl3 0.00035 -0.00240 -0.00104
Cl4 0.00025 0.00150 0.00054
Cl5 0.00513 -0.00346 0.00639
Cl6 -0.05234 0.00589 0.00618
Cl7 0.00047 0.00045 -0.00078
Cl8 0.00364 0.00249 -0.00472
Cl9 -0.00040 -0.00070 -0.00016
Cl10 0.00241 0.00018 -0.00277
Cl11 -0.00220 0.00119 0.00123
Cl12 0.00236 -0.00572 0.00064
Cl13 -0.00037 0.00039 -0.00051
Cl14 -0.00042 -0.00070 -0.00059
Cl15 -0.00377 -0.00229 0.00197
Cl16 0.00029 -0.00160 -0.00167
Cl17 0.00031 0.00337 0.00373
Cl18 0.00061 0.00108 0.00311
Cl19 -0.00267 -0.00273 -0.00100
Cl20 0.00223 0.00093 0.00019
Cl21 0.01594 -0.00903 0.00632
Cl22 0.00244 -0.00041 -0.00141
Cl23 0.00514 -0.00105 0.00218
Cl24 0.00128 0.00540 -0.00297
Mn1 0.00277 -0.00220 -0.00236
Mn2 0.00590 0.00234 -0.00312
Co1 -0.00544 0.00227 -0.00053
Sr1 -0.00313 -0.00103 0.00319
Sr2 0.00198 0.00007 0.00099
Sr3 0.00006 0.00262 0.00065
Sr4 -0.00193 0.00187 -0.00039
Sr5 0.01649 -0.00462 -0.01428
Sr6 0.00848 0.00138 0.00116
Eu1 -0.00474 0.00359 0.00324
Eu2 0.00259 -0.00054 -0.00005
Eu3 -0.00166 0.00255 -0.00071

Cl6 moved by -0.01500 -0.00002 0.00000
Cl1 -0.00088 0.00124 -0.00041
Cl2 0.00116 -0.00044 0.00050
Cl3 -0.00171 -0.00232 -0.00119
Cl4 0.00010 0.00191 0.00047
Cl5 -0.00323 0.00327 -0.00876
Cl6 0.05104 -0.00950 -0.00268
Cl7 0.00123 0.00043 0.00003
Cl8 -0.00432 -0.00133 0.00321
Cl9 -0.00024 -0.00093 0.00043
Cl10 -0.00017 -0.00168 -0.00238
Cl11 0.00019 0.00053 0.00093
Cl12 -0.00100 0.00247 -0.00102
Cl13 -0.00047 0.00022 -0.00072
Cl14 -0.00199 -0.00078 -0.00031
Cl15 -0.00366 -0.00196 0.00168
Cl16 0.00099 0.00055 0.00259
Cl17 -0.00392 -0.00150 0.00222
Cl18 -0.00113 0.00037 0.00299
Cl19 -0.00016 0.00301 -0.00019
Cl20 0.00246 -0.00095 -0.00018
Cl21 -0.01026 0.00569 -0.00603
Cl22 0.00127 -0.00005 -0.00164
Cl23 -0.00200 -0.00216 0.00150
Cl24 -0.00503 -0.00724 0.00389
Mn1 0.00302 0.00170 -0.00135
Mn2 -0.00034 -0.00053 -0.00017
Co1 0.00252 0.00277 -0.00118
Sr1 -0.00280 -0.00111 0.00133
Sr2 0.00120 0.00112 0.00155
Sr3 0.00036 0.00177 -0.00019
Sr4 -0.00232 0.00170 -0.00092
Sr5 -0.01718 0.00611 0.01092
Sr6 -0.00453 -0.00194 -0.00193
Eu1 0.00264 -0.00405 -0.00228
Eu2 -0.00403 0.00242 -0.00052
Eu3 0.00320 0.00116 -0.00017

Cl6 moved by -0.00692 0.01331 0.00002
Cl1 -0.00166 0.00166 -0.00063
Cl2 0.00050 -0.00065 0.00156
Cl3 -0.00088 -0.00275 -0.00072
Cl4 0.00000 0.00194 0.00041
Cl5 -0.00478 0.00105 -0.00902
Cl6 0.02988 -0.04740 0.00358
Cl7 0.00116 0.00004 -0.00134
Cl8 -0.00064 -0.00109 -0.00003
Cl9 -0.00019 -0.00073 0.00007
Cl10 -0.00006 -0.00206 -0.00290
Cl11 -0.00007 -0.00056 -0.00128
Cl12 -0.00592 0.00579 -0.00075
Cl13 -0.00033 0.00045 -0.00070
Cl14 -0.00178 -0.00059 -0.00076
Cl15 -0.00359 -0.00074 0.00143
Cl16 0.00077 0.00038 0.00201
Cl17 0.00010 0.00225 0.00347
Cl18 -0.00032 0.00226 0.00387
Cl19 -0.00229 0.01663 0.00341
Cl20 0.00312 0.00069 0.00010
Cl21 -0.01186 0.00426 -0.00545
Cl22 0.00208 0.00104 -0.00197
Cl23 -0.00024 -0.00313 0.00165
Cl24 0.00354 0.00205 -0.00183
Mn1 0.00260 -0.00185 -0.00210
Mn2 0.00290 -0.00373 0.00366
Co1 0.00017 0.00235 -0.00130
Sr1 -0.00278 -0.00043 0.00250
Sr2 0.00117 0.00177 0.00236
Sr3 0.00049 0.00127 0.00007
Sr4 -0.00239 0.00102 -0.00061
Sr5 -0.01181 0.00843 0.00696
Sr6 0.00008 0.00327 -0.00036
Eu1 0.00335 -0.00148 -0.00251
Eu2 -0.00291 0.00883 -0.00273
Eu3 0.00261 -0.00029 -0.00012

Cl6 moved by 0.00692 -0.01331 -0.00002
Cl1 -0.00046 -0.00035 -0.00108
Cl2 -0.00013 -0.00098 -0.00242
Cl3 -0.00047 -0.00197 -0.00150
Cl4 0.00035 0.00147 0.00061
Cl5 0.00668 -0.00132 0.00668
Cl6 -0.03156 0.04353 0.00046
Cl7 0.00054 0.00083 0.00058
Cl8 -0.00014 0.00220 -0.00135
Cl9 -0.00045 -0.00090 0.00021
Cl10 0.00231 0.00056 -0.00226
Cl11 -0.00195 0.00230 0.00345
Cl12 0.00710 -0.00886 0.00037
Cl13 -0.00052 0.00016 -0.00053
Cl14 -0.00064 -0.00089 -0.00014
Cl15 -0.00386 -0.00352 0.00222
Cl16 0.00051 -0.00144 -0.00112
Cl17 -0.00374 -0.00044 0.00248
Cl18 -0.00020 -0.00080 0.00223
Cl19 -0.00052 -0.01692 -0.00476
Cl20 0.00157 -0.00069 -0.00010
Cl21 0.01761 -0.00749 0.00571
Cl22 0.00163 -0.00150 -0.00109
Cl23 0.00347 -0.00009 0.00203
Cl24 -0.00731 -0.00375 0.00268
Mn1 0.00319 0.00133 -0.00160
Mn2 0.00268 0.00548 -0.00695
Co1 -0.00310 0.00269 -0.00042
Sr1 -0.00316 -0.00172 0.00201
Sr2 0.00203 -0.00057 0.00018
Sr3 -0.00006 0.00313 0.00040
Sr4 -0.00185 0.00254 -0.00071
Sr5 0.01130 -0.00713 -0.01060
Sr6 0.00411 -0.00363 -0.00020
Eu1 -0.00545 0.00095 0.00345
Eu2 0.00155 -0.00630 0.00180
Eu3 -0.00104 0.00406 -0.00073

Cl6 moved by -0.00007 -0.00165 0.01491
Cl1 -0.00083 0.00065 -0.00032
Cl2 0.00002 0.00079 0.00374
Cl3 -0.00047 -0.00212 -0.00027
Cl4 0.00018 0.00160 0.00139
Cl5 0.01012 -0.00455 0.00793
Cl6 0.00330 0.00715 -0.04376
Cl7 0.00084 0.00061 0.00128
Cl8 -0.00457 -0.00095 0.00223
Cl9 -0.00030 -0.00079 0.00115
Cl10 0.00038 -0.00118 -0.00134
Cl11 -0.00075 -0.00064 0.00936
Cl12 0.00090 -0.00080 -0.00297
Cl13 -0.00029 0.00025 0.00003
Cl14 -0.00095 -0.00108 0.00099
Cl15 -0.00391 -0.00295 0.00209
Cl16 0.00071 0.00055 0.00300
Cl17 -0.00175 0.00066 0.00117
Cl18 -0.00014 -0.00033 0.00088
Cl19 -0.00141 0.00117 -0.00372
Cl20 0.00199 0.00020 0.00057
Cl21 0.01136 -0.00496 0.00083
Cl22 0.00160 -0.00078 -0.00126
Cl23 0.00093 -0.00155 -0.00033
Cl24 -0.00782 -0.00671 0.00233
Mn1 0.00277 0.00119 -0.00203
Mn2 0.00077 0.00710 -0.00132
Co1 -0.00120 0.00281 0.00047
Sr1 -0.00365 -0.00133 -0.00095
Sr2 0.00233 0.00056 -0.00327
Sr3 0.00056 0.00166 -0.00190
Sr4 -0.00242 0.00160 -0.00252
Sr5 -0.01289 0.00480 0.01241
Sr6 0.00290 0.00007 0.00509
Eu1 0.00222 -0.00321 0.00144
Eu2 -0.00111 -0.00247 0.00611
Eu3 0.00061 0.00297 0.00147

Cl6 moved by 0.00007 0.00165 -0.01491
Cl1 -0.00129 0.00066 -0.00137
Cl2 0.00036 -0.00247 -0.00470
Cl3 -0.00089 -0.00262 -0.00195
Cl4 0.00018 0.00181 -0.00038
Cl5 -0.00843 0.00442 -0.01035
Cl6 -0.00427 -0.01137 0.04775
Cl7 0.00087 0.00028 -0.00203
Cl8 0.00391 0.00209 -0.00368
Cl9 -0.00035 -0.00085 -0.00088
Cl10 0.00186 -0.00033 -0.00383
Cl11 -0.00126 0.00231 -0.00695
Cl12 0.00049 -0.00254 0.00257
Cl13 -0.00056 0.00036 -0.00126
Cl14 -0.00147 -0.00039 -0.00189
Cl15 -0.00353 -0.00131 0.00155
Cl16 0.00057 -0.00161 -0.00209
Cl17 -0.00190 0.00114 0.00477
Cl18 -0.00039 0.00179 0.00524
Cl19 -0.00141 -0.00086 0.00253
Cl20 0.00270 -0.00020 -0.00055
Cl21 -0.00590 0.00183 -0.00078
Cl22 0.00210 0.00032 -0.00180
Cl23 0.00230 -0.00166 0.00400
Cl24 0.00400 0.00491 -0.00146
Mn1 0.00302 -0.00169 -0.00166
Mn2 0.00477 -0.00530 -0.00189
Co1 -0.00168 0.00223 -0.00219
Sr1 -0.00230 -0.00081 0.00546
Sr2 0.00089 0.00063 0.00580
Sr3 -0.00013 0.00275 0.00237
Sr4 -0.00182 0.00196 0.00120
Sr5 0.01210 -0.00331 -0.01600
Sr6 0.00117 -0.00050 -0.00572
Eu1 -0.00434 0.00273 -0.00053
Eu2 -0.00029 0.00480 -0.00692
Eu3 0.00094 0.00074 -0.00237

Cl7 moved by 0.01500 0.00002 0.00000
Cl1 0.00349 -0.00477 -0.00336
Cl2 -0.00056 -0.00047 -0.00049
Cl3 0.00009 -0.00225 -0.00118
Cl4 -0.00035 -0.00067 0.00038
Cl5 0.00933 0.00491 -0.00937
Cl6 -0.00132 -0.00170 0.00207
Cl7 -0.07274 0.00739 0.00190
Cl8 0.00711 -0.00505 0.00803
Cl9 -0.00054 0.00074 0.00067
Cl10 0.00250 -0.00056 -0.00247
Cl11 -0.00232 0.00123 0.00145
Cl12 0.00053 -0.00179 -0.00028
Cl13 0.00335 0.00467 -0.00729
Cl14 0.00074 -0.00056 -0.00023
Cl15 -0.00314 -0.00209 0.00184
Cl16 0.00766 -0.00449 0.00932
Cl17 -0.00210 0.00101 0.00275
Cl18 -0.00038 0.00070 0.00303
Cl19 -0.00118 0.00015 -0.00056
Cl20 0.00701 0.00559 0.00333
Cl21 0.00271 -0.00150 0.00004
Cl22 0.00161 -0.00006 -0.00155
Cl23 0.00229 -0.00133 0.00162
Cl24 -0.00183 -0.00078 0.00035
Mn1 0.00293 -0.00211 -0.00110
Mn2 0.00290 0.00077 -0.00165
Co1 -0.00150 0.00230 -0.00076
Sr1 0.01864 -0.01384 -0.00677
Sr2 0.01453 0.00812 0.00435
Sr3 -0.00160 0.00240 0.00025
Sr4 0.00004 0.00140 -0.00078
Sr5 0.00008 -0.00019 -0.00314
Sr6 0.00235 -0.00242 -0.00042
Eu1 -0.00082 0.00208 0.00073
Eu2 0.00261 0.00107 -0.00016
Eu3 -0.00214 0.00205 -0.00055

Cl7 moved by -0.01500 -0.00002 0.00000
Cl1 -0.00566 0.00620 0.00172
Cl2 0.00094 -0.00115 -0.00038
Cl3 -0.00146 -0.00250 -0.00104
Cl4 0.00070 0.00403 0.00064
Cl5 -0.00754 -0.00529 0.00734
Cl6 -0.00057 -0.00201 0.00207
Cl7 0.07429 -0.00498 -0.00191
Cl8 -0.00773 0.00603 -0.00925
Cl9 -0.00011 -0.00241 -0.00040
Cl10 -0.00026 -0.00095 -0.00271
Cl11 0.00032 0.00050 0.00077
Cl12 0.00083 -0.00149 -0.00012
Cl13 -0.00415 -0.00400 0.00594
Cl14 -0.00316 -0.00090 -0.00066
Cl15 -0.00430 -0.00216 0.00180
Cl16 -0.00649 0.00352 -0.00863
Cl17 -0.00155 0.00080 0.00319
Cl18 -0.00015 0.00075 0.00307
Cl19 -0.00163 0.00005 -0.00065
Cl20 -0.00228 -0.00549 -0.00325
Cl21 0.00267 -0.00161 0.00004
Cl22 0.00209 -0.00039 -0.00150
Cl23 0.00092 -0.00189 0.00206
Cl24 -0.00191 -0.00096 0.00051
Mn1 0.00287 0.00160 -0.00260
Mn2 0.00264 0.00107 -0.00166
Co1 -0.00139 0.00275 -0.00095
Sr1 -0.02359 0.01086 0.01071
Sr2 -0.01208 -0.00758 -0.00212
Sr3 0.00202 0.00200 0.00021
Sr4 -0.00428 0.00208 -0.00053
Sr5 -0.00016 0.00139 -0.00101
Sr6 0.00187 0.00215 -0.00010
Eu1 -0.00133 -0.00253 0.00023
Eu2 -0.00407 0.00080 -0.00048
Eu3 0.00370 0.00167 -0.00032

Cl7 moved by -0.00692 0.01331 0.00002
Cl1 -0.00942 0.00778 0.00287
Cl2 0.00081 0.00664 -0.00280
Cl3 -0.00086 -0.00072 -0.00061
Cl4 -0.00097 0.00510 0.00045
Cl5 0.00170 -0.00219 -0.00109
Cl6 -0.00076 -0.00232 0.00217
Cl7 0.03968 -0.06073 0.00220
Cl8 -0.00865 0.00402 -0.00917
Cl9 0.00094 0.00000 -0.00007
Cl10 0.00041 -0.00081 -0.00159
Cl11 -0.00005 0.00301 0.00621
Cl12 0.00035 -0.00182 -0.00010
Cl13 0.00054 -0.00169 -0.00053
Cl14 -0.00225 -0.00218 -0.00097
Cl15 -0.00391 -0.00160 0.00163
Cl16 -0.00656 0.00064 -0.00763
Cl17 -0.00136 0.00077 0.00297
Cl18 -0.00026 0.00120 0.00341
Cl19 -0.00144 0.00052 -0.00024
Cl20 0.00656 0.00180 0.00150
Cl21 0.00239 -0.00141 0.00026
Cl22 0.00209 0.00024 -0.00229
Cl23 0.00123 -0.00153 0.00166
Cl24 -0.00150 -0.00052 0.00063
Mn1 0.00262 -0.00008 -0.00180
Mn2 0.00294 -0.00045 -0.00275
Co1 -0.00145 0.00158 -0.00117
Sr1 -0.02262 0.01278 0.01094
Sr2 0.00164 0.00365 0.00208
Sr3 0.00119 0.00093 0.00045
Sr4 -0.00325 0.02216 -0.00698
Sr5 -0.00047 0.00211 -0.00152
Sr6 0.00123 -0.00097 -0.00003
Eu1 -0.00039 -0.00351 0.00048
Eu2 -0.00213 0.00385 0.00184
Eu3 0.00201 0.00371 -0.00042

Cl7 moved by 0.00692 -0.01331 -0.00002
Cl1 0.00707 -0.00627 -0.00445
Cl2 -0.00046 -0.00846 0.00200
Cl3 -0.00049 -0.00400 -0.00159
Cl4 0.00131 -0.00170 0.00056
Cl5 0.00035 0.00199 -0.00123
Cl6 -0.00113 -0.00139 0.00196
Cl7 -0.03926 0.06094 -0.00185
Cl8 0.00806 -0.00293 0.00792
Cl9 -0.00156 -0.00163 0.00034
Cl10 0.00185 -0.00069 -0.00359
Cl11 -0.00197 -0.00130 -0.00405
Cl12 0.00101 -0.00147 -0.00031
Cl13 -0.00142 0.00227 -0.00065
Cl14 -0.00015 0.00071 0.00008
Cl15 -0.00353 -0.00266 0.00201
Cl16 0.00774 -0.00171 0.00839
Cl17 -0.00229 0.00105 0.00297
Cl18 -0.00026 0.00026 0.00269
Cl19 -0.00138 -0.00031 -0.00096
Cl20 -0.00187 -0.00185 -0.00149
Cl21 0.00298 -0.00170 -0.00018
Cl22 0.00162 -0.00069 -0.00079
Cl23 0.00199 -0.00168 0.00201
Cl24 -0.00224 -0.00122 0.00023
Mn1 0.00317 -0.00042 -0.00190
Mn2 0.00260 0.00230 -0.00057
Co1 -0.00144 0.00345 -0.00054
Sr1 0.01798 -0.01563 -0.00707
Sr2 0.00156 -0.00244 0.00043
Sr3 -0.00075 0.00349 0.00003
Sr4 -0.00094 -0.01722 0.00512
Sr5 0.00039 -0.00092 -0.00263
Sr6 0.00301 0.00066 -0.00050
Eu1 -0.00177 0.00303 0.00046
Eu2 0.00069 -0.00195 -0.00244
Eu3 -0.00046 0.00003 -0.00045

Cl7 moved by -0.00007 -0.00165 0.01491
Cl1 -0.00381 0.00332 -0.00149
Cl2 0.00012 -0.00263 -0.00142
Cl3 -0.00072 -0.00283 -0.00278
Cl4 0.00070 0.00214 0.00024
Cl5 -0.00814 -0.00449 0.00381
Cl6 -0.00135 -0.00310 0.00357
Cl7 0.00241 0.01073 -0.07198
Cl8 0.00855 -0.00437 0.00484
Cl9 -0.00064 -0.00100 -0.00012
Cl10 0.00108 -0.00049 -0.00177
Cl11 -0.00054 0.00552 0.00874
Cl12 -0.00095 -0.00194 0.00128
Cl13 -0.00686 -0.00432 0.00625
Cl14 -0.00143 -0.00108 -0.00192
Cl15 -0.00377 -0.00265 0.00270
Cl16 0.00992 -0.00415 0.00742
Cl17 -0.00061 0.00136 0.00501
Cl18 -0.00024 0.00192 0.00391
Cl19 -0.00143 0.00039 0.00019
Cl20 0.00523 0.00259 -0.00041
Cl21 0.00221 -0.00160 0.00087
Cl22 0.00194 -0.00075 -0.00068
Cl23 0.00177 -0.00214 0.00325
Cl24 -0.00124 -0.00097 0.00128
Mn1 0.00255 0.00092 -0.00480
Mn2 0.00324 0.00010 -0.00464
Co1 -0.00149 0.00268 -0.00275
Sr1 -0.00932 0.00304 0.00797
Sr2 0.00418 0.00262 0.00620
Sr3 0.00001 0.00299 0.00309
Sr4 -0.00209 -0.00805 0.00635
Sr5 -0.00039 0.00086 -0.00591
Sr6 0.00219 0.00056 -0.00067
Eu1 -0.00110 0.00055 0.00008
Eu2 -0.00083 0.00336 0.02480
Eu3 0.00088 0.00089 -0.00052

Cl7 moved by 0.00007 0.00165 -0.01491
Cl1 0.00167 -0.00200 -0.00024
Cl2 0.00026 0.00101 0.00051
Cl3 -0.00064 -0.00190 0.00054
Cl4 -0.00034 0.00128 0.00078
Cl5 0.00990 0.00417 -0.00598
Cl6 -0.00055 -0.00063 0.00057
Cl7 -0.00067 -0.01029 0.06943
Cl8 -0.00910 0.00540 -0.00617
Cl9 0.00000 -0.00063 0.00040
Cl10 0.00116 -0.00102 -0.00337
Cl11 -0.00147 -0.00393 -0.00669
Cl12 0.00226 -0.00135 -0.00166
Cl13 0.00618 0.00502 -0.00760
Cl14 -0.00098 -0.00040 0.00101
Cl15 -0.00367 -0.00160 0.00096
Cl16 -0.00886 0.00318 -0.00662
Cl17 -0.00300 0.00046 0.00095
Cl18 -0.00029 -0.00043 0.00220
Cl19 -0.00138 -0.00018 -0.00141
Cl20 -0.00053 -0.00259 0.00038
Cl21 0.00317 -0.00150 -0.00078
Cl22 0.00177 0.00029 -0.00236
Cl23 0.00145 -0.00108 0.00044
Cl24 -0.00251 -0.00078 -0.00041
Mn1 0.00325 -0.00143 0.00107
Mn2 0.00230 0.00175 0.00132
Co1 -0.00140 0.00235 0.00100
Sr1 0.00347 -0.00524 -0.00338
Sr2 -0.00101 -0.00145 -0.00361
Sr3 0.00042 0.00141 -0.00263
Sr4 -0.00216 0.01193 -0.00763
Sr5 0.00033 0.00034 0.00172
Sr6 0.00203 -0.00084 0.00017
Eu1 -0.00104 -0.00101 0.00089
Eu2 -0.00066 -0.00117 -0.02348
Eu3 0.00068 0.00284 -0.00033

Cl8 moved by 0.01500 0.00002 0.00000
Cl1 -0.00027 0.00076 -0.00081
Cl2 0.00487 0.00436 0.00213
Cl3 0.00407 -0.00825 -0.00417
Cl4 -0.00013 0.00174 0.00051
Cl5 0.00256 -0.00019 -0.00116
Cl6 0.00300 -0.00009 -0.00194
Cl7 0.00821 -0.00506 0.00781
Cl8 -0.05762 -0.00264 -0.00137
Cl9 0.00006 -0.00081 0.00013
Cl10 0.00112 -0.00088 -0.00257
Cl11 -0.00101 0.00100 0.00114
Cl12 0.00353 -0.00166 -0.00022
Cl13 -0.00073 0.00026 -0.00058
Cl14 0.00529 0.00421 -0.00821
Cl15 -0.00370 -0.00219 0.00178
Cl16 0.00163 -0.00055 0.00052
Cl17 -0.00361 0.00084 0.00293
Cl18 -0.00075 -0.00039 0.00252
Cl19 -0.00173 0.00154 0.00002
Cl20 0.00159 0.00018 -0.00005
Cl21 0.00236 -0.00155 0.00001
Cl22 0.00185 -0.00018 -0.00149
Cl23 0.00491 -0.00345 0.00554
Cl24 -0.00144 -0.00086 0.00044
Mn1 0.00285 -0.00024 -0.00187
Mn2 0.00292 0.00012 -0.00179
Co1 -0.00108 0.00357 -0.00087
Sr1 0.00043 -0.00098 0.00228
Sr2 -0.00118 0.00058 0.00125
Sr3 0.00033 0.00013 0.00002
Sr4 -0.00183 0.00387 -0.00041
Sr5 -0.00142 0.00061 -0.00199
Sr6 0.00018 -0.00020 -0.00031
Eu1 0.00028 0.00065 0.00024
Eu2 0.00983 -0.00577 -0.00223
Eu3 0.01464 0.01151 0.00278

Cl8 moved by -0.01500 -0.00002 0.00000
Cl1 -0.00185 0.00058 -0.00088
Cl2 -0.00454 -0.00612 -0.00307
Cl3 -0.00539 0.00340 0.00188
Cl4 0.00049 0.00168 0.00051
Cl5 -0.00062 -0.00007 -0.00109
Cl6 -0.00496 -0.00366 0.00616
Cl7 -0.00663 0.00608 -0.00877
Cl8 0.05685 0.00226 -0.00026
Cl9 -0.00070 -0.00083 0.00015
Cl10 0.00111 -0.00063 -0.00259
Cl11 -0.00099 0.00071 0.00106
Cl12 -0.00219 -0.00163 -0.00015
Cl13 -0.00012 0.00034 -0.00064
Cl14 -0.00760 -0.00557 0.00713
Cl15 -0.00374 -0.00206 0.00187
Cl16 -0.00035 -0.00051 0.00037
Cl17 -0.00003 0.00095 0.00297
Cl18 0.00022 0.00188 0.00358
Cl19 -0.00107 -0.00130 -0.00123
Cl20 0.00309 -0.00021 0.00006
Cl21 0.00302 -0.00156 0.00007
Cl22 0.00186 -0.00027 -0.00157
Cl23 -0.00166 0.00020 -0.00179
Cl24 -0.00230 -0.00089 0.00043
Mn1 0.00294 -0.00026 -0.00184
Mn2 0.00261 0.00173 -0.00153
Co1 -0.00180 0.00147 -0.00087
Sr1 -0.00638 -0.00114 0.00226
Sr2 0.00439 0.00062 0.00129
Sr3 0.00009 0.00427 0.00045
Sr4 -0.00241 -0.00031 -0.00090
Sr5 0.00135 0.00060 -0.00218
Sr6 0.00405 -0.00007 -0.00020
Eu1 -0.00242 -0.00091 0.00068
Eu2 -0.01196 0.00827 0.00196
Eu3 -0.01235 -0.00709 -0.00332

Cl8 moved by -0.00692 0.01331 0.00002
Cl1 -0.00134 0.00307 0.00043
Cl2 0.00365 0.00038 0.00072
Cl3 -0.00883 0.00441 0.00300
Cl4 0.00036 0.00193 0.00094
Cl5 0.00030 -0.00125 -0.00145
Cl6 -0.00108 -0.00344 0.00249
Cl7 -0.00756 0.00394 -0.00857
Cl8 0.02454 -0.07530 0.00271
Cl9 -0.00052 -0.00028 0.00071
Cl10 0.00094 -0.00090 -0.00279
Cl11 -0.00080 0.00058 0.00092
Cl12 -0.00064 -0.00201 0.00177
Cl13 -0.00031 0.00015 -0.00042
Cl14 0.00011 -0.00219 -0.00092
Cl15 -0.00336 -0.00155 0.00203
Cl16 0.00019 -0.00027 0.00006
Cl17 -0.00120 0.00532 0.01155
Cl18 -0.00180 0.00268 0.00286
Cl19 0.00059 0.00112 -0.00136
Cl20 0.00286 0.00763 -0.00180
Cl21 0.00283 -0.00143 -0.00083
Cl22 0.00149 0.00033 -0.00144
Cl23 -0.00139 -0.00141 -0.00109
Cl24 -0.00205 -0.00046 0.00018
Mn1 0.00298 -0.00166 -0.00365
Mn2 0.00210 0.00079 -0.00107
Co1 -0.00103 0.00171 -0.00029
Sr1 -0.00451 0.00248 0.00339
Sr2 0.00288 0.00257 0.00109
Sr3 -0.00065 0.00121 0.00007
Sr4 -0.00154 -0.00116 -0.00110
Sr5 0.00060 0.00156 -0.00201
Sr6 0.00306 -0.00097 0.00019
Eu1 -0.00107 0.03730 -0.00879
Eu2 -0.01078 0.01032 0.00227
Eu3 0.00098 0.00477 0.00021

Cl8 moved by 0.00692 -0.01331 -0.00002
Cl1 -0.00079 -0.00178 -0.00215
Cl2 -0.00325 -0.00198 -0.00159
Cl3 0.00767 -0.00932 -0.00535
Cl4 -0.00001 0.00149 0.00008
Cl5 0.00163 0.00100 -0.00080
Cl6 -0.00079 -0.00027 0.00162
Cl7 0.00910 -0.00303 0.00764
Cl8 -0.02409 0.07799 -0.00504
Cl9 -0.00011 -0.00135 -0.00044
Cl10 0.00129 -0.00060 -0.00237
Cl11 -0.00120 0.00113 0.00129
Cl12 0.00193 -0.00128 -0.00213
Cl13 -0.00054 0.00045 -0.00080
Cl14 -0.00261 0.00065 0.00009
Cl15 -0.00408 -0.00270 0.00162
Cl16 0.00108 -0.00079 0.00084
Cl17 -0.00241 -0.00349 -0.00551
Cl18 0.00129 -0.00121 0.00326
Cl19 -0.00344 -0.00093 0.00015
Cl20 0.00186 -0.00744 0.00175
Cl21 0.00255 -0.00167 0.00092
Cl22 0.00222 -0.00078 -0.00161
Cl23 0.00463 -0.00179 0.00481
Cl24 -0.00169 -0.00128 0.00068
Mn1 0.00282 0.00116 -0.00006
Mn2 0.00344 0.00105 -0.00226
Co1 -0.00187 0.00332 -0.00145
Sr1 -0.00146 -0.00463 0.00112
Sr2 0.00033 -0.00140 0.00146
Sr3 0.00107 0.00320 0.00040
Sr4 -0.00270 0.00473 -0.00019
Sr5 -0.00067 -0.00035 -0.00216
Sr6 0.00116 0.00066 -0.00071
Eu1 -0.00133 -0.03995 0.01042
Eu2 0.00839 -0.00780 -0.00248
Eu3 0.00059 -0.00105 -0.00105

Cl8 moved by -0.00007 -0.00165 0.01491
Cl1 -0.00104 -0.00043 -0.00301
Cl2 0.00266 0.00154 -0.00107
Cl3 -0.00350 0.00043 -0.00161
Cl4 0.00025 0.00325 0.00093
Cl5 0.00098 -0.00034 -0.00229
Cl6 -0.00515 -0.00309 0.00507
Cl7 0.00992 -0.00471 0.00505
Cl8 -0.00038 0.01431 -0.05378
Cl9 -0.00032 -0.00064 0.00081
Cl10 0.00059 -0.00049 -0.00101
Cl11 -0.00036 0.00114 0.00263
Cl12 0.00061 -0.00169 0.00009
Cl13 -0.00038 -0.00134 0.00095
Cl14 -0.00952 -0.00555 0.00489
Cl15 -0.00326 -0.00218 0.00267
Cl16 0.00065 -0.00065 0.00188
Cl17 -0.00208 0.00923 0.01438
Cl18 0.00018 0.00064 0.00294
Cl19 -0.00190 0.00002 -0.00064
Cl20 0.00227 -0.00187 -0.00092
Cl21 0.00261 -0.00173 0.00061
Cl22 0.00142 -0.00031 -0.00074
Cl23 0.00527 -0.00294 0.00481
Cl24 -0.00181 -0.00089 0.00101
Mn1 0.00296 -0.00053 -0.00553
Mn2 0.00285 0.00107 -0.00326
Co1 -0.00144 0.00286 -0.00238
Sr1 -0.00311 -0.00111 0.01471
Sr2 0.00160 -0.00051 0.00085
Sr3 0.00027 0.00301 -0.00016
Sr4 -0.00216 0.00254 -0.00113
Sr5 -0.00005 0.00019 -0.00470
Sr6 0.00215 0.00049 0.00235
Eu1 -0.00147 -0.01728 0.00720
Eu2 -0.00335 0.00302 0.00432
Eu3 0.00404 0.00449 0.00408

Cl8 moved by 0.00007 0.00165 -0.01491
Cl1 -0.00109 0.00174 0.00132
Cl2 -0.00229 -0.00318 0.00022
Cl3 0.00215 -0.00518 -0.00058
Cl4 0.00010 0.00013 0.00009
Cl5 0.00096 0.00010 0.00006
Cl6 0.00319 -0.00064 -0.00090
Cl7 -0.00842 0.00570 -0.00590
Cl8 -0.00031 -0.01325 0.05380
Cl9 -0.00032 -0.00100 -0.00054
Cl10 0.00166 -0.00102 -0.00417
Cl11 -0.00166 0.00057 -0.00045
Cl12 0.00073 -0.00159 -0.00051
Cl13 -0.00047 0.00197 -0.00219
Cl14 0.00729 0.00417 -0.00588
Cl15 -0.00417 -0.00207 0.00097
Cl16 0.00063 -0.00041 -0.00099
Cl17 -0.00157 -0.00719 -0.00821
Cl18 -0.00071 0.00082 0.00316
Cl19 -0.00091 0.00017 -0.00058
Cl20 0.00242 0.00185 0.00096
Cl21 0.00277 -0.00138 -0.00054
Cl22 0.00229 -0.00014 -0.00232
Cl23 -0.00200 -0.00029 -0.00110
Cl24 -0.00193 -0.00086 -0.00015
Mn1 0.00284 0.00003 0.00183
Mn2 0.00269 0.00078 -0.00004
Co1 -0.00145 0.00218 0.00068
Sr1 -0.00284 -0.00113 -0.01151
Sr2 0.00160 0.00171 0.00167
Sr3 0.00016 0.00139 0.00062
Sr4 -0.00210 0.00102 -0.00020
Sr5 -0.00002 0.00099 0.00057
Sr6 0.00208 -0.00077 -0.00287
Eu1 -0.00069 0.01660 -0.00640
Eu2 0.00185 -0.00110 -0.00493
Eu3 -0.00247 -0.00075 -0.00502

Cl9 moved by 0.01500 0.00002 0.00000
Cl1 0.00093 0.00067 -0.00064
Cl2 0.00371 0.00084 0.00539
Cl3 0.00302 -0.00398 -0.00691
Cl4 0.00252 0.00179 0.00056
Cl5 0.00073 -0.00014 -0.00110
Cl6 -0.00103 -0.00175 0.00211
Cl7 0.00064 0.00173 -0.00056
Cl8 0.00001 0.00053 -0.00071
Cl9 -0.05535 0.00066 -0.00228
Cl10 0.00287 -0.00447 -0.00043
Cl11 0.00129 0.00509 -0.00119
Cl12 0.00140 -0.00160 -0.00026
Cl13 -0.00265 0.00167 -0.00053
Cl14 -0.00154 -0.00222 -0.00029
Cl15 0.00182 -0.00574 -0.00518
Cl16 0.00202 -0.00039 0.00054
Cl17 -0.00219 0.00094 0.00305
Cl18 -0.00025 0.00073 0.00332
Cl19 -0.00140 0.00012 -0.00078
Cl20 0.00092 0.00001 0.00001
Cl21 0.00356 -0.00155 0.00002
Cl22 0.00820 0.00213 0.00613
Cl23 0.00149 -0.00172 0.00187
Cl24 -0.00330 -0.00084 0.00023
Mn1 0.00752 -0.00029 -0.00188
Mn2 0.00220 -0.00037 0.00037
Co1 -0.00149 0.00386 -0.00270
Sr1 -0.00432 -0.00122 0.00226
Sr2 0.00380 0.00072 0.00136
Sr3 0.01445 -0.00591 0.00494
Sr4 0.00900 0.00758 -0.00416
Sr5 0.00070 0.00066 -0.00200
Sr6 0.00379 -0.00012 -0.00026
Eu1 -0.00305 -0.00026 0.00041
Eu2 -0.00080 0.00065 -0.00031
Eu3 0.00081 0.00217 -0.00045

Cl9 moved by -0.01500 -0.00002 0.00000
Cl1 -0.00306 0.00064 -0.00103
Cl2 -0.00330 -0.00245 -0.00617
Cl3 -0.00442 -0.00072 0.00478
Cl4 -0.00216 0.00163 0.00045
Cl5 0.00121 -0.00011 -0.00115
Cl6 -0.00087 -0.00197 0.00203
Cl7 0.00107 -0.00087 -0.00020
Cl8 -0.00075 0.00059 -0.00070
Cl9 0.05467 -0.00099 0.00201
Cl10 -0.00065 0.00303 -0.00478
Cl11 -0.00327 -0.00330 0.00335
Cl12 -0.00006 -0.00169 -0.00014
Cl13 0.00182 -0.00095 -0.00070
Cl14 -0.00088 0.00072 -0.00061
Cl15 -0.00919 0.00139 0.00868
Cl16 -0.00075 -0.00069 0.00034
Cl17 -0.00145 0.00088 0.00291
Cl18 -0.00027 0.00074 0.00279
Cl19 -0.00142 0.00009 -0.00042
Cl20 0.00377 -0.00001 -0.00003
Cl21 0.00182 -0.00156 0.00006
Cl22 -0.00459 -0.00266 -0.00937
Cl23 0.00173 -0.00150 0.00181
Cl24 -0.00044 -0.00094 0.00070
Mn1 -0.00172 -0.00023 -0.00183
Mn2 0.00336 0.00221 -0.00370
Co1 -0.00142 0.00117 0.00097
Sr1 -0.00163 -0.00094 0.00226
Sr2 -0.00061 0.00038 0.00117
Sr3 -0.01320 0.00965 -0.00409
Sr4 -0.01403 -0.00461 0.00318
Sr5 -0.00077 0.00056 -0.00215
Sr6 0.00044 -0.00016 -0.00027
Eu1 0.00090 -0.00021 0.00054
Eu2 -0.00066 0.00125 -0.00026
Eu3 0.00076 0.00156 -0.00042

Cl9 moved by -0.00692 0.01331 0.00002
Cl1 -0.00209 0.00054 -0.00190
Cl2 0.00159 -0.00232 -0.00014
Cl3 -0.00541 -0.00239 0.00443
Cl4 -0.00088 0.00074 0.00041
Cl5 0.00103 0.00044 0.00038
Cl6 -0.00081 -0.00177 0.00210
Cl7 0.00236 0.00140 -0.00028
Cl8 -0.00054 0.00111 -0.00048
Cl9 0.02529 -0.06807 -0.00803
Cl10 -0.00342 0.00455 -0.00658
Cl11 0.00203 0.00259 -0.00062
Cl12 0.00026 -0.00124 0.00024
Cl13 0.00164 0.01880 0.00143
Cl14 -0.00244 0.00154 -0.00053
Cl15 -0.01110 -0.00096 0.00822
Cl16 0.00011 0.00143 0.00034
Cl17 -0.00168 0.00123 0.00423
Cl18 -0.00020 0.00031 0.00315
Cl19 -0.00147 -0.00033 -0.00034
Cl20 0.00293 0.00105 -0.00303
Cl21 0.00233 -0.00186 0.00000
Cl22 0.00317 -0.00273 -0.00227
Cl23 0.00158 -0.00145 0.00178
Cl24 -0.00128 -0.00173 -0.00137
Mn1 0.00084 0.00451 -0.00163
Mn2 0.00245 0.00388 -0.00192
Co1 -0.00084 0.00387 0.00063
Sr1 -0.00231 -0.00330 0.00315
Sr2 0.00079 0.01825 0.00719
Sr3 -0.01372 0.01375 -0.00387
Sr4 -0.00109 0.00629 -0.00047
Sr5 -0.00039 -0.00084 -0.00132
Sr6 0.00135 0.00101 -0.00106
Eu1 -0.00019 0.00043 -0.00024
Eu2 -0.00140 0.00032 -0.00073
Eu3 0.00154 0.00090 -0.00087

Cl9 moved by 0.00692 -0.01331 -0.00002
Cl1 -0.00001 0.00077 0.00021
Cl2 -0.00124 0.00066 -0.00077
Cl3 0.00399 -0.00236 -0.00658
Cl4 0.00124 0.00267 0.00060
Cl5 0.00092 -0.00069 -0.00259
Cl6 -0.00108 -0.00195 0.00204
Cl7 -0.00063 -0.00049 -0.00047
Cl8 -0.00021 0.00000 -0.00092
Cl9 -0.02705 0.06630 0.00786
Cl10 0.00552 -0.00588 0.00129
Cl11 -0.00401 -0.00089 0.00280
Cl12 0.00109 -0.00204 -0.00062
Cl13 -0.00258 -0.01864 -0.00277
Cl14 0.00001 -0.00302 -0.00037
Cl15 0.00375 -0.00330 -0.00468
Cl16 0.00118 -0.00247 0.00054
Cl17 -0.00196 0.00060 0.00174
Cl18 -0.00032 0.00115 0.00297
Cl19 -0.00134 0.00054 -0.00087
Cl20 0.00174 -0.00105 0.00305
Cl21 0.00305 -0.00126 0.00008
Cl22 0.00064 0.00228 -0.00071
Cl23 0.00163 -0.00177 0.00190
Cl24 -0.00245 -0.00006 0.00227
Mn1 0.00494 -0.00520 -0.00241
Mn2 0.00311 -0.00202 -0.00140
Co1 -0.00206 0.00121 -0.00236
Sr1 -0.00363 0.00117 0.00135
Sr2 0.00251 -0.01588 -0.00416
Sr3 0.01525 -0.00998 0.00478
Sr4 -0.00317 -0.00270 -0.00084
Sr5 0.00031 0.00204 -0.00282
Sr6 0.00287 -0.00128 0.00053
Eu1 -0.00196 -0.00090 0.00120
Eu2 -0.00007 0.00158 0.00015
Eu3 0.00003 0.00282 -0.00002

Cl9 moved by -0.00007 -0.00165 0.01491
Cl1 -0.00099 0.00036 -0.00017
Cl2 0.00623 0.00083 0.00527
Cl3 -0.00673 -0.00083 0.00438
Cl4 0.00016 0.00207 -0.00064
Cl5 0.00097 0.00040 -0.00034
Cl6 -0.00125 -0.00211 0.00305
Cl7 0.00121 0.00029 -0.00064
Cl8 -0.00039 0.00113 0.00001
Cl9 -0.00228 -0.00224 -0.04623
Cl10 0.00277 -0.00326 -0.00273
Cl11 -0.00284 -0.00179 0.00088
Cl12 0.00063 -0.00142 0.00108
Cl13 -0.00025 0.00454 -0.00425
Cl14 -0.00159 -0.00099 -0.00071
Cl15 -0.01206 0.00081 0.00584
Cl16 0.00060 -0.00069 -0.00133
Cl17 -0.00189 0.00149 0.00536
Cl18 -0.00001 0.00082 0.00448
Cl19 -0.00161 0.00013 0.00084
Cl20 0.00249 -0.00360 0.00557
Cl21 0.00273 -0.00175 0.00061
Cl22 0.01064 0.00144 0.00314
Cl23 0.00187 -0.00198 0.00277
Cl24 -0.00187 -0.00564 0.00980
Mn1 0.00296 0.00013 0.00203
Mn2 0.00451 0.00255 -0.00307
Co1 -0.00300 0.00417 -0.00242
Sr1 -0.00287 -0.00205 0.00450
Sr2 0.00165 0.00515 0.00563
Sr3 0.00595 -0.00130 0.00623
Sr4 -0.00682 -0.00079 0.00488
Sr5 0.00009 0.00108 -0.00205
Sr6 0.00217 -0.00044 -0.00475
Eu1 -0.00112 0.00045 -0.00213
Eu2 -0.00041 0.00100 -0.00232
Eu3 0.00035 0.00202 -0.00254

Cl9 moved by 0.00007 0.00165 -0.01491
Cl1 -0.00113 0.00095 -0.00154
Cl2 -0.00571 -0.00242 -0.00606
Cl3 0.00523 -0.00386 -0.00653
Cl4 0.00019 0.00134 0.00165
Cl5 0.00097 -0.00065 -0.00192
Cl6 -0.00064 -0.00160 0.00109
Cl7 0.00049 0.00059 -0.00013
Cl8 -0.00036 -0.00001 -0.00143
Cl9 0.00165 0.00106 0.04739
Cl10 -0.00055 0.00178 -0.00241
Cl11 0.00085 0.00353 0.00133
Cl12 0.00072 -0.00186 -0.00148
Cl13 -0.00059 -0.00385 0.00307
Cl14 -0.00082 -0.00049 -0.00019
Cl15 0.00476 -0.00513 -0.00223
Cl16 0.00068 -0.00038 0.00224
Cl17 -0.00175 0.00033 0.00060
Cl18 -0.00052 0.00064 0.00162
Cl19 -0.00120 0.00008 -0.00205
Cl20 0.00220 0.00349 -0.00544
Cl21 0.00265 -0.00135 -0.00052
Cl22 -0.00709 -0.00194 -0.00625
Cl23 0.00134 -0.00124 0.00091
Cl24 -0.00188 0.00405 -0.00929
Mn1 0.00281 -0.00111 -0.00637
Mn2 0.00102 -0.00072 -0.00027
Co1 0.00013 0.00086 0.00068
Sr1 -0.00308 -0.00009 0.00003
Sr2 0.00155 -0.00392 -0.00313
Sr3 -0.00538 0.00562 -0.00581
Sr4 0.00245 0.00428 -0.00623
Sr5 -0.00016 0.00012 -0.00213
Sr6 0.00206 0.00014 0.00425
Eu1 -0.00103 -0.00091 0.00309
Eu2 -0.00104 0.00091 0.00177
Eu3 0.00120 0.00171 0.00168

Cl10 moved by 0.01500 0.00002 0.00000
Cl1 -0.00103 0.00093 -0.00091
Cl2 0.00093 -0.00102 -0.00040
Cl3 -0.00135 -0.00228 -0.00143
Cl4 0.00257 0.00487 -0.00081
Cl5 0.00068 0.00012 -0.00007
Cl6 0.00034 -0.00253 0.00126
Cl7 0.00223 0.00035 -0.00042
Cl8 -0.00036 0.00037 -0.00126
Cl9 0.00144 -0.00496 0.00136
Cl10 -0.04065 -0.00514 -0.00944
Cl11 0.00206 0.00007 0.00114
Cl12 0.00049 -0.00037 -0.00137
Cl13 0.00091 -0.00231 -0.00092
Cl14 -0.00250 -0.00135 -0.00122
Cl15 -0.00348 -0.00215 0.00190
Cl16 0.00290 0.00396 0.00250
Cl17 -0.00191 0.00071 0.00307
Cl18 -0.00099 0.00124 0.00289
Cl19 -0.00056 0.00033 -0.00066
Cl20 0.00233 -0.00008 0.00010
Cl21 0.01110 0.00123 0.00774
Cl22 0.00078 0.00184 -0.00149
Cl23 0.00004 -0.00234 0.00181
Cl24 0.00307 -0.00680 -0.00580
Mn1 0.00383 0.00175 -0.00232
Mn2 -0.00095 0.00057 -0.00090
Co1 0.00664 0.00372 0.00010
Sr1 -0.00408 0.00053 0.00433
Sr2 0.00954 0.00045 0.00520
Sr3 -0.00014 0.00193 0.00006
Sr4 -0.00214 0.00085 -0.00037
Sr5 0.00705 0.00327 -0.00340
Sr6 0.00246 0.00001 0.00046
Eu1 -0.00128 -0.00045 -0.00045
Eu2 -0.00128 0.00069 -0.00014
Eu3 0.00132 0.00192 -0.00013

Cl10 moved by -0.01500 -0.00002 0.00000
Cl1 -0.00109 0.00038 -0.00079
Cl2 -0.00055 -0.00063 -0.00047
Cl3 -0.00001 -0.00245 -0.00079
Cl4 -0.00225 -0.00152 0.00185
Cl5 0.00125 -0.00037 -0.00215
Cl6 -0.00224 -0.00120 0.00288
Cl7 -0.00053 0.00054 -0.00033
Cl8 -0.00038 0.00075 -0.00014
Cl9 -0.00208 0.00328 -0.00107
Cl10 0.04247 0.00341 0.00414
Cl11 -0.00402 0.00162 0.00104
Cl12 0.00085 -0.00290 0.00097
Cl13 -0.00178 0.00297 -0.00031
Cl14 0.00008 -0.00013 0.00031
Cl15 -0.00396 -0.00210 0.00174
Cl16 -0.00160 -0.00497 -0.00159
Cl17 -0.00173 0.00111 0.00288
Cl18 0.00047 0.00022 0.00323
Cl19 -0.00225 -0.00012 -0.00055
Cl20 0.00236 0.00007 -0.00008
Cl21 -0.00583 -0.00441 -0.00785
Cl22 0.00292 -0.00223 -0.00156
Cl23 0.00316 -0.00092 0.00197
Cl24 -0.00681 0.00496 0.00654
Mn1 0.00198 -0.00228 -0.00138
Mn2 0.00650 0.00129 -0.00240
Co1 -0.00953 0.00135 -0.00182
Sr1 -0.00206 -0.00268 0.00034
Sr2 -0.00604 0.00077 -0.00225
Sr3 0.00057 0.00247 0.00041
Sr4 -0.00212 0.00270 -0.00093
Sr5 -0.00673 -0.00176 -0.00105
Sr6 0.00178 -0.00030 -0.00099
Eu1 -0.00089 -0.00002 0.00141
Eu2 -0.00018 0.00120 -0.00044
Eu3 0.00024 0.00182 -0.00075

Cl10 moved by -0.00692 0.01331 0.00002
Cl1 -0.00093 0.00091 -0.00055
Cl2 -0.00003 -0.00093 -0.00044
Cl3 -0.00044 -0.00250 -0.00122
Cl4 0.00079 0.00173 0.00017
Cl5 0.00120 -0.00033 -0.00126
Cl6 -0.00072 -0.00243 0.00198
Cl7 0.00039 0.00051 -0.00012
Cl8 -0.00049 0.00044 -0.00023
Cl9 -0.00440 0.00449 -0.00226
Cl10 0.01654 -0.03910 -0.02163
Cl11 -0.00180 0.00044 0.00064
Cl12 0.00093 -0.00144 -0.00019
Cl13 -0.00270 0.00369 -0.00045
Cl14 -0.00101 0.00194 0.00481
Cl15 -0.00409 -0.00136 0.00155
Cl16 0.00354 0.00213 0.00157
Cl17 -0.00206 0.00128 0.00321
Cl18 0.00030 0.00025 0.00384
Cl19 -0.00208 0.00037 0.00004
Cl20 0.00215 0.00035 0.00010
Cl21 0.00260 -0.00309 -0.00106
Cl22 0.00196 0.00563 -0.00100
Cl23 0.00180 -0.00334 0.00018
Cl24 -0.01055 0.00361 0.00712
Mn1 0.00418 -0.00321 -0.00130
Mn2 0.00457 0.00081 -0.00115
Co1 -0.00214 0.01952 0.01226
Sr1 -0.00172 0.00022 0.00134
Sr2 -0.00331 0.00329 -0.00179
Sr3 0.00100 0.00027 0.00020
Sr4 -0.00282 0.00026 -0.00026
Sr5 -0.00158 0.00284 -0.00099
Sr6 0.00197 0.00042 -0.00117
Eu1 -0.00108 0.00013 0.00019
Eu2 -0.00069 0.00069 -0.00078
Eu3 0.00071 0.00146 -0.00136

Cl10 moved by 0.00692 -0.01331 -0.00002
Cl1 -0.00119 0.00040 -0.00115
Cl2 0.00042 -0.00071 -0.00043
Cl3 -0.00093 -0.00223 -0.00101
Cl4 -0.00043 0.00168 0.00084
Cl5 0.00074 0.00008 -0.00099
Cl6 -0.00118 -0.00129 0.00217
Cl7 0.00131 0.00036 -0.00064
Cl8 -0.00026 0.00067 -0.00118
Cl9 0.00389 -0.00628 0.00262
Cl10 -0.01428 0.03810 0.01702
Cl11 -0.00021 0.00127 0.00155
Cl12 0.00041 -0.00185 -0.00020
Cl13 0.00178 -0.00300 -0.00076
Cl14 -0.00140 -0.00339 -0.00561
Cl15 -0.00334 -0.00288 0.00210
Cl16 -0.00222 -0.00318 -0.00066
Cl17 -0.00158 0.00054 0.00274
Cl18 -0.00084 0.00123 0.00225
Cl19 -0.00072 -0.00016 -0.00125
Cl20 0.00253 -0.00036 -0.00009
Cl21 0.00283 -0.00002 0.00117
Cl22 0.00172 -0.00617 -0.00209
Cl23 0.00142 0.00009 0.00353
Cl24 0.00696 -0.00543 -0.00643
Mn1 0.00161 0.00268 -0.00240
Mn2 0.00096 0.00103 -0.00216
Co1 -0.00100 -0.01478 -0.01468
Sr1 -0.00424 -0.00235 0.00319
Sr2 0.00651 -0.00203 0.00438
Sr3 -0.00059 0.00411 0.00027
Sr4 -0.00142 0.00329 -0.00106
Sr5 0.00146 -0.00165 -0.00314
Sr6 0.00226 -0.00072 0.00065
Eu1 -0.00107 -0.00059 0.00077
Eu2 -0.00076 0.00122 0.00021
Eu3 0.00084 0.00228 0.00048

Cl10 moved by -0.00007 -0.00165 0.01491
Cl1 -0.00081 0.00091 0.00019
Cl2 0.00047 -0.00120 0.00078
Cl3 -0.00086 -0.00345 0.00162
Cl4 -0.00164 -0.00022 0.00068
Cl5 0.00059 -0.00016 0.00142
Cl6 -0.00125 -0.00221 0.00333
Cl7 0.00094 0.00163 0.00052
Cl8 -0.00035 0.00035 0.00083
Cl9 0.00226 -0.00452 -0.00016
Cl10 -0.00510 -0.02020 -0.06984
Cl11 -0.00106 0.00041 -0.00132
Cl12 0.00077 -0.00239 0.00092
Cl13 -0.00100 0.00137 -0.00195
Cl14 -0.00165 0.00543 0.00854
Cl15 -0.00377 -0.00141 0.00063
Cl16 0.00237 0.00136 -0.00089
Cl17 -0.00183 0.00109 0.00323
Cl18 -0.00067 0.00188 0.00463
Cl19 -0.00167 0.00072 0.00087
Cl20 0.00202 0.00034 0.00116
Cl21 0.01136 0.00071 0.00440
Cl22 0.00140 0.00275 -0.00333
Cl23 0.00107 -0.00521 0.01392
Cl24 -0.01121 0.00453 0.00432
Mn1 0.00342 -0.00186 0.00112
Mn2 0.00303 0.00020 0.00065
Co1 0.00271 0.01571 0.02268
Sr1 0.00090 -0.00186 0.00209
Sr2 0.00414 0.00005 0.00680
Sr3 0.00009 0.00121 0.00053
Sr4 -0.00211 0.00273 -0.00033
Sr5 -0.00383 -0.00134 0.00532
Sr6 0.00265 -0.00053 -0.00389
Eu1 -0.00125 -0.00029 -0.00282
Eu2 -0.00056 0.00067 -0.00240
Eu3 0.00041 0.00276 -0.00424

Cl10 moved by 0.00007 0.00165 -0.01491
Cl1 -0.00132 0.00041 -0.00189
Cl2 -0.00008 -0.00045 -0.00165
Cl3 -0.00051 -0.00131 -0.00381
Cl4 0.00198 0.00361 0.00032
Cl5 0.00135 -0.00008 -0.00365
Cl6 -0.00065 -0.00151 0.00082
Cl7 0.00077 -0.00072 -0.00128
Cl8 -0.00040 0.00076 -0.00223
Cl9 -0.00288 0.00286 0.00041
Cl10 0.00704 0.01980 0.06601
Cl11 -0.00096 0.00130 0.00350
Cl12 0.00058 -0.00090 -0.00130
Cl13 0.00017 -0.00078 0.00070
Cl14 -0.00079 -0.00674 -0.00922
Cl15 -0.00367 -0.00284 0.00302
Cl16 -0.00113 -0.00245 0.00174
Cl17 -0.00181 0.00073 0.00273
Cl18 0.00015 -0.00042 0.00149
Cl19 -0.00114 -0.00051 -0.00207
Cl20 0.00267 -0.00034 -0.00115
Cl21 -0.00608 -0.00386 -0.00433
Cl22 0.00231 -0.00314 0.00029
Cl23 0.00215 0.00207 -0.01057
Cl24 0.00756 -0.00635 -0.00347
Mn1 0.00238 0.00135 -0.00483
Mn2 0.00250 0.00165 -0.00398
Co1 -0.00593 -0.01213 -0.02596
Sr1 -0.00694 -0.00028 0.00257
Sr2 -0.00053 0.00117 -0.00380
Sr3 0.00033 0.00319 -0.00003
Sr4 -0.00213 0.00085 -0.00096
Sr5 0.00410 0.00276 -0.00970
Sr6 0.00156 0.00026 0.00335
Eu1 -0.00089 -0.00017 0.00376
Eu2 -0.00090 0.00122 0.00182
Eu3 0.00116 0.00095 0.00335

Cl11 moved by 0.01500 0.00002 0.00000
Cl1 -0.00104 0.00032 -0.00071
Cl2 -0.00059 -0.00082 -0.00020
Cl3 0.00018 -0.00220 -0.00107
Cl4 0.00381 -0.00327 0.00304
Cl5 0.00080 -0.00040 -0.00226
Cl6 -0.00214 -0.00144 0.00240
Cl7 -0.00047 0.00083 0.00012
Cl8 -0.00038 0.00078 -0.00002
Cl9 0.00195 0.00375 -0.00119
Cl10 0.00414 -0.00007 -0.00255
Cl11 -0.04515 0.00656 0.00495
Cl12 0.00052 -0.00297 0.00099
Cl13 0.00117 0.00403 -0.00028
Cl14 0.00042 -0.00057 -0.00037
Cl15 -0.00433 -0.00334 0.00186
Cl16 0.00277 -0.00533 -0.00161
Cl17 -0.00186 0.00115 0.00292
Cl18 0.00053 0.00051 0.00304
Cl19 -0.00180 -0.00012 -0.00100
Cl20 0.00233 0.00006 -0.00007
Cl21 0.01094 -0.00354 -0.00694
Cl22 0.00222 -0.00023 -0.00162
Cl23 0.00292 -0.00093 0.00247
Cl24 0.00303 0.00418 0.00651
Mn1 0.00322 -0.00247 -0.00129
Mn2 0.00758 -0.00151 -0.00266
Co1 -0.00500 0.00280 -0.00164
Sr1 -0.00132 -0.00282 0.00226
Sr2 0.00999 0.00067 -0.00293
Sr3 0.00053 0.00307 0.00006
Sr4 -0.00266 0.00226 -0.00053
Sr5 0.00645 -0.00171 -0.00074
Sr6 0.00235 -0.00032 -0.00101
Eu1 -0.00113 -0.00002 0.00131
Eu2 -0.00017 0.00098 -0.00060
Eu3 0.00021 0.00209 -0.00063

Cl11 moved by -0.01500 -0.00002 0.00000
Cl1 -0.00108 0.00099 -0.00098
Cl2 0.00097 -0.00082 -0.00067
Cl3 -0.00154 -0.00254 -0.00115
Cl4 -0.00341 0.00659 -0.00199
Cl5 0.00115 0.00015 0.00004
Cl6 0.00025 -0.00231 0.00181
Cl7 0.00217 0.00004 -0.00090
Cl8 -0.00037 0.00034 -0.00138
Cl9 -0.00261 -0.00544 0.00148
Cl10 -0.00195 -0.00144 -0.00263
Cl11 0.04350 -0.00507 -0.00309
Cl12 0.00082 -0.00030 -0.00139
Cl13 -0.00199 -0.00335 -0.00095
Cl14 -0.00283 -0.00089 -0.00052
Cl15 -0.00310 -0.00086 0.00178
Cl16 -0.00152 0.00432 0.00251
Cl17 -0.00177 0.00067 0.00303
Cl18 -0.00105 0.00095 0.00307
Cl19 -0.00102 0.00034 -0.00019
Cl20 0.00236 -0.00007 0.00008
Cl21 -0.00547 0.00038 0.00686
Cl22 0.00149 -0.00022 -0.00144
Cl23 0.00029 -0.00229 0.00121
Cl24 -0.00675 -0.00601 -0.00576
Mn1 0.00256 0.00194 -0.00241
Mn2 -0.00208 0.00337 -0.00066
Co1 0.00209 0.00225 -0.00007
Sr1 -0.00431 0.00069 0.00252
Sr2 -0.00716 0.00057 0.00594
Sr3 -0.00009 0.00131 0.00042
Sr4 -0.00159 0.00131 -0.00078
Sr5 -0.00686 0.00321 -0.00370
Sr6 0.00187 0.00003 0.00047
Eu1 -0.00101 -0.00044 -0.00036
Eu2 -0.00129 0.00093 0.00003
Eu3 0.00135 0.00163 -0.00025

Cl11 moved by -0.00692 0.01331 0.00002
Cl1 -0.00122 0.00124 -0.00070
Cl2 0.00065 -0.00094 -0.00088
Cl3 -0.00122 -0.00267 -0.00119
Cl4 -0.00473 0.00667 -0.00266
Cl5 0.00091 -0.00009 -0.00023
Cl6 -0.00009 -0.00335 0.00050
Cl7 0.00179 0.00258 0.00389
Cl8 -0.00024 0.00025 -0.00079
Cl9 0.00234 0.00074 -0.00120
Cl10 -0.00098 -0.00185 -0.00309
Cl11 0.02477 -0.04322 -0.02100
Cl12 0.00054 -0.00013 -0.00135
Cl13 0.00140 0.00201 -0.00049
Cl14 -0.00212 -0.00075 -0.00024
Cl15 -0.00292 0.00315 0.00155
Cl16 -0.00459 0.00714 0.00371
Cl17 -0.00152 0.00109 0.00326
Cl18 -0.00033 0.00124 0.00368
Cl19 -0.00118 0.00047 0.00057
Cl20 0.00254 0.00030 0.00019
Cl21 -0.00504 -0.00103 0.00547
Cl22 0.00187 0.00049 -0.00174
Cl23 0.00012 -0.00298 0.00121
Cl24 0.00255 -0.00197 0.00166
Mn1 0.00135 -0.00138 -0.00170
Mn2 -0.00344 0.01858 0.01218
Co1 -0.00006 0.00250 0.00034
Sr1 -0.00446 0.00207 0.00234
Sr2 -0.00108 0.00313 0.00193
Sr3 0.00061 -0.00034 0.00090
Sr4 -0.00237 -0.00082 -0.00081
Sr5 -0.00495 0.00539 -0.00261
Sr6 0.00203 0.00062 -0.00050
Eu1 -0.00101 0.00000 -0.00053
Eu2 -0.00118 0.00049 -0.00087
Eu3 0.00127 0.00132 -0.00079

Cl11 moved by 0.00692 -0.01331 -0.00002
Cl1 -0.00090 0.00007 -0.00100
Cl2 -0.00026 -0.00069 0.00000
Cl3 -0.00014 -0.00206 -0.00104
Cl4 0.00522 -0.00337 0.00376
Cl5 0.00103 -0.00015 -0.00202
Cl6 -0.00179 -0.00039 0.00366
Cl7 -0.00007 -0.00171 -0.00462
Cl8 -0.00051 0.00087 -0.00063
Cl9 -0.00299 -0.00237 0.00148
Cl10 0.00320 0.00034 -0.00207
Cl11 -0.02654 0.04540 0.02449
Cl12 0.00081 -0.00314 0.00094
Cl13 -0.00224 -0.00141 -0.00073
Cl14 -0.00030 -0.00074 -0.00066
Cl15 -0.00453 -0.00748 0.00209
Cl16 0.00570 -0.00799 -0.00272
Cl17 -0.00212 0.00073 0.00269
Cl18 -0.00019 0.00022 0.00243
Cl19 -0.00163 -0.00026 -0.00178
Cl20 0.00215 -0.00031 -0.00018
Cl21 0.01048 -0.00206 -0.00546
Cl22 0.00185 -0.00094 -0.00132
Cl23 0.00308 -0.00025 0.00245
Cl24 -0.00624 0.00027 -0.00075
Mn1 0.00446 0.00086 -0.00202
Mn2 0.00912 -0.01756 -0.01673
Co1 -0.00284 0.00255 -0.00207
Sr1 -0.00140 -0.00420 0.00222
Sr2 0.00418 -0.00193 0.00070
Sr3 -0.00016 0.00473 -0.00045
Sr4 -0.00190 0.00439 -0.00051
Sr5 0.00443 -0.00390 -0.00190
Sr6 0.00219 -0.00090 -0.00001
Eu1 -0.00113 -0.00046 0.00150
Eu2 -0.00029 0.00141 0.00031
Eu3 0.00030 0.00241 -0.00006

Cl11 moved by -0.00007 -0.00165 0.01491
Cl1 -0.00128 0.00089 0.00016
Cl2 0.00036 -0.00203 0.00243
Cl3 -0.00088 -0.00273 0.00003
Cl4 0.00290 -0.00116 0.00097
Cl5 0.00116 -0.00008 0.00125
Cl6 -0.00083 -0.00425 0.01002
Cl7 0.00116 0.00613 0.00752
Cl8 -0.00035 0.00039 0.00078
Cl9 -0.00305 -0.00439 -0.00020
Cl10 0.00125 -0.00114 -0.00499
Cl11 0.00276 -0.01692 -0.05935
Cl12 0.00055 -0.00246 0.00107
Cl13 0.00001 0.00134 -0.00213
Cl14 -0.00122 0.00057 0.00030
Cl15 -0.00337 0.00006 0.00051
Cl16 -0.00079 0.00111 -0.00105
Cl17 -0.00181 0.00111 0.00326
Cl18 0.00000 0.00145 0.00450
Cl19 -0.00132 0.00067 0.00108
Cl20 0.00261 0.00027 0.00106
Cl21 -0.00601 0.00008 0.00447
Cl22 0.00197 0.00074 -0.00277
Cl23 0.00179 -0.00208 0.00306
Cl24 0.00782 0.00413 0.00509
Mn1 0.00248 -0.00181 0.00101
Mn2 -0.00026 0.01417 0.01625
Co1 -0.00164 0.00205 0.00118
Sr1 -0.00481 -0.00190 0.00397
Sr2 -0.00225 0.00006 0.00809
Sr3 0.00027 0.00326 0.00057
Sr4 -0.00212 0.00106 -0.00022
Sr5 0.00390 -0.00134 0.00519
Sr6 0.00188 -0.00028 -0.00378
Eu1 -0.00108 -0.00017 -0.00286
Eu2 -0.00037 0.00165 -0.00388
Eu3 0.00057 0.00152 -0.00258

Cl11 moved by 0.00007 0.00165 -0.01491
Cl1 -0.00085 0.00043 -0.00186
Cl2 0.00003 0.00037 -0.00326
Cl3 -0.00050 -0.00201 -0.00226
Cl4 -0.00253 0.00455 0.00002
Cl5 0.00077 -0.00016 -0.00348
Cl6 -0.00108 0.00059 -0.00608
Cl7 0.00056 -0.00510 -0.00810
Cl8 -0.00039 0.00072 -0.00219
Cl9 0.00240 0.00274 0.00045
Cl10 0.00100 -0.00037 -0.00018
Cl11 -0.00442 0.01941 0.06215
Cl12 0.00079 -0.00082 -0.00145
Cl13 -0.00088 -0.00075 0.00089
Cl14 -0.00121 -0.00202 -0.00120
Cl15 -0.00406 -0.00428 0.00314
Cl16 0.00209 -0.00220 0.00191
Cl17 -0.00182 0.00071 0.00270
Cl18 -0.00053 0.00001 0.00161
Cl19 -0.00149 -0.00045 -0.00227
Cl20 0.00208 -0.00027 -0.00105
Cl21 0.01149 -0.00323 -0.00442
Cl22 0.00174 -0.00120 -0.00029
Cl23 0.00142 -0.00115 0.00062
Cl24 -0.01167 -0.00595 -0.00426
Mn1 0.00331 0.00131 -0.00473
Mn2 0.00605 -0.01344 -0.02046
Co1 -0.00124 0.00299 -0.00292
Sr1 -0.00095 -0.00022 0.00073
Sr2 0.00500 0.00117 -0.00509
Sr3 0.00015 0.00115 -0.00007
Sr4 -0.00212 0.00250 -0.00107
Sr5 -0.00431 0.00277 -0.00958
Sr6 0.00236 0.00001 0.00325
Eu1 -0.00108 -0.00029 0.00381
Eu2 -0.00109 0.00024 0.00329
Eu3 0.00099 0.00220 0.00170

Cl12 moved by 0.01500 0.00002 0.00000
Cl1 -0.00224 0.00066 -0.00087
Cl2 0.00018 -0.00096 -0.00033
Cl3 -0.00062 -0.00230 -0.00126
Cl4 -0.00018 0.00167 0.00048
Cl5 -0.00130 0.00004 -0.00089
Cl6 0.00073 -0.00834 0.00157
Cl7 0.00070 -0.00001 -0.00206
Cl8 0.00249 0.00058 -0.00075
Cl9 0.00041 -0.00090 0.00008
Cl10 0.00094 -0.00055 -0.00247
Cl11 -0.00116 0.00063 0.00094
Cl12 -0.05059 0.00088 0.00287
Cl13 0.00006 0.00035 -0.00063
Cl14 -0.00133 -0.00033 0.00087
Cl15 0.00090 -0.00508 -0.00329
Cl16 0.00017 -0.00051 0.00048
Cl17 0.00066 0.00096 0.00300
Cl18 0.00414 0.00763 0.00164
Cl19 0.00379 -0.00804 0.00153
Cl20 0.00380 -0.00015 0.00009
Cl21 0.00272 -0.00160 0.00004
Cl22 0.00568 0.00290 0.00262
Cl23 0.00301 0.00451 0.00162
Cl24 -0.00136 -0.00096 0.00044
Mn1 -0.00006 -0.00022 -0.00207
Mn2 0.00265 0.00362 -0.00151
Co1 -0.00180 -0.00014 -0.00052
Sr1 -0.00357 -0.00104 0.00230
Sr2 0.00211 0.00067 0.00127
Sr3 0.00034 0.00241 0.00086
Sr4 -0.00212 0.00155 -0.00115
Sr5 0.00335 0.00031 -0.00193
Sr6 0.00163 -0.00001 -0.00023
Eu1 -0.00040 -0.00009 0.00052
Eu2 0.01434 -0.00097 -0.00960
Eu3 0.01194 0.00277 0.00633

Cl12 moved by -0.01500 -0.00002 0.00000
Cl1 0.00012 0.00064 -0.00081
Cl2 0.00020 -0.00068 -0.00055
Cl3 -0.00074 -0.00243 -0.00097
Cl4 0.00054 0.00174 0.00053
Cl5 0.00324 -0.00022 -0.00127
Cl6 -0.00263 0.00456 0.00257
Cl7 0.00099 0.00088 0.00126
Cl8 -0.00323 0.00050 -0.00067
Cl9 -0.00105 -0.00073 0.00019
Cl10 0.00131 -0.00095 -0.00270
Cl11 -0.00086 0.00109 0.00124
Cl12 0.05187 -0.00434 -0.00171
Cl13 -0.00091 0.00026 -0.00060
Cl14 -0.00108 -0.00116 -0.00180
Cl15 -0.00839 0.00089 0.00706
Cl16 0.00110 -0.00056 0.00039
Cl17 -0.00430 0.00086 0.00296
Cl18 -0.00460 -0.00604 0.00443
Cl19 -0.00668 0.00841 -0.00280
Cl20 0.00089 0.00015 -0.00009
Cl21 0.00266 -0.00151 0.00004
Cl22 -0.00194 -0.00329 -0.00558
Cl23 0.00020 -0.00778 0.00207
Cl24 -0.00238 -0.00078 0.00043
Mn1 0.00586 -0.00030 -0.00165
Mn2 0.00288 -0.00177 -0.00182
Co1 -0.00109 0.00518 -0.00121
Sr1 -0.00237 -0.00110 0.00224
Sr2 0.00110 0.00053 0.00129
Sr3 0.00006 0.00199 -0.00038
Sr4 -0.00211 0.00202 -0.00016
Sr5 -0.00342 0.00101 -0.00234
Sr6 0.00260 -0.00030 -0.00029
Eu1 -0.00175 -0.00035 0.00043
Eu2 -0.01488 0.00269 0.00820
Eu3 -0.01120 0.00083 -0.00794

Cl12 moved by -0.00692 0.01331 0.00002
Cl1 -0.00052 0.00149 -0.00327
Cl2 -0.00007 -0.00035 -0.00070
Cl3 -0.00045 -0.00202 -0.00125
Cl4 0.00031 0.00201 0.00036
Cl5 0.00207 0.00357 0.00611
Cl6 -0.00530 0.00645 0.00365
Cl7 0.00078 0.00040 0.00010
Cl8 -0.00171 0.00018 -0.00077
Cl9 -0.00062 -0.00036 0.00041
Cl10 0.00232 -0.00006 -0.00320
Cl11 -0.00211 0.00185 0.00053
Cl12 0.02675 -0.05859 0.00745
Cl13 -0.00069 -0.00008 -0.00048
Cl14 -0.00100 -0.00120 -0.00135
Cl15 -0.00800 -0.00066 0.00627
Cl16 0.00087 -0.00159 -0.00098
Cl17 -0.00299 0.00065 0.00304
Cl18 0.00349 0.00343 0.00233
Cl19 -0.01113 0.01117 -0.00385
Cl20 0.00165 -0.00013 -0.00023
Cl21 0.00281 -0.00068 0.00016
Cl22 0.00233 -0.00102 -0.00138
Cl23 0.00406 0.00097 0.00255
Cl24 -0.00217 0.00032 0.00066
Mn1 0.00422 -0.00022 -0.00170
Mn2 0.00388 -0.00283 -0.00304
Co1 -0.00201 0.00126 -0.00165
Sr1 -0.00268 -0.00109 0.00272
Sr2 0.00138 0.00020 0.00150
Sr3 0.00019 0.00234 0.00026
Sr4 -0.00214 0.00219 -0.00014
Sr5 -0.00213 0.02731 -0.02028
Sr6 0.00242 -0.00274 -0.00039
Eu1 -0.00138 -0.00312 0.00077
Eu2 -0.01167 0.00567 0.00671
Eu3 -0.00075 0.00526 -0.00091

Cl12 moved by 0.00692 -0.01331 -0.00002
Cl1 -0.00160 -0.00019 0.00156
Cl2 0.00045 -0.00128 -0.00018
Cl3 -0.00092 -0.00270 -0.00097
Cl4 0.00004 0.00140 0.00066
Cl5 -0.00015 -0.00380 -0.00842
Cl6 0.00354 -0.01037 0.00047
Cl7 0.00092 0.00048 -0.00085
Cl8 0.00096 0.00096 -0.00064
Cl9 -0.00003 -0.00128 -0.00013
Cl10 -0.00009 -0.00145 -0.00195
Cl11 0.00011 -0.00014 0.00167
Cl12 -0.02527 0.05618 -0.00840
Cl13 -0.00016 0.00069 -0.00074
Cl14 -0.00141 -0.00028 0.00045
Cl15 0.00049 -0.00360 -0.00253
Cl16 0.00041 0.00054 0.00188
Cl17 -0.00065 0.00116 0.00290
Cl18 -0.00398 -0.00198 0.00377
Cl19 0.00796 -0.01063 0.00248
Cl20 0.00304 0.00011 0.00024
Cl21 0.00258 -0.00241 -0.00007
Cl22 0.00135 0.00055 -0.00170
Cl23 -0.00086 -0.00416 0.00112
Cl24 -0.00158 -0.00206 0.00021
Mn1 0.00159 -0.00028 -0.00200
Mn2 0.00167 0.00468 -0.00031
Co1 -0.00088 0.00378 -0.00006
Sr1 -0.00327 -0.00106 0.00179
Sr2 0.00183 0.00099 0.00102
Sr3 0.00023 0.00207 0.00020
Sr4 -0.00210 0.00138 -0.00118
Sr5 0.00195 -0.02715 0.01716
Sr6 0.00184 0.00243 -0.00011
Eu1 -0.00080 0.00263 0.00021
Eu2 0.01055 -0.00371 -0.00756
Eu3 0.00227 -0.00151 0.00002

Cl12 moved by -0.00007 -0.00165 0.01491
Cl1 -0.00102 -0.00178 0.00388
Cl2 0.00000 -0.00056 0.00015
Cl3 -0.00049 -0.00207 -0.00047
Cl4 0.00025 0.00164 0.00148
Cl5 0.00104 0.00907 0.00902
Cl6 0.00031 -0.00267 -0.00089
Cl7 0.00079 0.00055 0.00115
Cl8 -0.00042 0.00276 -0.00016
Cl9 -0.00039 -0.00042 0.00144
Cl10 -0.00019 -0.00146 -0.00147
Cl11 0.00033 0.00007 0.00237
Cl12 0.00286 0.01615 -0.06218
Cl13 -0.00045 -0.00014 0.00016
Cl14 -0.00115 -0.00066 0.00097
Cl15 -0.00946 0.00113 0.00611
Cl16 0.00061 0.00010 0.00343
Cl17 -0.00181 0.00049 0.00087
Cl18 -0.00319 -0.00284 0.00214
Cl19 0.00202 -0.00390 -0.00150
Cl20 0.00240 -0.00065 0.00073
Cl21 0.00265 -0.00155 -0.00063
Cl22 0.00644 0.00302 0.00163
Cl23 0.00034 -0.00273 -0.00074
Cl24 -0.00183 -0.00164 -0.00048
Mn1 0.00310 0.00075 -0.00099
Mn2 0.00244 0.00014 0.00054
Co1 -0.00105 0.00228 0.00141
Sr1 -0.00302 -0.00141 0.00009
Sr2 0.00166 0.00071 -0.00253
Sr3 0.00004 0.00235 -0.00283
Sr4 -0.00203 0.00186 -0.00354
Sr5 0.00038 -0.02292 0.01631
Sr6 0.00210 -0.00048 0.00138
Eu1 -0.00109 0.00111 0.00165
Eu2 -0.01028 0.00155 0.01158
Eu3 0.00812 0.00212 0.00991

Cl12 moved by 0.00007 0.00165 -0.01491
Cl1 -0.00111 0.00316 -0.00571
Cl2 0.00038 -0.00108 -0.00101
Cl3 -0.00088 -0.00267 -0.00175
Cl4 0.00010 0.00177 -0.00047
Cl5 0.00090 -0.00954 -0.01145
Cl6 -0.00223 -0.00099 0.00502
Cl7 0.00091 0.00033 -0.00189
Cl8 -0.00032 -0.00166 -0.00125
Cl9 -0.00026 -0.00122 -0.00116
Cl10 0.00241 -0.00006 -0.00369
Cl11 -0.00232 0.00163 -0.00018
Cl12 -0.00155 -0.01804 0.06186
Cl13 -0.00039 0.00076 -0.00139
Cl14 -0.00127 -0.00081 -0.00186
Cl15 0.00189 -0.00531 -0.00238
Cl16 0.00067 -0.00116 -0.00252
Cl17 -0.00183 0.00133 0.00507
Cl18 0.00267 0.00430 0.00399
Cl19 -0.00483 0.00410 0.00032
Cl20 0.00229 0.00064 -0.00072
Cl21 0.00272 -0.00156 0.00070
Cl22 -0.00264 -0.00340 -0.00463
Cl23 0.00289 -0.00044 0.00440
Cl24 -0.00191 -0.00012 0.00133
Mn1 0.00270 -0.00124 -0.00270
Mn2 0.00308 0.00171 -0.00382
Co1 -0.00182 0.00276 -0.00311
Sr1 -0.00293 -0.00073 0.00442
Sr2 0.00154 0.00049 0.00506
Sr3 0.00040 0.00205 0.00330
Sr4 -0.00222 0.00170 0.00222
Sr5 -0.00042 0.02289 -0.01979
Sr6 0.00213 0.00020 -0.00191
Eu1 -0.00106 -0.00157 -0.00072
Eu2 0.00943 0.00023 -0.01248
Eu3 -0.00710 0.00151 -0.01109

Cl13 moved by 0.01500 0.00002 0.00000
Cl1 0.00001 0.00069 -0.00094
Cl2 0.00011 -0.00026 -0.00026
Cl3 -0.00087 -0.00321 -0.00145
Cl4 0.00134 0.00147 0.00058
Cl5 0.00175 -0.00017 -0.00109
Cl6 -0.00090 -0.00173 0.00222
Cl7 0.00458 0.00348 -0.00653
Cl8 -0.00068 0.00053 -0.00067
Cl9 -0.00256 0.00037 0.00042
Cl10 0.00248 -0.00259 -0.00337
Cl11 0.00057 0.00370 0.00187
Cl12 0.00116 -0.00169 -0.00023
Cl13 -0.02099 -0.00060 0.00472
Cl14 0.00266 -0.00342 0.00475
Cl15 0.00076 0.00450 -0.00205
Cl16 0.00244 -0.00039 0.00038
Cl17 -0.00270 0.00094 0.00277
Cl18 -0.00030 0.00066 0.00340
Cl19 -0.00141 0.00024 -0.00098
Cl20 0.00145 0.00010 0.00017
Cl21 0.00304 -0.00160 0.00007
Cl22 0.00423 -0.00599 0.00162
Cl23 0.00166 -0.00169 0.00170
Cl24 -0.00210 -0.00082 0.00042
Mn1 0.00556 0.00102 -0.00327
Mn2 0.00311 -0.00166 -0.00164
Co1 -0.00080 0.00462 -0.00091
Sr1 -0.00120 -0.00134 0.00245
Sr2 -0.00030 0.00043 0.00131
Sr3 -0.00171 -0.00064 -0.00207
Sr4 0.00026 0.00214 -0.00072
Sr5 -0.00181 0.00044 -0.00239
Sr6 0.00229 -0.00019 -0.00023
Eu1 -0.00129 -0.00018 0.00054
Eu2 -0.00061 0.00108 0.00053
Eu3 0.00077 0.00172 -0.00112

Cl13 moved by -0.01500 -0.00002 0.00000
Cl1 -0.00213 0.00062 -0.00075
Cl2 0.00027 -0.00137 -0.00061
Cl3 -0.00049 -0.00151 -0.00077
Cl4 -0.00099 0.00195 0.00043
Cl5 0.00019 -0.00008 -0.00115
Cl6 -0.00100 -0.00199 0.00192
Cl7 -0.00292 -0.00264 0.00588
Cl8 -0.00007 0.00059 -0.00074
Cl9 0.00191 -0.00211 -0.00018
Cl10 -0.00022 0.00105 -0.00180
Cl11 -0.00259 -0.00205 0.00032
Cl12 0.00019 -0.00159 -0.00016
Cl13 0.02030 0.00117 -0.00648
Cl14 -0.00503 0.00189 -0.00555
Cl15 -0.00814 -0.00864 0.00561
Cl16 -0.00118 -0.00068 0.00052
Cl17 -0.00094 0.00088 0.00322
Cl18 -0.00022 0.00080 0.00271
Cl19 -0.00140 -0.00003 -0.00024
Cl20 0.00324 -0.00012 -0.00017
Cl21 0.00234 -0.00150 0.00001
Cl22 -0.00054 0.00561 -0.00473
Cl23 0.00155 -0.00153 0.00198
Cl24 -0.00164 -0.00093 0.00045
Mn1 0.00020 -0.00175 -0.00020
Mn2 0.00243 0.00350 -0.00168
Co1 -0.00209 0.00042 -0.00081
Sr1 -0.00476 -0.00071 0.00203
Sr2 0.00350 0.00078 0.00124
Sr3 0.00227 0.00510 0.00260
Sr4 -0.00477 0.00164 -0.00040
Sr5 0.00175 0.00077 -0.00176
Sr6 0.00194 -0.00009 -0.00029
Eu1 -0.00086 -0.00029 0.00042
Eu2 -0.00086 0.00082 -0.00111
Eu3 0.00080 0.00201 0.00025

Cl13 moved by -0.00692 0.01331 0.00002
Cl1 -0.00165 0.00023 -0.00065
Cl2 0.00090 -0.00050 -0.00028
Cl3 -0.00126 -0.00123 -0.00068
Cl4 -0.00044 0.00469 0.00116
Cl5 0.00067 0.00022 -0.00164
Cl6 -0.00090 -0.00174 0.00198
Cl7 0.00298 -0.00092 -0.00169
Cl8 -0.00027 0.00041 -0.00221
Cl9 0.00189 0.01814 0.00595
Cl10 -0.00180 0.00217 -0.00105
Cl11 0.00153 0.00294 0.00206
Cl12 0.00049 -0.00198 -0.00062
Cl13 0.00843 -0.07444 0.03485
Cl14 -0.00625 0.00035 -0.00580
Cl15 -0.00001 -0.00129 0.00113
Cl16 -0.00018 -0.00123 0.00065
Cl17 -0.00131 0.00011 0.00043
Cl18 -0.00038 0.00085 0.00246
Cl19 -0.00127 0.00017 -0.00075
Cl20 0.00284 -0.00049 0.00055
Cl21 0.00236 -0.00094 0.00005
Cl22 -0.00441 0.00777 -0.00599
Cl23 0.00154 -0.00139 0.00190
Cl24 -0.00154 0.00064 0.00022
Mn1 0.00251 0.02567 -0.02462
Mn2 0.00216 -0.00083 -0.00199
Co1 -0.00168 -0.00118 -0.00080
Sr1 -0.00429 0.00873 -0.00465
Sr2 0.00230 -0.00238 0.00065
Sr3 -0.00075 0.00643 -0.00022
Sr4 -0.00380 0.00679 -0.00063
Sr5 0.00054 0.00136 -0.00286
Sr6 0.00198 -0.00065 -0.00005
Eu1 -0.00092 -0.00085 0.00062
Eu2 -0.00050 0.00167 0.00105
Eu3 0.00050 0.00268 0.00147

Cl13 moved by 0.00692 -0.01331 -0.00002
Cl1 -0.00048 0.00108 -0.00105
Cl2 -0.00052 -0.00115 -0.00059
Cl3 -0.00010 -0.00351 -0.00153
Cl4 0.00078 -0.00133 -0.00016
Cl5 0.00128 -0.00046 -0.00060
Cl6 -0.00100 -0.00198 0.00217
Cl7 -0.00124 0.00186 0.00087
Cl8 -0.00048 0.00072 0.00082
Cl9 -0.00245 -0.01935 -0.00555
Cl10 0.00413 -0.00375 -0.00414
Cl11 -0.00356 -0.00124 0.00012
Cl12 0.00085 -0.00130 0.00023
Cl13 -0.00922 0.07401 -0.03569
Cl14 0.00390 -0.00181 0.00499
Cl15 -0.00749 -0.00305 0.00256
Cl16 0.00146 0.00017 0.00024
Cl17 -0.00233 0.00171 0.00558
Cl18 -0.00014 0.00061 0.00364
Cl19 -0.00154 0.00004 -0.00046
Cl20 0.00185 0.00047 -0.00056
Cl21 0.00301 -0.00217 0.00003
Cl22 0.00800 -0.00810 0.00284
Cl23 0.00168 -0.00182 0.00178
Cl24 -0.00219 -0.00241 0.00064
Mn1 0.00354 -0.02506 0.01952
Mn2 0.00339 0.00272 -0.00133
Co1 -0.00122 0.00623 -0.00091
Sr1 -0.00168 -0.01170 0.00974
Sr2 0.00089 0.00356 0.00189
Sr3 0.00126 -0.00199 0.00074
Sr4 -0.00087 -0.00290 -0.00040
Sr5 -0.00062 -0.00018 -0.00130
Sr6 0.00225 0.00038 -0.00047
Eu1 -0.00122 0.00040 0.00033
Eu2 -0.00096 0.00022 -0.00162
Eu3 0.00107 0.00103 -0.00236

Cl13 moved by -0.00007 -0.00165 0.01491
Cl1 -0.00115 0.00093 -0.00011
Cl2 -0.00001 -0.00099 -0.00009
Cl3 -0.00043 -0.00240 -0.00065
Cl4 -0.00009 0.00033 -0.00111
Cl5 0.00087 -0.00041 0.00016
Cl6 -0.00086 -0.00193 0.00271
Cl7 -0.00631 -0.00298 0.00675
Cl8 -0.00034 0.00080 0.00107
Cl9 -0.00037 -0.00088 -0.00401
Cl10 0.00110 -0.00099 -0.00405
Cl11 -0.00108 0.00074 -0.00054
Cl12 0.00065 -0.00146 0.00065
Cl13 0.00527 0.05130 -0.05899
Cl14 0.00446 -0.00313 0.00419
Cl15 -0.00992 -0.00715 0.00310
Cl16 0.00057 -0.00057 -0.00087
Cl17 -0.00220 0.00056 0.01131
Cl18 -0.00020 0.00081 0.00416
Cl19 -0.00142 0.00013 0.00048
Cl20 0.00256 0.00124 0.00402
Cl21 0.00283 -0.00187 0.00039
Cl22 0.00703 -0.00601 0.00004
Cl23 0.00150 -0.00172 0.00239
Cl24 -0.00205 -0.00259 0.00092
Mn1 0.00204 -0.02418 0.02438
Mn2 0.00291 0.00310 -0.00202
Co1 -0.00119 0.00457 -0.00161
Sr1 -0.00265 -0.00934 0.01041
Sr2 0.00175 0.00234 0.00291
Sr3 -0.00150 -0.00042 0.00303
Sr4 -0.00263 0.00046 0.00405
Sr5 -0.00016 0.00022 -0.00149
Sr6 0.00212 -0.00037 -0.00217
Eu1 -0.00107 -0.00006 -0.00110
Eu2 -0.00171 0.00044 -0.00425
Eu3 0.00169 0.00143 -0.00410

Cl13 moved by 0.00007 0.00165 -0.01491
Cl1 -0.00098 0.00039 -0.00160
Cl2 0.00039 -0.00065 -0.00079
Cl3 -0.00093 -0.00233 -0.00158
Cl4 0.00044 0.00306 0.00211
Cl5 0.00107 0.00015 -0.00240
Cl6 -0.00104 -0.00179 0.00143
Cl7 0.00783 0.00377 -0.00738
Cl8 -0.00041 0.00031 -0.00249
Cl9 -0.00028 -0.00088 0.00425
Cl10 0.00113 -0.00051 -0.00111
Cl11 -0.00091 0.00100 0.00274
Cl12 0.00069 -0.00183 -0.00103
Cl13 -0.00614 -0.05216 0.05865
Cl14 -0.00676 0.00160 -0.00503
Cl15 0.00254 0.00293 0.00056
Cl16 0.00071 -0.00049 0.00176
Cl17 -0.00143 0.00128 -0.00552
Cl18 -0.00033 0.00066 0.00195
Cl19 -0.00139 0.00008 -0.00169
Cl20 0.00213 -0.00121 -0.00394
Cl21 0.00254 -0.00123 -0.00030
Cl22 -0.00337 0.00560 -0.00309
Cl23 0.00172 -0.00150 0.00129
Cl24 -0.00168 0.00084 -0.00005
Mn1 0.00385 0.02567 -0.02946
Mn2 0.00263 -0.00126 -0.00131
Co1 -0.00170 0.00046 -0.00012
Sr1 -0.00326 0.00666 -0.00565
Sr2 0.00145 -0.00113 -0.00034
Sr3 0.00199 0.00486 -0.00251
Sr4 -0.00174 0.00319 -0.00529
Sr5 0.00009 0.00098 -0.00269
Sr6 0.00211 0.00008 0.00165
Eu1 -0.00108 -0.00041 0.00206
Eu2 0.00027 0.00146 0.00369
Eu3 -0.00015 0.00231 0.00323

Cl14 moved by 0.01500 0.00002 0.00000
Cl1 0.00299 0.00562 0.00158
Cl2 0.00099 -0.00099 -0.00025
Cl3 -0.00145 -0.00249 -0.00112
Cl4 -0.00016 0.00418 0.00069
Cl5 0.00916 -0.00553 0.00791
Cl6 -0.00016 -0.00210 0.00231
Cl7 0.00280 0.00028 -0.00061
Cl8 0.00602 0.00539 -0.00851
Cl9 -0.00065 -0.00238 -0.00042
Cl10 -0.00017 -0.00119 -0.00305
Cl11 0.00062 0.00068 0.00107
Cl12 0.00054 -0.00148 -0.00012
Cl13 0.00339 -0.00340 0.00458
Cl14 -0.07637 -0.00522 -0.00170
Cl15 -0.00400 -0.00220 0.00181
Cl16 0.00801 0.00329 -0.00751
Cl17 -0.00204 0.00080 0.00313
Cl18 -0.00003 0.00069 0.00301
Cl19 -0.00153 0.00011 -0.00061
Cl20 0.00684 -0.00624 -0.00386
Cl21 0.00269 -0.00161 0.00004
Cl22 0.00224 -0.00038 -0.00152
Cl23 0.00127 -0.00177 0.00183
Cl24 -0.00183 -0.00095 0.00051
Mn1 0.00315 0.00149 -0.00254
Mn2 0.00268 0.00104 -0.00177
Co1 -0.00136 0.00275 -0.00079
Sr1 0.01928 0.01200 0.01051
Sr2 0.01661 -0.00843 -0.00212
Sr3 0.00206 0.00288 0.00015
Sr4 -0.00401 0.00156 -0.00070
Sr5 0.00002 0.00139 -0.00100
Sr6 0.00238 0.00219 -0.00007
Eu1 -0.00098 -0.00245 0.00025
Eu2 -0.00347 0.00077 -0.00023
Eu3 0.00447 0.00167 -0.00089

Cl14 moved by -0.01500 -0.00002 0.00000
Cl1 -0.00507 -0.00421 -0.00323
Cl2 -0.00060 -0.00067 -0.00062
Cl3 0.00008 -0.00222 -0.00111
Cl4 0.00050 -0.00082 0.00032
Cl5 -0.00708 0.00515 -0.00994
Cl6 -0.00173 -0.00162 0.00183
Cl7 -0.00110 0.00062 -0.00014
Cl8 -0.00687 -0.00438 0.00727
Cl9 0.00001 0.00072 0.00069
Cl10 0.00241 -0.00029 -0.00209
Cl11 -0.00263 0.00103 0.00110
Cl12 0.00079 -0.00180 -0.00027
Cl13 -0.00429 0.00406 -0.00591
Cl14 0.07412 0.00542 0.00147
Cl15 -0.00344 -0.00205 0.00184
Cl16 -0.00661 -0.00426 0.00822
Cl17 -0.00159 0.00102 0.00281
Cl18 -0.00049 0.00078 0.00309
Cl19 -0.00128 0.00009 -0.00060
Cl20 -0.00218 0.00635 0.00394
Cl21 0.00269 -0.00149 0.00004
Cl22 0.00147 -0.00007 -0.00154
Cl23 0.00194 -0.00144 0.00185
Cl24 -0.00191 -0.00080 0.00035
Mn1 0.00264 -0.00200 -0.00116
Mn2 0.00286 0.00082 -0.00153
Co1 -0.00153 0.00228 -0.00094
Sr1 -0.02632 -0.01506 -0.00657
Sr2 -0.01259 0.00892 0.00435
Sr3 -0.00164 0.00141 0.00033
Sr4 -0.00024 0.00200 -0.00063
Sr5 -0.00008 -0.00020 -0.00314
Sr6 0.00185 -0.00246 -0.00044
Eu1 -0.00117 0.00200 0.00071
Eu2 0.00201 0.00112 -0.00034
Eu3 -0.00290 0.00203 -0.00001

Cl14 moved by -0.00692 0.01331 0.00002
Cl1 0.00253 0.00238 0.00048
Cl2 -0.00037 0.00104 0.00000
Cl3 -0.00052 0.00489 -0.00345
Cl4 0.00202 0.00310 0.00027
Cl5 -0.00740 0.00269 -0.00930
Cl6 -0.00127 -0.00158 0.00167
Cl7 0.00011 -0.00085 -0.00073
Cl8 0.00103 -0.00083 -0.00133
Cl9 -0.00149 0.00149 0.00033
Cl10 0.00117 0.00184 0.00332
Cl11 -0.00160 0.00101 0.00226
Cl12 0.00109 -0.00199 -0.00019
Cl13 -0.00457 0.00187 -0.00521
Cl14 0.02817 -0.06301 0.00282
Cl15 -0.00372 -0.00161 0.00098
Cl16 0.00092 -0.00285 0.00078
Cl17 -0.00204 0.00085 0.00281
Cl18 -0.00047 0.00125 0.00344
Cl19 -0.00127 0.00050 -0.00022
Cl20 -0.00659 0.00818 0.00569
Cl21 0.00295 -0.00133 0.00024
Cl22 0.00158 0.00040 -0.00177
Cl23 0.00171 -0.00182 0.00208
Cl24 -0.00228 -0.00039 0.00053
Mn1 0.00312 -0.00166 -0.00111
Mn2 0.00280 -0.00026 -0.00184
Co1 -0.00170 0.00094 -0.00216
Sr1 -0.00189 0.00156 0.00305
Sr2 -0.01161 0.01128 0.00488
Sr3 0.00016 0.02724 -0.00656
Sr4 -0.00134 0.00071 -0.00055
Sr5 0.00033 0.00139 -0.00245
Sr6 0.00278 -0.00318 -0.00033
Eu1 -0.00193 -0.00133 0.00062
Eu2 0.00065 0.00283 -0.00033
Eu3 -0.00106 0.00520 0.00128

Cl14 moved by 0.00692 -0.01331 -0.00002
Cl1 -0.00465 -0.00110 -0.00217
Cl2 0.00077 -0.00267 -0.00085
Cl3 -0.00087 -0.00981 0.00129
Cl4 -0.00164 0.00034 0.00074
Cl5 0.00949 -0.00294 0.00722
Cl6 -0.00062 -0.00214 0.00247
Cl7 0.00161 0.00174 -0.00003
Cl8 -0.00169 0.00201 -0.00016
Cl9 0.00083 -0.00314 -0.00007
Cl10 0.00106 -0.00335 -0.00854
Cl11 -0.00039 0.00070 -0.00008
Cl12 0.00024 -0.00129 -0.00020
Cl13 0.00367 -0.00127 0.00391
Cl14 -0.03193 0.06060 -0.00304
Cl15 -0.00372 -0.00265 0.00265
Cl16 0.00029 0.00177 0.00017
Cl17 -0.00158 0.00097 0.00312
Cl18 -0.00006 0.00021 0.00268
Cl19 -0.00154 -0.00030 -0.00100
Cl20 0.01104 -0.00798 -0.00551
Cl21 0.00243 -0.00178 -0.00016
Cl22 0.00212 -0.00086 -0.00129
Cl23 0.00150 -0.00139 0.00159
Cl24 -0.00146 -0.00135 0.00033
Mn1 0.00268 0.00116 -0.00259
Mn2 0.00273 0.00211 -0.00146
Co1 -0.00119 0.00409 0.00044
Sr1 -0.00398 -0.00364 0.00148
Sr2 0.01593 -0.01077 -0.00271
Sr3 0.00046 -0.02133 0.00652
Sr4 -0.00289 0.00287 -0.00076
Sr5 -0.00040 -0.00020 -0.00171
Sr6 0.00144 0.00288 -0.00022
Eu1 -0.00022 0.00085 0.00034
Eu2 -0.00212 -0.00091 -0.00024
Eu3 0.00265 -0.00147 -0.00216

Cl14 moved by -0.00007 -0.00165 0.01491
Cl1 0.00143 0.00314 -0.00139
Cl2 0.00023 -0.00129 -0.00205
Cl3 -0.00069 -0.00414 -0.00199
Cl4 -0.00036 0.00200 0.00029
Cl5 0.01073 -0.00500 0.00486
Cl6 -0.00110 -0.00230 0.00350
Cl7 0.00104 0.00014 -0.00185
Cl8 -0.00865 -0.00415 0.00475
Cl9 0.00000 -0.00101 -0.00011
Cl10 0.00044 0.00431 0.00610
Cl11 -0.00095 0.00112 0.00174
Cl12 0.00197 -0.00193 0.00119
Cl13 0.00491 -0.00302 0.00386
Cl14 -0.00190 0.00965 -0.06192
Cl15 -0.00376 -0.00255 0.00261
Cl16 -0.00764 -0.00362 0.00578
Cl17 -0.00292 0.00134 0.00486
Cl18 -0.00027 0.00107 0.00385
Cl19 -0.00135 0.00122 0.00028
Cl20 -0.00099 0.00336 -0.00002
Cl21 0.00314 -0.00156 0.00081
Cl22 0.00184 -0.00052 -0.00081
Cl23 0.00185 -0.00276 0.00346
Cl24 -0.00250 -0.00084 0.00122
Mn1 0.00324 0.00060 -0.00448
Mn2 0.00286 0.00099 -0.00344
Co1 -0.00183 0.00169 -0.00419
Sr1 0.00341 0.00292 0.00731
Sr2 -0.00126 0.00268 0.00599
Sr3 -0.00026 -0.00945 0.00670
Sr4 -0.00190 0.00271 0.00218
Sr5 0.00044 0.00085 -0.00565
Sr6 0.00210 0.00051 -0.00081
Eu1 -0.00106 0.00056 0.00003
Eu2 -0.00083 -0.00002 -0.00045
Eu3 0.00058 0.00329 0.01779

Cl14 moved by 0.00007 0.00165 -0.01491
Cl1 -0.00354 -0.00182 -0.00033
Cl2 0.00015 -0.00035 0.00117
Cl3 -0.00068 -0.00058 -0.00026
Cl4 0.00070 0.00141 0.00073
Cl5 -0.00858 0.00466 -0.00700
Cl6 -0.00080 -0.00142 0.00064
Cl7 0.00067 0.00074 0.00107
Cl8 0.00772 0.00517 -0.00607
Cl9 -0.00064 -0.00061 0.00039
Cl10 0.00182 -0.00596 -0.01144
Cl11 -0.00105 0.00059 0.00047
Cl12 -0.00059 -0.00136 -0.00157
Cl13 -0.00588 0.00367 -0.00514
Cl14 -0.00060 -0.01144 0.05938
Cl15 -0.00367 -0.00171 0.00105
Cl16 0.00909 0.00263 -0.00494
Cl17 -0.00074 0.00048 0.00110
Cl18 -0.00026 0.00040 0.00225
Cl19 -0.00146 -0.00099 -0.00149
Cl20 0.00566 -0.00335 0.00000
Cl21 0.00223 -0.00154 -0.00073
Cl22 0.00187 0.00007 -0.00225
Cl23 0.00136 -0.00047 0.00023
Cl24 -0.00123 -0.00090 -0.00035
Mn1 0.00255 -0.00111 0.00075
Mn2 0.00268 0.00086 0.00010
Co1 -0.00106 0.00335 0.00247
Sr1 -0.00940 -0.00509 -0.00269
Sr2 0.00447 -0.00148 -0.00339
Sr3 0.00069 0.01411 -0.00615
Sr4 -0.00234 0.00085 -0.00350
Sr5 -0.00051 0.00035 0.00146
Sr6 0.00214 -0.00079 0.00031
Eu1 -0.00110 -0.00102 0.00094
Eu2 -0.00062 0.00192 -0.00009
Eu3 0.00098 0.00069 -0.01711

Cl15 moved by 0.01500 0.00002 0.00000
Cl1 -0.00092 0.00057 -0.00073
Cl2 -0.00035 -0.00066 -0.00055
Cl3 0.00029 -0.00242 -0.00124
Cl4 0.00553 0.00563 0.00695
Cl5 0.00098 -0.00027 -0.00144
Cl6 -0.00100 -0.00174 0.00190
Cl7 0.00144 0.00054 -0.00042
Cl8 -0.00035 0.00098 -0.00020
Cl9 0.00515 -0.00626 -0.00882
Cl10 0.00136 -0.00105 -0.00266
Cl11 -0.00162 0.00143 0.00150
Cl12 0.00535 -0.00403 -0.00622
Cl13 0.00399 0.00680 -0.00610
Cl14 -0.00149 -0.00088 -0.00051
Cl15 -0.08571 0.00054 -0.00067
Cl16 0.00501 -0.00524 0.00459
Cl17 0.00229 0.00433 0.01090
Cl18 0.00026 0.00069 0.00323
Cl19 -0.00241 0.00022 -0.00203
Cl20 0.00204 -0.00004 -0.00018
Cl21 0.00497 0.00010 -0.00104
Cl22 0.00329 -0.00105 -0.00150
Cl23 0.00206 -0.00212 0.00193
Cl24 0.00199 -0.00856 0.00407
Mn1 0.04892 0.00258 0.00139
Mn2 0.00569 -0.00299 0.00023
Co1 -0.00401 0.00319 -0.00103
Sr1 -0.00297 -0.00371 0.00230
Sr2 0.00199 0.00266 0.00133
Sr3 0.00356 0.00275 -0.00271
Sr4 -0.00535 0.00183 -0.00011
Sr5 -0.00072 0.00352 -0.00138
Sr6 0.00256 0.00013 -0.00085
Eu1 -0.00152 -0.00077 0.00098
Eu2 -0.00291 0.00091 -0.00058
Eu3 0.00261 0.00234 -0.00030

Cl15 moved by -0.01500 -0.00002 0.00000
Cl1 -0.00121 0.00074 -0.00098
Cl2 0.00074 -0.00099 -0.00033
Cl3 -0.00166 -0.00232 -0.00098
Cl4 -0.00512 -0.00215 -0.00581
Cl5 0.00096 0.00002 -0.00080
Cl6 -0.00089 -0.00199 0.00225
Cl7 0.00027 0.00035 -0.00035
Cl8 -0.00039 0.00014 -0.00121
Cl9 -0.00586 0.00473 0.00926
Cl10 0.00088 -0.00045 -0.00250
Cl11 -0.00038 0.00024 0.00068
Cl12 -0.00394 0.00069 0.00568
Cl13 -0.00491 -0.00628 0.00495
Cl14 -0.00093 -0.00059 -0.00039
Cl15 0.08229 -0.00412 0.00442
Cl16 -0.00367 0.00407 -0.00359
Cl17 -0.00598 -0.00257 -0.00506
Cl18 -0.00079 0.00078 0.00288
Cl19 -0.00040 -0.00002 0.00087
Cl20 0.00265 0.00003 0.00019
Cl21 0.00040 -0.00319 0.00112
Cl22 0.00045 0.00059 -0.00155
Cl23 0.00115 -0.00110 0.00175
Cl24 -0.00577 0.00696 -0.00327
Mn1 -0.04712 -0.00339 -0.00542
Mn2 -0.00018 0.00450 -0.00345
Co1 0.00112 0.00184 -0.00070
Sr1 -0.00297 0.00156 0.00222
Sr2 0.00120 -0.00147 0.00122
Sr3 -0.00311 0.00164 0.00313
Sr4 0.00111 0.00174 -0.00120
Sr5 0.00064 -0.00230 -0.00279
Sr6 0.00166 -0.00041 0.00033
Eu1 -0.00062 0.00031 -0.00002
Eu2 0.00145 0.00099 0.00002
Eu3 -0.00105 0.00138 -0.00056

Cl15 moved by -0.00692 0.01331 0.00002
Cl1 -0.00120 0.00035 -0.00141
Cl2 0.00041 -0.00109 -0.00080
Cl3 -0.00107 -0.00227 -0.00100
Cl4 0.00084 0.00031 0.00104
Cl5 0.00100 0.00036 -0.00111
Cl6 -0.00106 -0.00060 0.00156
Cl7 0.00062 0.00094 -0.00077
Cl8 -0.00044 0.00091 -0.00093
Cl9 -0.00607 0.00124 0.00694
Cl10 0.00098 0.00012 -0.00182
Cl11 -0.00183 0.00535 0.00338
Cl12 -0.00408 -0.00046 0.00537
Cl13 0.00335 0.00124 -0.00212
Cl14 -0.00115 -0.00018 -0.00074
Cl15 0.03711 -0.07543 0.02366
Cl16 -0.00655 0.00505 -0.00477
Cl17 -0.00060 -0.00009 0.00340
Cl18 -0.00062 0.00006 0.00239
Cl19 -0.00124 -0.00001 -0.00515
Cl20 0.00246 -0.00033 -0.00037
Cl21 0.00409 -0.00080 -0.00063
Cl22 0.00174 -0.00108 -0.00118
Cl23 0.00145 -0.00008 0.00148
Cl24 -0.01147 0.00627 -0.00368
Mn1 -0.02285 0.00246 -0.00481
Mn2 0.00494 0.05328 -0.02054
Co1 0.00030 0.00295 -0.00158
Sr1 -0.00353 -0.00201 0.00198
Sr2 0.00205 -0.00168 0.00063
Sr3 -0.00084 0.00449 0.00420
Sr4 -0.00091 0.00364 -0.00015
Sr5 0.00303 -0.00474 -0.00345
Sr6 0.00244 -0.00065 0.00116
Eu1 -0.00145 -0.00038 0.00142
Eu2 -0.00015 0.00064 -0.00046
Eu3 0.00031 0.00218 -0.00111

Cl15 moved by 0.00692 -0.01331 -0.00002
Cl1 -0.00093 0.00097 -0.00029
Cl2 -0.00002 -0.00056 -0.00007
Cl3 -0.00030 -0.00246 -0.00123
Cl4 -0.00054 0.00307 -0.00007
Cl5 0.00094 -0.00061 -0.00114
Cl6 -0.00082 -0.00312 0.00257
Cl7 0.00109 -0.00006 0.00001
Cl8 -0.00031 0.00021 -0.00048
Cl9 0.00535 -0.00288 -0.00659
Cl10 0.00125 -0.00164 -0.00334
Cl11 -0.00018 -0.00359 -0.00116
Cl12 0.00551 -0.00282 -0.00589
Cl13 -0.00419 -0.00056 0.00085
Cl14 -0.00127 -0.00129 -0.00016
Cl15 -0.04461 0.06856 -0.01857
Cl16 0.00804 -0.00625 0.00587
Cl17 -0.00300 0.00195 0.00262
Cl18 0.00010 0.00140 0.00372
Cl19 -0.00156 0.00021 0.00394
Cl20 0.00223 0.00033 0.00037
Cl21 0.00126 -0.00231 0.00072
Cl22 0.00199 0.00061 -0.00187
Cl23 0.00176 -0.00314 0.00219
Cl24 0.00752 -0.00787 0.00443
Mn1 0.02814 -0.00329 0.00102
Mn2 0.00117 -0.04863 0.01584
Co1 -0.00317 0.00211 -0.00015
Sr1 -0.00241 -0.00013 0.00254
Sr2 0.00115 0.00291 0.00191
Sr3 0.00131 -0.00015 -0.00379
Sr4 -0.00336 -0.00010 -0.00116
Sr5 -0.00316 0.00601 -0.00068
Sr6 0.00178 0.00037 -0.00167
Eu1 -0.00070 -0.00009 -0.00045
Eu2 -0.00133 0.00126 -0.00011
Eu3 0.00127 0.00154 0.00026

Cl15 moved by -0.00007 -0.00165 0.01491
Cl1 -0.00052 0.00061 0.00072
Cl2 0.00025 -0.00029 0.00124
Cl3 -0.00079 -0.00228 0.00019
Cl4 0.00514 0.00522 0.00391
Cl5 0.00101 0.00003 -0.00028
Cl6 -0.00079 -0.00239 0.00238
Cl7 0.00087 0.00017 0.00052
Cl8 -0.00041 0.00070 0.00016
Cl9 -0.00690 0.00292 0.00427
Cl10 0.00120 -0.00111 -0.00390
Cl11 -0.00082 -0.00003 -0.00057
Cl12 -0.00411 0.00058 0.00391
Cl13 -0.00501 -0.00300 0.00084
Cl14 -0.00121 -0.00175 0.00027
Cl15 -0.00631 0.02868 -0.05665
Cl16 0.00528 -0.00448 0.00236
Cl17 0.00287 0.00337 0.00677
Cl18 -0.00015 0.00091 0.00364
Cl19 -0.00139 -0.00280 0.00921
Cl20 0.00205 -0.00012 0.00157
Cl21 0.00096 -0.00273 0.00033
Cl22 0.00179 0.00038 -0.00244
Cl23 0.00155 -0.00215 0.00208
Cl24 0.00375 -0.00450 0.00122
Mn1 0.00634 -0.00202 0.00241
Mn2 0.00121 -0.02317 0.00965
Co1 -0.00207 0.00199 0.00045
Sr1 -0.00272 -0.00100 0.00176
Sr2 0.00130 0.00017 0.00077
Sr3 -0.00117 0.00163 0.01370
Sr4 -0.00182 0.00212 -0.00145
Sr5 -0.00055 0.00174 0.00033
Sr6 0.00115 0.00047 -0.00239
Eu1 0.00000 0.00039 -0.00166
Eu2 -0.00089 0.00103 -0.00226
Eu3 0.00092 0.00063 -0.00308

Cl15 moved by 0.00007 0.00165 -0.01491
Cl1 -0.00158 0.00070 -0.00241
Cl2 0.00013 -0.00133 -0.00211
Cl3 -0.00057 -0.00245 -0.00241
Cl4 -0.00470 -0.00175 -0.00286
Cl5 0.00093 -0.00028 -0.00195
Cl6 -0.00111 -0.00133 0.00177
Cl7 0.00084 0.00071 -0.00128
Cl8 -0.00033 0.00042 -0.00157
Cl9 0.00615 -0.00451 -0.00399
Cl10 0.00104 -0.00040 -0.00127
Cl11 -0.00118 0.00171 0.00273
Cl12 0.00557 -0.00392 -0.00437
Cl13 0.00409 0.00359 -0.00209
Cl14 -0.00121 0.00025 -0.00116
Cl15 -0.00147 -0.03369 0.05908
Cl16 -0.00391 0.00334 -0.00144
Cl17 -0.00657 -0.00158 -0.00082
Cl18 -0.00038 0.00055 0.00248
Cl19 -0.00141 0.00314 -0.01067
Cl20 0.00262 0.00011 -0.00154
Cl21 0.00441 -0.00038 -0.00024
Cl22 0.00193 -0.00084 -0.00062
Cl23 0.00166 -0.00107 0.00161
Cl24 -0.00749 0.00274 -0.00032
Mn1 -0.00031 0.00151 -0.00601
Mn2 0.00440 0.02588 -0.01293
Co1 -0.00083 0.00305 -0.00217
Sr1 -0.00322 -0.00115 0.00276
Sr2 0.00190 0.00103 0.00178
Sr3 0.00156 0.00266 -0.01193
Sr4 -0.00244 0.00144 0.00014
Sr5 0.00048 -0.00055 -0.00447
Sr6 0.00309 -0.00077 0.00185
Eu1 -0.00217 -0.00087 0.00260
Eu2 -0.00057 0.00087 0.00167
Eu3 0.00064 0.00311 0.00218

Cl16 moved by 0.01500 0.00002 0.00000
Cl1 -0.00245 0.00053 -0.00104
Cl2 0.00006 -0.00173 -0.00084
Cl3 -0.00076 -0.00121 -0.00055
Cl4 -0.00109 0.00144 0.00050
Cl5 0.00055 -0.00011 -0.00118
Cl6 -0.00130 -0.00189 0.00214
Cl7 0.00799 -0.00400 0.00871
Cl8 0.00062 0.00057 -0.00068
Cl9 0.00106 -0.00069 0.00011
Cl10 0.00337 0.00364 -0.00033
Cl11 0.00114 -0.00384 -0.00086
Cl12 0.00021 -0.00163 -0.00022
Cl13 0.00140 0.00032 -0.00067
Cl14 0.00603 0.00337 -0.00827
Cl15 0.00059 -0.00803 0.00576
Cl16 -0.04138 -0.00121 -0.00472
Cl17 -0.00135 0.00096 0.00301
Cl18 -0.00029 0.00082 0.00280
Cl19 -0.00144 -0.00003 -0.00032
Cl20 0.00352 -0.00004 -0.00001
Cl21 0.00293 -0.00155 0.00003
Cl22 0.00389 0.00387 -0.00395
Cl23 0.00127 -0.00166 0.00181
Cl24 -0.00144 -0.00096 0.00046
Mn1 0.00032 -0.00057 -0.00156
Mn2 0.00295 0.00329 -0.00095
Co1 -0.00145 0.00047 -0.00165
Sr1 -0.00586 -0.00098 0.00213
Sr2 0.00520 0.00044 0.00130
Sr3 0.00534 0.00138 -0.00155
Sr4 0.00682 0.00571 0.00334
Sr5 0.00208 0.00079 -0.00215
Sr6 0.00188 -0.00016 -0.00030
Eu1 -0.00077 -0.00018 0.00047
Eu2 -0.00052 0.00079 -0.00145
Eu3 0.00089 0.00204 0.00069

Cl16 moved by -0.01500 -0.00002 0.00000
Cl1 0.00032 0.00076 -0.00068
Cl2 0.00032 0.00011 -0.00002
Cl3 -0.00060 -0.00350 -0.00166
Cl4 0.00144 0.00194 0.00051
Cl5 0.00139 -0.00013 -0.00107
Cl6 -0.00061 -0.00182 0.00201
Cl7 -0.00617 0.00478 -0.00927
Cl8 -0.00136 0.00054 -0.00072
Cl9 -0.00171 -0.00092 0.00016
Cl10 -0.00113 -0.00520 -0.00486
Cl11 -0.00315 0.00550 0.00304
Cl12 0.00114 -0.00166 -0.00016
Cl13 -0.00223 0.00029 -0.00056
Cl14 -0.00858 -0.00495 0.00757
Cl15 -0.00809 0.00389 -0.00220
Cl16 0.04262 -0.00055 0.00461
Cl17 -0.00228 0.00086 0.00294
Cl18 -0.00024 0.00065 0.00331
Cl19 -0.00137 0.00024 -0.00089
Cl20 0.00117 0.00003 0.00002
Cl21 0.00244 -0.00156 0.00005
Cl22 -0.00017 -0.00427 0.00085
Cl23 0.00196 -0.00155 0.00188
Cl24 -0.00230 -0.00077 0.00040
Mn1 0.00547 0.00006 -0.00214
Mn2 0.00259 -0.00147 -0.00237
Co1 -0.00144 0.00455 -0.00007
Sr1 -0.00008 -0.00115 0.00240
Sr2 -0.00200 0.00076 0.00127
Sr3 -0.00528 0.00332 0.00226
Sr4 -0.01061 -0.00172 -0.00434
Sr5 -0.00215 0.00053 -0.00183
Sr6 0.00235 -0.00014 -0.00023
Eu1 -0.00138 -0.00028 0.00049
Eu2 -0.00093 0.00111 0.00088
Eu3 0.00065 0.00169 -0.00157

Cl16 moved by -0.00692 0.01331 0.00002
Cl1 -0.00051 0.00126 0.00280
Cl2 -0.00047 0.00057 0.00006
Cl3 0.00003 -0.00180 -0.00092
Cl4 0.00045 0.01285 0.00171
Cl5 0.00120 -0.00044 -0.00183
Cl6 -0.00175 -0.00143 0.00305
Cl7 -0.00591 0.00180 -0.00782
Cl8 -0.00085 0.00080 -0.00079
Cl9 -0.00084 0.00114 0.00022
Cl10 0.00403 0.00192 -0.00139
Cl11 -0.00622 0.00825 0.00400
Cl12 0.00091 -0.00271 0.00027
Cl13 -0.00114 -0.00034 -0.00069
Cl14 -0.00121 -0.00321 0.00035
Cl15 -0.00994 0.00419 -0.00320
Cl16 0.02003 -0.05094 -0.01029
Cl17 -0.00208 0.00064 0.00255
Cl18 -0.00021 0.00096 0.00328
Cl19 -0.00144 0.00042 -0.00055
Cl20 0.00183 -0.00036 0.00062
Cl21 0.00253 -0.00121 0.00035
Cl22 0.00329 0.00119 -0.00277
Cl23 0.00265 -0.00114 0.00274
Cl24 -0.00199 0.00039 0.00029
Mn1 0.00422 0.00006 -0.00179
Mn2 0.00278 -0.00288 -0.00261
Co1 -0.00134 0.00090 -0.00126
Sr1 -0.00161 -0.00261 0.00261
Sr2 0.00005 0.00918 -0.00069
Sr3 -0.00267 0.00563 0.00207
Sr4 -0.00373 0.00431 -0.00021
Sr5 -0.00098 0.01025 0.01182
Sr6 0.00218 -0.00095 -0.00078
Eu1 -0.00116 -0.00133 -0.00046
Eu2 -0.00078 0.00192 0.00021
Eu3 0.00067 0.00266 -0.00097

Cl16 moved by 0.00692 -0.01331 -0.00002
Cl1 -0.00160 0.00004 -0.00449
Cl2 0.00086 -0.00220 -0.00092
Cl3 -0.00140 -0.00295 -0.00130
Cl4 -0.00007 -0.00915 -0.00065
Cl5 0.00074 0.00020 -0.00041
Cl6 -0.00015 -0.00228 0.00110
Cl7 0.00770 -0.00091 0.00719
Cl8 0.00011 0.00032 -0.00062
Cl9 0.00018 -0.00279 0.00004
Cl10 -0.00181 -0.00343 -0.00378
Cl11 0.00435 -0.00674 -0.00190
Cl12 0.00044 -0.00058 -0.00065
Cl13 0.00028 0.00095 -0.00054
Cl14 -0.00114 0.00176 -0.00130
Cl15 0.00233 -0.00832 0.00671
Cl16 -0.01822 0.05008 0.01092
Cl17 -0.00156 0.00118 0.00340
Cl18 -0.00031 0.00050 0.00283
Cl19 -0.00137 -0.00021 -0.00066
Cl20 0.00285 0.00034 -0.00061
Cl21 0.00286 -0.00190 -0.00027
Cl22 0.00040 -0.00168 -0.00027
Cl23 0.00056 -0.00208 0.00094
Cl24 -0.00176 -0.00213 0.00057
Mn1 0.00161 -0.00055 -0.00192
Mn2 0.00276 0.00473 -0.00068
Co1 -0.00156 0.00416 -0.00047
Sr1 -0.00434 0.00044 0.00189
Sr2 0.00309 -0.00870 0.00362
Sr3 0.00260 -0.00089 -0.00129
Sr4 -0.00051 -0.00073 -0.00109
Sr5 0.00082 -0.00909 -0.01635
Sr6 0.00205 0.00066 0.00025
Eu1 -0.00100 0.00086 0.00141
Eu2 -0.00067 -0.00002 -0.00078
Eu3 0.00089 0.00107 0.00010

Cl16 moved by -0.00007 -0.00165 0.01491
Cl1 -0.00115 0.00369 0.00636
Cl2 0.00027 -0.00072 0.00020
Cl3 -0.00074 -0.00223 -0.00048
Cl4 0.00011 0.00292 -0.00078
Cl5 0.00095 -0.00019 0.00020
Cl6 -0.00293 -0.00126 0.00454
Cl7 0.01029 -0.00384 0.00662
Cl8 -0.00030 0.00012 0.00069
Cl9 -0.00024 -0.00113 -0.00167
Cl10 0.00266 0.00096 -0.00390
Cl11 -0.00254 0.00276 -0.00034
Cl12 0.00072 -0.00308 0.00254
Cl13 -0.00052 0.00057 -0.00189
Cl14 -0.00955 -0.00445 0.00488
Cl15 0.00080 -0.00635 0.00368
Cl16 -0.00376 -0.00778 -0.06744
Cl17 -0.00181 0.00111 0.00380
Cl18 -0.00009 0.00111 0.00416
Cl19 -0.00153 0.00039 0.00056
Cl20 0.00234 0.00029 0.00081
Cl21 0.00274 -0.00152 0.00034
Cl22 -0.00050 -0.00318 -0.00034
Cl23 0.00350 -0.00094 0.00400
Cl24 -0.00187 -0.00031 0.00073
Mn1 0.00272 -0.00110 -0.00074
Mn2 0.00341 0.00121 -0.00234
Co1 -0.00206 0.00268 -0.00175
Sr1 -0.00295 0.00007 0.00464
Sr2 0.00140 -0.00423 0.00842
Sr3 -0.00040 0.00212 0.00431
Sr4 0.00020 0.00323 0.00437
Sr5 -0.00032 0.01767 0.02756
Sr6 0.00210 -0.00056 -0.00243
Eu1 -0.00104 -0.00127 -0.00172
Eu2 -0.00026 0.00117 -0.00384
Eu3 0.00037 0.00200 -0.00376

Cl16 moved by 0.00007 0.00165 -0.01491
Cl1 -0.00098 -0.00228 -0.00787
Cl2 0.00012 -0.00092 -0.00109
Cl3 -0.00063 -0.00250 -0.00175
Cl4 0.00025 0.00041 0.00178
Cl5 0.00099 -0.00006 -0.00246
Cl6 0.00106 -0.00247 -0.00042
Cl7 -0.00838 0.00463 -0.00729
Cl8 -0.00045 0.00099 -0.00211
Cl9 -0.00040 -0.00051 0.00194
Cl10 -0.00041 -0.00245 -0.00122
Cl11 0.00052 -0.00103 0.00257
Cl12 0.00062 -0.00018 -0.00295
Cl13 -0.00033 0.00004 0.00067
Cl14 0.00696 0.00290 -0.00572
Cl15 -0.00832 0.00216 -0.00004
Cl16 0.00503 0.00803 0.06950
Cl17 -0.00182 0.00071 0.00215
Cl18 -0.00043 0.00035 0.00194
Cl19 -0.00128 -0.00018 -0.00177
Cl20 0.00235 -0.00030 -0.00082
Cl21 0.00264 -0.00159 -0.00025
Cl22 0.00425 0.00277 -0.00273
Cl23 -0.00032 -0.00229 -0.00034
Cl24 -0.00187 -0.00145 0.00014
Mn1 0.00307 0.00060 -0.00299
Mn2 0.00212 0.00064 -0.00100
Co1 -0.00082 0.00237 0.00000
Sr1 -0.00300 -0.00221 -0.00011
Sr2 0.00179 0.00505 -0.00575
Sr3 0.00071 0.00237 -0.00379
Sr4 -0.00432 0.00044 -0.00566
Sr5 0.00026 -0.01760 -0.03338
Sr6 0.00213 0.00028 0.00193
Eu1 -0.00111 0.00080 0.00270
Eu2 -0.00120 0.00073 0.00329
Eu3 0.00120 0.00173 0.00291

Cl17 moved by 0.01500 0.00002 0.00000
Cl1 0.00001 0.00066 -0.00084
Cl2 0.00022 -0.00071 -0.00053
Cl3 -0.00064 -0.00245 -0.00098
Cl4 0.00089 0.00179 0.00053
Cl5 0.00330 -0.00019 -0.00112
Cl6 0.00115 0.00138 0.00251
Cl7 0.00058 0.00082 0.00085
Cl8 -0.00216 0.00032 -0.00097
Cl9 -0.00069 -0.00086 0.00005
Cl10 0.00103 -0.00107 -0.00263
Cl11 -0.00105 0.00117 0.00113
Cl12 0.00315 -0.00167 -0.00017
Cl13 -0.00130 0.00044 -0.00103
Cl14 -0.00144 -0.00112 -0.00160
Cl15 0.00042 0.00139 0.00703
Cl16 0.00110 -0.00058 0.00045
Cl17 -0.04210 0.00122 0.00237
Cl18 0.00229 -0.00338 0.00405
Cl19 0.00115 0.00393 -0.00147
Cl20 0.00122 0.00011 -0.00017
Cl21 0.00316 -0.00154 0.00007
Cl22 0.00509 -0.00368 -0.00512
Cl23 0.00340 -0.00466 0.00172
Cl24 -0.00265 -0.00075 0.00047
Mn1 0.00671 -0.00073 -0.00313
Mn2 0.00268 -0.00175 -0.00174
Co1 -0.00111 0.00526 -0.00104
Sr1 -0.00249 -0.00116 0.00236
Sr2 0.00118 0.00061 0.00128
Sr3 0.00030 0.00207 -0.00052
Sr4 -0.00213 0.00189 0.00004
Sr5 -0.00219 0.00056 -0.00196
Sr6 0.00255 -0.00028 -0.00029
Eu1 -0.00201 -0.00022 0.00042
Eu2 0.01027 0.00003 0.00661
Eu3 0.01012 0.00312 -0.00659

Cl17 moved by -0.01500 -0.00002 0.00000
Cl1 -0.00213 0.00066 -0.00086
Cl2 0.00016 -0.00093 -0.00035
Cl3 -0.00073 -0.00228 -0.00125
Cl4 -0.00054 0.00162 0.00048
Cl5 -0.00136 -0.00007 -0.00113
Cl6 -0.00308 -0.00516 0.00162
Cl7 0.00113 0.00006 -0.00164
Cl8 0.00142 0.00082 -0.00040
Cl9 0.00005 -0.00079 0.00020
Cl10 0.00121 -0.00044 -0.00254
Cl11 -0.00096 0.00054 0.00106
Cl12 -0.00181 -0.00161 -0.00021
Cl13 0.00046 0.00020 -0.00027
Cl14 -0.00099 -0.00036 0.00067
Cl15 -0.00785 -0.00559 -0.00328
Cl16 0.00017 -0.00047 0.00044
Cl17 0.03849 0.00070 0.00505
Cl18 -0.00284 0.00491 0.00204
Cl19 -0.00392 -0.00366 0.00025
Cl20 0.00346 -0.00012 0.00019
Cl21 0.00221 -0.00157 0.00002
Cl22 -0.00139 0.00326 0.00212
Cl23 -0.00016 0.00138 0.00197
Cl24 -0.00109 -0.00107 0.00040
Mn1 -0.00088 0.00013 -0.00080
Mn2 0.00288 0.00361 -0.00159
Co1 -0.00179 -0.00020 -0.00071
Sr1 -0.00345 -0.00099 0.00217
Sr2 0.00202 0.00059 0.00129
Sr3 0.00014 0.00233 0.00101
Sr4 -0.00213 0.00167 -0.00134
Sr5 0.00213 0.00066 -0.00222
Sr6 0.00168 0.00002 -0.00024
Eu1 -0.00014 -0.00024 0.00054
Eu2 -0.01239 0.00181 -0.00784
Eu3 -0.00797 0.00057 0.00513

Cl17 moved by -0.00692 0.01331 0.00002
Cl1 -0.00154 0.00037 -0.00069
Cl2 0.00037 -0.00057 -0.00027
Cl3 -0.00091 -0.00201 -0.00107
Cl4 -0.00018 0.00201 0.00091
Cl5 -0.00010 0.00010 -0.00098
Cl6 0.00023 -0.00089 0.00193
Cl7 0.00107 0.00017 -0.00056
Cl8 0.00039 0.00503 0.00719
Cl9 -0.00013 -0.00048 0.00072
Cl10 0.00098 -0.00033 -0.00237
Cl11 -0.00077 0.00100 0.00129
Cl12 -0.00042 -0.00186 -0.00061
Cl13 0.00001 -0.00053 -0.00085
Cl14 -0.00120 -0.00068 0.00044
Cl15 -0.00257 -0.00317 0.00173
Cl16 0.00047 -0.00076 0.00060
Cl17 0.01700 -0.02974 -0.02838
Cl18 -0.00436 0.00539 0.00126
Cl19 -0.00009 0.00055 -0.00129
Cl20 0.00292 -0.00002 -0.00090
Cl21 0.00249 -0.00110 -0.00009
Cl22 -0.00247 0.00248 0.00212
Cl23 -0.00094 0.00206 0.00173
Cl24 -0.00132 0.00517 0.00112
Mn1 0.00049 0.01202 0.02140
Mn2 0.00146 0.00066 -0.00155
Co1 -0.00043 -0.00057 -0.00053
Sr1 -0.00321 -0.00123 0.00114
Sr2 0.00179 0.00026 0.00072
Sr3 0.00003 0.00258 -0.00017
Sr4 -0.00198 0.00210 -0.00173
Sr5 0.00083 0.00008 -0.00123
Sr6 0.00182 -0.00182 0.00036
Eu1 -0.00057 -0.00221 0.00091
Eu2 -0.00717 0.00293 -0.00403
Eu3 -0.00195 0.00297 0.00170

Cl17 moved by 0.00692 -0.01331 -0.00002
Cl1 -0.00058 0.00094 -0.00101
Cl2 0.00001 -0.00107 -0.00061
Cl3 -0.00045 -0.00272 -0.00116
Cl4 0.00053 0.00140 0.00010
Cl5 0.00204 -0.00034 -0.00127
Cl6 -0.00213 -0.00282 0.00221
Cl7 0.00063 0.00071 -0.00020
Cl8 -0.00115 -0.00395 -0.00874
Cl9 -0.00052 -0.00117 -0.00046
Cl10 0.00126 -0.00118 -0.00279
Cl11 -0.00123 0.00071 0.00091
Cl12 0.00178 -0.00142 0.00022
Cl13 -0.00086 0.00116 -0.00040
Cl14 -0.00122 -0.00080 -0.00135
Cl15 -0.00491 -0.00110 0.00189
Cl16 0.00081 -0.00030 0.00030
Cl17 -0.02069 0.03154 0.03405
Cl18 0.00370 -0.00380 0.00478
Cl19 -0.00272 -0.00035 0.00009
Cl20 0.00177 0.00000 0.00091
Cl21 0.00288 -0.00202 0.00017
Cl22 0.00613 -0.00292 -0.00511
Cl23 0.00423 -0.00537 0.00194
Cl24 -0.00240 -0.00679 -0.00021
Mn1 0.00546 -0.01259 -0.02454
Mn2 0.00408 0.00120 -0.00177
Co1 -0.00245 0.00562 -0.00121
Sr1 -0.00273 -0.00092 0.00338
Sr2 0.00141 0.00094 0.00183
Sr3 0.00040 0.00182 0.00064
Sr4 -0.00227 0.00146 0.00041
Sr5 -0.00092 0.00110 -0.00294
Sr6 0.00239 0.00155 -0.00087
Eu1 -0.00157 0.00175 0.00006
Eu2 0.00568 -0.00112 0.00341
Eu3 0.00359 0.00078 -0.00266

Cl17 moved by -0.00007 -0.00165 0.01491
Cl1 -0.00108 0.00009 0.00018
Cl2 0.00047 -0.00050 0.00051
Cl3 -0.00098 -0.00197 -0.00013
Cl4 0.00020 0.00222 0.00183
Cl5 0.00095 0.00203 -0.00013
Cl6 -0.00047 -0.00122 0.00037
Cl7 0.00062 0.00033 0.00159
Cl8 -0.00039 0.00942 0.01054
Cl9 -0.00025 0.00057 0.00260
Cl10 0.00124 -0.00047 -0.00232
Cl11 -0.00109 0.00111 0.00138
Cl12 0.00068 -0.00152 -0.00223
Cl13 -0.00065 -0.00262 0.00759
Cl14 -0.00103 -0.00082 0.00138
Cl15 0.00385 0.00237 0.00587
Cl16 0.00066 -0.00096 0.00120
Cl17 -0.00292 -0.03163 -0.08624
Cl18 0.00133 -0.00167 0.00192
Cl19 -0.00286 -0.00196 -0.00183
Cl20 0.00218 -0.00232 0.00479
Cl21 0.00264 -0.00139 -0.00101
Cl22 -0.00411 0.00449 0.00106
Cl23 0.00124 -0.00088 0.00021
Cl24 -0.00177 0.00317 -0.00079
Mn1 0.00121 0.01945 0.04200
Mn2 0.00202 -0.00151 0.00111
Co1 -0.00098 0.00016 0.00209
Sr1 -0.00308 0.00001 -0.00152
Sr2 0.00163 -0.00010 -0.00113
Sr3 -0.00018 0.00247 -0.00376
Sr4 -0.00148 0.00185 -0.00448
Sr5 -0.00001 0.00055 -0.00036
Sr6 0.00211 0.00074 0.00085
Eu1 -0.00111 -0.00162 0.00136
Eu2 0.00467 0.00071 0.00832
Eu3 -0.00325 0.00140 0.00716

Cl17 moved by 0.00007 0.00165 -0.01491
Cl1 -0.00104 0.00123 -0.00187
Cl2 -0.00008 -0.00114 -0.00137
Cl3 -0.00039 -0.00276 -0.00209
Cl4 0.00016 0.00119 -0.00082
Cl5 0.00099 -0.00231 -0.00212
Cl6 -0.00140 -0.00247 0.00378
Cl7 0.00108 0.00055 -0.00234
Cl8 -0.00036 -0.00855 -0.01222
Cl9 -0.00039 -0.00220 -0.00234
Cl10 0.00101 -0.00103 -0.00285
Cl11 -0.00092 0.00060 0.00081
Cl12 0.00067 -0.00176 0.00184
Cl13 -0.00021 0.00320 -0.00867
Cl14 -0.00138 -0.00066 -0.00228
Cl15 -0.01120 -0.00656 -0.00219
Cl16 0.00061 -0.00010 -0.00031
Cl17 -0.00063 0.03186 0.09014
Cl18 -0.00184 0.00312 0.00420
Cl19 0.00004 0.00215 0.00064
Cl20 0.00252 0.00237 -0.00488
Cl21 0.00274 -0.00171 0.00109
Cl22 0.00776 -0.00489 -0.00411
Cl23 0.00195 -0.00232 0.00347
Cl24 -0.00197 -0.00493 0.00164
Mn1 0.00449 -0.01812 -0.04278
Mn2 0.00353 0.00335 -0.00440
Co1 -0.00192 0.00487 -0.00380
Sr1 -0.00287 -0.00215 0.00604
Sr2 0.00157 0.00129 0.00368
Sr3 0.00059 0.00193 0.00423
Sr4 -0.00275 0.00171 0.00317
Sr5 -0.00006 0.00065 -0.00378
Sr6 0.00212 -0.00103 -0.00140
Eu1 -0.00104 0.00117 -0.00043
Eu2 -0.00664 0.00113 -0.00926
Eu3 0.00529 0.00229 -0.00840

Cl18 moved by 0.01500 0.00002 0.00000
Cl1 0.00180 0.00212 0.00336
Cl2 0.00266 -0.00081 -0.00017
Cl3 -0.00225 -0.00218 -0.00137
Cl4 0.00018 0.00167 0.00052
Cl5 0.00071 0.00103 -0.00136
Cl6 -0.00007 -0.00146 0.00225
Cl7 0.00074 0.00039 -0.00036
Cl8 -0.00086 -0.00141 -0.00048
Cl9 -0.00032 -0.00075 0.00040
Cl10 0.00039 -0.00049 -0.00297
Cl11 -0.00021 0.00119 0.00141
Cl12 0.00501 0.00478 -0.00238
Cl13 -0.00047 0.00016 -0.00056
Cl14 -0.00098 -0.00085 -0.00047
Cl15 -0.00319 -0.00226 0.00193
Cl16 0.00061 -0.00049 0.00062
Cl17 0.00076 -0.00234 0.00424
Cl18 -0.06029 0.00045 -0.00357
Cl19 0.00013 0.00025 -0.00075
Cl20 0.00561 -0.00157 -0.00422
Cl21 0.00809 -0.00597 -0.00551
Cl22 0.00066 0.00042 -0.00167
Cl23 0.00017 0.00092 0.00219
Cl24 0.00869 0.00240 0.00951
Mn1 0.00303 0.00048 -0.00338
Mn2 -0.00111 0.00035 -0.00110
Co1 0.00409 0.00199 0.00030
Sr1 -0.00301 -0.00075 0.00212
Sr2 0.00159 0.00043 0.00137
Sr3 -0.00113 0.00214 0.00005
Sr4 -0.00106 0.00180 -0.00072
Sr5 -0.00001 -0.00093 -0.00189
Sr6 0.01378 0.00635 -0.00402
Eu1 0.01565 -0.01026 0.00707
Eu2 0.00125 0.00137 -0.00003
Eu3 -0.00062 0.00180 -0.00036

Cl18 moved by -0.01500 -0.00002 0.00000
Cl1 -0.00395 -0.00083 -0.00512
Cl2 -0.00228 -0.00084 -0.00073
Cl3 0.00088 -0.00257 -0.00083
Cl4 0.00018 0.00173 0.00048
Cl5 0.00123 -0.00126 -0.00088
Cl6 -0.00182 -0.00224 0.00190
Cl7 0.00097 0.00050 -0.00040
Cl8 0.00012 0.00257 -0.00093
Cl9 -0.00033 -0.00089 -0.00013
Cl10 0.00185 -0.00101 -0.00220
Cl11 -0.00180 0.00053 0.00079
Cl12 -0.00373 -0.00820 0.00204
Cl13 -0.00039 0.00046 -0.00067
Cl14 -0.00144 -0.00063 -0.00044
Cl15 -0.00425 -0.00199 0.00172
Cl16 0.00067 -0.00057 0.00027
Cl17 -0.00436 0.00408 0.00174
Cl18 0.05981 -0.00028 0.01038
Cl19 -0.00294 -0.00005 -0.00045
Cl20 -0.00088 0.00154 0.00415
Cl21 -0.00274 0.00295 0.00570
Cl22 0.00304 -0.00082 -0.00148
Cl23 0.00302 -0.00423 0.00148
Cl24 -0.01225 -0.00404 -0.00840
Mn1 0.00280 -0.00099 -0.00033
Mn2 0.00664 0.00150 -0.00222
Co1 -0.00701 0.00306 -0.00209
Sr1 -0.00294 -0.00139 0.00241
Sr2 0.00162 0.00075 0.00118
Sr3 0.00156 0.00227 0.00043
Sr4 -0.00319 0.00176 -0.00058
Sr5 -0.00005 0.00212 -0.00227
Sr6 -0.00883 -0.00608 0.00314
Eu1 -0.01866 0.01052 -0.00662
Eu2 -0.00270 0.00060 -0.00054
Eu3 0.00218 0.00194 -0.00052

Cl18 moved by -0.00692 0.01331 0.00002
Cl1 0.00043 -0.00058 -0.00032
Cl2 -0.00134 -0.00082 -0.00182
Cl3 0.00029 -0.00133 -0.00453
Cl4 0.00017 0.00130 0.00058
Cl5 0.00220 0.00060 -0.00094
Cl6 -0.00104 -0.00036 0.00124
Cl7 0.00088 0.00092 0.00070
Cl8 -0.00115 0.00289 -0.00074
Cl9 -0.00033 -0.00127 0.00004
Cl10 0.00192 -0.00113 -0.00140
Cl11 -0.00157 0.00111 0.00164
Cl12 0.00470 0.00124 -0.00169
Cl13 -0.00047 0.00047 -0.00056
Cl14 -0.00136 -0.00019 -0.00009
Cl15 -0.00400 -0.00275 0.00186
Cl16 0.00072 -0.00028 0.00074
Cl17 -0.00661 0.00500 0.00058
Cl18 0.02844 -0.06518 0.00109
Cl19 -0.00220 -0.00077 -0.00083
Cl20 -0.00192 0.00030 0.00417
Cl21 -0.00530 0.00240 0.00613
Cl22 0.00248 -0.00141 -0.00482
Cl23 0.00543 0.01463 0.00492
Cl24 -0.00157 -0.00301 -0.00096
Mn1 0.00333 0.00069 -0.00002
Mn2 0.00501 0.00216 -0.00196
Co1 -0.00521 0.01073 0.00302
Sr1 -0.00260 -0.00198 0.00180
Sr2 0.00123 -0.00008 0.00072
Sr3 0.00085 0.00287 -0.00044
Sr4 -0.00261 0.00269 -0.00129
Sr5 -0.00142 -0.00048 -0.00262
Sr6 0.00361 0.00432 -0.00041
Eu1 -0.02051 0.01439 -0.00675
Eu2 -0.00209 0.01266 0.00302
Eu3 0.00162 0.00022 -0.00007

Cl18 moved by 0.00692 -0.01331 -0.00002
Cl1 -0.00253 0.00191 -0.00135
Cl2 0.00169 -0.00082 0.00093
Cl3 -0.00165 -0.00343 0.00230
Cl4 0.00019 0.00210 0.00043
Cl5 -0.00028 -0.00086 -0.00131
Cl6 -0.00086 -0.00339 0.00292
Cl7 0.00082 -0.00004 -0.00148
Cl8 0.00042 -0.00178 -0.00068
Cl9 -0.00032 -0.00036 0.00022
Cl10 0.00033 -0.00039 -0.00376
Cl11 -0.00044 0.00059 0.00055
Cl12 -0.00338 -0.00450 0.00130
Cl13 -0.00038 0.00015 -0.00067
Cl14 -0.00106 -0.00129 -0.00082
Cl15 -0.00344 -0.00149 0.00179
Cl16 0.00055 -0.00077 0.00016
Cl17 0.00312 -0.00333 0.00545
Cl18 -0.02773 0.06655 0.00543
Cl19 -0.00062 0.00099 -0.00038
Cl20 0.00667 -0.00030 -0.00423
Cl21 0.01056 -0.00543 -0.00591
Cl22 0.00120 0.00102 0.00170
Cl23 -0.00210 -0.01748 -0.00113
Cl24 -0.00232 0.00127 0.00174
Mn1 0.00248 -0.00124 -0.00370
Mn2 0.00056 -0.00030 -0.00136
Co1 0.00231 -0.00554 -0.00432
Sr1 -0.00336 -0.00015 0.00273
Sr2 0.00198 0.00128 0.00184
Sr3 -0.00043 0.00153 0.00092
Sr4 -0.00163 0.00086 0.00000
Sr5 0.00135 0.00170 -0.00156
Sr6 0.00063 -0.00465 -0.00013
Eu1 0.01714 -0.01418 0.00711
Eu2 0.00058 -0.01174 -0.00395
Eu3 -0.00007 0.00350 -0.00079

Cl18 moved by -0.00007 -0.00165 0.01491
Cl1 0.00431 0.00204 0.00397
Cl2 0.00037 -0.00108 0.00067
Cl3 -0.00122 -0.00692 0.00616
Cl4 0.00008 0.00164 0.00163
Cl5 0.00129 -0.00048 -0.00143
Cl6 -0.00094 -0.00112 0.00009
Cl7 0.00084 0.00078 0.00039
Cl8 -0.00078 -0.00011 -0.00088
Cl9 -0.00005 -0.00053 0.00159
Cl10 0.00089 0.00009 -0.00104
Cl11 -0.00100 0.00149 0.00253
Cl12 -0.00149 -0.00392 -0.00098
Cl13 -0.00007 -0.00019 0.00043
Cl14 -0.00124 -0.00039 0.00035
Cl15 -0.00354 -0.00270 0.00232
Cl16 0.00038 -0.00044 0.00152
Cl17 -0.00037 -0.00086 0.00189
Cl18 -0.00697 0.00243 -0.05718
Cl19 -0.00136 -0.00001 -0.00247
Cl20 -0.00259 0.00139 0.00382
Cl21 -0.00569 0.00247 0.00231
Cl22 0.00317 -0.00744 0.01271
Cl23 0.00204 0.00267 -0.00133
Cl24 0.01079 0.00181 0.00590
Mn1 0.00050 0.00129 -0.00257
Mn2 0.00262 0.00202 -0.00124
Co1 -0.00081 0.00607 0.01318
Sr1 -0.00337 -0.00075 0.00006
Sr2 0.00209 0.00095 -0.00097
Sr3 0.00007 0.00255 -0.00243
Sr4 -0.00202 0.00137 -0.00550
Sr5 -0.00046 -0.00016 -0.00203
Sr6 -0.00213 -0.00253 0.00551
Eu1 0.00648 -0.00486 0.00745
Eu2 -0.00083 0.00248 0.00354
Eu3 0.00102 0.00094 0.00205

Cl18 moved by 0.00007 0.00165 -0.01491
Cl1 -0.00656 -0.00076 -0.00574
Cl2 0.00002 -0.00056 -0.00152
Cl3 -0.00013 0.00234 -0.00857
Cl4 0.00027 0.00177 -0.00061
Cl5 0.00067 0.00023 -0.00080
Cl6 -0.00096 -0.00259 0.00405
Cl7 0.00087 0.00010 -0.00114
Cl8 0.00002 0.00122 -0.00052
Cl9 -0.00059 -0.00111 -0.00131
Cl10 0.00134 -0.00158 -0.00412
Cl11 -0.00101 0.00022 -0.00034
Cl12 0.00283 0.00065 0.00056
Cl13 -0.00077 0.00080 -0.00165
Cl14 -0.00117 -0.00108 -0.00125
Cl15 -0.00389 -0.00156 0.00132
Cl16 0.00090 -0.00062 -0.00063
Cl17 -0.00326 0.00267 0.00403
Cl18 0.00642 -0.00197 0.06156
Cl19 -0.00145 0.00022 0.00125
Cl20 0.00738 -0.00143 -0.00386
Cl21 0.01098 -0.00553 -0.00223
Cl22 0.00055 0.00680 -0.01533
Cl23 0.00116 -0.00595 0.00496
Cl24 -0.01433 -0.00349 -0.00497
Mn1 0.00528 -0.00179 -0.00111
Mn2 0.00291 -0.00016 -0.00207
Co1 -0.00206 -0.00019 -0.01337
Sr1 -0.00256 -0.00140 0.00445
Sr2 0.00110 0.00024 0.00350
Sr3 0.00035 0.00184 0.00290
Sr4 -0.00222 0.00221 0.00417
Sr5 0.00040 0.00135 -0.00211
Sr6 0.00651 0.00233 -0.00602
Eu1 -0.00886 0.00453 -0.00647
Eu2 -0.00063 -0.00059 -0.00408
Eu3 0.00053 0.00279 -0.00293

Cl19 moved by 0.01500 0.00002 0.00000
Cl1 0.00179 -0.00083 -0.00538
Cl2 -0.00131 -0.00102 -0.00023
Cl3 0.00154 -0.00238 -0.00131
Cl4 0.00017 0.00174 0.00052
Cl5 0.00056 -0.00122 -0.00092
Cl6 -0.00220 -0.00353 0.00189
Cl7 0.00108 0.00053 -0.00040
Cl8 -0.00070 0.00268 -0.00097
Cl9 -0.00031 -0.00089 -0.00008
Cl10 0.00196 -0.00108 -0.00288
Cl11 -0.00139 0.00091 0.00118
Cl12 0.00595 -0.00975 0.00241
Cl13 -0.00043 0.00046 -0.00061
Cl14 -0.00133 -0.00065 -0.00039
Cl15 -0.00472 -0.00245 0.00175
Cl16 0.00061 -0.00058 0.00031
Cl17 0.00070 0.00368 0.00185
Cl18 0.00127 0.00063 0.00310
Cl19 -0.06197 0.00000 0.00499
Cl20 0.00583 0.00167 0.00486
Cl21 0.00841 0.00285 0.00488
Cl22 0.00246 -0.00013 -0.00163
Cl23 0.00240 -0.00193 0.00153
Cl24 0.00924 -0.00521 -0.00892
Mn1 0.00278 -0.00101 -0.00040
Mn2 0.00651 0.00165 -0.00092
Co1 -0.00552 0.00297 -0.00132
Sr1 -0.00302 -0.00142 0.00237
Sr2 0.00162 0.00076 0.00116
Sr3 0.00139 0.00222 0.00020
Sr4 -0.00348 0.00184 -0.00055
Sr5 0.00013 0.00219 -0.00247
Sr6 0.01324 -0.00601 0.00341
Eu1 0.01617 0.01054 -0.00644
Eu2 -0.00218 0.00098 -0.00017
Eu3 0.00276 0.00176 -0.00045

Cl19 moved by -0.01500 -0.00002 0.00000
Cl1 -0.00389 0.00212 0.00361
Cl2 0.00169 -0.00064 -0.00062
Cl3 -0.00290 -0.00235 -0.00094
Cl4 0.00018 0.00167 0.00049
Cl5 0.00138 0.00100 -0.00133
Cl6 0.00032 -0.00026 0.00225
Cl7 0.00062 0.00035 -0.00037
Cl8 -0.00004 -0.00152 -0.00044
Cl9 -0.00033 -0.00075 0.00034
Cl10 0.00027 -0.00042 -0.00228
Cl11 -0.00061 0.00080 0.00100
Cl12 -0.00453 0.00629 -0.00274
Cl13 -0.00042 0.00016 -0.00062
Cl14 -0.00108 -0.00082 -0.00051
Cl15 -0.00270 -0.00177 0.00183
Cl16 0.00067 -0.00048 0.00058
Cl17 -0.00437 -0.00193 0.00413
Cl18 -0.00179 0.00083 0.00301
Cl19 0.05918 -0.00108 -0.00551
Cl20 -0.00118 -0.00170 -0.00494
Cl21 -0.00300 -0.00587 -0.00471
Cl22 0.00125 -0.00033 -0.00143
Cl23 0.00081 -0.00128 0.00216
Cl24 -0.01315 0.00359 0.01006
Mn1 0.00299 0.00050 -0.00331
Mn2 -0.00100 0.00020 -0.00250
Co1 0.00263 0.00207 -0.00041
Sr1 -0.00292 -0.00072 0.00215
Sr2 0.00157 0.00042 0.00139
Sr3 -0.00097 0.00218 0.00029
Sr4 -0.00076 0.00173 -0.00075
Sr5 -0.00020 -0.00100 -0.00169
Sr6 -0.00970 0.00627 -0.00429
Eu1 -0.01751 -0.01029 0.00690
Eu2 0.00073 0.00093 -0.00041
Eu3 -0.00121 0.00206 -0.00042

Cl19 moved by -0.00692 0.01331 0.00002
Cl1 -0.00494 0.00063 0.00350
Cl2 0.00058 0.00058 -0.00391
Cl3 -0.00135 -0.00235 -0.00224
Cl4 0.00022 0.00130 0.00056
Cl5 -0.00009 0.00173 -0.00107
Cl6 -0.00295 0.01458 0.00480
Cl7 0.00079 0.00084 -0.00008
Cl8 0.00103 0.00126 -0.00046
Cl9 -0.00031 -0.00122 0.00021
Cl10 0.00093 -0.00023 -0.00185
Cl11 -0.00103 0.00108 0.00158
Cl12 -0.00890 0.00900 -0.00414
Cl13 -0.00030 0.00036 -0.00058
Cl14 -0.00114 -0.00037 0.00054
Cl15 -0.00315 -0.00201 -0.00082
Cl16 0.00053 -0.00025 0.00079
Cl17 0.00038 0.00182 0.00193
Cl18 -0.00084 -0.00003 0.00284
Cl19 0.02754 -0.06650 -0.01123
Cl20 0.00346 -0.00128 0.00020
Cl21 0.00516 -0.00189 0.00060
Cl22 0.00161 -0.00103 -0.00132
Cl23 0.00109 0.00004 0.00139
Cl24 -0.01261 0.00079 0.00778
Mn1 0.00229 0.00127 -0.00150
Mn2 0.00212 0.00594 0.00427
Co1 0.00012 0.00287 -0.00045
Sr1 -0.00333 -0.00170 0.00175
Sr2 0.00200 -0.00024 0.00091
Sr3 -0.00025 0.00320 -0.00015
Sr4 -0.00158 0.00238 -0.00132
Sr5 0.00112 -0.00194 -0.00231
Sr6 -0.01025 0.01005 -0.00428
Eu1 0.00154 0.00391 -0.00017
Eu2 -0.00012 -0.00063 -0.00007
Eu3 0.00065 0.01802 0.00429

Cl19 moved by 0.00692 -0.01331 -0.00002
Cl1 0.00286 0.00070 -0.00526
Cl2 -0.00018 -0.00222 0.00302
Cl3 -0.00004 -0.00238 0.00000
Cl4 0.00013 0.00211 0.00044
Cl5 0.00204 -0.00197 -0.00118
Cl6 0.00103 -0.01784 -0.00057
Cl7 0.00091 0.00004 -0.00069
Cl8 -0.00179 -0.00017 -0.00096
Cl9 -0.00033 -0.00042 0.00006
Cl10 0.00131 -0.00128 -0.00332
Cl11 -0.00097 0.00061 0.00060
Cl12 0.01056 -0.01261 0.00389
Cl13 -0.00054 0.00025 -0.00065
Cl14 -0.00128 -0.00110 -0.00146
Cl15 -0.00428 -0.00220 0.00444
Cl16 0.00074 -0.00080 0.00010
Cl17 -0.00402 0.00001 0.00403
Cl18 0.00030 0.00150 0.00328
Cl19 -0.02946 0.06731 0.01045
Cl20 0.00125 0.00128 -0.00017
Cl21 0.00013 -0.00127 -0.00056
Cl22 0.00209 0.00058 -0.00173
Cl23 0.00211 -0.00328 0.00231
Cl24 0.00877 -0.00255 -0.00679
Mn1 0.00348 -0.00179 -0.00222
Mn2 0.00343 -0.00411 -0.00742
Co1 -0.00298 0.00216 -0.00128
Sr1 -0.00261 -0.00044 0.00278
Sr2 0.00120 0.00144 0.00166
Sr3 0.00067 0.00119 0.00063
Sr4 -0.00267 0.00119 0.00001
Sr5 -0.00118 0.00316 -0.00188
Sr6 0.01359 -0.00982 0.00337
Eu1 -0.00371 -0.00445 0.00112
Eu2 -0.00135 0.00251 -0.00047
Eu3 0.00079 -0.01537 -0.00558

Cl19 moved by -0.00007 -0.00165 0.01491
Cl1 -0.00684 0.00214 0.00453
Cl2 0.00077 -0.00521 0.00637
Cl3 -0.00084 -0.00262 0.00000
Cl4 0.00033 0.00158 0.00172
Cl5 0.00065 -0.00050 -0.00139
Cl6 -0.00102 0.00057 -0.00092
Cl7 0.00089 0.00081 0.00043
Cl8 0.00010 -0.00018 -0.00080
Cl9 -0.00050 -0.00056 0.00161
Cl10 0.00104 -0.00010 -0.00110
Cl11 -0.00138 0.00192 0.00282
Cl12 0.00371 -0.00491 -0.00105
Cl13 -0.00081 -0.00007 0.00042
Cl14 -0.00121 -0.00036 0.00036
Cl15 -0.00517 -0.00805 0.01158
Cl16 0.00093 -0.00036 0.00160
Cl17 -0.00310 -0.00059 0.00179
Cl18 -0.00044 0.00050 0.00118
Cl19 0.00399 -0.00147 -0.06524
Cl20 0.00778 0.00165 0.00461
Cl21 0.01075 0.00263 0.00175
Cl22 0.00168 -0.00101 -0.00100
Cl23 0.00180 -0.00066 -0.00020
Cl24 -0.01665 0.00313 0.00617
Mn1 0.00503 0.00114 -0.00270
Mn2 0.00487 0.00569 0.01916
Co1 -0.00049 0.00342 0.00026
Sr1 -0.00267 -0.00083 -0.00006
Sr2 0.00112 0.00097 -0.00114
Sr3 0.00014 0.00169 -0.00456
Sr4 -0.00200 0.00209 -0.00346
Sr5 0.00004 -0.00014 -0.00193
Sr6 0.00582 -0.00239 0.00556
Eu1 -0.00843 -0.00498 0.00780
Eu2 -0.00101 0.00024 0.00222
Eu3 0.00113 0.00479 0.00361

Cl19 moved by 0.00007 0.00165 -0.01491
Cl1 0.00485 -0.00087 -0.00631
Cl2 -0.00040 0.00372 -0.00741
Cl3 -0.00053 -0.00212 -0.00221
Cl4 0.00003 0.00183 -0.00071
Cl5 0.00128 0.00025 -0.00085
Cl6 -0.00086 -0.00435 0.00502
Cl7 0.00081 0.00007 -0.00119
Cl8 -0.00084 0.00130 -0.00060
Cl9 -0.00015 -0.00107 -0.00133
Cl10 0.00120 -0.00140 -0.00406
Cl11 -0.00063 -0.00021 -0.00063
Cl12 -0.00236 0.00163 0.00062
Cl13 -0.00004 0.00068 -0.00165
Cl14 -0.00120 -0.00112 -0.00125
Cl15 -0.00229 0.00364 -0.00765
Cl16 0.00035 -0.00071 -0.00070
Cl17 -0.00054 0.00241 0.00413
Cl18 -0.00009 0.00096 0.00492
Cl19 -0.00689 0.00067 0.06210
Cl20 -0.00320 -0.00170 -0.00465
Cl21 -0.00529 -0.00569 -0.00166
Cl22 0.00203 0.00055 -0.00206
Cl23 0.00142 -0.00254 0.00387
Cl24 0.01266 -0.00479 -0.00524
Mn1 0.00078 -0.00163 -0.00098
Mn2 0.00082 -0.00304 -0.02057
Co1 -0.00239 0.00162 -0.00197
Sr1 -0.00329 -0.00132 0.00457
Sr2 0.00209 0.00022 0.00367
Sr3 0.00028 0.00272 0.00501
Sr4 -0.00225 0.00147 0.00214
Sr5 -0.00012 0.00133 -0.00220
Sr6 -0.00176 0.00221 -0.00608
Eu1 0.00653 0.00468 -0.00682
Eu2 -0.00045 0.00167 -0.00280
Eu3 0.00043 -0.00109 -0.00444

Cl20 moved by 0.01500 0.00002 0.00000
Cl1 0.00205 0.00073 -0.00081
Cl2 0.00263 0.00394 -0.00120
Cl3 0.00195 -0.00697 -0.00026
Cl4 0.00177 0.00187 0.00050
Cl5 0.00191 -0.00032 -0.00120
Cl6 -0.00107 -0.00106 0.00180
Cl7 0.00547 0.00754 0.00330
Cl8 -0.00112 0.00076 -0.00077
Cl9 -0.00175 -0.00090 0.00028
Cl10 0.00110 -0.00098 -0.00293
Cl11 -0.00102 0.00107 0.00138
Cl12 0.00213 -0.00166 -0.00014
Cl13 -0.00132 0.00040 -0.00038
Cl14 0.00333 -0.00837 -0.00464
Cl15 -0.00403 -0.00216 0.00152
Cl16 0.00181 -0.00050 0.00045
Cl17 -0.00294 0.00098 0.00279
Cl18 0.00297 -0.00239 -0.00225
Cl19 0.00212 0.00318 0.00532
Cl20 -0.02056 0.00085 0.00041
Cl21 0.00371 -0.00151 0.00000
Cl22 0.00165 -0.00022 -0.00143
Cl23 0.00150 -0.00251 0.00213
Cl24 -0.00254 -0.00085 0.00041
Mn1 0.00357 -0.00019 -0.00188
Mn2 0.00293 -0.00023 -0.00328
Co1 -0.00109 0.00388 0.00080
Sr1 -0.00174 -0.00117 0.00218
Sr2 0.00041 0.00066 0.00128
Sr3 0.00076 0.00142 0.00267
Sr4 -0.00390 0.00261 -0.00460
Sr5 -0.00022 0.00066 -0.00209
Sr6 0.00648 0.00010 -0.00015
Eu1 -0.00407 -0.00040 0.00045
Eu2 -0.00333 -0.00330 0.00312
Eu3 0.00047 0.00498 -0.00277

Cl20 moved by -0.01500 -0.00002 0.00000
Cl1 -0.00417 0.00059 -0.00088
Cl2 -0.00224 -0.00552 0.00032
Cl3 -0.00332 0.00230 -0.00197
Cl4 -0.00141 0.00155 0.00052
Cl5 0.00003 0.00005 -0.00104
Cl6 -0.00083 -0.00268 0.00234
Cl7 -0.00382 -0.00678 -0.00414
Cl8 0.00038 0.00040 -0.00065
Cl9 0.00110 -0.00076 0.00003
Cl10 0.00114 -0.00053 -0.00223
Cl11 -0.00099 0.00064 0.00081
Cl12 -0.00078 -0.00162 -0.00025
Cl13 0.00047 0.00022 -0.00083
Cl14 -0.00570 0.00678 0.00367
Cl15 -0.00342 -0.00209 0.00212
Cl16 -0.00054 -0.00057 0.00044
Cl17 -0.00070 0.00085 0.00313
Cl18 -0.00353 0.00389 0.00845
Cl19 -0.00490 -0.00294 -0.00644
Cl20 0.02511 -0.00067 -0.00019
Cl21 0.00166 -0.00160 0.00008
Cl22 0.00207 -0.00023 -0.00163
Cl23 0.00172 -0.00072 0.00155
Cl24 -0.00120 -0.00090 0.00045
Mn1 0.00222 -0.00032 -0.00182
Mn2 0.00262 0.00208 -0.00003
Co1 -0.00181 0.00115 -0.00253
Sr1 -0.00420 -0.00099 0.00233
Sr2 0.00279 0.00055 0.00127
Sr3 -0.00007 0.00302 -0.00242
Sr4 -0.00054 0.00097 0.00316
Sr5 0.00015 0.00054 -0.00207
Sr6 -0.00226 -0.00041 -0.00040
Eu1 0.00192 -0.00009 0.00051
Eu2 0.00176 0.00516 -0.00366
Eu3 0.00128 -0.00138 0.00200

Cl20 moved by -0.00692 0.01331 0.00002
Cl1 -0.00253 0.00008 -0.00066
Cl2 0.00319 0.00112 -0.00114
Cl3 -0.00586 0.00359 -0.00256
Cl4 -0.00056 0.00172 0.00023
Cl5 0.00040 0.00204 -0.00131
Cl6 -0.00005 -0.00110 0.00251
Cl7 0.00363 0.00155 0.00073
Cl8 0.00013 0.00801 -0.00147
Cl9 0.00035 0.00026 -0.00297
Cl10 0.00106 -0.00033 -0.00208
Cl11 -0.00094 0.00109 0.00124
Cl12 -0.00012 -0.00181 -0.00081
Cl13 0.00009 -0.00016 0.00034
Cl14 -0.00877 0.00782 0.00493
Cl15 -0.00361 -0.00246 0.00182
Cl16 0.00007 -0.00091 0.00068
Cl17 -0.00120 0.00093 0.00097
Cl18 -0.00316 0.00176 0.00676
Cl19 -0.00154 -0.00182 -0.00188
Cl20 0.01348 -0.04559 -0.01434
Cl21 0.00223 -0.00147 0.00018
Cl22 0.00196 -0.00055 -0.00167
Cl23 0.00084 -0.00011 0.00204
Cl24 -0.00158 -0.00103 0.00078
Mn1 0.00263 0.00138 -0.00084
Mn2 0.00252 0.00132 -0.00127
Co1 -0.00144 0.00165 -0.00206
Sr1 -0.00368 -0.00385 0.00123
Sr2 0.00229 -0.00194 0.00133
Sr3 -0.00018 0.00611 -0.00094
Sr4 -0.00088 0.00460 0.00148
Sr5 0.00005 0.00005 -0.00232
Sr6 0.00006 0.01582 0.00855
Eu1 0.00022 -0.00109 -0.00007
Eu2 -0.00295 0.00245 0.00021
Eu3 0.00391 0.00082 0.00239

Cl20 moved by 0.00692 -0.01331 -0.00002
Cl1 0.00041 0.00123 -0.00104
Cl2 -0.00279 -0.00277 0.00026
Cl3 0.00436 -0.00817 0.00030
Cl4 0.00091 0.00167 0.00078
Cl5 0.00155 -0.00228 -0.00094
Cl6 -0.00183 -0.00260 0.00164
Cl7 -0.00191 -0.00061 -0.00148
Cl8 -0.00090 -0.00707 0.00010
Cl9 -0.00098 -0.00191 0.00323
Cl10 0.00118 -0.00118 -0.00309
Cl11 -0.00106 0.00062 0.00095
Cl12 0.00149 -0.00146 0.00043
Cl13 -0.00094 0.00078 -0.00156
Cl14 0.00659 -0.00951 -0.00600
Cl15 -0.00383 -0.00179 0.00183
Cl16 0.00121 -0.00015 0.00022
Cl17 -0.00245 0.00090 0.00498
Cl18 0.00261 -0.00031 -0.00061
Cl19 -0.00131 0.00201 0.00063
Cl20 -0.00902 0.04502 0.01375
Cl21 0.00314 -0.00164 -0.00009
Cl22 0.00175 0.00009 -0.00139
Cl23 0.00237 -0.00311 0.00165
Cl24 -0.00215 -0.00072 0.00009
Mn1 0.00317 -0.00188 -0.00288
Mn2 0.00302 0.00054 -0.00205
Co1 -0.00145 0.00339 0.00033
Sr1 -0.00223 0.00170 0.00330
Sr2 0.00088 0.00314 0.00123
Sr3 0.00066 -0.00171 0.00138
Sr4 -0.00348 -0.00099 -0.00289
Sr5 -0.00013 0.00115 -0.00185
Sr6 0.00422 -0.01519 -0.00840
Eu1 -0.00235 0.00064 0.00102
Eu2 0.00145 -0.00060 -0.00073
Eu3 -0.00215 0.00272 -0.00312

Cl20 moved by -0.00007 -0.00165 0.01491
Cl1 -0.00112 0.00085 -0.00244
Cl2 -0.00129 -0.00273 -0.00212
Cl3 0.00076 -0.00416 -0.00272
Cl4 0.00003 0.00062 0.00083
Cl5 0.00112 0.00012 -0.00291
Cl6 -0.00087 -0.00180 0.00261
Cl7 0.00349 0.00324 -0.00074
Cl8 -0.00044 -0.00240 -0.00178
Cl9 -0.00029 -0.00430 0.00558
Cl10 0.00122 -0.00064 -0.00145
Cl11 -0.00108 0.00098 0.00213
Cl12 0.00078 -0.00184 0.00058
Cl13 -0.00027 0.00105 0.00327
Cl14 -0.00442 0.00291 -0.00041
Cl15 -0.00389 -0.00260 0.00334
Cl16 0.00062 0.00019 0.00131
Cl17 -0.00200 -0.00023 0.00799
Cl18 -0.00431 0.00335 0.00705
Cl19 0.00331 0.00291 0.00417
Cl20 0.00260 -0.01011 -0.03118
Cl21 0.00274 -0.00120 0.00092
Cl22 0.00204 -0.00081 -0.00014
Cl23 0.00153 -0.00162 0.00251
Cl24 -0.00190 -0.00119 0.00153
Mn1 0.00289 -0.00059 -0.00656
Mn2 0.00311 0.00079 -0.00465
Co1 -0.00175 0.00239 -0.00358
Sr1 -0.00304 -0.00220 0.00261
Sr2 0.00168 0.00145 0.00197
Sr3 0.00301 0.00221 0.00132
Sr4 -0.00602 0.00194 -0.00079
Sr5 -0.00006 0.00058 -0.00424
Sr6 0.00209 0.00706 0.00903
Eu1 -0.00111 -0.00091 0.00276
Eu2 0.00230 0.00320 0.00158
Eu3 -0.00143 0.00346 0.00260

Cl20 moved by 0.00007 0.00165 -0.01491
Cl1 -0.00100 0.00046 0.00075
Cl2 0.00166 0.00107 0.00127
Cl3 -0.00211 -0.00060 0.00052
Cl4 0.00032 0.00280 0.00019
Cl5 0.00082 -0.00037 0.00066
Cl6 -0.00103 -0.00193 0.00152
Cl7 -0.00178 -0.00235 0.00001
Cl8 -0.00030 0.00353 0.00035
Cl9 -0.00035 0.00277 -0.00543
Cl10 0.00102 -0.00087 -0.00371
Cl11 -0.00092 0.00073 0.00006
Cl12 0.00057 -0.00144 -0.00097
Cl13 -0.00059 -0.00047 -0.00458
Cl14 0.00200 -0.00438 -0.00046
Cl15 -0.00354 -0.00165 0.00031
Cl16 0.00066 -0.00126 -0.00041
Cl17 -0.00163 0.00201 -0.00195
Cl18 0.00370 -0.00185 -0.00090
Cl19 -0.00603 -0.00266 -0.00533
Cl20 0.00194 0.00978 0.03125
Cl21 0.00264 -0.00191 -0.00084
Cl22 0.00166 0.00037 -0.00293
Cl23 0.00169 -0.00160 0.00117
Cl24 -0.00184 -0.00055 -0.00068
Mn1 0.00291 0.00007 0.00286
Mn2 0.00243 0.00106 0.00134
Co1 -0.00114 0.00265 0.00187
Sr1 -0.00290 0.00007 0.00188
Sr2 0.00152 -0.00026 0.00056
Sr3 -0.00239 0.00223 -0.00108
Sr4 0.00166 0.00165 -0.00069
Sr5 -0.00001 0.00062 0.00009
Sr6 0.00214 -0.00703 -0.00946
Eu1 -0.00104 0.00044 -0.00178
Eu2 -0.00382 -0.00135 -0.00208
Eu3 0.00310 0.00017 -0.00336

Cl21 moved by 0.01500 0.00002 0.00000
Cl1 -0.00164 0.00069 -0.00087
Cl2 0.00015 -0.00085 -0.00026
Cl3 -0.00082 -0.00232 -0.00140
Cl4 -0.00077 0.00187 0.00013
Cl5 0.00196 -0.00009 -0.00125
Cl6 0.01200 -0.01152 0.00960
Cl7 0.00087 0.00012 -0.00090
Cl8 -0.00071 0.00054 -0.00079
Cl9 0.00054 -0.00078 0.00019
Cl10 0.00963 0.00353 0.00679
Cl11 0.00715 -0.00358 -0.00808
Cl12 0.00070 -0.00149 -0.00022
Cl13 -0.00007 0.00012 -0.00049
Cl14 -0.00121 -0.00044 0.00004
Cl15 -0.00144 0.00066 0.00040
Cl16 0.00088 -0.00059 0.00050
Cl17 -0.00134 0.00093 0.00293
Cl18 0.00517 -0.00542 -0.00604
Cl19 0.00428 0.00584 0.00807
Cl20 0.00337 0.00002 0.00006
Cl21 -0.17968 -0.00591 0.00202
Cl22 0.00493 -0.00531 0.00091
Cl23 0.01721 0.00997 -0.00719
Cl24 0.00214 -0.00157 0.00022
Mn1 -0.00069 -0.00014 -0.00193
Mn2 0.05630 0.02985 -0.01550
Co1 0.06699 -0.02120 0.01243
Sr1 -0.00082 -0.00087 0.00245
Sr2 -0.00104 0.00065 0.00136
Sr3 0.00012 0.00162 0.00097
Sr4 -0.00201 0.00228 -0.00162
Sr5 -0.00414 0.00060 -0.00234
Sr6 -0.00213 0.00006 -0.00010
Eu1 0.00331 0.00002 0.00055
Eu2 -0.00029 0.00393 -0.00045
Eu3 0.00112 -0.00128 -0.00020

Cl21 moved by -0.01500 -0.00002 0.00000
Cl1 -0.00048 0.00064 -0.00082
Cl2 0.00025 -0.00079 -0.00061
Cl3 -0.00056 -0.00241 -0.00082
Cl4 0.00112 0.00154 0.00088
Cl5 -0.00002 -0.00015 -0.00100
Cl6 -0.01420 0.00808 -0.00571
Cl7 0.00083 0.00076 0.00014
Cl8 -0.00004 0.00056 -0.00062
Cl9 -0.00119 -0.00087 0.00009
Cl10 -0.00729 -0.00498 -0.01179
Cl11 -0.00926 0.00535 0.01044
Cl12 0.00064 -0.00178 -0.00018
Cl13 -0.00077 0.00049 -0.00074
Cl14 -0.00121 -0.00103 -0.00094
Cl15 -0.00601 -0.00491 0.00325
Cl16 0.00039 -0.00047 0.00040
Cl17 -0.00229 0.00088 0.00302
Cl18 -0.00567 0.00679 0.01203
Cl19 -0.00713 -0.00573 -0.00941
Cl20 0.00132 -0.00003 -0.00005
Cl21 0.18346 0.00657 -0.00361
Cl22 -0.00123 0.00483 -0.00396
Cl23 -0.01363 -0.01287 0.01060
Cl24 -0.00587 -0.00018 0.00065
Mn1 0.00649 -0.00036 -0.00177
Mn2 -0.05460 -0.03023 0.01327
Co1 -0.06448 0.02420 -0.01317
Sr1 -0.00513 -0.00127 0.00207
Sr2 0.00425 0.00054 0.00117
Sr3 0.00030 0.00278 -0.00051
Sr4 -0.00223 0.00128 0.00029
Sr5 0.00407 0.00059 -0.00182
Sr6 0.00636 -0.00034 -0.00040
Eu1 -0.00546 -0.00050 0.00042
Eu2 -0.00119 -0.00203 -0.00012
Eu3 0.00046 0.00501 -0.00067

Cl21 moved by -0.00692 0.01331 0.00002
Cl1 -0.00084 0.00039 -0.00088
Cl2 0.00021 -0.00099 -0.00056
Cl3 -0.00062 -0.00257 -0.00105
Cl4 0.00053 0.00159 -0.00008
Cl5 0.00052 0.00008 -0.00144
Cl6 -0.01370 0.00521 -0.00435
Cl7 0.00089 0.00076 -0.00017
Cl8 -0.00022 0.00068 -0.00081
Cl9 -0.00072 -0.00114 -0.00009
Cl10 -0.00028 -0.00295 -0.00485
Cl11 -0.00656 0.00252 0.00683
Cl12 0.00062 -0.00086 -0.00009
Cl13 -0.00063 0.00098 -0.00089
Cl14 -0.00126 -0.00067 -0.00066
Cl15 -0.00331 -0.00189 0.00160
Cl16 0.00053 -0.00015 0.00050
Cl17 -0.00202 0.00137 0.00319
Cl18 -0.00666 0.00537 0.01090
Cl19 -0.00014 -0.00084 -0.00068
Cl20 0.00191 0.00009 0.00031
Cl21 0.07936 -0.03765 0.00612
Cl22 -0.00222 0.00446 -0.00398
Cl23 0.00256 -0.00401 0.00284
Cl24 -0.00310 -0.00178 0.00054
Mn1 0.00465 -0.00068 -0.00201
Mn2 0.00615 0.00153 -0.00242
Co1 -0.05514 0.02429 -0.01073
Sr1 -0.00390 -0.00104 0.00155
Sr2 0.00274 0.00062 0.00097
Sr3 0.00023 0.00229 0.00027
Sr4 -0.00215 0.00138 0.00014
Sr5 0.00173 -0.00019 -0.00271
Sr6 0.00390 0.00145 -0.00002
Eu1 -0.00278 0.00199 0.00353
Eu2 -0.00095 -0.00161 -0.00021
Eu3 0.00066 0.00194 -0.00059

Cl21 moved by 0.00692 -0.01331 -0.00002
Cl1 -0.00129 0.00093 -0.00082
Cl2 0.00018 -0.00065 -0.00030
Cl3 -0.00075 -0.00217 -0.00117
Cl4 -0.00018 0.00181 0.00110
Cl5 0.00142 -0.00032 -0.00081
Cl6 0.01144 -0.00879 0.00829
Cl7 0.00081 0.00012 -0.00060
Cl8 -0.00053 0.00043 -0.00061
Cl9 0.00007 -0.00050 0.00037
Cl10 0.00249 0.00145 -0.00034
Cl11 0.00450 -0.00083 -0.00458
Cl12 0.00072 -0.00242 -0.00030
Cl13 -0.00022 -0.00037 -0.00033
Cl14 -0.00115 -0.00080 -0.00024
Cl15 -0.00411 -0.00234 0.00203
Cl16 0.00075 -0.00091 0.00040
Cl17 -0.00161 0.00046 0.00276
Cl18 0.00627 -0.00399 -0.00496
Cl19 -0.00262 0.00111 -0.00046
Cl20 0.00278 -0.00009 -0.00030
Cl21 -0.07711 0.03449 -0.00635
Cl22 0.00602 -0.00501 0.00098
Cl23 0.00059 0.00076 0.00085
Cl24 -0.00064 0.00006 0.00033
Mn1 0.00112 0.00016 -0.00169
Mn2 -0.00018 0.00064 -0.00099
Co1 0.05518 -0.01958 0.00954
Sr1 -0.00204 -0.00110 0.00295
Sr2 0.00046 0.00057 0.00157
Sr3 0.00019 0.00211 0.00020
Sr4 -0.00209 0.00218 -0.00146
Sr5 -0.00180 0.00138 -0.00146
Sr6 0.00031 -0.00171 -0.00049
Eu1 0.00064 -0.00240 -0.00247
Eu2 -0.00051 0.00351 -0.00035
Eu3 0.00090 0.00177 -0.00029

Cl21 moved by -0.00007 -0.00165 0.01491
Cl1 -0.00101 0.00188 0.00038
Cl2 0.00095 -0.00100 0.00082
Cl3 -0.00135 -0.00251 0.00013
Cl4 0.00026 0.00027 0.00360
Cl5 0.00096 -0.00024 -0.00041
Cl6 0.00589 -0.00517 0.00288
Cl7 0.00084 0.00066 0.00047
Cl8 -0.00040 -0.00044 -0.00022
Cl9 -0.00035 -0.00084 0.00072
Cl10 0.00857 0.00205 0.00184
Cl11 -0.00773 0.00349 0.00567
Cl12 0.00068 -0.00161 -0.00086
Cl13 -0.00039 0.00026 -0.00024
Cl14 -0.00120 -0.00055 0.00034
Cl15 -0.00498 -0.00364 0.00206
Cl16 0.00063 -0.00023 0.00077
Cl17 -0.00180 0.00072 0.00189
Cl18 -0.00535 0.00434 0.00530
Cl19 0.00283 0.00298 0.00095
Cl20 0.00229 0.00011 0.00085
Cl21 0.00713 0.01174 -0.04157
Cl22 0.00425 -0.00257 -0.00101
Cl23 -0.00664 -0.00540 0.00261
Cl24 -0.00279 -0.00088 -0.00047
Mn1 0.00266 -0.00015 -0.00080
Mn2 -0.01263 -0.00802 0.00281
Co1 0.01064 -0.00266 0.00394
Sr1 -0.00313 -0.00186 -0.00109
Sr2 0.00174 0.00072 -0.00130
Sr3 0.00053 0.00247 -0.00156
Sr4 -0.00244 0.00199 -0.00246
Sr5 0.00010 0.00008 0.00104
Sr6 0.00229 0.00007 -0.00061
Eu1 -0.00110 0.00155 0.01484
Eu2 -0.00079 0.00063 -0.00060
Eu3 0.00084 0.00171 -0.00074

Cl21 moved by 0.00007 0.00165 -0.01491
Cl1 -0.00111 -0.00060 -0.00209
Cl2 -0.00059 -0.00064 -0.00170
Cl3 0.00000 -0.00222 -0.00237
Cl4 0.00009 0.00310 -0.00252
Cl5 0.00098 -0.00001 -0.00184
Cl6 -0.00788 0.00149 0.00127
Cl7 0.00086 0.00022 -0.00124
Cl8 -0.00034 0.00157 -0.00119
Cl9 -0.00030 -0.00080 -0.00045
Cl10 -0.00622 -0.00352 -0.00698
Cl11 0.00563 -0.00176 -0.00346
Cl12 0.00067 -0.00167 0.00047
Cl13 -0.00046 0.00035 -0.00099
Cl14 -0.00121 -0.00093 -0.00124
Cl15 -0.00245 -0.00061 0.00157
Cl16 0.00065 -0.00083 0.00012
Cl17 -0.00184 0.00110 0.00406
Cl18 0.00488 -0.00293 0.00082
Cl19 -0.00568 -0.00279 -0.00214
Cl20 0.00240 -0.00012 -0.00085
Cl21 -0.00152 -0.01496 0.04361
Cl22 -0.00056 0.00213 -0.00206
Cl23 0.00996 0.00222 0.00110
Cl24 -0.00094 -0.00086 0.00134
Mn1 0.00314 -0.00037 -0.00291
Mn2 0.01819 0.00997 -0.00648
Co1 -0.01382 0.00784 -0.00601
Sr1 -0.00281 -0.00030 0.00562
Sr2 0.00146 0.00047 0.00386
Sr3 -0.00010 0.00194 0.00204
Sr4 -0.00182 0.00158 0.00116
Sr5 -0.00017 0.00112 -0.00521
Sr6 0.00194 -0.00035 0.00008
Eu1 -0.00106 -0.00217 -0.01527
Eu2 -0.00066 0.00127 0.00003
Eu3 0.00072 0.00202 -0.00014

Cl22 moved by 0.01500 0.00002 0.00000
Cl1 -0.00087 0.00078 -0.00097
Cl2 0.00121 -0.00077 -0.00032
Cl3 -0.00123 -0.00255 -0.00104
Cl4 0.00670 -0.00210 -0.00689
Cl5 0.00098 0.00002 -0.00082
Cl6 -0.00037 -0.00130 0.00188
Cl7 0.00062 0.00058 -0.00028
Cl8 -0.00038 0.00014 -0.00119
Cl9 0.00612 0.00396 0.00971
Cl10 0.00004 -0.00119 -0.00310
Cl11 -0.00063 0.00106 0.00124
Cl12 0.00446 0.00085 0.00462
Cl13 0.00197 -0.00546 0.00401
Cl14 -0.00083 -0.00085 -0.00048
Cl15 -0.00232 -0.00153 0.00183
Cl16 0.00266 0.00213 -0.00162
Cl17 0.00144 -0.00226 -0.00335
Cl18 -0.00146 0.00082 0.00441
Cl19 -0.00080 0.00015 -0.00077
Cl20 0.00213 0.00000 0.00019
Cl21 0.00577 -0.00457 0.00212
Cl22 -0.09459 0.00256 0.00202
Cl23 0.00102 -0.00157 0.00150
Cl24 0.00522 0.00908 -0.00440
Mn1 0.06045 -0.01270 -0.00471
Mn2 -0.00105 0.00028 -0.00163
Co1 0.00572 0.01114 -0.00485
Sr1 -0.00312 0.00141 0.00236
Sr2 0.00201 -0.00126 0.00120
Sr3 -0.00266 0.00221 -0.00025
Sr4 0.00122 0.00074 0.00237
Sr5 -0.00031 -0.00201 -0.00271
Sr6 0.00262 -0.00040 0.00054
Eu1 -0.00154 0.00025 -0.00016
Eu2 0.00097 0.00042 -0.00036
Eu3 -0.00117 0.00189 -0.00009

Cl22 moved by -0.01500 -0.00002 0.00000
Cl1 -0.00125 0.00054 -0.00073
Cl2 -0.00083 -0.00087 -0.00055
Cl3 -0.00014 -0.00219 -0.00118
Cl4 -0.00645 0.00560 0.00809
Cl5 0.00096 -0.00027 -0.00143
Cl6 -0.00153 -0.00242 0.00226
Cl7 0.00109 0.00031 -0.00048
Cl8 -0.00037 0.00097 -0.00022
Cl9 -0.00666 -0.00551 -0.00925
Cl10 0.00218 -0.00037 -0.00209
Cl11 -0.00137 0.00065 0.00095
Cl12 -0.00317 -0.00420 -0.00512
Cl13 -0.00279 0.00603 -0.00520
Cl14 -0.00159 -0.00063 -0.00043
Cl15 -0.00516 -0.00272 0.00182
Cl16 -0.00141 -0.00325 0.00256
Cl17 -0.00504 0.00404 0.00924
Cl18 0.00093 0.00063 0.00178
Cl19 -0.00201 0.00006 -0.00044
Cl20 0.00255 -0.00001 -0.00018
Cl21 -0.00039 0.00151 -0.00207
Cl22 0.09408 -0.00183 -0.00508
Cl23 0.00219 -0.00165 0.00218
Cl24 -0.00885 -0.01061 0.00515
Mn1 -0.05039 0.01111 0.00079
Mn2 0.00660 0.00156 -0.00169
Co1 -0.00869 -0.00637 0.00319
Sr1 -0.00283 -0.00357 0.00216
Sr2 0.00120 0.00245 0.00135
Sr3 0.00309 0.00220 0.00072
Sr4 -0.00550 0.00281 -0.00372
Sr5 0.00025 0.00323 -0.00146
Sr6 0.00162 0.00012 -0.00106
Eu1 -0.00062 -0.00071 0.00112
Eu2 -0.00243 0.00147 -0.00020
Eu3 0.00274 0.00184 -0.00077

Cl22 moved by -0.00692 0.01331 0.00002
Cl1 -0.00107 0.00029 -0.00139
Cl2 -0.00038 -0.00077 -0.00065
Cl3 -0.00040 -0.00251 -0.00174
Cl4 -0.00573 0.00344 0.00706
Cl5 0.00096 0.00024 -0.00146
Cl6 -0.00138 -0.00093 0.00179
Cl7 0.00111 0.00092 -0.00083
Cl8 -0.00033 0.00132 -0.00049
Cl9 -0.00118 -0.00441 -0.00290
Cl10 0.00343 0.00633 0.00107
Cl11 -0.00118 0.00147 0.00198
Cl12 0.00168 -0.00216 0.00053
Cl13 -0.00659 0.00815 -0.00730
Cl14 -0.00152 -0.00013 -0.00064
Cl15 -0.00511 -0.00362 0.00223
Cl16 0.00330 0.00155 -0.00086
Cl17 -0.00637 0.00345 0.01014
Cl18 0.00085 -0.00026 -0.00400
Cl19 -0.00160 -0.00067 -0.00131
Cl20 0.00244 -0.00032 -0.00065
Cl21 -0.00329 0.00230 -0.00281
Cl22 0.04635 -0.06582 0.01491
Cl23 0.00197 -0.00065 0.00126
Cl24 0.00449 -0.00298 0.00042
Mn1 -0.02615 0.01029 -0.00168
Mn2 0.00448 0.00271 -0.00291
Co1 -0.00362 0.03827 -0.01270
Sr1 -0.00227 -0.00420 0.00197
Sr2 0.00066 0.00055 0.00052
Sr3 0.00191 0.00343 0.00122
Sr4 -0.00436 0.00470 0.00054
Sr5 -0.00241 -0.00203 -0.00265
Sr6 0.00133 -0.00034 0.00073
Eu1 -0.00025 -0.00083 0.00238
Eu2 -0.00195 0.00162 -0.00085
Eu3 0.00219 0.00157 -0.00093

Cl22 moved by 0.00692 -0.01331 -0.00002
Cl1 -0.00105 0.00102 -0.00031
Cl2 0.00075 -0.00087 -0.00023
Cl3 -0.00096 -0.00222 -0.00049
Cl4 0.00598 -0.00003 -0.00591
Cl5 0.00098 -0.00048 -0.00078
Cl6 -0.00053 -0.00279 0.00234
Cl7 0.00059 -0.00003 0.00007
Cl8 -0.00041 -0.00021 -0.00092
Cl9 0.00045 0.00275 0.00310
Cl10 -0.00115 -0.00772 -0.00618
Cl11 -0.00083 0.00024 0.00022
Cl12 -0.00031 -0.00110 -0.00089
Cl13 0.00590 -0.00768 0.00621
Cl14 -0.00089 -0.00134 -0.00026
Cl15 -0.00235 -0.00063 0.00142
Cl16 -0.00203 -0.00258 0.00176
Cl17 0.00279 -0.00165 -0.00426
Cl18 -0.00136 0.00169 0.01010
Cl19 -0.00122 0.00088 0.00010
Cl20 0.00224 0.00032 0.00065
Cl21 0.00855 -0.00531 0.00282
Cl22 -0.04467 0.06290 -0.01678
Cl23 0.00125 -0.00257 0.00242
Cl24 -0.00827 0.00116 0.00048
Mn1 0.03365 -0.01083 -0.00210
Mn2 0.00110 -0.00085 -0.00042
Co1 0.00107 -0.03071 0.00964
Sr1 -0.00367 0.00208 0.00254
Sr2 0.00253 0.00065 0.00202
Sr3 -0.00149 0.00095 -0.00075
Sr4 0.00013 -0.00117 -0.00182
Sr5 0.00234 0.00323 -0.00150
Sr6 0.00290 0.00006 -0.00125
Eu1 -0.00191 0.00038 -0.00139
Eu2 0.00050 0.00028 0.00028
Eu3 -0.00064 0.00215 0.00006

Cl22 moved by -0.00007 -0.00165 0.01491
Cl1 -0.00132 0.00068 0.00064
Cl2 0.00030 -0.00075 0.00098
Cl3 -0.00075 -0.00200 0.00069
Cl4 -0.00632 0.00532 0.00525
Cl5 0.00091 -0.00004 -0.00031
Cl6 -0.00081 -0.00244 0.00234
Cl7 0.00081 -0.00049 0.00042
Cl8 -0.00034 0.00060 0.00011
Cl9 0.00714 0.00248 0.00501
Cl10 0.00093 -0.00099 -0.00476
Cl11 -0.00110 0.00048 -0.00030
Cl12 0.00435 0.00053 0.00280
Cl13 0.00340 -0.00364 0.00115
Cl14 -0.00119 -0.00107 0.00027
Cl15 -0.00362 -0.00158 0.00090
Cl16 -0.00224 -0.00362 0.00164
Cl17 -0.00504 0.00295 0.00529
Cl18 -0.00041 -0.00280 0.01724
Cl19 -0.00152 0.00038 0.00005
Cl20 0.00245 -0.00007 0.00146
Cl21 0.00566 -0.00336 0.00063
Cl22 0.00570 0.02679 -0.05805
Cl23 0.00098 -0.00264 0.00214
Cl24 -0.00935 -0.00452 0.00128
Mn1 0.00019 -0.00169 0.00190
Mn2 0.00329 0.00000 0.00018
Co1 -0.00163 -0.01627 0.01128
Sr1 -0.00333 -0.00097 0.00173
Sr2 0.00199 0.00005 0.00079
Sr3 -0.00014 0.00290 -0.00074
Sr4 -0.00064 0.00068 0.00655
Sr5 0.00077 0.00230 0.00028
Sr6 0.00330 0.00062 -0.00246
Eu1 -0.00242 0.00054 -0.00180
Eu2 -0.00091 -0.00041 -0.00252
Eu3 0.00089 0.00200 -0.00208

Cl22 moved by 0.00007 0.00165 -0.01491
Cl1 -0.00082 0.00063 -0.00232
Cl2 0.00008 -0.00089 -0.00184
Cl3 -0.00061 -0.00271 -0.00291
Cl4 0.00653 -0.00184 -0.00416
Cl5 0.00103 -0.00020 -0.00193
Cl6 -0.00108 -0.00128 0.00180
Cl7 0.00090 0.00135 -0.00117
Cl8 -0.00041 0.00052 -0.00151
Cl9 -0.00766 -0.00407 -0.00472
Cl10 0.00130 -0.00056 -0.00044
Cl11 -0.00091 0.00122 0.00248
Cl12 -0.00308 -0.00387 -0.00323
Cl13 -0.00418 0.00422 -0.00239
Cl14 -0.00123 -0.00041 -0.00117
Cl15 -0.00383 -0.00267 0.00273
Cl16 0.00345 0.00250 -0.00072
Cl17 0.00143 -0.00115 0.00068
Cl18 -0.00011 0.00442 -0.01156
Cl19 -0.00129 -0.00017 -0.00124
Cl20 0.00225 0.00006 -0.00144
Cl21 -0.00027 0.00025 -0.00054
Cl22 -0.00169 -0.02820 0.05446
Cl23 0.00223 -0.00058 0.00155
Cl24 0.00560 0.00276 -0.00038
Mn1 0.00530 0.00123 -0.00552
Mn2 0.00226 0.00185 -0.00349
Co1 -0.00122 0.02237 -0.01318
Sr1 -0.00262 -0.00117 0.00279
Sr2 0.00122 0.00114 0.00176
Sr3 0.00057 0.00150 0.00122
Sr4 -0.00357 0.00269 -0.00693
Sr5 -0.00084 -0.00110 -0.00442
Sr6 0.00091 -0.00091 0.00191
Eu1 0.00028 -0.00101 0.00274
Eu2 -0.00055 0.00231 0.00192
Eu3 0.00067 0.00173 0.00119

Cl23 moved by 0.01500 0.00002 0.00000
Cl1 -0.00114 0.00117 -0.00051
Cl2 0.00112 -0.00078 -0.00058
Cl3 -0.00147 -0.00206 -0.00037
Cl4 0.00029 0.00191 0.00039
Cl5 0.00423 0.00282 -0.00771
Cl6 0.00266 -0.00209 0.00137
Cl7 0.00153 0.00037 -0.00023
Cl8 0.00289 -0.00111 0.00274
Cl9 -0.00045 -0.00091 0.00039
Cl10 -0.00045 -0.00134 -0.00324
Cl11 0.00031 -0.00013 0.00119
Cl12 0.00208 0.00188 -0.00108
Cl13 -0.00037 0.00026 -0.00073
Cl14 -0.00154 -0.00080 -0.00021
Cl15 -0.00326 -0.00206 0.00178
Cl16 0.00029 0.00047 0.00249
Cl17 -0.00005 -0.00105 0.00241
Cl18 -0.00167 0.00430 0.00390
Cl19 -0.00061 -0.00005 -0.00043
Cl20 0.00223 -0.00093 -0.00018
Cl21 0.01794 0.00744 -0.00711
Cl22 0.00127 -0.00012 -0.00215
Cl23 -0.05309 -0.00963 -0.00317
Cl24 0.00224 -0.00822 0.00455
Mn1 0.00316 0.00152 -0.00153
Mn2 -0.00132 0.00054 -0.00155
Co1 0.00353 0.00097 0.00174
Sr1 -0.00317 -0.00108 0.00159
Sr2 0.00194 0.00108 0.00158
Sr3 0.00037 0.00210 0.00005
Sr4 -0.00230 0.00136 -0.00092
Sr5 0.01816 0.00661 0.01109
Sr6 0.00892 -0.00237 -0.00242
Eu1 -0.00486 -0.00349 -0.00231
Eu2 -0.00278 0.00010 0.00005
Eu3 0.00340 0.00329 -0.00087

Cl23 moved by -0.01500 -0.00002 0.00000
Cl1 -0.00098 0.00014 -0.00118
Cl2 -0.00074 -0.00086 -0.00029
Cl3 0.00011 -0.00267 -0.00185
Cl4 0.00007 0.00150 0.00062
Cl5 -0.00226 -0.00303 0.00536
Cl6 -0.00448 -0.00162 0.00277
Cl7 0.00017 0.00052 -0.00054
Cl8 -0.00368 0.00227 -0.00423
Cl9 -0.00020 -0.00072 -0.00012
Cl10 0.00268 -0.00015 -0.00200
Cl11 -0.00232 0.00184 0.00101
Cl12 -0.00073 -0.00513 0.00069
Cl13 -0.00048 0.00035 -0.00050
Cl14 -0.00087 -0.00068 -0.00069
Cl15 -0.00418 -0.00220 0.00187
Cl16 0.00098 -0.00152 -0.00157
Cl17 -0.00361 0.00291 0.00354
Cl18 0.00117 -0.00274 0.00224
Cl19 -0.00221 0.00026 -0.00078
Cl20 0.00245 0.00091 0.00019
Cl21 -0.01291 -0.01083 0.00743
Cl22 0.00244 -0.00033 -0.00091
Cl23 0.05562 0.00652 0.00615
Cl24 -0.00596 0.00636 -0.00361
Mn1 0.00264 -0.00202 -0.00219
Mn2 0.00689 0.00132 -0.00176
Co1 -0.00643 0.00402 -0.00344
Sr1 -0.00279 -0.00106 0.00293
Sr2 0.00127 0.00011 0.00096
Sr3 0.00006 0.00230 0.00042
Sr4 -0.00194 0.00220 -0.00039
Sr5 -0.01754 -0.00507 -0.01445
Sr6 -0.00443 0.00182 0.00164
Eu1 0.00269 0.00304 0.00328
Eu2 0.00134 0.00179 -0.00062
Eu3 -0.00184 0.00043 0.00000

Cl23 moved by -0.00692 0.01331 0.00002
Cl1 -0.00039 0.00107 -0.00092
Cl2 -0.00047 -0.00128 -0.00003
Cl3 -0.00023 -0.00269 -0.00049
Cl4 0.00025 0.00175 0.00042
Cl5 0.00348 -0.00144 -0.00304
Cl6 -0.00210 -0.00301 0.00231
Cl7 0.00078 0.00068 -0.00091
Cl8 -0.00352 0.00068 -0.00360
Cl9 -0.00037 -0.00066 -0.00030
Cl10 0.00121 -0.00251 -0.00580
Cl11 -0.00101 0.00026 0.00053
Cl12 0.00550 0.00215 -0.00018
Cl13 -0.00052 0.00050 -0.00064
Cl14 -0.00120 -0.00101 -0.00163
Cl15 -0.00438 -0.00086 0.00151
Cl16 0.00075 -0.00055 0.00016
Cl17 -0.00537 0.00419 0.00413
Cl18 0.00262 0.01618 0.00838
Cl19 -0.00206 0.00169 0.00032
Cl20 0.00159 0.00151 0.00019
Cl21 0.00577 -0.00285 0.00033
Cl22 0.00215 0.00071 -0.00206
Cl23 0.01935 -0.04057 0.00737
Cl24 -0.01275 0.00944 -0.00608
Mn1 0.00311 -0.00358 -0.00244
Mn2 0.00507 0.00028 -0.00151
Co1 -0.00544 0.00377 0.00151
Sr1 -0.00308 -0.00049 0.00349
Sr2 0.00178 0.00126 0.00251
Sr3 0.00034 0.00165 0.00049
Sr4 -0.00224 0.00130 -0.00032
Sr5 -0.00479 0.00292 -0.00596
Sr6 -0.00271 0.00612 0.00167
Eu1 -0.00141 0.00235 0.00016
Eu2 -0.00068 -0.00077 -0.00025
Eu3 0.00097 0.00179 0.00065

Cl23 moved by 0.00692 -0.01331 -0.00002
Cl1 -0.00173 0.00025 -0.00079
Cl2 0.00086 -0.00036 -0.00085
Cl3 -0.00114 -0.00203 -0.00173
Cl4 0.00010 0.00166 0.00059
Cl5 -0.00159 0.00113 0.00089
Cl6 0.00020 -0.00070 0.00184
Cl7 0.00091 0.00020 0.00014
Cl8 0.00274 0.00043 0.00214
Cl9 -0.00028 -0.00097 0.00057
Cl10 0.00102 0.00102 0.00055
Cl11 -0.00100 0.00146 0.00166
Cl12 -0.00410 -0.00542 -0.00020
Cl13 -0.00033 0.00011 -0.00059
Cl14 -0.00122 -0.00048 0.00071
Cl15 -0.00305 -0.00339 0.00215
Cl16 0.00053 -0.00053 0.00072
Cl17 0.00164 -0.00228 0.00183
Cl18 -0.00324 -0.01506 -0.00239
Cl19 -0.00074 -0.00146 -0.00152
Cl20 0.00308 -0.00151 -0.00020
Cl21 -0.00025 -0.00019 -0.00030
Cl22 0.00154 -0.00115 -0.00100
Cl23 -0.01654 0.03825 -0.00327
Cl24 0.00929 -0.01144 0.00715
Mn1 0.00270 0.00307 -0.00130
Mn2 0.00042 0.00154 -0.00182
Co1 0.00247 0.00080 -0.00292
Sr1 -0.00287 -0.00164 0.00105
Sr2 0.00144 -0.00007 0.00004
Sr3 0.00008 0.00275 -0.00001
Sr4 -0.00200 0.00226 -0.00098
Sr5 0.00463 -0.00167 0.00173
Sr6 0.00742 -0.00681 -0.00261
Eu1 -0.00079 -0.00283 0.00077
Eu2 -0.00076 0.00270 -0.00030
Eu3 0.00056 0.00234 -0.00176

Cl23 moved by -0.00007 -0.00165 0.01491
Cl1 -0.00125 0.00056 -0.00033
Cl2 -0.00012 -0.00063 0.00045
Cl3 -0.00039 -0.00116 0.00234
Cl4 0.00021 0.00158 0.00134
Cl5 -0.00747 -0.00452 0.00838
Cl6 -0.00070 -0.00174 -0.00008
Cl7 0.00060 0.00011 0.00105
Cl8 0.00342 -0.00075 0.00223
Cl9 -0.00028 -0.00088 0.00110
Cl10 0.00113 -0.00246 0.01006
Cl11 -0.00046 0.00061 0.00234
Cl12 -0.00026 -0.00167 -0.00263
Cl13 -0.00055 0.00028 -0.00006
Cl14 -0.00120 -0.00043 0.00133
Cl15 -0.00358 -0.00264 0.00206
Cl16 0.00061 0.00040 0.00263
Cl17 -0.00161 0.00044 0.00122
Cl18 -0.00018 0.00221 -0.00039
Cl19 -0.00168 -0.00075 -0.00283
Cl20 0.00273 0.00023 0.00071
Cl21 -0.00750 -0.00544 0.00076
Cl22 0.00151 -0.00118 -0.00123
Cl23 -0.00234 0.00742 -0.04629
Cl24 0.00567 -0.00753 0.00255
Mn1 0.00302 0.00129 -0.00176
Mn2 0.00242 0.00152 -0.00079
Co1 0.00145 0.00618 0.00264
Sr1 -0.00212 -0.00138 -0.00103
Sr2 0.00059 0.00041 -0.00352
Sr3 0.00050 0.00205 -0.00159
Sr4 -0.00246 0.00139 -0.00279
Sr5 0.01351 0.00478 0.01278
Sr6 0.00130 -0.00021 0.00471
Eu1 -0.00447 -0.00318 0.00117
Eu2 -0.00037 0.00193 0.00123
Eu3 0.00033 0.00313 0.00224

Cl23 moved by 0.00007 0.00165 -0.01491
Cl1 -0.00087 0.00075 -0.00136
Cl2 0.00050 -0.00102 -0.00131
Cl3 -0.00098 -0.00361 -0.00463
Cl4 0.00014 0.00182 -0.00033
Cl5 0.00966 0.00439 -0.01083
Cl6 -0.00122 -0.00198 0.00422
Cl7 0.00111 0.00078 -0.00181
Cl8 -0.00424 0.00190 -0.00368
Cl9 -0.00036 -0.00076 -0.00083
Cl10 0.00111 0.00089 -0.01488
Cl11 -0.00155 0.00109 -0.00016
Cl12 0.00156 -0.00167 0.00225
Cl13 -0.00029 0.00033 -0.00118
Cl14 -0.00122 -0.00104 -0.00222
Cl15 -0.00386 -0.00161 0.00158
Cl16 0.00066 -0.00146 -0.00174
Cl17 -0.00201 0.00136 0.00473
Cl18 -0.00033 -0.00063 0.00655
Cl19 -0.00113 0.00097 0.00163
Cl20 0.00195 -0.00024 -0.00069
Cl21 0.01283 0.00232 -0.00072
Cl22 0.00218 0.00072 -0.00184
Cl23 0.00465 -0.01062 0.04953
Cl24 -0.00934 0.00574 -0.00170
Mn1 0.00277 -0.00180 -0.00193
Mn2 0.00311 0.00033 -0.00253
Co1 -0.00439 -0.00156 -0.00404
Sr1 -0.00381 -0.00076 0.00554
Sr2 0.00259 0.00079 0.00606
Sr3 -0.00007 0.00235 0.00206
Sr4 -0.00178 0.00218 0.00148
Sr5 -0.01289 -0.00330 -0.01646
Sr6 0.00309 -0.00022 -0.00538
Eu1 0.00231 0.00272 -0.00025
Eu2 -0.00108 -0.00005 -0.00183
Eu3 0.00120 0.00085 -0.00330

Cl24 moved by 0.01500 0.00002 0.00000
Cl1 0.00027 0.00064 -0.00091
Cl2 0.00010 -0.00069 -0.00065
Cl3 -0.00073 -0.00247 -0.00084
Cl4 0.00126 0.00158 0.00061
Cl5 0.00048 -0.00015 -0.00104
Cl6 0.00221 0.00596 -0.00304
Cl7 0.00089 0.00088 0.00031
Cl8 0.00006 0.00058 -0.00064
Cl9 -0.00176 -0.00090 0.00009
Cl10 0.00605 -0.00798 -0.01272
Cl11 0.00390 0.00839 0.01184
Cl12 0.00118 -0.00171 -0.00015
Cl13 -0.00065 0.00056 -0.00078
Cl14 -0.00117 -0.00117 -0.00113
Cl15 0.00018 -0.01088 0.00656
Cl16 0.00106 -0.00044 0.00046
Cl17 -0.00259 0.00114 0.00311
Cl18 0.01012 0.00650 0.01624
Cl19 0.00988 -0.00618 -0.01616
Cl20 0.00168 -0.00003 -0.00003
Cl21 0.00669 -0.00086 -0.00078
Cl22 0.00884 0.01053 -0.00776
Cl23 0.00570 -0.01182 0.00822
Cl24 -0.12830 0.00422 -0.00105
Mn1 0.00837 0.00055 -0.00194
Mn2 0.03516 -0.00172 0.00444
Co1 0.02937 -0.00069 -0.00289
Sr1 -0.00583 -0.00117 0.00214
Sr2 0.00427 0.00055 0.00119
Sr3 0.00025 0.00279 -0.00108
Sr4 -0.00210 0.00110 0.00090
Sr5 0.00346 0.00036 -0.00184
Sr6 0.00660 -0.00032 -0.00039
Eu1 -0.00513 -0.00041 0.00058
Eu2 -0.00070 -0.00199 -0.00043
Eu3 0.00091 0.00521 -0.00041

Cl24 moved by -0.01500 -0.00002 0.00000
Cl1 -0.00239 0.00067 -0.00079
Cl2 0.00028 -0.00095 -0.00022
Cl3 -0.00063 -0.00227 -0.00138
Cl4 -0.00091 0.00183 0.00041
Cl5 0.00146 -0.00011 -0.00121
Cl6 -0.00410 -0.00957 0.00711
Cl7 0.00082 0.00001 -0.00107
Cl8 -0.00081 0.00054 -0.00077
Cl9 0.00111 -0.00073 0.00013
Cl10 -0.00383 0.00658 0.00771
Cl11 -0.00587 -0.00656 -0.00948
Cl12 0.00017 -0.00158 -0.00023
Cl13 -0.00019 0.00006 -0.00046
Cl14 -0.00125 -0.00030 0.00024
Cl15 -0.00758 0.00649 -0.00285
Cl16 0.00021 -0.00062 0.00044
Cl17 -0.00104 0.00071 0.00286
Cl18 -0.01081 -0.00518 -0.01043
Cl19 -0.01251 0.00623 0.01460
Cl20 0.00301 0.00002 0.00004
Cl21 -0.00132 -0.00225 0.00088
Cl22 -0.00523 -0.01117 0.00481
Cl23 -0.00250 0.00874 -0.00463
Cl24 0.12512 -0.00611 0.00145
Mn1 -0.00254 -0.00105 -0.00175
Mn2 -0.02638 0.00346 -0.00723
Co1 -0.03608 0.00607 0.00143
Sr1 -0.00012 -0.00098 0.00237
Sr2 -0.00106 0.00065 0.00135
Sr3 0.00018 0.00160 0.00155
Sr4 -0.00215 0.00246 -0.00221
Sr5 -0.00353 0.00085 -0.00231
Sr6 -0.00237 0.00004 -0.00015
Eu1 0.00297 -0.00007 0.00039
Eu2 -0.00077 0.00390 -0.00014
Eu3 0.00066 -0.00147 -0.00046

Cl24 moved by -0.00692 0.01331 0.00002
Cl1 -0.00176 0.00077 -0.00086
Cl2 0.00032 -0.00113 -0.00079
Cl3 -0.00073 -0.00255 -0.00171
Cl4 -0.00030 0.00110 0.00009
Cl5 0.00120 0.00025 -0.00152
Cl6 0.00319 0.00034 -0.00009
Cl7 0.00091 0.00063 -0.00074
Cl8 -0.00057 0.00096 -0.00071
Cl9 0.00038 -0.00158 -0.00425
Cl10 -0.00646 0.00444 0.00726
Cl11 0.00124 -0.00139 0.00080
Cl12 0.00036 -0.00045 -0.00078
Cl13 -0.00027 0.00174 -0.00190
Cl14 -0.00130 -0.00009 -0.00005
Cl15 -0.01227 0.00527 -0.00315
Cl16 0.00036 0.00064 0.00110
Cl17 -0.00134 0.00679 0.00717
Cl18 -0.00217 -0.00262 -0.00075
Cl19 -0.01042 0.00261 0.00988
Cl20 0.00267 -0.00013 -0.00028
Cl21 0.00022 -0.00312 0.00027
Cl22 0.00736 -0.00273 -0.00158
Cl23 -0.00689 0.01037 -0.00642
Cl24 0.06133 -0.04611 0.00484
Mn1 0.00015 0.00620 -0.00304
Mn2 -0.01213 0.00415 -0.00534
Co1 -0.01913 0.00787 0.00027
Sr1 -0.00153 -0.00140 0.00179
Sr2 0.00028 0.00129 0.00086
Sr3 0.00085 0.00150 0.00223
Sr4 -0.00279 0.00169 -0.00006
Sr5 -0.00151 0.00175 -0.00285
Sr6 -0.00014 0.00227 0.00059
Eu1 0.00093 0.00088 0.00093
Eu2 -0.00185 0.00096 -0.00048
Eu3 0.00182 -0.00123 -0.00075

Cl24 moved by 0.00692 -0.01331 -0.00002
Cl1 -0.00036 0.00054 -0.00084
Cl2 0.00006 -0.00051 -0.00008
Cl3 -0.00063 -0.00218 -0.00051
Cl4 0.00066 0.00231 0.00092
Cl5 0.00075 -0.00051 -0.00072
Cl6 -0.00510 -0.00414 0.00426
Cl7 0.00079 0.00025 -0.00003
Cl8 -0.00019 0.00015 -0.00071
Cl9 -0.00103 -0.00004 0.00453
Cl10 0.00856 -0.00588 -0.01224
Cl11 -0.00331 0.00305 0.00131
Cl12 0.00099 -0.00281 0.00036
Cl13 -0.00058 -0.00113 0.00067
Cl14 -0.00112 -0.00138 -0.00084
Cl15 0.00509 -0.00972 0.00694
Cl16 0.00093 -0.00170 -0.00018
Cl17 -0.00232 -0.00511 -0.00129
Cl18 0.00174 0.00408 0.00692
Cl19 0.00775 -0.00240 -0.01127
Cl20 0.00201 0.00013 0.00029
Cl21 0.00514 0.00000 -0.00020
Cl22 -0.00361 0.00235 -0.00151
Cl23 0.00984 -0.01327 0.00986
Cl24 -0.06473 0.04468 -0.00444
Mn1 0.00558 -0.00754 -0.00026
Mn2 0.01828 -0.00219 0.00215
Co1 0.01537 -0.00299 -0.00191
Sr1 -0.00439 -0.00074 0.00273
Sr2 0.00291 -0.00009 0.00169
Sr3 -0.00042 0.00289 -0.00178
Sr4 -0.00146 0.00187 -0.00125
Sr5 0.00143 -0.00002 -0.00122
Sr6 0.00435 -0.00254 -0.00115
Eu1 -0.00308 -0.00133 0.00003
Eu2 0.00040 0.00094 -0.00009
Eu3 -0.00026 0.00494 -0.00010

Cl24 moved by -0.00007 -0.00165 0.01491
Cl1 -0.00102 0.00076 0.00022
Cl2 -0.00007 -0.00085 0.00088
Cl3 -0.00044 -0.00238 0.00022
Cl4 0.00022 0.00175 0.00105
Cl5 0.00096 -0.00084 -0.00044
Cl6 -0.00503 -0.00688 0.00405
Cl7 0.00077 0.00057 0.00048
Cl8 -0.00037 0.00023 -0.00016
Cl9 -0.00055 -0.00294 0.01016
Cl10 -0.00443 0.00348 0.00120
Cl11 0.00455 0.00520 0.00568
Cl12 0.00068 -0.00153 -0.00099
Cl13 -0.00044 -0.00013 0.00001
Cl14 -0.00112 -0.00064 0.00034
Cl15 0.00078 -0.00517 0.00264
Cl16 0.00068 -0.00082 0.00064
Cl17 -0.00180 0.00093 0.00132
Cl18 0.00815 0.00386 0.00850
Cl19 -0.01032 0.00339 0.00502
Cl20 0.00232 0.00038 0.00119
Cl21 0.00254 -0.00139 -0.00084
Cl22 -0.00402 -0.00308 -0.00062
Cl23 0.00642 -0.00770 0.00401
Cl24 -0.00313 0.00912 -0.04815
Mn1 0.00311 -0.00455 0.00181
Mn2 0.00839 -0.00048 -0.00005
Co1 -0.00474 0.00162 0.00083
Sr1 -0.00314 -0.00084 0.00052
Sr2 0.00174 -0.00022 -0.00073
Sr3 -0.00068 0.00267 -0.00170
Sr4 -0.00124 0.00218 -0.00247
Sr5 0.00008 0.00252 0.00175
Sr6 0.00232 -0.00169 0.00591
Eu1 -0.00116 0.00059 -0.00032
Eu2 -0.00041 0.00091 -0.00091
Eu3 0.00042 0.00193 -0.00107

Cl24 moved by 0.00007 0.00165 -0.01491
Cl1 -0.00110 0.00055 -0.00193
Cl2 0.00047 -0.00079 -0.00176
Cl3 -0.00095 -0.00235 -0.00246
Cl4 0.00013 0.00165 -0.00004
Cl5 0.00098 0.00061 -0.00181
Cl6 0.00320 0.00323 0.00008
Cl7 0.00094 0.00031 -0.00125
Cl8 -0.00038 0.00089 -0.00125
Cl9 -0.00010 0.00120 -0.00954
Cl10 0.00659 -0.00493 -0.00635
Cl11 -0.00647 -0.00343 -0.00347
Cl12 0.00066 -0.00176 0.00062
Cl13 -0.00041 0.00075 -0.00125
Cl14 -0.00130 -0.00084 -0.00125
Cl15 -0.00819 0.00091 0.00099
Cl16 0.00060 -0.00024 0.00025
Cl17 -0.00184 0.00091 0.00465
Cl18 -0.00883 -0.00246 -0.00245
Cl19 0.00768 -0.00325 -0.00630
Cl20 0.00237 -0.00040 -0.00118
Cl21 0.00285 -0.00171 0.00093
Cl22 0.00770 0.00263 -0.00247
Cl23 -0.00328 0.00456 -0.00033
Cl24 -0.00068 -0.01075 0.04996
Mn1 0.00267 0.00372 -0.00550
Mn2 -0.00307 0.00233 -0.00344
Co1 0.00215 0.00337 -0.00266
Sr1 -0.00280 -0.00131 0.00402
Sr2 0.00146 0.00140 0.00331
Sr3 0.00109 0.00174 0.00218
Sr4 -0.00299 0.00140 0.00118
Sr5 -0.00015 -0.00133 -0.00596
Sr6 0.00190 0.00160 -0.00731
Eu1 -0.00099 -0.00106 0.00127
Eu2 -0.00104 0.00099 0.00033
Eu3 0.00114 0.00180 0.00020

Mn1 moved by 0.01500 0.00002 0.00000
Cl1 -0.00189 0.00063 -0.00091
Cl2 0.00023 -0.00121 -0.00024
Cl3 -0.00047 -0.00198 -0.00140
Cl4 -0.00346 0.00141 0.00043
Cl5 0.00105 -0.00012 -0.00113
Cl6 -0.00107 -0.00226 0.00190
Cl7 0.00087 0.00014 -0.00076
Cl8 -0.00042 0.00062 -0.00065
Cl9 0.00429 -0.00075 0.00020
Cl10 0.00204 0.00116 -0.00185
Cl11 -0.00067 -0.00073 0.00050
Cl12 -0.00229 -0.00170 0.00000
Cl13 0.00228 0.00130 -0.00159
Cl14 -0.00095 -0.00036 -0.00006
Cl15 0.04630 -0.00581 0.00513
Cl16 -0.00194 -0.00039 0.00026
Cl17 0.00196 0.00021 0.00149
Cl18 -0.00015 0.00127 0.00072
Cl19 -0.00151 -0.00063 0.00146
Cl20 0.00302 0.00005 0.00001
Cl21 -0.00089 -0.00143 -0.00020
Cl22 0.05515 -0.00462 -0.00429
Cl23 0.00187 -0.00125 0.00201
Cl24 0.00358 -0.00114 0.00067
Mn1 -0.11488 0.00427 0.00063
Mn2 0.00660 0.01696 -0.00775
Co1 -0.00207 -0.01097 0.00541
Sr1 -0.00212 -0.00074 0.00199
Sr2 0.00102 0.00071 0.00130
Sr3 0.00134 0.00141 0.00872
Sr4 -0.00063 0.00296 -0.00923
Sr5 0.00281 0.00046 -0.00215
Sr6 0.00100 -0.00016 -0.00044
Eu1 0.00026 -0.00026 0.00070
Eu2 -0.00094 0.00198 0.00093
Eu3 0.00069 0.00092 -0.00182

Mn1 moved by -0.01500 -0.00002 0.00000
Cl1 -0.00023 0.00069 -0.00079
Cl2 0.00016 -0.00043 -0.00063
Cl3 -0.00090 -0.00275 -0.00082
Cl4 0.00381 0.00198 0.00057
Cl5 0.00089 -0.00013 -0.00111
Cl6 -0.00082 -0.00146 0.00224
Cl7 0.00082 0.00074 0.00000
Cl8 -0.00033 0.00049 -0.00078
Cl9 -0.00495 -0.00094 -0.00001
Cl10 0.00019 -0.00268 -0.00333
Cl11 -0.00133 0.00243 0.00168
Cl12 0.00363 -0.00158 -0.00036
Cl13 -0.00308 -0.00037 0.00008
Cl14 -0.00146 -0.00111 -0.00084
Cl15 -0.04975 0.00178 -0.00118
Cl16 0.00321 -0.00065 0.00061
Cl17 -0.00563 0.00184 0.00490
Cl18 -0.00038 0.00018 0.00541
Cl19 -0.00129 0.00083 -0.00265
Cl20 0.00167 -0.00005 0.00001
Cl21 0.00628 -0.00169 0.00029
Cl22 -0.05569 0.00517 0.00142
Cl23 0.00134 -0.00197 0.00167
Cl24 -0.00734 -0.00070 0.00024
Mn1 0.12090 -0.00653 -0.00501
Mn2 -0.00105 -0.01494 0.00437
Co1 -0.00079 0.01610 -0.00718
Sr1 -0.00383 -0.00136 0.00252
Sr2 0.00219 0.00045 0.00125
Sr3 -0.00096 0.00298 -0.00817
Sr4 -0.00357 0.00059 0.00799
Sr5 -0.00288 0.00068 -0.00202
Sr6 0.00323 -0.00014 -0.00007
Eu1 -0.00241 -0.00019 0.00025
Eu2 -0.00047 -0.00008 -0.00150
Eu3 0.00082 0.00280 0.00094

Mn1 moved by -0.00692 0.01331 0.00002
Cl1 -0.00069 0.00113 -0.00058
Cl2 -0.00084 -0.00092 -0.00105
Cl3 0.00026 -0.00278 -0.00140
Cl4 0.00198 0.00130 0.00023
Cl5 0.00091 -0.00118 -0.00101
Cl6 -0.00262 -0.00417 0.00316
Cl7 -0.00080 -0.00011 0.00076
Cl8 -0.00034 -0.00089 -0.00115
Cl9 -0.00248 0.00403 0.00128
Cl10 0.00249 -0.00365 -0.00458
Cl11 -0.00312 -0.00055 -0.00027
Cl12 0.00208 -0.00157 0.00062
Cl13 -0.00058 0.02541 -0.01893
Cl14 0.00022 -0.00152 0.00007
Cl15 -0.02303 0.00398 -0.00069
Cl16 0.00155 -0.00043 -0.00021
Cl17 -0.00402 0.01341 0.02166
Cl18 0.00034 0.00179 0.00566
Cl19 -0.00203 0.00163 -0.00019
Cl20 0.00209 0.00164 -0.00011
Cl21 0.00445 -0.00198 0.00021
Cl22 -0.03509 0.00712 -0.00097
Cl23 0.00306 -0.00429 0.00288
Cl24 -0.00364 0.00686 -0.00274
Mn1 0.06289 -0.06365 0.00144
Mn2 0.01087 -0.00466 0.00098
Co1 -0.00995 0.01233 -0.00496
Sr1 -0.00362 0.00547 0.00063
Sr2 0.00202 0.00446 0.00326
Sr3 -0.00121 -0.00243 -0.00404
Sr4 -0.00138 -0.00469 0.00315
Sr5 -0.00087 0.00489 -0.00125
Sr6 0.00272 0.00030 -0.00392
Eu1 -0.00178 0.00077 0.00001
Eu2 0.00302 0.00051 0.00049
Eu3 -0.00284 0.00242 0.00158

Mn1 moved by 0.00692 -0.01331 -0.00002
Cl1 -0.00143 0.00018 -0.00111
Cl2 0.00122 -0.00072 0.00018
Cl3 -0.00162 -0.00196 -0.00082
Cl4 -0.00163 0.00211 0.00079
Cl5 0.00103 0.00093 -0.00123
Cl6 0.00072 0.00044 0.00100
Cl7 0.00251 0.00099 -0.00152
Cl8 -0.00040 0.00199 -0.00027
Cl9 0.00185 -0.00556 -0.00081
Cl10 -0.00025 0.00214 -0.00060
Cl11 0.00110 0.00226 0.00245
Cl12 -0.00073 -0.00172 -0.00101
Cl13 -0.00051 -0.02582 0.01896
Cl14 -0.00263 0.00004 -0.00097
Cl15 0.01594 -0.00801 0.00438
Cl16 -0.00027 -0.00064 0.00111
Cl17 0.00027 -0.01156 -0.01622
Cl18 -0.00086 -0.00032 0.00046
Cl19 -0.00079 -0.00140 -0.00102
Cl20 0.00260 -0.00164 0.00012
Cl21 0.00094 -0.00112 -0.00013
Cl22 0.03713 -0.00754 -0.00203
Cl23 0.00015 0.00107 0.00082
Cl24 -0.00001 -0.00782 0.00323
Mn1 -0.05550 0.06300 -0.00580
Mn2 -0.00529 0.00645 -0.00428
Co1 0.00695 -0.00725 0.00320
Sr1 -0.00233 -0.00761 0.00390
Sr2 0.00119 -0.00327 -0.00070
Sr3 0.00162 0.00684 0.00449
Sr4 -0.00285 0.00825 -0.00448
Sr5 0.00082 -0.00366 -0.00291
Sr6 0.00151 -0.00058 0.00337
Eu1 -0.00037 -0.00122 0.00094
Eu2 -0.00446 0.00139 -0.00104
Eu3 0.00437 0.00131 -0.00244

Mn1 moved by -0.00007 -0.00165 0.01491
Cl1 -0.00107 0.00087 -0.00304
Cl2 -0.00117 -0.00111 -0.00339
Cl3 0.00062 -0.00275 -0.00409
Cl4 0.00009 0.00203 0.00132
Cl5 0.00100 -0.00083 -0.00325
Cl6 -0.00123 -0.00209 0.00170
Cl7 0.00180 0.00098 -0.00338
Cl8 -0.00039 -0.00128 -0.00457
Cl9 -0.00035 -0.00079 0.00456
Cl10 0.00043 -0.00014 0.00064
Cl11 -0.00021 0.00160 0.00423
Cl12 0.00048 -0.00159 0.00054
Cl13 -0.00213 -0.02947 0.02656
Cl14 -0.00209 -0.00019 -0.00310
Cl15 -0.00108 -0.00415 0.00598
Cl16 0.00098 -0.00033 0.00170
Cl17 -0.00292 0.02357 0.04443
Cl18 -0.00185 0.00183 0.00227
Cl19 0.00011 0.00111 -0.00151
Cl20 0.00230 0.00093 -0.00457
Cl21 0.00261 -0.00172 0.00106
Cl22 0.00040 -0.00206 0.00213
Cl23 0.00173 -0.00177 0.00174
Cl24 -0.00207 -0.00325 0.00424
Mn1 0.00561 0.01456 -0.09985
Mn2 -0.00245 0.00032 -0.00673
Co1 0.00362 0.00139 -0.00509
Sr1 -0.00268 -0.00671 0.00674
Sr2 0.00150 0.00557 0.00374
Sr3 0.00888 0.00181 0.00613
Sr4 -0.01168 0.00215 0.00609
Sr5 -0.00010 -0.00173 -0.00660
Sr6 0.00208 -0.00136 0.00533
Eu1 -0.00101 -0.00008 0.00314
Eu2 0.00531 0.00196 0.00765
Eu3 -0.00506 0.00268 0.00724

Mn1 moved by 0.00007 0.00165 -0.01491
Cl1 -0.00105 0.00044 0.00134
Cl2 0.00155 -0.00054 0.00252
Cl3 -0.00198 -0.00198 0.00186
Cl4 0.00027 0.00138 -0.00029
Cl5 0.00094 0.00059 0.00100
Cl6 -0.00066 -0.00162 0.00243
Cl7 -0.00010 -0.00009 0.00262
Cl8 -0.00036 0.00239 0.00314
Cl9 -0.00027 -0.00043 -0.00367
Cl10 0.00182 -0.00136 -0.00579
Cl11 -0.00180 0.00012 -0.00202
Cl12 0.00087 -0.00170 -0.00095
Cl13 0.00119 0.02809 -0.02642
Cl14 -0.00033 -0.00128 0.00220
Cl15 -0.00673 -0.00010 -0.00238
Cl16 0.00030 -0.00074 -0.00079
Cl17 -0.00062 -0.02358 -0.04142
Cl18 0.00134 -0.00039 0.00382
Cl19 -0.00294 -0.00091 0.00029
Cl20 0.00238 -0.00093 0.00457
Cl21 0.00276 -0.00137 -0.00099
Cl22 0.00375 0.00154 -0.00522
Cl23 0.00147 -0.00145 0.00194
Cl24 -0.00166 0.00175 -0.00343
Mn1 0.00010 -0.01176 0.09712
Mn2 0.00799 0.00147 0.00346
Co1 -0.00652 0.00359 0.00342
Sr1 -0.00326 0.00456 -0.00222
Sr2 0.00170 -0.00433 -0.00119
Sr3 -0.00836 0.00259 -0.00564
Sr4 0.00732 0.00141 -0.00736
Sr5 0.00003 0.00295 0.00244
Sr6 0.00215 0.00109 -0.00584
Eu1 -0.00115 -0.00038 -0.00218
Eu2 -0.00678 -0.00007 -0.00824
Eu3 0.00663 0.00103 -0.00812

Mn2 moved by 0.01500 0.00002 0.00000
Cl1 -0.00086 0.00138 -0.00107
Cl2 0.00118 -0.00092 -0.00034
Cl3 -0.00175 -0.00239 -0.00104
Cl4 -0.00012 0.00274 -0.00202
Cl5 0.00077 0.00013 -0.00080
Cl6 0.00217 -0.00011 0.00027
Cl7 0.00098 0.00070 0.00012
Cl8 -0.00022 -0.00012 -0.00070
Cl9 -0.00091 -0.00149 0.00180
Cl10 -0.00261 -0.00067 -0.00234
Cl11 0.00387 -0.00374 -0.00261
Cl12 0.00057 -0.00045 -0.00038
Cl13 -0.00009 -0.00021 -0.00053
Cl14 -0.00130 -0.00075 -0.00036
Cl15 -0.00078 0.00179 0.00053
Cl16 0.00082 -0.00043 0.00111
Cl17 -0.00193 -0.00061 0.00205
Cl18 -0.00414 0.00123 0.00295
Cl19 0.00237 0.00135 0.00167
Cl20 0.00249 -0.00021 0.00033
Cl21 0.06008 0.03194 -0.01216
Cl22 -0.00197 -0.00029 -0.00105
Cl23 -0.00249 -0.00113 0.00153
Cl24 0.02729 -0.00197 0.00598
Mn1 0.00674 0.01076 -0.00583
Mn2 -0.11329 -0.03342 0.01580
Co1 0.02249 -0.00145 -0.00086
Sr1 -0.00400 0.00077 0.00331
Sr2 0.00255 -0.00024 0.00007
Sr3 -0.00134 0.00201 -0.00039
Sr4 -0.00057 0.00116 -0.00082
Sr5 0.00209 -0.00591 -0.00181
Sr6 0.00313 -0.00129 0.00514
Eu1 -0.00135 -0.00077 -0.00711
Eu2 -0.00015 0.00033 -0.00012
Eu3 0.00031 0.00225 -0.00037

Mn2 moved by -0.01500 -0.00002 0.00000
Cl1 -0.00125 -0.00007 -0.00063
Cl2 -0.00079 -0.00072 -0.00054
Cl3 0.00039 -0.00234 -0.00119
Cl4 0.00049 0.00068 0.00300
Cl5 0.00117 -0.00037 -0.00144
Cl6 -0.00407 -0.00360 0.00387
Cl7 0.00073 0.00019 -0.00088
Cl8 -0.00053 0.00123 -0.00071
Cl9 0.00025 -0.00014 -0.00155
Cl10 0.00485 -0.00086 -0.00285
Cl11 -0.00579 0.00534 0.00467
Cl12 0.00079 -0.00282 0.00000
Cl13 -0.00076 0.00083 -0.00070
Cl14 -0.00112 -0.00073 -0.00054
Cl15 -0.00663 -0.00561 0.00295
Cl16 0.00046 -0.00063 -0.00022
Cl17 -0.00172 0.00244 0.00391
Cl18 0.00361 0.00024 0.00317
Cl19 -0.00515 -0.00108 -0.00271
Cl20 0.00218 0.00020 -0.00032
Cl21 -0.05081 -0.03288 0.01120
Cl22 0.00568 -0.00013 -0.00203
Cl23 0.00572 -0.00210 0.00215
Cl24 -0.03425 0.00036 -0.00561
Mn1 -0.00091 -0.01143 0.00218
Mn2 0.11796 0.03253 -0.01734
Co1 -0.02537 0.00654 -0.00090
Sr1 -0.00198 -0.00290 0.00121
Sr2 0.00069 0.00145 0.00247
Sr3 0.00176 0.00239 0.00082
Sr4 -0.00368 0.00238 -0.00048
Sr5 -0.00214 0.00718 -0.00233
Sr6 0.00114 0.00102 -0.00572
Eu1 -0.00084 0.00029 0.00804
Eu2 -0.00131 0.00155 -0.00046
Eu3 0.00125 0.00152 -0.00050

Mn2 moved by -0.00692 0.01331 0.00002
Cl1 -0.00014 0.00030 -0.00083
Cl2 -0.00033 0.00068 -0.00072
Cl3 -0.00014 -0.00206 -0.00073
Cl4 0.00114 0.00351 0.00245
Cl5 0.00209 -0.00097 -0.00093
Cl6 -0.00112 -0.00659 0.00803
Cl7 0.00066 -0.00112 -0.00151
Cl8 -0.00117 0.00037 -0.00064
Cl9 -0.00119 0.00185 0.00107
Cl10 0.00253 -0.00106 -0.00337
Cl11 -0.00550 0.02032 0.01760
Cl12 0.00312 -0.00469 -0.00106
Cl13 -0.00287 -0.00242 0.00095
Cl14 -0.00107 -0.00186 -0.00056
Cl15 -0.00869 0.04399 -0.01343
Cl16 0.00267 -0.00328 0.00010
Cl17 -0.00415 0.00011 0.00107
Cl18 0.00101 0.00146 0.00417
Cl19 -0.00252 0.00492 0.00286
Cl20 0.00124 -0.00005 -0.00029
Cl21 0.00350 -0.00235 -0.00084
Cl22 0.00305 0.00129 -0.00241
Cl23 0.00317 -0.00263 0.00242
Cl24 -0.01863 0.00155 -0.00332
Mn1 0.01527 -0.00355 -0.00026
Mn2 0.02788 -0.06961 -0.00884
Co1 -0.00767 0.00229 0.00008
Sr1 0.00075 -0.00141 0.00454
Sr2 -0.00216 0.00083 0.00491
Sr3 0.00062 0.00272 -0.00592
Sr4 -0.00263 0.00276 -0.00100
Sr5 -0.00902 0.01125 -0.00211
Sr6 0.00177 -0.00310 -0.00405
Eu1 -0.00176 -0.00330 0.00116
Eu2 -0.00057 0.00472 -0.00062
Eu3 0.00085 0.00508 0.00200

Mn2 moved by 0.00692 -0.01331 -0.00002
Cl1 -0.00198 0.00100 -0.00088
Cl2 0.00071 -0.00231 -0.00015
Cl3 -0.00122 -0.00267 -0.00150
Cl4 -0.00080 -0.00012 -0.00145
Cl5 -0.00014 0.00072 -0.00130
Cl6 -0.00080 0.00291 -0.00385
Cl7 0.00104 0.00201 0.00075
Cl8 0.00041 0.00075 -0.00077
Cl9 0.00056 -0.00349 -0.00081
Cl10 -0.00027 -0.00043 -0.00178
Cl11 0.00333 -0.01776 -0.01421
Cl12 -0.00178 0.00142 0.00070
Cl13 0.00202 0.00303 -0.00218
Cl14 -0.00135 0.00039 -0.00034
Cl15 0.00075 -0.05105 0.01839
Cl16 -0.00140 0.00223 0.00079
Cl17 0.00051 0.00171 0.00489
Cl18 -0.00154 -0.00002 0.00192
Cl19 -0.00033 -0.00468 -0.00414
Cl20 0.00344 0.00004 0.00029
Cl21 0.00139 -0.00105 0.00104
Cl22 0.00065 -0.00176 -0.00064
Cl23 0.00007 -0.00056 0.00125
Cl24 0.01430 -0.00347 0.00410
Mn1 -0.00950 0.00308 -0.00345
Mn2 -0.02042 0.07363 0.00296
Co1 0.00477 0.00279 -0.00183
Sr1 -0.00668 -0.00074 -0.00003
Sr2 0.00535 0.00037 -0.00238
Sr3 -0.00020 0.00168 0.00640
Sr4 -0.00162 0.00080 -0.00031
Sr5 0.00884 -0.00998 -0.00201
Sr6 0.00245 0.00276 0.00352
Eu1 -0.00040 0.00281 -0.00015
Eu2 -0.00087 -0.00277 0.00002
Eu3 0.00069 -0.00132 -0.00289

Mn2 moved by -0.00007 -0.00165 0.01491
Cl1 0.00028 0.00044 -0.00413
Cl2 0.00017 0.00007 -0.00462
Cl3 -0.00081 -0.00229 -0.00376
Cl4 -0.00287 0.00288 -0.00330
Cl5 0.00079 0.00013 -0.00328
Cl6 -0.00259 0.00380 0.00226
Cl7 0.00088 -0.00059 -0.00338
Cl8 -0.00042 0.00122 -0.00226
Cl9 0.00186 -0.00033 -0.00139
Cl10 0.00193 0.00024 -0.00006
Cl11 -0.00189 0.01493 0.01986
Cl12 0.00053 -0.00278 0.00194
Cl13 -0.00013 0.00032 -0.00120
Cl14 -0.00134 -0.00087 -0.00224
Cl15 -0.00150 -0.02808 0.01301
Cl16 0.00109 -0.00091 -0.00029
Cl17 -0.00160 0.00118 0.00602
Cl18 0.00037 0.00055 0.00332
Cl19 -0.00079 0.00596 0.01850
Cl20 0.00086 -0.00038 -0.00303
Cl21 -0.01518 -0.01176 0.00469
Cl22 0.00197 -0.00180 0.00024
Cl23 0.00178 -0.00127 0.00267
Cl24 0.00415 -0.00230 0.00218
Mn1 -0.00488 -0.00069 -0.00696
Mn2 0.02355 0.01418 -0.06196
Co1 -0.00291 0.00397 -0.00319
Sr1 0.00088 0.00109 0.00778
Sr2 -0.00221 0.00125 0.00758
Sr3 -0.00053 -0.00042 0.00802
Sr4 -0.00143 0.00107 0.00217
Sr5 -0.00030 0.00054 -0.01151
Sr6 0.00860 -0.00253 0.00437
Eu1 -0.00806 -0.00379 0.00746
Eu2 -0.00144 -0.00113 0.00250
Eu3 0.00121 0.00807 0.00198

Mn2 moved by 0.00007 0.00165 -0.01491
Cl1 -0.00241 0.00088 0.00243
Cl2 0.00022 -0.00171 0.00376
Cl3 -0.00057 -0.00245 0.00153
Cl4 0.00317 0.00055 0.00427
Cl5 0.00115 -0.00038 0.00103
Cl6 0.00070 -0.00751 0.00181
Cl7 0.00083 0.00148 0.00263
Cl8 -0.00033 -0.00011 0.00085
Cl9 -0.00248 -0.00129 0.00167
Cl10 0.00032 -0.00173 -0.00507
Cl11 -0.00036 -0.01218 -0.01682
Cl12 0.00081 -0.00050 -0.00234
Cl13 -0.00073 0.00029 -0.00001
Cl14 -0.00108 -0.00061 0.00135
Cl15 -0.00601 0.02300 -0.00939
Cl16 0.00020 -0.00015 0.00120
Cl17 -0.00204 0.00063 -0.00010
Cl18 -0.00090 0.00090 0.00275
Cl19 -0.00216 -0.00657 -0.02165
Cl20 0.00384 0.00038 0.00304
Cl21 0.02050 0.00855 -0.00432
Cl22 0.00173 0.00133 -0.00328
Cl23 0.00145 -0.00192 0.00098
Cl24 -0.00772 0.00055 -0.00121
Mn1 0.01071 0.00022 0.00322
Mn2 -0.01769 -0.01171 0.05957
Co1 0.00003 0.00109 0.00144
Sr1 -0.00681 -0.00319 -0.00327
Sr2 0.00541 -0.00004 -0.00505
Sr3 0.00094 0.00476 -0.00756
Sr4 -0.00280 0.00246 -0.00350
Sr5 0.00021 0.00062 0.00737
Sr6 -0.00444 0.00226 -0.00489
Eu1 0.00600 0.00335 -0.00652
Eu2 -0.00001 0.00306 -0.00307
Eu3 0.00034 -0.00438 -0.00285

Co1 moved by 0.01500 0.00002 0.00000
Cl1 -0.00103 0.00000 -0.00063
Cl2 -0.00071 -0.00083 -0.00050
Cl3 0.00010 -0.00223 -0.00114
Cl4 -0.00007 0.00090 0.00184
Cl5 0.00062 -0.00033 -0.00127
Cl6 -0.00493 -0.00209 0.00226
Cl7 0.00080 0.00040 -0.00043
Cl8 -0.00002 0.00121 -0.00063
Cl9 -0.00035 -0.00015 -0.00137
Cl10 0.00919 0.00274 0.00212
Cl11 -0.00455 0.00057 0.00084
Cl12 0.00032 -0.00246 0.00010
Cl13 0.00023 0.00038 -0.00035
Cl14 -0.00113 -0.00098 -0.00086
Cl15 -0.00629 -0.00150 0.00125
Cl16 0.00063 -0.00041 -0.00016
Cl17 -0.00147 0.00222 0.00360
Cl18 0.00532 -0.00057 0.00365
Cl19 -0.00548 -0.00027 0.00030
Cl20 0.00270 0.00019 -0.00028
Cl21 0.06574 -0.02856 0.00913
Cl22 0.00909 0.00109 -0.00164
Cl23 0.00659 -0.00346 0.00460
Cl24 0.03277 -0.00348 -0.00330
Mn1 0.00223 -0.01014 0.00217
Mn2 0.02668 0.00637 -0.00243
Co1 -0.13905 0.02570 -0.01836
Sr1 -0.00373 -0.00219 0.00121
Sr2 0.00215 0.00120 0.00191
Sr3 0.00114 0.00252 0.00056
Sr4 -0.00282 0.00184 -0.00095
Sr5 0.00277 0.00740 -0.00156
Sr6 0.00318 0.00070 -0.00637
Eu1 -0.00072 0.00041 0.00796
Eu2 -0.00092 0.00093 -0.00020
Eu3 0.00104 0.00281 -0.00107

Co1 moved by -0.01500 -0.00002 0.00000
Cl1 -0.00110 0.00132 -0.00107
Cl2 0.00110 -0.00081 -0.00036
Cl3 -0.00147 -0.00250 -0.00108
Cl4 0.00041 0.00251 -0.00084
Cl5 0.00133 0.00009 -0.00098
Cl6 0.00303 -0.00164 0.00187
Cl7 0.00091 0.00048 -0.00033
Cl8 -0.00073 -0.00010 -0.00078
Cl9 -0.00028 -0.00149 0.00163
Cl10 -0.00698 -0.00439 -0.00746
Cl11 0.00255 0.00113 0.00134
Cl12 0.00103 -0.00081 -0.00049
Cl13 -0.00107 0.00024 -0.00089
Cl14 -0.00129 -0.00049 -0.00003
Cl15 -0.00115 -0.00273 0.00239
Cl16 0.00065 -0.00065 0.00106
Cl17 -0.00216 -0.00039 0.00236
Cl18 -0.00579 0.00212 0.00264
Cl19 0.00267 0.00048 -0.00149
Cl20 0.00199 -0.00020 0.00029
Cl21 -0.06574 0.02747 -0.00992
Cl22 -0.00535 -0.00120 -0.00151
Cl23 -0.00337 0.00029 -0.00093
Cl24 -0.03268 0.00141 0.00389
Mn1 0.00352 0.00956 -0.00584
Mn2 -0.02116 -0.00449 -0.00091
Co1 0.13772 -0.02280 0.01798
Sr1 -0.00219 0.00005 0.00331
Sr2 0.00102 0.00000 0.00063
Sr3 -0.00072 0.00186 -0.00008
Sr4 -0.00143 0.00173 -0.00040
Sr5 -0.00286 -0.00613 -0.00259
Sr6 0.00102 -0.00097 0.00580
Eu1 -0.00140 -0.00087 -0.00703
Eu2 -0.00054 0.00099 -0.00036
Eu3 0.00054 0.00088 0.00020

Co1 moved by -0.00692 0.01331 0.00002
Cl1 -0.00225 0.00075 -0.00120
Cl2 0.00046 -0.00047 -0.00003
Cl3 -0.00088 -0.00084 -0.00136
Cl4 -0.00055 0.00368 0.00053
Cl5 -0.00032 -0.00075 -0.00004
Cl6 0.00065 -0.00204 0.00220
Cl7 0.00068 -0.00058 -0.00033
Cl8 0.00039 -0.00006 -0.00046
Cl9 0.00088 0.00081 0.00252
Cl10 -0.00147 0.01545 0.00996
Cl11 0.00088 0.00109 0.00081
Cl12 -0.00152 -0.00375 -0.00083
Cl13 0.00115 -0.00247 0.00080
Cl14 -0.00104 -0.00208 -0.00116
Cl15 -0.00194 -0.00169 0.00170
Cl16 -0.00116 -0.00315 0.00057
Cl17 0.00044 -0.00152 0.00042
Cl18 -0.00333 0.00918 0.00634
Cl19 0.00088 0.00083 -0.00015
Cl20 0.00340 -0.00033 -0.00001
Cl21 -0.04927 0.02305 -0.00812
Cl22 0.00608 0.03648 -0.01378
Cl23 -0.00202 0.00022 0.00398
Cl24 -0.01950 0.00423 0.00170
Mn1 -0.00877 0.00781 -0.00433
Mn2 -0.01182 -0.00365 -0.00029
Co1 0.08501 -0.09012 0.00321
Sr1 -0.00540 -0.00031 0.00459
Sr2 0.00434 -0.00017 0.00336
Sr3 -0.00043 0.00292 -0.00030
Sr4 -0.00161 0.00264 -0.00624
Sr5 0.00702 0.00374 -0.00079
Sr6 0.00182 -0.00534 0.00126
Eu1 -0.00032 -0.00437 -0.00492
Eu2 -0.00016 0.00478 0.00168
Eu3 -0.00032 0.00599 -0.00128

Co1 moved by 0.00692 -0.01331 -0.00002
Cl1 0.00012 0.00056 -0.00051
Cl2 -0.00008 -0.00117 -0.00084
Cl3 -0.00048 -0.00389 -0.00086
Cl4 0.00091 -0.00029 0.00048
Cl5 0.00225 0.00050 -0.00219
Cl6 -0.00258 -0.00167 0.00193
Cl7 0.00102 0.00146 -0.00043
Cl8 -0.00114 0.00118 -0.00094
Cl9 -0.00153 -0.00246 -0.00226
Cl10 0.00392 -0.01665 -0.01447
Cl11 -0.00288 0.00062 0.00139
Cl12 0.00287 0.00047 0.00045
Cl13 -0.00199 0.00308 -0.00204
Cl14 -0.00138 0.00062 0.00028
Cl15 -0.00551 -0.00258 0.00195
Cl16 0.00245 0.00210 0.00033
Cl17 -0.00409 0.00335 0.00557
Cl18 0.00276 -0.00783 -0.00054
Cl19 -0.00368 -0.00063 -0.00107
Cl20 0.00130 0.00032 0.00001
Cl21 0.05162 -0.02571 0.00767
Cl22 -0.00274 -0.03953 0.01204
Cl23 0.00527 -0.00307 -0.00056
Cl24 0.01666 -0.00577 -0.00088
Mn1 0.01466 -0.00838 0.00068
Mn2 0.01734 0.00554 -0.00305
Co1 -0.08570 0.09661 -0.00584
Sr1 -0.00052 -0.00184 -0.00008
Sr2 -0.00115 0.00137 -0.00084
Sr3 0.00086 0.00147 0.00078
Sr4 -0.00264 0.00091 0.00495
Sr5 -0.00707 -0.00256 -0.00334
Sr6 0.00240 0.00503 -0.00178
Eu1 -0.00182 0.00388 0.00590
Eu2 -0.00131 -0.00286 -0.00226
Eu3 0.00189 -0.00225 0.00039

Co1 moved by -0.00007 -0.00165 0.01491
Cl1 -0.00249 0.00037 -0.00373
Cl2 0.00011 -0.00069 -0.00277
Cl3 -0.00064 -0.00160 -0.00509
Cl4 0.00209 0.00253 -0.00162
Cl5 0.00150 0.00031 -0.00351
Cl6 -0.00059 -0.00214 0.00332
Cl7 0.00097 0.00027 -0.00229
Cl8 -0.00049 0.00124 -0.00220
Cl9 -0.00230 -0.00033 -0.00154
Cl10 0.00203 0.01327 0.02241
Cl11 -0.00180 0.00178 0.00330
Cl12 0.00131 -0.00204 0.00204
Cl13 -0.00070 0.00068 -0.00154
Cl14 -0.00116 -0.00197 -0.00382
Cl15 -0.00394 -0.00311 0.00309
Cl16 0.00008 -0.00106 -0.00050
Cl17 -0.00229 0.00143 0.00623
Cl18 0.00096 0.00404 0.01561
Cl19 -0.00189 0.00026 0.00040
Cl20 0.00385 -0.00045 -0.00274
Cl21 0.01777 -0.00765 0.00508
Cl22 -0.00314 -0.02007 0.01077
Cl23 0.00432 0.00230 0.00501
Cl24 -0.00395 -0.00122 0.00226
Mn1 0.01063 -0.00195 -0.00617
Mn2 0.00312 0.00226 -0.00399
Co1 -0.02168 0.00839 -0.06571
Sr1 -0.00681 -0.00009 0.00777
Sr2 0.00566 0.00092 0.00818
Sr3 0.00006 0.00213 0.00319
Sr4 -0.00190 0.00017 0.00653
Sr5 -0.00013 0.00086 -0.01235
Sr6 -0.00545 -0.00154 0.00465
Eu1 0.00621 -0.00289 0.00574
Eu2 -0.00103 0.00687 0.00123
Eu3 0.00171 -0.00133 0.00276

Co1 moved by 0.00007 0.00165 -0.01491
Cl1 0.00038 0.00095 0.00203
Cl2 0.00028 -0.00096 0.00190
Cl3 -0.00073 -0.00313 0.00288
Cl4 -0.00171 0.00090 0.00262
Cl5 0.00044 -0.00056 0.00126
Cl6 -0.00132 -0.00156 0.00079
Cl7 0.00073 0.00061 0.00153
Cl8 -0.00026 -0.00013 0.00078
Cl9 0.00164 -0.00130 0.00183
Cl10 0.00049 -0.01340 -0.02607
Cl11 -0.00021 -0.00007 -0.00110
Cl12 0.00004 -0.00123 -0.00244
Cl13 -0.00013 -0.00008 0.00033
Cl14 -0.00126 0.00050 0.00293
Cl15 -0.00350 -0.00115 0.00057
Cl16 0.00119 -0.00001 0.00140
Cl17 -0.00135 0.00039 -0.00029
Cl18 -0.00148 -0.00344 -0.01108
Cl19 -0.00092 -0.00006 -0.00165
Cl20 0.00083 0.00044 0.00276
Cl21 -0.01204 0.00442 -0.00471
Cl22 0.00681 0.01868 -0.01363
Cl23 -0.00110 -0.00514 -0.00163
Cl24 -0.00011 -0.00049 -0.00136
Mn1 -0.00488 0.00146 0.00244
Mn2 0.00243 -0.00038 0.00064
Co1 0.01848 -0.00327 0.06398
Sr1 0.00086 -0.00203 -0.00325
Sr2 -0.00246 0.00029 -0.00563
Sr3 0.00036 0.00225 -0.00273
Sr4 -0.00235 0.00336 -0.00787
Sr5 0.00008 0.00032 0.00820
Sr6 0.00976 0.00127 -0.00520
Eu1 -0.00842 0.00244 -0.00479
Eu2 -0.00042 -0.00501 -0.00180
Eu3 -0.00015 0.00506 -0.00362

Sr1 moved by 0.01500 0.00002 0.00000
Cl1 -0.00242 0.00064 -0.00083
Cl2 -0.00196 -0.00453 0.00262
Cl3 -0.00262 0.00147 -0.00417
Cl4 0.00197 0.00262 0.00107
Cl5 -0.00202 -0.00010 -0.00116
Cl6 -0.00111 -0.00173 0.00141
Cl7 0.02144 -0.01101 -0.00775
Cl8 0.00304 0.00062 -0.00085
Cl9 -0.00167 -0.00076 0.00025
Cl10 0.00022 0.00014 0.00140
Cl11 0.00032 -0.00009 -0.00105
Cl12 0.00007 -0.00162 -0.00024
Cl13 0.00136 -0.00028 -0.00033
Cl14 0.02218 0.01274 0.00784
Cl15 -0.00372 -0.00275 0.00201
Cl16 -0.00226 -0.00052 0.00047
Cl17 -0.00134 0.00089 0.00287
Cl18 -0.00029 0.00114 0.00269
Cl19 -0.00146 -0.00033 -0.00034
Cl20 0.00357 -0.00019 -0.00008
Cl21 0.00484 -0.00148 -0.00010
Cl22 0.00171 0.00049 -0.00181
Cl23 0.00142 -0.00183 0.00267
Cl24 -0.00473 -0.00074 0.00026
Mn1 0.00375 -0.00054 -0.00158
Mn2 0.00177 0.00456 0.00261
Co1 -0.00222 -0.00064 -0.00508
Sr1 -0.06315 -0.00403 -0.00108
Sr2 0.01891 0.00044 0.00109
Sr3 0.00051 0.00925 -0.00017
Sr4 -0.00211 -0.00495 -0.00043
Sr5 0.00465 0.00042 -0.00181
Sr6 0.00591 -0.00015 -0.00018
Eu1 -0.00472 -0.00029 0.00042
Eu2 -0.00068 -0.00005 -0.00459
Eu3 0.00085 0.00313 0.00401

Sr1 moved by -0.01500 -0.00002 0.00000
Cl1 0.00029 0.00067 -0.00085
Cl2 0.00228 0.00290 -0.00350
Cl3 0.00133 -0.00619 0.00194
Cl4 -0.00161 0.00092 0.00002
Cl5 0.00396 -0.00015 -0.00110
Cl6 -0.00079 -0.00199 0.00274
Cl7 -0.02080 0.01273 0.00755
Cl8 -0.00378 0.00050 -0.00063
Cl9 0.00102 -0.00084 0.00004
Cl10 0.00224 -0.00164 -0.00667
Cl11 -0.00267 0.00179 0.00302
Cl12 0.00127 -0.00167 -0.00015
Cl13 -0.00220 0.00079 -0.00082
Cl14 -0.02342 -0.01331 -0.00817
Cl15 -0.00372 -0.00149 0.00164
Cl16 0.00353 -0.00058 0.00043
Cl17 -0.00230 0.00093 0.00308
Cl18 -0.00023 0.00032 0.00341
Cl19 -0.00135 0.00054 -0.00087
Cl20 0.00112 0.00018 0.00009
Cl21 0.00053 -0.00163 0.00018
Cl22 0.00200 -0.00093 -0.00125
Cl23 0.00180 -0.00139 0.00102
Cl24 0.00099 -0.00099 0.00060
Mn1 0.00204 0.00000 -0.00211
Mn2 0.00379 -0.00275 -0.00593
Co1 -0.00069 0.00565 0.00334
Sr1 0.05720 0.00005 0.00476
Sr2 -0.01571 0.00075 0.00146
Sr3 -0.00005 -0.00482 0.00062
Sr4 -0.00216 0.00854 -0.00091
Sr5 -0.00472 0.00079 -0.00237
Sr6 -0.00168 -0.00015 -0.00033
Eu1 0.00257 -0.00014 0.00052
Eu2 -0.00076 0.00196 0.00404
Eu3 0.00069 0.00060 -0.00485

Sr1 moved by -0.00692 0.01331 0.00002
Cl1 -0.00042 -0.00178 0.00001
Cl2 -0.00286 -0.00011 0.00088
Cl3 0.00433 -0.00522 0.00311
Cl4 -0.00036 0.03639 0.01257
Cl5 0.00236 0.00174 -0.00197
Cl6 -0.00084 -0.00126 0.00222
Cl7 -0.02052 0.01480 0.00805
Cl8 -0.00188 0.00412 -0.00025
Cl9 0.00017 -0.00313 -0.00103
Cl10 0.00304 0.00085 -0.00495
Cl11 -0.00326 0.00361 0.00154
Cl12 0.00098 -0.00165 -0.00048
Cl13 -0.00153 0.01107 -0.00705
Cl14 0.00026 0.00206 0.00046
Cl15 -0.00605 -0.00399 0.00156
Cl16 0.00206 -0.00203 0.00130
Cl17 -0.00212 0.00072 0.00397
Cl18 0.00004 -0.00022 0.00342
Cl19 -0.00169 -0.00049 -0.00060
Cl20 0.00168 -0.00274 -0.00130
Cl21 0.00187 -0.00147 -0.00058
Cl22 0.00412 -0.00255 -0.00151
Cl23 0.00169 -0.00094 0.00124
Cl24 -0.00064 -0.00131 0.00067
Mn1 0.00277 0.00657 -0.00627
Mn2 0.00486 -0.00024 -0.00165
Co1 -0.00208 0.00423 0.00197
Sr1 0.02383 -0.08185 -0.01141
Sr2 -0.00620 -0.00458 -0.00010
Sr3 0.00741 0.00935 0.00005
Sr4 -0.00974 0.01560 -0.00060
Sr5 -0.00226 -0.00026 -0.00185
Sr6 0.00031 0.00070 -0.00220
Eu1 0.00063 0.00037 -0.00400
Eu2 -0.00177 0.00184 0.00450
Eu3 0.00180 0.00175 0.00028

Sr1 moved by 0.00692 -0.01331 -0.00002
Cl1 -0.00168 0.00312 -0.00172
Cl2 0.00324 -0.00156 -0.00176
Cl3 -0.00571 0.00045 -0.00537
Cl4 0.00051 -0.03512 -0.01223
Cl5 -0.00041 -0.00200 -0.00028
Cl6 -0.00106 -0.00246 0.00193
Cl7 0.02093 -0.01316 -0.00820
Cl8 0.00113 -0.00301 -0.00120
Cl9 -0.00083 0.00149 0.00132
Cl10 -0.00075 -0.00238 -0.00027
Cl11 0.00123 -0.00191 0.00064
Cl12 0.00037 -0.00163 0.00009
Cl13 0.00069 -0.00956 0.00524
Cl14 -0.00273 -0.00360 -0.00139
Cl15 -0.00138 -0.00026 0.00210
Cl16 -0.00076 0.00097 -0.00040
Cl17 -0.00152 0.00111 0.00200
Cl18 -0.00056 0.00169 0.00268
Cl19 -0.00112 0.00070 -0.00061
Cl20 0.00297 0.00272 0.00127
Cl21 0.00350 -0.00165 0.00066
Cl22 -0.00043 0.00209 -0.00153
Cl23 0.00153 -0.00229 0.00244
Cl24 -0.00310 -0.00044 0.00019
Mn1 0.00302 -0.00705 0.00254
Mn2 0.00067 0.00211 -0.00167
Co1 -0.00080 0.00083 -0.00370
Sr1 -0.02822 0.08038 0.01672
Sr2 0.00938 0.00580 0.00263
Sr3 -0.00698 -0.00501 0.00045
Sr4 0.00548 -0.01205 -0.00072
Sr5 0.00219 0.00144 -0.00231
Sr6 0.00395 -0.00098 0.00170
Eu1 -0.00282 -0.00079 0.00499
Eu2 0.00032 0.00004 -0.00504
Eu3 -0.00026 0.00195 -0.00119

Sr1 moved by -0.00007 -0.00165 0.01491
Cl1 -0.00102 0.00073 0.00009
Cl2 0.00345 0.00168 0.00011
Cl3 -0.00392 0.00027 -0.00040
Cl4 0.00041 0.00773 0.00440
Cl5 0.00097 -0.00032 -0.00141
Cl6 -0.00002 -0.00119 -0.00102
Cl7 -0.00658 0.00502 0.00531
Cl8 -0.00038 0.00144 0.01318
Cl9 -0.00030 0.00048 0.00263
Cl10 0.00300 -0.00101 -0.00284
Cl11 -0.00106 0.00056 0.00270
Cl12 0.00070 -0.00110 -0.00226
Cl13 -0.00019 -0.00859 0.00716
Cl14 0.00566 0.00338 0.00453
Cl15 -0.00339 -0.00214 0.00130
Cl16 0.00051 -0.00002 0.00275
Cl17 -0.00171 -0.00027 -0.00106
Cl18 -0.00044 0.00024 0.00077
Cl19 -0.00125 -0.00031 -0.00299
Cl20 0.00228 -0.00085 0.00041
Cl21 0.00284 -0.00224 -0.00329
Cl22 0.00168 -0.00025 -0.00208
Cl23 0.00093 -0.00065 -0.00131
Cl24 -0.00196 -0.00141 -0.00140
Mn1 0.00260 -0.00306 0.00295
Mn2 0.00359 0.00392 0.00396
Co1 -0.00235 0.00455 0.00478
Sr1 -0.00529 -0.00846 -0.03962
Sr2 0.00170 -0.00047 -0.00726
Sr3 -0.00026 0.00222 -0.00540
Sr4 -0.00135 0.00148 -0.00663
Sr5 0.00006 -0.00214 0.00265
Sr6 0.00207 -0.00026 0.00378
Eu1 -0.00116 -0.00742 0.00820
Eu2 -0.00442 0.00367 0.00379
Eu3 0.00461 0.00479 0.00354

Sr1 moved by 0.00007 0.00165 -0.01491
Cl1 -0.00111 0.00059 -0.00176
Cl2 -0.00307 -0.00333 -0.00092
Cl3 0.00256 -0.00501 -0.00176
Cl4 -0.00007 -0.00423 -0.00326
Cl5 0.00097 0.00007 -0.00082
Cl6 -0.00186 -0.00253 0.00516
Cl7 0.00827 -0.00409 -0.00612
Cl8 -0.00035 -0.00020 -0.01322
Cl9 -0.00034 -0.00210 -0.00235
Cl10 -0.00062 -0.00050 -0.00246
Cl11 -0.00117 0.00113 -0.00068
Cl12 0.00064 -0.00218 0.00187
Cl13 -0.00068 0.00980 -0.00864
Cl14 -0.00810 -0.00486 -0.00550
Cl15 -0.00405 -0.00210 0.00233
Cl16 0.00077 -0.00106 -0.00187
Cl17 -0.00192 0.00208 0.00700
Cl18 -0.00009 0.00123 0.00534
Cl19 -0.00155 0.00053 0.00178
Cl20 0.00241 0.00084 -0.00039
Cl21 0.00253 -0.00084 0.00340
Cl22 0.00203 -0.00020 -0.00099
Cl23 0.00226 -0.00257 0.00499
Cl24 -0.00178 -0.00033 0.00226
Mn1 0.00319 0.00255 -0.00663
Mn2 0.00191 -0.00210 -0.00726
Co1 -0.00051 0.00046 -0.00650
Sr1 -0.00051 0.00553 0.04312
Sr2 0.00150 0.00169 0.00981
Sr3 0.00071 0.00218 0.00586
Sr4 -0.00293 0.00209 0.00531
Sr5 -0.00012 0.00335 -0.00680
Sr6 0.00216 -0.00002 -0.00431
Eu1 -0.00099 0.00687 -0.00720
Eu2 0.00293 -0.00174 -0.00437
Eu3 -0.00301 -0.00103 -0.00442

Sr2 moved by 0.01500 0.00002 0.00000
Cl1 -0.00043 0.00071 -0.00086
Cl2 0.00043 0.00182 -0.00261
Cl3 -0.00165 -0.00568 0.00150
Cl4 -0.00196 0.00187 0.00036
Cl5 0.00367 -0.00028 -0.00198
Cl6 -0.00055 -0.00214 0.00277
Cl7 0.01457 0.00772 0.00322
Cl8 -0.00316 0.00055 -0.00073
Cl9 0.00188 -0.00059 0.00023
Cl10 0.00873 -0.00224 -0.00056
Cl11 0.00778 0.00234 -0.00258
Cl12 0.00118 -0.00163 -0.00012
Cl13 -0.00232 0.00009 -0.00049
Cl14 0.01295 -0.00830 -0.00399
Cl15 -0.00332 -0.00142 0.00160
Cl16 0.00424 -0.00039 0.00031
Cl17 -0.00223 0.00090 0.00300
Cl18 -0.00028 0.00030 0.00350
Cl19 -0.00138 0.00057 -0.00104
Cl20 0.00115 0.00017 0.00010
Cl21 0.00005 -0.00165 0.00016
Cl22 0.00225 -0.00107 -0.00124
Cl23 0.00194 -0.00124 0.00088
Cl24 0.00079 -0.00096 0.00058
Mn1 0.00231 -0.00007 -0.00191
Mn2 0.00370 -0.00282 -0.00590
Co1 -0.00089 0.00590 0.00359
Sr1 0.01434 -0.00085 0.00246
Sr2 -0.05700 0.00160 0.00304
Sr3 -0.00008 -0.00508 0.00016
Sr4 -0.00203 0.00874 -0.00061
Sr5 -0.00528 0.00077 -0.00246
Sr6 -0.00271 0.00003 -0.00031
Eu1 0.00368 -0.00026 0.00058
Eu2 -0.00109 0.00207 0.00387
Eu3 0.00075 0.00049 -0.00452

Sr2 moved by -0.01500 -0.00002 0.00000
Cl1 -0.00169 0.00060 -0.00084
Cl2 0.00014 -0.00355 0.00182
Cl3 0.00013 0.00089 -0.00367
Cl4 0.00232 0.00157 0.00066
Cl5 -0.00173 0.00002 -0.00045
Cl6 -0.00133 -0.00158 0.00138
Cl7 -0.01205 -0.00621 -0.00368
Cl8 0.00241 0.00056 -0.00070
Cl9 -0.00253 -0.00097 0.00006
Cl10 -0.00685 0.00072 -0.00501
Cl11 -0.00937 -0.00066 0.00431
Cl12 0.00017 -0.00164 -0.00026
Cl13 0.00147 0.00048 -0.00073
Cl14 -0.01625 0.00751 0.00340
Cl15 -0.00411 -0.00283 0.00204
Cl16 -0.00296 -0.00073 0.00064
Cl17 -0.00140 0.00091 0.00295
Cl18 -0.00025 0.00116 0.00260
Cl19 -0.00143 -0.00036 -0.00017
Cl20 0.00353 -0.00018 -0.00008
Cl21 0.00533 -0.00146 -0.00008
Cl22 0.00145 0.00063 -0.00183
Cl23 0.00127 -0.00198 0.00281
Cl24 -0.00453 -0.00077 0.00029
Mn1 0.00348 -0.00041 -0.00176
Mn2 0.00184 0.00466 0.00257
Co1 -0.00201 -0.00087 -0.00533
Sr1 -0.02027 -0.00127 0.00204
Sr2 0.06018 -0.00161 -0.00027
Sr3 0.00049 0.00949 0.00029
Sr4 -0.00220 -0.00517 -0.00073
Sr5 0.00521 0.00044 -0.00167
Sr6 0.00694 -0.00027 -0.00023
Eu1 -0.00583 -0.00022 0.00039
Eu2 -0.00040 -0.00017 -0.00441
Eu3 0.00084 0.00323 0.00367

Sr2 moved by -0.00692 0.01331 0.00002
Cl1 -0.00131 -0.00216 -0.00189
Cl2 0.00303 -0.00193 0.00261
Cl3 -0.00361 -0.00109 -0.00011
Cl4 0.00122 0.00059 0.00000
Cl5 -0.00038 0.00285 0.00447
Cl6 -0.00159 -0.00081 0.00181
Cl7 0.00167 0.00388 0.00062
Cl8 0.00090 0.00254 -0.00148
Cl9 -0.00124 0.01562 0.00580
Cl10 -0.00262 0.00249 -0.00383
Cl11 -0.00489 0.00271 0.00242
Cl12 0.00050 -0.00200 -0.00016
Cl13 0.00031 -0.00266 0.00054
Cl14 -0.01622 0.01029 0.00405
Cl15 -0.00207 -0.00380 0.00141
Cl16 -0.00117 0.00863 -0.00280
Cl17 -0.00162 0.00058 0.00231
Cl18 -0.00040 0.00018 0.00307
Cl19 -0.00126 -0.00087 -0.00016
Cl20 0.00295 -0.00259 0.00044
Cl21 0.00396 -0.00147 0.00010
Cl22 0.00003 -0.00074 -0.00225
Cl23 0.00188 -0.00089 0.00222
Cl24 -0.00315 -0.00017 -0.00028
Mn1 0.00328 0.00358 0.00303
Mn2 0.00159 0.00251 0.00086
Co1 -0.00118 0.00049 -0.00268
Sr1 -0.01110 -0.00643 0.00059
Sr2 0.03060 -0.05595 -0.01094
Sr3 -0.00633 0.01546 0.00018
Sr4 0.00457 0.00828 -0.00054
Sr5 0.00242 -0.00233 -0.00750
Sr6 0.00444 -0.00014 -0.00543
Eu1 -0.00335 0.00077 -0.00177
Eu2 0.00048 0.00118 0.00087
Eu3 -0.00035 0.00339 0.00444

Sr2 moved by 0.00692 -0.01331 -0.00002
Cl1 -0.00084 0.00346 0.00016
Cl2 -0.00246 0.00011 -0.00338
Cl3 0.00222 -0.00367 -0.00211
Cl4 -0.00089 0.00281 0.00102
Cl5 0.00233 -0.00316 -0.00683
Cl6 -0.00030 -0.00292 0.00233
Cl7 0.00002 -0.00303 -0.00140
Cl8 -0.00163 -0.00142 0.00005
Cl9 0.00052 -0.01850 -0.00605
Cl10 0.00484 -0.00405 -0.00137
Cl11 0.00295 -0.00101 -0.00033
Cl12 0.00084 -0.00127 -0.00021
Cl13 -0.00114 0.00327 -0.00177
Cl14 0.01269 -0.01104 -0.00458
Cl15 -0.00537 -0.00046 0.00226
Cl16 0.00246 -0.00896 0.00335
Cl17 -0.00201 0.00124 0.00365
Cl18 -0.00013 0.00128 0.00303
Cl19 -0.00155 0.00108 -0.00106
Cl20 0.00175 0.00260 -0.00044
Cl21 0.00142 -0.00165 -0.00002
Cl22 0.00369 0.00029 -0.00079
Cl23 0.00133 -0.00234 0.00147
Cl24 -0.00060 -0.00159 0.00116
Mn1 0.00252 -0.00411 -0.00676
Mn2 0.00396 -0.00063 -0.00417
Co1 -0.00172 0.00458 0.00096
Sr1 0.00513 0.00430 0.00391
Sr2 -0.02642 0.05739 0.01412
Sr3 0.00676 -0.01107 0.00028
Sr4 -0.00882 -0.00474 -0.00075
Sr5 -0.00249 0.00349 0.00334
Sr6 -0.00025 -0.00011 0.00494
Eu1 0.00123 -0.00123 0.00275
Eu2 -0.00196 0.00070 -0.00147
Eu3 0.00193 0.00031 -0.00528

Sr2 moved by -0.00007 -0.00165 0.01491
Cl1 -0.00108 0.00009 0.00022
Cl2 -0.00245 0.00103 0.00177
Cl3 0.00249 -0.00003 0.00085
Cl4 0.00035 0.00178 0.00313
Cl5 0.00039 0.00545 0.03804
Cl6 -0.00118 -0.00089 -0.00237
Cl7 0.00312 0.00217 0.00448
Cl8 -0.00038 0.00009 -0.00104
Cl9 -0.00026 0.00343 0.00450
Cl10 0.00459 -0.00263 0.00234
Cl11 -0.00522 -0.00110 0.00729
Cl12 0.00065 -0.00133 -0.00396
Cl13 -0.00036 0.00000 0.00078
Cl14 -0.00351 0.00099 0.00420
Cl15 -0.00389 -0.00264 0.00130
Cl16 0.00066 -0.00388 0.00757
Cl17 -0.00182 0.00033 0.00057
Cl18 -0.00015 0.00025 0.00073
Cl19 -0.00154 -0.00028 -0.00309
Cl20 0.00235 0.00037 0.00067
Cl21 0.00279 -0.00184 -0.00259
Cl22 0.00198 -0.00098 -0.00204
Cl23 0.00186 -0.00017 -0.00277
Cl24 -0.00196 -0.00145 -0.00156
Mn1 0.00291 0.00149 0.00028
Mn2 0.00167 0.00441 0.00498
Co1 -0.00090 0.00523 0.00629
Sr1 -0.00322 -0.00202 -0.00625
Sr2 0.00334 -0.00586 -0.08621
Sr3 0.00090 0.00126 -0.00604
Sr4 -0.00290 0.00074 -0.00690
Sr5 -0.00029 -0.00473 0.01332
Sr6 0.00196 -0.00773 0.00917
Eu1 -0.00088 -0.00076 0.00512
Eu2 0.00347 0.00408 0.00375
Eu3 -0.00348 0.00509 0.00345

Sr2 moved by 0.00007 0.00165 -0.01491
Cl1 -0.00104 0.00121 -0.00191
Cl2 0.00290 -0.00274 -0.00253
Cl3 -0.00390 -0.00474 -0.00297
Cl4 0.00000 0.00163 -0.00211
Cl5 0.00149 -0.00519 -0.03773
Cl6 -0.00073 -0.00282 0.00649
Cl7 -0.00145 -0.00129 -0.00525
Cl8 -0.00037 0.00102 -0.00036
Cl9 -0.00038 -0.00511 -0.00420
Cl10 -0.00278 0.00109 -0.00799
Cl11 0.00369 0.00277 -0.00558
Cl12 0.00069 -0.00196 0.00358
Cl13 -0.00049 0.00059 -0.00202
Cl14 0.00114 -0.00248 -0.00511
Cl15 -0.00354 -0.00160 0.00233
Cl16 0.00062 0.00315 -0.00685
Cl17 -0.00182 0.00149 0.00536
Cl18 -0.00037 0.00121 0.00538
Cl19 -0.00127 0.00049 0.00188
Cl20 0.00234 -0.00036 -0.00063
Cl21 0.00259 -0.00127 0.00267
Cl22 0.00172 0.00054 -0.00103
Cl23 0.00136 -0.00304 0.00644
Cl24 -0.00178 -0.00027 0.00242
Mn1 0.00289 -0.00199 -0.00394
Mn2 0.00388 -0.00257 -0.00830
Co1 -0.00202 -0.00020 -0.00802
Sr1 -0.00272 -0.00010 0.01080
Sr2 -0.00016 0.00637 0.08717
Sr3 -0.00050 0.00313 0.00651
Sr4 -0.00132 0.00281 0.00558
Sr5 0.00022 0.00604 -0.01765
Sr6 0.00227 0.00733 -0.00961
Eu1 -0.00127 0.00030 -0.00417
Eu2 -0.00487 -0.00215 -0.00432
Eu3 0.00499 -0.00133 -0.00433

Sr3 moved by 0.01500 0.00002 0.00000
Cl1 0.00418 -0.00062 0.00106
Cl2 0.00468 -0.00105 -0.00038
Cl3 -0.00378 -0.00246 -0.00113
Cl4 0.01433 0.00930 -0.00517
Cl5 0.00124 0.00060 -0.00106
Cl6 -0.00110 -0.00163 0.00244
Cl7 -0.00096 0.00060 -0.00058
Cl8 -0.00025 -0.00035 -0.00075
Cl9 0.01307 -0.00963 0.00471
Cl10 0.00077 -0.00004 -0.00263
Cl11 -0.00069 0.00145 0.00123
Cl12 0.00082 -0.00159 -0.00037
Cl13 -0.00248 -0.00188 -0.00264
Cl14 0.00065 0.00013 -0.00087
Cl15 -0.00040 -0.00159 0.00055
Cl16 0.00616 -0.00088 -0.00022
Cl17 -0.00174 0.00075 0.00257
Cl18 -0.00161 0.00075 0.00291
Cl19 -0.00022 0.00020 -0.00066
Cl20 0.00263 -0.00029 0.00277
Cl21 0.00260 -0.00158 0.00036
Cl22 -0.00102 0.00019 -0.00184
Cl23 0.00176 -0.00139 0.00215
Cl24 -0.00184 -0.00014 -0.00038
Mn1 0.00406 -0.00127 0.00668
Mn2 0.00122 0.00056 -0.00245
Co1 -0.00051 0.00228 -0.00104
Sr1 -0.00268 0.00720 0.00270
Sr2 0.00131 -0.00690 0.00116
Sr3 -0.05745 0.00571 -0.00232
Sr4 0.01621 0.00205 -0.00102
Sr5 -0.00007 -0.00158 -0.00580
Sr6 0.00251 -0.00378 -0.00252
Eu1 -0.00122 0.00382 0.00316
Eu2 0.00327 0.00087 0.00007
Eu3 -0.00342 0.00212 -0.00069

Sr3 moved by -0.01500 -0.00002 0.00000
Cl1 -0.00587 0.00185 -0.00238
Cl2 -0.00429 -0.00066 -0.00054
Cl3 0.00241 -0.00229 -0.00111
Cl4 -0.01322 -0.00522 0.00587
Cl5 0.00070 -0.00084 -0.00118
Cl6 -0.00080 -0.00209 0.00170
Cl7 0.00266 0.00031 -0.00019
Cl8 -0.00050 0.00147 -0.00066
Cl9 -0.01458 0.00864 -0.00480
Cl10 0.00147 -0.00146 -0.00255
Cl11 -0.00132 0.00026 0.00097
Cl12 0.00054 -0.00170 -0.00002
Cl13 0.00149 0.00245 0.00137
Cl14 -0.00306 -0.00151 -0.00009
Cl15 -0.00707 -0.00264 0.00316
Cl16 -0.00446 -0.00046 0.00090
Cl17 -0.00190 0.00107 0.00338
Cl18 0.00108 0.00071 0.00320
Cl19 -0.00259 0.00001 -0.00056
Cl20 0.00180 0.00024 -0.00260
Cl21 0.00278 -0.00153 -0.00027
Cl22 0.00473 -0.00065 -0.00120
Cl23 0.00145 -0.00183 0.00153
Cl24 -0.00191 -0.00161 0.00125
Mn1 0.00177 0.00077 -0.01046
Mn2 0.00431 0.00124 -0.00086
Co1 -0.00238 0.00277 -0.00069
Sr1 -0.00324 -0.00934 0.00184
Sr2 0.00188 0.00811 0.00141
Sr3 0.05747 -0.00226 0.00327
Sr4 -0.02041 0.00152 -0.00029
Sr5 0.00000 0.00278 0.00162
Sr6 0.00174 0.00351 0.00201
Eu1 -0.00096 -0.00426 -0.00220
Eu2 -0.00473 0.00102 -0.00063
Eu3 0.00498 0.00161 -0.00022

Sr3 moved by -0.00692 0.01331 0.00002
Cl1 -0.00333 0.00504 -0.00198
Cl2 -0.00206 0.01202 0.00531
Cl3 0.00065 -0.00317 -0.00198
Cl4 0.00096 0.00612 -0.00100
Cl5 0.00284 -0.00246 -0.00068
Cl6 -0.00050 -0.00270 0.00133
Cl7 0.00186 -0.00082 0.00028
Cl8 -0.00226 -0.00097 -0.00020
Cl9 -0.01414 0.01200 -0.00445
Cl10 0.00106 -0.00311 -0.00367
Cl11 -0.00037 -0.00155 0.00176
Cl12 0.00079 -0.00144 0.00004
Cl13 -0.00207 0.00418 -0.00174
Cl14 -0.00151 0.02276 -0.00781
Cl15 -0.00479 0.00023 0.00230
Cl16 -0.00243 0.00219 0.00078
Cl17 -0.00198 0.00130 0.00343
Cl18 0.00030 0.00137 0.00351
Cl19 -0.00193 0.00108 -0.00094
Cl20 0.00143 0.00366 -0.00085
Cl21 0.00222 -0.00171 0.00011
Cl22 0.00319 0.00082 -0.00061
Cl23 0.00145 -0.00231 0.00150
Cl24 -0.00136 -0.00163 0.00118
Mn1 0.00171 -0.00481 -0.00671
Mn2 0.00332 0.00148 -0.00355
Co1 -0.00159 0.00350 -0.00074
Sr1 0.00313 0.00552 0.00324
Sr2 -0.00475 0.01396 0.00156
Sr3 0.03062 -0.06986 0.00977
Sr4 -0.01080 -0.00506 0.00021
Sr5 -0.00079 0.00346 0.00241
Sr6 -0.00134 0.00068 0.00344
Eu1 0.00237 -0.00321 0.00207
Eu2 -0.00253 0.00172 -0.00085
Eu3 0.00265 0.00172 -0.00649

Sr3 moved by 0.00692 -0.01331 -0.00002
Cl1 0.00136 -0.00376 0.00043
Cl2 0.00242 -0.01290 -0.00563
Cl3 -0.00200 -0.00156 -0.00025
Cl4 -0.00057 -0.00270 0.00203
Cl5 -0.00091 0.00222 -0.00158
Cl6 -0.00140 -0.00102 0.00281
Cl7 -0.00017 0.00169 -0.00105
Cl8 0.00152 0.00209 -0.00123
Cl9 0.01244 -0.01298 0.00434
Cl10 0.00120 0.00163 -0.00148
Cl11 -0.00165 0.00325 0.00046
Cl12 0.00055 -0.00185 -0.00043
Cl13 0.00120 -0.00358 0.00051
Cl14 -0.00106 -0.02574 0.00740
Cl15 -0.00268 -0.00445 0.00139
Cl16 0.00420 -0.00362 -0.00015
Cl17 -0.00166 0.00052 0.00251
Cl18 -0.00082 0.00010 0.00261
Cl19 -0.00088 -0.00086 -0.00028
Cl20 0.00323 -0.00366 0.00087
Cl21 0.00316 -0.00139 -0.00003
Cl22 0.00053 -0.00128 -0.00244
Cl23 0.00176 -0.00091 0.00219
Cl24 -0.00238 -0.00011 -0.00030
Mn1 0.00414 0.00425 0.00299
Mn2 0.00223 0.00032 0.00023
Co1 -0.00131 0.00153 -0.00100
Sr1 -0.00908 -0.00770 0.00125
Sr2 0.00794 -0.01277 0.00099
Sr3 -0.02960 0.07485 -0.00991
Sr4 0.00655 0.00865 -0.00151
Sr5 0.00072 -0.00226 -0.00661
Sr6 0.00556 -0.00099 -0.00394
Eu1 -0.00452 0.00272 -0.00111
Eu2 0.00108 0.00021 0.00028
Eu3 -0.00110 0.00204 0.00565

Sr3 moved by -0.00007 -0.00165 0.01491
Cl1 0.00071 -0.00130 0.00524
Cl2 0.00014 0.00586 0.00832
Cl3 -0.00061 -0.00272 0.00103
Cl4 -0.00496 -0.00232 0.00640
Cl5 0.00097 0.00010 -0.00158
Cl6 -0.00058 -0.00174 0.00001
Cl7 0.00086 0.00083 0.00244
Cl8 -0.00036 0.00051 -0.00118
Cl9 0.00489 -0.00428 0.00615
Cl10 0.00098 -0.00063 -0.00219
Cl11 -0.00128 0.00176 0.00139
Cl12 0.00126 -0.00131 -0.00323
Cl13 -0.00244 -0.00179 0.00218
Cl14 -0.00138 -0.01129 0.00612
Cl15 -0.00667 0.00055 0.01431
Cl16 -0.00114 -0.00002 0.00454
Cl17 -0.00256 0.00003 -0.00114
Cl18 -0.00044 -0.00021 0.00025
Cl19 -0.00146 -0.00048 -0.00541
Cl20 0.00486 -0.00045 0.00127
Cl21 0.00348 -0.00111 -0.00174
Cl22 0.00139 0.00048 -0.00251
Cl23 0.00143 -0.00134 0.00006
Cl24 -0.00323 0.00074 -0.00138
Mn1 0.01131 -0.00006 0.00409
Mn2 0.00221 -0.00631 0.00560
Co1 -0.00117 0.00197 0.00205
Sr1 -0.00413 -0.00283 -0.00357
Sr2 0.00234 -0.00068 -0.00504
Sr3 -0.00284 0.02052 -0.05695
Sr4 -0.00196 0.00346 -0.00926
Sr5 -0.00085 0.00206 0.00192
Sr6 0.00017 0.00254 0.00461
Eu1 0.00097 0.00303 0.00541
Eu2 -0.00062 -0.00118 0.00368
Eu3 0.00070 -0.00241 0.00813

Sr3 moved by 0.00007 0.00165 -0.01491
Cl1 -0.00243 0.00252 -0.00658
Cl2 0.00023 -0.00717 -0.00901
Cl3 -0.00076 -0.00203 -0.00324
Cl4 0.00541 0.00581 -0.00536
Cl5 0.00097 -0.00034 -0.00065
Cl6 -0.00132 -0.00199 0.00413
Cl7 0.00085 0.00006 -0.00319
Cl8 -0.00038 0.00061 -0.00021
Cl9 -0.00567 0.00271 -0.00588
Cl10 0.00126 -0.00087 -0.00299
Cl11 -0.00072 -0.00008 0.00079
Cl12 0.00007 -0.00197 0.00285
Cl13 0.00155 0.00240 -0.00348
Cl14 -0.00105 0.00957 -0.00704
Cl15 -0.00071 -0.00469 -0.01200
Cl16 0.00249 -0.00111 -0.00370
Cl17 -0.00106 0.00180 0.00710
Cl18 -0.00008 0.00167 0.00586
Cl19 -0.00136 0.00068 0.00418
Cl20 -0.00037 0.00039 -0.00104
Cl21 0.00188 -0.00200 0.00182
Cl22 0.00232 -0.00093 -0.00056
Cl23 0.00178 -0.00187 0.00362
Cl24 -0.00048 -0.00250 0.00225
Mn1 -0.00564 -0.00046 -0.00781
Mn2 0.00334 0.00824 -0.00894
Co1 -0.00172 0.00307 -0.00376
Sr1 -0.00179 0.00068 0.00809
Sr2 0.00085 0.00187 0.00758
Sr3 0.00311 -0.01625 0.05812
Sr4 -0.00230 0.00012 0.00791
Sr5 0.00079 -0.00087 -0.00605
Sr6 0.00405 -0.00279 -0.00514
Eu1 -0.00311 -0.00346 -0.00445
Eu2 -0.00084 0.00308 -0.00426
Eu3 0.00086 0.00606 -0.00896

Sr4 moved by 0.01500 0.00002 0.00000
Cl1 0.00144 0.00136 -0.00051
Cl2 -0.00278 -0.00078 -0.00042
Cl3 0.00377 -0.00199 -0.00106
Cl4 0.01177 -0.00360 0.00487
Cl5 0.00114 -0.00078 -0.00116
Cl6 -0.00075 -0.00206 0.00175
Cl7 0.00301 0.00033 -0.00039
Cl8 -0.00008 0.00136 -0.00064
Cl9 0.01160 0.00664 -0.00384
Cl10 0.00111 -0.00155 -0.00266
Cl11 -0.00154 0.00031 0.00103
Cl12 0.00066 -0.00167 -0.00010
Cl13 0.00224 -0.00012 -0.00118
Cl14 -0.00309 -0.00084 -0.00025
Cl15 -0.00695 -0.00243 0.00210
Cl16 0.00910 0.00199 0.00292
Cl17 -0.00181 0.00107 0.00363
Cl18 0.00080 0.00073 0.00315
Cl19 -0.00276 0.00001 -0.00050
Cl20 0.00076 0.00058 -0.00376
Cl21 0.00279 -0.00153 -0.00027
Cl22 0.00523 -0.00100 -0.00011
Cl23 0.00143 -0.00184 0.00148
Cl24 -0.00184 -0.00161 0.00124
Mn1 0.00435 0.00135 -0.01127
Mn2 0.00432 0.00117 -0.00094
Co1 -0.00215 0.00272 -0.00061
Sr1 -0.00296 -0.00961 0.00212
Sr2 0.00169 0.00820 0.00133
Sr3 0.01850 0.00193 0.00047
Sr4 -0.06066 -0.00316 0.00298
Sr5 -0.00010 0.00291 0.00184
Sr6 0.00246 0.00330 0.00185
Eu1 -0.00124 -0.00408 -0.00209
Eu2 -0.00443 0.00098 -0.00039
Eu3 0.00497 0.00169 -0.00061

Sr4 moved by -0.01500 -0.00002 0.00000
Cl1 -0.00392 -0.00011 -0.00092
Cl2 0.00317 -0.00089 -0.00046
Cl3 -0.00514 -0.00280 -0.00121
Cl4 -0.01216 0.00761 -0.00413
Cl5 0.00080 0.00054 -0.00108
Cl6 -0.00114 -0.00166 0.00239
Cl7 -0.00131 0.00064 -0.00042
Cl8 -0.00066 -0.00024 -0.00076
Cl9 -0.01143 -0.00770 0.00380
Cl10 0.00113 0.00004 -0.00251
Cl11 -0.00047 0.00140 0.00115
Cl12 0.00068 -0.00161 -0.00029
Cl13 -0.00279 0.00055 -0.00022
Cl14 0.00068 -0.00061 -0.00066
Cl15 -0.00049 -0.00183 0.00157
Cl16 -0.00833 -0.00345 -0.00232
Cl17 -0.00181 0.00075 0.00232
Cl18 -0.00133 0.00073 0.00295
Cl19 -0.00005 0.00020 -0.00071
Cl20 0.00412 -0.00061 0.00386
Cl21 0.00258 -0.00157 0.00035
Cl22 -0.00148 0.00057 -0.00291
Cl23 0.00179 -0.00138 0.00221
Cl24 -0.00189 -0.00014 -0.00036
Mn1 0.00141 -0.00185 0.00748
Mn2 0.00122 0.00069 -0.00238
Co1 -0.00075 0.00228 -0.00111
Sr1 -0.00301 0.00747 0.00242
Sr2 0.00153 -0.00699 0.00124
Sr3 -0.01812 0.00247 0.00001
Sr4 0.05677 0.00616 -0.00349
Sr5 0.00002 -0.00172 -0.00601
Sr6 0.00174 -0.00356 -0.00237
Eu1 -0.00088 0.00363 0.00305
Eu2 0.00297 0.00092 -0.00021
Eu3 -0.00340 0.00203 -0.00026

Sr4 moved by -0.00692 0.01331 0.00002
Cl1 -0.00236 0.00402 -0.00119
Cl2 0.00165 -0.00174 -0.00128
Cl3 -0.00243 0.01070 0.00535
Cl4 -0.01133 0.01140 -0.00478
Cl5 -0.00105 -0.00177 -0.00067
Cl6 -0.00096 -0.00248 0.00197
Cl7 -0.00047 0.01936 -0.00690
Cl8 0.00135 -0.00179 -0.00027
Cl9 -0.00025 0.00315 0.00048
Cl10 0.00029 -0.00233 -0.00191
Cl11 -0.00033 -0.00127 0.00023
Cl12 0.00047 -0.00133 -0.00014
Cl13 -0.00119 0.00526 -0.00116
Cl14 -0.00055 -0.00188 0.00016
Cl15 -0.00219 -0.00010 0.00222
Cl16 -0.00008 0.00245 0.00099
Cl17 -0.00172 0.00120 0.00277
Cl18 -0.00073 0.00166 0.00272
Cl19 -0.00073 0.00077 -0.00031
Cl20 0.00388 0.00287 0.00227
Cl21 0.00308 -0.00173 0.00035
Cl22 -0.00061 0.00261 -0.00280
Cl23 0.00132 -0.00218 0.00157
Cl24 -0.00248 -0.00093 0.00036
Mn1 0.00324 -0.00688 0.00217
Mn2 0.00150 0.00151 -0.00254
Co1 -0.00107 0.00327 -0.00230
Sr1 -0.00898 0.01358 0.00321
Sr2 0.00772 0.00680 0.00141
Sr3 -0.00800 -0.00441 0.00087
Sr4 0.02123 -0.06289 -0.00115
Sr5 0.00092 0.00155 -0.00074
Sr6 0.00529 -0.00245 0.00142
Eu1 -0.00440 0.00057 0.00442
Eu2 0.00120 0.00078 -0.00610
Eu3 -0.00123 0.00262 -0.00073

Sr4 moved by 0.00692 -0.01331 -0.00002
Cl1 0.00022 -0.00270 -0.00051
Cl2 -0.00125 0.00011 0.00040
Cl3 0.00113 -0.01477 -0.00706
Cl4 0.01064 -0.00720 0.00541
Cl5 0.00300 0.00153 -0.00159
Cl6 -0.00093 -0.00123 0.00216
Cl7 0.00216 -0.01986 0.00663
Cl8 -0.00210 0.00291 -0.00115
Cl9 -0.00042 -0.00484 -0.00019
Cl10 0.00192 0.00081 -0.00323
Cl11 -0.00167 0.00299 0.00198
Cl12 0.00088 -0.00195 -0.00026
Cl13 0.00070 -0.00498 -0.00027
Cl14 -0.00189 0.00039 -0.00106
Cl15 -0.00524 -0.00415 0.00144
Cl16 0.00137 -0.00351 -0.00007
Cl17 -0.00191 0.00061 0.00318
Cl18 0.00021 -0.00019 0.00337
Cl19 -0.00208 -0.00055 -0.00089
Cl20 0.00089 -0.00293 -0.00221
Cl21 0.00229 -0.00137 -0.00026
Cl22 0.00433 -0.00303 -0.00028
Cl23 0.00189 -0.00104 0.00210
Cl24 -0.00125 -0.00081 0.00050
Mn1 0.00250 0.00644 -0.00586
Mn2 0.00402 0.00033 -0.00079
Co1 -0.00181 0.00172 0.00057
Sr1 0.00304 -0.01573 0.00131
Sr2 -0.00453 -0.00562 0.00110
Sr3 0.00840 0.00880 -0.00039
Sr4 -0.02483 0.06678 -0.00076
Sr5 -0.00099 -0.00033 -0.00341
Sr6 -0.00105 0.00214 -0.00194
Eu1 0.00224 -0.00107 -0.00343
Eu2 -0.00267 0.00115 0.00558
Eu3 0.00279 0.00113 -0.00014

Sr4 moved by -0.00007 -0.00165 0.01491
Cl1 -0.00087 -0.00072 0.00339
Cl2 0.00020 -0.00111 0.00149
Cl3 -0.00058 0.00516 0.00801
Cl4 0.00467 -0.00170 0.00578
Cl5 0.00096 0.00003 -0.00161
Cl6 -0.00069 -0.00157 0.00026
Cl7 0.00077 -0.00897 0.00670
Cl8 -0.00036 0.00042 -0.00126
Cl9 -0.00463 -0.00343 0.00567
Cl10 0.00150 0.00008 -0.00229
Cl11 -0.00093 0.00105 0.00162
Cl12 0.00021 -0.00134 -0.00305
Cl13 -0.00057 -0.00055 0.00407
Cl14 -0.00121 -0.00049 0.00232
Cl15 -0.00317 -0.00151 0.00105
Cl16 0.00395 0.00136 0.00551
Cl17 -0.00115 0.00003 -0.00095
Cl18 -0.00034 -0.00015 -0.00184
Cl19 -0.00131 -0.00066 -0.00352
Cl20 -0.00154 0.00002 0.00002
Cl21 0.00169 -0.00113 -0.00175
Cl22 0.00494 0.00245 0.00513
Cl23 0.00139 -0.00129 -0.00021
Cl24 -0.00027 0.00065 -0.00126
Mn1 -0.00573 0.00028 0.00488
Mn2 0.00266 0.00036 0.00120
Co1 -0.00171 -0.00397 0.00577
Sr1 -0.00200 -0.00217 -0.00380
Sr2 0.00090 -0.00049 -0.00498
Sr3 -0.00026 0.00383 -0.00838
Sr4 0.00191 0.01159 -0.05107
Sr5 0.00059 0.00189 0.00187
Sr6 0.00391 0.00223 0.00457
Eu1 -0.00301 0.00283 0.00550
Eu2 -0.00062 -0.00270 0.00772
Eu3 0.00071 -0.00034 0.00344

Sr4 moved by 0.00007 0.00165 -0.01491
Cl1 -0.00157 0.00196 -0.00478
Cl2 0.00019 -0.00054 -0.00235
Cl3 -0.00076 -0.00955 -0.01004
Cl4 -0.00439 0.00517 -0.00474
Cl5 0.00098 -0.00027 -0.00062
Cl6 -0.00120 -0.00214 0.00387
Cl7 0.00094 0.00956 -0.00744
Cl8 -0.00038 0.00070 -0.00014
Cl9 0.00410 0.00184 -0.00541
Cl10 0.00074 -0.00161 -0.00289
Cl11 -0.00108 0.00066 0.00056
Cl12 0.00114 -0.00194 0.00267
Cl13 -0.00018 0.00111 -0.00539
Cl14 -0.00120 -0.00098 -0.00321
Cl15 -0.00427 -0.00274 0.00258
Cl16 -0.00277 -0.00251 -0.00465
Cl17 -0.00250 0.00180 0.00691
Cl18 -0.00018 0.00159 0.00793
Cl19 -0.00151 0.00087 0.00231
Cl20 0.00634 -0.00007 0.00015
Cl21 0.00370 -0.00198 0.00183
Cl22 -0.00130 -0.00270 -0.00917
Cl23 0.00182 -0.00193 0.00390
Cl24 -0.00350 -0.00241 0.00213
Mn1 0.01167 -0.00081 -0.00861
Mn2 0.00287 0.00149 -0.00449
Co1 -0.00118 0.00908 -0.00752
Sr1 -0.00396 0.00002 0.00831
Sr2 0.00231 0.00168 0.00751
Sr3 0.00070 0.00058 0.00881
Sr4 -0.00608 -0.00812 0.05020
Sr5 -0.00067 -0.00070 -0.00599
Sr6 0.00033 -0.00248 -0.00509
Eu1 0.00085 -0.00326 -0.00454
Eu2 -0.00084 0.00453 -0.00826
Eu3 0.00085 0.00406 -0.00432

Sr5 moved by 0.01500 0.00002 0.00000
Cl1 -0.00098 0.00066 -0.00087
Cl2 0.00024 -0.00036 -0.00016
Cl3 -0.00070 -0.00274 -0.00130
Cl4 -0.00078 0.00190 0.00047
Cl5 0.00271 -0.00015 -0.00113
Cl6 0.01620 -0.00628 -0.01129
Cl7 0.00098 0.00002 -0.00079
Cl8 -0.00176 0.00056 -0.00072
Cl9 0.00041 -0.00083 0.00026
Cl10 0.00781 0.00097 -0.00618
Cl11 0.00582 -0.00112 0.00521
Cl12 0.00406 -0.00223 0.00018
Cl13 -0.00221 0.00003 -0.00079
Cl14 -0.00116 -0.00030 0.00008
Cl15 -0.00440 0.00099 0.00165
Cl16 0.00275 -0.00047 0.00014
Cl17 -0.00398 0.00076 0.00298
Cl18 -0.00023 -0.00081 0.00245
Cl19 -0.00125 0.00149 -0.00036
Cl20 0.00216 0.00000 -0.00002
Cl21 -0.00142 -0.00169 0.00014
Cl22 0.00157 -0.00306 -0.00103
Cl23 0.01911 0.00216 0.01524
Cl24 0.00162 -0.00068 0.00059
Mn1 0.00574 0.00030 -0.00184
Mn2 0.00489 -0.00805 -0.00290
Co1 0.00137 0.01189 0.00009
Sr1 0.00172 -0.00115 0.00237
Sr2 -0.00364 0.00066 0.00097
Sr3 0.00020 0.00133 -0.00068
Sr4 -0.00220 0.00282 0.00009
Sr5 -0.05508 0.00056 -0.00216
Sr6 -0.00334 -0.00022 -0.00007
Eu1 0.00270 -0.00045 0.00050
Eu2 -0.00030 0.00512 -0.00335
Eu3 0.00137 -0.00168 0.00223

Sr5 moved by -0.01500 -0.00002 0.00000
Cl1 -0.00115 0.00066 -0.00082
Cl2 0.00014 -0.00128 -0.00072
Cl3 -0.00066 -0.00199 -0.00093
Cl4 0.00113 0.00152 0.00054
Cl5 -0.00077 -0.00011 -0.00111
Cl6 -0.01747 0.00222 0.01462
Cl7 0.00073 0.00085 0.00003
Cl8 0.00101 0.00056 -0.00069
Cl9 -0.00106 -0.00081 0.00001
Cl10 -0.00597 -0.00279 0.00132
Cl11 -0.00748 0.00252 -0.00271
Cl12 -0.00271 -0.00122 -0.00049
Cl13 0.00135 0.00057 -0.00046
Cl14 -0.00127 -0.00119 -0.00098
Cl15 -0.00304 -0.00527 0.00200
Cl16 -0.00148 -0.00066 0.00064
Cl17 0.00034 0.00104 0.00298
Cl18 -0.00028 0.00229 0.00366
Cl19 -0.00157 -0.00126 -0.00084
Cl20 0.00253 -0.00001 0.00003
Cl21 0.00680 -0.00140 -0.00006
Cl22 0.00213 0.00259 -0.00203
Cl23 -0.01659 -0.00575 -0.01238
Cl24 -0.00536 -0.00101 0.00029
Mn1 0.00005 -0.00076 -0.00186
Mn2 0.00065 0.00985 -0.00043
Co1 -0.00426 -0.00692 -0.00182
Sr1 -0.00766 -0.00101 0.00217
Sr2 0.00684 0.00058 0.00154
Sr3 0.00027 0.00306 0.00116
Sr4 -0.00209 0.00073 -0.00141
Sr5 0.05514 0.00221 -0.00091
Sr6 0.00757 -0.00007 -0.00045
Eu1 -0.00485 -0.00002 0.00045
Eu2 -0.00120 -0.00319 0.00276
Eu3 0.00023 0.00544 -0.00312

Sr5 moved by -0.00692 0.01331 0.00002
Cl1 -0.00110 -0.00018 -0.00081
Cl2 0.00034 -0.00133 -0.00066
Cl3 -0.00083 -0.00248 -0.00115
Cl4 0.00066 -0.00021 0.00065
Cl5 0.00015 0.00173 -0.00037
Cl6 -0.01330 0.00536 0.01202
Cl7 0.00010 0.00178 0.00015
Cl8 0.00027 0.00152 -0.00095
Cl9 -0.00060 -0.00223 0.00033
Cl10 0.00016 0.00177 -0.00229
Cl11 -0.00603 0.00504 -0.00200
Cl12 -0.00117 0.02621 -0.01834
Cl13 0.00025 0.00113 -0.00081
Cl14 -0.00053 0.00022 -0.00034
Cl15 -0.00079 -0.00764 0.00248
Cl16 -0.00018 0.00917 0.01764
Cl17 -0.00086 0.00045 0.00288
Cl18 -0.00162 -0.00035 0.00246
Cl19 -0.00007 -0.00234 -0.00155
Cl20 0.00248 -0.00053 -0.00006
Cl21 0.00457 -0.00228 -0.00055
Cl22 -0.00034 -0.00277 -0.00068
Cl23 -0.00138 0.00154 -0.00030
Cl24 -0.00368 -0.00043 0.00214
Mn1 0.00146 0.00371 -0.00348
Mn2 -0.00397 0.01263 -0.00034
Co1 0.00324 0.00449 -0.00034
Sr1 -0.00528 -0.00197 -0.00034
Sr2 0.00415 -0.00223 -0.00371
Sr3 -0.00170 0.00444 0.00219
Sr4 -0.00005 0.00330 0.00039
Sr5 0.02410 -0.05927 -0.00318
Sr6 0.00460 0.00139 0.00447
Eu1 -0.00277 0.00152 0.00143
Eu2 0.00337 -0.00292 -0.00224
Eu3 -0.00362 0.00172 -0.00478

Sr5 moved by 0.00692 -0.01331 -0.00002
Cl1 -0.00102 0.00150 -0.00088
Cl2 0.00004 -0.00031 -0.00022
Cl3 -0.00053 -0.00226 -0.00108
Cl4 -0.00032 0.00361 0.00035
Cl5 0.00180 -0.00197 -0.00187
Cl6 0.01179 -0.00917 -0.00834
Cl7 0.00162 -0.00091 -0.00092
Cl8 -0.00102 -0.00040 -0.00046
Cl9 -0.00002 0.00059 -0.00009
Cl10 0.00207 -0.00331 -0.00288
Cl11 0.00448 -0.00367 0.00456
Cl12 0.00263 -0.02839 0.01685
Cl13 -0.00109 -0.00050 -0.00043
Cl14 -0.00189 -0.00169 -0.00055
Cl15 -0.00659 0.00332 0.00114
Cl16 0.00155 -0.01019 -0.01632
Cl17 -0.00276 0.00138 0.00308
Cl18 0.00111 0.00181 0.00366
Cl19 -0.00275 0.00255 0.00037
Cl20 0.00220 0.00052 0.00007
Cl21 0.00077 -0.00085 0.00064
Cl22 0.00405 0.00231 -0.00239
Cl23 0.00469 -0.00478 0.00404
Cl24 -0.00002 -0.00181 -0.00134
Mn1 0.00428 -0.00426 -0.00022
Mn2 0.00962 -0.01083 -0.00301
Co1 -0.00617 0.00063 -0.00137
Sr1 -0.00063 -0.00018 0.00485
Sr2 -0.00099 0.00347 0.00624
Sr3 0.00215 -0.00007 -0.00169
Sr4 -0.00422 0.00025 -0.00171
Sr5 -0.02540 0.06036 -0.00013
Sr6 -0.00040 -0.00164 -0.00503
Eu1 0.00063 -0.00196 -0.00047
Eu2 -0.00483 0.00482 0.00167
Eu3 0.00518 0.00198 0.00388

Sr5 moved by -0.00007 -0.00165 0.01491
Cl1 -0.00109 0.00064 -0.00425
Cl2 0.00038 -0.00101 -0.00330
Cl3 -0.00091 -0.00263 -0.00389
Cl4 0.00003 0.00111 -0.00055
Cl5 0.00090 -0.00058 -0.00546
Cl6 -0.01261 0.00066 0.01584
Cl7 -0.00013 0.00038 -0.00424
Cl8 -0.00027 0.00059 -0.00330
Cl9 -0.00026 0.00024 0.00025
Cl10 -0.00048 -0.00068 0.00529
Cl11 0.00084 0.00070 0.00881
Cl12 0.00092 -0.02527 0.01735
Cl13 -0.00071 -0.00082 -0.00009
Cl14 -0.00022 -0.00074 -0.00403
Cl15 -0.00332 -0.00283 0.00403
Cl16 0.00044 0.01445 0.03142
Cl17 -0.00168 0.00199 0.00480
Cl18 0.00010 0.00047 0.00315
Cl19 -0.00197 -0.00012 -0.00042
Cl20 0.00233 -0.00021 -0.00218
Cl21 0.00245 -0.00229 0.00314
Cl22 0.00152 -0.00071 0.00057
Cl23 0.01324 -0.00011 0.01595
Cl24 -0.00163 -0.00178 0.00398
Mn1 0.00283 0.00013 -0.00609
Mn2 0.00372 0.00012 -0.01118
Co1 -0.00166 0.00341 -0.01107
Sr1 -0.00270 -0.00057 0.00734
Sr2 0.00122 -0.00540 0.01678
Sr3 -0.00325 0.00512 0.00437
Sr4 0.00153 0.00506 0.00351
Sr5 -0.00034 0.00551 -0.11133
Sr6 0.00242 0.00589 0.00616
Eu1 -0.00141 0.00149 0.00401
Eu2 -0.00564 -0.00191 0.00777
Eu3 0.00543 -0.00035 0.00685

Sr5 moved by 0.00007 0.00165 -0.01491
Cl1 -0.00104 0.00066 0.00255
Cl2 -0.00001 -0.00063 0.00243
Cl3 -0.00044 -0.00210 0.00166
Cl4 0.00032 0.00228 0.00157
Cl5 0.00104 0.00033 0.00323
Cl6 0.01142 -0.00466 -0.01227
Cl7 0.00181 0.00051 0.00347
Cl8 -0.00047 0.00054 0.00187
Cl9 -0.00039 -0.00187 0.00004
Cl10 0.00247 -0.00098 -0.01024
Cl11 -0.00258 0.00084 -0.00638
Cl12 0.00041 0.02320 -0.01845
Cl13 -0.00014 0.00143 -0.00112
Cl14 -0.00217 -0.00073 0.00312
Cl15 -0.00410 -0.00142 -0.00037
Cl16 0.00083 -0.01444 -0.02882
Cl17 -0.00196 -0.00018 0.00113
Cl18 -0.00062 0.00099 0.00295
Cl19 -0.00084 0.00033 -0.00080
Cl20 0.00236 0.00020 0.00218
Cl21 0.00293 -0.00081 -0.00306
Cl22 0.00218 0.00025 -0.00362
Cl23 -0.01068 -0.00337 -0.01274
Cl24 -0.00211 0.00000 -0.00311
Mn1 0.00297 -0.00061 0.00235
Mn2 0.00177 0.00173 0.00786
Co1 -0.00117 0.00164 0.00935
Sr1 -0.00324 -0.00159 -0.00283
Sr2 0.00198 0.00648 -0.01407
Sr3 0.00366 -0.00069 -0.00389
Sr4 -0.00576 -0.00147 -0.00482
Sr5 0.00022 -0.00566 0.10663
Sr6 0.00180 -0.00625 -0.00670
Eu1 -0.00074 -0.00194 -0.00303
Eu2 0.00423 0.00385 -0.00835
Eu3 -0.00391 0.00410 -0.00772

Sr6 moved by 0.01500 0.00002 0.00000
Cl1 -0.00377 0.00070 -0.00082
Cl2 0.00777 0.00079 -0.00469
Cl3 0.00507 -0.00362 0.00151
Cl4 -0.00230 0.00170 0.00053
Cl5 0.00341 -0.00031 -0.00112
Cl6 0.00571 -0.00062 0.00321
Cl7 0.00109 -0.00045 -0.00040
Cl8 -0.00231 0.00060 -0.00067
Cl9 0.00135 -0.00080 0.00021
Cl10 0.00146 -0.00074 -0.00203
Cl11 -0.00076 0.00089 0.00086
Cl12 0.00019 -0.00157 -0.00020
Cl13 -0.00025 0.00025 -0.00062
Cl14 -0.00094 0.00015 -0.00037
Cl15 -0.00326 -0.00151 0.00091
Cl16 0.00041 -0.00058 0.00043
Cl17 -0.00139 0.00081 0.00296
Cl18 0.01066 0.00804 -0.00024
Cl19 0.01044 -0.00761 0.00260
Cl20 0.00672 -0.00002 0.00003
Cl21 -0.00156 -0.00174 0.00017
Cl22 0.00234 -0.00086 -0.00039
Cl23 0.00814 -0.00372 0.00084
Cl24 0.00262 -0.00107 0.00063
Mn1 0.00179 -0.00014 -0.00189
Mn2 0.00375 0.00105 0.00494
Co1 -0.00035 0.00276 -0.00846
Sr1 0.00082 -0.00115 0.00222
Sr2 -0.00323 0.00073 0.00112
Sr3 0.00058 -0.00150 -0.00212
Sr4 -0.00175 0.00553 0.00156
Sr5 -0.00549 0.00057 -0.00180
Sr6 -0.06355 0.00070 0.00169
Eu1 0.01626 -0.00036 0.00054
Eu2 -0.00052 0.00773 -0.00035
Eu3 0.00086 -0.00468 -0.00080

Sr6 moved by -0.01500 -0.00002 0.00000
Cl1 0.00165 0.00064 -0.00087
Cl2 -0.00685 -0.00232 0.00335
Cl3 -0.00693 -0.00102 -0.00415
Cl4 0.00265 0.00170 0.00048
Cl5 -0.00147 -0.00006 -0.00108
Cl6 -0.00730 -0.00285 0.00115
Cl7 0.00062 0.00132 -0.00036
Cl8 0.00156 0.00048 -0.00074
Cl9 -0.00199 -0.00083 0.00007
Cl10 0.00078 -0.00077 -0.00314
Cl11 -0.00124 0.00082 0.00133
Cl12 0.00116 -0.00172 -0.00018
Cl13 -0.00060 0.00037 -0.00061
Cl14 -0.00147 -0.00163 -0.00053
Cl15 -0.00417 -0.00274 0.00273
Cl16 0.00087 -0.00048 0.00047
Cl17 -0.00225 0.00101 0.00299
Cl18 -0.01195 -0.00709 0.00667
Cl19 -0.01251 0.00731 -0.00348
Cl20 -0.00203 0.00009 0.00004
Cl21 0.00693 -0.00137 -0.00010
Cl22 0.00135 0.00041 -0.00267
Cl23 -0.00521 0.00073 0.00308
Cl24 -0.00636 -0.00068 0.00021
Mn1 0.00401 -0.00035 -0.00182
Mn2 0.00176 0.00080 -0.00821
Co1 -0.00251 0.00228 0.00679
Sr1 -0.00676 -0.00098 0.00229
Sr2 0.00643 0.00047 0.00147
Sr3 -0.00018 0.00588 0.00258
Sr4 -0.00247 -0.00198 -0.00289
Sr5 0.00542 0.00061 -0.00238
Sr6 0.06772 -0.00052 -0.00256
Eu1 -0.01840 -0.00011 0.00042
Eu2 -0.00095 -0.00584 -0.00024
Eu3 0.00071 0.00840 -0.00010

Sr6 moved by -0.00692 0.01331 0.00002
Cl1 0.00027 -0.00021 -0.00139
Cl2 -0.00263 0.00238 0.00030
Cl3 -0.00387 0.00211 -0.00335
Cl4 0.00133 0.00215 0.00090
Cl5 -0.00021 0.02400 -0.00847
Cl6 -0.00248 0.00186 0.00234
Cl7 -0.00129 -0.00102 0.00004
Cl8 0.00047 -0.00030 -0.00025
Cl9 -0.00108 0.00032 -0.00003
Cl10 0.00110 -0.00012 -0.00313
Cl11 -0.00127 0.00151 0.00115
Cl12 0.00102 -0.00420 -0.00078
Cl13 -0.00055 -0.00020 -0.00088
Cl14 0.00074 -0.00311 -0.00010
Cl15 -0.00368 -0.00279 0.00275
Cl16 0.00074 -0.00132 -0.00001
Cl17 -0.00214 -0.00079 0.00356
Cl18 0.00004 0.00462 0.00331
Cl19 -0.01172 0.01038 -0.00312
Cl20 0.00053 0.01518 0.00773
Cl21 0.00482 0.00020 0.00034
Cl22 0.00139 -0.00026 -0.00141
Cl23 -0.00356 0.00512 0.00314
Cl24 -0.00410 0.00154 -0.00086
Mn1 0.00340 0.00015 -0.00287
Mn2 0.00128 -0.00258 -0.00719
Co1 -0.00119 -0.00242 0.00086
Sr1 -0.00472 -0.00021 0.00227
Sr2 0.00396 0.00057 -0.00538
Sr3 -0.00320 0.00307 0.00359
Sr4 0.00075 -0.00065 0.00036
Sr5 0.00243 0.00208 0.00339
Sr6 0.03280 -0.07276 0.00127
Eu1 -0.00890 -0.00505 0.00196
Eu2 0.00600 0.00664 -0.00004
Eu3 -0.00647 0.01407 -0.00003

Sr6 moved by 0.00692 -0.01331 -0.00002
Cl1 -0.00241 0.00152 -0.00030
Cl2 0.00302 -0.00401 -0.00117
Cl3 0.00233 -0.00681 0.00095
Cl4 -0.00097 0.00125 0.00010
Cl5 0.00220 -0.02268 0.00573
Cl6 0.00059 -0.00554 0.00181
Cl7 0.00298 0.00190 -0.00079
Cl8 -0.00120 0.00143 -0.00116
Cl9 0.00043 -0.00197 0.00031
Cl10 0.00114 -0.00138 -0.00204
Cl11 -0.00073 0.00020 0.00105
Cl12 0.00031 0.00090 0.00037
Cl13 -0.00030 0.00081 -0.00035
Cl14 -0.00315 0.00163 -0.00078
Cl15 -0.00375 -0.00147 0.00089
Cl16 0.00054 0.00025 0.00091
Cl17 -0.00148 0.00262 0.00236
Cl18 -0.00054 -0.00310 0.00278
Cl19 0.00978 -0.01071 0.00226
Cl20 0.00414 -0.01612 -0.00835
Cl21 0.00055 -0.00331 -0.00027
Cl22 0.00231 -0.00021 -0.00164
Cl23 0.00634 -0.00793 0.00088
Cl24 0.00037 -0.00329 0.00173
Mn1 0.00239 -0.00062 -0.00082
Mn2 0.00423 0.00446 0.00391
Co1 -0.00167 0.00740 -0.00262
Sr1 -0.00122 -0.00196 0.00225
Sr2 -0.00075 0.00058 0.00788
Sr3 0.00363 0.00136 -0.00314
Sr4 -0.00501 0.00424 -0.00168
Sr5 -0.00246 -0.00090 -0.00752
Sr6 -0.02898 0.07186 -0.00118
Eu1 0.00676 0.00458 -0.00102
Eu2 -0.00745 -0.00473 -0.00049
Eu3 0.00804 -0.01034 -0.00084

Sr6 moved by -0.00007 -0.00165 0.01491
Cl1 -0.00098 0.00015 0.00093
Cl2 -0.00348 -0.00302 0.00761
Cl3 0.00180 -0.00430 0.00577
Cl4 0.00012 0.00140 -0.00190
Cl5 0.00096 -0.00981 0.00573
Cl6 0.00043 -0.00163 0.00752
Cl7 0.00094 0.00085 -0.00084
Cl8 -0.00041 0.00113 0.00189
Cl9 -0.00033 -0.00184 -0.00443
Cl10 0.00183 -0.00148 -0.00624
Cl11 -0.00173 0.00012 -0.00250
Cl12 0.00069 -0.00148 0.00151
Cl13 -0.00039 0.00063 -0.00247
Cl14 -0.00128 -0.00047 -0.00106
Cl15 -0.00435 -0.00079 -0.00022
Cl16 0.00060 -0.00102 -0.00175
Cl17 -0.00183 0.00180 0.00411
Cl18 -0.00461 -0.00225 0.00878
Cl19 0.00311 -0.00307 0.00515
Cl20 0.00241 0.00745 0.00926
Cl21 0.00284 -0.00142 -0.00031
Cl22 0.00268 0.00135 -0.00362
Cl23 -0.00028 -0.00089 0.00702
Cl24 -0.00199 -0.00035 0.00773
Mn1 0.00272 -0.00452 0.00340
Mn2 0.00833 -0.00009 0.00312
Co1 -0.00764 0.00166 0.00413
Sr1 -0.00291 -0.00332 0.00607
Sr2 0.00158 -0.00519 0.01082
Sr3 -0.00163 0.00526 0.00516
Sr4 -0.00041 0.00481 0.00425
Sr5 0.00018 0.00586 0.00426
Sr6 0.00444 0.01128 -0.06558
Eu1 -0.00124 0.00226 -0.00924
Eu2 -0.00123 0.00002 -0.00691
Eu3 0.00106 0.00086 -0.00717

Sr6 moved by 0.00007 0.00165 -0.01491
Cl1 -0.00114 0.00118 -0.00264
Cl2 0.00436 0.00148 -0.00888
Cl3 -0.00360 -0.00034 -0.00836
Cl4 0.00024 0.00200 0.00290
Cl5 0.00097 0.00981 -0.00797
Cl6 -0.00222 -0.00198 -0.00327
Cl7 0.00076 0.00002 0.00006
Cl8 -0.00034 -0.00002 -0.00331
Cl9 -0.00032 0.00022 0.00473
Cl10 0.00043 -0.00004 0.00107
Cl11 -0.00029 0.00158 0.00468
Cl12 0.00066 -0.00182 -0.00189
Cl13 -0.00046 -0.00001 0.00123
Cl14 -0.00113 -0.00102 0.00015
Cl15 -0.00310 -0.00345 0.00386
Cl16 0.00067 -0.00004 0.00264
Cl17 -0.00180 0.00003 0.00186
Cl18 0.00396 0.00366 -0.00263
Cl19 -0.00580 0.00322 -0.00632
Cl20 0.00228 -0.00774 -0.00936
Cl21 0.00254 -0.00169 0.00040
Cl22 0.00104 -0.00179 0.00057
Cl23 0.00336 -0.00222 -0.00321
Cl24 -0.00175 -0.00157 -0.00598
Mn1 0.00307 0.00396 -0.00711
Mn2 -0.00271 0.00193 -0.00644
Co1 0.00465 0.00337 -0.00586
Sr1 -0.00303 0.00118 -0.00154
Sr2 0.00163 0.00650 -0.00834
Sr3 0.00207 -0.00089 -0.00468
Sr4 -0.00385 -0.00127 -0.00556
Sr5 -0.00025 -0.00459 -0.00841
Sr6 -0.00024 -0.01172 0.06473
Eu1 -0.00091 -0.00274 0.01023
Eu2 -0.00024 0.00188 0.00634
Eu3 0.00052 0.00288 0.00630

Eu1 moved by 0.01500 0.00002 0.00000
Cl1 0.00306 0.00085 -0.00074
Cl2 0.00348 -0.00135 0.00036
Cl3 0.00160 -0.00202 -0.00086
Cl4 0.00233 0.00172 0.00048
Cl5 -0.00087 -0.00013 -0.00116
Cl6 -0.00467 0.00117 0.00568
Cl7 0.00111 0.00134 -0.00031
Cl8 0.00097 0.00137 -0.00097
Cl9 -0.00230 -0.00085 0.00008
Cl10 0.00093 -0.00086 -0.00277
Cl11 -0.00107 0.00089 0.00110
Cl12 0.00135 -0.00163 -0.00020
Cl13 -0.00064 0.00037 -0.00061
Cl14 -0.00111 -0.00166 -0.00053
Cl15 -0.00417 -0.00279 0.00284
Cl16 0.00094 -0.00047 0.00049
Cl17 -0.00275 0.00098 0.00295
Cl18 0.01736 -0.01193 0.00973
Cl19 0.01500 0.01147 -0.00652
Cl20 -0.00065 -0.00010 -0.00006
Cl21 0.00707 -0.00120 0.00006
Cl22 0.00139 0.00047 -0.00281
Cl23 -0.00216 -0.00392 -0.00186
Cl24 -0.00592 -0.00071 0.00034
Mn1 0.00423 -0.00036 -0.00179
Mn2 0.00254 0.00004 -0.00882
Co1 -0.00113 0.00353 0.00663
Sr1 -0.00662 -0.00102 0.00217
Sr2 0.00636 0.00049 0.00147
Sr3 0.00009 0.00599 0.00271
Sr4 -0.00231 -0.00206 -0.00303
Sr5 0.00374 0.00065 -0.00237
Sr6 0.01944 0.00002 -0.00032
Eu1 -0.05638 -0.00088 -0.00109
Eu2 -0.00116 -0.00556 -0.00066
Eu3 0.00091 0.00809 0.00040

Eu1 moved by -0.01500 -0.00002 0.00000
Cl1 -0.00518 0.00064 -0.00083
Cl2 -0.00359 -0.00020 -0.00160
Cl3 -0.00253 -0.00264 -0.00166
Cl4 -0.00198 0.00169 0.00054
Cl5 0.00281 -0.00014 -0.00108
Cl6 0.00271 -0.00489 -0.00155
Cl7 0.00059 -0.00047 -0.00045
Cl8 -0.00173 -0.00042 -0.00036
Cl9 0.00165 -0.00079 0.00019
Cl10 0.00132 -0.00064 -0.00239
Cl11 -0.00095 0.00082 0.00109
Cl12 0.00000 -0.00166 -0.00018
Cl13 -0.00021 0.00025 -0.00062
Cl14 -0.00130 0.00018 -0.00038
Cl15 -0.00327 -0.00146 0.00080
Cl16 0.00033 -0.00060 0.00040
Cl17 -0.00089 0.00084 0.00302
Cl18 -0.01696 0.01265 -0.00314
Cl19 -0.01869 -0.01199 0.00579
Cl20 0.00534 0.00012 0.00007
Cl21 -0.00170 -0.00192 -0.00002
Cl22 0.00232 -0.00092 -0.00025
Cl23 0.00540 0.00069 0.00552
Cl24 0.00218 -0.00102 0.00051
Mn1 0.00156 -0.00016 -0.00192
Mn2 0.00305 0.00182 0.00554
Co1 -0.00181 0.00152 -0.00831
Sr1 0.00067 -0.00112 0.00239
Sr2 -0.00316 0.00071 0.00106
Sr3 0.00035 -0.00162 -0.00224
Sr4 -0.00195 0.00560 0.00170
Sr5 -0.00381 0.00056 -0.00176
Sr6 -0.01522 -0.00032 -0.00020
Eu1 0.05426 0.00178 0.00154
Eu2 -0.00027 0.00745 0.00007
Eu3 0.00061 -0.00437 -0.00129

Eu1 moved by -0.00692 0.01331 0.00002
Cl1 -0.00307 0.02017 0.00885
Cl2 -0.00101 0.00312 -0.00088
Cl3 -0.00233 0.00120 -0.00102
Cl4 -0.00081 0.00356 0.00017
Cl5 0.00185 -0.00121 -0.00088
Cl6 0.00415 -0.00267 -0.00219
Cl7 0.00279 -0.00218 0.00006
Cl8 -0.00024 0.04024 -0.01169
Cl9 0.00056 -0.00016 0.00083
Cl10 0.00102 -0.00044 -0.00252
Cl11 -0.00080 0.00117 0.00118
Cl12 0.00050 -0.00445 0.00069
Cl13 -0.00028 -0.00032 -0.00053
Cl14 -0.00323 -0.00243 0.00006
Cl15 -0.00399 -0.00222 0.00188
Cl16 0.00054 -0.00163 -0.00062
Cl17 -0.00138 -0.00111 0.00151
Cl18 -0.01683 0.01554 -0.00283
Cl19 0.00005 0.00371 -0.00104
Cl20 0.00358 -0.00089 -0.00067
Cl21 0.00090 0.00058 0.00195
Cl22 0.00250 -0.00093 -0.00029
Cl23 0.00046 0.00055 0.00102
Cl24 -0.00016 0.00009 0.00132
Mn1 0.00225 0.00078 -0.00164
Mn2 0.00244 -0.00197 -0.00192
Co1 -0.00105 -0.00175 -0.00709
Sr1 -0.00136 -0.00056 -0.00403
Sr2 -0.00061 0.00162 0.00082
Sr3 0.00386 -0.00065 0.00189
Sr4 -0.00546 0.00260 0.00302
Sr5 -0.00198 0.00221 -0.00021
Sr6 -0.00598 -0.00511 0.00144
Eu1 0.02280 -0.08798 0.01224
Eu2 -0.00769 0.01324 0.00076
Eu3 0.00805 0.00827 0.00036

Eu1 moved by 0.00692 -0.01331 -0.00002
Cl1 0.00088 -0.01990 -0.01128
Cl2 0.00121 -0.00470 -0.00014
Cl3 0.00097 -0.00592 -0.00121
Cl4 0.00117 -0.00016 0.00085
Cl5 0.00010 0.00098 -0.00135
Cl6 -0.00605 -0.00098 0.00630
Cl7 -0.00107 0.00306 -0.00080
Cl8 -0.00029 -0.03690 0.00963
Cl9 -0.00121 -0.00149 -0.00057
Cl10 0.00123 -0.00106 -0.00263
Cl11 -0.00122 0.00055 0.00101
Cl12 0.00087 0.00120 -0.00110
Cl13 -0.00057 0.00093 -0.00070
Cl14 0.00080 0.00096 -0.00094
Cl15 -0.00345 -0.00204 0.00178
Cl16 0.00074 0.00057 0.00152
Cl17 -0.00227 0.00290 0.00441
Cl18 0.01745 -0.01478 0.00947
Cl19 -0.00287 -0.00344 -0.00019
Cl20 0.00109 0.00088 0.00068
Cl21 0.00449 -0.00372 -0.00188
Cl22 0.00121 0.00047 -0.00277
Cl23 0.00278 -0.00375 0.00267
Cl24 -0.00360 -0.00183 -0.00046
Mn1 0.00355 -0.00127 -0.00206
Mn2 0.00316 0.00380 -0.00145
Co1 -0.00190 0.00684 0.00539
Sr1 -0.00458 -0.00161 0.00849
Sr2 0.00381 -0.00046 0.00172
Sr3 -0.00345 0.00507 -0.00143
Sr4 0.00123 0.00099 -0.00436
Sr5 0.00188 -0.00103 -0.00393
Sr6 0.01022 0.00480 -0.00197
Eu1 -0.02609 0.08682 -0.01017
Eu2 0.00624 -0.01132 -0.00133
Eu3 -0.00649 -0.00450 -0.00121

Eu1 moved by -0.00007 -0.00165 0.01491
Cl1 -0.00111 0.01140 0.01071
Cl2 0.00089 -0.00203 0.00454
Cl3 -0.00011 -0.00333 0.00274
Cl4 0.00002 0.00183 -0.00366
Cl5 0.00095 0.00059 0.00150
Cl6 0.00138 -0.00385 0.00318
Cl7 0.00085 0.00085 -0.00083
Cl8 -0.00066 -0.01503 0.00627
Cl9 -0.00037 -0.00173 -0.00266
Cl10 0.00021 -0.00159 -0.00597
Cl11 -0.00019 0.00011 -0.00233
Cl12 0.00070 -0.00095 0.00092
Cl13 -0.00037 0.00057 -0.00218
Cl14 -0.00120 -0.00044 -0.00097
Cl15 -0.00316 -0.00076 -0.00022
Cl16 0.00062 -0.00145 -0.00176
Cl17 -0.00188 0.00159 0.00411
Cl18 0.00771 -0.00468 0.00996
Cl19 -0.00936 -0.00531 0.00667
Cl20 0.00235 -0.00051 0.00229
Cl21 0.00271 0.00160 0.01593
Cl22 0.00115 0.00161 -0.00368
Cl23 -0.00079 -0.00351 0.00269
Cl24 -0.00174 -0.00044 -0.00040
Mn1 0.00312 -0.00078 0.00073
Mn2 -0.00475 -0.00187 0.00543
Co1 0.00598 0.00079 0.00451
Sr1 -0.00298 -0.00616 0.01017
Sr2 0.00168 -0.00201 0.00569
Sr3 0.00242 0.00546 0.00517
Sr4 -0.00424 0.00496 0.00438
Sr5 -0.00001 0.00147 0.00134
Sr6 0.00211 0.00217 -0.01001
Eu1 -0.00198 0.02272 -0.06086
Eu2 0.00021 -0.00092 -0.00670
Eu3 -0.00016 -0.00040 -0.00673

Eu1 moved by 0.00007 0.00165 -0.01491
Cl1 -0.00102 -0.01051 -0.01258
Cl2 -0.00085 0.00047 -0.00567
Cl3 -0.00096 -0.00134 -0.00520
Cl4 0.00034 0.00159 0.00472
Cl5 0.00099 -0.00085 -0.00374
Cl6 -0.00330 0.00014 0.00101
Cl7 0.00086 0.00003 0.00006
Cl8 -0.00008 0.01639 -0.00760
Cl9 -0.00027 0.00009 0.00292
Cl10 0.00201 0.00008 0.00079
Cl11 -0.00180 0.00159 0.00451
Cl12 0.00065 -0.00232 -0.00130
Cl13 -0.00048 0.00004 0.00095
Cl14 -0.00122 -0.00105 0.00005
Cl15 -0.00427 -0.00348 0.00387
Cl16 0.00066 0.00039 0.00264
Cl17 -0.00176 0.00022 0.00185
Cl18 -0.00803 0.00603 -0.00383
Cl19 0.00633 0.00538 -0.00784
Cl20 0.00234 0.00052 -0.00229
Cl21 0.00269 -0.00456 -0.01445
Cl22 0.00254 -0.00205 0.00062
Cl23 0.00400 0.00029 0.00103
Cl24 -0.00200 -0.00130 0.00128
Mn1 0.00268 0.00028 -0.00445
Mn2 0.01018 0.00368 -0.00872
Co1 -0.00878 0.00423 -0.00623
Sr1 -0.00296 0.00411 -0.00568
Sr2 0.00152 0.00321 -0.00313
Sr3 -0.00201 -0.00110 -0.00469
Sr4 0.00002 -0.00143 -0.00569
Sr5 -0.00006 -0.00027 -0.00551
Sr6 0.00212 -0.00247 0.00950
Eu1 -0.00014 -0.02301 0.06079
Eu2 -0.00164 0.00282 0.00611
Eu3 0.00170 0.00413 0.00584

Eu2 moved by 0.01500 0.00002 0.00000
Cl1 -0.00272 0.00442 -0.00332
Cl2 0.00103 -0.00115 -0.00056
Cl3 -0.00214 -0.00267 -0.00117
Cl4 0.00019 0.00247 -0.00001
Cl5 0.01386 0.00623 0.00236
Cl6 0.00236 -0.00262 0.00156
Cl7 0.00420 0.00059 -0.00041
Cl8 0.01089 -0.00484 -0.00398
Cl9 -0.00039 -0.00161 0.00037
Cl10 0.00057 -0.00100 -0.00244
Cl11 -0.00045 0.00064 0.00144
Cl12 0.01481 -0.00646 -0.01019
Cl13 -0.00029 0.00064 -0.00158
Cl14 -0.00395 -0.00060 -0.00054
Cl15 -0.00590 -0.00259 0.00160
Cl16 0.00084 -0.00049 0.00093
Cl17 0.00988 -0.00042 0.00888
Cl18 0.00171 0.00025 0.00291
Cl19 -0.00286 0.00003 -0.00091
Cl20 -0.00014 -0.00380 0.00264
Cl21 0.00314 -0.00157 -0.00002
Cl22 0.00355 -0.00073 -0.00175
Cl23 -0.00046 -0.00262 0.00207
Cl24 -0.00184 -0.00213 0.00061
Mn1 0.00266 0.00384 0.00470
Mn2 0.00334 0.00141 -0.00233
Co1 -0.00163 0.00306 -0.00113
Sr1 -0.00295 -0.00222 -0.00157
Sr2 0.00127 0.00179 0.00559
Sr3 0.00421 0.00225 0.00036
Sr4 -0.00582 0.00202 -0.00054
Sr5 0.00042 0.00544 -0.00650
Sr6 0.00232 0.00755 0.00011
Eu1 -0.00151 -0.00831 0.00052
Eu2 -0.06761 0.00136 0.00220
Eu3 0.01943 0.00182 0.00005

Eu2 moved by -0.01500 -0.00002 0.00000
Cl1 0.00048 -0.00309 0.00160
Cl2 -0.00065 -0.00049 -0.00031
Cl3 0.00078 -0.00206 -0.00106
Cl4 0.00016 0.00093 0.00103
Cl5 -0.01276 -0.00707 -0.00495
Cl6 -0.00426 -0.00105 0.00254
Cl7 -0.00249 0.00029 -0.00030
Cl8 -0.01090 0.00541 0.00229
Cl9 -0.00025 -0.00003 -0.00009
Cl10 0.00167 -0.00050 -0.00272
Cl11 -0.00156 0.00106 0.00075
Cl12 -0.01442 0.00336 0.01059
Cl13 -0.00054 -0.00002 0.00034
Cl14 0.00153 -0.00087 -0.00034
Cl15 -0.00154 -0.00166 0.00205
Cl16 0.00043 -0.00057 -0.00003
Cl17 -0.01279 0.00229 -0.00231
Cl18 -0.00223 0.00118 0.00320
Cl19 0.00005 0.00016 -0.00031
Cl20 0.00495 0.00381 -0.00265
Cl21 0.00223 -0.00154 0.00011
Cl22 0.00016 0.00027 -0.00130
Cl23 0.00367 -0.00056 0.00160
Cl24 -0.00190 0.00037 0.00026
Mn1 0.00313 -0.00433 -0.00837
Mn2 0.00219 0.00047 -0.00099
Co1 -0.00126 0.00196 -0.00064
Sr1 -0.00303 0.00008 0.00607
Sr2 0.00196 -0.00059 -0.00307
Sr3 -0.00379 0.00216 0.00009
Sr4 0.00158 0.00150 -0.00077
Sr5 -0.00047 -0.00427 0.00236
Sr6 0.00190 -0.00784 -0.00061
Eu1 -0.00062 0.00783 0.00046
Eu2 0.06650 0.00149 -0.00360
Eu3 -0.01786 0.00190 -0.00092

Eu2 moved by -0.00692 0.01331 0.00002
Cl1 0.00306 -0.00176 0.00224
Cl2 -0.00005 -0.00330 -0.00125
Cl3 -0.00020 -0.00453 -0.00053
Cl4 0.00047 0.00038 0.00083
Cl5 0.00194 0.00327 0.00019
Cl6 -0.00383 0.00507 -0.00001
Cl7 -0.00057 0.00334 0.00206
Cl8 -0.01116 0.00843 0.00303
Cl9 -0.00056 -0.00122 -0.00002
Cl10 0.00115 -0.00102 -0.00294
Cl11 -0.00124 0.00050 0.00151
Cl12 -0.00786 0.00447 0.00575
Cl13 -0.00037 0.00094 -0.00055
Cl14 -0.00011 0.00099 -0.00107
Cl15 -0.00275 -0.00223 0.00197
Cl16 0.00039 0.00035 0.00052
Cl17 -0.00781 0.00318 0.00042
Cl18 -0.00083 0.01387 0.00607
Cl19 -0.00070 -0.00142 -0.00128
Cl20 -0.00021 0.00134 0.00074
Cl21 0.00513 -0.00273 -0.00034
Cl22 0.00060 0.00044 -0.00260
Cl23 0.00181 -0.00326 0.00238
Cl24 -0.00450 -0.00164 0.00015
Mn1 0.00393 -0.00212 -0.00395
Mn2 0.00195 0.00417 -0.00283
Co1 -0.00139 0.00608 0.00499
Sr1 -0.00390 -0.00009 0.00647
Sr2 0.00277 0.00082 0.00217
Sr3 -0.00172 0.00290 -0.00166
Sr4 -0.00038 0.00147 -0.00396
Sr5 0.00345 -0.00358 -0.00280
Sr6 0.00804 0.00513 -0.00027
Eu1 -0.00665 0.01278 -0.00021
Eu2 0.02991 -0.04815 -0.01270
Eu3 -0.00777 -0.00289 -0.00252

Eu2 moved by 0.00692 -0.01331 -0.00002
Cl1 -0.00525 0.00317 -0.00396
Cl2 0.00047 0.00168 0.00041
Cl3 -0.00119 -0.00022 -0.00169
Cl4 -0.00012 0.00302 0.00019
Cl5 0.00001 -0.00346 -0.00241
Cl6 0.00186 -0.00941 0.00451
Cl7 0.00228 -0.00244 -0.00275
Cl8 0.01137 -0.00794 -0.00480
Cl9 -0.00009 -0.00041 0.00030
Cl10 0.00109 -0.00049 -0.00223
Cl11 -0.00077 0.00120 0.00067
Cl12 0.00889 -0.00776 -0.00587
Cl13 -0.00048 -0.00033 -0.00068
Cl14 -0.00232 -0.00246 0.00018
Cl15 -0.00469 -0.00201 0.00169
Cl16 0.00087 -0.00140 0.00038
Cl17 0.00421 -0.00129 0.00557
Cl18 0.00033 -0.01132 0.00043
Cl19 -0.00210 0.00163 0.00006
Cl20 0.00494 -0.00131 -0.00075
Cl21 0.00026 -0.00038 0.00041
Cl22 0.00310 -0.00088 -0.00047
Cl23 0.00140 0.00004 0.00130
Cl24 0.00075 -0.00010 0.00071
Mn1 0.00188 0.00158 0.00023
Mn2 0.00358 -0.00233 -0.00048
Co1 -0.00150 -0.00101 -0.00669
Sr1 -0.00207 -0.00202 -0.00198
Sr2 0.00045 0.00040 0.00041
Sr3 0.00211 0.00149 0.00211
Sr4 -0.00383 0.00206 0.00262
Sr5 -0.00352 0.00481 -0.00136
Sr6 -0.00380 -0.00540 -0.00027
Eu1 0.00451 -0.01324 0.00117
Eu2 -0.03196 0.04991 0.01138
Eu3 0.00934 0.00661 0.00167

Eu2 moved by -0.00007 -0.00165 0.01491
Cl1 -0.00467 0.00319 0.00039
Cl2 0.00015 -0.00154 0.00064
Cl3 -0.00068 -0.00234 -0.00044
Cl4 0.00006 0.00166 -0.00097
Cl5 0.00327 0.00170 0.00360
Cl6 -0.00059 -0.00534 0.00875
Cl7 0.00100 0.00237 0.02277
Cl8 -0.00175 0.00143 0.00379
Cl9 -0.00032 -0.00123 -0.00196
Cl10 0.00130 -0.00117 -0.00470
Cl11 -0.00132 0.00010 -0.00265
Cl12 -0.00833 0.00132 0.01225
Cl13 0.00037 0.00213 -0.00431
Cl14 -0.00112 -0.00098 -0.00055
Cl15 -0.00400 -0.00243 -0.00017
Cl16 -0.00049 -0.00069 -0.00316
Cl17 0.00567 0.00029 0.01190
Cl18 -0.00006 0.00323 0.00696
Cl19 -0.00128 0.00058 0.00204
Cl20 0.00621 0.00235 0.00180
Cl21 0.00219 -0.00141 -0.00022
Cl22 0.00182 -0.00097 -0.00368
Cl23 0.00204 -0.00114 0.00332
Cl24 -0.00169 -0.00099 -0.00019
Mn1 0.00401 0.00120 0.00611
Mn2 0.00300 0.00023 0.00128
Co1 -0.00136 0.00429 0.00016
Sr1 -0.00713 0.00197 0.00638
Sr2 0.00557 0.00392 0.00534
Sr3 0.00055 0.00165 0.00438
Sr4 -0.00219 -0.00475 0.00698
Sr5 -0.00355 -0.00297 0.00592
Sr6 0.00130 -0.00104 -0.00688
Eu1 -0.00070 -0.00036 -0.00573
Eu2 0.00254 -0.00457 -0.06853
Eu3 0.00021 0.00025 -0.01064

Eu2 moved by 0.00007 0.00165 -0.01491
Cl1 0.00252 -0.00185 -0.00217
Cl2 0.00023 -0.00009 -0.00153
Cl3 -0.00069 -0.00241 -0.00180
Cl4 0.00030 0.00175 0.00198
Cl5 -0.00131 -0.00195 -0.00585
Cl6 -0.00136 0.00121 -0.00437
Cl7 0.00074 -0.00180 -0.02547
Cl8 0.00097 -0.00031 -0.00521
Cl9 -0.00033 -0.00041 0.00223
Cl10 0.00094 -0.00033 -0.00045
Cl11 -0.00069 0.00162 0.00486
Cl12 0.00908 -0.00452 -0.01232
Cl13 -0.00123 -0.00152 0.00310
Cl14 -0.00130 -0.00049 -0.00036
Cl15 -0.00344 -0.00182 0.00384
Cl16 0.00179 -0.00038 0.00407
Cl17 -0.00877 0.00158 -0.00560
Cl18 -0.00047 -0.00175 -0.00087
Cl19 -0.00153 -0.00037 -0.00326
Cl20 -0.00149 -0.00234 -0.00188
Cl21 0.00318 -0.00170 0.00031
Cl22 0.00188 0.00048 0.00062
Cl23 0.00118 -0.00207 0.00037
Cl24 -0.00205 -0.00076 0.00107
Mn1 0.00182 -0.00170 -0.00983
Mn2 0.00253 0.00163 -0.00461
Co1 -0.00153 0.00076 -0.00194
Sr1 0.00123 -0.00414 -0.00186
Sr2 -0.00241 -0.00277 -0.00279
Sr3 -0.00013 0.00275 -0.00391
Sr4 -0.00206 0.00840 -0.00835
Sr5 0.00343 0.00413 -0.01007
Sr6 0.00291 0.00076 0.00637
Eu1 -0.00142 -0.00010 0.00670
Eu2 -0.00389 0.00701 0.06918
Eu3 0.00135 0.00346 0.00978

Eu3 moved by 0.01500 0.00002 0.00000
Cl1 -0.00285 -0.00333 0.00166
Cl2 -0.00114 -0.00041 -0.00033
Cl3 0.00016 -0.00204 -0.00103
Cl4 0.00018 0.00092 0.00103
Cl5 0.01759 -0.00934 -0.00592
Cl6 -0.00338 -0.00104 0.00197
Cl7 -0.00207 0.00031 -0.00030
Cl8 0.01273 0.00747 0.00328
Cl9 -0.00030 0.00004 -0.00019
Cl10 0.00166 -0.00055 -0.00294
Cl11 -0.00157 0.00111 0.00091
Cl12 0.01266 0.00273 0.00833
Cl13 -0.00044 -0.00002 0.00027
Cl14 0.00247 -0.00091 -0.00064
Cl15 -0.00189 -0.00172 0.00202
Cl16 0.00076 -0.00059 0.00003
Cl17 0.00690 0.00251 -0.00083
Cl18 -0.00166 0.00094 0.00331
Cl19 0.00058 0.00106 -0.00014
Cl20 0.00184 0.00324 -0.00196
Cl21 0.00302 -0.00151 0.00011
Cl22 -0.00010 0.00035 -0.00136
Cl23 0.00423 -0.00001 0.00159
Cl24 -0.00174 0.00036 0.00021
Mn1 0.00283 -0.00433 -0.00817
Mn2 0.00230 0.00076 -0.00126
Co1 -0.00119 0.00143 -0.00006
Sr1 -0.00287 0.00013 0.00622
Sr2 0.00154 -0.00070 -0.00314
Sr3 -0.00399 0.00211 0.00013
Sr4 0.00206 0.00169 -0.00073
Sr5 0.00053 -0.00408 0.00211
Sr6 0.00220 -0.00827 -0.00088
Eu1 -0.00094 0.00804 0.00047
Eu2 0.01791 0.00098 -0.00076
Eu3 -0.06803 0.00266 -0.00301

Eu3 moved by -0.01500 -0.00002 0.00000
Cl1 0.00084 0.00467 -0.00337
Cl2 0.00153 -0.00123 -0.00055
Cl3 -0.00153 -0.00269 -0.00119
Cl4 0.00018 0.00249 -0.00001
Cl5 -0.01473 0.00839 0.00329
Cl6 0.00148 -0.00263 0.00215
Cl7 0.00378 0.00058 -0.00044
Cl8 -0.01427 -0.00701 -0.00501
Cl9 -0.00035 -0.00168 0.00047
Cl10 0.00059 -0.00096 -0.00223
Cl11 -0.00044 0.00061 0.00129
Cl12 -0.01047 -0.00587 -0.00805
Cl13 -0.00042 0.00064 -0.00151
Cl14 -0.00490 -0.00057 -0.00024
Cl15 -0.00555 -0.00254 0.00163
Cl16 0.00052 -0.00047 0.00087
Cl17 -0.01119 -0.00066 0.00732
Cl18 0.00114 0.00050 0.00278
Cl19 -0.00339 -0.00088 -0.00108
Cl20 0.00265 -0.00316 0.00189
Cl21 0.00237 -0.00159 -0.00002
Cl22 0.00381 -0.00081 -0.00169
Cl23 -0.00101 -0.00320 0.00209
Cl24 -0.00200 -0.00211 0.00066
Mn1 0.00296 0.00385 0.00450
Mn2 0.00324 0.00107 -0.00211
Co1 -0.00169 0.00365 -0.00167
Sr1 -0.00303 -0.00226 -0.00172
Sr2 0.00163 0.00190 0.00566
Sr3 0.00441 0.00225 0.00036
Sr4 -0.00630 0.00188 -0.00060
Sr5 -0.00061 0.00525 -0.00625
Sr6 0.00205 0.00798 0.00038
Eu1 -0.00124 -0.00852 0.00051
Eu2 -0.01937 0.00091 0.00021
Eu3 0.06933 0.00223 0.00173

Eu3 moved by -0.00692 0.01331 0.00002
Cl1 -0.00367 0.00184 -0.00010
Cl2 0.00095 -0.00341 0.00010
Cl3 -0.00113 -0.00517 -0.00192
Cl4 -0.00014 0.00109 0.00034
Cl5 -0.01518 0.01132 0.00448
Cl6 0.00078 -0.00408 0.00290
Cl7 0.00236 0.00243 -0.00107
Cl8 0.00164 0.00443 0.00057
Cl9 -0.00006 -0.00203 0.00034
Cl10 0.00092 -0.00124 -0.00167
Cl11 -0.00054 0.00030 0.00083
Cl12 -0.00379 0.00022 -0.00325
Cl13 -0.00055 0.00122 -0.00133
Cl14 -0.00307 0.00260 0.00121
Cl15 -0.00413 -0.00177 0.00068
Cl16 0.00075 0.00038 0.00086
Cl17 -0.00493 0.00186 0.00472
Cl18 0.00033 -0.00103 0.00192
Cl19 -0.00242 0.01687 0.00389
Cl20 0.00525 -0.00086 0.00238
Cl21 -0.00025 -0.00293 -0.00030
Cl22 0.00277 -0.00077 -0.00151
Cl23 0.00169 -0.00218 0.00315
Cl24 0.00104 -0.00299 0.00043
Mn1 0.00208 0.00174 0.00181
Mn2 0.00331 0.00436 0.00411
Co1 -0.00071 0.00759 -0.00356
Sr1 -0.00187 -0.00113 0.00311
Sr2 0.00039 0.00211 0.00625
Sr3 0.00239 0.00218 -0.00350
Sr4 -0.00421 0.00249 -0.00252
Sr5 -0.00344 0.00100 -0.00618
Sr6 -0.00374 0.01279 0.00011
Eu1 0.00438 0.00523 -0.00050
Eu2 -0.00935 -0.00384 -0.00202
Eu3 0.03218 -0.05067 -0.01472

Eu3 moved by 0.00692 -0.01331 -0.00002
Cl1 0.00157 -0.00049 -0.00161
Cl2 -0.00058 0.00174 -0.00096
Cl3 -0.00022 0.00046 -0.00028
Cl4 0.00050 0.00232 0.00067
Cl5 0.01832 -0.01230 -0.00720
Cl6 -0.00270 0.00036 0.00123
Cl7 -0.00067 -0.00154 0.00031
Cl8 -0.00241 -0.00328 -0.00197
Cl9 -0.00059 0.00040 -0.00006
Cl10 0.00132 -0.00028 -0.00352
Cl11 -0.00147 0.00141 0.00136
Cl12 0.00514 -0.00348 0.00287
Cl13 -0.00030 -0.00060 0.00011
Cl14 0.00066 -0.00406 -0.00206
Cl15 -0.00330 -0.00247 0.00296
Cl16 0.00054 -0.00144 0.00003
Cl17 0.00116 -0.00004 0.00136
Cl18 -0.00084 0.00251 0.00418
Cl19 -0.00028 -0.01549 -0.00464
Cl20 -0.00076 0.00106 -0.00248
Cl21 0.00563 -0.00017 0.00037
Cl22 0.00093 0.00033 -0.00154
Cl23 0.00157 -0.00148 0.00078
Cl24 -0.00477 0.00125 0.00042
Mn1 0.00370 -0.00227 -0.00554
Mn2 0.00223 -0.00250 -0.00738
Co1 -0.00218 -0.00258 0.00186
Sr1 -0.00405 -0.00099 0.00144
Sr2 0.00280 -0.00090 -0.00374
Sr3 -0.00194 0.00219 0.00395
Sr4 -0.00006 0.00107 0.00119
Sr5 0.00339 0.00024 0.00205
Sr6 0.00797 -0.01307 -0.00063
Eu1 -0.00653 -0.00566 0.00144
Eu2 0.00791 0.00573 0.00148
Eu3 -0.03168 0.05401 0.01356

Eu3 moved by -0.00007 -0.00165 0.01491
Cl1 0.00256 0.00320 0.00054
Cl2 0.00030 -0.00071 0.00031
Cl3 -0.00074 -0.00298 -0.00022
Cl4 0.00019 0.00168 -0.00100
Cl5 -0.00246 0.00258 0.00364
Cl6 -0.00128 -0.00143 0.00391
Cl7 0.00073 0.00016 -0.00041
Cl8 0.00160 0.00192 0.00370
Cl9 -0.00037 -0.00121 -0.00204
Cl10 0.00142 -0.00157 -0.00656
Cl11 -0.00121 0.00041 -0.00105
Cl12 0.00786 0.00105 0.01071
Cl13 -0.00108 0.00201 -0.00404
Cl14 -0.00164 0.00041 0.01620
Cl15 -0.00365 -0.00291 -0.00076
Cl16 0.00173 -0.00065 -0.00290
Cl17 -0.00808 0.00012 0.01088
Cl18 -0.00017 0.00138 0.00572
Cl19 -0.00141 0.00354 0.00346
Cl20 -0.00042 0.00180 0.00294
Cl21 0.00327 -0.00143 -0.00022
Cl22 0.00220 -0.00057 -0.00321
Cl23 0.00102 -0.00067 0.00469
Cl24 -0.00221 -0.00104 -0.00022
Mn1 0.00161 0.00128 0.00592
Mn2 0.00279 0.00329 0.00030
Co1 -0.00218 0.00069 0.00246
Sr1 0.00127 0.00195 0.00626
Sr2 -0.00230 0.00379 0.00517
Sr3 -0.00002 -0.00468 0.00845
Sr4 -0.00229 0.00127 0.00341
Sr5 0.00304 -0.00265 0.00509
Sr6 0.00250 -0.00096 -0.00697
Eu1 -0.00093 -0.00009 -0.00553
Eu2 -0.00033 -0.00055 -0.01048
Eu3 -0.00129 -0.00848 -0.05812

Eu3 moved by 0.00007 0.00165 -0.01491
Cl1 -0.00465 -0.00186 -0.00232
Cl2 0.00008 -0.00095 -0.00120
Cl3 -0.00063 -0.00174 -0.00202
Cl4 0.00016 0.00173 0.00201
Cl5 0.00438 -0.00284 -0.00587
Cl6 -0.00062 -0.00228 0.00023
Cl7 0.00098 0.00073 -0.00037
Cl8 -0.00229 -0.00078 -0.00510
Cl9 -0.00027 -0.00044 0.00230
Cl10 0.00082 0.00007 0.00141
Cl11 -0.00079 0.00130 0.00325
Cl12 -0.00599 -0.00426 -0.01080
Cl13 0.00025 -0.00140 0.00282
Cl14 -0.00078 -0.00214 -0.01869
Cl15 -0.00379 -0.00138 0.00440
Cl16 -0.00047 -0.00041 0.00381
Cl17 0.00393 0.00174 -0.00458
Cl18 -0.00035 0.00008 0.00039
Cl19 -0.00139 -0.00333 -0.00470
Cl20 0.00503 -0.00174 -0.00305
Cl21 0.00212 -0.00167 0.00031
Cl22 0.00151 0.00012 0.00016
Cl23 0.00223 -0.00281 -0.00082
Cl24 -0.00153 -0.00071 0.00110
Mn1 0.00415 -0.00178 -0.00963
Mn2 0.00275 -0.00142 -0.00367
Co1 -0.00071 0.00435 -0.00420
Sr1 -0.00725 -0.00412 -0.00174
Sr2 0.00554 -0.00263 -0.00261
Sr3 0.00045 0.00917 -0.00804
Sr4 -0.00195 0.00229 -0.00472
Sr5 -0.00306 0.00382 -0.00924
Sr6 0.00175 0.00068 0.00645
Eu1 -0.00124 -0.00037 0.00650
Eu2 -0.00113 0.00243 0.00991
Eu3 0.00280 0.01248 0.05837
```

### The stretched cell

Its vectors, as rows in Å, are:

```
 9.3032  -0.0029  -0.0002
-4.6030   8.8145   0.0037
-0.0509  -1.2505  11.1795
```

It returned this stress in GPa, positive in tension:

```
 0.4046  -0.0024   0.0004
-0.0024   0.4051   0.0015
 0.0004   0.0015   0.4056
```

So its pressure is -0.4049 GPa from the relaxed cell's -0.0002, at a volume +1.20% from it. The largest force left on an atom is 4.5 meV/Å. Its displaced cells returned these forces in eV/Å, with the shifts in Å:

```
at rest
Cl1 -0.00082 0.00056 -0.00077
Cl2 0.00019 -0.00081 -0.00045
Cl3 -0.00081 -0.00207 -0.00130
Cl4 0.00020 0.00151 0.00040
Cl5 0.00098 -0.00008 -0.00103
Cl6 -0.00085 -0.00184 0.00198
Cl7 0.00083 0.00034 -0.00056
Cl8 -0.00038 0.00061 -0.00063
Cl9 -0.00031 -0.00082 0.00008
Cl10 0.00096 -0.00078 -0.00243
Cl11 -0.00095 0.00086 0.00107
Cl12 0.00067 -0.00159 -0.00008
Cl13 -0.00041 0.00024 -0.00064
Cl14 -0.00118 -0.00070 -0.00048
Cl15 -0.00351 -0.00222 0.00179
Cl16 0.00062 -0.00047 0.00042
Cl17 -0.00176 0.00085 0.00297
Cl18 -0.00028 0.00078 0.00305
Cl19 -0.00140 0.00009 -0.00060
Cl20 0.00181 -0.00006 -0.00017
Cl21 0.00264 -0.00137 0.00006
Cl22 0.00164 -0.00025 -0.00156
Cl23 0.00158 -0.00134 0.00169
Cl24 -0.00189 -0.00087 0.00043
Mn1 0.00283 -0.00026 -0.00184
Mn2 0.00279 0.00085 -0.00158
Co1 -0.00144 0.00248 -0.00075
Sr1 -0.00265 -0.00117 0.00223
Sr2 0.00155 0.00053 0.00127
Sr3 0.00025 0.00221 0.00029
Sr4 -0.00187 0.00175 -0.00023
Sr5 -0.00003 0.00061 -0.00208
Sr6 0.00207 -0.00016 -0.00026
Eu1 -0.00120 -0.00028 0.00048
Eu2 -0.00069 0.00124 -0.00053
Eu3 0.00080 0.00162 -0.00024

Cl1 moved by 0.01500 0.00000 0.00000
Cl1 -0.02712 0.00178 -0.00320
Cl2 0.00275 -0.00506 0.00012
Cl3 0.00222 0.00213 -0.00189
Cl4 -0.00167 0.00159 0.00023
Cl5 0.00034 -0.00003 -0.00102
Cl6 -0.00100 -0.00258 0.00211
Cl7 0.00551 -0.00648 -0.00402
Cl8 0.00040 0.00090 -0.00061
Cl9 0.00166 -0.00101 0.00016
Cl10 0.00099 -0.00062 -0.00214
Cl11 -0.00094 0.00068 0.00083
Cl12 -0.00048 -0.00164 0.00001
Cl13 0.00065 0.00017 -0.00073
Cl14 0.00263 0.00521 0.00259
Cl15 -0.00337 -0.00234 0.00233
Cl16 -0.00076 -0.00063 0.00022
Cl17 -0.00073 0.00083 0.00287
Cl18 0.00250 0.00372 0.00846
Cl19 0.00124 -0.00282 -0.00661
Cl20 0.00492 -0.00017 -0.00030
Cl21 0.00204 -0.00143 0.00016
Cl22 0.00186 -0.00017 -0.00178
Cl23 0.00152 -0.00065 0.00161
Cl24 -0.00061 -0.00095 0.00048
Mn1 0.00201 -0.00025 -0.00185
Mn2 0.00300 0.00202 -0.00011
Co1 -0.00143 0.00118 -0.00229
Sr1 -0.00409 -0.00118 0.00226
Sr2 0.00223 0.00061 0.00131
Sr3 0.00562 0.00214 0.00205
Sr4 -0.00057 0.00150 0.00143
Sr5 0.00003 0.00062 -0.00209
Sr6 -0.00065 0.00007 -0.00017
Eu1 0.00300 -0.00022 0.00056
Eu2 -0.00281 0.00533 -0.00393
Eu3 -0.00087 -0.00230 0.00295

Cl1 moved by -0.01500 0.00000 0.00000
Cl1 0.02563 -0.00062 0.00228
Cl2 -0.00238 0.00349 -0.00102
Cl3 -0.00382 -0.00621 -0.00072
Cl4 0.00208 0.00139 0.00063
Cl5 0.00161 -0.00009 -0.00105
Cl6 -0.00070 -0.00111 0.00185
Cl7 -0.00378 0.00703 0.00283
Cl8 -0.00116 0.00029 -0.00064
Cl9 -0.00227 -0.00062 0.00001
Cl10 0.00094 -0.00094 -0.00273
Cl11 -0.00096 0.00103 0.00130
Cl12 0.00182 -0.00153 -0.00021
Cl13 -0.00146 0.00031 -0.00057
Cl14 -0.00503 -0.00672 -0.00360
Cl15 -0.00365 -0.00210 0.00124
Cl16 0.00200 -0.00030 0.00064
Cl17 -0.00278 0.00086 0.00306
Cl18 -0.00303 -0.00211 -0.00227
Cl19 -0.00406 0.00305 0.00551
Cl20 -0.00132 0.00005 -0.00003
Cl21 0.00324 -0.00131 -0.00005
Cl22 0.00142 -0.00033 -0.00135
Cl23 0.00163 -0.00203 0.00177
Cl24 -0.00317 -0.00078 0.00038
Mn1 0.00366 -0.00028 -0.00182
Mn2 0.00257 -0.00032 -0.00304
Co1 -0.00144 0.00376 0.00080
Sr1 -0.00121 -0.00114 0.00220
Sr2 0.00087 0.00044 0.00123
Sr3 -0.00554 0.00236 -0.00191
Sr4 -0.00288 0.00205 -0.00215
Sr5 -0.00009 0.00059 -0.00206
Sr6 0.00479 -0.00041 -0.00036
Eu1 -0.00539 -0.00039 0.00034
Eu2 0.00151 -0.00287 0.00287
Eu3 0.00236 0.00548 -0.00339

Cl1 moved by -0.00694 0.01330 0.00001
Cl1 0.01241 -0.04640 -0.01509
Cl2 -0.00484 0.00453 -0.00159
Cl3 0.00137 -0.00118 -0.00176
Cl4 0.00104 0.00411 -0.00316
Cl5 0.00118 0.00724 -0.00189
Cl6 -0.00125 -0.00082 0.00196
Cl7 -0.00593 0.00756 0.00362
Cl8 -0.00063 0.00298 -0.00135
Cl9 -0.00120 -0.00083 -0.00022
Cl10 0.00120 -0.00046 -0.00227
Cl11 -0.00126 0.00136 0.00142
Cl12 0.00117 -0.00076 -0.00210
Cl13 -0.00087 -0.00014 -0.00040
Cl14 0.00140 0.00057 0.00079
Cl15 -0.00366 -0.00250 0.00148
Cl16 0.00112 0.00012 0.00317
Cl17 -0.00215 0.00059 0.00251
Cl18 -0.00040 -0.00125 0.00152
Cl19 -0.00398 0.00072 0.00355
Cl20 0.00052 -0.00058 -0.00001
Cl21 0.00293 -0.00161 0.00113
Cl22 0.00165 -0.00059 -0.00148
Cl23 0.00209 -0.00101 0.00175
Cl24 -0.00252 -0.00072 0.00051
Mn1 0.00320 0.00019 -0.00161
Mn2 0.00334 0.00026 -0.00248
Co1 -0.00205 0.00287 -0.00032
Sr1 -0.00210 -0.00361 0.00198
Sr2 0.00141 -0.00235 0.00040
Sr3 -0.00370 0.00623 -0.00221
Sr4 -0.00202 0.00554 -0.00151
Sr5 -0.00007 -0.00025 -0.00220
Sr6 0.00338 -0.00110 -0.00086
Eu1 -0.00252 0.02029 0.01275
Eu2 0.00386 -0.00176 0.00338
Eu3 -0.00215 0.00270 0.00060

Cl1 moved by 0.00694 -0.01330 -0.00001
Cl1 -0.01409 0.04680 0.01305
Cl2 0.00510 -0.00604 0.00066
Cl3 -0.00298 -0.00298 -0.00085
Cl4 -0.00063 -0.00108 0.00391
Cl5 0.00074 -0.00760 -0.00013
Cl6 -0.00045 -0.00287 0.00201
Cl7 0.00780 -0.00706 -0.00487
Cl8 -0.00012 -0.00175 0.00008
Cl9 0.00059 -0.00082 0.00039
Cl10 0.00072 -0.00109 -0.00258
Cl11 -0.00064 0.00035 0.00071
Cl12 0.00017 -0.00242 0.00194
Cl13 0.00005 0.00063 -0.00089
Cl14 -0.00375 -0.00194 -0.00174
Cl15 -0.00336 -0.00195 0.00211
Cl16 0.00012 -0.00104 -0.00233
Cl17 -0.00135 0.00111 0.00344
Cl18 -0.00018 0.00280 0.00456
Cl19 0.00116 -0.00055 -0.00470
Cl20 0.00311 0.00047 -0.00033
Cl21 0.00235 -0.00114 -0.00099
Cl22 0.00163 0.00008 -0.00164
Cl23 0.00107 -0.00167 0.00163
Cl24 -0.00127 -0.00101 0.00035
Mn1 0.00246 -0.00072 -0.00207
Mn2 0.00224 0.00145 -0.00068
Co1 -0.00084 0.00209 -0.00118
Sr1 -0.00323 0.00128 0.00249
Sr2 0.00171 0.00341 0.00217
Sr3 0.00400 -0.00179 0.00258
Sr4 -0.00168 -0.00204 0.00102
Sr5 0.00001 0.00146 -0.00197
Sr6 0.00077 0.00079 0.00034
Eu1 0.00027 -0.01986 -0.01102
Eu2 -0.00521 0.00418 -0.00443
Eu3 0.00373 0.00049 -0.00104

Cl1 moved by -0.00007 -0.00167 0.01491
Cl1 -0.00346 -0.01109 -0.04355
Cl2 0.00115 -0.00215 -0.00223
Cl3 -0.00175 -0.00332 -0.00309
Cl4 0.00015 -0.00424 0.00537
Cl5 0.00102 -0.00309 -0.00203
Cl6 -0.00118 -0.00187 0.00248
Cl7 -0.00100 0.00243 -0.00134
Cl8 -0.00047 0.00181 -0.00253
Cl9 -0.00004 -0.00185 0.00064
Cl10 0.00087 -0.00052 -0.00138
Cl11 -0.00080 0.00107 0.00208
Cl12 0.00069 -0.00428 0.00434
Cl13 -0.00047 0.00043 0.00008
Cl14 0.00065 0.00155 -0.00101
Cl15 -0.00337 -0.00281 0.00335
Cl16 0.00039 0.00334 0.00739
Cl17 -0.00181 0.00106 0.00406
Cl18 0.00349 0.00334 0.00755
Cl19 -0.00582 0.00293 0.00516
Cl20 0.00183 0.00024 -0.00175
Cl21 0.00265 -0.00137 0.00115
Cl22 0.00149 -0.00088 -0.00016
Cl23 0.00186 -0.00132 0.00222
Cl24 -0.00202 -0.00092 0.00146
Mn1 0.00276 -0.00005 -0.00399
Mn2 0.00256 0.00072 -0.00487
Co1 -0.00120 0.00223 -0.00353
Sr1 -0.00269 0.00012 0.00328
Sr2 0.00155 -0.00033 0.00231
Sr3 0.00213 0.00120 0.00648
Sr4 -0.00029 0.00131 0.00248
Sr5 -0.00006 0.00071 -0.00545
Sr6 0.00214 -0.00065 0.00150
Eu1 -0.00096 0.00855 0.01194
Eu2 -0.00379 0.00380 0.00027
Eu3 0.00378 0.00386 0.00130

Cl1 moved by 0.00007 0.00167 -0.01491
Cl1 0.00202 0.01172 0.04237
Cl2 -0.00074 0.00050 0.00136
Cl3 0.00011 -0.00085 0.00050
Cl4 0.00025 0.00740 -0.00469
Cl5 0.00093 0.00292 -0.00005
Cl6 -0.00051 -0.00181 0.00147
Cl7 0.00264 -0.00173 0.00025
Cl8 -0.00029 -0.00059 0.00126
Cl9 -0.00058 0.00024 -0.00047
Cl10 0.00105 -0.00104 -0.00348
Cl11 -0.00110 0.00065 0.00006
Cl12 0.00066 0.00103 -0.00440
Cl13 -0.00034 0.00005 -0.00136
Cl14 -0.00299 -0.00294 0.00009
Cl15 -0.00366 -0.00164 0.00023
Cl16 0.00086 -0.00438 -0.00673
Cl17 -0.00170 0.00063 0.00187
Cl18 -0.00396 -0.00173 -0.00139
Cl19 0.00291 -0.00269 -0.00627
Cl20 0.00179 -0.00036 0.00142
Cl21 0.00264 -0.00137 -0.00103
Cl22 0.00179 0.00037 -0.00297
Cl23 0.00129 -0.00136 0.00114
Cl24 -0.00177 -0.00081 -0.00060
Mn1 0.00290 -0.00047 0.00032
Mn2 0.00301 0.00098 0.00171
Co1 -0.00168 0.00272 0.00204
Sr1 -0.00261 -0.00248 0.00116
Sr2 0.00155 0.00139 0.00020
Sr3 -0.00204 0.00330 -0.00629
Sr4 -0.00321 0.00224 -0.00321
Sr5 0.00000 0.00052 0.00130
Sr6 0.00201 0.00033 -0.00200
Eu1 -0.00142 -0.00874 -0.01084
Eu2 0.00245 -0.00137 -0.00128
Eu3 -0.00223 -0.00068 -0.00169

Cl2 moved by 0.01500 0.00000 0.00000
Cl1 0.00174 -0.00373 -0.00029
Cl2 -0.03551 0.00014 0.00433
Cl3 0.00231 -0.00185 -0.00138
Cl4 0.00587 -0.00095 -0.00658
Cl5 0.00588 -0.00740 -0.00450
Cl6 -0.00176 -0.00200 0.00174
Cl7 0.00010 0.00057 -0.00059
Cl8 0.00441 0.00702 0.00263
Cl9 0.00315 0.00249 0.00625
Cl10 0.00166 -0.00066 -0.00216
Cl11 -0.00171 0.00095 0.00123
Cl12 0.00065 -0.00190 -0.00032
Cl13 -0.00047 0.00102 -0.00077
Cl14 -0.00036 -0.00090 -0.00045
Cl15 -0.00407 -0.00226 0.00185
Cl16 0.00051 -0.00127 0.00038
Cl17 -0.00174 0.00107 0.00327
Cl18 0.00212 0.00035 0.00322
Cl19 -0.00290 -0.00026 -0.00003
Cl20 0.00396 0.00464 -0.00111
Cl21 0.00260 -0.00139 0.00079
Cl22 0.00263 -0.00035 -0.00145
Cl23 0.00251 -0.00158 0.00134
Cl24 -0.00198 -0.00076 0.00015
Mn1 0.00288 -0.00138 -0.00331
Mn2 0.00373 0.00075 -0.00163
Co1 -0.00231 0.00230 -0.00084
Sr1 -0.00464 -0.00578 0.00502
Sr2 0.00107 0.00419 -0.00149
Sr3 0.00488 0.00211 0.00030
Sr4 -0.00484 0.00189 -0.00023
Sr5 0.00001 0.00079 -0.00184
Sr6 0.00871 0.00041 -0.00337
Eu1 0.00114 0.00052 0.00048
Eu2 0.00029 0.00139 -0.00056
Eu3 -0.00051 0.00176 -0.00012

Cl2 moved by -0.01500 0.00000 0.00000
Cl1 -0.00338 0.00480 -0.00126
Cl2 0.03600 -0.00174 -0.00590
Cl3 -0.00394 -0.00230 -0.00123
Cl4 -0.00541 0.00393 0.00722
Cl5 -0.00399 0.00735 0.00249
Cl6 0.00006 -0.00169 0.00221
Cl7 0.00156 0.00006 -0.00053
Cl8 -0.00510 -0.00568 -0.00382
Cl9 -0.00377 -0.00417 -0.00618
Cl10 0.00027 -0.00089 -0.00270
Cl11 -0.00018 0.00076 0.00092
Cl12 0.00069 -0.00129 0.00016
Cl13 -0.00034 -0.00053 -0.00052
Cl14 -0.00199 -0.00048 -0.00051
Cl15 -0.00295 -0.00219 0.00174
Cl16 0.00073 0.00034 0.00045
Cl17 -0.00177 0.00062 0.00267
Cl18 -0.00267 0.00120 0.00289
Cl19 0.00009 0.00047 -0.00122
Cl20 -0.00034 -0.00480 0.00077
Cl21 0.00268 -0.00136 -0.00065
Cl22 0.00066 -0.00016 -0.00168
Cl23 0.00065 -0.00109 0.00204
Cl24 -0.00180 -0.00097 0.00072
Mn1 0.00277 0.00086 -0.00037
Mn2 0.00186 0.00096 -0.00153
Co1 -0.00057 0.00265 -0.00067
Sr1 -0.00060 0.00345 -0.00056
Sr2 0.00186 -0.00303 0.00397
Sr3 -0.00437 0.00230 0.00028
Sr4 0.00109 0.00163 -0.00023
Sr5 -0.00008 0.00042 -0.00233
Sr6 -0.00507 -0.00083 0.00336
Eu1 -0.00310 -0.00115 0.00084
Eu2 -0.00167 0.00110 -0.00049
Eu3 0.00211 0.00145 -0.00036

Cl2 moved by -0.00694 0.01330 0.00001
Cl1 -0.00573 0.00578 -0.00181
Cl2 0.01758 -0.03827 -0.01239
Cl3 -0.00242 -0.00273 -0.00112
Cl4 -0.00364 0.00108 0.00454
Cl5 -0.00730 0.00855 0.00378
Cl6 -0.00076 -0.00186 0.00345
Cl7 0.00145 0.00742 -0.00122
Cl8 0.00211 0.00118 0.00037
Cl9 -0.00046 -0.00313 -0.00147
Cl10 0.00047 -0.00103 -0.00288
Cl11 -0.00060 0.00067 -0.00009
Cl12 0.00054 -0.00106 0.00031
Cl13 0.00011 0.00046 -0.00068
Cl14 -0.00170 0.00114 -0.00070
Cl15 -0.00310 -0.00241 0.00221
Cl16 -0.00011 0.00084 0.00061
Cl17 -0.00165 0.00105 0.00314
Cl18 -0.00139 0.00103 0.00273
Cl19 -0.00087 0.00153 -0.00454
Cl20 0.00496 0.00213 -0.00103
Cl21 0.00262 -0.00155 -0.00045
Cl22 0.00123 -0.00014 -0.00155
Cl23 0.00119 -0.00169 0.00197
Cl24 -0.00174 -0.00116 0.00049
Mn1 0.00247 -0.00003 -0.00144
Mn2 0.00225 0.00237 -0.00060
Co1 -0.00104 0.00290 -0.00055
Sr1 -0.00510 -0.00012 0.00313
Sr2 0.00449 -0.00122 0.00453
Sr3 -0.00202 0.01314 0.00622
Sr4 -0.00044 0.00077 -0.00053
Sr5 0.00036 0.00025 -0.00238
Sr6 0.00019 0.00357 -0.00018
Eu1 -0.00230 0.00297 0.00018
Eu2 -0.00146 -0.00153 -0.00161
Eu3 0.00183 -0.00092 -0.00040

Cl2 moved by 0.00694 -0.01330 -0.00001
Cl1 0.00421 -0.00479 0.00030
Cl2 -0.01717 0.03701 0.01190
Cl3 0.00080 -0.00141 -0.00148
Cl4 0.00406 0.00197 -0.00378
Cl5 0.00900 -0.00850 -0.00570
Cl6 -0.00094 -0.00184 0.00050
Cl7 0.00023 -0.00659 0.00007
Cl8 -0.00289 -0.00001 -0.00164
Cl9 -0.00011 0.00151 0.00168
Cl10 0.00145 -0.00053 -0.00199
Cl11 -0.00130 0.00104 0.00222
Cl12 0.00080 -0.00213 -0.00047
Cl13 -0.00093 0.00003 -0.00062
Cl14 -0.00066 -0.00255 -0.00025
Cl15 -0.00392 -0.00203 0.00137
Cl16 0.00136 -0.00178 0.00021
Cl17 -0.00186 0.00064 0.00280
Cl18 0.00083 0.00055 0.00337
Cl19 -0.00194 -0.00134 0.00338
Cl20 -0.00136 -0.00224 0.00070
Cl21 0.00266 -0.00119 0.00058
Cl22 0.00206 -0.00036 -0.00157
Cl23 0.00198 -0.00100 0.00140
Cl24 -0.00204 -0.00057 0.00036
Mn1 0.00320 -0.00051 -0.00224
Mn2 0.00333 -0.00067 -0.00255
Co1 -0.00184 0.00205 -0.00094
Sr1 -0.00017 -0.00218 0.00130
Sr2 -0.00154 0.00242 -0.00208
Sr3 0.00253 -0.00942 -0.00621
Sr4 -0.00332 0.00271 0.00008
Sr5 -0.00042 0.00097 -0.00176
Sr6 0.00392 -0.00390 -0.00032
Eu1 0.00012 -0.00357 0.00094
Eu2 0.00006 0.00401 0.00052
Eu3 -0.00019 0.00415 -0.00009

Cl2 moved by -0.00007 -0.00167 0.01491
Cl1 0.00019 -0.00079 -0.00258
Cl2 0.00542 -0.00683 -0.03971
Cl3 -0.00073 -0.00189 -0.00329
Cl4 -0.00696 0.00384 0.00525
Cl5 -0.00119 0.00232 -0.00194
Cl6 -0.00171 -0.00023 0.00603
Cl7 0.00075 -0.00306 -0.00176
Cl8 0.00164 0.00277 -0.00136
Cl9 0.00510 0.00245 0.00563
Cl10 0.00101 -0.00075 -0.00118
Cl11 -0.00071 0.00054 0.00397
Cl12 0.00079 -0.00188 0.00042
Cl13 -0.00031 0.00042 -0.00024
Cl14 -0.00100 -0.00038 -0.00195
Cl15 -0.00363 -0.00270 0.00338
Cl16 0.00035 -0.00024 0.00106
Cl17 -0.00186 0.00095 0.00388
Cl18 -0.00007 -0.00054 0.00399
Cl19 -0.00117 -0.00386 0.00619
Cl20 0.00058 -0.00184 -0.00189
Cl21 0.00286 -0.00139 0.00130
Cl22 0.00175 -0.00046 -0.00019
Cl23 0.00141 -0.00091 0.00259
Cl24 -0.00214 -0.00134 0.00169
Mn1 0.00305 -0.00077 -0.00479
Mn2 0.00292 0.00042 -0.00591
Co1 -0.00150 0.00284 -0.00300
Sr1 0.00089 0.00219 0.00270
Sr2 -0.00148 0.00315 0.00306
Sr3 0.00034 0.00590 0.00825
Sr4 -0.00184 0.00090 0.00156
Sr5 0.00021 0.00055 -0.00488
Sr6 -0.00181 -0.00193 0.00776
Eu1 -0.00126 -0.00047 0.00482
Eu2 -0.00076 0.00044 0.00052
Eu3 0.00086 0.00255 0.00061

Cl2 moved by 0.00007 0.00167 -0.01491
Cl1 -0.00187 0.00193 0.00102
Cl2 -0.00485 0.00574 0.03852
Cl3 -0.00088 -0.00225 0.00068
Cl4 0.00750 -0.00087 -0.00452
Cl5 0.00316 -0.00252 -0.00016
Cl6 -0.00001 -0.00340 -0.00198
Cl7 0.00091 0.00373 0.00066
Cl8 -0.00241 -0.00157 0.00007
Cl9 -0.00582 -0.00415 -0.00554
Cl10 0.00091 -0.00080 -0.00368
Cl11 -0.00119 0.00119 -0.00187
Cl12 0.00055 -0.00131 -0.00060
Cl13 -0.00051 0.00006 -0.00104
Cl14 -0.00135 -0.00102 0.00100
Cl15 -0.00340 -0.00176 0.00022
Cl16 0.00089 -0.00070 -0.00022
Cl17 -0.00165 0.00074 0.00205
Cl18 -0.00049 0.00208 0.00212
Cl19 -0.00163 0.00393 -0.00723
Cl20 0.00306 0.00176 0.00152
Cl21 0.00243 -0.00135 -0.00117
Cl22 0.00153 -0.00005 -0.00293
Cl23 0.00175 -0.00176 0.00078
Cl24 -0.00165 -0.00039 -0.00084
Mn1 0.00261 0.00025 0.00111
Mn2 0.00265 0.00129 0.00274
Co1 -0.00138 0.00211 0.00150
Sr1 -0.00617 -0.00451 0.00171
Sr2 0.00449 -0.00202 -0.00061
Sr3 0.00019 -0.00179 -0.00785
Sr4 -0.00191 0.00261 -0.00205
Sr5 -0.00025 0.00066 0.00072
Sr6 0.00548 0.00152 -0.00789
Eu1 -0.00083 -0.00013 -0.00362
Eu2 -0.00062 0.00203 -0.00155
Eu3 0.00075 0.00070 -0.00106

Cl3 moved by 0.01500 0.00000 0.00000
Cl1 0.00219 0.00457 -0.00124
Cl2 0.00332 -0.00100 -0.00038
Cl3 -0.03528 -0.00318 -0.00611
Cl4 0.00583 0.00356 0.00678
Cl5 0.00543 0.00720 0.00236
Cl6 0.00013 -0.00151 0.00228
Cl7 0.00150 0.00056 -0.00058
Cl8 0.00382 -0.00550 -0.00369
Cl9 0.00336 -0.00406 -0.00636
Cl10 0.00035 -0.00085 -0.00261
Cl11 -0.00016 0.00072 0.00088
Cl12 0.00073 -0.00130 0.00016
Cl13 -0.00061 -0.00043 -0.00051
Cl14 -0.00186 -0.00094 -0.00050
Cl15 -0.00254 -0.00216 0.00168
Cl16 0.00055 0.00026 0.00048
Cl17 -0.00171 0.00063 0.00267
Cl18 -0.00195 0.00113 0.00240
Cl19 0.00096 0.00054 -0.00075
Cl20 0.00453 -0.00424 0.00072
Cl21 0.00252 -0.00135 -0.00067
Cl22 0.00109 -0.00022 -0.00163
Cl23 0.00075 -0.00124 0.00200
Cl24 -0.00195 -0.00097 0.00070
Mn1 0.00304 0.00087 -0.00040
Mn2 0.00174 0.00092 -0.00164
Co1 -0.00064 0.00269 -0.00065
Sr1 -0.00480 0.00329 -0.00040
Sr2 0.00024 -0.00358 0.00439
Sr3 -0.00289 0.00212 0.00033
Sr4 0.00266 0.00216 -0.00005
Sr5 -0.00003 0.00042 -0.00237
Sr6 0.00889 -0.00065 0.00317
Eu1 0.00141 -0.00095 0.00041
Eu2 -0.00218 0.00097 -0.00056
Eu3 0.00154 0.00154 -0.00030

Cl3 moved by -0.01500 0.00000 0.00000
Cl1 -0.00385 -0.00350 -0.00030
Cl2 -0.00293 -0.00063 -0.00052
Cl3 0.03359 -0.00092 0.00277
Cl4 -0.00549 -0.00057 -0.00612
Cl5 -0.00343 -0.00725 -0.00437
Cl6 -0.00183 -0.00216 0.00168
Cl7 0.00016 0.00013 -0.00054
Cl8 -0.00463 0.00683 0.00249
Cl9 -0.00395 0.00238 0.00642
Cl10 0.00157 -0.00071 -0.00223
Cl11 -0.00174 0.00100 0.00125
Cl12 0.00062 -0.00189 -0.00033
Cl13 -0.00021 0.00092 -0.00077
Cl14 -0.00049 -0.00051 -0.00045
Cl15 -0.00449 -0.00229 0.00191
Cl16 0.00070 -0.00119 0.00036
Cl17 -0.00180 0.00107 0.00327
Cl18 0.00140 0.00046 0.00364
Cl19 -0.00378 -0.00037 -0.00044
Cl20 -0.00091 0.00408 -0.00106
Cl21 0.00277 -0.00140 0.00081
Cl22 0.00219 -0.00029 -0.00149
Cl23 0.00241 -0.00144 0.00137
Cl24 -0.00185 -0.00077 0.00017
Mn1 0.00264 -0.00139 -0.00329
Mn2 0.00384 0.00079 -0.00153
Co1 -0.00225 0.00228 -0.00084
Sr1 -0.00055 -0.00563 0.00487
Sr2 0.00298 0.00471 -0.00188
Sr3 0.00340 0.00231 0.00025
Sr4 -0.00642 0.00134 -0.00041
Sr5 -0.00002 0.00080 -0.00180
Sr6 -0.00425 0.00025 -0.00318
Eu1 -0.00427 0.00033 0.00094
Eu2 0.00081 0.00148 -0.00050
Eu3 0.00007 0.00171 -0.00016

Cl3 moved by -0.00694 0.01330 0.00001
Cl1 0.00147 0.00154 -0.00132
Cl2 -0.00106 -0.00129 -0.00037
Cl3 0.01409 -0.03755 -0.01038
Cl4 -0.00142 -0.00106 -0.00192
Cl5 0.00463 0.00195 0.00059
Cl6 -0.00133 -0.00238 0.00204
Cl7 0.00063 0.00188 -0.00083
Cl8 -0.00712 0.00732 0.00346
Cl9 -0.00332 -0.00024 0.00414
Cl10 0.00129 -0.00087 -0.00314
Cl11 -0.00117 0.00073 0.00086
Cl12 0.00070 -0.00136 0.00013
Cl13 -0.00106 0.00123 -0.00063
Cl14 -0.00101 0.00577 -0.00119
Cl15 -0.00401 -0.00221 0.00193
Cl16 0.00167 0.00029 0.00066
Cl17 -0.00185 0.00127 0.00350
Cl18 0.00069 0.00185 -0.00099
Cl19 -0.00251 -0.00014 -0.00072
Cl20 -0.00332 0.00516 -0.00164
Cl21 0.00275 -0.00156 0.00028
Cl22 0.00172 -0.00052 -0.00123
Cl23 0.00226 -0.00158 0.00277
Cl24 -0.00197 -0.00106 0.00028
Mn1 0.00310 -0.00098 -0.00287
Mn2 0.00326 0.00111 -0.00147
Co1 -0.00169 0.00403 0.00002
Sr1 0.00169 -0.00453 0.00575
Sr2 -0.00109 0.00171 0.00229
Sr3 0.00164 0.00152 -0.00017
Sr4 -0.00355 0.01369 0.00738
Sr5 -0.00037 0.00042 -0.00229
Sr6 -0.00225 0.00397 -0.00310
Eu1 -0.00199 0.00385 -0.00002
Eu2 -0.00029 -0.00092 -0.00080
Eu3 0.00077 -0.00107 -0.00097

Cl3 moved by 0.00694 -0.01330 -0.00001
Cl1 -0.00312 -0.00040 -0.00022
Cl2 0.00143 -0.00035 -0.00051
Cl3 -0.01575 0.03378 0.00803
Cl4 0.00185 0.00407 0.00274
Cl5 -0.00266 -0.00215 -0.00266
Cl6 -0.00037 -0.00130 0.00192
Cl7 0.00102 -0.00120 -0.00029
Cl8 0.00616 -0.00594 -0.00459
Cl9 0.00273 -0.00139 -0.00402
Cl10 0.00064 -0.00069 -0.00172
Cl11 -0.00073 0.00098 0.00127
Cl12 0.00064 -0.00183 -0.00030
Cl13 0.00024 -0.00074 -0.00066
Cl14 -0.00133 -0.00702 0.00020
Cl15 -0.00301 -0.00223 0.00165
Cl16 -0.00044 -0.00125 0.00017
Cl17 -0.00166 0.00043 0.00244
Cl18 -0.00126 -0.00027 0.00712
Cl19 -0.00030 0.00033 -0.00047
Cl20 0.00706 -0.00540 0.00135
Cl21 0.00254 -0.00119 -0.00015
Cl22 0.00156 0.00002 -0.00191
Cl23 0.00090 -0.00111 0.00060
Cl24 -0.00181 -0.00067 0.00057
Mn1 0.00256 0.00045 -0.00080
Mn2 0.00232 0.00060 -0.00168
Co1 -0.00120 0.00092 -0.00150
Sr1 -0.00699 0.00220 -0.00128
Sr2 0.00421 -0.00061 0.00023
Sr3 -0.00114 0.00288 0.00075
Sr4 -0.00031 -0.01076 -0.00839
Sr5 0.00031 0.00080 -0.00186
Sr6 0.00659 -0.00429 0.00278
Eu1 -0.00045 -0.00441 0.00099
Eu2 -0.00106 0.00338 -0.00028
Eu3 0.00081 0.00431 0.00048

Cl3 moved by -0.00007 -0.00167 0.01491
Cl1 -0.00187 -0.00061 -0.00257
Cl2 0.00007 -0.00058 -0.00243
Cl3 -0.00501 -0.00981 -0.04206
Cl4 0.00706 0.00339 0.00482
Cl5 0.00300 0.00227 -0.00193
Cl6 -0.00075 -0.00134 0.00281
Cl7 0.00074 0.00074 -0.00206
Cl8 -0.00233 0.00283 -0.00134
Cl9 -0.00596 0.00231 0.00582
Cl10 0.00072 -0.00095 0.00009
Cl11 -0.00095 0.00083 0.00224
Cl12 0.00052 -0.00187 0.00044
Cl13 -0.00069 0.00054 -0.00015
Cl14 -0.00114 -0.00393 -0.00143
Cl15 -0.00367 -0.00225 0.00311
Cl16 0.00112 -0.00002 0.00113
Cl17 -0.00161 0.00092 0.00389
Cl18 -0.00062 -0.00377 0.01097
Cl19 -0.00165 -0.00128 0.00038
Cl20 0.00299 -0.00142 -0.00182
Cl21 0.00231 -0.00143 0.00131
Cl22 0.00174 -0.00094 0.00023
Cl23 0.00233 -0.00016 0.00533
Cl24 -0.00159 -0.00138 0.00171
Mn1 0.00252 -0.00070 -0.00487
Mn2 0.00292 0.00129 -0.00413
Co1 -0.00149 0.00207 -0.00485
Sr1 -0.00595 0.00204 0.00269
Sr2 0.00485 0.00350 0.00258
Sr3 0.00028 0.00132 0.00232
Sr4 -0.00187 0.00677 0.00850
Sr5 -0.00024 0.00046 -0.00480
Sr6 0.00578 -0.00165 0.00763
Eu1 -0.00171 -0.00053 0.00537
Eu2 -0.00071 0.00222 0.00031
Eu3 0.00086 0.00112 0.00076

Cl3 moved by 0.00007 0.00167 -0.01491
Cl1 0.00025 0.00176 0.00101
Cl2 0.00030 -0.00105 0.00153
Cl3 0.00326 0.00632 0.03912
Cl4 -0.00678 -0.00041 -0.00408
Cl5 -0.00107 -0.00247 -0.00017
Cl6 -0.00095 -0.00233 0.00114
Cl7 0.00092 -0.00007 0.00095
Cl8 0.00159 -0.00163 0.00005
Cl9 0.00547 -0.00401 -0.00573
Cl10 0.00121 -0.00060 -0.00497
Cl11 -0.00095 0.00089 -0.00010
Cl12 0.00083 -0.00132 -0.00061
Cl13 -0.00013 -0.00006 -0.00113
Cl14 -0.00121 0.00253 0.00049
Cl15 -0.00336 -0.00220 0.00047
Cl16 0.00012 -0.00092 -0.00029
Cl17 -0.00190 0.00077 0.00204
Cl18 0.00006 0.00519 -0.00467
Cl19 -0.00116 0.00144 -0.00158
Cl20 0.00059 0.00133 0.00146
Cl21 0.00297 -0.00132 -0.00118
Cl22 0.00155 0.00043 -0.00334
Cl23 0.00085 -0.00248 -0.00189
Cl24 -0.00219 -0.00036 -0.00085
Mn1 0.00315 0.00018 0.00120
Mn2 0.00266 0.00042 0.00097
Co1 -0.00139 0.00289 0.00335
Sr1 0.00064 -0.00437 0.00172
Sr2 -0.00170 -0.00239 -0.00011
Sr3 0.00023 0.00311 -0.00177
Sr4 -0.00191 -0.00365 -0.00919
Sr5 0.00018 0.00075 0.00064
Sr6 -0.00118 0.00126 -0.00778
Eu1 -0.00102 -0.00007 -0.00415
Eu2 -0.00066 0.00026 -0.00135
Eu3 0.00075 0.00212 -0.00121

Cl4 moved by 0.01500 0.00000 0.00000
Cl1 -0.00270 0.00054 -0.00085
Cl2 0.00580 -0.00220 -0.00779
Cl3 0.00489 -0.00095 0.00588
Cl4 -0.04767 0.00349 0.00168
Cl5 0.00148 -0.00008 -0.00103
Cl6 -0.00076 -0.00200 0.00196
Cl7 0.00038 -0.00130 -0.00016
Cl8 -0.00071 0.00065 -0.00059
Cl9 0.00209 -0.00079 0.00008
Cl10 0.00322 0.00101 -0.00401
Cl11 0.00222 -0.00224 0.00317
Cl12 0.00035 -0.00161 -0.00004
Cl13 0.00079 0.00006 -0.00089
Cl14 -0.00152 0.00101 -0.00075
Cl15 0.00141 0.00070 0.00670
Cl16 -0.00062 -0.00078 0.00031
Cl17 -0.00110 0.00083 0.00298
Cl18 -0.00028 0.00074 0.00297
Cl19 -0.00142 0.00013 -0.00048
Cl20 0.00333 -0.00004 -0.00045
Cl21 0.00173 -0.00144 0.00015
Cl22 0.00724 -0.00279 -0.00734
Cl23 0.00169 -0.00120 0.00172
Cl24 -0.00082 -0.00085 0.00047
Mn1 -0.00066 -0.00012 -0.00188
Mn2 0.00255 0.00173 -0.00423
Co1 -0.00164 0.00158 0.00099
Sr1 -0.00063 -0.00132 0.00228
Sr2 -0.00058 0.00060 0.00138
Sr3 0.01176 0.00832 -0.00290
Sr4 0.01050 -0.00478 0.00361
Sr5 -0.00100 0.00064 -0.00217
Sr6 -0.00049 -0.00016 -0.00029
Eu1 0.00104 -0.00028 0.00034
Eu2 -0.00068 0.00161 -0.00059
Eu3 0.00082 0.00126 -0.00023

Cl4 moved by -0.01500 0.00000 0.00000
Cl1 0.00105 0.00061 -0.00073
Cl2 -0.00548 0.00060 0.00703
Cl3 -0.00644 -0.00317 -0.00835
Cl4 0.04805 0.00099 -0.00133
Cl5 0.00047 -0.00008 -0.00103
Cl6 -0.00094 -0.00168 0.00201
Cl7 0.00129 0.00194 -0.00096
Cl8 -0.00005 0.00057 -0.00068
Cl9 -0.00270 -0.00085 0.00008
Cl10 -0.00127 -0.00253 -0.00088
Cl11 -0.00415 0.00403 -0.00108
Cl12 0.00100 -0.00158 -0.00013
Cl13 -0.00160 0.00040 -0.00039
Cl14 -0.00084 -0.00245 -0.00021
Cl15 -0.00850 -0.00522 -0.00322
Cl16 0.00186 -0.00012 0.00053
Cl17 -0.00241 0.00086 0.00295
Cl18 -0.00028 0.00083 0.00314
Cl19 -0.00138 0.00006 -0.00071
Cl20 0.00028 -0.00008 0.00012
Cl21 0.00356 -0.00131 0.00000
Cl22 -0.00388 0.00222 0.00408
Cl23 0.00147 -0.00148 0.00166
Cl24 -0.00296 -0.00088 0.00038
Mn1 0.00632 -0.00040 -0.00179
Mn2 0.00301 -0.00003 0.00106
Co1 -0.00123 0.00337 -0.00249
Sr1 -0.00468 -0.00117 0.00214
Sr2 0.00368 0.00045 0.00117
Sr3 -0.01192 -0.00453 0.00375
Sr4 -0.01355 0.00764 -0.00381
Sr5 0.00094 0.00057 -0.00199
Sr6 0.00463 -0.00016 -0.00023
Eu1 -0.00343 -0.00028 0.00063
Eu2 -0.00069 0.00087 -0.00048
Eu3 0.00078 0.00198 -0.00024

Cl4 moved by -0.00694 0.01330 0.00001
Cl1 0.00012 0.00322 -0.00562
Cl2 -0.00459 -0.00176 0.00491
Cl3 -0.00163 -0.00419 -0.00309
Cl4 0.02286 -0.06716 -0.00839
Cl5 0.00072 0.00022 -0.00090
Cl6 -0.00107 -0.00163 0.00191
Cl7 -0.00112 0.00349 -0.00008
Cl8 -0.00018 0.00081 0.00080
Cl9 -0.00139 -0.00176 0.00030
Cl10 0.00261 -0.00024 -0.00323
Cl11 -0.00644 0.00464 -0.00209
Cl12 0.00079 -0.00130 -0.00013
Cl13 -0.00120 0.00331 -0.00148
Cl14 0.00123 0.00091 0.00021
Cl15 -0.00268 -0.00338 0.00239
Cl16 0.00101 0.00948 0.00270
Cl17 -0.00199 0.00119 0.00343
Cl18 -0.00032 0.00041 0.00300
Cl19 -0.00135 -0.00031 -0.00080
Cl20 0.00133 0.00005 -0.00095
Cl21 0.00320 -0.00143 -0.00104
Cl22 -0.00379 0.00076 0.00378
Cl23 0.00171 -0.00128 0.00158
Cl24 -0.00248 -0.00153 0.00038
Mn1 0.00421 -0.00091 -0.00159
Mn2 0.00371 0.00263 0.00086
Co1 -0.00199 0.00448 -0.00072
Sr1 -0.00339 0.03302 0.01025
Sr2 0.00268 -0.00053 0.00118
Sr3 -0.00037 0.00608 -0.00018
Sr4 -0.01186 0.01106 -0.00398
Sr5 0.00057 -0.00121 -0.00274
Sr6 0.00330 0.00026 -0.00046
Eu1 -0.00223 0.00169 0.00086
Eu2 0.00001 0.00012 -0.00068
Eu3 0.00002 0.00077 -0.00036

Cl4 moved by 0.00694 -0.01330 -0.00001
Cl1 -0.00179 -0.00210 0.00412
Cl2 0.00496 0.00009 -0.00577
Cl3 -0.00004 0.00006 0.00044
Cl4 -0.02362 0.06908 0.00832
Cl5 0.00123 -0.00040 -0.00116
Cl6 -0.00063 -0.00205 0.00205
Cl7 0.00276 -0.00282 -0.00102
Cl8 -0.00057 0.00040 -0.00205
Cl9 0.00080 0.00013 -0.00014
Cl10 -0.00069 -0.00133 -0.00163
Cl11 0.00443 -0.00284 0.00414
Cl12 0.00055 -0.00188 -0.00004
Cl13 0.00040 -0.00279 0.00016
Cl14 -0.00355 -0.00229 -0.00116
Cl15 -0.00428 -0.00103 0.00125
Cl16 0.00021 -0.01068 -0.00191
Cl17 -0.00152 0.00051 0.00252
Cl18 -0.00024 0.00116 0.00311
Cl19 -0.00146 0.00050 -0.00039
Cl20 0.00231 -0.00016 0.00062
Cl21 0.00208 -0.00131 0.00117
Cl22 0.00714 -0.00126 -0.00700
Cl23 0.00145 -0.00140 0.00179
Cl24 -0.00130 -0.00021 0.00047
Mn1 0.00143 0.00037 -0.00207
Mn2 0.00185 -0.00088 -0.00404
Co1 -0.00088 0.00048 -0.00078
Sr1 -0.00174 -0.03329 -0.00520
Sr2 0.00043 0.00162 0.00135
Sr3 0.00082 -0.00172 0.00078
Sr4 0.00919 -0.00836 0.00389
Sr5 -0.00061 0.00242 -0.00139
Sr6 0.00085 -0.00059 -0.00004
Eu1 -0.00016 -0.00224 0.00012
Eu2 -0.00138 0.00234 -0.00040
Eu3 0.00158 0.00246 -0.00012

Cl4 moved by -0.00007 -0.00167 0.01491
Cl1 -0.00103 -0.00390 0.00447
Cl2 -0.00649 0.00049 0.00436
Cl3 0.00541 -0.00113 0.00306
Cl4 0.00178 0.00160 -0.02898
Cl5 0.00095 0.00030 -0.00064
Cl6 -0.00081 -0.00195 0.00284
Cl7 0.00101 -0.00006 -0.00095
Cl8 -0.00038 0.00109 -0.00037
Cl9 -0.00028 -0.00079 -0.00105
Cl10 -0.00066 -0.00194 -0.00208
Cl11 0.00172 -0.00133 0.00157
Cl12 0.00067 -0.00181 0.00084
Cl13 -0.00029 0.00060 -0.00194
Cl14 -0.00132 -0.00116 -0.00085
Cl15 0.00179 0.00097 0.00489
Cl16 0.00064 -0.00033 -0.00086
Cl17 -0.00175 0.00125 0.00421
Cl18 -0.00024 0.00091 0.00416
Cl19 -0.00142 0.00021 0.00060
Cl20 0.00176 -0.00038 0.00017
Cl21 0.00235 -0.00198 0.00272
Cl22 -0.00423 0.00250 0.00233
Cl23 0.00146 -0.00150 0.00252
Cl24 -0.00183 -0.00119 0.00094
Mn1 0.00280 -0.00057 -0.00121
Mn2 0.00058 0.00140 -0.00506
Co1 -0.00014 0.00297 -0.00291
Sr1 -0.00251 0.00701 0.00610
Sr2 0.00144 0.00003 0.00375
Sr3 -0.00506 -0.00252 0.00559
Sr4 0.00309 -0.00244 0.00475
Sr5 -0.00006 0.00099 -0.00307
Sr6 0.00209 0.00024 -0.00251
Eu1 -0.00124 -0.00085 -0.00389
Eu2 -0.00124 0.00140 -0.00189
Eu3 0.00141 0.00185 -0.00162

Cl4 moved by 0.00007 0.00167 -0.01491
Cl1 -0.00062 0.00490 -0.00590
Cl2 0.00673 -0.00208 -0.00518
Cl3 -0.00690 -0.00299 -0.00561
Cl4 -0.00137 0.00182 0.02998
Cl5 0.00100 -0.00047 -0.00143
Cl6 -0.00089 -0.00172 0.00112
Cl7 0.00066 0.00074 -0.00017
Cl8 -0.00037 0.00013 -0.00091
Cl9 -0.00033 -0.00085 0.00123
Cl10 0.00261 0.00040 -0.00278
Cl11 -0.00365 0.00308 0.00058
Cl12 0.00068 -0.00138 -0.00101
Cl13 -0.00053 -0.00013 0.00067
Cl14 -0.00104 -0.00024 -0.00011
Cl15 -0.00893 -0.00549 -0.00135
Cl16 0.00060 -0.00057 0.00171
Cl17 -0.00176 0.00044 0.00172
Cl18 -0.00031 0.00065 0.00194
Cl19 -0.00139 -0.00003 -0.00180
Cl20 0.00186 0.00027 -0.00052
Cl21 0.00294 -0.00073 -0.00267
Cl22 0.00765 -0.00308 -0.00552
Cl23 0.00170 -0.00118 0.00085
Cl24 -0.00196 -0.00054 -0.00009
Mn1 0.00286 0.00004 -0.00249
Mn2 0.00504 0.00030 0.00192
Co1 -0.00276 0.00198 0.00142
Sr1 -0.00279 -0.00950 -0.00179
Sr2 0.00166 0.00103 -0.00121
Sr3 0.00545 0.00687 -0.00507
Sr4 -0.00676 0.00589 -0.00528
Sr5 0.00001 0.00023 -0.00110
Sr6 0.00205 -0.00056 0.00200
Eu1 -0.00116 0.00030 0.00485
Eu2 -0.00015 0.00108 0.00084
Eu3 0.00020 0.00139 0.00116

Cl5 moved by 0.01500 0.00000 0.00000
Cl1 -0.00146 0.00047 -0.00074
Cl2 0.00515 -0.00750 -0.00339
Cl3 0.00361 0.00429 0.00145
Cl4 0.00070 0.00149 0.00038
Cl5 -0.06038 0.00186 -0.00088
Cl6 0.00272 -0.00579 0.01002
Cl7 0.00885 0.00543 -0.00864
Cl8 0.00131 0.00068 -0.00063
Cl9 -0.00057 -0.00087 0.00009
Cl10 0.00069 -0.00067 -0.00278
Cl11 -0.00113 0.00071 0.00127
Cl12 -0.00168 -0.00156 -0.00012
Cl13 0.00034 0.00029 -0.00073
Cl14 0.00624 -0.00545 0.00790
Cl15 -0.00350 -0.00219 0.00184
Cl16 0.00020 -0.00044 0.00040
Cl17 0.00056 0.00088 0.00305
Cl18 -0.00053 0.00208 0.00348
Cl19 -0.00174 -0.00127 -0.00106
Cl20 0.00274 -0.00035 0.00005
Cl21 0.00360 -0.00136 0.00004
Cl22 0.00164 -0.00025 -0.00161
Cl23 0.00454 0.00312 -0.00589
Cl24 -0.00240 -0.00086 0.00042
Mn1 0.00292 -0.00032 -0.00186
Mn2 0.00256 0.00204 -0.00166
Co1 -0.00178 0.00083 -0.00038
Sr1 -0.00563 -0.00118 0.00227
Sr2 0.00447 0.00034 0.00060
Sr3 0.00051 0.00446 0.00055
Sr4 -0.00171 -0.00039 -0.00054
Sr5 0.00168 0.00060 -0.00217
Sr6 0.00477 -0.00031 -0.00015
Eu1 -0.00306 -0.00025 0.00048
Eu2 0.01156 0.00821 0.00248
Eu3 0.01424 -0.00679 -0.00353

Cl5 moved by -0.01500 0.00000 0.00000
Cl1 -0.00019 0.00064 -0.00080
Cl2 -0.00472 0.00574 0.00243
Cl3 -0.00525 -0.00855 -0.00412
Cl4 -0.00030 0.00154 0.00042
Cl5 0.06233 -0.00334 -0.00177
Cl6 -0.00438 0.00205 -0.00593
Cl7 -0.00705 -0.00463 0.00733
Cl8 -0.00207 0.00053 -0.00064
Cl9 -0.00004 -0.00075 0.00008
Cl10 0.00125 -0.00088 -0.00207
Cl11 -0.00078 0.00101 0.00088
Cl12 0.00303 -0.00167 -0.00010
Cl13 -0.00115 0.00020 -0.00056
Cl14 -0.00872 0.00416 -0.00906
Cl15 -0.00352 -0.00225 0.00175
Cl16 0.00105 -0.00052 0.00044
Cl17 -0.00407 0.00082 0.00291
Cl18 -0.00002 -0.00049 0.00263
Cl19 -0.00106 0.00148 -0.00013
Cl20 0.00087 0.00026 -0.00039
Cl21 0.00168 -0.00138 0.00009
Cl22 0.00165 -0.00026 -0.00151
Cl23 -0.00140 -0.00586 0.00939
Cl24 -0.00138 -0.00087 0.00043
Mn1 0.00274 -0.00023 -0.00184
Mn2 0.00302 -0.00033 -0.00151
Co1 -0.00110 0.00413 -0.00112
Sr1 0.00033 -0.00115 0.00219
Sr2 -0.00138 0.00076 0.00209
Sr3 0.00000 -0.00005 0.00002
Sr4 -0.00204 0.00388 0.00007
Sr5 -0.00174 0.00062 -0.00200
Sr6 -0.00063 0.00006 -0.00036
Eu1 0.00066 -0.00030 0.00049
Eu2 -0.01219 -0.00513 -0.00318
Eu3 -0.01341 0.01072 0.00342

Cl5 moved by -0.00694 0.01330 0.00001
Cl1 -0.00049 0.00814 -0.00266
Cl2 -0.00851 0.00725 0.00354
Cl3 0.00355 0.00036 0.00015
Cl4 -0.00003 0.00184 0.00078
Cl5 0.03223 -0.06031 -0.00455
Cl6 -0.00511 -0.00042 -0.00533
Cl7 0.00150 -0.00167 -0.00054
Cl8 -0.00123 -0.00057 -0.00096
Cl9 -0.00020 -0.00024 0.00062
Cl10 0.00129 -0.00093 -0.00234
Cl11 -0.00110 0.00083 0.00099
Cl12 0.00187 0.00188 0.00859
Cl13 -0.00079 0.00054 -0.00081
Cl14 -0.00898 0.00177 -0.00840
Cl15 -0.00364 -0.00183 0.00194
Cl16 0.00084 -0.00080 0.00033
Cl17 -0.00283 0.00107 0.00479
Cl18 0.00078 0.00144 0.00270
Cl19 -0.00217 0.00206 -0.00054
Cl20 0.00105 0.00216 0.00015
Cl21 0.00225 -0.00118 0.00000
Cl22 0.00176 0.00015 -0.00143
Cl23 0.00271 -0.00324 0.00137
Cl24 -0.00168 -0.00050 -0.00016
Mn1 0.00280 -0.00128 -0.00258
Mn2 0.00311 -0.00041 -0.00139
Co1 -0.00147 0.00250 -0.00059
Sr1 -0.00120 0.00062 0.00228
Sr2 -0.00001 0.00359 0.00605
Sr3 0.00081 -0.00079 0.00013
Sr4 -0.00252 0.00079 -0.00024
Sr5 -0.00083 0.00246 -0.00223
Sr6 0.00057 0.01927 -0.00521
Eu1 -0.00043 -0.00142 0.00101
Eu2 -0.00134 0.00393 0.00019
Eu3 -0.01257 0.01291 0.00433

Cl5 moved by 0.00694 -0.01330 -0.00001
Cl1 -0.00113 -0.00682 0.00106
Cl2 0.00913 -0.00910 -0.00456
Cl3 -0.00516 -0.00448 -0.00276
Cl4 0.00044 0.00119 0.00001
Cl5 -0.02916 0.06087 0.00154
Cl6 0.00345 -0.00324 0.00939
Cl7 0.00006 0.00229 -0.00050
Cl8 0.00046 0.00179 -0.00031
Cl9 -0.00041 -0.00139 -0.00045
Cl10 0.00065 -0.00062 -0.00251
Cl11 -0.00081 0.00089 0.00116
Cl12 -0.00049 -0.00505 -0.00865
Cl13 -0.00003 -0.00006 -0.00047
Cl14 0.00649 -0.00317 0.00730
Cl15 -0.00339 -0.00262 0.00164
Cl16 0.00041 -0.00016 0.00051
Cl17 -0.00073 0.00063 0.00117
Cl18 -0.00136 0.00011 0.00341
Cl19 -0.00062 -0.00186 -0.00064
Cl20 0.00255 -0.00229 -0.00051
Cl21 0.00304 -0.00156 0.00014
Cl22 0.00152 -0.00066 -0.00169
Cl23 0.00049 0.00060 0.00195
Cl24 -0.00211 -0.00123 0.00103
Mn1 0.00286 0.00075 -0.00112
Mn2 0.00247 0.00211 -0.00179
Co1 -0.00141 0.00244 -0.00091
Sr1 -0.00409 -0.00298 0.00218
Sr2 0.00307 -0.00249 -0.00344
Sr3 -0.00030 0.00523 0.00046
Sr4 -0.00123 0.00274 -0.00022
Sr5 0.00077 -0.00124 -0.00193
Sr6 0.00350 -0.02103 0.00519
Eu1 -0.00198 0.00085 -0.00007
Eu2 -0.00004 -0.00148 -0.00123
Eu3 0.01310 -0.00899 -0.00437

Cl5 moved by -0.00007 -0.00167 0.01491
Cl1 -0.00081 -0.00136 -0.00163
Cl2 -0.00248 0.00207 -0.00127
Cl3 0.00171 0.00079 -0.00211
Cl4 0.00020 0.00161 0.00076
Cl5 0.00137 0.00445 -0.08590
Cl6 0.00619 -0.00631 0.01046
Cl7 -0.00746 -0.00381 0.00382
Cl8 -0.00039 0.00038 -0.00180
Cl9 -0.00028 0.00078 0.00098
Cl10 0.00192 -0.00038 0.00017
Cl11 -0.00204 0.00129 0.00351
Cl12 0.00077 0.00608 0.01003
Cl13 -0.00038 -0.00034 0.00055
Cl14 0.00744 -0.00495 0.00491
Cl15 -0.00380 -0.00243 0.00259
Cl16 0.00058 -0.00127 0.00171
Cl17 -0.00168 0.00100 0.00372
Cl18 -0.00063 0.00074 0.00274
Cl19 -0.00109 0.00007 -0.00086
Cl20 0.00175 -0.00057 -0.00202
Cl21 0.00248 -0.00177 0.00069
Cl22 0.00191 -0.00053 -0.00079
Cl23 -0.00489 -0.00692 0.01080
Cl24 -0.00181 -0.00132 0.00115
Mn1 0.00284 0.00000 -0.00383
Mn2 0.00305 0.00141 -0.00370
Co1 -0.00154 0.00374 -0.00306
Sr1 -0.00269 -0.00234 0.00182
Sr2 0.00080 0.00497 0.03563
Sr3 0.00020 0.00297 -0.00010
Sr4 -0.00186 0.00250 -0.00071
Sr5 -0.00001 0.00125 -0.00633
Sr6 0.00214 -0.00952 0.00621
Eu1 -0.00119 0.00009 0.00301
Eu2 0.00174 0.00334 0.00427
Eu3 -0.00204 0.00427 0.00457

Cl5 moved by 0.00007 0.00167 -0.01491
Cl1 -0.00084 0.00247 0.00011
Cl2 0.00286 -0.00371 0.00041
Cl3 -0.00333 -0.00493 -0.00046
Cl4 0.00021 0.00141 0.00004
Cl5 0.00051 -0.00412 0.08592
Cl6 -0.00768 0.00253 -0.00634
Cl7 0.00928 0.00457 -0.00500
Cl8 -0.00037 0.00085 0.00055
Cl9 -0.00033 -0.00245 -0.00081
Cl10 -0.00001 -0.00118 -0.00505
Cl11 0.00017 0.00042 -0.00140
Cl12 0.00058 -0.00903 -0.01000
Cl13 -0.00044 0.00083 -0.00184
Cl14 -0.00999 0.00363 -0.00596
Cl15 -0.00323 -0.00202 0.00099
Cl16 0.00066 0.00035 -0.00088
Cl17 -0.00183 0.00069 0.00218
Cl18 0.00008 0.00081 0.00335
Cl19 -0.00172 0.00010 -0.00035
Cl20 0.00187 0.00045 0.00169
Cl21 0.00280 -0.00098 -0.00057
Cl22 0.00138 0.00002 -0.00234
Cl23 0.00784 0.00412 -0.00724
Cl24 -0.00198 -0.00041 -0.00030
Mn1 0.00282 -0.00051 0.00018
Mn2 0.00253 0.00031 0.00056
Co1 -0.00135 0.00123 0.00159
Sr1 -0.00261 0.00001 0.00262
Sr2 0.00236 -0.00438 -0.03549
Sr3 0.00030 0.00145 0.00066
Sr4 -0.00188 0.00100 0.00023
Sr5 -0.00005 -0.00005 0.00222
Sr6 0.00201 0.00896 -0.00677
Eu1 -0.00120 -0.00064 -0.00204
Eu2 -0.00305 -0.00083 -0.00536
Eu3 0.00361 -0.00100 -0.00508

Cl6 moved by 0.01500 0.00000 0.00000
Cl1 -0.00097 0.00003 -0.00117
Cl2 -0.00072 -0.00118 -0.00134
Cl3 0.00018 -0.00210 -0.00120
Cl4 0.00029 0.00131 0.00042
Cl5 0.00451 -0.00304 0.00558
Cl6 -0.04897 0.00543 0.00739
Cl7 0.00047 0.00035 -0.00097
Cl8 0.00316 0.00229 -0.00417
Cl9 -0.00040 -0.00071 -0.00019
Cl10 0.00224 0.00017 -0.00267
Cl11 -0.00220 0.00118 0.00133
Cl12 0.00232 -0.00562 0.00080
Cl13 -0.00036 0.00033 -0.00054
Cl14 -0.00045 -0.00066 -0.00062
Cl15 -0.00361 -0.00240 0.00195
Cl16 0.00026 -0.00150 -0.00161
Cl17 0.00014 0.00304 0.00368
Cl18 0.00052 0.00117 0.00311
Cl19 -0.00263 -0.00295 -0.00110
Cl20 0.00166 0.00082 -0.00001
Cl21 0.01491 -0.00803 0.00542
Cl22 0.00222 -0.00039 -0.00146
Cl23 0.00516 -0.00070 0.00200
Cl24 0.00120 0.00552 -0.00299
Mn1 0.00275 -0.00223 -0.00229
Mn2 0.00600 0.00248 -0.00316
Co1 -0.00537 0.00213 -0.00047
Sr1 -0.00283 -0.00113 0.00310
Sr2 0.00197 0.00004 0.00101
Sr3 0.00009 0.00262 0.00068
Sr4 -0.00166 0.00182 0.00002
Sr5 0.01627 -0.00456 -0.01376
Sr6 0.00776 0.00089 0.00072
Eu1 -0.00502 0.00341 0.00329
Eu2 0.00264 -0.00019 -0.00029
Eu3 -0.00151 0.00231 -0.00048

Cl6 moved by -0.01500 0.00000 0.00000
Cl1 -0.00067 0.00108 -0.00038
Cl2 0.00109 -0.00044 0.00046
Cl3 -0.00179 -0.00204 -0.00141
Cl4 0.00011 0.00172 0.00038
Cl5 -0.00259 0.00291 -0.00775
Cl6 0.04790 -0.00903 -0.00410
Cl7 0.00119 0.00033 -0.00014
Cl8 -0.00386 -0.00103 0.00283
Cl9 -0.00021 -0.00093 0.00035
Cl10 -0.00031 -0.00172 -0.00218
Cl11 0.00030 0.00054 0.00076
Cl12 -0.00097 0.00247 -0.00096
Cl13 -0.00046 0.00015 -0.00075
Cl14 -0.00190 -0.00074 -0.00033
Cl15 -0.00341 -0.00204 0.00164
Cl16 0.00100 0.00057 0.00247
Cl17 -0.00363 -0.00131 0.00226
Cl18 -0.00107 0.00038 0.00298
Cl19 -0.00020 0.00320 -0.00007
Cl20 0.00196 -0.00094 -0.00033
Cl21 -0.00935 0.00507 -0.00511
Cl22 0.00107 -0.00013 -0.00166
Cl23 -0.00208 -0.00198 0.00137
Cl24 -0.00500 -0.00734 0.00391
Mn1 0.00291 0.00170 -0.00139
Mn2 -0.00040 -0.00081 0.00002
Co1 0.00246 0.00283 -0.00102
Sr1 -0.00246 -0.00121 0.00137
Sr2 0.00112 0.00102 0.00153
Sr3 0.00042 0.00180 -0.00011
Sr4 -0.00209 0.00169 -0.00048
Sr5 -0.01695 0.00607 0.01038
Sr6 -0.00387 -0.00146 -0.00146
Eu1 0.00265 -0.00394 -0.00232
Eu2 -0.00400 0.00264 -0.00077
Eu3 0.00310 0.00091 0.00001

Cl6 moved by -0.00694 0.01330 0.00001
Cl1 -0.00141 0.00149 -0.00055
Cl2 0.00046 -0.00072 0.00138
Cl3 -0.00096 -0.00244 -0.00095
Cl4 0.00002 0.00174 0.00030
Cl5 -0.00416 0.00088 -0.00816
Cl6 0.02809 -0.04614 0.00305
Cl7 0.00113 -0.00007 -0.00163
Cl8 -0.00057 -0.00094 -0.00004
Cl9 -0.00015 -0.00075 -0.00001
Cl10 -0.00020 -0.00212 -0.00270
Cl11 0.00004 -0.00064 -0.00164
Cl12 -0.00594 0.00570 -0.00072
Cl13 -0.00031 0.00040 -0.00074
Cl14 -0.00172 -0.00056 -0.00077
Cl15 -0.00333 -0.00078 0.00131
Cl16 0.00076 0.00039 0.00191
Cl17 0.00004 0.00209 0.00350
Cl18 -0.00030 0.00240 0.00397
Cl19 -0.00248 0.01632 0.00370
Cl20 0.00251 0.00061 -0.00003
Cl21 -0.01098 0.00387 -0.00458
Cl22 0.00191 0.00099 -0.00201
Cl23 -0.00026 -0.00292 0.00155
Cl24 0.00383 0.00221 -0.00188
Mn1 0.00248 -0.00191 -0.00205
Mn2 0.00294 -0.00393 0.00380
Co1 0.00012 0.00240 -0.00116
Sr1 -0.00243 -0.00054 0.00255
Sr2 0.00109 0.00167 0.00242
Sr3 0.00054 0.00132 0.00018
Sr4 -0.00215 0.00100 -0.00016
Sr5 -0.01153 0.00857 0.00640
Sr6 -0.00014 0.00314 -0.00059
Eu1 0.00326 -0.00157 -0.00257
Eu2 -0.00280 0.00940 -0.00318
Eu3 0.00261 -0.00059 0.00009

Cl6 moved by 0.00694 -0.01330 -0.00001
Cl1 -0.00024 -0.00037 -0.00101
Cl2 -0.00010 -0.00090 -0.00226
Cl3 -0.00064 -0.00170 -0.00166
Cl4 0.00038 0.00129 0.00050
Cl5 0.00608 -0.00107 0.00601
Cl6 -0.02954 0.04231 0.00081
Cl7 0.00053 0.00073 0.00051
Cl8 -0.00022 0.00215 -0.00120
Cl9 -0.00045 -0.00089 0.00018
Cl10 0.00214 0.00057 -0.00215
Cl11 -0.00194 0.00238 0.00375
Cl12 0.00713 -0.00869 0.00056
Cl13 -0.00051 0.00008 -0.00055
Cl14 -0.00064 -0.00085 -0.00018
Cl15 -0.00370 -0.00367 0.00228
Cl16 0.00049 -0.00133 -0.00108
Cl17 -0.00355 -0.00040 0.00244
Cl18 -0.00024 -0.00084 0.00213
Cl19 -0.00033 -0.01662 -0.00504
Cl20 0.00110 -0.00072 -0.00031
Cl21 0.01661 -0.00672 0.00486
Cl22 0.00139 -0.00151 -0.00111
Cl23 0.00344 0.00024 0.00181
Cl24 -0.00766 -0.00390 0.00273
Mn1 0.00318 0.00137 -0.00162
Mn2 0.00269 0.00551 -0.00690
Co1 -0.00304 0.00256 -0.00032
Sr1 -0.00286 -0.00180 0.00191
Sr2 0.00200 -0.00060 0.00012
Sr3 -0.00003 0.00310 0.00039
Sr4 -0.00160 0.00251 -0.00030
Sr5 0.01102 -0.00726 -0.01005
Sr6 0.00424 -0.00354 0.00003
Eu1 -0.00563 0.00096 0.00353
Eu2 0.00153 -0.00629 0.00174
Eu3 -0.00099 0.00388 -0.00054

Cl6 moved by -0.00007 -0.00167 0.01491
Cl1 -0.00061 0.00051 -0.00026
Cl2 -0.00002 0.00070 0.00352
Cl3 -0.00055 -0.00181 -0.00049
Cl4 0.00020 0.00141 0.00126
Cl5 0.00921 -0.00409 0.00734
Cl6 0.00472 0.00726 -0.04164
Cl7 0.00080 0.00051 0.00119
Cl8 -0.00409 -0.00066 0.00200
Cl9 -0.00029 -0.00081 0.00107
Cl10 0.00019 -0.00124 -0.00125
Cl11 -0.00072 -0.00057 0.00985
Cl12 0.00112 -0.00096 -0.00287
Cl13 -0.00028 0.00020 -0.00002
Cl14 -0.00093 -0.00100 0.00091
Cl15 -0.00372 -0.00313 0.00210
Cl16 0.00069 0.00058 0.00285
Cl17 -0.00181 0.00049 0.00116
Cl18 -0.00014 -0.00044 0.00091
Cl19 -0.00141 0.00117 -0.00374
Cl20 0.00144 0.00017 0.00038
Cl21 0.01047 -0.00430 0.00042
Cl22 0.00137 -0.00080 -0.00128
Cl23 0.00101 -0.00127 -0.00046
Cl24 -0.00800 -0.00678 0.00224
Mn1 0.00274 0.00123 -0.00197
Mn2 0.00075 0.00713 -0.00098
Co1 -0.00116 0.00274 0.00059
Sr1 -0.00338 -0.00144 -0.00096
Sr2 0.00232 0.00046 -0.00328
Sr3 0.00058 0.00168 -0.00184
Sr4 -0.00216 0.00157 -0.00206
Sr5 -0.01231 0.00457 0.01197
Sr6 0.00243 -0.00040 0.00464
Eu1 0.00200 -0.00316 0.00125
Eu2 -0.00107 -0.00229 0.00596
Eu3 0.00060 0.00272 0.00149

Cl6 moved by 0.00007 0.00167 -0.01491
Cl1 -0.00104 0.00061 -0.00128
Cl2 0.00040 -0.00238 -0.00449
Cl3 -0.00106 -0.00234 -0.00211
Cl4 0.00021 0.00162 -0.00046
Cl5 -0.00748 0.00402 -0.00956
Cl6 -0.00553 -0.01142 0.04543
Cl7 0.00085 0.00017 -0.00230
Cl8 0.00341 0.00191 -0.00329
Cl9 -0.00032 -0.00084 -0.00091
Cl10 0.00173 -0.00032 -0.00362
Cl11 -0.00118 0.00224 -0.00748
Cl12 0.00028 -0.00229 0.00270
Cl13 -0.00053 0.00029 -0.00127
Cl14 -0.00143 -0.00040 -0.00187
Cl15 -0.00330 -0.00132 0.00147
Cl16 0.00055 -0.00152 -0.00201
Cl17 -0.00171 0.00119 0.00477
Cl18 -0.00042 0.00201 0.00521
Cl19 -0.00141 -0.00088 0.00257
Cl20 0.00217 -0.00028 -0.00071
Cl21 -0.00513 0.00153 -0.00032
Cl22 0.00191 0.00029 -0.00184
Cl23 0.00217 -0.00141 0.00383
Cl24 0.00413 0.00499 -0.00139
Mn1 0.00293 -0.00175 -0.00169
Mn2 0.00483 -0.00550 -0.00206
Co1 -0.00171 0.00220 -0.00208
Sr1 -0.00193 -0.00091 0.00542
Sr2 0.00080 0.00060 0.00581
Sr3 -0.00007 0.00275 0.00241
Sr4 -0.00159 0.00193 0.00159
Sr5 0.01155 -0.00308 -0.01559
Sr6 0.00156 -0.00006 -0.00528
Eu1 -0.00437 0.00261 -0.00034
Eu2 -0.00024 0.00521 -0.00727
Eu3 0.00100 0.00050 -0.00200

Cl7 moved by 0.01500 0.00000 0.00000
Cl1 0.00379 -0.00470 -0.00314
Cl2 -0.00054 -0.00050 -0.00049
Cl3 -0.00014 -0.00195 -0.00137
Cl4 -0.00025 -0.00093 0.00031
Cl5 0.00885 0.00482 -0.00877
Cl6 -0.00121 -0.00168 0.00197
Cl7 -0.06721 0.00799 0.00276
Cl8 0.00640 -0.00463 0.00723
Cl9 -0.00052 0.00073 0.00060
Cl10 0.00224 -0.00058 -0.00229
Cl11 -0.00224 0.00121 0.00139
Cl12 0.00055 -0.00174 -0.00017
Cl13 0.00297 0.00432 -0.00675
Cl14 0.00090 -0.00053 -0.00025
Cl15 -0.00298 -0.00215 0.00181
Cl16 0.00693 -0.00399 0.00848
Cl17 -0.00202 0.00095 0.00277
Cl18 -0.00040 0.00075 0.00303
Cl19 -0.00116 0.00015 -0.00055
Cl20 0.00636 0.00496 0.00284
Cl21 0.00267 -0.00133 0.00006
Cl22 0.00140 -0.00008 -0.00158
Cl23 0.00221 -0.00106 0.00148
Cl24 -0.00186 -0.00077 0.00035
Mn1 0.00286 -0.00208 -0.00109
Mn2 0.00291 0.00069 -0.00158
Co1 -0.00150 0.00225 -0.00064
Sr1 0.01775 -0.01305 -0.00654
Sr2 0.01238 0.00650 0.00369
Sr3 -0.00155 0.00240 0.00030
Sr4 0.00036 0.00138 -0.00035
Sr5 0.00007 -0.00018 -0.00310
Sr6 0.00235 -0.00241 -0.00043
Eu1 -0.00096 0.00202 0.00076
Eu2 0.00272 0.00135 -0.00032
Eu3 -0.00212 0.00182 -0.00038

Cl7 moved by -0.01500 0.00000 0.00000
Cl1 -0.00550 0.00593 0.00166
Cl2 0.00092 -0.00111 -0.00040
Cl3 -0.00148 -0.00221 -0.00123
Cl4 0.00066 0.00392 0.00049
Cl5 -0.00704 -0.00511 0.00689
Cl6 -0.00049 -0.00199 0.00199
Cl7 0.06868 -0.00592 -0.00318
Cl8 -0.00704 0.00574 -0.00832
Cl9 -0.00009 -0.00240 -0.00043
Cl10 -0.00031 -0.00098 -0.00260
Cl11 0.00035 0.00052 0.00076
Cl12 0.00081 -0.00145 0.00000
Cl13 -0.00375 -0.00379 0.00536
Cl14 -0.00325 -0.00087 -0.00070
Cl15 -0.00404 -0.00229 0.00178
Cl16 -0.00578 0.00312 -0.00782
Cl17 -0.00150 0.00075 0.00316
Cl18 -0.00016 0.00080 0.00307
Cl19 -0.00164 0.00004 -0.00064
Cl20 -0.00269 -0.00498 -0.00311
Cl21 0.00261 -0.00142 0.00007
Cl22 0.00188 -0.00043 -0.00154
Cl23 0.00095 -0.00162 0.00190
Cl24 -0.00192 -0.00097 0.00050
Mn1 0.00281 0.00155 -0.00257
Mn2 0.00267 0.00102 -0.00158
Co1 -0.00138 0.00271 -0.00083
Sr1 -0.02211 0.00991 0.01044
Sr2 -0.00994 -0.00602 -0.00143
Sr3 0.00206 0.00202 0.00026
Sr4 -0.00411 0.00206 -0.00011
Sr5 -0.00014 0.00139 -0.00104
Sr6 0.00179 0.00209 -0.00009
Eu1 -0.00143 -0.00257 0.00020
Eu2 -0.00411 0.00110 -0.00080
Eu3 0.00373 0.00141 -0.00010

Cl7 moved by -0.00694 0.01330 0.00001
Cl1 -0.00907 0.00729 0.00269
Cl2 0.00074 0.00608 -0.00262
Cl3 -0.00092 -0.00049 -0.00072
Cl4 -0.00103 0.00504 0.00035
Cl5 0.00180 -0.00201 -0.00112
Cl6 -0.00067 -0.00230 0.00209
Cl7 0.03783 -0.05615 0.00244
Cl8 -0.00803 0.00397 -0.00840
Cl9 0.00095 0.00000 -0.00011
Cl10 0.00033 -0.00082 -0.00156
Cl11 -0.00004 0.00275 0.00568
Cl12 0.00041 -0.00177 -0.00001
Cl13 0.00052 -0.00171 -0.00054
Cl14 -0.00231 -0.00216 -0.00100
Cl15 -0.00366 -0.00174 0.00160
Cl16 -0.00583 0.00037 -0.00688
Cl17 -0.00136 0.00070 0.00292
Cl18 -0.00027 0.00124 0.00341
Cl19 -0.00145 0.00050 -0.00023
Cl20 0.00560 0.00132 0.00106
Cl21 0.00235 -0.00122 0.00027
Cl22 0.00190 0.00020 -0.00235
Cl23 0.00123 -0.00124 0.00151
Cl24 -0.00154 -0.00053 0.00061
Mn1 0.00253 -0.00007 -0.00177
Mn2 0.00295 -0.00045 -0.00267
Co1 -0.00144 0.00156 -0.00103
Sr1 -0.02100 0.01203 0.01065
Sr2 0.00115 0.00352 0.00194
Sr3 0.00123 0.00096 0.00054
Sr4 -0.00303 0.01988 -0.00608
Sr5 -0.00045 0.00206 -0.00151
Sr6 0.00115 -0.00096 -0.00003
Eu1 -0.00051 -0.00356 0.00039
Eu2 -0.00213 0.00418 0.00072
Eu3 0.00204 0.00348 -0.00025

Cl7 moved by 0.00694 -0.01330 -0.00001
Cl1 0.00720 -0.00599 -0.00412
Cl2 -0.00040 -0.00788 0.00179
Cl3 -0.00068 -0.00364 -0.00187
Cl4 0.00141 -0.00202 0.00045
Cl5 0.00025 0.00189 -0.00102
Cl6 -0.00103 -0.00137 0.00187
Cl7 -0.03738 0.05623 -0.00246
Cl8 0.00742 -0.00277 0.00730
Cl9 -0.00154 -0.00163 0.00027
Cl10 0.00162 -0.00073 -0.00331
Cl11 -0.00188 -0.00103 -0.00358
Cl12 0.00095 -0.00142 -0.00017
Cl13 -0.00137 0.00217 -0.00070
Cl14 -0.00002 0.00075 0.00005
Cl15 -0.00336 -0.00271 0.00198
Cl16 0.00700 -0.00133 0.00760
Cl17 -0.00217 0.00099 0.00300
Cl18 -0.00029 0.00032 0.00269
Cl19 -0.00136 -0.00032 -0.00096
Cl20 -0.00199 -0.00147 -0.00140
Cl21 0.00293 -0.00152 -0.00014
Cl22 0.00139 -0.00071 -0.00079
Cl23 0.00193 -0.00143 0.00185
Cl24 -0.00224 -0.00120 0.00025
Mn1 0.00312 -0.00044 -0.00190
Mn2 0.00263 0.00215 -0.00049
Co1 -0.00144 0.00339 -0.00045
Sr1 0.01694 -0.01505 -0.00682
Sr2 0.00194 -0.00246 0.00058
Sr3 -0.00071 0.00348 0.00005
Sr4 -0.00069 -0.01510 0.00509
Sr5 0.00038 -0.00085 -0.00264
Sr6 0.00300 0.00062 -0.00049
Eu1 -0.00189 0.00299 0.00055
Eu2 0.00077 -0.00170 -0.00182
Eu3 -0.00044 -0.00022 -0.00023

Cl7 moved by -0.00007 -0.00167 0.01491
Cl1 -0.00350 0.00304 -0.00154
Cl2 0.00013 -0.00244 -0.00147
Cl3 -0.00085 -0.00259 -0.00292
Cl4 0.00078 0.00196 0.00011
Cl5 -0.00764 -0.00436 0.00341
Cl6 -0.00127 -0.00321 0.00355
Cl7 0.00333 0.01108 -0.06632
Cl8 0.00771 -0.00403 0.00411
Cl9 -0.00065 -0.00101 -0.00018
Cl10 0.00094 -0.00050 -0.00161
Cl11 -0.00053 0.00501 0.00799
Cl12 -0.00093 -0.00188 0.00138
Cl13 -0.00634 -0.00410 0.00574
Cl14 -0.00143 -0.00106 -0.00196
Cl15 -0.00356 -0.00270 0.00263
Cl16 0.00912 -0.00368 0.00690
Cl17 -0.00056 0.00135 0.00502
Cl18 -0.00026 0.00200 0.00391
Cl19 -0.00143 0.00037 0.00017
Cl20 0.00452 0.00220 -0.00069
Cl21 0.00219 -0.00141 0.00089
Cl22 0.00171 -0.00079 -0.00067
Cl23 0.00172 -0.00185 0.00304
Cl24 -0.00132 -0.00097 0.00127
Mn1 0.00253 0.00091 -0.00480
Mn2 0.00323 0.00012 -0.00460
Co1 -0.00148 0.00264 -0.00265
Sr1 -0.00871 0.00271 0.00823
Sr2 0.00358 0.00213 0.00628
Sr3 0.00006 0.00298 0.00315
Sr4 -0.00185 -0.00714 0.00679
Sr5 -0.00037 0.00083 -0.00590
Sr6 0.00214 0.00053 -0.00065
Eu1 -0.00123 0.00048 0.00013
Eu2 -0.00070 0.00269 0.02157
Eu3 0.00091 0.00068 -0.00028

Cl7 moved by 0.00007 0.00167 -0.01491
Cl1 0.00185 -0.00192 -0.00003
Cl2 0.00024 0.00083 0.00055
Cl3 -0.00076 -0.00156 0.00030
Cl4 -0.00037 0.00108 0.00069
Cl5 0.00942 0.00412 -0.00541
Cl6 -0.00044 -0.00048 0.00041
Cl7 -0.00164 -0.01077 0.06356
Cl8 -0.00831 0.00517 -0.00530
Cl9 0.00004 -0.00062 0.00036
Cl10 0.00099 -0.00105 -0.00323
Cl11 -0.00137 -0.00340 -0.00598
Cl12 0.00224 -0.00131 -0.00154
Cl13 0.00568 0.00466 -0.00714
Cl14 -0.00093 -0.00035 0.00099
Cl15 -0.00346 -0.00174 0.00096
Cl16 -0.00807 0.00281 -0.00615
Cl17 -0.00293 0.00035 0.00093
Cl18 -0.00030 -0.00041 0.00219
Cl19 -0.00138 -0.00018 -0.00137
Cl20 -0.00090 -0.00231 0.00032
Cl21 0.00309 -0.00133 -0.00075
Cl22 0.00157 0.00028 -0.00244
Cl23 0.00144 -0.00083 0.00034
Cl24 -0.00247 -0.00077 -0.00041
Mn1 0.00314 -0.00145 0.00110
Mn2 0.00235 0.00160 0.00143
Co1 -0.00140 0.00231 0.00114
Sr1 0.00351 -0.00512 -0.00370
Sr2 -0.00052 -0.00110 -0.00369
Sr3 0.00045 0.00144 -0.00258
Sr4 -0.00191 0.01097 -0.00724
Sr5 0.00031 0.00039 0.00171
Sr6 0.00199 -0.00085 0.00015
Eu1 -0.00115 -0.00103 0.00085
Eu2 -0.00070 0.00000 -0.02087
Eu3 0.00070 0.00256 -0.00016

Cl8 moved by 0.01500 0.00000 0.00000
Cl1 -0.00004 0.00069 -0.00084
Cl2 0.00491 0.00443 0.00217
Cl3 0.00344 -0.00741 -0.00388
Cl4 -0.00013 0.00157 0.00040
Cl5 0.00267 -0.00015 -0.00105
Cl6 0.00263 -0.00022 -0.00156
Cl7 0.00749 -0.00481 0.00686
Cl8 -0.05252 -0.00234 -0.00158
Cl9 0.00008 -0.00080 0.00009
Cl10 0.00098 -0.00090 -0.00243
Cl11 -0.00095 0.00100 0.00111
Cl12 0.00352 -0.00163 -0.00016
Cl13 -0.00071 0.00019 -0.00061
Cl14 0.00474 0.00381 -0.00772
Cl15 -0.00350 -0.00228 0.00175
Cl16 0.00155 -0.00048 0.00048
Cl17 -0.00353 0.00078 0.00294
Cl18 -0.00073 -0.00038 0.00255
Cl19 -0.00171 0.00150 0.00003
Cl20 0.00106 0.00027 -0.00026
Cl21 0.00230 -0.00137 0.00006
Cl22 0.00164 -0.00023 -0.00152
Cl23 0.00462 -0.00314 0.00510
Cl24 -0.00145 -0.00087 0.00045
Mn1 0.00278 -0.00024 -0.00186
Mn2 0.00296 0.00002 -0.00171
Co1 -0.00108 0.00354 -0.00078
Sr1 0.00093 -0.00110 0.00238
Sr2 -0.00120 0.00056 0.00123
Sr3 0.00039 0.00014 0.00005
Sr4 -0.00162 0.00377 0.00005
Sr5 -0.00139 0.00057 -0.00199
Sr6 0.00012 -0.00026 -0.00028
Eu1 0.00052 0.00012 0.00038
Eu2 0.00830 -0.00413 -0.00202
Eu3 0.01290 0.00974 0.00216

Cl8 moved by -0.01500 0.00000 0.00000
Cl1 -0.00160 0.00045 -0.00069
Cl2 -0.00460 -0.00617 -0.00313
Cl3 -0.00501 0.00316 0.00121
Cl4 0.00053 0.00148 0.00040
Cl5 -0.00072 -0.00002 -0.00103
Cl6 -0.00438 -0.00349 0.00559
Cl7 -0.00595 0.00561 -0.00816
Cl8 0.05176 0.00221 0.00012
Cl9 -0.00069 -0.00084 0.00008
Cl10 0.00094 -0.00066 -0.00243
Cl11 -0.00094 0.00071 0.00103
Cl12 -0.00218 -0.00156 0.00001
Cl13 -0.00010 0.00028 -0.00068
Cl14 -0.00700 -0.00512 0.00660
Cl15 -0.00353 -0.00217 0.00183
Cl16 -0.00031 -0.00046 0.00035
Cl17 0.00002 0.00089 0.00295
Cl18 0.00016 0.00196 0.00356
Cl19 -0.00108 -0.00129 -0.00122
Cl20 0.00255 -0.00041 -0.00008
Cl21 0.00299 -0.00138 0.00007
Cl22 0.00165 -0.00027 -0.00160
Cl23 -0.00142 0.00043 -0.00167
Cl24 -0.00234 -0.00087 0.00041
Mn1 0.00288 -0.00028 -0.00182
Mn2 0.00261 0.00169 -0.00146
Co1 -0.00179 0.00141 -0.00072
Sr1 -0.00623 -0.00122 0.00208
Sr2 0.00430 0.00051 0.00132
Sr3 0.00011 0.00427 0.00052
Sr4 -0.00213 -0.00027 -0.00051
Sr5 0.00133 0.00065 -0.00219
Sr6 0.00403 -0.00006 -0.00022
Eu1 -0.00292 -0.00049 0.00055
Eu2 -0.01031 0.00714 0.00124
Eu3 -0.01062 -0.00586 -0.00234

Cl8 moved by -0.00694 0.01330 0.00001
Cl1 -0.00092 0.00300 0.00060
Cl2 0.00363 0.00029 0.00069
Cl3 -0.00814 0.00407 0.00221
Cl4 0.00039 0.00172 0.00086
Cl5 0.00025 -0.00119 -0.00137
Cl6 -0.00099 -0.00337 0.00240
Cl7 -0.00695 0.00373 -0.00813
Cl8 0.02224 -0.06876 0.00280
Cl9 -0.00050 -0.00031 0.00064
Cl10 0.00079 -0.00093 -0.00266
Cl11 -0.00076 0.00059 0.00088
Cl12 -0.00072 -0.00194 0.00179
Cl13 -0.00030 0.00012 -0.00048
Cl14 0.00000 -0.00212 -0.00085
Cl15 -0.00314 -0.00167 0.00199
Cl16 0.00019 -0.00021 0.00007
Cl17 -0.00113 0.00499 0.01096
Cl18 -0.00182 0.00278 0.00283
Cl19 0.00046 0.00104 -0.00132
Cl20 0.00250 0.00714 -0.00185
Cl21 0.00281 -0.00125 -0.00083
Cl22 0.00127 0.00029 -0.00148
Cl23 -0.00121 -0.00110 -0.00105
Cl24 -0.00210 -0.00045 0.00018
Mn1 0.00293 -0.00168 -0.00361
Mn2 0.00210 0.00078 -0.00101
Co1 -0.00102 0.00167 -0.00015
Sr1 -0.00427 0.00249 0.00298
Sr2 0.00280 0.00241 0.00112
Sr3 -0.00068 0.00127 0.00014
Sr4 -0.00131 -0.00115 -0.00075
Sr5 0.00061 0.00156 -0.00201
Sr6 0.00308 -0.00100 0.00018
Eu1 -0.00181 0.03342 -0.00756
Eu2 -0.00886 0.00922 0.00145
Eu3 0.00057 0.00453 0.00035

Cl8 moved by 0.00694 -0.01330 -0.00001
Cl1 -0.00073 -0.00190 -0.00217
Cl2 -0.00323 -0.00188 -0.00158
Cl3 0.00671 -0.00837 -0.00492
Cl4 0.00001 0.00132 -0.00006
Cl5 0.00168 0.00103 -0.00070
Cl6 -0.00069 -0.00031 0.00154
Cl7 0.00845 -0.00303 0.00685
Cl8 -0.02195 0.07148 -0.00491
Cl9 -0.00011 -0.00132 -0.00048
Cl10 0.00113 -0.00062 -0.00220
Cl11 -0.00113 0.00113 0.00126
Cl12 0.00202 -0.00125 -0.00193
Cl13 -0.00051 0.00035 -0.00080
Cl14 -0.00243 0.00065 -0.00003
Cl15 -0.00388 -0.00278 0.00160
Cl16 0.00104 -0.00073 0.00077
Cl17 -0.00236 -0.00328 -0.00494
Cl18 0.00128 -0.00121 0.00329
Cl19 -0.00330 -0.00088 0.00013
Cl20 0.00115 -0.00708 0.00146
Cl21 0.00247 -0.00149 0.00097
Cl22 0.00201 -0.00080 -0.00164
Cl23 0.00440 -0.00157 0.00445
Cl24 -0.00169 -0.00128 0.00068
Mn1 0.00273 0.00116 -0.00007
Mn2 0.00349 0.00093 -0.00216
Co1 -0.00187 0.00327 -0.00136
Sr1 -0.00106 -0.00483 0.00146
Sr2 0.00031 -0.00136 0.00143
Sr3 0.00119 0.00317 0.00044
Sr4 -0.00244 0.00466 0.00030
Sr5 -0.00067 -0.00033 -0.00215
Sr6 0.00105 0.00066 -0.00071
Eu1 -0.00078 -0.03603 0.00912
Eu2 0.00664 -0.00619 -0.00218
Eu3 0.00105 -0.00129 -0.00079

Cl8 moved by -0.00007 -0.00167 0.01491
Cl1 -0.00085 -0.00055 -0.00292
Cl2 0.00266 0.00151 -0.00113
Cl3 -0.00320 0.00038 -0.00197
Cl4 0.00024 0.00309 0.00080
Cl5 0.00096 -0.00030 -0.00220
Cl6 -0.00456 -0.00292 0.00466
Cl7 0.00901 -0.00448 0.00408
Cl8 -0.00070 0.01340 -0.04848
Cl9 -0.00030 -0.00066 0.00072
Cl10 0.00051 -0.00051 -0.00089
Cl11 -0.00029 0.00116 0.00264
Cl12 0.00055 -0.00164 0.00020
Cl13 -0.00038 -0.00143 0.00094
Cl14 -0.00896 -0.00518 0.00447
Cl15 -0.00308 -0.00229 0.00264
Cl16 0.00061 -0.00056 0.00177
Cl17 -0.00196 0.00854 0.01344
Cl18 0.00016 0.00071 0.00294
Cl19 -0.00185 0.00001 -0.00068
Cl20 0.00169 -0.00184 -0.00112
Cl21 0.00256 -0.00158 0.00068
Cl22 0.00123 -0.00035 -0.00077
Cl23 0.00492 -0.00265 0.00440
Cl24 -0.00182 -0.00087 0.00099
Mn1 0.00291 -0.00054 -0.00549
Mn2 0.00291 0.00104 -0.00316
Co1 -0.00147 0.00285 -0.00225
Sr1 -0.00277 -0.00141 0.01263
Sr2 0.00156 -0.00057 0.00086
Sr3 0.00032 0.00298 -0.00010
Sr4 -0.00188 0.00251 -0.00071
Sr5 -0.00004 0.00021 -0.00465
Sr6 0.00205 0.00047 0.00230
Eu1 -0.00133 -0.01511 0.00700
Eu2 -0.00283 0.00289 0.00407
Eu3 0.00341 0.00368 0.00431

Cl8 moved by 0.00007 0.00167 -0.01491
Cl1 -0.00080 0.00167 0.00138
Cl2 -0.00229 -0.00315 0.00027
Cl3 0.00160 -0.00453 -0.00061
Cl4 0.00016 -0.00009 0.00001
Cl5 0.00099 0.00014 0.00015
Cl6 0.00280 -0.00077 -0.00067
Cl7 -0.00753 0.00525 -0.00527
Cl8 0.00001 -0.01227 0.04854
Cl9 -0.00031 -0.00097 -0.00055
Cl10 0.00143 -0.00105 -0.00398
Cl11 -0.00163 0.00056 -0.00052
Cl12 0.00080 -0.00154 -0.00039
Cl13 -0.00044 0.00194 -0.00223
Cl14 0.00678 0.00387 -0.00551
Cl15 -0.00394 -0.00216 0.00094
Cl16 0.00064 -0.00038 -0.00095
Cl17 -0.00156 -0.00664 -0.00730
Cl18 -0.00072 0.00084 0.00316
Cl19 -0.00095 0.00017 -0.00053
Cl20 0.00192 0.00171 0.00081
Cl21 0.00272 -0.00117 -0.00056
Cl22 0.00205 -0.00015 -0.00236
Cl23 -0.00170 -0.00004 -0.00100
Cl24 -0.00197 -0.00086 -0.00014
Mn1 0.00275 0.00001 0.00183
Mn2 0.00267 0.00068 0.00003
Co1 -0.00141 0.00211 0.00078
Sr1 -0.00255 -0.00100 -0.00938
Sr2 0.00154 0.00164 0.00167
Sr3 0.00020 0.00144 0.00066
Sr4 -0.00188 0.00099 0.00023
Sr5 -0.00002 0.00099 0.00051
Sr6 0.00209 -0.00079 -0.00282
Eu1 -0.00107 0.01436 -0.00618
Eu2 0.00140 -0.00039 -0.00517
Eu3 -0.00179 -0.00044 -0.00484

Cl9 moved by 0.01500 0.00000 0.00000
Cl1 0.00114 0.00058 -0.00047
Cl2 0.00366 0.00080 0.00529
Cl3 0.00283 -0.00356 -0.00716
Cl4 0.00260 0.00154 0.00043
Cl5 0.00071 -0.00011 -0.00102
Cl6 -0.00094 -0.00172 0.00201
Cl7 0.00061 0.00162 -0.00076
Cl8 0.00001 0.00059 -0.00062
Cl9 -0.05199 0.00034 -0.00164
Cl10 0.00255 -0.00427 -0.00028
Cl11 0.00114 0.00472 -0.00111
Cl12 0.00133 -0.00158 -0.00013
Cl13 -0.00270 0.00153 -0.00053
Cl14 -0.00147 -0.00210 -0.00036
Cl15 0.00205 -0.00555 -0.00534
Cl16 0.00199 -0.00029 0.00055
Cl17 -0.00213 0.00087 0.00304
Cl18 -0.00027 0.00081 0.00332
Cl19 -0.00138 0.00012 -0.00077
Cl20 0.00041 -0.00012 0.00002
Cl21 0.00354 -0.00137 0.00005
Cl22 0.00754 0.00192 0.00593
Cl23 0.00145 -0.00146 0.00173
Cl24 -0.00328 -0.00083 0.00025
Mn1 0.00767 -0.00034 -0.00192
Mn2 0.00228 -0.00047 0.00042
Co1 -0.00148 0.00379 -0.00259
Sr1 -0.00397 -0.00135 0.00225
Sr2 0.00397 0.00058 0.00136
Sr3 0.01254 -0.00448 0.00401
Sr4 0.00822 0.00668 -0.00321
Sr5 0.00076 0.00068 -0.00205
Sr6 0.00382 -0.00017 -0.00028
Eu1 -0.00325 -0.00031 0.00043
Eu2 -0.00074 0.00091 -0.00058
Eu3 0.00081 0.00195 -0.00026

Cl9 moved by -0.01500 0.00000 0.00000
Cl1 -0.00279 0.00054 -0.00104
Cl2 -0.00326 -0.00241 -0.00609
Cl3 -0.00448 -0.00056 0.00465
Cl4 -0.00219 0.00151 0.00036
Cl5 0.00124 -0.00007 -0.00106
Cl6 -0.00076 -0.00196 0.00195
Cl7 0.00104 -0.00097 -0.00035
Cl8 -0.00076 0.00063 -0.00064
Cl9 0.05137 -0.00077 0.00133
Cl10 -0.00063 0.00278 -0.00462
Cl11 -0.00302 -0.00293 0.00321
Cl12 0.00001 -0.00161 -0.00004
Cl13 0.00190 -0.00094 -0.00075
Cl14 -0.00088 0.00067 -0.00060
Cl15 -0.00900 0.00102 0.00878
Cl16 -0.00075 -0.00068 0.00027
Cl17 -0.00138 0.00083 0.00290
Cl18 -0.00028 0.00076 0.00279
Cl19 -0.00143 0.00007 -0.00042
Cl20 0.00320 0.00002 -0.00038
Cl21 0.00175 -0.00137 0.00008
Cl22 -0.00434 -0.00249 -0.00922
Cl23 0.00171 -0.00123 0.00165
Cl24 -0.00051 -0.00093 0.00066
Mn1 -0.00200 -0.00021 -0.00177
Mn2 0.00332 0.00217 -0.00358
Co1 -0.00142 0.00116 0.00109
Sr1 -0.00133 -0.00101 0.00222
Sr2 -0.00088 0.00040 0.00118
Sr3 -0.01126 0.00830 -0.00309
Sr4 -0.01273 -0.00374 0.00305
Sr5 -0.00082 0.00055 -0.00211
Sr6 0.00032 -0.00015 -0.00025
Eu1 0.00086 -0.00025 0.00051
Eu2 -0.00065 0.00156 -0.00049
Eu3 0.00081 0.00129 -0.00021

Cl9 moved by -0.00694 0.01330 0.00001
Cl1 -0.00189 0.00046 -0.00184
Cl2 0.00152 -0.00235 -0.00023
Cl3 -0.00537 -0.00231 0.00416
Cl4 -0.00087 0.00057 0.00030
Cl5 0.00104 0.00047 0.00048
Cl6 -0.00071 -0.00178 0.00200
Cl7 0.00233 0.00129 -0.00045
Cl8 -0.00054 0.00113 -0.00043
Cl9 0.02358 -0.06312 -0.00753
Cl10 -0.00331 0.00417 -0.00646
Cl11 0.00197 0.00241 -0.00063
Cl12 0.00030 -0.00120 0.00030
Cl13 0.00168 0.01851 0.00151
Cl14 -0.00248 0.00152 -0.00053
Cl15 -0.01074 -0.00139 0.00821
Cl16 0.00013 0.00148 0.00028
Cl17 -0.00160 0.00117 0.00420
Cl18 -0.00021 0.00035 0.00317
Cl19 -0.00149 -0.00035 -0.00033
Cl20 0.00227 0.00102 -0.00320
Cl21 0.00225 -0.00167 0.00003
Cl22 0.00293 -0.00272 -0.00228
Cl23 0.00156 -0.00120 0.00161
Cl24 -0.00131 -0.00176 -0.00101
Mn1 0.00063 0.00392 -0.00277
Mn2 0.00248 0.00378 -0.00186
Co1 -0.00086 0.00384 0.00075
Sr1 -0.00206 -0.00340 0.00313
Sr2 0.00068 0.01660 0.00633
Sr3 -0.01148 0.01240 -0.00281
Sr4 -0.00120 0.00620 0.00008
Sr5 -0.00044 -0.00079 -0.00128
Sr6 0.00125 0.00104 -0.00105
Eu1 -0.00025 0.00037 -0.00022
Eu2 -0.00138 0.00064 -0.00097
Eu3 0.00161 0.00063 -0.00064

Cl9 moved by 0.00694 -0.01330 -0.00001
Cl1 0.00027 0.00067 0.00031
Cl2 -0.00118 0.00070 -0.00070
Cl3 0.00372 -0.00187 -0.00671
Cl4 0.00129 0.00245 0.00049
Cl5 0.00091 -0.00064 -0.00251
Cl6 -0.00099 -0.00191 0.00197
Cl7 -0.00065 -0.00059 -0.00066
Cl8 -0.00022 0.00009 -0.00082
Cl9 -0.02522 0.06137 0.00731
Cl10 0.00511 -0.00557 0.00148
Cl11 -0.00385 -0.00071 0.00275
Cl12 0.00105 -0.00199 -0.00046
Cl13 -0.00259 -0.01848 -0.00291
Cl14 0.00011 -0.00292 -0.00042
Cl15 0.00381 -0.00306 -0.00473
Cl16 0.00114 -0.00240 0.00054
Cl17 -0.00191 0.00053 0.00175
Cl18 -0.00034 0.00121 0.00294
Cl19 -0.00132 0.00053 -0.00086
Cl20 0.00133 -0.00112 0.00288
Cl21 0.00304 -0.00108 0.00009
Cl22 0.00045 0.00221 -0.00077
Cl23 0.00160 -0.00148 0.00176
Cl24 -0.00248 -0.00001 0.00191
Mn1 0.00503 -0.00462 -0.00121
Mn2 0.00312 -0.00206 -0.00130
Co1 -0.00204 0.00117 -0.00224
Sr1 -0.00323 0.00107 0.00131
Sr2 0.00251 -0.01442 -0.00334
Sr3 0.01300 -0.00856 0.00378
Sr4 -0.00258 -0.00267 -0.00053
Sr5 0.00037 0.00201 -0.00286
Sr6 0.00289 -0.00135 0.00053
Eu1 -0.00214 -0.00093 0.00117
Eu2 0.00000 0.00183 -0.00010
Eu3 0.00001 0.00260 0.00015

Cl9 moved by -0.00007 -0.00167 0.01491
Cl1 -0.00074 0.00026 -0.00014
Cl2 0.00605 0.00076 0.00498
Cl3 -0.00688 -0.00067 0.00431
Cl4 0.00019 0.00188 -0.00070
Cl5 0.00099 0.00045 -0.00026
Cl6 -0.00113 -0.00210 0.00294
Cl7 0.00116 0.00019 -0.00083
Cl8 -0.00038 0.00117 0.00005
Cl9 -0.00161 -0.00192 -0.04239
Cl10 0.00255 -0.00322 -0.00250
Cl11 -0.00266 -0.00160 0.00085
Cl12 0.00066 -0.00140 0.00112
Cl13 -0.00021 0.00458 -0.00425
Cl14 -0.00155 -0.00094 -0.00078
Cl15 -0.01181 0.00046 0.00585
Cl16 0.00055 -0.00062 -0.00129
Cl17 -0.00183 0.00146 0.00534
Cl18 -0.00003 0.00085 0.00448
Cl19 -0.00161 0.00012 0.00085
Cl20 0.00221 -0.00351 0.00506
Cl21 0.00268 -0.00157 0.00066
Cl22 0.01015 0.00133 0.00311
Cl23 0.00183 -0.00170 0.00264
Cl24 -0.00193 -0.00506 0.00862
Mn1 0.00285 -0.00108 0.00049
Mn2 0.00443 0.00247 -0.00310
Co1 -0.00291 0.00411 -0.00242
Sr1 -0.00257 -0.00213 0.00444
Sr2 0.00162 0.00433 0.00552
Sr3 0.00495 -0.00066 0.00600
Sr4 -0.00594 -0.00037 0.00514
Sr5 0.00008 0.00112 -0.00211
Sr6 0.00211 -0.00045 -0.00476
Eu1 -0.00119 0.00041 -0.00211
Eu2 -0.00044 0.00121 -0.00252
Eu3 0.00035 0.00181 -0.00230

Cl9 moved by 0.00007 0.00167 -0.01491
Cl1 -0.00091 0.00086 -0.00142
Cl2 -0.00555 -0.00234 -0.00580
Cl3 0.00514 -0.00343 -0.00684
Cl4 0.00022 0.00115 0.00150
Cl5 0.00096 -0.00062 -0.00181
Cl6 -0.00057 -0.00157 0.00102
Cl7 0.00049 0.00048 -0.00030
Cl8 -0.00038 0.00005 -0.00132
Cl9 0.00100 0.00068 0.04334
Cl10 -0.00064 0.00169 -0.00234
Cl11 0.00078 0.00334 0.00130
Cl12 0.00069 -0.00179 -0.00129
Cl13 -0.00060 -0.00402 0.00301
Cl14 -0.00080 -0.00047 -0.00018
Cl15 0.00493 -0.00497 -0.00230
Cl16 0.00069 -0.00033 0.00213
Cl17 -0.00168 0.00024 0.00060
Cl18 -0.00052 0.00071 0.00162
Cl19 -0.00120 0.00006 -0.00205
Cl20 0.00141 0.00330 -0.00529
Cl21 0.00260 -0.00118 -0.00053
Cl22 -0.00702 -0.00187 -0.00629
Cl23 0.00132 -0.00097 0.00074
Cl24 -0.00186 0.00346 -0.00807
Mn1 0.00280 0.00014 -0.00474
Mn2 0.00114 -0.00077 -0.00008
Co1 0.00004 0.00083 0.00091
Sr1 -0.00273 -0.00021 0.00003
Sr2 0.00148 -0.00324 -0.00302
Sr3 -0.00432 0.00501 -0.00546
Sr4 0.00208 0.00381 -0.00564
Sr5 -0.00015 0.00009 -0.00207
Sr6 0.00203 0.00012 0.00426
Eu1 -0.00120 -0.00096 0.00307
Eu2 -0.00093 0.00126 0.00146
Eu3 0.00124 0.00143 0.00184

Cl10 moved by 0.01500 0.00000 0.00000
Cl1 -0.00080 0.00084 -0.00083
Cl2 0.00088 -0.00101 -0.00041
Cl3 -0.00141 -0.00202 -0.00155
Cl4 0.00243 0.00452 -0.00089
Cl5 0.00069 0.00013 -0.00003
Cl6 0.00043 -0.00250 0.00114
Cl7 0.00210 0.00028 -0.00058
Cl8 -0.00035 0.00043 -0.00111
Cl9 0.00129 -0.00476 0.00126
Cl10 -0.03782 -0.00543 -0.00752
Cl11 0.00217 0.00008 0.00109
Cl12 0.00047 -0.00027 -0.00134
Cl13 0.00070 -0.00203 -0.00091
Cl14 -0.00249 -0.00136 -0.00132
Cl15 -0.00327 -0.00227 0.00186
Cl16 0.00270 0.00382 0.00240
Cl17 -0.00184 0.00064 0.00308
Cl18 -0.00099 0.00128 0.00291
Cl19 -0.00056 0.00033 -0.00061
Cl20 0.00181 -0.00014 -0.00008
Cl21 0.01071 0.00117 0.00723
Cl22 0.00048 0.00192 -0.00156
Cl23 -0.00006 -0.00213 0.00178
Cl24 0.00288 -0.00672 -0.00572
Mn1 0.00378 0.00170 -0.00229
Mn2 -0.00095 0.00058 -0.00078
Co1 0.00678 0.00327 -0.00028
Sr1 -0.00503 0.00043 0.00527
Sr2 0.00830 0.00046 0.00380
Sr3 -0.00010 0.00197 0.00011
Sr4 -0.00188 0.00078 0.00007
Sr5 0.00784 0.00381 -0.00386
Sr6 0.00242 -0.00002 0.00043
Eu1 -0.00138 -0.00048 -0.00047
Eu2 -0.00125 0.00096 -0.00039
Eu3 0.00134 0.00169 0.00007

Cl10 moved by -0.01500 0.00000 0.00000
Cl1 -0.00085 0.00028 -0.00071
Cl2 -0.00051 -0.00062 -0.00047
Cl3 -0.00020 -0.00212 -0.00106
Cl4 -0.00206 -0.00155 0.00171
Cl5 0.00125 -0.00030 -0.00201
Cl6 -0.00213 -0.00119 0.00282
Cl7 -0.00045 0.00040 -0.00053
Cl8 -0.00040 0.00079 -0.00014
Cl9 -0.00189 0.00308 -0.00108
Cl10 0.03930 0.00364 0.00265
Cl11 -0.00403 0.00162 0.00103
Cl12 0.00087 -0.00290 0.00116
Cl13 -0.00153 0.00256 -0.00038
Cl14 0.00014 -0.00006 0.00036
Cl15 -0.00376 -0.00218 0.00172
Cl16 -0.00143 -0.00472 -0.00156
Cl17 -0.00167 0.00106 0.00286
Cl18 0.00045 0.00028 0.00321
Cl19 -0.00225 -0.00015 -0.00058
Cl20 0.00181 0.00002 -0.00025
Cl21 -0.00552 -0.00398 -0.00728
Cl22 0.00280 -0.00236 -0.00157
Cl23 0.00320 -0.00059 0.00169
Cl24 -0.00667 0.00489 0.00646
Mn1 0.00190 -0.00225 -0.00137
Mn2 0.00655 0.00114 -0.00237
Co1 -0.00967 0.00170 -0.00122
Sr1 -0.00041 -0.00278 -0.00072
Sr2 -0.00494 0.00064 -0.00090
Sr3 0.00061 0.00245 0.00046
Sr4 -0.00188 0.00272 -0.00053
Sr5 -0.00749 -0.00226 -0.00061
Sr6 0.00173 -0.00031 -0.00097
Eu1 -0.00103 -0.00007 0.00142
Eu2 -0.00013 0.00151 -0.00069
Eu3 0.00027 0.00156 -0.00055

Cl10 moved by -0.00694 0.01330 0.00001
Cl1 -0.00069 0.00082 -0.00047
Cl2 -0.00003 -0.00092 -0.00046
Cl3 -0.00058 -0.00222 -0.00136
Cl4 0.00073 0.00148 0.00011
Cl5 0.00120 -0.00029 -0.00115
Cl6 -0.00060 -0.00244 0.00186
Cl7 0.00041 0.00041 -0.00030
Cl8 -0.00050 0.00048 -0.00019
Cl9 -0.00410 0.00416 -0.00226
Cl10 0.01478 -0.03776 -0.02026
Cl11 -0.00176 0.00043 0.00062
Cl12 0.00094 -0.00138 -0.00011
Cl13 -0.00232 0.00321 -0.00058
Cl14 -0.00099 0.00182 0.00460
Cl15 -0.00390 -0.00147 0.00149
Cl16 0.00340 0.00208 0.00152
Cl17 -0.00201 0.00124 0.00321
Cl18 0.00031 0.00033 0.00387
Cl19 -0.00207 0.00035 0.00003
Cl20 0.00160 0.00031 -0.00007
Cl21 0.00263 -0.00279 -0.00092
Cl22 0.00173 0.00580 -0.00103
Cl23 0.00176 -0.00315 0.00007
Cl24 -0.01047 0.00358 0.00705
Mn1 0.00416 -0.00319 -0.00130
Mn2 0.00461 0.00080 -0.00110
Co1 -0.00241 0.01866 0.01126
Sr1 -0.00078 0.00003 0.00079
Sr2 -0.00279 0.00329 -0.00118
Sr3 0.00107 0.00033 0.00023
Sr4 -0.00262 0.00025 0.00021
Sr5 -0.00151 0.00302 -0.00105
Sr6 0.00193 0.00041 -0.00117
Eu1 -0.00121 0.00007 0.00018
Eu2 -0.00067 0.00097 -0.00101
Eu3 0.00076 0.00122 -0.00116

Cl10 moved by 0.00694 -0.01330 -0.00001
Cl1 -0.00095 0.00030 -0.00107
Cl2 0.00041 -0.00071 -0.00043
Cl3 -0.00103 -0.00192 -0.00125
Cl4 -0.00032 0.00156 0.00068
Cl5 0.00075 0.00011 -0.00092
Cl6 -0.00110 -0.00124 0.00210
Cl7 0.00124 0.00026 -0.00082
Cl8 -0.00026 0.00073 -0.00107
Cl9 0.00362 -0.00595 0.00251
Cl10 -0.01285 0.03670 0.01593
Cl11 -0.00014 0.00129 0.00151
Cl12 0.00041 -0.00182 -0.00005
Cl13 0.00145 -0.00267 -0.00069
Cl14 -0.00136 -0.00320 -0.00546
Cl15 -0.00312 -0.00297 0.00209
Cl16 -0.00212 -0.00301 -0.00068
Cl17 -0.00150 0.00046 0.00272
Cl18 -0.00087 0.00124 0.00222
Cl19 -0.00073 -0.00017 -0.00123
Cl20 0.00201 -0.00043 -0.00026
Cl21 0.00271 0.00004 0.00107
Cl22 0.00153 -0.00640 -0.00213
Cl23 0.00141 0.00045 0.00334
Cl24 0.00683 -0.00539 -0.00636
Mn1 0.00150 0.00264 -0.00237
Mn2 0.00096 0.00090 -0.00206
Co1 -0.00071 -0.01399 -0.01340
Sr1 -0.00453 -0.00236 0.00368
Sr2 0.00589 -0.00217 0.00377
Sr3 -0.00057 0.00408 0.00034
Sr4 -0.00112 0.00324 -0.00067
Sr5 0.00141 -0.00182 -0.00307
Sr6 0.00222 -0.00074 0.00065
Eu1 -0.00119 -0.00063 0.00077
Eu2 -0.00070 0.00151 -0.00006
Eu3 0.00085 0.00203 0.00067

Cl10 moved by -0.00007 -0.00167 0.01491
Cl1 -0.00054 0.00084 0.00028
Cl2 0.00044 -0.00115 0.00077
Cl3 -0.00099 -0.00296 0.00116
Cl4 -0.00157 -0.00039 0.00066
Cl5 0.00062 -0.00016 0.00152
Cl6 -0.00120 -0.00216 0.00319
Cl7 0.00096 0.00141 0.00034
Cl8 -0.00037 0.00038 0.00087
Cl9 0.00225 -0.00455 -0.00014
Cl10 -0.00358 -0.01822 -0.06591
Cl11 -0.00094 0.00041 -0.00135
Cl12 0.00076 -0.00237 0.00107
Cl13 -0.00096 0.00125 -0.00193
Cl14 -0.00167 0.00534 0.00834
Cl15 -0.00356 -0.00148 0.00055
Cl16 0.00235 0.00145 -0.00090
Cl17 -0.00176 0.00102 0.00321
Cl18 -0.00064 0.00192 0.00458
Cl19 -0.00165 0.00072 0.00085
Cl20 0.00146 0.00032 0.00101
Cl21 0.01082 0.00066 0.00403
Cl22 0.00119 0.00273 -0.00347
Cl23 0.00098 -0.00481 0.01386
Cl24 -0.01101 0.00443 0.00417
Mn1 0.00334 -0.00184 0.00116
Mn2 0.00301 0.00023 0.00067
Co1 0.00244 0.01441 0.02177
Sr1 0.00212 -0.00203 0.00123
Sr2 0.00266 -0.00001 0.00518
Sr3 0.00014 0.00124 0.00052
Sr4 -0.00187 0.00271 0.00004
Sr5 -0.00439 -0.00181 0.00597
Sr6 0.00270 -0.00061 -0.00384
Eu1 -0.00145 -0.00038 -0.00277
Eu2 -0.00051 0.00096 -0.00262
Eu3 0.00042 0.00248 -0.00407

Cl10 moved by 0.00007 0.00167 -0.01491
Cl1 -0.00110 0.00029 -0.00183
Cl2 -0.00006 -0.00048 -0.00166
Cl3 -0.00063 -0.00120 -0.00374
Cl4 0.00195 0.00340 0.00013
Cl5 0.00134 -0.00001 -0.00358
Cl6 -0.00050 -0.00152 0.00078
Cl7 0.00071 -0.00071 -0.00145
Cl8 -0.00040 0.00084 -0.00212
Cl9 -0.00284 0.00288 0.00029
Cl10 0.00520 0.01770 0.06244
Cl11 -0.00097 0.00131 0.00347
Cl12 0.00058 -0.00082 -0.00123
Cl13 0.00016 -0.00078 0.00063
Cl14 -0.00070 -0.00658 -0.00908
Cl15 -0.00346 -0.00297 0.00303
Cl16 -0.00113 -0.00243 0.00169
Cl17 -0.00175 0.00067 0.00274
Cl18 0.00009 -0.00037 0.00153
Cl19 -0.00116 -0.00053 -0.00203
Cl20 0.00215 -0.00044 -0.00135
Cl21 -0.00563 -0.00344 -0.00391
Cl22 0.00209 -0.00317 0.00036
Cl23 0.00219 0.00221 -0.01081
Cl24 0.00731 -0.00622 -0.00333
Mn1 0.00233 0.00131 -0.00484
Mn2 0.00256 0.00147 -0.00384
Co1 -0.00566 -0.01087 -0.02479
Sr1 -0.00748 -0.00031 0.00334
Sr2 0.00079 0.00110 -0.00223
Sr3 0.00037 0.00318 0.00008
Sr4 -0.00188 0.00081 -0.00048
Sr5 0.00469 0.00326 -0.01035
Sr6 0.00143 0.00030 0.00331
Eu1 -0.00094 -0.00017 0.00370
Eu2 -0.00087 0.00151 0.00154
Eu3 0.00119 0.00074 0.00357

Cl11 moved by 0.01500 0.00000 0.00000
Cl1 -0.00081 0.00022 -0.00066
Cl2 -0.00058 -0.00082 -0.00021
Cl3 -0.00001 -0.00190 -0.00128
Cl4 0.00340 -0.00300 0.00263
Cl5 0.00080 -0.00034 -0.00216
Cl6 -0.00209 -0.00139 0.00229
Cl7 -0.00047 0.00070 -0.00011
Cl8 -0.00038 0.00081 0.00008
Cl9 0.00177 0.00352 -0.00114
Cl10 0.00404 -0.00007 -0.00233
Cl11 -0.04109 0.00551 0.00465
Cl12 0.00052 -0.00286 0.00108
Cl13 0.00102 0.00376 -0.00038
Cl14 0.00055 -0.00054 -0.00040
Cl15 -0.00420 -0.00352 0.00186
Cl16 0.00269 -0.00517 -0.00158
Cl17 -0.00181 0.00109 0.00290
Cl18 0.00047 0.00058 0.00304
Cl19 -0.00178 -0.00014 -0.00100
Cl20 0.00178 0.00001 -0.00024
Cl21 0.01007 -0.00315 -0.00601
Cl22 0.00199 -0.00023 -0.00165
Cl23 0.00285 -0.00068 0.00232
Cl24 0.00259 0.00389 0.00608
Mn1 0.00320 -0.00247 -0.00127
Mn2 0.00782 -0.00122 -0.00225
Co1 -0.00491 0.00268 -0.00155
Sr1 -0.00138 -0.00291 0.00176
Sr2 0.00907 0.00062 -0.00195
Sr3 0.00053 0.00307 0.00012
Sr4 -0.00236 0.00222 -0.00008
Sr5 0.00555 -0.00100 -0.00161
Sr6 0.00232 -0.00034 -0.00098
Eu1 -0.00129 -0.00006 0.00127
Eu2 -0.00011 0.00126 -0.00084
Eu3 0.00024 0.00185 -0.00043

Cl11 moved by -0.01500 0.00000 0.00000
Cl1 -0.00083 0.00090 -0.00088
Cl2 0.00095 -0.00081 -0.00069
Cl3 -0.00160 -0.00224 -0.00132
Cl4 -0.00296 0.00595 -0.00180
Cl5 0.00116 0.00017 0.00012
Cl6 0.00040 -0.00232 0.00174
Cl7 0.00212 -0.00003 -0.00102
Cl8 -0.00038 0.00041 -0.00132
Cl9 -0.00239 -0.00521 0.00133
Cl10 -0.00216 -0.00149 -0.00255
Cl11 0.03954 -0.00401 -0.00285
Cl12 0.00083 -0.00031 -0.00126
Cl13 -0.00182 -0.00322 -0.00090
Cl14 -0.00289 -0.00085 -0.00055
Cl15 -0.00282 -0.00088 0.00172
Cl16 -0.00146 0.00428 0.00243
Cl17 -0.00170 0.00061 0.00304
Cl18 -0.00102 0.00098 0.00306
Cl19 -0.00103 0.00033 -0.00018
Cl20 0.00183 -0.00012 -0.00010
Cl21 -0.00472 0.00036 0.00600
Cl22 0.00130 -0.00027 -0.00148
Cl23 0.00030 -0.00201 0.00105
Cl24 -0.00636 -0.00570 -0.00533
Mn1 0.00244 0.00193 -0.00240
Mn2 -0.00227 0.00293 -0.00092
Co1 0.00201 0.00228 0.00007
Sr1 -0.00363 0.00059 0.00295
Sr2 -0.00632 0.00049 0.00492
Sr3 -0.00001 0.00134 0.00047
Sr4 -0.00140 0.00128 -0.00039
Sr5 -0.00594 0.00249 -0.00281
Sr6 0.00181 0.00002 0.00045
Eu1 -0.00109 -0.00050 -0.00031
Eu2 -0.00127 0.00123 -0.00023
Eu3 0.00138 0.00138 -0.00005

Cl11 moved by -0.00694 0.01330 0.00001
Cl1 -0.00098 0.00114 -0.00059
Cl2 0.00063 -0.00095 -0.00086
Cl3 -0.00130 -0.00234 -0.00136
Cl4 -0.00400 0.00583 -0.00232
Cl5 0.00093 -0.00007 -0.00013
Cl6 0.00002 -0.00342 0.00046
Cl7 0.00174 0.00221 0.00322
Cl8 -0.00025 0.00031 -0.00071
Cl9 0.00212 0.00050 -0.00116
Cl10 -0.00116 -0.00189 -0.00297
Cl11 0.02204 -0.03957 -0.01925
Cl12 0.00054 -0.00016 -0.00122
Cl13 0.00128 0.00180 -0.00059
Cl14 -0.00213 -0.00070 -0.00026
Cl15 -0.00260 0.00337 0.00149
Cl16 -0.00439 0.00691 0.00352
Cl17 -0.00145 0.00103 0.00326
Cl18 -0.00036 0.00128 0.00365
Cl19 -0.00120 0.00047 0.00057
Cl20 0.00200 0.00023 0.00003
Cl21 -0.00449 -0.00082 0.00489
Cl22 0.00168 0.00043 -0.00181
Cl23 0.00017 -0.00267 0.00108
Cl24 0.00234 -0.00188 0.00158
Mn1 0.00119 -0.00134 -0.00167
Mn2 -0.00317 0.01663 0.01065
Co1 -0.00006 0.00252 0.00047
Sr1 -0.00400 0.00197 0.00250
Sr2 -0.00075 0.00309 0.00148
Sr3 0.00068 -0.00026 0.00097
Sr4 -0.00217 -0.00080 -0.00045
Sr5 -0.00391 0.00474 -0.00171
Sr6 0.00197 0.00057 -0.00051
Eu1 -0.00109 -0.00009 -0.00052
Eu2 -0.00115 0.00082 -0.00111
Eu3 0.00129 0.00108 -0.00060

Cl11 moved by 0.00694 -0.01330 -0.00001
Cl1 -0.00066 -0.00002 -0.00095
Cl2 -0.00026 -0.00067 -0.00004
Cl3 -0.00031 -0.00180 -0.00125
Cl4 0.00451 -0.00289 0.00319
Cl5 0.00103 -0.00010 -0.00194
Cl6 -0.00171 -0.00027 0.00351
Cl7 -0.00007 -0.00156 -0.00431
Cl8 -0.00051 0.00091 -0.00056
Cl9 -0.00274 -0.00212 0.00133
Cl10 0.00308 0.00033 -0.00188
Cl11 -0.02370 0.04168 0.02256
Cl12 0.00081 -0.00301 0.00103
Cl13 -0.00209 -0.00132 -0.00069
Cl14 -0.00022 -0.00072 -0.00069
Cl15 -0.00444 -0.00791 0.00209
Cl16 0.00549 -0.00766 -0.00259
Cl17 -0.00206 0.00066 0.00267
Cl18 -0.00019 0.00028 0.00246
Cl19 -0.00161 -0.00028 -0.00176
Cl20 0.00162 -0.00035 -0.00037
Cl21 0.00983 -0.00191 -0.00482
Cl22 0.00162 -0.00094 -0.00132
Cl23 0.00297 -0.00002 0.00228
Cl24 -0.00607 0.00018 -0.00067
Mn1 0.00449 0.00081 -0.00202
Mn2 0.00888 -0.01564 -0.01494
Co1 -0.00283 0.00244 -0.00196
Sr1 -0.00122 -0.00430 0.00201
Sr2 0.00375 -0.00202 0.00115
Sr3 -0.00015 0.00467 -0.00041
Sr4 -0.00161 0.00431 -0.00002
Sr5 0.00344 -0.00326 -0.00276
Sr6 0.00217 -0.00089 0.00000
Eu1 -0.00129 -0.00047 0.00148
Eu2 -0.00023 0.00165 0.00006
Eu3 0.00032 0.00216 0.00014

Cl11 moved by -0.00007 -0.00167 0.01491
Cl1 -0.00104 0.00079 0.00023
Cl2 0.00033 -0.00203 0.00239
Cl3 -0.00098 -0.00238 -0.00017
Cl4 0.00266 -0.00115 0.00083
Cl5 0.00118 -0.00006 0.00139
Cl6 -0.00060 -0.00451 0.01040
Cl7 0.00112 0.00550 0.00661
Cl8 -0.00035 0.00044 0.00090
Cl9 -0.00290 -0.00428 -0.00027
Cl10 0.00108 -0.00116 -0.00484
Cl11 0.00258 -0.01542 -0.05511
Cl12 0.00059 -0.00239 0.00115
Cl13 0.00005 0.00131 -0.00218
Cl14 -0.00115 0.00060 0.00026
Cl15 -0.00312 0.00018 0.00034
Cl16 -0.00078 0.00114 -0.00112
Cl17 -0.00177 0.00105 0.00325
Cl18 -0.00002 0.00148 0.00445
Cl19 -0.00134 0.00070 0.00114
Cl20 0.00206 0.00020 0.00088
Cl21 -0.00530 0.00011 0.00390
Cl22 0.00176 0.00071 -0.00282
Cl23 0.00177 -0.00179 0.00287
Cl24 0.00735 0.00392 0.00479
Mn1 0.00238 -0.00184 0.00104
Mn2 0.00003 0.01245 0.01534
Co1 -0.00162 0.00207 0.00123
Sr1 -0.00495 -0.00202 0.00369
Sr2 -0.00124 -0.00002 0.00717
Sr3 0.00032 0.00326 0.00063
Sr4 -0.00186 0.00101 0.00023
Sr5 0.00289 -0.00066 0.00457
Sr6 0.00180 -0.00034 -0.00380
Eu1 -0.00119 -0.00020 -0.00282
Eu2 -0.00032 0.00206 -0.00418
Eu3 0.00059 0.00125 -0.00240

Cl11 moved by 0.00007 0.00167 -0.01491
Cl1 -0.00061 0.00034 -0.00178
Cl2 0.00004 0.00037 -0.00324
Cl3 -0.00064 -0.00177 -0.00244
Cl4 -0.00224 0.00416 -0.00005
Cl5 0.00076 -0.00010 -0.00344
Cl6 -0.00111 0.00090 -0.00664
Cl7 0.00055 -0.00469 -0.00757
Cl8 -0.00040 0.00078 -0.00215
Cl9 0.00227 0.00262 0.00041
Cl10 0.00087 -0.00039 -0.00003
Cl11 -0.00417 0.01792 0.05790
Cl12 0.00076 -0.00080 -0.00131
Cl13 -0.00088 -0.00085 0.00087
Cl14 -0.00121 -0.00198 -0.00122
Cl15 -0.00389 -0.00459 0.00324
Cl16 0.00205 -0.00212 0.00191
Cl17 -0.00174 0.00065 0.00269
Cl18 -0.00053 0.00009 0.00166
Cl19 -0.00146 -0.00051 -0.00231
Cl20 0.00156 -0.00031 -0.00122
Cl21 0.01067 -0.00289 -0.00379
Cl22 0.00153 -0.00122 -0.00030
Cl23 0.00139 -0.00089 0.00051
Cl24 -0.01124 -0.00573 -0.00396
Mn1 0.00326 0.00132 -0.00473
Mn2 0.00580 -0.01182 -0.01943
Co1 -0.00126 0.00288 -0.00274
Sr1 -0.00018 -0.00029 0.00095
Sr2 0.00392 0.00112 -0.00419
Sr3 0.00019 0.00117 -0.00002
Sr4 -0.00188 0.00249 -0.00067
Sr5 -0.00326 0.00209 -0.00895
Sr6 0.00235 0.00003 0.00327
Eu1 -0.00122 -0.00035 0.00377
Eu2 -0.00106 0.00039 0.00309
Eu3 0.00102 0.00198 0.00191

Cl12 moved by 0.01500 0.00000 0.00000
Cl1 -0.00197 0.00052 -0.00076
Cl2 0.00017 -0.00097 -0.00035
Cl3 -0.00075 -0.00201 -0.00145
Cl4 -0.00012 0.00148 0.00039
Cl5 -0.00138 0.00004 -0.00090
Cl6 0.00079 -0.00838 0.00169
Cl7 0.00069 -0.00003 -0.00221
Cl8 0.00247 0.00053 -0.00075
Cl9 0.00036 -0.00089 0.00006
Cl10 0.00077 -0.00058 -0.00232
Cl11 -0.00111 0.00063 0.00095
Cl12 -0.04566 0.00132 0.00243
Cl13 0.00006 0.00028 -0.00065
Cl14 -0.00128 -0.00028 0.00081
Cl15 0.00024 -0.00478 -0.00227
Cl16 0.00015 -0.00046 0.00045
Cl17 0.00083 0.00091 0.00301
Cl18 0.00377 0.00727 0.00183
Cl19 0.00313 -0.00748 0.00120
Cl20 0.00325 -0.00038 0.00000
Cl21 0.00270 -0.00142 0.00006
Cl22 0.00490 0.00241 0.00180
Cl23 0.00287 0.00468 0.00141
Cl24 -0.00143 -0.00095 0.00044
Mn1 0.00002 -0.00022 -0.00201
Mn2 0.00262 0.00358 -0.00149
Co1 -0.00180 -0.00018 -0.00039
Sr1 -0.00326 -0.00113 0.00229
Sr2 0.00206 0.00060 0.00128
Sr3 0.00039 0.00242 0.00083
Sr4 -0.00188 0.00151 -0.00073
Sr5 0.00371 0.00029 -0.00197
Sr6 0.00161 0.00002 -0.00018
Eu1 -0.00051 -0.00014 0.00051
Eu2 0.01302 -0.00056 -0.00837
Eu3 0.01058 0.00233 0.00536

Cl12 moved by -0.01500 0.00000 0.00000
Cl1 0.00033 0.00059 -0.00077
Cl2 0.00021 -0.00066 -0.00055
Cl3 -0.00086 -0.00213 -0.00116
Cl4 0.00053 0.00155 0.00041
Cl5 0.00333 -0.00015 -0.00108
Cl6 -0.00250 0.00465 0.00228
Cl7 0.00095 0.00070 0.00106
Cl8 -0.00323 0.00066 -0.00051
Cl9 -0.00097 -0.00074 0.00011
Cl10 0.00118 -0.00096 -0.00255
Cl11 -0.00081 0.00109 0.00117
Cl12 0.04688 -0.00466 -0.00112
Cl13 -0.00088 0.00020 -0.00064
Cl14 -0.00106 -0.00113 -0.00179
Cl15 -0.00730 0.00038 0.00595
Cl16 0.00109 -0.00049 0.00036
Cl17 -0.00434 0.00080 0.00294
Cl18 -0.00427 -0.00558 0.00424
Cl19 -0.00600 0.00780 -0.00244
Cl20 0.00036 0.00027 -0.00035
Cl21 0.00259 -0.00133 0.00007
Cl22 -0.00158 -0.00287 -0.00484
Cl23 0.00029 -0.00741 0.00197
Cl24 -0.00235 -0.00078 0.00042
Mn1 0.00564 -0.00032 -0.00168
Mn2 0.00295 -0.00186 -0.00168
Co1 -0.00108 0.00513 -0.00111
Sr1 -0.00204 -0.00120 0.00219
Sr2 0.00104 0.00046 0.00127
Sr3 0.00011 0.00201 -0.00024
Sr4 -0.00186 0.00199 0.00027
Sr5 -0.00378 0.00104 -0.00230
Sr6 0.00253 -0.00036 -0.00034
Eu1 -0.00189 -0.00039 0.00044
Eu2 -0.01349 0.00286 0.00653
Eu3 -0.00973 0.00080 -0.00652

Cl12 moved by -0.00694 0.01330 0.00001
Cl1 -0.00033 0.00138 -0.00306
Cl2 -0.00007 -0.00034 -0.00070
Cl3 -0.00057 -0.00173 -0.00144
Cl4 0.00034 0.00182 0.00025
Cl5 0.00210 0.00337 0.00603
Cl6 -0.00513 0.00639 0.00328
Cl7 0.00076 0.00027 -0.00008
Cl8 -0.00173 0.00028 -0.00066
Cl9 -0.00060 -0.00038 0.00032
Cl10 0.00221 -0.00004 -0.00307
Cl11 -0.00201 0.00180 0.00050
Cl12 0.02476 -0.05610 0.00768
Cl13 -0.00066 -0.00011 -0.00053
Cl14 -0.00097 -0.00118 -0.00139
Cl15 -0.00711 -0.00083 0.00547
Cl16 0.00084 -0.00152 -0.00099
Cl17 -0.00300 0.00060 0.00305
Cl18 0.00310 0.00316 0.00245
Cl19 -0.01006 0.01046 -0.00337
Cl20 0.00112 -0.00007 -0.00045
Cl21 0.00276 -0.00054 0.00019
Cl22 0.00201 -0.00091 -0.00145
Cl23 0.00394 0.00117 0.00237
Cl24 -0.00218 0.00029 0.00064
Mn1 0.00410 -0.00025 -0.00174
Mn2 0.00388 -0.00293 -0.00282
Co1 -0.00201 0.00122 -0.00149
Sr1 -0.00234 -0.00119 0.00269
Sr2 0.00133 0.00016 0.00151
Sr3 0.00025 0.00233 0.00037
Sr4 -0.00189 0.00215 0.00030
Sr5 -0.00239 0.02600 -0.01941
Sr6 0.00240 -0.00269 -0.00046
Eu1 -0.00159 -0.00305 0.00078
Eu2 -0.01090 0.00598 0.00556
Eu3 -0.00034 0.00499 -0.00032

Cl12 moved by 0.00694 -0.01330 -0.00001
Cl1 -0.00131 -0.00027 0.00150
Cl2 0.00044 -0.00128 -0.00019
Cl3 -0.00104 -0.00241 -0.00116
Cl4 0.00007 0.00121 0.00055
Cl5 -0.00017 -0.00352 -0.00815
Cl6 0.00356 -0.01028 0.00066
Cl7 0.00089 0.00040 -0.00103
Cl8 0.00097 0.00095 -0.00060
Cl9 -0.00002 -0.00126 -0.00015
Cl10 -0.00030 -0.00152 -0.00178
Cl11 0.00011 -0.00009 0.00163
Cl12 -0.02333 0.05375 -0.00837
Cl13 -0.00015 0.00060 -0.00076
Cl14 -0.00138 -0.00023 0.00044
Cl15 0.00002 -0.00362 -0.00180
Cl16 0.00040 0.00058 0.00183
Cl17 -0.00051 0.00109 0.00288
Cl18 -0.00363 -0.00161 0.00365
Cl19 0.00693 -0.00997 0.00203
Cl20 0.00250 -0.00005 0.00012
Cl21 0.00255 -0.00219 -0.00006
Cl22 0.00126 0.00039 -0.00169
Cl23 -0.00080 -0.00383 0.00100
Cl24 -0.00162 -0.00203 0.00022
Mn1 0.00157 -0.00027 -0.00194
Mn2 0.00171 0.00464 -0.00037
Co1 -0.00088 0.00373 0.00001
Sr1 -0.00296 -0.00116 0.00176
Sr2 0.00177 0.00090 0.00101
Sr3 0.00025 0.00210 0.00020
Sr4 -0.00186 0.00135 -0.00077
Sr5 0.00223 -0.02578 0.01626
Sr6 0.00178 0.00234 -0.00004
Eu1 -0.00083 0.00248 0.00020
Eu2 0.00987 -0.00347 -0.00691
Eu3 0.00189 -0.00173 -0.00018

Cl12 moved by -0.00007 -0.00167 0.01491
Cl1 -0.00071 -0.00172 0.00358
Cl2 -0.00002 -0.00056 0.00013
Cl3 -0.00060 -0.00175 -0.00071
Cl4 0.00025 0.00145 0.00134
Cl5 0.00097 0.00902 0.00908
Cl6 0.00045 -0.00271 -0.00098
Cl7 0.00076 0.00041 0.00096
Cl8 -0.00047 0.00269 -0.00010
Cl9 -0.00036 -0.00047 0.00131
Cl10 -0.00043 -0.00157 -0.00129
Cl11 0.00036 0.00010 0.00231
Cl12 0.00232 0.01574 -0.05773
Cl13 -0.00042 -0.00016 0.00010
Cl14 -0.00112 -0.00062 0.00097
Cl15 -0.00814 0.00058 0.00514
Cl16 0.00062 0.00013 0.00352
Cl17 -0.00177 0.00042 0.00089
Cl18 -0.00300 -0.00261 0.00211
Cl19 0.00167 -0.00371 -0.00154
Cl20 0.00195 -0.00072 0.00055
Cl21 0.00259 -0.00138 -0.00061
Cl22 0.00542 0.00243 0.00086
Cl23 0.00034 -0.00249 -0.00087
Cl24 -0.00184 -0.00163 -0.00046
Mn1 0.00300 0.00070 -0.00106
Mn2 0.00246 0.00023 0.00060
Co1 -0.00106 0.00236 0.00149
Sr1 -0.00270 -0.00151 0.00010
Sr2 0.00161 0.00069 -0.00257
Sr3 0.00013 0.00233 -0.00271
Sr4 -0.00186 0.00178 -0.00303
Sr5 0.00048 -0.02145 0.01576
Sr6 0.00206 -0.00050 0.00140
Eu1 -0.00116 0.00106 0.00163
Eu2 -0.00893 0.00164 0.01033
Eu3 0.00714 0.00176 0.00951

Cl12 moved by 0.00007 0.00167 -0.01491
Cl1 -0.00094 0.00291 -0.00523
Cl2 0.00039 -0.00108 -0.00101
Cl3 -0.00102 -0.00239 -0.00189
Cl4 0.00016 0.00158 -0.00054
Cl5 0.00098 -0.00941 -0.01133
Cl6 -0.00218 -0.00091 0.00493
Cl7 0.00090 0.00026 -0.00206
Cl8 -0.00028 -0.00148 -0.00116
Cl9 -0.00026 -0.00117 -0.00114
Cl10 0.00234 0.00001 -0.00357
Cl11 -0.00225 0.00161 -0.00018
Cl12 -0.00098 -0.01755 0.05761
Cl13 -0.00039 0.00065 -0.00139
Cl14 -0.00124 -0.00079 -0.00191
Cl15 0.00101 -0.00497 -0.00149
Cl16 0.00063 -0.00108 -0.00266
Cl17 -0.00174 0.00127 0.00504
Cl18 0.00244 0.00417 0.00402
Cl19 -0.00448 0.00388 0.00038
Cl20 0.00166 0.00060 -0.00088
Cl21 0.00269 -0.00136 0.00073
Cl22 -0.00206 -0.00288 -0.00394
Cl23 0.00284 -0.00014 0.00422
Cl24 -0.00195 -0.00012 0.00130
Mn1 0.00267 -0.00121 -0.00261
Mn2 0.00310 0.00148 -0.00373
Co1 -0.00181 0.00260 -0.00295
Sr1 -0.00260 -0.00083 0.00436
Sr2 0.00149 0.00037 0.00511
Sr3 0.00040 0.00209 0.00328
Sr4 -0.00190 0.00173 0.00256
Sr5 -0.00052 0.02147 -0.01924
Sr6 0.00209 0.00018 -0.00194
Eu1 -0.00123 -0.00161 -0.00069
Eu2 0.00811 0.00073 -0.01169
Eu3 -0.00605 0.00139 -0.01030

Cl13 moved by 0.01500 0.00000 0.00000
Cl1 0.00023 0.00059 -0.00083
Cl2 0.00012 -0.00026 -0.00028
Cl3 -0.00100 -0.00290 -0.00168
Cl4 0.00139 0.00124 0.00049
Cl5 0.00172 -0.00012 -0.00100
Cl6 -0.00080 -0.00170 0.00213
Cl7 0.00417 0.00314 -0.00622
Cl8 -0.00068 0.00058 -0.00061
Cl9 -0.00261 0.00032 0.00039
Cl10 0.00209 -0.00233 -0.00316
Cl11 0.00046 0.00348 0.00183
Cl12 0.00114 -0.00164 -0.00010
Cl13 -0.01935 -0.00065 0.00419
Cl14 0.00246 -0.00334 0.00433
Cl15 0.00057 0.00402 -0.00180
Cl16 0.00246 -0.00032 0.00037
Cl17 -0.00263 0.00087 0.00269
Cl18 -0.00032 0.00072 0.00339
Cl19 -0.00140 0.00023 -0.00095
Cl20 0.00093 0.00007 0.00008
Cl21 0.00301 -0.00141 0.00009
Cl22 0.00387 -0.00586 0.00159
Cl23 0.00163 -0.00142 0.00155
Cl24 -0.00216 -0.00079 0.00041
Mn1 0.00594 0.00093 -0.00326
Mn2 0.00312 -0.00168 -0.00150
Co1 -0.00082 0.00456 -0.00087
Sr1 -0.00066 -0.00133 0.00231
Sr2 -0.00033 0.00036 0.00134
Sr3 -0.00190 -0.00073 -0.00222
Sr4 0.00007 0.00254 -0.00002
Sr5 -0.00178 0.00045 -0.00238
Sr6 0.00225 -0.00024 -0.00023
Eu1 -0.00142 -0.00023 0.00055
Eu2 -0.00055 0.00134 0.00028
Eu3 0.00076 0.00148 -0.00091

Cl13 moved by -0.01500 0.00000 0.00000
Cl1 -0.00188 0.00053 -0.00071
Cl2 0.00025 -0.00136 -0.00061
Cl3 -0.00060 -0.00123 -0.00092
Cl4 -0.00099 0.00181 0.00030
Cl5 0.00023 -0.00005 -0.00106
Cl6 -0.00090 -0.00198 0.00184
Cl7 -0.00255 -0.00251 0.00520
Cl8 -0.00007 0.00065 -0.00065
Cl9 0.00199 -0.00207 -0.00025
Cl10 -0.00015 0.00075 -0.00170
Cl11 -0.00238 -0.00181 0.00029
Cl12 0.00020 -0.00155 -0.00007
Cl13 0.01870 0.00109 -0.00597
Cl14 -0.00477 0.00189 -0.00519
Cl15 -0.00755 -0.00837 0.00531
Cl16 -0.00123 -0.00063 0.00047
Cl17 -0.00088 0.00082 0.00328
Cl18 -0.00023 0.00084 0.00271
Cl19 -0.00141 -0.00004 -0.00024
Cl20 0.00268 -0.00020 -0.00043
Cl21 0.00227 -0.00133 0.00004
Cl22 -0.00059 0.00542 -0.00476
Cl23 0.00152 -0.00125 0.00183
Cl24 -0.00163 -0.00095 0.00045
Mn1 -0.00032 -0.00165 -0.00021
Mn2 0.00246 0.00337 -0.00166
Co1 -0.00206 0.00039 -0.00062
Sr1 -0.00465 -0.00093 0.00211
Sr2 0.00342 0.00072 0.00121
Sr3 0.00253 0.00521 0.00285
Sr4 -0.00408 0.00116 -0.00027
Sr5 0.00172 0.00078 -0.00177
Sr6 0.00189 -0.00008 -0.00029
Eu1 -0.00097 -0.00033 0.00040
Eu2 -0.00084 0.00113 -0.00135
Eu3 0.00086 0.00175 0.00043

Cl13 moved by -0.00694 0.01330 0.00001
Cl1 -0.00137 0.00013 -0.00062
Cl2 0.00090 -0.00050 -0.00029
Cl3 -0.00131 -0.00101 -0.00078
Cl4 -0.00050 0.00460 0.00101
Cl5 0.00068 0.00026 -0.00153
Cl6 -0.00079 -0.00170 0.00190
Cl7 0.00289 -0.00100 -0.00184
Cl8 -0.00028 0.00050 -0.00215
Cl9 0.00191 0.01790 0.00597
Cl10 -0.00156 0.00179 -0.00100
Cl11 0.00147 0.00280 0.00203
Cl12 0.00049 -0.00191 -0.00047
Cl13 0.00764 -0.06999 0.03198
Cl14 -0.00613 0.00045 -0.00555
Cl15 0.00007 -0.00129 0.00114
Cl16 -0.00022 -0.00116 0.00061
Cl17 -0.00124 0.00002 0.00045
Cl18 -0.00039 0.00088 0.00245
Cl19 -0.00127 0.00014 -0.00076
Cl20 0.00231 -0.00060 0.00023
Cl21 0.00228 -0.00079 0.00007
Cl22 -0.00445 0.00760 -0.00601
Cl23 0.00151 -0.00110 0.00175
Cl24 -0.00154 0.00060 0.00020
Mn1 0.00234 0.02362 -0.02262
Mn2 0.00220 -0.00087 -0.00190
Co1 -0.00167 -0.00117 -0.00057
Sr1 -0.00394 0.00744 -0.00381
Sr2 0.00223 -0.00249 0.00062
Sr3 -0.00068 0.00640 -0.00014
Sr4 -0.00305 0.00632 -0.00053
Sr5 0.00054 0.00129 -0.00285
Sr6 0.00190 -0.00062 -0.00006
Eu1 -0.00101 -0.00088 0.00062
Eu2 -0.00048 0.00193 0.00080
Eu3 0.00055 0.00242 0.00167

Cl13 moved by 0.00694 -0.01330 -0.00001
Cl1 -0.00028 0.00099 -0.00092
Cl2 -0.00053 -0.00114 -0.00060
Cl3 -0.00029 -0.00313 -0.00182
Cl4 0.00089 -0.00161 -0.00022
Cl5 0.00128 -0.00043 -0.00053
Cl6 -0.00091 -0.00197 0.00207
Cl7 -0.00119 0.00173 0.00067
Cl8 -0.00048 0.00074 0.00091
Cl9 -0.00243 -0.01912 -0.00568
Cl10 0.00355 -0.00339 -0.00389
Cl11 -0.00339 -0.00109 0.00008
Cl12 0.00085 -0.00128 0.00031
Cl13 -0.00839 0.06947 -0.03291
Cl14 0.00385 -0.00185 0.00469
Cl15 -0.00714 -0.00323 0.00248
Cl16 0.00147 0.00022 0.00022
Cl17 -0.00227 0.00168 0.00555
Cl18 -0.00016 0.00068 0.00365
Cl19 -0.00154 0.00004 -0.00043
Cl20 0.00130 0.00048 -0.00059
Cl21 0.00299 -0.00196 0.00006
Cl22 0.00762 -0.00799 0.00279
Cl23 0.00165 -0.00158 0.00163
Cl24 -0.00224 -0.00236 0.00066
Mn1 0.00357 -0.02310 0.01764
Mn2 0.00339 0.00262 -0.00126
Co1 -0.00122 0.00613 -0.00090
Sr1 -0.00139 -0.01056 0.00880
Sr2 0.00085 0.00354 0.00191
Sr3 0.00128 -0.00194 0.00077
Sr4 -0.00110 -0.00251 0.00033
Sr5 -0.00061 -0.00009 -0.00131
Sr6 0.00223 0.00031 -0.00046
Eu1 -0.00138 0.00033 0.00033
Eu2 -0.00090 0.00053 -0.00187
Eu3 0.00107 0.00081 -0.00216

Cl13 moved by -0.00007 -0.00167 0.01491
Cl1 -0.00090 0.00085 -0.00004
Cl2 -0.00002 -0.00099 -0.00009
Cl3 -0.00060 -0.00207 -0.00085
Cl4 -0.00004 0.00009 -0.00111
Cl5 0.00088 -0.00036 0.00020
Cl6 -0.00076 -0.00192 0.00261
Cl7 -0.00574 -0.00277 0.00609
Cl8 -0.00034 0.00083 0.00116
Cl9 -0.00033 -0.00074 -0.00403
Cl10 0.00095 -0.00108 -0.00385
Cl11 -0.00107 0.00065 -0.00060
Cl12 0.00066 -0.00143 0.00072
Cl13 0.00482 0.04739 -0.05533
Cl14 0.00416 -0.00301 0.00374
Cl15 -0.00938 -0.00704 0.00292
Cl16 0.00054 -0.00051 -0.00088
Cl17 -0.00215 0.00062 0.01118
Cl18 -0.00019 0.00086 0.00415
Cl19 -0.00142 0.00014 0.00051
Cl20 0.00210 0.00114 0.00379
Cl21 0.00279 -0.00169 0.00042
Cl22 0.00679 -0.00599 0.00000
Cl23 0.00147 -0.00146 0.00224
Cl24 -0.00208 -0.00256 0.00094
Mn1 0.00182 -0.02179 0.02268
Mn2 0.00293 0.00299 -0.00201
Co1 -0.00118 0.00453 -0.00154
Sr1 -0.00248 -0.00840 0.00989
Sr2 0.00170 0.00225 0.00287
Sr3 -0.00151 -0.00042 0.00300
Sr4 -0.00216 0.00015 0.00431
Sr5 -0.00011 0.00028 -0.00147
Sr6 0.00211 -0.00041 -0.00217
Eu1 -0.00122 -0.00010 -0.00109
Eu2 -0.00169 0.00072 -0.00447
Eu3 0.00166 0.00123 -0.00387

Cl13 moved by 0.00007 0.00167 -0.01491
Cl1 -0.00075 0.00028 -0.00151
Cl2 0.00040 -0.00064 -0.00081
Cl3 -0.00101 -0.00208 -0.00177
Cl4 0.00044 0.00292 0.00190
Cl5 0.00107 0.00018 -0.00226
Cl6 -0.00094 -0.00176 0.00136
Cl7 0.00723 0.00336 -0.00708
Cl8 -0.00042 0.00039 -0.00243
Cl9 -0.00029 -0.00102 0.00417
Cl10 0.00097 -0.00047 -0.00100
Cl11 -0.00080 0.00109 0.00275
Cl12 0.00069 -0.00176 -0.00089
Cl13 -0.00567 -0.04830 0.05492
Cl14 -0.00641 0.00155 -0.00464
Cl15 0.00241 0.00263 0.00068
Cl16 0.00071 -0.00044 0.00172
Cl17 -0.00135 0.00110 -0.00539
Cl18 -0.00037 0.00071 0.00196
Cl19 -0.00138 0.00005 -0.00170
Cl20 0.00152 -0.00123 -0.00406
Cl21 0.00249 -0.00105 -0.00029
Cl22 -0.00355 0.00553 -0.00312
Cl23 0.00169 -0.00122 0.00114
Cl24 -0.00170 0.00082 -0.00007
Mn1 0.00395 0.02317 -0.02769
Mn2 0.00265 -0.00129 -0.00116
Co1 -0.00170 0.00042 0.00003
Sr1 -0.00280 0.00555 -0.00519
Sr2 0.00140 -0.00117 -0.00030
Sr3 0.00209 0.00488 -0.00236
Sr4 -0.00171 0.00344 -0.00471
Sr5 0.00005 0.00094 -0.00271
Sr6 0.00203 0.00008 0.00165
Eu1 -0.00118 -0.00045 0.00205
Eu2 0.00033 0.00176 0.00341
Eu3 -0.00006 0.00201 0.00340

Cl14 moved by 0.01500 0.00000 0.00000
Cl1 0.00302 0.00551 0.00165
Cl2 0.00100 -0.00098 -0.00028
Cl3 -0.00149 -0.00224 -0.00129
Cl4 -0.00014 0.00401 0.00054
Cl5 0.00851 -0.00497 0.00733
Cl6 -0.00013 -0.00207 0.00221
Cl7 0.00290 0.00014 -0.00082
Cl8 0.00545 0.00501 -0.00795
Cl9 -0.00060 -0.00245 -0.00048
Cl10 -0.00035 -0.00125 -0.00296
Cl11 0.00077 0.00068 0.00107
Cl12 0.00056 -0.00142 -0.00001
Cl13 0.00318 -0.00348 0.00423
Cl14 -0.07384 -0.00404 -0.00129
Cl15 -0.00379 -0.00231 0.00178
Cl16 0.00764 0.00325 -0.00707
Cl17 -0.00196 0.00073 0.00312
Cl18 -0.00004 0.00074 0.00303
Cl19 -0.00154 0.00010 -0.00060
Cl20 0.00600 -0.00640 -0.00417
Cl21 0.00263 -0.00142 0.00007
Cl22 0.00203 -0.00043 -0.00155
Cl23 0.00125 -0.00151 0.00168
Cl24 -0.00185 -0.00095 0.00051
Mn1 0.00308 0.00149 -0.00254
Mn2 0.00271 0.00098 -0.00169
Co1 -0.00137 0.00274 -0.00066
Sr1 0.01892 0.01073 0.00988
Sr2 0.01610 -0.00786 -0.00177
Sr3 0.00252 0.00260 0.00031
Sr4 -0.00371 0.00152 -0.00024
Sr5 0.00002 0.00142 -0.00100
Sr6 0.00226 0.00218 -0.00007
Eu1 -0.00109 -0.00251 0.00022
Eu2 -0.00340 0.00107 -0.00048
Eu3 0.00475 0.00138 -0.00070

Cl14 moved by -0.01500 0.00000 0.00000
Cl1 -0.00463 -0.00430 -0.00315
Cl2 -0.00062 -0.00066 -0.00061
Cl3 -0.00012 -0.00189 -0.00132
Cl4 0.00054 -0.00103 0.00026
Cl5 -0.00644 0.00469 -0.00920
Cl6 -0.00157 -0.00161 0.00175
Cl7 -0.00125 0.00055 -0.00028
Cl8 -0.00629 -0.00388 0.00684
Cl9 -0.00001 0.00079 0.00064
Cl10 0.00227 -0.00029 -0.00187
Cl11 -0.00267 0.00104 0.00104
Cl12 0.00078 -0.00176 -0.00017
Cl13 -0.00405 0.00401 -0.00561
Cl14 0.07168 0.00420 0.00099
Cl15 -0.00323 -0.00214 0.00181
Cl16 -0.00628 -0.00411 0.00773
Cl17 -0.00154 0.00096 0.00281
Cl18 -0.00051 0.00082 0.00308
Cl19 -0.00126 0.00007 -0.00060
Cl20 -0.00241 0.00640 0.00390
Cl21 0.00266 -0.00132 0.00006
Cl22 0.00126 -0.00007 -0.00158
Cl23 0.00191 -0.00116 0.00169
Cl24 -0.00194 -0.00079 0.00035
Mn1 0.00257 -0.00202 -0.00112
Mn2 0.00287 0.00075 -0.00145
Co1 -0.00152 0.00221 -0.00083
Sr1 -0.02535 -0.01395 -0.00598
Sr2 -0.01216 0.00823 0.00401
Sr3 -0.00201 0.00176 0.00026
Sr4 -0.00004 0.00198 -0.00023
Sr5 -0.00007 -0.00021 -0.00314
Sr6 0.00188 -0.00249 -0.00045
Eu1 -0.00130 0.00197 0.00074
Eu2 0.00202 0.00139 -0.00059
Eu3 -0.00313 0.00183 0.00022

Cl14 moved by -0.00694 0.01330 0.00001
Cl1 0.00269 0.00229 0.00060
Cl2 -0.00037 0.00101 -0.00003
Cl3 -0.00069 0.00423 -0.00346
Cl4 0.00191 0.00277 0.00020
Cl5 -0.00668 0.00239 -0.00860
Cl6 -0.00115 -0.00157 0.00163
Cl7 0.00003 -0.00094 -0.00090
Cl8 0.00090 -0.00074 -0.00118
Cl9 -0.00140 0.00151 0.00030
Cl10 0.00099 0.00165 0.00335
Cl11 -0.00159 0.00102 0.00221
Cl12 0.00110 -0.00195 -0.00008
Cl13 -0.00442 0.00191 -0.00500
Cl14 0.02821 -0.05602 0.00068
Cl15 -0.00351 -0.00167 0.00098
Cl16 0.00100 -0.00273 0.00066
Cl17 -0.00199 0.00078 0.00282
Cl18 -0.00049 0.00129 0.00340
Cl19 -0.00126 0.00050 -0.00020
Cl20 -0.00686 0.00838 0.00585
Cl21 0.00292 -0.00116 0.00026
Cl22 0.00136 0.00039 -0.00180
Cl23 0.00167 -0.00150 0.00194
Cl24 -0.00231 -0.00039 0.00053
Mn1 0.00304 -0.00171 -0.00109
Mn2 0.00282 -0.00030 -0.00179
Co1 -0.00171 0.00091 -0.00204
Sr1 -0.00231 0.00125 0.00274
Sr2 -0.01105 0.01063 0.00452
Sr3 -0.00028 0.02216 -0.00464
Sr4 -0.00113 0.00067 -0.00018
Sr5 0.00037 0.00140 -0.00246
Sr6 0.00279 -0.00321 -0.00038
Eu1 -0.00207 -0.00135 0.00060
Eu2 0.00068 0.00299 -0.00052
Eu3 -0.00120 0.00508 0.00109

Cl14 moved by 0.00694 -0.01330 -0.00001
Cl1 -0.00434 -0.00120 -0.00214
Cl2 0.00076 -0.00263 -0.00084
Cl3 -0.00094 -0.00853 0.00091
Cl4 -0.00148 0.00030 0.00060
Cl5 0.00876 -0.00257 0.00668
Cl6 -0.00055 -0.00211 0.00233
Cl7 0.00165 0.00162 -0.00021
Cl8 -0.00157 0.00201 -0.00015
Cl9 0.00077 -0.00316 -0.00015
Cl10 0.00093 -0.00321 -0.00828
Cl11 -0.00028 0.00069 -0.00010
Cl12 0.00024 -0.00124 -0.00010
Cl13 0.00356 -0.00143 0.00365
Cl14 -0.03182 0.05379 -0.00108
Cl15 -0.00352 -0.00278 0.00259
Cl16 0.00019 0.00176 0.00022
Cl17 -0.00151 0.00091 0.00310
Cl18 -0.00007 0.00027 0.00271
Cl19 -0.00155 -0.00032 -0.00100
Cl20 0.01025 -0.00828 -0.00600
Cl21 0.00236 -0.00158 -0.00014
Cl22 0.00193 -0.00090 -0.00133
Cl23 0.00149 -0.00117 0.00143
Cl24 -0.00148 -0.00134 0.00032
Mn1 0.00263 0.00120 -0.00257
Mn2 0.00276 0.00201 -0.00136
Co1 -0.00118 0.00404 0.00055
Sr1 -0.00291 -0.00353 0.00173
Sr2 0.01523 -0.01022 -0.00233
Sr3 0.00094 -0.01642 0.00479
Sr4 -0.00260 0.00286 -0.00027
Sr5 -0.00042 -0.00019 -0.00170
Sr6 0.00135 0.00288 -0.00016
Eu1 -0.00032 0.00078 0.00035
Eu2 -0.00207 -0.00050 -0.00054
Eu3 0.00283 -0.00184 -0.00155

Cl14 moved by -0.00007 -0.00167 0.01491
Cl1 0.00158 0.00306 -0.00131
Cl2 0.00024 -0.00127 -0.00201
Cl3 -0.00080 -0.00365 -0.00209
Cl4 -0.00026 0.00183 0.00012
Cl5 0.01000 -0.00454 0.00444
Cl6 -0.00100 -0.00227 0.00336
Cl7 0.00102 0.00004 -0.00203
Cl8 -0.00810 -0.00372 0.00443
Cl9 -0.00003 -0.00101 -0.00020
Cl10 0.00022 0.00409 0.00608
Cl11 -0.00090 0.00113 0.00170
Cl12 0.00193 -0.00192 0.00132
Cl13 0.00454 -0.00299 0.00341
Cl14 -0.00156 0.00672 -0.05662
Cl15 -0.00355 -0.00266 0.00257
Cl16 -0.00719 -0.00343 0.00533
Cl17 -0.00281 0.00129 0.00485
Cl18 -0.00028 0.00113 0.00384
Cl19 -0.00136 0.00121 0.00029
Cl20 -0.00149 0.00350 -0.00009
Cl21 0.00310 -0.00138 0.00083
Cl22 0.00162 -0.00052 -0.00087
Cl23 0.00180 -0.00241 0.00329
Cl24 -0.00253 -0.00082 0.00121
Mn1 0.00317 0.00056 -0.00440
Mn2 0.00289 0.00093 -0.00334
Co1 -0.00184 0.00162 -0.00406
Sr1 0.00324 0.00226 0.00719
Sr2 -0.00111 0.00237 0.00599
Sr3 -0.00006 -0.00671 0.00618
Sr4 -0.00167 0.00269 0.00253
Sr5 0.00051 0.00089 -0.00557
Sr6 0.00204 0.00044 -0.00087
Eu1 -0.00118 0.00050 0.00000
Eu2 -0.00079 0.00027 -0.00075
Eu3 0.00059 0.00273 0.01526

Cl14 moved by 0.00007 0.00167 -0.01491
Cl1 -0.00322 -0.00194 -0.00026
Cl2 0.00013 -0.00036 0.00111
Cl3 -0.00081 -0.00049 -0.00054
Cl4 0.00066 0.00121 0.00068
Cl5 -0.00785 0.00429 -0.00641
Cl6 -0.00070 -0.00142 0.00061
Cl7 0.00063 0.00063 0.00091
Cl8 0.00717 0.00485 -0.00561
Cl9 -0.00058 -0.00062 0.00038
Cl10 0.00173 -0.00577 -0.01111
Cl11 -0.00100 0.00059 0.00045
Cl12 -0.00056 -0.00128 -0.00148
Cl13 -0.00546 0.00351 -0.00475
Cl14 -0.00088 -0.00840 0.05417
Cl15 -0.00347 -0.00179 0.00103
Cl16 0.00859 0.00254 -0.00454
Cl17 -0.00072 0.00041 0.00110
Cl18 -0.00028 0.00044 0.00226
Cl19 -0.00145 -0.00100 -0.00149
Cl20 0.00509 -0.00360 -0.00028
Cl21 0.00218 -0.00136 -0.00070
Cl22 0.00166 0.00001 -0.00225
Cl23 0.00136 -0.00028 0.00009
Cl24 -0.00125 -0.00092 -0.00035
Mn1 0.00249 -0.00109 0.00070
Mn2 0.00269 0.00078 0.00016
Co1 -0.00103 0.00334 0.00256
Sr1 -0.00858 -0.00462 -0.00263
Sr2 0.00421 -0.00131 -0.00338
Sr3 0.00058 0.01134 -0.00554
Sr4 -0.00208 0.00081 -0.00300
Sr5 -0.00057 0.00033 0.00138
Sr6 0.00211 -0.00075 0.00037
Eu1 -0.00123 -0.00105 0.00097
Eu2 -0.00059 0.00220 -0.00030
Eu3 0.00102 0.00074 -0.01433

Cl15 moved by 0.01500 0.00000 0.00000
Cl1 -0.00069 0.00047 -0.00064
Cl2 -0.00037 -0.00065 -0.00055
Cl3 0.00017 -0.00213 -0.00146
Cl4 0.00518 0.00504 0.00626
Cl5 0.00099 -0.00022 -0.00134
Cl6 -0.00095 -0.00169 0.00179
Cl7 0.00136 0.00044 -0.00060
Cl8 -0.00036 0.00103 -0.00015
Cl9 0.00518 -0.00609 -0.00883
Cl10 0.00121 -0.00109 -0.00252
Cl11 -0.00163 0.00152 0.00152
Cl12 0.00447 -0.00367 -0.00496
Cl13 0.00362 0.00638 -0.00583
Cl14 -0.00146 -0.00084 -0.00054
Cl15 -0.08181 0.00015 -0.00127
Cl16 0.00434 -0.00456 0.00382
Cl17 0.00194 0.00413 0.01045
Cl18 0.00027 0.00073 0.00323
Cl19 -0.00240 0.00020 -0.00209
Cl20 0.00145 -0.00010 -0.00033
Cl21 0.00510 0.00030 -0.00112
Cl22 0.00310 -0.00106 -0.00154
Cl23 0.00209 -0.00185 0.00179
Cl24 0.00228 -0.00879 0.00440
Mn1 0.04693 0.00331 0.00163
Mn2 0.00619 -0.00361 0.00080
Co1 -0.00413 0.00316 -0.00091
Sr1 -0.00266 -0.00378 0.00228
Sr2 0.00195 0.00256 0.00130
Sr3 0.00366 0.00285 -0.00267
Sr4 -0.00507 0.00181 0.00030
Sr5 -0.00060 0.00345 -0.00136
Sr6 0.00255 0.00011 -0.00086
Eu1 -0.00168 -0.00079 0.00098
Eu2 -0.00280 0.00115 -0.00084
Eu3 0.00257 0.00210 -0.00014

Cl15 moved by -0.01500 0.00000 0.00000
Cl1 -0.00097 0.00066 -0.00091
Cl2 0.00074 -0.00099 -0.00035
Cl3 -0.00178 -0.00202 -0.00114
Cl4 -0.00473 -0.00194 -0.00535
Cl5 0.00096 0.00005 -0.00073
Cl6 -0.00075 -0.00200 0.00218
Cl7 0.00030 0.00023 -0.00052
Cl8 -0.00040 0.00018 -0.00111
Cl9 -0.00587 0.00455 0.00916
Cl10 0.00072 -0.00047 -0.00234
Cl11 -0.00026 0.00017 0.00060
Cl12 -0.00307 0.00043 0.00468
Cl13 -0.00450 -0.00599 0.00461
Cl14 -0.00090 -0.00056 -0.00042
Cl15 0.07869 -0.00391 0.00498
Cl16 -0.00305 0.00352 -0.00291
Cl17 -0.00550 -0.00249 -0.00461
Cl18 -0.00082 0.00083 0.00288
Cl19 -0.00041 -0.00003 0.00095
Cl20 0.00217 -0.00001 -0.00001
Cl21 0.00018 -0.00303 0.00125
Cl22 0.00021 0.00055 -0.00159
Cl23 0.00107 -0.00083 0.00158
Cl24 -0.00611 0.00720 -0.00361
Mn1 -0.04514 -0.00421 -0.00565
Mn2 -0.00062 0.00503 -0.00388
Co1 0.00124 0.00178 -0.00058
Sr1 -0.00263 0.00144 0.00219
Sr2 0.00114 -0.00150 0.00126
Sr3 -0.00312 0.00156 0.00320
Sr4 0.00132 0.00170 -0.00076
Sr5 0.00053 -0.00222 -0.00280
Sr6 0.00158 -0.00042 0.00034
Eu1 -0.00071 0.00024 -0.00003
Eu2 0.00142 0.00132 -0.00022
Eu3 -0.00096 0.00113 -0.00033

Cl15 moved by -0.00694 0.01330 0.00001
Cl1 -0.00099 0.00028 -0.00140
Cl2 0.00041 -0.00111 -0.00084
Cl3 -0.00120 -0.00200 -0.00125
Cl4 0.00051 0.00008 0.00061
Cl5 0.00100 0.00038 -0.00103
Cl6 -0.00096 -0.00055 0.00141
Cl7 0.00065 0.00081 -0.00090
Cl8 -0.00044 0.00094 -0.00085
Cl9 -0.00581 0.00096 0.00662
Cl10 0.00081 0.00009 -0.00164
Cl11 -0.00180 0.00561 0.00355
Cl12 -0.00332 -0.00044 0.00458
Cl13 0.00320 0.00125 -0.00210
Cl14 -0.00113 -0.00013 -0.00078
Cl15 0.03537 -0.06994 0.02355
Cl16 -0.00565 0.00457 -0.00389
Cl17 -0.00053 -0.00002 0.00354
Cl18 -0.00063 0.00010 0.00238
Cl19 -0.00118 -0.00014 -0.00490
Cl20 0.00198 -0.00037 -0.00061
Cl21 0.00416 -0.00066 -0.00063
Cl22 0.00152 -0.00112 -0.00117
Cl23 0.00140 0.00015 0.00128
Cl24 -0.01189 0.00626 -0.00395
Mn1 -0.02143 0.00234 -0.00499
Mn2 0.00437 0.04825 -0.01998
Co1 0.00036 0.00291 -0.00152
Sr1 -0.00327 -0.00202 0.00194
Sr2 0.00205 -0.00161 0.00062
Sr3 -0.00075 0.00435 0.00427
Sr4 -0.00070 0.00346 0.00028
Sr5 0.00284 -0.00454 -0.00342
Sr6 0.00237 -0.00060 0.00122
Eu1 -0.00154 -0.00040 0.00145
Eu2 -0.00018 0.00091 -0.00066
Eu3 0.00040 0.00192 -0.00079

Cl15 moved by 0.00694 -0.01330 -0.00001
Cl1 -0.00066 0.00085 -0.00015
Cl2 -0.00004 -0.00053 -0.00005
Cl3 -0.00042 -0.00214 -0.00137
Cl4 -0.00015 0.00293 0.00015
Cl5 0.00095 -0.00056 -0.00103
Cl6 -0.00073 -0.00313 0.00255
Cl7 0.00102 -0.00013 -0.00021
Cl8 -0.00032 0.00028 -0.00041
Cl9 0.00513 -0.00261 -0.00638
Cl10 0.00111 -0.00166 -0.00321
Cl11 -0.00010 -0.00383 -0.00139
Cl12 0.00475 -0.00275 -0.00486
Cl13 -0.00402 -0.00070 0.00078
Cl14 -0.00123 -0.00128 -0.00018
Cl15 -0.04243 0.06312 -0.01854
Cl16 0.00709 -0.00564 0.00489
Cl17 -0.00296 0.00175 0.00246
Cl18 0.00008 0.00146 0.00372
Cl19 -0.00162 0.00032 0.00371
Cl20 0.00164 0.00026 0.00027
Cl21 0.00110 -0.00209 0.00076
Cl22 0.00179 0.00061 -0.00195
Cl23 0.00175 -0.00284 0.00209
Cl24 0.00788 -0.00784 0.00469
Mn1 0.02665 -0.00318 0.00124
Mn2 0.00173 -0.04400 0.01546
Co1 -0.00322 0.00206 0.00002
Sr1 -0.00203 -0.00031 0.00252
Sr2 0.00105 0.00271 0.00192
Sr3 0.00131 0.00001 -0.00374
Sr4 -0.00307 0.00002 -0.00075
Sr5 -0.00296 0.00582 -0.00072
Sr6 0.00176 0.00029 -0.00173
Eu1 -0.00084 -0.00016 -0.00049
Eu2 -0.00122 0.00157 -0.00041
Eu3 0.00123 0.00131 0.00033

Cl15 moved by -0.00007 -0.00167 0.01491
Cl1 -0.00026 0.00053 0.00086
Cl2 0.00025 -0.00028 0.00125
Cl3 -0.00093 -0.00198 0.00003
Cl4 0.00482 0.00472 0.00353
Cl5 0.00101 0.00006 -0.00019
Cl6 -0.00068 -0.00248 0.00233
Cl7 0.00083 0.00006 0.00030
Cl8 -0.00041 0.00074 0.00024
Cl9 -0.00703 0.00291 0.00428
Cl10 0.00104 -0.00117 -0.00380
Cl11 -0.00073 -0.00009 -0.00077
Cl12 -0.00310 0.00031 0.00311
Cl13 -0.00468 -0.00287 0.00066
Cl14 -0.00118 -0.00169 0.00023
Cl15 -0.00661 0.02757 -0.05386
Cl16 0.00462 -0.00399 0.00186
Cl17 0.00253 0.00322 0.00651
Cl18 -0.00015 0.00099 0.00368
Cl19 -0.00148 -0.00253 0.00900
Cl20 0.00147 -0.00017 0.00148
Cl21 0.00072 -0.00256 0.00043
Cl22 0.00159 0.00041 -0.00253
Cl23 0.00153 -0.00193 0.00197
Cl24 0.00424 -0.00470 0.00136
Mn1 0.00651 -0.00209 0.00291
Mn2 0.00143 -0.02182 0.01026
Co1 -0.00212 0.00193 0.00059
Sr1 -0.00237 -0.00109 0.00176
Sr2 0.00123 0.00006 0.00080
Sr3 -0.00106 0.00147 0.01189
Sr4 -0.00154 0.00211 -0.00098
Sr5 -0.00055 0.00185 0.00034
Sr6 0.00111 0.00043 -0.00248
Eu1 -0.00011 0.00031 -0.00173
Eu2 -0.00088 0.00132 -0.00245
Eu3 0.00093 0.00042 -0.00286

Cl15 moved by 0.00007 0.00167 -0.01491
Cl1 -0.00136 0.00059 -0.00239
Cl2 0.00013 -0.00133 -0.00213
Cl3 -0.00068 -0.00216 -0.00264
Cl4 -0.00433 -0.00163 -0.00269
Cl5 0.00094 -0.00022 -0.00187
Cl6 -0.00103 -0.00121 0.00164
Cl7 0.00083 0.00061 -0.00142
Cl8 -0.00034 0.00048 -0.00149
Cl9 0.00632 -0.00450 -0.00411
Cl10 0.00089 -0.00038 -0.00107
Cl11 -0.00116 0.00178 0.00287
Cl12 0.00453 -0.00354 -0.00333
Cl13 0.00380 0.00334 -0.00198
Cl14 -0.00118 0.00026 -0.00118
Cl15 -0.00070 -0.03284 0.05637
Cl16 -0.00330 0.00298 -0.00101
Cl17 -0.00609 -0.00155 -0.00056
Cl18 -0.00040 0.00058 0.00244
Cl19 -0.00133 0.00282 -0.01043
Cl20 0.00212 0.00005 -0.00180
Cl21 0.00456 -0.00019 -0.00029
Cl22 0.00171 -0.00091 -0.00060
Cl23 0.00163 -0.00075 0.00141
Cl24 -0.00803 0.00295 -0.00047
Mn1 -0.00064 0.00157 -0.00648
Mn2 0.00422 0.02446 -0.01345
Co1 -0.00077 0.00303 -0.00208
Sr1 -0.00293 -0.00126 0.00271
Sr2 0.00186 0.00101 0.00175
Sr3 0.00154 0.00283 -0.01011
Sr4 -0.00222 0.00139 0.00053
Sr5 0.00050 -0.00063 -0.00448
Sr6 0.00304 -0.00076 0.00194
Eu1 -0.00230 -0.00087 0.00267
Eu2 -0.00050 0.00115 0.00137
Eu3 0.00068 0.00282 0.00236

Cl16 moved by 0.01500 0.00000 0.00000
Cl1 -0.00220 0.00040 -0.00104
Cl2 0.00008 -0.00169 -0.00081
Cl3 -0.00088 -0.00091 -0.00066
Cl4 -0.00104 0.00130 0.00039
Cl5 0.00055 -0.00007 -0.00108
Cl6 -0.00123 -0.00188 0.00205
Cl7 0.00723 -0.00363 0.00777
Cl8 0.00055 0.00062 -0.00063
Cl9 0.00106 -0.00066 0.00004
Cl10 0.00303 0.00339 -0.00021
Cl11 0.00113 -0.00365 -0.00086
Cl12 0.00020 -0.00160 -0.00008
Cl13 0.00145 0.00025 -0.00072
Cl14 0.00573 0.00334 -0.00783
Cl15 0.00016 -0.00743 0.00517
Cl16 -0.03764 -0.00224 -0.00441
Cl17 -0.00130 0.00089 0.00298
Cl18 -0.00030 0.00086 0.00282
Cl19 -0.00143 -0.00004 -0.00034
Cl20 0.00293 -0.00010 -0.00027
Cl21 0.00288 -0.00137 0.00005
Cl22 0.00348 0.00348 -0.00381
Cl23 0.00127 -0.00138 0.00169
Cl24 -0.00149 -0.00092 0.00046
Mn1 0.00035 -0.00058 -0.00154
Mn2 0.00293 0.00313 -0.00089
Co1 -0.00147 0.00048 -0.00151
Sr1 -0.00555 -0.00105 0.00205
Sr2 0.00525 0.00029 0.00135
Sr3 0.00405 0.00233 -0.00064
Sr4 0.00643 0.00502 0.00328
Sr5 0.00244 0.00087 -0.00209
Sr6 0.00184 -0.00016 -0.00031
Eu1 -0.00089 -0.00022 0.00045
Eu2 -0.00048 0.00112 -0.00168
Eu3 0.00091 0.00181 0.00087

Cl16 moved by -0.01500 0.00000 0.00000
Cl1 0.00056 0.00071 -0.00053
Cl2 0.00029 0.00008 -0.00007
Cl3 -0.00073 -0.00321 -0.00193
Cl4 0.00144 0.00170 0.00040
Cl5 0.00140 -0.00010 -0.00099
Cl6 -0.00049 -0.00180 0.00192
Cl7 -0.00547 0.00422 -0.00870
Cl8 -0.00131 0.00060 -0.00062
Cl9 -0.00167 -0.00095 0.00013
Cl10 -0.00110 -0.00499 -0.00467
Cl11 -0.00302 0.00532 0.00298
Cl12 0.00114 -0.00160 -0.00007
Cl13 -0.00225 0.00023 -0.00057
Cl14 -0.00820 -0.00484 0.00706
Cl15 -0.00723 0.00308 -0.00166
Cl16 0.03883 0.00067 0.00432
Cl17 -0.00221 0.00081 0.00295
Cl18 -0.00025 0.00070 0.00328
Cl19 -0.00137 0.00022 -0.00085
Cl20 0.00069 -0.00002 -0.00007
Cl21 0.00240 -0.00137 0.00008
Cl22 -0.00018 -0.00393 0.00065
Cl23 0.00190 -0.00129 0.00170
Cl24 -0.00230 -0.00080 0.00040
Mn1 0.00532 0.00004 -0.00212
Mn2 0.00265 -0.00144 -0.00227
Co1 -0.00142 0.00446 0.00002
Sr1 0.00026 -0.00128 0.00241
Sr2 -0.00216 0.00076 0.00122
Sr3 -0.00386 0.00236 0.00142
Sr4 -0.00975 -0.00111 -0.00344
Sr5 -0.00250 0.00046 -0.00191
Sr6 0.00230 -0.00018 -0.00021
Eu1 -0.00150 -0.00033 0.00051
Eu2 -0.00088 0.00136 0.00060
Eu3 0.00068 0.00143 -0.00135

Cl16 moved by -0.00694 0.01330 0.00001
Cl1 -0.00032 0.00113 0.00285
Cl2 -0.00047 0.00054 0.00004
Cl3 -0.00013 -0.00151 -0.00107
Cl4 0.00050 0.01167 0.00164
Cl5 0.00121 -0.00039 -0.00176
Cl6 -0.00160 -0.00143 0.00293
Cl7 -0.00522 0.00136 -0.00731
Cl8 -0.00082 0.00086 -0.00068
Cl9 -0.00077 0.00115 0.00020
Cl10 0.00379 0.00181 -0.00122
Cl11 -0.00603 0.00793 0.00391
Cl12 0.00091 -0.00264 0.00035
Cl13 -0.00113 -0.00038 -0.00071
Cl14 -0.00111 -0.00313 0.00024
Cl15 -0.00888 0.00350 -0.00261
Cl16 0.01724 -0.04599 -0.00993
Cl17 -0.00201 0.00059 0.00257
Cl18 -0.00022 0.00100 0.00328
Cl19 -0.00145 0.00041 -0.00052
Cl20 0.00125 -0.00040 0.00044
Cl21 0.00250 -0.00103 0.00037
Cl22 0.00297 0.00104 -0.00272
Cl23 0.00260 -0.00084 0.00259
Cl24 -0.00202 0.00036 0.00029
Mn1 0.00410 0.00003 -0.00175
Mn2 0.00281 -0.00287 -0.00256
Co1 -0.00135 0.00087 -0.00116
Sr1 -0.00122 -0.00273 0.00264
Sr2 -0.00009 0.00801 -0.00010
Sr3 -0.00104 0.00458 0.00111
Sr4 -0.00376 0.00422 0.00009
Sr5 -0.00105 0.01002 0.01064
Sr6 0.00214 -0.00095 -0.00079
Eu1 -0.00130 -0.00136 -0.00049
Eu2 -0.00071 0.00214 -0.00005
Eu3 0.00071 0.00240 -0.00076

Cl16 moved by 0.00694 -0.01330 -0.00001
Cl1 -0.00131 -0.00002 -0.00439
Cl2 0.00086 -0.00216 -0.00092
Cl3 -0.00148 -0.00265 -0.00154
Cl4 -0.00007 -0.00838 -0.00079
Cl5 0.00075 0.00023 -0.00029
Cl6 -0.00011 -0.00224 0.00104
Cl7 0.00695 -0.00068 0.00631
Cl8 0.00006 0.00036 -0.00058
Cl9 0.00014 -0.00279 -0.00005
Cl10 -0.00187 -0.00336 -0.00366
Cl11 0.00427 -0.00641 -0.00187
Cl12 0.00044 -0.00055 -0.00051
Cl13 0.00030 0.00087 -0.00058
Cl14 -0.00118 0.00174 -0.00124
Cl15 0.00170 -0.00784 0.00607
Cl16 -0.01555 0.04528 0.01054
Cl17 -0.00150 0.00111 0.00337
Cl18 -0.00033 0.00057 0.00283
Cl19 -0.00136 -0.00022 -0.00068
Cl20 0.00235 0.00028 -0.00077
Cl21 0.00280 -0.00171 -0.00024
Cl22 0.00031 -0.00158 -0.00039
Cl23 0.00056 -0.00184 0.00079
Cl24 -0.00178 -0.00209 0.00056
Mn1 0.00159 -0.00055 -0.00193
Mn2 0.00277 0.00458 -0.00057
Co1 -0.00154 0.00410 -0.00034
Sr1 -0.00408 0.00036 0.00181
Sr2 0.00313 -0.00762 0.00300
Sr3 0.00113 0.00014 -0.00028
Sr4 0.00001 -0.00069 -0.00053
Sr5 0.00090 -0.00886 -0.01516
Sr6 0.00201 0.00063 0.00026
Eu1 -0.00110 0.00080 0.00144
Eu2 -0.00066 0.00033 -0.00102
Eu3 0.00090 0.00084 0.00029

Cl16 moved by -0.00007 -0.00167 0.01491
Cl1 -0.00101 0.00352 0.00627
Cl2 0.00024 -0.00073 0.00017
Cl3 -0.00083 -0.00192 -0.00064
Cl4 0.00014 0.00276 -0.00076
Cl5 0.00096 -0.00015 0.00034
Cl6 -0.00275 -0.00127 0.00434
Cl7 0.00939 -0.00348 0.00595
Cl8 -0.00032 0.00022 0.00069
Cl9 -0.00019 -0.00116 -0.00165
Cl10 0.00245 0.00091 -0.00374
Cl11 -0.00243 0.00264 -0.00042
Cl12 0.00072 -0.00302 0.00276
Cl13 -0.00048 0.00051 -0.00191
Cl14 -0.00905 -0.00428 0.00442
Cl15 0.00023 -0.00576 0.00322
Cl16 -0.00338 -0.00775 -0.06261
Cl17 -0.00176 0.00104 0.00377
Cl18 -0.00011 0.00115 0.00413
Cl19 -0.00155 0.00039 0.00056
Cl20 0.00178 0.00024 0.00062
Cl21 0.00271 -0.00133 0.00038
Cl22 -0.00046 -0.00280 -0.00057
Cl23 0.00344 -0.00060 0.00383
Cl24 -0.00192 -0.00030 0.00072
Mn1 0.00270 -0.00108 -0.00075
Mn2 0.00338 0.00107 -0.00228
Co1 -0.00203 0.00255 -0.00163
Sr1 -0.00260 -0.00007 0.00456
Sr2 0.00140 -0.00348 0.00809
Sr3 0.00025 0.00175 0.00407
Sr4 0.00012 0.00288 0.00469
Sr5 -0.00012 0.01618 0.02507
Sr6 0.00208 -0.00057 -0.00240
Eu1 -0.00123 -0.00133 -0.00171
Eu2 -0.00017 0.00145 -0.00406
Eu3 0.00041 0.00178 -0.00352

Cl16 moved by 0.00007 0.00167 -0.01491
Cl1 -0.00064 -0.00230 -0.00764
Cl2 0.00013 -0.00091 -0.00108
Cl3 -0.00078 -0.00223 -0.00198
Cl4 0.00027 0.00020 0.00154
Cl5 0.00099 -0.00002 -0.00242
Cl6 0.00107 -0.00242 -0.00040
Cl7 -0.00754 0.00407 -0.00698
Cl8 -0.00044 0.00100 -0.00196
Cl9 -0.00042 -0.00049 0.00181
Cl10 -0.00051 -0.00244 -0.00109
Cl11 0.00052 -0.00090 0.00258
Cl12 0.00063 -0.00016 -0.00296
Cl13 -0.00034 -0.00003 0.00062
Cl14 0.00654 0.00281 -0.00533
Cl15 -0.00731 0.00136 0.00036
Cl16 0.00463 0.00806 0.06451
Cl17 -0.00175 0.00065 0.00218
Cl18 -0.00044 0.00041 0.00197
Cl19 -0.00126 -0.00021 -0.00175
Cl20 0.00183 -0.00036 -0.00097
Cl21 0.00258 -0.00141 -0.00024
Cl22 0.00378 0.00233 -0.00256
Cl23 -0.00032 -0.00209 -0.00048
Cl24 -0.00186 -0.00145 0.00014
Mn1 0.00296 0.00056 -0.00295
Mn2 0.00219 0.00065 -0.00090
Co1 -0.00085 0.00241 0.00012
Sr1 -0.00270 -0.00226 -0.00008
Sr2 0.00169 0.00419 -0.00541
Sr3 0.00016 0.00275 -0.00345
Sr4 -0.00375 0.00072 -0.00512
Sr5 0.00006 -0.01603 -0.03077
Sr6 0.00207 0.00026 0.00190
Eu1 -0.00117 0.00077 0.00268
Eu2 -0.00122 0.00102 0.00301
Eu3 0.00121 0.00146 0.00307

Cl17 moved by 0.01500 0.00000 0.00000
Cl1 0.00020 0.00065 -0.00081
Cl2 0.00020 -0.00069 -0.00054
Cl3 -0.00076 -0.00216 -0.00117
Cl4 0.00086 0.00159 0.00041
Cl5 0.00329 -0.00007 -0.00095
Cl6 0.00102 0.00115 0.00227
Cl7 0.00058 0.00066 0.00065
Cl8 -0.00216 0.00039 -0.00085
Cl9 -0.00068 -0.00085 -0.00001
Cl10 0.00088 -0.00111 -0.00248
Cl11 -0.00100 0.00118 0.00109
Cl12 0.00326 -0.00165 -0.00009
Cl13 -0.00128 0.00038 -0.00107
Cl14 -0.00139 -0.00108 -0.00158
Cl15 0.00021 0.00111 0.00656
Cl16 0.00108 -0.00052 0.00041
Cl17 -0.03820 0.00110 0.00254
Cl18 0.00231 -0.00336 0.00405
Cl19 0.00104 0.00385 -0.00141
Cl20 0.00069 0.00013 -0.00041
Cl21 0.00314 -0.00136 0.00009
Cl22 0.00472 -0.00357 -0.00497
Cl23 0.00307 -0.00407 0.00162
Cl24 -0.00272 -0.00076 0.00046
Mn1 0.00728 -0.00082 -0.00329
Mn2 0.00274 -0.00184 -0.00164
Co1 -0.00113 0.00519 -0.00091
Sr1 -0.00217 -0.00128 0.00233
Sr2 0.00114 0.00054 0.00125
Sr3 0.00033 0.00210 -0.00042
Sr4 -0.00190 0.00185 0.00050
Sr5 -0.00215 0.00063 -0.00198
Sr6 0.00256 -0.00036 -0.00032
Eu1 -0.00220 -0.00024 0.00041
Eu2 0.00888 0.00041 0.00488
Eu3 0.00826 0.00285 -0.00461

Cl17 moved by -0.01500 0.00000 0.00000
Cl1 -0.00185 0.00048 -0.00074
Cl2 0.00017 -0.00094 -0.00036
Cl3 -0.00085 -0.00199 -0.00145
Cl4 -0.00046 0.00144 0.00038
Cl5 -0.00134 -0.00012 -0.00112
Cl6 -0.00275 -0.00488 0.00169
Cl7 0.00109 0.00001 -0.00180
Cl8 0.00140 0.00085 -0.00038
Cl9 0.00007 -0.00080 0.00015
Cl10 0.00105 -0.00045 -0.00239
Cl11 -0.00090 0.00054 0.00104
Cl12 -0.00191 -0.00154 -0.00007
Cl13 0.00047 0.00014 -0.00029
Cl14 -0.00097 -0.00033 0.00060
Cl15 -0.00723 -0.00552 -0.00289
Cl16 0.00017 -0.00042 0.00042
Cl17 0.03477 0.00068 0.00472
Cl18 -0.00290 0.00499 0.00203
Cl19 -0.00381 -0.00360 0.00020
Cl20 0.00292 -0.00025 0.00008
Cl21 0.00214 -0.00139 0.00004
Cl22 -0.00143 0.00310 0.00191
Cl23 0.00011 0.00134 0.00176
Cl24 -0.00107 -0.00105 0.00040
Mn1 -0.00158 0.00022 -0.00057
Mn2 0.00286 0.00356 -0.00153
Co1 -0.00177 -0.00023 -0.00060
Sr1 -0.00313 -0.00107 0.00215
Sr2 0.00195 0.00054 0.00131
Sr3 0.00020 0.00232 0.00102
Sr4 -0.00187 0.00166 -0.00094
Sr5 0.00209 0.00061 -0.00220
Sr6 0.00159 0.00006 -0.00021
Eu1 -0.00019 -0.00032 0.00054
Eu2 -0.01089 0.00198 -0.00655
Eu3 -0.00614 0.00035 0.00362

Cl17 moved by -0.00694 0.01330 0.00001
Cl1 -0.00131 0.00025 -0.00060
Cl2 0.00038 -0.00057 -0.00027
Cl3 -0.00102 -0.00172 -0.00127
Cl4 -0.00012 0.00181 0.00079
Cl5 -0.00007 0.00014 -0.00091
Cl6 0.00020 -0.00098 0.00179
Cl7 0.00103 0.00009 -0.00069
Cl8 0.00039 0.00481 0.00664
Cl9 -0.00011 -0.00048 0.00070
Cl10 0.00082 -0.00033 -0.00222
Cl11 -0.00071 0.00101 0.00127
Cl12 -0.00047 -0.00179 -0.00048
Cl13 0.00002 -0.00062 -0.00078
Cl14 -0.00118 -0.00064 0.00040
Cl15 -0.00232 -0.00312 0.00181
Cl16 0.00045 -0.00069 0.00057
Cl17 0.01529 -0.02858 -0.02572
Cl18 -0.00433 0.00531 0.00128
Cl19 -0.00018 0.00043 -0.00127
Cl20 0.00242 -0.00016 -0.00099
Cl21 0.00242 -0.00094 -0.00007
Cl22 -0.00250 0.00237 0.00191
Cl23 -0.00056 0.00198 0.00148
Cl24 -0.00134 0.00532 0.00115
Mn1 0.00011 0.01141 0.01931
Mn2 0.00144 0.00055 -0.00143
Co1 -0.00040 -0.00059 -0.00039
Sr1 -0.00290 -0.00130 0.00111
Sr2 0.00172 0.00018 0.00072
Sr3 0.00007 0.00257 -0.00014
Sr4 -0.00173 0.00209 -0.00132
Sr5 0.00085 0.00000 -0.00126
Sr6 0.00176 -0.00179 0.00042
Eu1 -0.00066 -0.00224 0.00090
Eu2 -0.00642 0.00327 -0.00351
Eu3 -0.00105 0.00290 0.00106

Cl17 moved by 0.00694 -0.01330 -0.00001
Cl1 -0.00034 0.00087 -0.00095
Cl2 -0.00001 -0.00107 -0.00062
Cl3 -0.00059 -0.00243 -0.00135
Cl4 0.00052 0.00122 0.00001
Cl5 0.00202 -0.00030 -0.00115
Cl6 -0.00190 -0.00269 0.00217
Cl7 0.00062 0.00059 -0.00042
Cl8 -0.00117 -0.00363 -0.00803
Cl9 -0.00050 -0.00117 -0.00054
Cl10 0.00111 -0.00122 -0.00264
Cl11 -0.00118 0.00071 0.00087
Cl12 0.00183 -0.00140 0.00031
Cl13 -0.00084 0.00112 -0.00053
Cl14 -0.00117 -0.00076 -0.00136
Cl15 -0.00474 -0.00135 0.00175
Cl16 0.00080 -0.00025 0.00027
Cl17 -0.01884 0.03023 0.03137
Cl18 0.00365 -0.00362 0.00476
Cl19 -0.00263 -0.00025 0.00008
Cl20 0.00119 0.00003 0.00066
Cl21 0.00285 -0.00181 0.00020
Cl22 0.00574 -0.00286 -0.00497
Cl23 0.00378 -0.00473 0.00188
Cl24 -0.00243 -0.00693 -0.00025
Mn1 0.00569 -0.01198 -0.02244
Mn2 0.00414 0.00118 -0.00173
Co1 -0.00247 0.00555 -0.00112
Sr1 -0.00240 -0.00105 0.00336
Sr2 0.00137 0.00088 0.00182
Sr3 0.00045 0.00185 0.00072
Sr4 -0.00203 0.00142 0.00086
Sr5 -0.00092 0.00121 -0.00291
Sr6 0.00237 0.00148 -0.00093
Eu1 -0.00172 0.00169 0.00006
Eu2 0.00501 -0.00088 0.00240
Eu3 0.00273 0.00035 -0.00161

Cl17 moved by -0.00007 -0.00167 0.01491
Cl1 -0.00092 0.00003 0.00024
Cl2 0.00046 -0.00051 0.00049
Cl3 -0.00108 -0.00167 -0.00034
Cl4 0.00022 0.00199 0.00165
Cl5 0.00103 0.00195 -0.00005
Cl6 -0.00039 -0.00116 0.00029
Cl7 0.00062 0.00020 0.00141
Cl8 -0.00037 0.00889 0.00971
Cl9 -0.00024 0.00055 0.00253
Cl10 0.00110 -0.00048 -0.00219
Cl11 -0.00104 0.00112 0.00135
Cl12 0.00069 -0.00145 -0.00209
Cl13 -0.00071 -0.00269 0.00741
Cl14 -0.00101 -0.00077 0.00135
Cl15 0.00363 0.00222 0.00558
Cl16 0.00063 -0.00088 0.00114
Cl17 -0.00266 -0.02878 -0.07842
Cl18 0.00134 -0.00168 0.00191
Cl19 -0.00277 -0.00194 -0.00183
Cl20 0.00148 -0.00238 0.00458
Cl21 0.00260 -0.00121 -0.00101
Cl22 -0.00411 0.00432 0.00086
Cl23 0.00120 -0.00060 0.00011
Cl24 -0.00179 0.00320 -0.00085
Mn1 0.00112 0.01712 0.03810
Mn2 0.00202 -0.00152 0.00126
Co1 -0.00097 0.00020 0.00224
Sr1 -0.00278 -0.00004 -0.00155
Sr2 0.00159 -0.00017 -0.00111
Sr3 -0.00012 0.00249 -0.00372
Sr4 -0.00117 0.00181 -0.00397
Sr5 -0.00004 0.00049 -0.00039
Sr6 0.00205 0.00079 0.00085
Eu1 -0.00121 -0.00166 0.00130
Eu2 0.00325 0.00102 0.00692
Eu3 -0.00167 0.00120 0.00620

Cl17 moved by 0.00007 0.00167 -0.01491
Cl1 -0.00072 0.00110 -0.00178
Cl2 -0.00008 -0.00112 -0.00138
Cl3 -0.00053 -0.00247 -0.00226
Cl4 0.00018 0.00104 -0.00086
Cl5 0.00092 -0.00214 -0.00202
Cl6 -0.00129 -0.00250 0.00368
Cl7 0.00103 0.00047 -0.00252
Cl8 -0.00039 -0.00790 -0.01121
Cl9 -0.00037 -0.00219 -0.00238
Cl10 0.00083 -0.00107 -0.00269
Cl11 -0.00086 0.00060 0.00077
Cl12 0.00065 -0.00174 0.00193
Cl13 -0.00011 0.00314 -0.00856
Cl14 -0.00134 -0.00064 -0.00230
Cl15 -0.01057 -0.00661 -0.00197
Cl16 0.00062 -0.00007 -0.00031
Cl17 -0.00076 0.02899 0.08240
Cl18 -0.00189 0.00324 0.00421
Cl19 -0.00004 0.00212 0.00065
Cl20 0.00214 0.00232 -0.00501
Cl21 0.00269 -0.00153 0.00113
Cl22 0.00734 -0.00478 -0.00398
Cl23 0.00194 -0.00206 0.00326
Cl24 -0.00199 -0.00494 0.00169
Mn1 0.00443 -0.01592 -0.03902
Mn2 0.00357 0.00322 -0.00440
Co1 -0.00192 0.00475 -0.00371
Sr1 -0.00252 -0.00229 0.00601
Sr2 0.00151 0.00123 0.00366
Sr3 0.00061 0.00192 0.00429
Sr4 -0.00257 0.00169 0.00350
Sr5 -0.00002 0.00073 -0.00375
Sr6 0.00209 -0.00111 -0.00140
Eu1 -0.00118 0.00111 -0.00038
Eu2 -0.00508 0.00139 -0.00832
Eu3 0.00371 0.00200 -0.00703

Cl18 moved by 0.01500 0.00000 0.00000
Cl1 0.00193 0.00187 0.00310
Cl2 0.00258 -0.00082 -0.00023
Cl3 -0.00248 -0.00185 -0.00161
Cl4 0.00020 0.00147 0.00043
Cl5 0.00072 0.00100 -0.00127
Cl6 -0.00005 -0.00145 0.00217
Cl7 0.00071 0.00029 -0.00054
Cl8 -0.00082 -0.00135 -0.00041
Cl9 -0.00031 -0.00075 0.00033
Cl10 0.00025 -0.00048 -0.00277
Cl11 -0.00020 0.00116 0.00136
Cl12 0.00466 0.00424 -0.00212
Cl13 -0.00045 0.00009 -0.00058
Cl14 -0.00094 -0.00081 -0.00049
Cl15 -0.00297 -0.00234 0.00191
Cl16 0.00060 -0.00042 0.00059
Cl17 0.00087 -0.00233 0.00427
Cl18 -0.05512 0.00137 -0.00368
Cl19 0.00018 0.00024 -0.00077
Cl20 0.00497 -0.00147 -0.00394
Cl21 0.00791 -0.00560 -0.00530
Cl22 0.00044 0.00036 -0.00163
Cl23 0.00011 0.00119 0.00206
Cl24 0.00795 0.00226 0.00892
Mn1 0.00294 0.00045 -0.00341
Mn2 -0.00107 0.00029 -0.00103
Co1 0.00434 0.00188 0.00039
Sr1 -0.00268 -0.00084 0.00209
Sr2 0.00153 0.00037 0.00135
Sr3 -0.00110 0.00214 0.00010
Sr4 -0.00086 0.00178 -0.00033
Sr5 -0.00001 -0.00090 -0.00190
Sr6 0.01152 0.00481 -0.00300
Eu1 0.01386 -0.00907 0.00634
Eu2 0.00145 0.00165 -0.00027
Eu3 -0.00066 0.00156 -0.00015

Cl18 moved by -0.01500 0.00000 0.00000
Cl1 -0.00360 -0.00077 -0.00471
Cl2 -0.00221 -0.00082 -0.00068
Cl3 0.00087 -0.00231 -0.00097
Cl4 0.00021 0.00156 0.00036
Cl5 0.00123 -0.00115 -0.00079
Cl6 -0.00165 -0.00221 0.00179
Cl7 0.00095 0.00039 -0.00057
Cl8 0.00007 0.00261 -0.00085
Cl9 -0.00031 -0.00089 -0.00017
Cl10 0.00169 -0.00107 -0.00209
Cl11 -0.00169 0.00056 0.00077
Cl12 -0.00338 -0.00756 0.00200
Cl13 -0.00036 0.00040 -0.00072
Cl14 -0.00141 -0.00059 -0.00047
Cl15 -0.00406 -0.00211 0.00168
Cl16 0.00065 -0.00052 0.00024
Cl17 -0.00434 0.00395 0.00170
Cl18 0.05463 -0.00098 0.01040
Cl19 -0.00299 -0.00005 -0.00042
Cl20 -0.00132 0.00133 0.00353
Cl21 -0.00265 0.00294 0.00553
Cl22 0.00283 -0.00082 -0.00159
Cl23 0.00302 -0.00395 0.00131
Cl24 -0.01158 -0.00389 -0.00783
Mn1 0.00275 -0.00097 -0.00027
Mn2 0.00664 0.00143 -0.00213
Co1 -0.00725 0.00308 -0.00193
Sr1 -0.00262 -0.00150 0.00238
Sr2 0.00157 0.00069 0.00120
Sr3 0.00160 0.00228 0.00049
Sr4 -0.00289 0.00172 -0.00011
Sr5 -0.00004 0.00211 -0.00226
Sr6 -0.00674 -0.00465 0.00217
Eu1 -0.01704 0.00919 -0.00586
Eu2 -0.00282 0.00088 -0.00081
Eu3 0.00226 0.00168 -0.00033

Cl18 moved by -0.00694 0.01330 0.00001
Cl1 0.00049 -0.00072 -0.00037
Cl2 -0.00132 -0.00077 -0.00172
Cl3 0.00027 -0.00097 -0.00500
Cl4 0.00016 0.00114 0.00046
Cl5 0.00222 0.00066 -0.00081
Cl6 -0.00087 -0.00023 0.00101
Cl7 0.00086 0.00081 0.00055
Cl8 -0.00120 0.00298 -0.00063
Cl9 -0.00029 -0.00127 -0.00002
Cl10 0.00174 -0.00114 -0.00127
Cl11 -0.00148 0.00112 0.00159
Cl12 0.00450 0.00105 -0.00153
Cl13 -0.00044 0.00038 -0.00061
Cl14 -0.00132 -0.00016 -0.00011
Cl15 -0.00381 -0.00287 0.00184
Cl16 0.00070 -0.00024 0.00070
Cl17 -0.00659 0.00477 0.00048
Cl18 0.02672 -0.06111 0.00282
Cl19 -0.00225 -0.00079 -0.00082
Cl20 -0.00220 0.00011 0.00350
Cl21 -0.00527 0.00245 0.00591
Cl22 0.00228 -0.00163 -0.00454
Cl23 0.00540 0.01449 0.00471
Cl24 -0.00145 -0.00286 -0.00081
Mn1 0.00323 0.00076 0.00006
Mn2 0.00510 0.00198 -0.00184
Co1 -0.00520 0.01030 0.00197
Sr1 -0.00226 -0.00209 0.00175
Sr2 0.00116 -0.00015 0.00070
Sr3 0.00089 0.00288 -0.00040
Sr4 -0.00233 0.00271 -0.00085
Sr5 -0.00147 -0.00052 -0.00259
Sr6 0.00312 0.00425 -0.00030
Eu1 -0.01862 0.01335 -0.00599
Eu2 -0.00214 0.01130 0.00211
Eu3 0.00167 0.00002 0.00006

Cl18 moved by 0.00694 -0.01330 -0.00001
Cl1 -0.00212 0.00186 -0.00115
Cl2 0.00166 -0.00086 0.00082
Cl3 -0.00187 -0.00319 0.00240
Cl4 0.00024 0.00189 0.00034
Cl5 -0.00029 -0.00085 -0.00126
Cl6 -0.00084 -0.00348 0.00296
Cl7 0.00080 -0.00013 -0.00169
Cl8 0.00046 -0.00176 -0.00063
Cl9 -0.00033 -0.00037 0.00018
Cl10 0.00020 -0.00043 -0.00359
Cl11 -0.00043 0.00059 0.00054
Cl12 -0.00317 -0.00422 0.00136
Cl13 -0.00037 0.00011 -0.00069
Cl14 -0.00103 -0.00125 -0.00085
Cl15 -0.00322 -0.00157 0.00174
Cl16 0.00054 -0.00070 0.00013
Cl17 0.00322 -0.00320 0.00553
Cl18 -0.02613 0.06253 0.00364
Cl19 -0.00057 0.00098 -0.00036
Cl20 0.00588 -0.00021 -0.00390
Cl21 0.01043 -0.00513 -0.00565
Cl22 0.00097 0.00118 0.00135
Cl23 -0.00212 -0.01682 -0.00123
Cl24 -0.00248 0.00112 0.00160
Mn1 0.00246 -0.00132 -0.00376
Mn2 0.00051 -0.00026 -0.00132
Co1 0.00230 -0.00517 -0.00304
Sr1 -0.00305 -0.00025 0.00272
Sr2 0.00195 0.00122 0.00186
Sr3 -0.00039 0.00155 0.00098
Sr4 -0.00141 0.00077 0.00041
Sr5 0.00141 0.00175 -0.00158
Sr6 0.00105 -0.00460 -0.00024
Eu1 0.01508 -0.01324 0.00638
Eu2 0.00072 -0.00977 -0.00350
Eu3 -0.00007 0.00321 -0.00052

Cl18 moved by -0.00007 -0.00167 0.01491
Cl1 0.00412 0.00170 0.00352
Cl2 0.00039 -0.00109 0.00061
Cl3 -0.00145 -0.00701 0.00636
Cl4 0.00012 0.00146 0.00149
Cl5 0.00126 -0.00042 -0.00136
Cl6 -0.00083 -0.00100 0.00006
Cl7 0.00081 0.00067 0.00021
Cl8 -0.00075 -0.00008 -0.00081
Cl9 -0.00004 -0.00051 0.00154
Cl10 0.00076 0.00010 -0.00094
Cl11 -0.00094 0.00147 0.00245
Cl12 -0.00126 -0.00359 -0.00089
Cl13 -0.00006 -0.00027 0.00039
Cl14 -0.00120 -0.00039 0.00031
Cl15 -0.00333 -0.00280 0.00232
Cl16 0.00038 -0.00037 0.00147
Cl17 -0.00030 -0.00089 0.00189
Cl18 -0.00716 0.00388 -0.05255
Cl19 -0.00133 -0.00006 -0.00245
Cl20 -0.00266 0.00111 0.00303
Cl21 -0.00551 0.00248 0.00212
Cl22 0.00301 -0.00710 0.01234
Cl23 0.00206 0.00296 -0.00144
Cl24 0.01003 0.00174 0.00549
Mn1 0.00042 0.00126 -0.00260
Mn2 0.00269 0.00182 -0.00110
Co1 -0.00077 0.00479 0.01091
Sr1 -0.00300 -0.00086 0.00010
Sr2 0.00203 0.00089 -0.00094
Sr3 0.00008 0.00255 -0.00234
Sr4 -0.00174 0.00131 -0.00511
Sr5 -0.00049 -0.00016 -0.00208
Sr6 -0.00108 -0.00188 0.00521
Eu1 0.00550 -0.00441 0.00732
Eu2 -0.00080 0.00202 0.00324
Eu3 0.00105 0.00067 0.00223

Cl18 moved by 0.00007 0.00167 -0.01491
Cl1 -0.00587 -0.00061 -0.00512
Cl2 -0.00001 -0.00054 -0.00149
Cl3 -0.00015 0.00303 -0.00916
Cl4 0.00028 0.00157 -0.00069
Cl5 0.00070 0.00025 -0.00069
Cl6 -0.00087 -0.00267 0.00390
Cl7 0.00085 0.00000 -0.00131
Cl8 -0.00001 0.00130 -0.00044
Cl9 -0.00056 -0.00113 -0.00137
Cl10 0.00116 -0.00164 -0.00393
Cl11 -0.00096 0.00025 -0.00032
Cl12 0.00260 0.00041 0.00070
Cl13 -0.00075 0.00075 -0.00167
Cl14 -0.00116 -0.00101 -0.00126
Cl15 -0.00369 -0.00165 0.00126
Cl16 0.00086 -0.00057 -0.00063
Cl17 -0.00321 0.00257 0.00403
Cl18 0.00659 -0.00328 0.05710
Cl19 -0.00148 0.00024 0.00125
Cl20 0.00635 -0.00125 -0.00340
Cl21 0.01071 -0.00518 -0.00200
Cl22 0.00028 0.00641 -0.01504
Cl23 0.00108 -0.00570 0.00476
Cl24 -0.01363 -0.00341 -0.00457
Mn1 0.00523 -0.00178 -0.00105
Mn2 0.00288 -0.00010 -0.00205
Co1 -0.00209 0.00095 -0.01102
Sr1 -0.00228 -0.00148 0.00435
Sr2 0.00106 0.00017 0.00348
Sr3 0.00043 0.00187 0.00291
Sr4 -0.00201 0.00220 0.00463
Sr5 0.00043 0.00137 -0.00205
Sr6 0.00536 0.00164 -0.00573
Eu1 -0.00811 0.00399 -0.00636
Eu2 -0.00057 0.00044 -0.00428
Eu3 0.00056 0.00257 -0.00272

Cl19 moved by 0.01500 0.00000 0.00000
Cl1 0.00184 -0.00096 -0.00536
Cl2 -0.00131 -0.00100 -0.00023
Cl3 0.00156 -0.00209 -0.00155
Cl4 0.00018 0.00156 0.00039
Cl5 0.00063 -0.00113 -0.00084
Cl6 -0.00206 -0.00373 0.00177
Cl7 0.00107 0.00041 -0.00058
Cl8 -0.00069 0.00259 -0.00087
Cl9 -0.00028 -0.00090 -0.00014
Cl10 0.00181 -0.00109 -0.00271
Cl11 -0.00132 0.00089 0.00113
Cl12 0.00526 -0.00887 0.00225
Cl13 -0.00040 0.00040 -0.00065
Cl14 -0.00132 -0.00061 -0.00042
Cl15 -0.00450 -0.00248 0.00165
Cl16 0.00059 -0.00054 0.00026
Cl17 0.00065 0.00346 0.00192
Cl18 0.00131 0.00066 0.00313
Cl19 -0.05827 -0.00046 0.00414
Cl20 0.00516 0.00173 0.00488
Cl21 0.00865 0.00313 0.00518
Cl22 0.00227 -0.00016 -0.00167
Cl23 0.00241 -0.00167 0.00142
Cl24 0.00878 -0.00483 -0.00830
Mn1 0.00268 -0.00104 -0.00037
Mn2 0.00667 0.00155 -0.00099
Co1 -0.00559 0.00299 -0.00120
Sr1 -0.00268 -0.00155 0.00233
Sr2 0.00155 0.00070 0.00119
Sr3 0.00149 0.00223 0.00029
Sr4 -0.00319 0.00182 -0.00007
Sr5 0.00008 0.00217 -0.00243
Sr6 0.01184 -0.00503 0.00274
Eu1 0.01420 0.00898 -0.00555
Eu2 -0.00208 0.00133 -0.00049
Eu3 0.00301 0.00152 -0.00029

Cl19 moved by -0.01500 0.00000 0.00000
Cl1 -0.00346 0.00206 0.00374
Cl2 0.00169 -0.00064 -0.00064
Cl3 -0.00318 -0.00206 -0.00108
Cl4 0.00022 0.00146 0.00040
Cl5 0.00132 0.00098 -0.00123
Cl6 0.00037 -0.00002 0.00219
Cl7 0.00059 0.00026 -0.00054
Cl8 -0.00007 -0.00133 -0.00039
Cl9 -0.00033 -0.00074 0.00030
Cl10 0.00012 -0.00046 -0.00215
Cl11 -0.00057 0.00082 0.00100
Cl12 -0.00386 0.00553 -0.00237
Cl13 -0.00041 0.00009 -0.00065
Cl14 -0.00104 -0.00079 -0.00053
Cl15 -0.00251 -0.00193 0.00187
Cl16 0.00065 -0.00040 0.00057
Cl17 -0.00420 -0.00183 0.00405
Cl18 -0.00186 0.00090 0.00299
Cl19 0.05548 -0.00053 -0.00465
Cl20 -0.00158 -0.00188 -0.00531
Cl21 -0.00332 -0.00578 -0.00495
Cl22 0.00101 -0.00034 -0.00146
Cl23 0.00075 -0.00100 0.00197
Cl24 -0.01273 0.00321 0.00941
Mn1 0.00295 0.00051 -0.00330
Mn2 -0.00111 0.00016 -0.00228
Co1 0.00271 0.00196 -0.00029
Sr1 -0.00262 -0.00079 0.00213
Sr2 0.00154 0.00036 0.00136
Sr3 -0.00098 0.00219 0.00030
Sr4 -0.00055 0.00169 -0.00039
Sr5 -0.00014 -0.00096 -0.00173
Sr6 -0.00836 0.00522 -0.00360
Eu1 -0.01583 -0.00889 0.00603
Eu2 0.00071 0.00115 -0.00058
Eu3 -0.00140 0.00179 -0.00018

Cl19 moved by -0.00694 0.01330 0.00001
Cl1 -0.00463 0.00055 0.00372
Cl2 0.00057 0.00053 -0.00388
Cl3 -0.00152 -0.00209 -0.00241
Cl4 0.00024 0.00110 0.00046
Cl5 -0.00008 0.00172 -0.00100
Cl6 -0.00302 0.01429 0.00471
Cl7 0.00077 0.00074 -0.00026
Cl8 0.00099 0.00130 -0.00041
Cl9 -0.00030 -0.00121 0.00016
Cl10 0.00078 -0.00026 -0.00170
Cl11 -0.00098 0.00110 0.00160
Cl12 -0.00807 0.00827 -0.00376
Cl13 -0.00029 0.00029 -0.00059
Cl14 -0.00110 -0.00033 0.00052
Cl15 -0.00294 -0.00225 -0.00057
Cl16 0.00052 -0.00018 0.00079
Cl17 0.00042 0.00169 0.00190
Cl18 -0.00089 0.00002 0.00280
Cl19 0.02536 -0.06093 -0.01193
Cl20 0.00305 -0.00139 0.00010
Cl21 0.00528 -0.00186 0.00059
Cl22 0.00140 -0.00104 -0.00134
Cl23 0.00108 0.00020 0.00127
Cl24 -0.01206 0.00054 0.00719
Mn1 0.00224 0.00128 -0.00150
Mn2 0.00201 0.00630 0.00491
Co1 0.00007 0.00283 -0.00033
Sr1 -0.00304 -0.00177 0.00170
Sr2 0.00197 -0.00030 0.00088
Sr3 -0.00023 0.00320 -0.00015
Sr4 -0.00133 0.00235 -0.00092
Sr5 0.00115 -0.00190 -0.00234
Sr6 -0.00874 0.00899 -0.00353
Eu1 0.00092 0.00374 0.00005
Eu2 -0.00012 -0.00042 -0.00024
Eu3 0.00051 0.01489 0.00352

Cl19 moved by 0.00694 -0.01330 -0.00001
Cl1 0.00303 0.00059 -0.00533
Cl2 -0.00018 -0.00217 0.00297
Cl3 -0.00012 -0.00205 -0.00020
Cl4 0.00016 0.00193 0.00033
Cl5 0.00204 -0.00189 -0.00107
Cl6 0.00129 -0.01753 -0.00065
Cl7 0.00089 -0.00006 -0.00086
Cl8 -0.00177 -0.00010 -0.00085
Cl9 -0.00031 -0.00043 0.00000
Cl10 0.00114 -0.00130 -0.00316
Cl11 -0.00091 0.00060 0.00052
Cl12 0.00969 -0.01176 0.00372
Cl13 -0.00052 0.00020 -0.00070
Cl14 -0.00125 -0.00108 -0.00149
Cl15 -0.00407 -0.00215 0.00413
Cl16 0.00072 -0.00076 0.00005
Cl17 -0.00394 0.00001 0.00405
Cl18 0.00032 0.00155 0.00331
Cl19 -0.02733 0.06161 0.01109
Cl20 0.00058 0.00129 -0.00042
Cl21 -0.00008 -0.00094 -0.00050
Cl22 0.00189 0.00054 -0.00179
Cl23 0.00207 -0.00290 0.00212
Cl24 0.00818 -0.00229 -0.00622
Mn1 0.00340 -0.00182 -0.00218
Mn2 0.00359 -0.00461 -0.00788
Co1 -0.00293 0.00212 -0.00116
Sr1 -0.00225 -0.00056 0.00278
Sr2 0.00112 0.00136 0.00169
Sr3 0.00074 0.00121 0.00074
Sr4 -0.00243 0.00115 0.00047
Sr5 -0.00120 0.00314 -0.00186
Sr6 0.01206 -0.00885 0.00265
Eu1 -0.00334 -0.00437 0.00090
Eu2 -0.00128 0.00288 -0.00080
Eu3 0.00099 -0.01261 -0.00437

Cl19 moved by -0.00007 -0.00167 0.01491
Cl1 -0.00646 0.00211 0.00475
Cl2 0.00082 -0.00504 0.00615
Cl3 -0.00102 -0.00229 -0.00019
Cl4 0.00032 0.00139 0.00157
Cl5 0.00066 -0.00043 -0.00133
Cl6 -0.00101 0.00089 -0.00100
Cl7 0.00087 0.00071 0.00022
Cl8 0.00009 -0.00009 -0.00077
Cl9 -0.00049 -0.00056 0.00156
Cl10 0.00092 -0.00012 -0.00099
Cl11 -0.00133 0.00192 0.00284
Cl12 0.00331 -0.00448 -0.00096
Cl13 -0.00078 -0.00015 0.00041
Cl14 -0.00118 -0.00030 0.00034
Cl15 -0.00504 -0.00789 0.01131
Cl16 0.00089 -0.00028 0.00156
Cl17 -0.00298 -0.00060 0.00178
Cl18 -0.00048 0.00054 0.00119
Cl19 0.00317 -0.00335 -0.06482
Cl20 0.00731 0.00178 0.00467
Cl21 0.01101 0.00275 0.00182
Cl22 0.00147 -0.00104 -0.00101
Cl23 0.00179 -0.00044 -0.00027
Cl24 -0.01583 0.00272 0.00559
Mn1 0.00497 0.00116 -0.00271
Mn2 0.00465 0.00618 0.01998
Co1 -0.00061 0.00337 0.00033
Sr1 -0.00238 -0.00095 -0.00006
Sr2 0.00110 0.00087 -0.00111
Sr3 0.00016 0.00176 -0.00449
Sr4 -0.00171 0.00204 -0.00298
Sr5 0.00008 -0.00018 -0.00200
Sr6 0.00512 -0.00195 0.00541
Eu1 -0.00753 -0.00430 0.00751
Eu2 -0.00096 0.00056 0.00194
Eu3 0.00108 0.00368 0.00375

Cl19 moved by 0.00007 0.00167 -0.01491
Cl1 0.00495 -0.00103 -0.00639
Cl2 -0.00046 0.00354 -0.00719
Cl3 -0.00059 -0.00185 -0.00241
Cl4 0.00009 0.00164 -0.00077
Cl5 0.00128 0.00026 -0.00073
Cl6 -0.00068 -0.00462 0.00492
Cl7 0.00079 -0.00004 -0.00133
Cl8 -0.00084 0.00131 -0.00049
Cl9 -0.00013 -0.00107 -0.00139
Cl10 0.00101 -0.00143 -0.00387
Cl11 -0.00057 -0.00020 -0.00071
Cl12 -0.00196 0.00129 0.00076
Cl13 -0.00004 0.00063 -0.00170
Cl14 -0.00117 -0.00110 -0.00128
Cl15 -0.00200 0.00330 -0.00746
Cl16 0.00036 -0.00067 -0.00073
Cl17 -0.00053 0.00229 0.00413
Cl18 -0.00008 0.00102 0.00491
Cl19 -0.00606 0.00250 0.06174
Cl20 -0.00381 -0.00194 -0.00507
Cl21 -0.00564 -0.00544 -0.00169
Cl22 0.00182 0.00053 -0.00212
Cl23 0.00137 -0.00222 0.00363
Cl24 0.01181 -0.00438 -0.00467
Mn1 0.00071 -0.00168 -0.00094
Mn2 0.00105 -0.00362 -0.02123
Co1 -0.00226 0.00159 -0.00181
Sr1 -0.00293 -0.00140 0.00451
Sr2 0.00201 0.00019 0.00365
Sr3 0.00035 0.00267 0.00505
Sr4 -0.00204 0.00146 0.00252
Sr5 -0.00015 0.00138 -0.00214
Sr6 -0.00113 0.00173 -0.00593
Eu1 0.00538 0.00390 -0.00655
Eu2 -0.00042 0.00192 -0.00302
Eu3 0.00052 -0.00049 -0.00420

Cl20 moved by 0.01500 0.00000 0.00000
Cl1 0.00231 0.00074 -0.00071
Cl2 0.00233 0.00390 -0.00116
Cl3 0.00191 -0.00648 -0.00058
Cl4 0.00173 0.00176 0.00039
Cl5 0.00191 -0.00045 -0.00113
Cl6 -0.00100 -0.00113 0.00169
Cl7 0.00532 0.00692 0.00290
Cl8 -0.00113 0.00100 -0.00071
Cl9 -0.00170 -0.00103 0.00048
Cl10 0.00096 -0.00101 -0.00281
Cl11 -0.00098 0.00106 0.00133
Cl12 0.00212 -0.00162 0.00007
Cl13 -0.00128 0.00036 -0.00034
Cl14 0.00305 -0.00822 -0.00464
Cl15 -0.00388 -0.00222 0.00146
Cl16 0.00174 -0.00051 0.00039
Cl17 -0.00287 0.00097 0.00263
Cl18 0.00285 -0.00211 -0.00175
Cl19 0.00198 0.00326 0.00541
Cl20 -0.01985 0.00140 0.00078
Cl21 0.00368 -0.00133 0.00002
Cl22 0.00149 -0.00024 -0.00152
Cl23 0.00150 -0.00226 0.00191
Cl24 -0.00255 -0.00085 0.00038
Mn1 0.00349 -0.00018 -0.00186
Mn2 0.00301 -0.00032 -0.00317
Co1 -0.00115 0.00382 0.00089
Sr1 -0.00134 -0.00143 0.00210
Sr2 0.00032 0.00069 0.00126
Sr3 0.00172 0.00146 0.00219
Sr4 -0.00514 0.00279 -0.00507
Sr5 -0.00020 0.00074 -0.00206
Sr6 0.00649 0.00019 -0.00012
Eu1 -0.00420 -0.00059 0.00044
Eu2 -0.00405 -0.00329 0.00307
Eu3 0.00139 0.00416 -0.00217

Cl20 moved by -0.01500 0.00000 0.00000
Cl1 -0.00394 0.00039 -0.00083
Cl2 -0.00196 -0.00548 0.00027
Cl3 -0.00353 0.00240 -0.00203
Cl4 -0.00133 0.00128 0.00041
Cl5 0.00004 0.00026 -0.00093
Cl6 -0.00070 -0.00256 0.00227
Cl7 -0.00373 -0.00637 -0.00409
Cl8 0.00037 0.00026 -0.00055
Cl9 0.00110 -0.00063 -0.00027
Cl10 0.00097 -0.00055 -0.00206
Cl11 -0.00092 0.00066 0.00079
Cl12 -0.00077 -0.00157 -0.00023
Cl13 0.00047 0.00013 -0.00094
Cl14 -0.00536 0.00670 0.00362
Cl15 -0.00315 -0.00222 0.00212
Cl16 -0.00050 -0.00044 0.00044
Cl17 -0.00064 0.00074 0.00327
Cl18 -0.00344 0.00372 0.00794
Cl19 -0.00476 -0.00304 -0.00651
Cl20 0.02320 -0.00133 -0.00094
Cl21 0.00160 -0.00141 0.00010
Cl22 0.00181 -0.00027 -0.00160
Cl23 0.00166 -0.00043 0.00146
Cl24 -0.00123 -0.00089 0.00047
Mn1 0.00217 -0.00035 -0.00181
Mn2 0.00258 0.00203 0.00002
Co1 -0.00174 0.00113 -0.00239
Sr1 -0.00396 -0.00092 0.00235
Sr2 0.00278 0.00039 0.00129
Sr3 -0.00094 0.00300 -0.00186
Sr4 0.00126 0.00072 0.00455
Sr5 0.00014 0.00048 -0.00209
Sr6 -0.00235 -0.00053 -0.00042
Eu1 0.00181 0.00001 0.00051
Eu2 0.00260 0.00575 -0.00413
Eu3 0.00043 -0.00109 0.00181

Cl20 moved by -0.00694 0.01330 0.00001
Cl1 -0.00237 -0.00009 -0.00060
Cl2 0.00339 0.00138 -0.00122
Cl3 -0.00581 0.00340 -0.00253
Cl4 -0.00049 0.00151 0.00013
Cl5 0.00028 0.00217 -0.00122
Cl6 0.00001 -0.00109 0.00244
Cl7 0.00315 0.00098 0.00028
Cl8 0.00026 0.00763 -0.00134
Cl9 0.00029 0.00031 -0.00302
Cl10 0.00089 -0.00034 -0.00188
Cl11 -0.00088 0.00108 0.00121
Cl12 -0.00028 -0.00174 -0.00076
Cl13 0.00011 -0.00029 0.00023
Cl14 -0.00868 0.00801 0.00509
Cl15 -0.00339 -0.00256 0.00181
Cl16 0.00007 -0.00081 0.00066
Cl17 -0.00107 0.00079 0.00102
Cl18 -0.00298 0.00164 0.00630
Cl19 -0.00138 -0.00188 -0.00177
Cl20 0.01282 -0.04402 -0.01427
Cl21 0.00220 -0.00129 0.00020
Cl22 0.00172 -0.00058 -0.00168
Cl23 0.00078 0.00017 0.00195
Cl24 -0.00163 -0.00103 0.00081
Mn1 0.00258 0.00137 -0.00081
Mn2 0.00252 0.00125 -0.00124
Co1 -0.00141 0.00163 -0.00194
Sr1 -0.00363 -0.00392 0.00111
Sr2 0.00245 -0.00204 0.00132
Sr3 -0.00047 0.00629 -0.00075
Sr4 0.00038 0.00418 0.00266
Sr5 0.00007 0.00002 -0.00234
Sr6 -0.00022 0.01517 0.00798
Eu1 0.00009 -0.00107 -0.00007
Eu2 -0.00272 0.00256 -0.00007
Eu3 0.00336 0.00120 0.00231

Cl20 moved by 0.00694 -0.01330 -0.00001
Cl1 0.00072 0.00122 -0.00095
Cl2 -0.00300 -0.00302 0.00032
Cl3 0.00408 -0.00741 -0.00011
Cl4 0.00089 0.00151 0.00067
Cl5 0.00169 -0.00233 -0.00086
Cl6 -0.00169 -0.00257 0.00153
Cl7 -0.00147 -0.00025 -0.00137
Cl8 -0.00104 -0.00657 0.00012
Cl9 -0.00089 -0.00196 0.00317
Cl10 0.00104 -0.00122 -0.00298
Cl11 -0.00102 0.00063 0.00093
Cl12 0.00164 -0.00144 0.00060
Cl13 -0.00093 0.00078 -0.00150
Cl14 0.00655 -0.00963 -0.00622
Cl15 -0.00364 -0.00189 0.00178
Cl16 0.00118 -0.00013 0.00018
Cl17 -0.00245 0.00091 0.00492
Cl18 0.00241 -0.00008 -0.00016
Cl19 -0.00146 0.00205 0.00053
Cl20 -0.00949 0.04338 0.01330
Cl21 0.00307 -0.00146 -0.00007
Cl22 0.00157 0.00007 -0.00144
Cl23 0.00237 -0.00285 0.00144
Cl24 -0.00215 -0.00071 0.00005
Mn1 0.00308 -0.00188 -0.00288
Mn2 0.00306 0.00047 -0.00192
Co1 -0.00147 0.00333 0.00044
Sr1 -0.00164 0.00157 0.00337
Sr2 0.00062 0.00310 0.00123
Sr3 0.00104 -0.00187 0.00129
Sr4 -0.00422 -0.00063 -0.00319
Sr5 -0.00014 0.00120 -0.00184
Sr6 0.00438 -0.01456 -0.00783
Eu1 -0.00247 0.00053 0.00102
Eu2 0.00130 -0.00013 -0.00095
Eu3 -0.00150 0.00180 -0.00261

Cl20 moved by -0.00007 -0.00167 0.01491
Cl1 -0.00096 0.00074 -0.00237
Cl2 -0.00129 -0.00285 -0.00216
Cl3 0.00053 -0.00370 -0.00296
Cl4 -0.00009 0.00048 0.00066
Cl5 0.00122 0.00014 -0.00280
Cl6 -0.00079 -0.00174 0.00251
Cl7 0.00322 0.00278 -0.00103
Cl8 -0.00050 -0.00220 -0.00172
Cl9 -0.00010 -0.00421 0.00520
Cl10 0.00106 -0.00066 -0.00128
Cl11 -0.00103 0.00100 0.00211
Cl12 0.00088 -0.00180 0.00068
Cl13 -0.00017 0.00088 0.00318
Cl14 -0.00449 0.00321 -0.00033
Cl15 -0.00367 -0.00275 0.00338
Cl16 0.00052 0.00020 0.00126
Cl17 -0.00202 -0.00023 0.00795
Cl18 -0.00388 0.00308 0.00641
Cl19 0.00349 0.00310 0.00442
Cl20 0.00246 -0.00981 -0.02972
Cl21 0.00277 -0.00102 0.00092
Cl22 0.00182 -0.00080 -0.00022
Cl23 0.00149 -0.00136 0.00235
Cl24 -0.00195 -0.00115 0.00150
Mn1 0.00282 -0.00057 -0.00651
Mn2 0.00314 0.00068 -0.00460
Co1 -0.00171 0.00235 -0.00333
Sr1 -0.00278 -0.00241 0.00254
Sr2 0.00167 0.00135 0.00194
Sr3 0.00272 0.00222 0.00172
Sr4 -0.00657 0.00217 -0.00131
Sr5 -0.00005 0.00059 -0.00420
Sr6 0.00193 0.00664 0.00883
Eu1 -0.00130 -0.00093 0.00276
Eu2 0.00262 0.00372 0.00088
Eu3 -0.00104 0.00284 0.00334

Cl20 moved by 0.00007 0.00167 -0.01491
Cl1 -0.00069 0.00038 0.00083
Cl2 0.00165 0.00120 0.00130
Cl3 -0.00213 -0.00047 0.00038
Cl4 0.00049 0.00257 0.00014
Cl5 0.00073 -0.00031 0.00073
Cl6 -0.00091 -0.00194 0.00145
Cl7 -0.00155 -0.00209 -0.00005
Cl8 -0.00026 0.00343 0.00044
Cl9 -0.00052 0.00267 -0.00515
Cl10 0.00087 -0.00089 -0.00358
Cl11 -0.00087 0.00072 0.00003
Cl12 0.00047 -0.00139 -0.00085
Cl13 -0.00065 -0.00042 -0.00455
Cl14 0.00214 -0.00461 -0.00059
Cl15 -0.00335 -0.00169 0.00020
Cl16 0.00072 -0.00115 -0.00042
Cl17 -0.00149 0.00188 -0.00193
Cl18 0.00326 -0.00149 -0.00028
Cl19 -0.00620 -0.00287 -0.00556
Cl20 0.00087 0.00939 0.02942
Cl21 0.00251 -0.00172 -0.00079
Cl22 0.00146 0.00030 -0.00291
Cl23 0.00167 -0.00132 0.00101
Cl24 -0.00183 -0.00057 -0.00065
Mn1 0.00284 0.00003 0.00285
Mn2 0.00244 0.00103 0.00145
Co1 -0.00118 0.00260 0.00184
Sr1 -0.00252 0.00008 0.00189
Sr2 0.00143 -0.00030 0.00059
Sr3 -0.00199 0.00225 -0.00140
Sr4 0.00276 0.00135 0.00073
Sr5 -0.00001 0.00062 0.00004
Sr6 0.00220 -0.00666 -0.00926
Eu1 -0.00109 0.00037 -0.00178
Eu2 -0.00404 -0.00128 -0.00189
Eu3 0.00278 0.00028 -0.00369

Cl21 moved by 0.01500 0.00000 0.00000
Cl1 -0.00142 0.00058 -0.00077
Cl2 0.00015 -0.00086 -0.00024
Cl3 -0.00094 -0.00202 -0.00163
Cl4 -0.00071 0.00167 0.00012
Cl5 0.00194 -0.00003 -0.00119
Cl6 0.01114 -0.01094 0.00875
Cl7 0.00086 0.00003 -0.00104
Cl8 -0.00072 0.00062 -0.00071
Cl9 0.00059 -0.00080 0.00013
Cl10 0.00912 0.00344 0.00643
Cl11 0.00640 -0.00333 -0.00733
Cl12 0.00073 -0.00144 -0.00012
Cl13 -0.00004 0.00003 -0.00051
Cl14 -0.00120 -0.00040 0.00002
Cl15 -0.00105 0.00078 0.00021
Cl16 0.00086 -0.00051 0.00048
Cl17 -0.00126 0.00086 0.00292
Cl18 0.00502 -0.00536 -0.00583
Cl19 0.00456 0.00619 0.00842
Cl20 0.00285 0.00000 -0.00003
Cl21 -0.17164 -0.00577 0.00173
Cl22 0.00488 -0.00544 0.00102
Cl23 0.01696 0.00990 -0.00709
Cl24 0.00222 -0.00152 0.00023
Mn1 -0.00090 -0.00014 -0.00191
Mn2 0.05472 0.02625 -0.01451
Co1 0.06233 -0.01867 0.01157
Sr1 -0.00053 -0.00098 0.00248
Sr2 -0.00108 0.00059 0.00134
Sr3 0.00020 0.00164 0.00105
Sr4 -0.00177 0.00228 -0.00123
Sr5 -0.00430 0.00051 -0.00232
Sr6 -0.00227 0.00011 -0.00012
Eu1 0.00345 -0.00005 0.00049
Eu2 -0.00027 0.00431 -0.00077
Eu3 0.00114 -0.00158 -0.00006

Cl21 moved by -0.01500 0.00000 0.00000
Cl1 -0.00022 0.00056 -0.00077
Cl2 0.00024 -0.00077 -0.00065
Cl3 -0.00069 -0.00213 -0.00097
Cl4 0.00112 0.00136 0.00068
Cl5 0.00002 -0.00014 -0.00088
Cl6 -0.01312 0.00752 -0.00500
Cl7 0.00080 0.00065 -0.00007
Cl8 -0.00003 0.00059 -0.00054
Cl9 -0.00120 -0.00084 0.00004
Cl10 -0.00710 -0.00494 -0.01114
Cl11 -0.00839 0.00510 0.00961
Cl12 0.00062 -0.00173 -0.00005
Cl13 -0.00077 0.00045 -0.00078
Cl14 -0.00116 -0.00101 -0.00097
Cl15 -0.00598 -0.00524 0.00338
Cl16 0.00038 -0.00042 0.00036
Cl17 -0.00225 0.00083 0.00301
Cl18 -0.00554 0.00683 0.01182
Cl19 -0.00741 -0.00611 -0.00975
Cl20 0.00076 -0.00011 -0.00031
Cl21 0.17557 0.00650 -0.00317
Cl22 -0.00160 0.00490 -0.00414
Cl23 -0.01344 -0.01227 0.01020
Cl24 -0.00599 -0.00022 0.00062
Mn1 0.00656 -0.00038 -0.00176
Mn2 -0.05308 -0.02659 0.01240
Co1 -0.05998 0.02176 -0.01213
Sr1 -0.00478 -0.00135 0.00197
Sr2 0.00418 0.00048 0.00119
Sr3 0.00031 0.00278 -0.00048
Sr4 -0.00197 0.00123 0.00075
Sr5 0.00424 0.00069 -0.00185
Sr6 0.00641 -0.00042 -0.00038
Eu1 -0.00584 -0.00053 0.00046
Eu2 -0.00112 -0.00185 -0.00029
Eu3 0.00049 0.00482 -0.00041

Cl21 moved by -0.00694 0.01330 0.00001
Cl1 -0.00060 0.00030 -0.00080
Cl2 0.00020 -0.00098 -0.00058
Cl3 -0.00073 -0.00227 -0.00122
Cl4 0.00057 0.00135 -0.00003
Cl5 0.00053 0.00009 -0.00129
Cl6 -0.01243 0.00476 -0.00366
Cl7 0.00086 0.00065 -0.00035
Cl8 -0.00021 0.00073 -0.00076
Cl9 -0.00072 -0.00112 -0.00015
Cl10 -0.00052 -0.00294 -0.00470
Cl11 -0.00595 0.00253 0.00632
Cl12 0.00061 -0.00086 0.00001
Cl13 -0.00061 0.00091 -0.00093
Cl14 -0.00121 -0.00066 -0.00069
Cl15 -0.00317 -0.00212 0.00163
Cl16 0.00051 -0.00011 0.00046
Cl17 -0.00197 0.00129 0.00318
Cl18 -0.00644 0.00538 0.01066
Cl19 -0.00019 -0.00112 -0.00092
Cl20 0.00137 0.00002 0.00009
Cl21 0.07606 -0.03322 0.00512
Cl22 -0.00246 0.00442 -0.00406
Cl23 0.00216 -0.00394 0.00287
Cl24 -0.00324 -0.00178 0.00053
Mn1 0.00465 -0.00069 -0.00201
Mn2 0.00388 0.00053 -0.00181
Co1 -0.05089 0.02213 -0.00999
Sr1 -0.00359 -0.00116 0.00152
Sr2 0.00271 0.00055 0.00098
Sr3 0.00028 0.00232 0.00030
Sr4 -0.00192 0.00135 0.00057
Sr5 0.00187 -0.00011 -0.00268
Sr6 0.00392 0.00133 -0.00002
Eu1 -0.00308 0.00199 0.00319
Eu2 -0.00088 -0.00139 -0.00040
Eu3 0.00066 0.00182 -0.00038

Cl21 moved by 0.00694 -0.01330 -0.00001
Cl1 -0.00105 0.00083 -0.00074
Cl2 0.00018 -0.00065 -0.00031
Cl3 -0.00089 -0.00187 -0.00139
Cl4 -0.00017 0.00167 0.00083
Cl5 0.00141 -0.00025 -0.00078
Cl6 0.01040 -0.00831 0.00745
Cl7 0.00080 0.00002 -0.00077
Cl8 -0.00054 0.00049 -0.00050
Cl9 0.00011 -0.00052 0.00031
Cl10 0.00242 0.00139 -0.00019
Cl11 0.00401 -0.00084 -0.00413
Cl12 0.00073 -0.00233 -0.00018
Cl13 -0.00020 -0.00042 -0.00036
Cl14 -0.00114 -0.00075 -0.00026
Cl15 -0.00384 -0.00230 0.00194
Cl16 0.00074 -0.00083 0.00037
Cl17 -0.00153 0.00042 0.00275
Cl18 0.00602 -0.00390 -0.00472
Cl19 -0.00256 0.00136 -0.00020
Cl20 0.00226 -0.00013 -0.00043
Cl21 -0.07372 0.03043 -0.00529
Cl22 0.00583 -0.00503 0.00099
Cl23 0.00094 0.00124 0.00051
Cl24 -0.00055 0.00006 0.00033
Mn1 0.00099 0.00016 -0.00166
Mn2 0.00210 0.00143 -0.00143
Co1 0.05073 -0.01743 0.00899
Sr1 -0.00170 -0.00118 0.00292
Sr2 0.00038 0.00051 0.00156
Sr3 0.00022 0.00210 0.00028
Sr4 -0.00182 0.00215 -0.00104
Sr5 -0.00192 0.00132 -0.00149
Sr6 0.00021 -0.00163 -0.00049
Eu1 0.00070 -0.00249 -0.00215
Eu2 -0.00050 0.00386 -0.00065
Eu3 0.00095 0.00140 -0.00010

Cl21 moved by -0.00007 -0.00167 0.01491
Cl1 -0.00071 0.00182 0.00046
Cl2 0.00089 -0.00100 0.00077
Cl3 -0.00154 -0.00219 -0.00007
Cl4 0.00029 0.00031 0.00306
Cl5 0.00095 -0.00020 -0.00037
Cl6 0.00502 -0.00462 0.00236
Cl7 0.00082 0.00055 0.00029
Cl8 -0.00038 -0.00041 -0.00010
Cl9 -0.00033 -0.00083 0.00069
Cl10 0.00790 0.00189 0.00161
Cl11 -0.00679 0.00325 0.00503
Cl12 0.00067 -0.00155 -0.00074
Cl13 -0.00038 0.00019 -0.00026
Cl14 -0.00117 -0.00050 0.00031
Cl15 -0.00488 -0.00381 0.00210
Cl16 0.00061 -0.00018 0.00075
Cl17 -0.00173 0.00066 0.00186
Cl18 -0.00518 0.00423 0.00509
Cl19 0.00309 0.00309 0.00103
Cl20 0.00176 0.00006 0.00066
Cl21 0.00663 0.01006 -0.03790
Cl22 0.00407 -0.00260 -0.00104
Cl23 -0.00635 -0.00485 0.00226
Cl24 -0.00283 -0.00081 -0.00050
Mn1 0.00262 -0.00016 -0.00078
Mn2 -0.01124 -0.00673 0.00290
Co1 0.00970 -0.00238 0.00440
Sr1 -0.00279 -0.00193 -0.00110
Sr2 0.00168 0.00063 -0.00126
Sr3 0.00050 0.00246 -0.00152
Sr4 -0.00213 0.00193 -0.00203
Sr5 0.00009 0.00009 0.00097
Sr6 0.00225 0.00007 -0.00058
Eu1 -0.00121 0.00111 0.01298
Eu2 -0.00078 0.00092 -0.00080
Eu3 0.00088 0.00142 -0.00052

Cl21 moved by 0.00007 0.00167 -0.01491
Cl1 -0.00094 -0.00073 -0.00201
Cl2 -0.00054 -0.00063 -0.00167
Cl3 -0.00006 -0.00195 -0.00254
Cl4 0.00012 0.00269 -0.00221
Cl5 0.00100 0.00003 -0.00169
Cl6 -0.00680 0.00097 0.00161
Cl7 0.00084 0.00013 -0.00141
Cl8 -0.00037 0.00165 -0.00116
Cl9 -0.00028 -0.00081 -0.00054
Cl10 -0.00587 -0.00341 -0.00646
Cl11 0.00482 -0.00151 -0.00288
Cl12 0.00067 -0.00163 0.00058
Cl13 -0.00044 0.00030 -0.00103
Cl14 -0.00119 -0.00091 -0.00127
Cl15 -0.00213 -0.00063 0.00147
Cl16 0.00063 -0.00077 0.00008
Cl17 -0.00178 0.00104 0.00408
Cl18 0.00468 -0.00271 0.00103
Cl19 -0.00594 -0.00293 -0.00220
Cl20 0.00186 -0.00017 -0.00100
Cl21 -0.00118 -0.01292 0.03986
Cl22 -0.00080 0.00210 -0.00210
Cl23 0.00961 0.00221 0.00114
Cl24 -0.00095 -0.00092 0.00136
Mn1 0.00305 -0.00037 -0.00290
Mn2 0.01686 0.00854 -0.00639
Co1 -0.01285 0.00747 -0.00622
Sr1 -0.00251 -0.00043 0.00557
Sr2 0.00142 0.00042 0.00383
Sr3 0.00002 0.00197 0.00212
Sr4 -0.00163 0.00158 0.00158
Sr5 -0.00015 0.00113 -0.00513
Sr6 0.00189 -0.00038 0.00005
Eu1 -0.00119 -0.00180 -0.01331
Eu2 -0.00059 0.00155 -0.00028
Eu3 0.00073 0.00182 0.00004

Cl22 moved by 0.01500 0.00000 0.00000
Cl1 -0.00060 0.00069 -0.00091
Cl2 0.00117 -0.00077 -0.00032
Cl3 -0.00136 -0.00227 -0.00123
Cl4 0.00572 -0.00171 -0.00584
Cl5 0.00097 0.00005 -0.00075
Cl6 -0.00027 -0.00124 0.00178
Cl7 0.00059 0.00050 -0.00047
Cl8 -0.00038 0.00019 -0.00109
Cl9 0.00568 0.00372 0.00934
Cl10 -0.00021 -0.00130 -0.00295
Cl11 -0.00060 0.00107 0.00121
Cl12 0.00389 0.00049 0.00388
Cl13 0.00184 -0.00543 0.00396
Cl14 -0.00079 -0.00082 -0.00051
Cl15 -0.00209 -0.00162 0.00180
Cl16 0.00244 0.00196 -0.00141
Cl17 0.00134 -0.00221 -0.00315
Cl18 -0.00148 0.00089 0.00447
Cl19 -0.00078 0.00015 -0.00076
Cl20 0.00165 -0.00005 0.00002
Cl21 0.00588 -0.00434 0.00218
Cl22 -0.08923 0.00221 0.00155
Cl23 0.00093 -0.00128 0.00133
Cl24 0.00537 0.00926 -0.00467
Mn1 0.05674 -0.01205 -0.00450
Mn2 -0.00104 0.00019 -0.00151
Co1 0.00599 0.01063 -0.00473
Sr1 -0.00284 0.00127 0.00230
Sr2 0.00197 -0.00129 0.00126
Sr3 -0.00254 0.00225 -0.00019
Sr4 0.00145 0.00065 0.00278
Sr5 -0.00023 -0.00193 -0.00274
Sr6 0.00259 -0.00042 0.00054
Eu1 -0.00166 0.00019 -0.00017
Eu2 0.00097 0.00070 -0.00060
Eu3 -0.00108 0.00166 0.00012

Cl22 moved by -0.01500 0.00000 0.00000
Cl1 -0.00104 0.00043 -0.00064
Cl2 -0.00080 -0.00086 -0.00057
Cl3 -0.00025 -0.00188 -0.00137
Cl4 -0.00540 0.00481 0.00679
Cl5 0.00098 -0.00022 -0.00132
Cl6 -0.00142 -0.00243 0.00218
Cl7 0.00107 0.00018 -0.00065
Cl8 -0.00037 0.00103 -0.00017
Cl9 -0.00620 -0.00527 -0.00900
Cl10 0.00212 -0.00031 -0.00193
Cl11 -0.00130 0.00064 0.00093
Cl12 -0.00259 -0.00373 -0.00415
Cl13 -0.00263 0.00586 -0.00521
Cl14 -0.00156 -0.00058 -0.00045
Cl15 -0.00497 -0.00283 0.00178
Cl16 -0.00122 -0.00295 0.00229
Cl17 -0.00482 0.00387 0.00903
Cl18 0.00092 0.00067 0.00171
Cl19 -0.00203 0.00004 -0.00043
Cl20 0.00196 -0.00006 -0.00035
Cl21 -0.00060 0.00164 -0.00208
Cl22 0.08847 -0.00159 -0.00466
Cl23 0.00223 -0.00139 0.00204
Cl24 -0.00905 -0.01078 0.00541
Mn1 -0.04701 0.01048 0.00062
Mn2 0.00663 0.00152 -0.00165
Co1 -0.00895 -0.00592 0.00330
Sr1 -0.00247 -0.00362 0.00217
Sr2 0.00114 0.00235 0.00129
Sr3 0.00305 0.00218 0.00077
Sr4 -0.00523 0.00284 -0.00328
Sr5 0.00019 0.00316 -0.00143
Sr6 0.00157 0.00011 -0.00106
Eu1 -0.00074 -0.00074 0.00112
Eu2 -0.00236 0.00176 -0.00046
Eu3 0.00270 0.00157 -0.00059

Cl22 moved by -0.00694 0.01330 0.00001
Cl1 -0.00086 0.00020 -0.00130
Cl2 -0.00035 -0.00077 -0.00068
Cl3 -0.00052 -0.00223 -0.00198
Cl4 -0.00463 0.00288 0.00584
Cl5 0.00098 0.00026 -0.00136
Cl6 -0.00124 -0.00092 0.00172
Cl7 0.00109 0.00080 -0.00102
Cl8 -0.00036 0.00136 -0.00045
Cl9 -0.00114 -0.00435 -0.00292
Cl10 0.00343 0.00660 0.00126
Cl11 -0.00109 0.00145 0.00194
Cl12 0.00153 -0.00199 0.00052
Cl13 -0.00636 0.00798 -0.00728
Cl14 -0.00151 -0.00008 -0.00063
Cl15 -0.00490 -0.00374 0.00224
Cl16 0.00306 0.00143 -0.00065
Cl17 -0.00611 0.00332 0.00992
Cl18 0.00081 -0.00042 -0.00373
Cl19 -0.00162 -0.00068 -0.00131
Cl20 0.00189 -0.00037 -0.00078
Cl21 -0.00349 0.00239 -0.00282
Cl22 0.04344 -0.06266 0.01497
Cl23 0.00196 -0.00041 0.00106
Cl24 0.00448 -0.00311 0.00049
Mn1 -0.02409 0.01023 -0.00181
Mn2 0.00453 0.00254 -0.00284
Co1 -0.00409 0.03580 -0.01194
Sr1 -0.00195 -0.00426 0.00201
Sr2 0.00059 0.00054 0.00049
Sr3 0.00195 0.00333 0.00127
Sr4 -0.00419 0.00475 0.00106
Sr5 -0.00239 -0.00192 -0.00256
Sr6 0.00129 -0.00032 0.00074
Eu1 -0.00040 -0.00086 0.00239
Eu2 -0.00192 0.00187 -0.00115
Eu3 0.00221 0.00134 -0.00073

Cl22 moved by 0.00694 -0.01330 -0.00001
Cl1 -0.00078 0.00092 -0.00025
Cl2 0.00072 -0.00086 -0.00021
Cl3 -0.00109 -0.00191 -0.00063
Cl4 0.00496 0.00015 -0.00493
Cl5 0.00097 -0.00043 -0.00070
Cl6 -0.00048 -0.00276 0.00224
Cl7 0.00056 -0.00012 -0.00010
Cl8 -0.00040 -0.00014 -0.00082
Cl9 0.00045 0.00270 0.00302
Cl10 -0.00145 -0.00803 -0.00607
Cl11 -0.00081 0.00026 0.00019
Cl12 -0.00016 -0.00118 -0.00066
Cl13 0.00570 -0.00763 0.00613
Cl14 -0.00083 -0.00132 -0.00032
Cl15 -0.00214 -0.00070 0.00135
Cl16 -0.00182 -0.00235 0.00149
Cl17 0.00265 -0.00164 -0.00405
Cl18 -0.00134 0.00195 0.00983
Cl19 -0.00119 0.00087 0.00011
Cl20 0.00172 0.00026 0.00044
Cl21 0.00866 -0.00504 0.00287
Cl22 -0.04210 0.05984 -0.01692
Cl23 0.00120 -0.00227 0.00231
Cl24 -0.00831 0.00130 0.00041
Mn1 0.03141 -0.01081 -0.00194
Mn2 0.00109 -0.00082 -0.00032
Co1 0.00150 -0.02845 0.00913
Sr1 -0.00334 0.00194 0.00243
Sr2 0.00250 0.00054 0.00205
Sr3 -0.00144 0.00107 -0.00070
Sr4 0.00044 -0.00127 -0.00148
Sr5 0.00233 0.00313 -0.00159
Sr6 0.00286 0.00000 -0.00126
Eu1 -0.00200 0.00031 -0.00141
Eu2 0.00055 0.00059 0.00008
Eu3 -0.00061 0.00189 0.00026

Cl22 moved by -0.00007 -0.00167 0.01491
Cl1 -0.00106 0.00058 0.00071
Cl2 0.00031 -0.00076 0.00096
Cl3 -0.00088 -0.00169 0.00060
Cl4 -0.00528 0.00466 0.00440
Cl5 0.00093 -0.00001 -0.00021
Cl6 -0.00074 -0.00244 0.00226
Cl7 0.00079 -0.00063 0.00028
Cl8 -0.00034 0.00065 0.00019
Cl9 0.00701 0.00245 0.00497
Cl10 0.00073 -0.00107 -0.00472
Cl11 -0.00104 0.00045 -0.00036
Cl12 0.00364 0.00016 0.00220
Cl13 0.00339 -0.00368 0.00111
Cl14 -0.00114 -0.00103 0.00021
Cl15 -0.00341 -0.00162 0.00082
Cl16 -0.00205 -0.00336 0.00138
Cl17 -0.00480 0.00279 0.00512
Cl18 -0.00035 -0.00232 0.01694
Cl19 -0.00152 0.00038 0.00009
Cl20 0.00185 -0.00013 0.00123
Cl21 0.00577 -0.00314 0.00067
Cl22 0.00505 0.02633 -0.05539
Cl23 0.00095 -0.00239 0.00201
Cl24 -0.00976 -0.00465 0.00132
Mn1 0.00024 -0.00181 0.00241
Mn2 0.00335 -0.00003 0.00023
Co1 -0.00151 -0.01523 0.01142
Sr1 -0.00298 -0.00103 0.00170
Sr2 0.00194 -0.00003 0.00082
Sr3 -0.00012 0.00289 -0.00070
Sr4 -0.00048 0.00071 0.00611
Sr5 0.00075 0.00232 0.00027
Sr6 0.00323 0.00061 -0.00251
Eu1 -0.00251 0.00051 -0.00187
Eu2 -0.00088 -0.00020 -0.00279
Eu3 0.00093 0.00175 -0.00188

Cl22 moved by 0.00007 0.00167 -0.01491
Cl1 -0.00061 0.00054 -0.00224
Cl2 0.00007 -0.00087 -0.00184
Cl3 -0.00073 -0.00244 -0.00320
Cl4 0.00557 -0.00156 -0.00353
Cl5 0.00103 -0.00015 -0.00184
Cl6 -0.00096 -0.00124 0.00171
Cl7 0.00087 0.00128 -0.00139
Cl8 -0.00041 0.00058 -0.00144
Cl9 -0.00750 -0.00404 -0.00478
Cl10 0.00119 -0.00053 -0.00017
Cl11 -0.00086 0.00126 0.00248
Cl12 -0.00235 -0.00339 -0.00240
Cl13 -0.00415 0.00414 -0.00242
Cl14 -0.00121 -0.00038 -0.00116
Cl15 -0.00363 -0.00283 0.00276
Cl16 0.00323 0.00236 -0.00053
Cl17 0.00132 -0.00111 0.00084
Cl18 -0.00020 0.00403 -0.01124
Cl19 -0.00129 -0.00019 -0.00127
Cl20 0.00178 0.00001 -0.00156
Cl21 -0.00048 0.00040 -0.00053
Cl22 -0.00152 -0.02781 0.05180
Cl23 0.00222 -0.00028 0.00138
Cl24 0.00596 0.00290 -0.00043
Mn1 0.00514 0.00133 -0.00600
Mn2 0.00224 0.00175 -0.00338
Co1 -0.00134 0.02127 -0.01313
Sr1 -0.00233 -0.00131 0.00276
Sr2 0.00117 0.00109 0.00174
Sr3 0.00064 0.00153 0.00128
Sr4 -0.00324 0.00261 -0.00569
Sr5 -0.00081 -0.00110 -0.00441
Sr6 0.00090 -0.00094 0.00197
Eu1 0.00013 -0.00108 0.00280
Eu2 -0.00050 0.00268 0.00169
Eu3 0.00068 0.00148 0.00139

Cl23 moved by 0.01500 0.00000 0.00000
Cl1 -0.00088 0.00111 -0.00042
Cl2 0.00111 -0.00077 -0.00061
Cl3 -0.00163 -0.00174 -0.00052
Cl4 0.00031 0.00172 0.00030
Cl5 0.00396 0.00274 -0.00716
Cl6 0.00280 -0.00203 0.00139
Cl7 0.00146 0.00028 -0.00042
Cl8 0.00262 -0.00096 0.00250
Cl9 -0.00043 -0.00091 0.00033
Cl10 -0.00067 -0.00142 -0.00316
Cl11 0.00033 -0.00005 0.00117
Cl12 0.00196 0.00177 -0.00096
Cl13 -0.00035 0.00019 -0.00076
Cl14 -0.00150 -0.00077 -0.00027
Cl15 -0.00300 -0.00216 0.00176
Cl16 0.00030 0.00052 0.00243
Cl17 -0.00028 -0.00081 0.00242
Cl18 -0.00171 0.00430 0.00394
Cl19 -0.00057 -0.00004 -0.00040
Cl20 0.00173 -0.00101 -0.00037
Cl21 0.01768 0.00712 -0.00682
Cl22 0.00099 -0.00016 -0.00220
Cl23 -0.05061 -0.00914 -0.00315
Cl24 0.00231 -0.00832 0.00469
Mn1 0.00311 0.00152 -0.00161
Mn2 -0.00146 0.00056 -0.00151
Co1 0.00383 0.00096 0.00190
Sr1 -0.00286 -0.00115 0.00160
Sr2 0.00189 0.00100 0.00158
Sr3 0.00039 0.00212 0.00011
Sr4 -0.00206 0.00132 -0.00050
Sr5 0.01699 0.00632 0.01022
Sr6 0.00856 -0.00209 -0.00209
Eu1 -0.00493 -0.00357 -0.00244
Eu2 -0.00269 0.00034 -0.00015
Eu3 0.00334 0.00321 -0.00083

Cl23 moved by -0.01500 0.00000 0.00000
Cl1 -0.00077 0.00001 -0.00112
Cl2 -0.00074 -0.00085 -0.00029
Cl3 0.00003 -0.00240 -0.00208
Cl4 0.00009 0.00131 0.00050
Cl5 -0.00198 -0.00287 0.00500
Cl6 -0.00443 -0.00164 0.00257
Cl7 0.00020 0.00040 -0.00070
Cl8 -0.00342 0.00222 -0.00383
Cl9 -0.00018 -0.00073 -0.00016
Cl10 0.00259 -0.00012 -0.00178
Cl11 -0.00223 0.00177 0.00097
Cl12 -0.00062 -0.00492 0.00079
Cl13 -0.00046 0.00029 -0.00053
Cl14 -0.00085 -0.00064 -0.00069
Cl15 -0.00402 -0.00230 0.00183
Cl16 0.00093 -0.00145 -0.00157
Cl17 -0.00325 0.00254 0.00352
Cl18 0.00119 -0.00265 0.00220
Cl19 -0.00224 0.00021 -0.00080
Cl20 0.00189 0.00088 0.00003
Cl21 -0.01272 -0.01013 0.00718
Cl22 0.00229 -0.00034 -0.00093
Cl23 0.05313 0.00658 0.00585
Cl24 -0.00608 0.00647 -0.00376
Mn1 0.00256 -0.00205 -0.00207
Mn2 0.00706 0.00116 -0.00164
Co1 -0.00673 0.00393 -0.00337
Sr1 -0.00245 -0.00119 0.00287
Sr2 0.00123 0.00006 0.00096
Sr3 0.00012 0.00231 0.00047
Sr4 -0.00169 0.00218 0.00004
Sr5 -0.01642 -0.00478 -0.01362
Sr6 -0.00415 0.00151 0.00132
Eu1 0.00252 0.00304 0.00341
Eu2 0.00133 0.00211 -0.00091
Eu3 -0.00174 0.00003 0.00035

Cl23 moved by -0.00694 0.01330 0.00001
Cl1 -0.00018 0.00096 -0.00085
Cl2 -0.00046 -0.00129 -0.00005
Cl3 -0.00034 -0.00241 -0.00064
Cl4 0.00028 0.00155 0.00031
Cl5 0.00355 -0.00125 -0.00306
Cl6 -0.00196 -0.00303 0.00218
Cl7 0.00078 0.00059 -0.00106
Cl8 -0.00338 0.00075 -0.00335
Cl9 -0.00035 -0.00069 -0.00034
Cl10 0.00104 -0.00262 -0.00553
Cl11 -0.00095 0.00026 0.00051
Cl12 0.00546 0.00216 -0.00010
Cl13 -0.00051 0.00046 -0.00067
Cl14 -0.00118 -0.00092 -0.00156
Cl15 -0.00420 -0.00100 0.00143
Cl16 0.00073 -0.00046 0.00020
Cl17 -0.00488 0.00376 0.00411
Cl18 0.00263 0.01585 0.00835
Cl19 -0.00208 0.00156 0.00027
Cl20 0.00103 0.00147 0.00002
Cl21 0.00550 -0.00279 0.00046
Cl22 0.00199 0.00067 -0.00210
Cl23 0.01841 -0.03786 0.00625
Cl24 -0.01286 0.00936 -0.00620
Mn1 0.00303 -0.00359 -0.00230
Mn2 0.00515 0.00037 -0.00143
Co1 -0.00554 0.00476 0.00102
Sr1 -0.00274 -0.00064 0.00342
Sr2 0.00172 0.00118 0.00251
Sr3 0.00039 0.00170 0.00054
Sr4 -0.00200 0.00126 0.00010
Sr5 -0.00462 0.00301 -0.00584
Sr6 -0.00248 0.00584 0.00136
Eu1 -0.00147 0.00241 0.00023
Eu2 -0.00072 -0.00051 -0.00053
Eu3 0.00123 -0.00089 0.00237

Cl23 moved by 0.00694 -0.01330 -0.00001
Cl1 -0.00146 0.00017 -0.00070
Cl2 0.00084 -0.00033 -0.00085
Cl3 -0.00128 -0.00172 -0.00195
Cl4 0.00013 0.00149 0.00048
Cl5 -0.00165 0.00102 0.00108
Cl6 0.00025 -0.00065 0.00180
Cl7 0.00087 0.00008 -0.00007
Cl8 0.00258 0.00046 0.00205
Cl9 -0.00026 -0.00094 0.00051
Cl10 0.00089 0.00109 0.00058
Cl11 -0.00095 0.00146 0.00162
Cl12 -0.00405 -0.00533 -0.00005
Cl13 -0.00031 0.00002 -0.00061
Cl14 -0.00117 -0.00050 0.00059
Cl15 -0.00281 -0.00345 0.00217
Cl16 0.00052 -0.00050 0.00062
Cl17 0.00129 -0.00199 0.00185
Cl18 -0.00328 -0.01462 -0.00235
Cl19 -0.00072 -0.00135 -0.00144
Cl20 0.00257 -0.00158 -0.00037
Cl21 -0.00007 0.00011 -0.00038
Cl22 0.00129 -0.00116 -0.00102
Cl23 -0.01566 0.03621 -0.00261
Cl24 0.00935 -0.01135 0.00726
Mn1 0.00265 0.00306 -0.00141
Mn2 0.00039 0.00131 -0.00173
Co1 0.00255 -0.00031 -0.00215
Sr1 -0.00257 -0.00169 0.00106
Sr2 0.00139 -0.00013 0.00005
Sr3 0.00011 0.00273 0.00005
Sr4 -0.00174 0.00224 -0.00055
Sr5 0.00448 -0.00175 0.00161
Sr6 0.00708 -0.00655 -0.00229
Eu1 -0.00096 -0.00298 0.00070
Eu2 -0.00064 0.00301 -0.00052
Eu3 0.00035 0.00440 -0.00300

Cl23 moved by -0.00007 -0.00167 0.01491
Cl1 -0.00098 0.00050 -0.00024
Cl2 -0.00014 -0.00062 0.00044
Cl3 -0.00050 -0.00069 0.00230
Cl4 0.00021 0.00139 0.00123
Cl5 -0.00701 -0.00435 0.00801
Cl6 -0.00064 -0.00166 -0.00015
Cl7 0.00059 0.00001 0.00081
Cl8 0.00313 -0.00062 0.00206
Cl9 -0.00025 -0.00090 0.00106
Cl10 0.00110 -0.00235 0.01030
Cl11 -0.00039 0.00064 0.00227
Cl12 -0.00031 -0.00168 -0.00250
Cl13 -0.00054 0.00021 -0.00009
Cl14 -0.00117 -0.00039 0.00128
Cl15 -0.00335 -0.00278 0.00207
Cl16 0.00062 0.00047 0.00258
Cl17 -0.00153 0.00033 0.00126
Cl18 -0.00017 0.00223 -0.00035
Cl19 -0.00164 -0.00069 -0.00273
Cl20 0.00213 0.00021 0.00054
Cl21 -0.00727 -0.00490 0.00059
Cl22 0.00128 -0.00126 -0.00124
Cl23 -0.00222 0.00652 -0.04501
Cl24 0.00577 -0.00753 0.00255
Mn1 0.00292 0.00132 -0.00178
Mn2 0.00246 0.00137 -0.00071
Co1 0.00141 0.00532 0.00364
Sr1 -0.00183 -0.00146 -0.00097
Sr2 0.00052 0.00037 -0.00351
Sr3 0.00053 0.00203 -0.00152
Sr4 -0.00221 0.00131 -0.00240
Sr5 0.01269 0.00462 0.01258
Sr6 0.00163 -0.00053 0.00441
Eu1 -0.00471 -0.00331 0.00109
Eu2 -0.00031 0.00215 0.00097
Eu3 0.00016 0.00467 0.00116

Cl23 moved by 0.00007 0.00167 -0.01491
Cl1 -0.00067 0.00062 -0.00130
Cl2 0.00051 -0.00102 -0.00132
Cl3 -0.00112 -0.00349 -0.00498
Cl4 0.00018 0.00163 -0.00044
Cl5 0.00920 0.00430 -0.01028
Cl6 -0.00109 -0.00202 0.00411
Cl7 0.00108 0.00067 -0.00193
Cl8 -0.00396 0.00187 -0.00335
Cl9 -0.00036 -0.00075 -0.00090
Cl10 0.00083 0.00073 -0.01482
Cl11 -0.00150 0.00106 -0.00014
Cl12 0.00161 -0.00156 0.00234
Cl13 -0.00028 0.00028 -0.00120
Cl14 -0.00119 -0.00101 -0.00223
Cl15 -0.00367 -0.00167 0.00151
Cl16 0.00062 -0.00142 -0.00175
Cl17 -0.00197 0.00136 0.00468
Cl18 -0.00037 -0.00056 0.00651
Cl19 -0.00116 0.00089 0.00155
Cl20 0.00148 -0.00033 -0.00087
Cl21 0.01251 0.00215 -0.00051
Cl22 0.00199 0.00074 -0.00189
Cl23 0.00451 -0.00905 0.04786
Cl24 -0.00948 0.00574 -0.00171
Mn1 0.00274 -0.00184 -0.00188
Mn2 0.00311 0.00034 -0.00245
Co1 -0.00436 -0.00085 -0.00477
Sr1 -0.00346 -0.00088 0.00543
Sr2 0.00256 0.00069 0.00606
Sr3 -0.00002 0.00239 0.00210
Sr4 -0.00154 0.00221 0.00194
Sr5 -0.01208 -0.00313 -0.01626
Sr6 0.00268 0.00007 -0.00507
Eu1 0.00231 0.00276 -0.00018
Eu2 -0.00106 0.00030 -0.00207
Eu3 0.00142 -0.00126 -0.00179

Cl24 moved by 0.01500 0.00000 0.00000
Cl1 0.00046 0.00052 -0.00090
Cl2 0.00009 -0.00069 -0.00067
Cl3 -0.00085 -0.00219 -0.00102
Cl4 0.00127 0.00141 0.00046
Cl5 0.00046 -0.00011 -0.00095
Cl6 0.00226 0.00632 -0.00324
Cl7 0.00086 0.00075 0.00007
Cl8 0.00006 0.00061 -0.00055
Cl9 -0.00169 -0.00088 0.00001
Cl10 0.00573 -0.00799 -0.01236
Cl11 0.00354 0.00799 0.01130
Cl12 0.00113 -0.00167 -0.00003
Cl13 -0.00067 0.00050 -0.00081
Cl14 -0.00113 -0.00114 -0.00116
Cl15 0.00071 -0.01126 0.00702
Cl16 0.00102 -0.00040 0.00040
Cl17 -0.00258 0.00105 0.00309
Cl18 0.00941 0.00638 0.01549
Cl19 0.00944 -0.00578 -0.01527
Cl20 0.00114 -0.00011 -0.00024
Cl21 0.00675 -0.00075 -0.00078
Cl22 0.00880 0.01063 -0.00815
Cl23 0.00576 -0.01161 0.00818
Cl24 -0.12318 0.00375 -0.00085
Mn1 0.00854 0.00043 -0.00189
Mn2 0.03367 -0.00115 0.00403
Co1 0.02655 -0.00051 -0.00223
Sr1 -0.00543 -0.00126 0.00208
Sr2 0.00417 0.00049 0.00121
Sr3 0.00031 0.00280 -0.00107
Sr4 -0.00187 0.00106 0.00138
Sr5 0.00362 0.00040 -0.00191
Sr6 0.00658 -0.00034 -0.00039
Eu1 -0.00521 -0.00047 0.00054
Eu2 -0.00068 -0.00175 -0.00059
Eu3 0.00093 0.00493 -0.00020

Cl24 moved by -0.01500 0.00000 0.00000
Cl1 -0.00210 0.00060 -0.00065
Cl2 0.00027 -0.00094 -0.00021
Cl3 -0.00075 -0.00196 -0.00159
Cl4 -0.00087 0.00162 0.00034
Cl5 0.00149 -0.00006 -0.00111
Cl6 -0.00395 -0.00989 0.00712
Cl7 0.00080 -0.00007 -0.00118
Cl8 -0.00082 0.00061 -0.00070
Cl9 0.00108 -0.00076 0.00011
Cl10 -0.00382 0.00654 0.00765
Cl11 -0.00541 -0.00617 -0.00902
Cl12 0.00022 -0.00152 -0.00013
Cl13 -0.00014 -0.00001 -0.00049
Cl14 -0.00122 -0.00026 0.00021
Cl15 -0.00769 0.00667 -0.00336
Cl16 0.00022 -0.00055 0.00044
Cl17 -0.00093 0.00068 0.00286
Cl18 -0.01012 -0.00496 -0.00966
Cl19 -0.01207 0.00582 0.01374
Cl20 0.00247 0.00000 -0.00010
Cl21 -0.00147 -0.00200 0.00093
Cl22 -0.00562 -0.01133 0.00514
Cl23 -0.00262 0.00908 -0.00489
Cl24 0.11981 -0.00571 0.00129
Mn1 -0.00286 -0.00095 -0.00177
Mn2 -0.02490 0.00282 -0.00671
Co1 -0.03305 0.00581 0.00097
Sr1 0.00012 -0.00108 0.00238
Sr2 -0.00107 0.00058 0.00133
Sr3 0.00022 0.00162 0.00165
Sr4 -0.00189 0.00244 -0.00185
Sr5 -0.00367 0.00083 -0.00224
Sr6 -0.00244 0.00003 -0.00015
Eu1 0.00281 -0.00011 0.00042
Eu2 -0.00071 0.00423 -0.00049
Eu3 0.00069 -0.00169 -0.00028

Cl24 moved by -0.00694 0.01330 0.00001
Cl1 -0.00149 0.00069 -0.00075
Cl2 0.00032 -0.00112 -0.00079
Cl3 -0.00087 -0.00226 -0.00191
Cl4 -0.00028 0.00091 0.00001
Cl5 0.00122 0.00028 -0.00143
Cl6 0.00341 0.00040 -0.00015
Cl7 0.00090 0.00052 -0.00089
Cl8 -0.00059 0.00102 -0.00063
Cl9 0.00038 -0.00163 -0.00378
Cl10 -0.00647 0.00442 0.00722
Cl11 0.00120 -0.00125 0.00078
Cl12 0.00039 -0.00043 -0.00067
Cl13 -0.00021 0.00164 -0.00191
Cl14 -0.00127 -0.00006 -0.00006
Cl15 -0.01241 0.00518 -0.00360
Cl16 0.00039 0.00069 0.00108
Cl17 -0.00126 0.00688 0.00720
Cl18 -0.00203 -0.00241 -0.00050
Cl19 -0.00988 0.00233 0.00914
Cl20 0.00213 -0.00018 -0.00041
Cl21 0.00015 -0.00289 0.00037
Cl22 0.00721 -0.00287 -0.00156
Cl23 -0.00704 0.01053 -0.00663
Cl24 0.05868 -0.04532 0.00526
Mn1 -0.00010 0.00619 -0.00308
Mn2 -0.01084 0.00397 -0.00498
Co1 -0.01801 0.00808 0.00000
Sr1 -0.00127 -0.00152 0.00179
Sr2 0.00026 0.00118 0.00083
Sr3 0.00086 0.00153 0.00231
Sr4 -0.00251 0.00168 0.00034
Sr5 -0.00161 0.00091 -0.00295
Sr6 -0.00018 0.00225 0.00074
Eu1 0.00081 0.00080 0.00093
Eu2 -0.00184 0.00120 -0.00075
Eu3 0.00186 -0.00140 -0.00058

Cl24 moved by 0.00694 -0.01330 -0.00001
Cl1 -0.00015 0.00044 -0.00079
Cl2 0.00005 -0.00051 -0.00010
Cl3 -0.00074 -0.00189 -0.00069
Cl4 0.00068 0.00212 0.00079
Cl5 0.00074 -0.00046 -0.00063
Cl6 -0.00512 -0.00416 0.00415
Cl7 0.00076 0.00015 -0.00022
Cl8 -0.00018 0.00020 -0.00064
Cl9 -0.00100 0.00001 0.00396
Cl10 0.00825 -0.00590 -0.01190
Cl11 -0.00316 0.00292 0.00127
Cl12 0.00096 -0.00274 0.00048
Cl13 -0.00061 -0.00116 0.00062
Cl14 -0.00109 -0.00135 -0.00089
Cl15 0.00564 -0.00982 0.00734
Cl16 0.00087 -0.00163 -0.00023
Cl17 -0.00227 -0.00533 -0.00134
Cl18 0.00156 0.00398 0.00665
Cl19 0.00720 -0.00214 -0.01050
Cl20 0.00148 0.00007 0.00008
Cl21 0.00511 0.00013 -0.00025
Cl22 -0.00388 0.00243 -0.00160
Cl23 0.00994 -0.01290 0.00976
Cl24 -0.06209 0.04395 -0.00488
Mn1 0.00570 -0.00755 -0.00017
Mn2 0.01697 -0.00214 0.00194
Co1 0.01427 -0.00327 -0.00141
Sr1 -0.00401 -0.00081 0.00267
Sr2 0.00283 -0.00012 0.00171
Sr3 -0.00034 0.00288 -0.00176
Sr4 -0.00124 0.00182 -0.00080
Sr5 0.00153 0.00079 -0.00113
Sr6 0.00430 -0.00256 -0.00131
Eu1 -0.00320 -0.00135 0.00002
Eu2 0.00047 0.00127 -0.00032
Eu3 -0.00026 0.00462 0.00012

Cl24 moved by -0.00007 -0.00167 0.01491
Cl1 -0.00077 0.00066 0.00027
Cl2 -0.00010 -0.00086 0.00086
Cl3 -0.00054 -0.00206 0.00003
Cl4 0.00024 0.00157 0.00095
Cl5 0.00097 -0.00079 -0.00034
Cl6 -0.00498 -0.00698 0.00389
Cl7 0.00074 0.00045 0.00030
Cl8 -0.00036 0.00029 -0.00010
Cl9 -0.00051 -0.00251 0.00886
Cl10 -0.00450 0.00341 0.00121
Cl11 0.00420 0.00493 0.00534
Cl12 0.00069 -0.00150 -0.00086
Cl13 -0.00044 -0.00022 0.00000
Cl14 -0.00109 -0.00060 0.00031
Cl15 0.00135 -0.00537 0.00277
Cl16 0.00066 -0.00076 0.00060
Cl17 -0.00174 0.00088 0.00126
Cl18 0.00759 0.00379 0.00809
Cl19 -0.00972 0.00307 0.00446
Cl20 0.00177 0.00036 0.00099
Cl21 0.00251 -0.00121 -0.00085
Cl22 -0.00453 -0.00318 -0.00060
Cl23 0.00655 -0.00748 0.00386
Cl24 -0.00295 0.00964 -0.04517
Mn1 0.00309 -0.00447 0.00200
Mn2 0.00773 -0.00046 0.00020
Co1 -0.00416 0.00151 0.00131
Sr1 -0.00281 -0.00095 0.00051
Sr2 0.00169 -0.00026 -0.00073
Sr3 -0.00058 0.00265 -0.00168
Sr4 -0.00104 0.00211 -0.00206
Sr5 0.00003 0.00241 0.00180
Sr6 0.00223 -0.00153 0.00487
Eu1 -0.00129 0.00050 -0.00033
Eu2 -0.00038 0.00124 -0.00114
Eu3 0.00045 0.00169 -0.00087

Cl24 moved by 0.00007 0.00167 -0.01491
Cl1 -0.00087 0.00046 -0.00182
Cl2 0.00049 -0.00077 -0.00176
Cl3 -0.00109 -0.00208 -0.00265
Cl4 0.00016 0.00146 -0.00016
Cl5 0.00098 0.00063 -0.00173
Cl6 0.00334 0.00337 0.00008
Cl7 0.00091 0.00022 -0.00142
Cl8 -0.00040 0.00093 -0.00116
Cl9 -0.00010 0.00078 -0.00841
Cl10 0.00635 -0.00491 -0.00606
Cl11 -0.00603 -0.00315 -0.00319
Cl12 0.00066 -0.00170 0.00071
Cl13 -0.00038 0.00071 -0.00129
Cl14 -0.00126 -0.00081 -0.00127
Cl15 -0.00835 0.00092 0.00080
Cl16 0.00059 -0.00019 0.00022
Cl17 -0.00177 0.00083 0.00471
Cl18 -0.00828 -0.00228 -0.00204
Cl19 0.00707 -0.00294 -0.00572
Cl20 0.00185 -0.00049 -0.00133
Cl21 0.00278 -0.00153 0.00098
Cl22 0.00779 0.00268 -0.00255
Cl23 -0.00346 0.00488 -0.00048
Cl24 -0.00088 -0.01125 0.04691
Mn1 0.00256 0.00360 -0.00565
Mn2 -0.00237 0.00217 -0.00351
Co1 0.00155 0.00340 -0.00290
Sr1 -0.00249 -0.00139 0.00397
Sr2 0.00141 0.00131 0.00331
Sr3 0.00107 0.00178 0.00228
Sr4 -0.00270 0.00140 0.00161
Sr5 -0.00010 -0.00119 -0.00600
Sr6 0.00191 0.00139 -0.00620
Eu1 -0.00110 -0.00106 0.00128
Eu2 -0.00100 0.00124 0.00007
Eu3 0.00116 0.00155 0.00040

Mn1 moved by 0.01500 0.00000 0.00000
Cl1 -0.00165 0.00055 -0.00085
Cl2 0.00025 -0.00120 -0.00026
Cl3 -0.00061 -0.00166 -0.00157
Cl4 -0.00329 0.00125 0.00031
Cl5 0.00107 -0.00007 -0.00102
Cl6 -0.00093 -0.00227 0.00184
Cl7 0.00085 0.00002 -0.00090
Cl8 -0.00043 0.00069 -0.00055
Cl9 0.00453 -0.00080 0.00010
Cl10 0.00190 0.00121 -0.00170
Cl11 -0.00057 -0.00081 0.00043
Cl12 -0.00213 -0.00162 0.00008
Cl13 0.00274 0.00131 -0.00172
Cl14 -0.00092 -0.00034 -0.00009
Cl15 0.04446 -0.00518 0.00542
Cl16 -0.00186 -0.00035 0.00027
Cl17 0.00266 0.00012 0.00143
Cl18 -0.00019 0.00126 0.00070
Cl19 -0.00153 -0.00064 0.00147
Cl20 0.00247 0.00000 -0.00017
Cl21 -0.00108 -0.00126 -0.00015
Cl22 0.05149 -0.00401 -0.00418
Cl23 0.00185 -0.00098 0.00182
Cl24 0.00380 -0.00121 0.00071
Mn1 -0.11047 0.00325 0.00036
Mn2 0.00617 0.01661 -0.00806
Co1 -0.00206 -0.01088 0.00575
Sr1 -0.00177 -0.00077 0.00198
Sr2 0.00092 0.00061 0.00128
Sr3 0.00126 0.00131 0.00872
Sr4 -0.00031 0.00295 -0.00875
Sr5 0.00253 0.00044 -0.00213
Sr6 0.00095 -0.00016 -0.00043
Eu1 0.00016 -0.00033 0.00069
Eu2 -0.00095 0.00228 0.00067
Eu3 0.00073 0.00067 -0.00152

Mn1 moved by -0.01500 0.00000 0.00000
Cl1 0.00000 0.00058 -0.00070
Cl2 0.00013 -0.00043 -0.00063
Cl3 -0.00101 -0.00248 -0.00103
Cl4 0.00369 0.00176 0.00047
Cl5 0.00088 -0.00010 -0.00104
Cl6 -0.00077 -0.00140 0.00213
Cl7 0.00080 0.00066 -0.00022
Cl8 -0.00033 0.00052 -0.00072
Cl9 -0.00514 -0.00088 -0.00001
Cl10 0.00002 -0.00278 -0.00317
Cl11 -0.00132 0.00252 0.00169
Cl12 0.00348 -0.00155 -0.00022
Cl13 -0.00351 -0.00054 0.00017
Cl14 -0.00142 -0.00106 -0.00086
Cl15 -0.04761 0.00103 -0.00151
Cl16 0.00311 -0.00058 0.00054
Cl17 -0.00621 0.00179 0.00491
Cl18 -0.00038 0.00030 0.00543
Cl19 -0.00126 0.00082 -0.00264
Cl20 0.00115 -0.00011 -0.00017
Cl21 0.00638 -0.00149 0.00029
Cl22 -0.05226 0.00447 0.00123
Cl23 0.00130 -0.00169 0.00156
Cl24 -0.00760 -0.00062 0.00019
Mn1 0.11629 -0.00555 -0.00472
Mn2 -0.00058 -0.01473 0.00484
Co1 -0.00080 0.01592 -0.00729
Sr1 -0.00353 -0.00152 0.00248
Sr2 0.00217 0.00042 0.00127
Sr3 -0.00079 0.00311 -0.00807
Sr4 -0.00339 0.00054 0.00836
Sr5 -0.00259 0.00072 -0.00205
Sr6 0.00320 -0.00017 -0.00008
Eu1 -0.00255 -0.00021 0.00026
Eu2 -0.00038 0.00018 -0.00174
Eu3 0.00083 0.00256 0.00105

Mn1 moved by -0.00694 0.01330 0.00001
Cl1 -0.00043 0.00103 -0.00050
Cl2 -0.00083 -0.00092 -0.00102
Cl3 0.00010 -0.00245 -0.00159
Cl4 0.00194 0.00106 0.00010
Cl5 0.00089 -0.00113 -0.00092
Cl6 -0.00256 -0.00420 0.00309
Cl7 -0.00079 -0.00017 0.00057
Cl8 -0.00034 -0.00084 -0.00108
Cl9 -0.00260 0.00345 0.00007
Cl10 0.00228 -0.00370 -0.00440
Cl11 -0.00308 -0.00047 -0.00030
Cl12 0.00202 -0.00155 0.00070
Cl13 -0.00082 0.02329 -0.01697
Cl14 0.00026 -0.00152 0.00002
Cl15 -0.02132 0.00382 -0.00090
Cl16 0.00150 -0.00038 -0.00024
Cl17 -0.00431 0.01270 0.01954
Cl18 0.00031 0.00193 0.00567
Cl19 -0.00203 0.00163 -0.00015
Cl20 0.00158 0.00158 -0.00025
Cl21 0.00448 -0.00179 0.00022
Cl22 -0.03314 0.00704 -0.00113
Cl23 0.00303 -0.00400 0.00277
Cl24 -0.00387 0.00686 -0.00268
Mn1 0.05995 -0.06058 0.00302
Mn2 0.01087 -0.00447 0.00118
Co1 -0.00983 0.01210 -0.00495
Sr1 -0.00323 0.00536 0.00056
Sr2 0.00198 0.00432 0.00323
Sr3 -0.00119 -0.00223 -0.00393
Sr4 -0.00111 -0.00467 0.00355
Sr5 -0.00083 0.00493 -0.00125
Sr6 0.00272 0.00019 -0.00395
Eu1 -0.00194 0.00070 -0.00002
Eu2 0.00315 0.00089 0.00022
Eu3 -0.00282 0.00217 0.00175

Mn1 moved by 0.00694 -0.01330 -0.00001
Cl1 -0.00121 0.00010 -0.00104
Cl2 0.00120 -0.00071 0.00013
Cl3 -0.00172 -0.00169 -0.00101
Cl4 -0.00153 0.00197 0.00070
Cl5 0.00106 0.00096 -0.00114
Cl6 0.00085 0.00050 0.00089
Cl7 0.00245 0.00085 -0.00169
Cl8 -0.00042 0.00205 -0.00019
Cl9 0.00199 -0.00499 0.00027
Cl10 -0.00035 0.00214 -0.00048
Cl11 0.00117 0.00218 0.00242
Cl12 -0.00067 -0.00164 -0.00087
Cl13 -0.00023 -0.02377 0.01685
Cl14 -0.00261 0.00011 -0.00098
Cl15 0.01459 -0.00806 0.00453
Cl16 -0.00025 -0.00057 0.00107
Cl17 0.00070 -0.01099 -0.01409
Cl18 -0.00086 -0.00036 0.00045
Cl19 -0.00079 -0.00143 -0.00103
Cl20 0.00203 -0.00170 -0.00009
Cl21 0.00081 -0.00095 -0.00009
Cl22 0.03481 -0.00750 -0.00194
Cl23 0.00013 0.00132 0.00062
Cl24 0.00017 -0.00780 0.00315
Mn1 -0.05268 0.05984 -0.00722
Mn2 -0.00525 0.00611 -0.00433
Co1 0.00684 -0.00711 0.00343
Sr1 -0.00208 -0.00769 0.00391
Sr2 0.00112 -0.00327 -0.00066
Sr3 0.00170 0.00667 0.00448
Sr4 -0.00263 0.00817 -0.00402
Sr5 0.00078 -0.00368 -0.00291
Sr6 0.00143 -0.00051 0.00339
Eu1 -0.00046 -0.00125 0.00096
Eu2 -0.00450 0.00158 -0.00127
Eu3 0.00440 0.00107 -0.00221

Mn1 moved by -0.00007 -0.00167 0.01491
Cl1 -0.00084 0.00076 -0.00293
Cl2 -0.00116 -0.00110 -0.00338
Cl3 0.00051 -0.00246 -0.00433
Cl4 0.00016 0.00183 0.00112
Cl5 0.00097 -0.00078 -0.00315
Cl6 -0.00107 -0.00199 0.00165
Cl7 0.00176 0.00088 -0.00357
Cl8 -0.00040 -0.00121 -0.00447
Cl9 -0.00039 -0.00209 0.00288
Cl10 0.00029 -0.00017 0.00081
Cl11 -0.00015 0.00162 0.00422
Cl12 0.00052 -0.00157 0.00058
Cl13 -0.00214 -0.02710 0.02477
Cl14 -0.00208 -0.00016 -0.00306
Cl15 -0.00070 -0.00438 0.00642
Cl16 0.00096 -0.00024 0.00164
Cl17 -0.00301 0.02126 0.04068
Cl18 -0.00191 0.00193 0.00223
Cl19 0.00013 0.00108 -0.00154
Cl20 0.00177 0.00088 -0.00472
Cl21 0.00257 -0.00156 0.00109
Cl22 0.00033 -0.00218 0.00260
Cl23 0.00160 -0.00141 0.00155
Cl24 -0.00206 -0.00329 0.00438
Mn1 0.00535 0.01566 -0.09331
Mn2 -0.00255 0.00032 -0.00655
Co1 0.00372 0.00138 -0.00486
Sr1 -0.00238 -0.00689 0.00674
Sr2 0.00144 0.00548 0.00363
Sr3 0.00873 0.00185 0.00613
Sr4 -0.01131 0.00219 0.00612
Sr5 -0.00009 -0.00176 -0.00656
Sr6 0.00202 -0.00139 0.00539
Eu1 -0.00113 -0.00015 0.00315
Eu2 0.00540 0.00237 0.00724
Eu3 -0.00487 0.00235 0.00742

Mn1 moved by 0.00007 0.00167 -0.01491
Cl1 -0.00081 0.00037 0.00138
Cl2 0.00152 -0.00054 0.00248
Cl3 -0.00211 -0.00169 0.00171
Cl4 0.00025 0.00120 -0.00030
Cl5 0.00098 0.00061 0.00108
Cl6 -0.00062 -0.00168 0.00230
Cl7 -0.00011 -0.00020 0.00246
Cl8 -0.00035 0.00242 0.00320
Cl9 -0.00021 0.00080 -0.00216
Cl10 0.00165 -0.00138 -0.00566
Cl11 -0.00176 0.00010 -0.00208
Cl12 0.00083 -0.00162 -0.00076
Cl13 0.00122 0.02568 -0.02472
Cl14 -0.00028 -0.00124 0.00211
Cl15 -0.00667 -0.00006 -0.00289
Cl16 0.00029 -0.00071 -0.00079
Cl17 -0.00039 -0.02127 -0.03751
Cl18 0.00137 -0.00038 0.00386
Cl19 -0.00296 -0.00091 0.00033
Cl20 0.00185 -0.00100 0.00437
Cl21 0.00271 -0.00117 -0.00097
Cl22 0.00337 0.00162 -0.00575
Cl23 0.00155 -0.00126 0.00182
Cl24 -0.00172 0.00183 -0.00359
Mn1 0.00024 -0.01305 0.09054
Mn2 0.00813 0.00133 0.00344
Co1 -0.00661 0.00351 0.00343
Sr1 -0.00292 0.00454 -0.00227
Sr2 0.00166 -0.00438 -0.00108
Sr3 -0.00813 0.00257 -0.00553
Sr4 0.00745 0.00131 -0.00655
Sr5 0.00003 0.00300 0.00240
Sr6 0.00213 0.00109 -0.00590
Eu1 -0.00127 -0.00040 -0.00219
Eu2 -0.00680 0.00008 -0.00832
Eu3 0.00650 0.00087 -0.00790

Mn2 moved by 0.01500 0.00000 0.00000
Cl1 -0.00061 0.00129 -0.00092
Cl2 0.00112 -0.00094 -0.00032
Cl3 -0.00185 -0.00209 -0.00118
Cl4 -0.00002 0.00245 -0.00175
Cl5 0.00074 0.00015 -0.00074
Cl6 0.00235 -0.00002 0.00014
Cl7 0.00095 0.00058 -0.00008
Cl8 -0.00020 -0.00009 -0.00058
Cl9 -0.00084 -0.00145 0.00166
Cl10 -0.00279 -0.00069 -0.00222
Cl11 0.00413 -0.00336 -0.00234
Cl12 0.00051 -0.00045 -0.00028
Cl13 -0.00008 -0.00025 -0.00056
Cl14 -0.00126 -0.00071 -0.00038
Cl15 -0.00010 0.00122 0.00070
Cl16 0.00076 -0.00037 0.00103
Cl17 -0.00182 -0.00070 0.00202
Cl18 -0.00414 0.00137 0.00302
Cl19 0.00250 0.00126 0.00144
Cl20 0.00201 -0.00025 0.00016
Cl21 0.05853 0.02878 -0.01108
Cl22 -0.00219 -0.00030 -0.00104
Cl23 -0.00267 -0.00089 0.00139
Cl24 0.02582 -0.00125 0.00538
Mn1 0.00622 0.01051 -0.00595
Mn2 -0.11132 -0.03001 0.01490
Co1 0.02277 -0.00178 -0.00057
Sr1 -0.00373 0.00049 0.00318
Sr2 0.00249 -0.00024 0.00014
Sr3 -0.00109 0.00208 -0.00033
Sr4 -0.00050 0.00118 -0.00045
Sr5 0.00232 -0.00589 -0.00189
Sr6 0.00309 -0.00120 0.00518
Eu1 -0.00133 -0.00085 -0.00720
Eu2 -0.00016 0.00051 -0.00029
Eu3 0.00038 0.00189 -0.00019

Mn2 moved by -0.01500 0.00000 0.00000
Cl1 -0.00103 -0.00017 -0.00063
Cl2 -0.00075 -0.00069 -0.00057
Cl3 0.00024 -0.00205 -0.00143
Cl4 0.00044 0.00059 0.00253
Cl5 0.00120 -0.00032 -0.00132
Cl6 -0.00406 -0.00366 0.00382
Cl7 0.00071 0.00010 -0.00102
Cl8 -0.00055 0.00130 -0.00067
Cl9 0.00021 -0.00018 -0.00151
Cl10 0.00471 -0.00089 -0.00267
Cl11 -0.00596 0.00498 0.00436
Cl12 0.00085 -0.00272 0.00012
Cl13 -0.00074 0.00074 -0.00073
Cl14 -0.00110 -0.00070 -0.00058
Cl15 -0.00691 -0.00527 0.00273
Cl16 0.00049 -0.00057 -0.00020
Cl17 -0.00170 0.00241 0.00393
Cl18 0.00358 0.00021 0.00311
Cl19 -0.00528 -0.00100 -0.00246
Cl20 0.00159 0.00014 -0.00050
Cl21 -0.04927 -0.02954 0.01021
Cl22 0.00547 -0.00018 -0.00211
Cl23 0.00585 -0.00180 0.00198
Cl24 -0.03275 -0.00043 -0.00497
Mn1 -0.00052 -0.01120 0.00234
Mn2 0.11590 0.02924 -0.01638
Co1 -0.02564 0.00678 -0.00096
Sr1 -0.00161 -0.00282 0.00128
Sr2 0.00065 0.00132 0.00240
Sr3 0.00160 0.00235 0.00088
Sr4 -0.00326 0.00231 0.00000
Sr5 -0.00235 0.00718 -0.00225
Sr6 0.00109 0.00088 -0.00575
Eu1 -0.00110 0.00029 0.00812
Eu2 -0.00122 0.00194 -0.00079
Eu3 0.00123 0.00139 -0.00028

Mn2 moved by -0.00694 0.01330 0.00001
Cl1 0.00012 0.00017 -0.00083
Cl2 -0.00034 0.00072 -0.00073
Cl3 -0.00027 -0.00178 -0.00095
Cl4 0.00109 0.00324 0.00212
Cl5 0.00214 -0.00090 -0.00074
Cl6 -0.00089 -0.00660 0.00803
Cl7 0.00063 -0.00115 -0.00159
Cl8 -0.00120 0.00048 -0.00054
Cl9 -0.00123 0.00178 0.00104
Cl10 0.00246 -0.00099 -0.00310
Cl11 -0.00520 0.01833 0.01569
Cl12 0.00316 -0.00464 -0.00080
Cl13 -0.00280 -0.00244 0.00089
Cl14 -0.00104 -0.00180 -0.00058
Cl15 -0.00912 0.03913 -0.01282
Cl16 0.00258 -0.00318 0.00002
Cl17 -0.00412 0.00000 0.00111
Cl18 0.00100 0.00136 0.00401
Cl19 -0.00261 0.00536 0.00347
Cl20 0.00066 -0.00012 -0.00051
Cl21 0.00087 -0.00320 -0.00035
Cl22 0.00282 0.00114 -0.00245
Cl23 0.00330 -0.00215 0.00220
Cl24 -0.01745 0.00138 -0.00294
Mn1 0.01514 -0.00331 -0.00009
Mn2 0.02998 -0.06265 -0.00915
Co1 -0.00780 0.00259 0.00008
Sr1 0.00107 -0.00140 0.00447
Sr2 -0.00216 0.00070 0.00477
Sr3 0.00054 0.00276 -0.00575
Sr4 -0.00229 0.00272 -0.00052
Sr5 -0.00913 0.01086 -0.00180
Sr6 0.00169 -0.00338 -0.00408
Eu1 -0.00203 -0.00331 0.00147
Eu2 -0.00038 0.00537 -0.00116
Eu3 0.00080 0.00489 0.00209

Mn2 moved by 0.00694 -0.01330 -0.00001
Cl1 -0.00176 0.00095 -0.00072
Cl2 0.00071 -0.00234 -0.00016
Cl3 -0.00134 -0.00236 -0.00166
Cl4 -0.00069 -0.00022 -0.00133
Cl5 -0.00018 0.00073 -0.00130
Cl6 -0.00084 0.00299 -0.00406
Cl7 0.00103 0.00182 0.00048
Cl8 0.00044 0.00075 -0.00071
Cl9 0.00062 -0.00343 -0.00089
Cl10 -0.00051 -0.00054 -0.00175
Cl11 0.00314 -0.01587 -0.01245
Cl12 -0.00182 0.00146 0.00067
Cl13 0.00198 0.00293 -0.00218
Cl14 -0.00131 0.00040 -0.00037
Cl15 0.00165 -0.04612 0.01769
Cl16 -0.00134 0.00224 0.00080
Cl17 0.00061 0.00169 0.00483
Cl18 -0.00156 0.00018 0.00207
Cl19 -0.00024 -0.00515 -0.00475
Cl20 0.00295 0.00001 0.00016
Cl21 0.00395 0.00024 0.00058
Cl22 0.00046 -0.00167 -0.00067
Cl23 -0.00011 -0.00050 0.00116
Cl24 0.01314 -0.00328 0.00373
Mn1 -0.00951 0.00282 -0.00359
Mn2 -0.02260 0.06625 0.00363
Co1 0.00491 0.00240 -0.00159
Sr1 -0.00637 -0.00094 -0.00002
Sr2 0.00525 0.00036 -0.00224
Sr3 -0.00003 0.00166 0.00635
Sr4 -0.00146 0.00079 0.00006
Sr5 0.00895 -0.00957 -0.00232
Sr6 0.00244 0.00301 0.00356
Eu1 -0.00037 0.00273 -0.00047
Eu2 -0.00098 -0.00285 0.00006
Eu3 0.00080 -0.00162 -0.00257

Mn2 moved by -0.00007 -0.00167 0.01491
Cl1 0.00050 0.00032 -0.00407
Cl2 0.00015 0.00007 -0.00462
Cl3 -0.00086 -0.00201 -0.00389
Cl4 -0.00254 0.00262 -0.00305
Cl5 0.00077 0.00019 -0.00320
Cl6 -0.00263 0.00384 0.00241
Cl7 0.00085 -0.00071 -0.00360
Cl8 -0.00041 0.00125 -0.00218
Cl9 0.00184 -0.00037 -0.00155
Cl10 0.00181 0.00020 0.00002
Cl11 -0.00152 0.01347 0.01890
Cl12 0.00046 -0.00261 0.00203
Cl13 -0.00005 0.00029 -0.00129
Cl14 -0.00131 -0.00087 -0.00225
Cl15 -0.00077 -0.02686 0.01357
Cl16 0.00106 -0.00090 -0.00034
Cl17 -0.00151 0.00118 0.00610
Cl18 0.00035 0.00066 0.00339
Cl19 -0.00091 0.00645 0.01923
Cl20 0.00036 -0.00048 -0.00323
Cl21 -0.01394 -0.01022 0.00471
Cl22 0.00180 -0.00181 0.00018
Cl23 0.00171 -0.00105 0.00252
Cl24 0.00361 -0.00223 0.00233
Mn1 -0.00532 -0.00080 -0.00687
Mn2 0.02229 0.01210 -0.06304
Co1 -0.00309 0.00382 -0.00294
Sr1 0.00125 0.00076 0.00784
Sr2 -0.00233 0.00116 0.00768
Sr3 -0.00034 -0.00013 0.00811
Sr4 -0.00134 0.00124 0.00252
Sr5 -0.00025 0.00066 -0.01159
Sr6 0.00868 -0.00236 0.00442
Eu1 -0.00820 -0.00361 0.00722
Eu2 -0.00147 -0.00110 0.00234
Eu3 0.00130 0.00779 0.00222

Mn2 moved by 0.00007 0.00167 -0.01491
Cl1 -0.00215 0.00081 0.00252
Cl2 0.00023 -0.00170 0.00373
Cl3 -0.00076 -0.00213 0.00128
Cl4 0.00290 0.00043 0.00381
Cl5 0.00119 -0.00036 0.00113
Cl6 0.00093 -0.00749 0.00147
Cl7 0.00081 0.00139 0.00250
Cl8 -0.00035 -0.00003 0.00091
Cl9 -0.00243 -0.00125 0.00173
Cl10 0.00012 -0.00174 -0.00485
Cl11 -0.00062 -0.01075 -0.01588
Cl12 0.00088 -0.00058 -0.00221
Cl13 -0.00077 0.00019 0.00002
Cl14 -0.00105 -0.00053 0.00131
Cl15 -0.00633 0.02152 -0.00994
Cl16 0.00019 -0.00004 0.00119
Cl17 -0.00200 0.00051 -0.00018
Cl18 -0.00091 0.00089 0.00268
Cl19 -0.00201 -0.00712 -0.02239
Cl20 0.00326 0.00037 0.00289
Cl21 0.01914 0.00738 -0.00430
Cl22 0.00148 0.00129 -0.00329
Cl23 0.00147 -0.00160 0.00083
Cl24 -0.00722 0.00050 -0.00138
Mn1 0.01102 0.00031 0.00316
Mn2 -0.01640 -0.00967 0.06077
Co1 0.00021 0.00115 0.00143
Sr1 -0.00654 -0.00307 -0.00338
Sr2 0.00543 -0.00008 -0.00514
Sr3 0.00083 0.00450 -0.00755
Sr4 -0.00239 0.00224 -0.00299
Sr5 0.00016 0.00052 0.00744
Sr6 -0.00461 0.00205 -0.00495
Eu1 0.00588 0.00308 -0.00628
Eu2 0.00009 0.00359 -0.00341
Eu3 0.00031 -0.00459 -0.00270

Co1 moved by 0.01500 0.00000 0.00000
Cl1 -0.00082 -0.00012 -0.00061
Cl2 -0.00068 -0.00082 -0.00051
Cl3 0.00000 -0.00193 -0.00133
Cl4 -0.00001 0.00079 0.00163
Cl5 0.00064 -0.00029 -0.00115
Cl6 -0.00477 -0.00210 0.00221
Cl7 0.00077 0.00030 -0.00060
Cl8 -0.00002 0.00127 -0.00058
Cl9 -0.00033 -0.00017 -0.00134
Cl10 0.00918 0.00249 0.00197
Cl11 -0.00441 0.00061 0.00084
Cl12 0.00031 -0.00242 0.00020
Cl13 0.00021 0.00031 -0.00037
Cl14 -0.00110 -0.00095 -0.00091
Cl15 -0.00619 -0.00160 0.00116
Cl16 0.00060 -0.00038 -0.00016
Cl17 -0.00143 0.00219 0.00360
Cl18 0.00554 -0.00039 0.00369
Cl19 -0.00555 -0.00037 0.00017
Cl20 0.00211 0.00013 -0.00041
Cl21 0.06119 -0.02587 0.00845
Cl22 0.00913 0.00063 -0.00157
Cl23 0.00686 -0.00314 0.00441
Cl24 0.02972 -0.00370 -0.00273
Mn1 0.00218 -0.01004 0.00228
Mn2 0.02699 0.00634 -0.00253
Co1 -0.13256 0.02372 -0.01791
Sr1 -0.00337 -0.00221 0.00125
Sr2 0.00209 0.00109 0.00184
Sr3 0.00112 0.00251 0.00062
Sr4 -0.00251 0.00182 -0.00048
Sr5 0.00273 0.00741 -0.00152
Sr6 0.00320 0.00063 -0.00631
Eu1 -0.00099 0.00037 0.00801
Eu2 -0.00087 0.00121 -0.00046
Eu3 0.00104 0.00264 -0.00086

Co1 moved by -0.01500 0.00000 0.00000
Cl1 -0.00083 0.00125 -0.00093
Cl2 0.00106 -0.00081 -0.00038
Cl3 -0.00162 -0.00222 -0.00128
Cl4 0.00040 0.00225 -0.00085
Cl5 0.00132 0.00012 -0.00092
Cl6 0.00306 -0.00158 0.00175
Cl7 0.00089 0.00037 -0.00052
Cl8 -0.00074 -0.00006 -0.00068
Cl9 -0.00027 -0.00147 0.00149
Cl10 -0.00728 -0.00417 -0.00699
Cl11 0.00251 0.00110 0.00128
Cl12 0.00103 -0.00076 -0.00036
Cl13 -0.00102 0.00018 -0.00092
Cl14 -0.00126 -0.00044 -0.00004
Cl15 -0.00083 -0.00283 0.00241
Cl16 0.00064 -0.00056 0.00100
Cl17 -0.00208 -0.00048 0.00234
Cl18 -0.00605 0.00202 0.00257
Cl19 0.00274 0.00057 -0.00135
Cl20 0.00151 -0.00025 0.00008
Cl21 -0.06112 0.02499 -0.00915
Cl22 -0.00581 -0.00082 -0.00164
Cl23 -0.00369 0.00049 -0.00104
Cl24 -0.02987 0.00164 0.00335
Mn1 0.00343 0.00944 -0.00593
Mn2 -0.02142 -0.00460 -0.00065
Co1 0.13126 -0.02069 0.01769
Sr1 -0.00191 -0.00013 0.00322
Sr2 0.00098 -0.00002 0.00070
Sr3 -0.00061 0.00190 -0.00004
Sr4 -0.00124 0.00169 -0.00001
Sr5 -0.00281 -0.00613 -0.00263
Sr6 0.00091 -0.00093 0.00573
Eu1 -0.00137 -0.00093 -0.00709
Eu2 -0.00052 0.00128 -0.00061
Eu3 0.00058 0.00057 0.00040

Co1 moved by -0.00694 0.01330 0.00001
Cl1 -0.00197 0.00067 -0.00110
Cl2 0.00044 -0.00047 -0.00005
Cl3 -0.00100 -0.00049 -0.00147
Cl4 -0.00049 0.00344 0.00044
Cl5 -0.00033 -0.00072 0.00005
Cl6 0.00064 -0.00195 0.00208
Cl7 0.00065 -0.00067 -0.00051
Cl8 0.00040 0.00000 -0.00035
Cl9 0.00087 0.00082 0.00241
Cl10 -0.00204 0.01451 0.00894
Cl11 0.00083 0.00110 0.00083
Cl12 -0.00151 -0.00370 -0.00061
Cl13 0.00116 -0.00248 0.00076
Cl14 -0.00098 -0.00202 -0.00120
Cl15 -0.00166 -0.00177 0.00168
Cl16 -0.00113 -0.00305 0.00046
Cl17 0.00049 -0.00158 0.00047
Cl18 -0.00351 0.00873 0.00518
Cl19 0.00098 0.00090 -0.00009
Cl20 0.00286 -0.00038 -0.00019
Cl21 -0.04496 0.02100 -0.00755
Cl22 0.00538 0.03413 -0.01316
Cl23 -0.00214 0.00154 0.00323
Cl24 -0.01801 0.00467 0.00143
Mn1 -0.00871 0.00761 -0.00434
Mn2 -0.01222 -0.00355 -0.00019
Co1 0.08017 -0.08587 0.00522
Sr1 -0.00495 -0.00037 0.00438
Sr2 0.00426 -0.00020 0.00338
Sr3 -0.00039 0.00289 -0.00022
Sr4 -0.00129 0.00257 -0.00581
Sr5 0.00711 0.00373 -0.00076
Sr6 0.00182 -0.00540 0.00122
Eu1 -0.00038 -0.00450 -0.00490
Eu2 -0.00007 0.00520 0.00138
Eu3 -0.00030 0.00562 -0.00107

Co1 moved by 0.00694 -0.01330 -0.00001
Cl1 0.00032 0.00045 -0.00045
Cl2 -0.00006 -0.00116 -0.00084
Cl3 -0.00061 -0.00366 -0.00113
Cl4 0.00090 -0.00042 0.00035
Cl5 0.00228 0.00055 -0.00211
Cl6 -0.00237 -0.00172 0.00187
Cl7 0.00100 0.00135 -0.00061
Cl8 -0.00116 0.00122 -0.00090
Cl9 -0.00149 -0.00247 -0.00226
Cl10 0.00417 -0.01578 -0.01319
Cl11 -0.00273 0.00062 0.00131
Cl12 0.00286 0.00051 0.00044
Cl13 -0.00196 0.00297 -0.00206
Cl14 -0.00137 0.00063 0.00026
Cl15 -0.00537 -0.00269 0.00191
Cl16 0.00238 0.00212 0.00037
Cl17 -0.00402 0.00329 0.00550
Cl18 0.00292 -0.00731 0.00061
Cl19 -0.00377 -0.00072 -0.00111
Cl20 0.00076 0.00026 -0.00015
Cl21 0.04743 -0.02338 0.00720
Cl22 -0.00241 -0.03711 0.01133
Cl23 0.00537 -0.00382 -0.00015
Cl24 0.01513 -0.00623 -0.00062
Mn1 0.01446 -0.00820 0.00072
Mn2 0.01778 0.00529 -0.00299
Co1 -0.08113 0.09228 -0.00757
Sr1 -0.00033 -0.00198 0.00007
Sr2 -0.00117 0.00127 -0.00085
Sr3 0.00091 0.00153 0.00081
Sr4 -0.00246 0.00092 0.00537
Sr5 -0.00716 -0.00254 -0.00337
Sr6 0.00232 0.00505 -0.00173
Eu1 -0.00202 0.00392 0.00587
Eu2 -0.00131 -0.00270 -0.00246
Eu3 0.00192 -0.00237 0.00058

Co1 moved by -0.00007 -0.00167 0.01491
Cl1 -0.00221 0.00027 -0.00357
Cl2 0.00013 -0.00069 -0.00272
Cl3 -0.00074 -0.00138 -0.00528
Cl4 0.00204 0.00227 -0.00174
Cl5 0.00153 0.00038 -0.00344
Cl6 -0.00053 -0.00212 0.00324
Cl7 0.00095 0.00019 -0.00248
Cl8 -0.00053 0.00130 -0.00211
Cl9 -0.00228 -0.00034 -0.00171
Cl10 0.00145 0.01184 0.02149
Cl11 -0.00176 0.00179 0.00320
Cl12 0.00133 -0.00194 0.00211
Cl13 -0.00076 0.00070 -0.00161
Cl14 -0.00113 -0.00192 -0.00382
Cl15 -0.00374 -0.00328 0.00308
Cl16 0.00008 -0.00101 -0.00052
Cl17 -0.00221 0.00140 0.00624
Cl18 0.00092 0.00287 0.01337
Cl19 -0.00189 0.00024 0.00037
Cl20 0.00328 -0.00051 -0.00278
Cl21 0.01654 -0.00712 0.00543
Cl22 -0.00333 -0.01914 0.01079
Cl23 0.00435 0.00180 0.00570
Cl24 -0.00341 -0.00141 0.00259
Mn1 0.01079 -0.00195 -0.00606
Mn2 0.00336 0.00212 -0.00378
Co1 -0.02115 0.01020 -0.06335
Sr1 -0.00634 -0.00026 0.00749
Sr2 0.00554 0.00084 0.00817
Sr3 0.00015 0.00218 0.00322
Sr4 -0.00170 0.00023 0.00701
Sr5 -0.00002 0.00100 -0.01259
Sr6 -0.00545 -0.00136 0.00460
Eu1 0.00603 -0.00283 0.00575
Eu2 -0.00101 0.00714 0.00077
Eu3 0.00174 -0.00155 0.00292

Co1 moved by 0.00007 0.00167 -0.01491
Cl1 0.00057 0.00085 0.00203
Cl2 0.00025 -0.00095 0.00183
Cl3 -0.00087 -0.00277 0.00268
Cl4 -0.00162 0.00078 0.00253
Cl5 0.00043 -0.00055 0.00138
Cl6 -0.00119 -0.00153 0.00070
Cl7 0.00071 0.00049 0.00137
Cl8 -0.00023 -0.00009 0.00085
Cl9 0.00166 -0.00129 0.00188
Cl10 0.00075 -0.01208 -0.02489
Cl11 -0.00014 -0.00007 -0.00106
Cl12 0.00002 -0.00125 -0.00229
Cl13 -0.00005 -0.00023 0.00033
Cl14 -0.00123 0.00052 0.00288
Cl15 -0.00329 -0.00118 0.00052
Cl16 0.00116 0.00006 0.00136
Cl17 -0.00130 0.00030 -0.00032
Cl18 -0.00147 -0.00210 -0.00869
Cl19 -0.00091 -0.00007 -0.00160
Cl20 0.00032 0.00039 0.00245
Cl21 -0.01092 0.00426 -0.00503
Cl22 0.00658 0.01767 -0.01368
Cl23 -0.00117 -0.00404 -0.00267
Cl24 -0.00067 -0.00029 -0.00171
Mn1 -0.00516 0.00144 0.00235
Mn2 0.00224 -0.00038 0.00059
Co1 0.01795 -0.00522 0.06176
Sr1 0.00104 -0.00206 -0.00303
Sr2 -0.00244 0.00023 -0.00563
Sr3 0.00036 0.00222 -0.00265
Sr4 -0.00205 0.00325 -0.00750
Sr5 -0.00002 0.00020 0.00843
Sr6 0.00967 0.00106 -0.00515
Eu1 -0.00849 0.00228 -0.00480
Eu2 -0.00036 -0.00470 -0.00183
Eu3 -0.00013 0.00479 -0.00339

Sr1 moved by 0.01500 0.00000 0.00000
Cl1 -0.00226 0.00045 -0.00082
Cl2 -0.00187 -0.00464 0.00266
Cl3 -0.00291 0.00173 -0.00422
Cl4 0.00223 0.00168 0.00059
Cl5 -0.00201 -0.00002 -0.00108
Cl6 -0.00104 -0.00169 0.00127
Cl7 0.02025 -0.01025 -0.00758
Cl8 0.00320 0.00067 -0.00075
Cl9 -0.00162 -0.00083 0.00016
Cl10 -0.00126 0.00013 0.00247
Cl11 0.00001 -0.00013 -0.00154
Cl12 0.00006 -0.00157 -0.00013
Cl13 0.00160 -0.00021 -0.00048
Cl14 0.02156 0.01163 0.00718
Cl15 -0.00353 -0.00292 0.00199
Cl16 -0.00228 -0.00040 0.00047
Cl17 -0.00128 0.00082 0.00284
Cl18 -0.00031 0.00121 0.00274
Cl19 -0.00143 -0.00037 -0.00037
Cl20 0.00312 -0.00050 -0.00035
Cl21 0.00477 -0.00133 -0.00006
Cl22 0.00146 0.00044 -0.00182
Cl23 0.00137 -0.00154 0.00249
Cl24 -0.00467 -0.00077 0.00027
Mn1 0.00371 -0.00047 -0.00158
Mn2 0.00174 0.00448 0.00274
Co1 -0.00218 -0.00053 -0.00481
Sr1 -0.05957 -0.00300 -0.00132
Sr2 0.01850 0.00021 0.00101
Sr3 0.00044 0.00922 -0.00004
Sr4 -0.00174 -0.00480 0.00018
Sr5 0.00463 0.00044 -0.00183
Sr6 0.00568 -0.00008 -0.00026
Eu1 -0.00466 -0.00043 0.00052
Eu2 -0.00070 0.00036 -0.00485
Eu3 0.00096 0.00295 0.00432

Sr1 moved by -0.01500 0.00000 0.00000
Cl1 0.00061 0.00068 -0.00071
Cl2 0.00218 0.00304 -0.00356
Cl3 0.00134 -0.00585 0.00159
Cl4 -0.00182 0.00147 0.00028
Cl5 0.00396 -0.00016 -0.00100
Cl6 -0.00067 -0.00199 0.00270
Cl7 -0.01961 0.01173 0.00701
Cl8 -0.00396 0.00056 -0.00057
Cl9 0.00101 -0.00078 0.00001
Cl10 0.00335 -0.00168 -0.00737
Cl11 -0.00224 0.00183 0.00347
Cl12 0.00129 -0.00163 -0.00003
Cl13 -0.00240 0.00060 -0.00073
Cl14 -0.02271 -0.01216 -0.00759
Cl15 -0.00350 -0.00152 0.00159
Cl16 0.00353 -0.00059 0.00037
Cl17 -0.00223 0.00088 0.00309
Cl18 -0.00024 0.00036 0.00336
Cl19 -0.00138 0.00056 -0.00083
Cl20 0.00050 0.00038 0.00001
Cl21 0.00052 -0.00142 0.00019
Cl22 0.00183 -0.00093 -0.00132
Cl23 0.00179 -0.00114 0.00089
Cl24 0.00088 -0.00095 0.00059
Mn1 0.00195 -0.00009 -0.00208
Mn2 0.00386 -0.00280 -0.00591
Co1 -0.00072 0.00545 0.00330
Sr1 0.05427 -0.00113 0.00492
Sr2 -0.01542 0.00084 0.00155
Sr3 0.00010 -0.00476 0.00060
Sr4 -0.00204 0.00834 -0.00066
Sr5 -0.00469 0.00078 -0.00234
Sr6 -0.00154 -0.00026 -0.00025
Eu1 0.00226 -0.00009 0.00042
Eu2 -0.00065 0.00211 0.00380
Eu3 0.00062 0.00029 -0.00477

Sr1 moved by -0.00694 0.01330 0.00001
Cl1 -0.00017 -0.00183 0.00013
Cl2 -0.00297 -0.00016 0.00095
Cl3 0.00411 -0.00513 0.00274
Cl4 -0.00086 0.03354 0.01110
Cl5 0.00235 0.00167 -0.00186
Cl6 -0.00074 -0.00126 0.00215
Cl7 -0.01920 0.01402 0.00749
Cl8 -0.00199 0.00427 -0.00037
Cl9 0.00015 -0.00312 -0.00106
Cl10 0.00348 0.00073 -0.00527
Cl11 -0.00303 0.00363 0.00170
Cl12 0.00099 -0.00160 -0.00036
Cl13 -0.00150 0.00976 -0.00620
Cl14 -0.00051 0.00187 0.00011
Cl15 -0.00582 -0.00397 0.00154
Cl16 0.00208 -0.00201 0.00120
Cl17 -0.00207 0.00070 0.00402
Cl18 0.00003 -0.00018 0.00338
Cl19 -0.00173 -0.00047 -0.00059
Cl20 0.00096 -0.00272 -0.00154
Cl21 0.00182 -0.00130 -0.00054
Cl22 0.00389 -0.00254 -0.00152
Cl23 0.00169 -0.00072 0.00112
Cl24 -0.00069 -0.00131 0.00065
Mn1 0.00275 0.00653 -0.00631
Mn2 0.00474 -0.00028 -0.00181
Co1 -0.00202 0.00420 0.00197
Sr1 0.02359 -0.07675 -0.00938
Sr2 -0.00600 -0.00435 -0.00013
Sr3 0.00756 0.00911 0.00017
Sr4 -0.00965 0.01544 -0.00028
Sr5 -0.00221 -0.00028 -0.00183
Sr6 0.00043 0.00069 -0.00201
Eu1 0.00034 0.00050 -0.00392
Eu2 -0.00159 0.00189 0.00425
Eu3 0.00177 0.00141 0.00031

Sr1 moved by 0.00694 -0.01330 -0.00001
Cl1 -0.00146 0.00298 -0.00169
Cl2 0.00334 -0.00150 -0.00185
Cl3 -0.00576 0.00097 -0.00541
Cl4 0.00111 -0.03260 -0.01090
Cl5 -0.00039 -0.00186 -0.00021
Cl6 -0.00097 -0.00242 0.00182
Cl7 0.01961 -0.01261 -0.00801
Cl8 0.00122 -0.00305 -0.00091
Cl9 -0.00077 0.00148 0.00123
Cl10 -0.00151 -0.00231 0.00037
Cl11 0.00111 -0.00193 0.00042
Cl12 0.00036 -0.00158 0.00020
Cl13 0.00069 -0.00843 0.00437
Cl14 -0.00189 -0.00332 -0.00110
Cl15 -0.00120 -0.00049 0.00206
Cl16 -0.00081 0.00107 -0.00037
Cl17 -0.00145 0.00101 0.00194
Cl18 -0.00058 0.00174 0.00271
Cl19 -0.00108 0.00066 -0.00060
Cl20 0.00262 0.00259 0.00117
Cl21 0.00346 -0.00145 0.00067
Cl22 -0.00061 0.00203 -0.00158
Cl23 0.00147 -0.00197 0.00225
Cl24 -0.00310 -0.00043 0.00021
Mn1 0.00290 -0.00703 0.00261
Mn2 0.00083 0.00202 -0.00136
Co1 -0.00085 0.00078 -0.00346
Sr1 -0.02739 0.07508 0.01453
Sr2 0.00908 0.00544 0.00266
Sr3 -0.00705 -0.00475 0.00043
Sr4 0.00588 -0.01194 -0.00019
Sr5 0.00215 0.00147 -0.00232
Sr6 0.00374 -0.00100 0.00152
Eu1 -0.00276 -0.00101 0.00492
Eu2 0.00023 0.00056 -0.00529
Eu3 -0.00018 0.00180 -0.00082

Sr1 moved by -0.00007 -0.00167 0.01491
Cl1 -0.00078 0.00061 0.00016
Cl2 0.00349 0.00181 0.00000
Cl3 -0.00391 0.00065 -0.00085
Cl4 0.00027 0.00610 0.00398
Cl5 0.00103 -0.00024 -0.00131
Cl6 0.00002 -0.00111 -0.00109
Cl7 -0.00643 0.00476 0.00543
Cl8 -0.00024 0.00112 0.01108
Cl9 -0.00026 0.00050 0.00255
Cl10 0.00381 -0.00109 -0.00349
Cl11 -0.00145 0.00052 0.00241
Cl12 0.00072 -0.00105 -0.00212
Cl13 -0.00030 -0.00761 0.00664
Cl14 0.00521 0.00291 0.00443
Cl15 -0.00318 -0.00226 0.00130
Cl16 0.00045 0.00007 0.00267
Cl17 -0.00166 -0.00035 -0.00108
Cl18 -0.00046 0.00026 0.00083
Cl19 -0.00126 -0.00036 -0.00295
Cl20 0.00170 -0.00104 0.00019
Cl21 0.00286 -0.00202 -0.00325
Cl22 0.00143 -0.00021 -0.00211
Cl23 0.00094 -0.00041 -0.00138
Cl24 -0.00202 -0.00139 -0.00139
Mn1 0.00254 -0.00311 0.00300
Mn2 0.00354 0.00377 0.00414
Co1 -0.00228 0.00434 0.00464
Sr1 -0.00530 -0.00698 -0.03534
Sr2 0.00166 -0.00068 -0.00701
Sr3 -0.00031 0.00214 -0.00529
Sr4 -0.00096 0.00153 -0.00602
Sr5 0.00013 -0.00211 0.00254
Sr6 0.00191 -0.00022 0.00366
Eu1 -0.00113 -0.00738 0.00771
Eu2 -0.00443 0.00392 0.00367
Eu3 0.00467 0.00457 0.00364

Sr1 moved by 0.00007 0.00167 -0.01491
Cl1 -0.00086 0.00053 -0.00168
Cl2 -0.00311 -0.00344 -0.00083
Cl3 0.00229 -0.00479 -0.00171
Cl4 0.00013 -0.00297 -0.00307
Cl5 0.00092 0.00007 -0.00074
Cl6 -0.00170 -0.00257 0.00505
Cl7 0.00806 -0.00404 -0.00659
Cl8 -0.00049 0.00019 -0.01108
Cl9 -0.00035 -0.00213 -0.00238
Cl10 -0.00180 -0.00047 -0.00148
Cl11 -0.00065 0.00117 -0.00046
Cl12 0.00062 -0.00214 0.00194
Cl13 -0.00053 0.00866 -0.00818
Cl14 -0.00759 -0.00430 -0.00544
Cl15 -0.00385 -0.00219 0.00227
Cl16 0.00080 -0.00104 -0.00185
Cl17 -0.00185 0.00204 0.00700
Cl18 -0.00010 0.00131 0.00527
Cl19 -0.00154 0.00055 0.00176
Cl20 0.00191 0.00091 -0.00052
Cl21 0.00242 -0.00070 0.00340
Cl22 0.00185 -0.00029 -0.00103
Cl23 0.00220 -0.00227 0.00475
Cl24 -0.00177 -0.00034 0.00224
Mn1 0.00312 0.00258 -0.00665
Mn2 0.00201 -0.00209 -0.00728
Co1 -0.00057 0.00059 -0.00612
Sr1 0.00019 0.00386 0.03888
Sr2 0.00143 0.00176 0.00956
Sr3 0.00085 0.00229 0.00586
Sr4 -0.00282 0.00198 0.00554
Sr5 -0.00019 0.00333 -0.00668
Sr6 0.00223 -0.00010 -0.00418
Eu1 -0.00126 0.00674 -0.00672
Eu2 0.00302 -0.00142 -0.00474
Eu3 -0.00302 -0.00131 -0.00412

Sr2 moved by 0.01500 0.00000 0.00000
Cl1 -0.00014 0.00075 -0.00075
Cl2 -0.00013 0.00235 -0.00306
Cl3 -0.00223 -0.00580 0.00159
Cl4 -0.00193 0.00169 0.00030
Cl5 0.00390 -0.00030 -0.00191
Cl6 -0.00042 -0.00213 0.00272
Cl7 0.01235 0.00600 0.00230
Cl8 -0.00312 0.00058 -0.00065
Cl9 0.00212 -0.00056 0.00020
Cl10 0.00743 -0.00223 -0.00180
Cl11 0.00694 0.00232 -0.00154
Cl12 0.00118 -0.00158 -0.00001
Cl13 -0.00228 0.00002 -0.00052
Cl14 0.01251 -0.00782 -0.00378
Cl15 -0.00311 -0.00144 0.00156
Cl16 0.00433 -0.00038 0.00033
Cl17 -0.00216 0.00083 0.00300
Cl18 -0.00030 0.00032 0.00349
Cl19 -0.00140 0.00057 -0.00100
Cl20 0.00058 0.00034 0.00000
Cl21 0.00001 -0.00143 0.00018
Cl22 0.00205 -0.00111 -0.00127
Cl23 0.00190 -0.00098 0.00071
Cl24 0.00073 -0.00094 0.00057
Mn1 0.00221 -0.00009 -0.00192
Mn2 0.00371 -0.00285 -0.00590
Co1 -0.00089 0.00582 0.00364
Sr1 0.01432 -0.00081 0.00245
Sr2 -0.05160 0.00265 0.00401
Sr3 -0.00001 -0.00502 0.00017
Sr4 -0.00182 0.00847 -0.00026
Sr5 -0.00529 0.00070 -0.00234
Sr6 -0.00263 -0.00005 -0.00025
Eu1 0.00346 -0.00035 0.00057
Eu2 -0.00107 0.00226 0.00356
Eu3 0.00080 0.00020 -0.00437

Sr2 moved by -0.01500 0.00000 0.00000
Cl1 -0.00150 0.00038 -0.00080
Cl2 0.00066 -0.00405 0.00223
Cl3 0.00050 0.00162 -0.00416
Cl4 0.00233 0.00138 0.00050
Cl5 -0.00194 0.00012 -0.00032
Cl6 -0.00127 -0.00155 0.00125
Cl7 -0.00997 -0.00477 -0.00313
Cl8 0.00237 0.00064 -0.00064
Cl9 -0.00273 -0.00101 -0.00001
Cl10 -0.00581 0.00066 -0.00341
Cl11 -0.00845 -0.00063 0.00325
Cl12 0.00017 -0.00160 -0.00015
Cl13 0.00147 0.00042 -0.00075
Cl14 -0.01576 0.00708 0.00312
Cl15 -0.00391 -0.00300 0.00202
Cl16 -0.00308 -0.00061 0.00055
Cl17 -0.00135 0.00086 0.00293
Cl18 -0.00026 0.00124 0.00261
Cl19 -0.00141 -0.00038 -0.00020
Cl20 0.00303 -0.00045 -0.00033
Cl21 0.00527 -0.00131 -0.00005
Cl22 0.00123 0.00061 -0.00186
Cl23 0.00125 -0.00170 0.00267
Cl24 -0.00451 -0.00078 0.00029
Mn1 0.00346 -0.00040 -0.00173
Mn2 0.00187 0.00455 0.00273
Co1 -0.00200 -0.00088 -0.00515
Sr1 -0.01960 -0.00150 0.00199
Sr2 0.05473 -0.00275 -0.00126
Sr3 0.00050 0.00945 0.00039
Sr4 -0.00191 -0.00496 -0.00023
Sr5 0.00523 0.00052 -0.00178
Sr6 0.00677 -0.00023 -0.00029
Eu1 -0.00586 -0.00021 0.00040
Eu2 -0.00034 0.00021 -0.00460
Eu3 0.00085 0.00303 0.00393

Sr2 moved by -0.00694 0.01330 0.00001
Cl1 -0.00107 -0.00237 -0.00188
Cl2 0.00364 -0.00252 0.00312
Cl3 -0.00386 -0.00113 -0.00010
Cl4 0.00124 0.00040 -0.00011
Cl5 -0.00056 0.00292 0.00379
Cl6 -0.00148 -0.00080 0.00168
Cl7 0.00121 0.00373 0.00030
Cl8 0.00092 0.00252 -0.00141
Cl9 -0.00137 0.01404 0.00491
Cl10 -0.00219 0.00256 -0.00301
Cl11 -0.00442 0.00275 0.00191
Cl12 0.00050 -0.00193 0.00000
Cl13 0.00031 -0.00277 0.00048
Cl14 -0.01539 0.00979 0.00365
Cl15 -0.00190 -0.00381 0.00135
Cl16 -0.00129 0.00752 -0.00225
Cl17 -0.00157 0.00051 0.00229
Cl18 -0.00041 0.00023 0.00308
Cl19 -0.00126 -0.00088 -0.00020
Cl20 0.00252 -0.00273 0.00021
Cl21 0.00391 -0.00130 0.00010
Cl22 -0.00016 -0.00070 -0.00229
Cl23 0.00184 -0.00063 0.00210
Cl24 -0.00315 -0.00020 -0.00027
Mn1 0.00320 0.00349 0.00302
Mn2 0.00168 0.00240 0.00095
Co1 -0.00121 0.00047 -0.00255
Sr1 -0.01079 -0.00636 0.00046
Sr2 0.02903 -0.05157 -0.01046
Sr3 -0.00626 0.01521 0.00027
Sr4 0.00487 0.00828 -0.00004
Sr5 0.00239 -0.00237 -0.00748
Sr6 0.00432 -0.00009 -0.00524
Eu1 -0.00337 0.00080 -0.00163
Eu2 0.00046 0.00137 0.00062
Eu3 -0.00033 0.00316 0.00465

Sr2 moved by 0.00694 -0.01330 -0.00001
Cl1 -0.00060 0.00347 0.00031
Cl2 -0.00312 0.00073 -0.00394
Cl3 0.00222 -0.00305 -0.00250
Cl4 -0.00086 0.00262 0.00092
Cl5 0.00252 -0.00315 -0.00596
Cl6 -0.00022 -0.00288 0.00228
Cl7 0.00045 -0.00307 -0.00143
Cl8 -0.00167 -0.00131 0.00013
Cl9 0.00070 -0.01686 -0.00523
Cl10 0.00410 -0.00415 -0.00188
Cl11 0.00259 -0.00105 0.00013
Cl12 0.00084 -0.00124 -0.00015
Cl13 -0.00111 0.00325 -0.00177
Cl14 0.01195 -0.01051 -0.00426
Cl15 -0.00513 -0.00064 0.00225
Cl16 0.00255 -0.00779 0.00276
Cl17 -0.00194 0.00119 0.00365
Cl18 -0.00014 0.00133 0.00302
Cl19 -0.00155 0.00107 -0.00100
Cl20 0.00112 0.00264 -0.00055
Cl21 0.00138 -0.00145 0.00002
Cl22 0.00345 0.00019 -0.00081
Cl23 0.00131 -0.00205 0.00128
Cl24 -0.00064 -0.00154 0.00113
Mn1 0.00246 -0.00404 -0.00673
Mn2 0.00391 -0.00065 -0.00410
Co1 -0.00168 0.00452 0.00107
Sr1 0.00547 0.00404 0.00399
Sr2 -0.02495 0.05285 0.01361
Sr3 0.00677 -0.01081 0.00030
Sr4 -0.00862 -0.00480 -0.00040
Sr5 -0.00245 0.00355 0.00332
Sr6 -0.00021 -0.00020 0.00476
Eu1 0.00101 -0.00135 0.00260
Eu2 -0.00186 0.00108 -0.00171
Eu3 0.00196 0.00005 -0.00509

Sr2 moved by -0.00007 -0.00167 0.01491
Cl1 -0.00080 -0.00006 0.00032
Cl2 -0.00290 0.00145 0.00141
Cl3 0.00276 0.00081 0.00008
Cl4 0.00031 0.00161 0.00295
Cl5 0.00021 0.00470 0.03575
Cl6 -0.00106 -0.00079 -0.00245
Cl7 0.00261 0.00166 0.00439
Cl8 -0.00041 0.00018 -0.00096
Cl9 -0.00024 0.00267 0.00434
Cl10 0.00309 -0.00267 0.00091
Cl11 -0.00418 -0.00109 0.00636
Cl12 0.00067 -0.00127 -0.00390
Cl13 -0.00031 -0.00006 0.00071
Cl14 -0.00319 0.00082 0.00417
Cl15 -0.00372 -0.00279 0.00130
Cl16 0.00070 -0.00299 0.00721
Cl17 -0.00178 0.00026 0.00059
Cl18 -0.00018 0.00027 0.00074
Cl19 -0.00151 -0.00031 -0.00306
Cl20 0.00178 0.00030 0.00046
Cl21 0.00272 -0.00166 -0.00253
Cl22 0.00182 -0.00102 -0.00205
Cl23 0.00184 0.00010 -0.00292
Cl24 -0.00196 -0.00146 -0.00157
Mn1 0.00283 0.00144 0.00018
Mn2 0.00176 0.00423 0.00515
Co1 -0.00095 0.00518 0.00640
Sr1 -0.00296 -0.00223 -0.00603
Sr2 0.00408 -0.00552 -0.07978
Sr3 0.00093 0.00126 -0.00593
Sr4 -0.00272 0.00071 -0.00644
Sr5 -0.00026 -0.00461 0.01319
Sr6 0.00199 -0.00753 0.00879
Eu1 -0.00106 -0.00079 0.00502
Eu2 0.00354 0.00431 0.00364
Eu3 -0.00345 0.00489 0.00354

Sr2 moved by 0.00007 0.00167 -0.01491
Cl1 -0.00085 0.00117 -0.00185
Cl2 0.00333 -0.00314 -0.00219
Cl3 -0.00440 -0.00498 -0.00260
Cl4 0.00009 0.00143 -0.00215
Cl5 0.00167 -0.00441 -0.03535
Cl6 -0.00065 -0.00288 0.00640
Cl7 -0.00098 -0.00098 -0.00551
Cl8 -0.00035 0.00104 -0.00029
Cl9 -0.00037 -0.00435 -0.00415
Cl10 -0.00154 0.00109 -0.00621
Cl11 0.00272 0.00277 -0.00469
Cl12 0.00068 -0.00193 0.00374
Cl13 -0.00050 0.00053 -0.00201
Cl14 0.00088 -0.00224 -0.00514
Cl15 -0.00330 -0.00165 0.00227
Cl16 0.00055 0.00236 -0.00655
Cl17 -0.00173 0.00144 0.00533
Cl18 -0.00037 0.00129 0.00536
Cl19 -0.00130 0.00050 0.00187
Cl20 0.00184 -0.00040 -0.00078
Cl21 0.00256 -0.00108 0.00265
Cl22 0.00146 0.00053 -0.00109
Cl23 0.00133 -0.00277 0.00628
Cl24 -0.00183 -0.00025 0.00243
Mn1 0.00283 -0.00196 -0.00380
Mn2 0.00384 -0.00253 -0.00831
Co1 -0.00196 -0.00024 -0.00790
Sr1 -0.00234 -0.00009 0.01051
Sr2 -0.00103 0.00592 0.08079
Sr3 -0.00045 0.00315 0.00650
Sr4 -0.00101 0.00278 0.00597
Sr5 0.00021 0.00593 -0.01751
Sr6 0.00215 0.00710 -0.00923
Eu1 -0.00134 0.00024 -0.00407
Eu2 -0.00487 -0.00180 -0.00471
Eu3 0.00501 -0.00162 -0.00402

Sr3 moved by 0.01500 0.00000 0.00000
Cl1 0.00498 -0.00092 0.00139
Cl2 0.00481 -0.00100 -0.00040
Cl3 -0.00395 -0.00216 -0.00130
Cl4 0.01239 0.00733 -0.00435
Cl5 0.00123 0.00068 -0.00099
Cl6 -0.00102 -0.00160 0.00234
Cl7 -0.00097 0.00050 -0.00075
Cl8 -0.00024 -0.00037 -0.00067
Cl9 0.01119 -0.00812 0.00379
Cl10 0.00061 -0.00004 -0.00247
Cl11 -0.00068 0.00147 0.00120
Cl12 0.00081 -0.00152 -0.00021
Cl13 -0.00269 -0.00203 -0.00273
Cl14 0.00109 -0.00018 -0.00075
Cl15 -0.00014 -0.00161 0.00059
Cl16 0.00476 0.00026 0.00048
Cl17 -0.00169 0.00067 0.00258
Cl18 -0.00163 0.00080 0.00287
Cl19 -0.00017 0.00019 -0.00068
Cl20 0.00300 -0.00024 0.00228
Cl21 0.00259 -0.00137 0.00031
Cl22 -0.00115 0.00019 -0.00190
Cl23 0.00172 -0.00111 0.00199
Cl24 -0.00185 -0.00017 -0.00032
Mn1 0.00387 -0.00136 0.00649
Mn2 0.00145 0.00045 -0.00221
Co1 -0.00057 0.00220 -0.00088
Sr1 -0.00247 0.00716 0.00259
Sr2 0.00129 -0.00695 0.00114
Sr3 -0.05325 0.00537 -0.00316
Sr4 0.01603 0.00197 -0.00070
Sr5 -0.00011 -0.00160 -0.00572
Sr6 0.00255 -0.00388 -0.00258
Eu1 -0.00122 0.00389 0.00335
Eu2 0.00309 0.00114 -0.00016
Eu3 -0.00365 0.00192 -0.00046

Sr3 moved by -0.01500 0.00000 0.00000
Cl1 -0.00618 0.00195 -0.00254
Cl2 -0.00444 -0.00069 -0.00055
Cl3 0.00234 -0.00201 -0.00131
Cl4 -0.01128 -0.00370 0.00488
Cl5 0.00072 -0.00084 -0.00107
Cl6 -0.00069 -0.00208 0.00163
Cl7 0.00263 0.00019 -0.00037
Cl8 -0.00052 0.00159 -0.00058
Cl9 -0.01261 0.00707 -0.00395
Cl10 0.00132 -0.00151 -0.00240
Cl11 -0.00122 0.00025 0.00093
Cl12 0.00054 -0.00167 0.00004
Cl13 0.00174 0.00248 0.00142
Cl14 -0.00344 -0.00115 -0.00025
Cl15 -0.00692 -0.00282 0.00304
Cl16 -0.00315 -0.00143 0.00017
Cl17 -0.00183 0.00102 0.00336
Cl18 0.00107 0.00076 0.00323
Cl19 -0.00264 0.00000 -0.00052
Cl20 0.00034 0.00008 -0.00243
Cl21 0.00270 -0.00138 -0.00018
Cl22 0.00444 -0.00071 -0.00121
Cl23 0.00144 -0.00157 0.00139
Cl24 -0.00194 -0.00157 0.00118
Mn1 0.00183 0.00084 -0.01024
Mn2 0.00413 0.00122 -0.00094
Co1 -0.00231 0.00277 -0.00061
Sr1 -0.00281 -0.00949 0.00190
Sr2 0.00179 0.00802 0.00143
Sr3 0.05340 -0.00179 0.00404
Sr4 -0.01973 0.00154 0.00023
Sr5 0.00005 0.00281 0.00154
Sr6 0.00161 0.00357 0.00206
Eu1 -0.00119 -0.00443 -0.00239
Eu2 -0.00447 0.00133 -0.00090
Eu3 0.00527 0.00131 -0.00005

Sr3 moved by -0.00694 0.01330 0.00001
Cl1 -0.00341 0.00517 -0.00209
Cl2 -0.00205 0.01085 0.00447
Cl3 0.00058 -0.00276 -0.00219
Cl4 0.00043 0.00584 -0.00084
Cl5 0.00285 -0.00241 -0.00059
Cl6 -0.00041 -0.00265 0.00127
Cl7 0.00182 -0.00092 0.00008
Cl8 -0.00227 -0.00084 -0.00015
Cl9 -0.01195 0.01053 -0.00360
Cl10 0.00092 -0.00309 -0.00350
Cl11 -0.00031 -0.00149 0.00172
Cl12 0.00079 -0.00142 0.00011
Cl13 -0.00203 0.00407 -0.00174
Cl14 -0.00190 0.01790 -0.00603
Cl15 -0.00452 -0.00002 0.00205
Cl16 -0.00102 0.00119 0.00004
Cl17 -0.00189 0.00124 0.00343
Cl18 0.00028 0.00141 0.00351
Cl19 -0.00196 0.00105 -0.00086
Cl20 0.00050 0.00374 -0.00085
Cl21 0.00217 -0.00152 0.00015
Cl22 0.00297 0.00069 -0.00066
Cl23 0.00143 -0.00200 0.00133
Cl24 -0.00140 -0.00159 0.00112
Mn1 0.00159 -0.00464 -0.00659
Mn2 0.00330 0.00149 -0.00329
Co1 -0.00157 0.00343 -0.00061
Sr1 0.00346 0.00512 0.00315
Sr2 -0.00475 0.01365 0.00155
Sr3 0.02836 -0.06122 0.00865
Sr4 -0.01040 -0.00502 0.00063
Sr5 -0.00075 0.00348 0.00232
Sr6 -0.00140 0.00056 0.00344
Eu1 0.00214 -0.00346 0.00189
Eu2 -0.00240 0.00209 -0.00109
Eu3 0.00280 0.00152 -0.00621

Sr3 moved by 0.00694 -0.01330 -0.00001
Cl1 0.00193 -0.00408 0.00071
Cl2 0.00239 -0.01177 -0.00484
Cl3 -0.00217 -0.00138 -0.00042
Cl4 0.00000 -0.00281 0.00166
Cl5 -0.00091 0.00224 -0.00149
Cl6 -0.00129 -0.00103 0.00270
Cl7 -0.00018 0.00158 -0.00121
Cl8 0.00152 0.00206 -0.00112
Cl9 0.01038 -0.01156 0.00342
Cl10 0.00102 0.00156 -0.00135
Cl11 -0.00160 0.00320 0.00044
Cl12 0.00056 -0.00177 -0.00028
Cl13 0.00119 -0.00360 0.00045
Cl14 -0.00057 -0.02062 0.00548
Cl15 -0.00253 -0.00440 0.00157
Cl16 0.00267 -0.00246 0.00057
Cl17 -0.00163 0.00045 0.00250
Cl18 -0.00084 0.00016 0.00260
Cl19 -0.00085 -0.00086 -0.00034
Cl20 0.00309 -0.00385 0.00053
Cl21 0.00312 -0.00121 -0.00002
Cl22 0.00032 -0.00120 -0.00245
Cl23 0.00173 -0.00067 0.00205
Cl24 -0.00240 -0.00014 -0.00026
Mn1 0.00413 0.00407 0.00290
Mn2 0.00230 0.00017 0.00013
Co1 -0.00132 0.00152 -0.00089
Sr1 -0.00877 -0.00750 0.00128
Sr2 0.00784 -0.01260 0.00101
Sr3 -0.02731 0.06607 -0.00864
Sr4 0.00665 0.00854 -0.00108
Sr5 0.00069 -0.00227 -0.00652
Sr6 0.00553 -0.00090 -0.00394
Eu1 -0.00453 0.00288 -0.00093
Eu2 0.00103 0.00040 0.00002
Eu3 -0.00120 0.00174 0.00577

Sr3 moved by -0.00007 -0.00167 0.01491
Cl1 0.00134 -0.00164 0.00568
Cl2 0.00018 0.00489 0.00789
Cl3 -0.00074 -0.00249 0.00080
Cl4 -0.00383 -0.00160 0.00591
Cl5 0.00098 0.00012 -0.00147
Cl6 -0.00050 -0.00167 -0.00007
Cl7 0.00083 0.00077 0.00227
Cl8 -0.00038 0.00056 -0.00110
Cl9 0.00382 -0.00355 0.00581
Cl10 0.00082 -0.00068 -0.00211
Cl11 -0.00122 0.00178 0.00137
Cl12 0.00118 -0.00124 -0.00305
Cl13 -0.00261 -0.00193 0.00205
Cl14 -0.00122 -0.00852 0.00553
Cl15 -0.00649 0.00049 0.01253
Cl16 -0.00038 -0.00054 0.00420
Cl17 -0.00245 -0.00005 -0.00116
Cl18 -0.00045 -0.00017 0.00029
Cl19 -0.00141 -0.00054 -0.00539
Cl20 0.00378 -0.00065 0.00146
Cl21 0.00345 -0.00095 -0.00173
Cl22 0.00118 0.00046 -0.00256
Cl23 0.00141 -0.00109 -0.00008
Cl24 -0.00330 0.00075 -0.00142
Mn1 0.01120 -0.00002 0.00406
Mn2 0.00221 -0.00626 0.00569
Co1 -0.00115 0.00197 0.00214
Sr1 -0.00374 -0.00280 -0.00352
Sr2 0.00224 -0.00072 -0.00498
Sr3 -0.00355 0.01774 -0.05395
Sr4 -0.00165 0.00339 -0.00860
Sr5 -0.00076 0.00199 0.00188
Sr6 0.00006 0.00264 0.00468
Eu1 0.00096 0.00305 0.00538
Eu2 -0.00063 -0.00072 0.00335
Eu3 0.00081 -0.00279 0.00820

Sr3 moved by 0.00007 0.00167 -0.01491
Cl1 -0.00256 0.00266 -0.00685
Cl2 0.00018 -0.00622 -0.00860
Cl3 -0.00087 -0.00167 -0.00340
Cl4 0.00431 0.00471 -0.00510
Cl5 0.00096 -0.00028 -0.00058
Cl6 -0.00120 -0.00201 0.00403
Cl7 0.00082 -0.00009 -0.00338
Cl8 -0.00037 0.00066 -0.00015
Cl9 -0.00454 0.00197 -0.00566
Cl10 0.00111 -0.00086 -0.00277
Cl11 -0.00067 -0.00009 0.00075
Cl12 0.00016 -0.00194 0.00289
Cl13 0.00176 0.00241 -0.00341
Cl14 -0.00115 0.00692 -0.00649
Cl15 -0.00048 -0.00480 -0.01020
Cl16 0.00170 -0.00047 -0.00342
Cl17 -0.00104 0.00175 0.00711
Cl18 -0.00010 0.00173 0.00583
Cl19 -0.00139 0.00071 0.00418
Cl20 -0.00039 0.00047 -0.00154
Cl21 0.00181 -0.00180 0.00186
Cl22 0.00211 -0.00096 -0.00058
Cl23 0.00175 -0.00159 0.00345
Cl24 -0.00046 -0.00250 0.00228
Mn1 -0.00567 -0.00052 -0.00774
Mn2 0.00338 0.00806 -0.00888
Co1 -0.00173 0.00298 -0.00362
Sr1 -0.00154 0.00045 0.00798
Sr2 0.00085 0.00178 0.00752
Sr3 0.00392 -0.01347 0.05508
Sr4 -0.00211 0.00013 0.00811
Sr5 0.00072 -0.00078 -0.00602
Sr6 0.00407 -0.00293 -0.00521
Eu1 -0.00333 -0.00357 -0.00442
Eu2 -0.00075 0.00319 -0.00443
Eu3 0.00079 0.00594 -0.00863

Sr4 moved by 0.01500 0.00000 0.00000
Cl1 0.00018 0.00094 0.00085
Cl2 -0.00278 -0.00075 -0.00042
Cl3 0.00373 -0.00156 -0.00123
Cl4 0.01185 -0.00377 0.00466
Cl5 0.00114 -0.00072 -0.00109
Cl6 -0.00064 -0.00204 0.00167
Cl7 0.00306 0.00021 -0.00056
Cl8 -0.00012 0.00138 -0.00054
Cl9 0.01056 0.00570 -0.00335
Cl10 0.00096 -0.00162 -0.00252
Cl11 -0.00143 0.00030 0.00101
Cl12 0.00066 -0.00162 -0.00006
Cl13 0.00181 0.00014 -0.00094
Cl14 -0.00301 -0.00082 -0.00030
Cl15 -0.00671 -0.00256 0.00209
Cl16 0.00847 0.00143 0.00250
Cl17 -0.00176 0.00101 0.00369
Cl18 0.00074 0.00079 0.00319
Cl19 -0.00272 0.00002 -0.00044
Cl20 -0.00133 0.00086 -0.00476
Cl21 0.00274 -0.00137 -0.00019
Cl22 0.00500 -0.00111 -0.00024
Cl23 0.00140 -0.00158 0.00132
Cl24 -0.00188 -0.00158 0.00119
Mn1 0.00436 0.00141 -0.01112
Mn2 0.00417 0.00112 -0.00102
Co1 -0.00208 0.00279 -0.00054
Sr1 -0.00251 -0.00986 0.00221
Sr2 0.00160 0.00816 0.00128
Sr3 0.01811 0.00193 0.00057
Sr4 -0.05544 -0.00195 0.00273
Sr5 -0.00006 0.00297 0.00182
Sr6 0.00242 0.00306 0.00179
Eu1 -0.00151 -0.00408 -0.00218
Eu2 -0.00394 0.00127 -0.00063
Eu3 0.00496 0.00148 -0.00045

Sr4 moved by -0.01500 0.00000 0.00000
Cl1 -0.00213 0.00013 -0.00219
Cl2 0.00316 -0.00091 -0.00048
Cl3 -0.00535 -0.00264 -0.00142
Cl4 -0.01220 0.00742 -0.00412
Cl5 0.00081 0.00056 -0.00097
Cl6 -0.00107 -0.00164 0.00229
Cl7 -0.00140 0.00053 -0.00060
Cl8 -0.00063 -0.00016 -0.00071
Cl9 -0.01038 -0.00680 0.00323
Cl10 0.00097 0.00007 -0.00234
Cl11 -0.00047 0.00142 0.00112
Cl12 0.00068 -0.00157 -0.00010
Cl13 -0.00234 0.00017 -0.00051
Cl14 0.00066 -0.00056 -0.00066
Cl15 -0.00032 -0.00189 0.00151
Cl16 -0.00771 -0.00276 -0.00194
Cl17 -0.00174 0.00069 0.00225
Cl18 -0.00129 0.00077 0.00291
Cl19 -0.00009 0.00016 -0.00075
Cl20 0.00507 -0.00099 0.00445
Cl21 0.00254 -0.00137 0.00032
Cl22 -0.00168 0.00062 -0.00285
Cl23 0.00176 -0.00109 0.00206
Cl24 -0.00190 -0.00016 -0.00032
Mn1 0.00127 -0.00193 0.00737
Mn2 0.00141 0.00061 -0.00215
Co1 -0.00081 0.00213 -0.00095
Sr1 -0.00281 0.00752 0.00228
Sr2 0.00151 -0.00709 0.00129
Sr3 -0.01765 0.00249 0.00001
Sr4 0.05207 0.00486 -0.00236
Sr5 0.00000 -0.00176 -0.00599
Sr6 0.00169 -0.00336 -0.00231
Eu1 -0.00085 0.00355 0.00314
Eu2 0.00257 0.00120 -0.00047
Eu3 -0.00334 0.00174 -0.00002

Sr4 moved by -0.00694 0.01330 0.00001
Cl1 -0.00161 0.00404 -0.00148
Cl2 0.00169 -0.00176 -0.00132
Cl3 -0.00251 0.01039 0.00494
Cl4 -0.01141 0.01135 -0.00479
Cl5 -0.00099 -0.00175 -0.00056
Cl6 -0.00089 -0.00247 0.00188
Cl7 -0.00050 0.01710 -0.00647
Cl8 0.00129 -0.00172 -0.00021
Cl9 -0.00055 0.00311 0.00054
Cl10 0.00009 -0.00234 -0.00175
Cl11 -0.00030 -0.00121 0.00018
Cl12 0.00047 -0.00130 -0.00004
Cl13 -0.00059 0.00482 -0.00157
Cl14 -0.00054 -0.00185 0.00014
Cl15 -0.00198 -0.00033 0.00218
Cl16 -0.00040 0.00243 0.00081
Cl17 -0.00166 0.00115 0.00273
Cl18 -0.00072 0.00176 0.00269
Cl19 -0.00074 0.00075 -0.00034
Cl20 0.00423 0.00237 0.00267
Cl21 0.00306 -0.00153 0.00032
Cl22 -0.00087 0.00267 -0.00274
Cl23 0.00128 -0.00191 0.00138
Cl24 -0.00251 -0.00092 0.00035
Mn1 0.00316 -0.00686 0.00219
Mn2 0.00164 0.00144 -0.00221
Co1 -0.00109 0.00316 -0.00209
Sr1 -0.00853 0.01350 0.00321
Sr2 0.00748 0.00664 0.00145
Sr3 -0.00784 -0.00435 0.00087
Sr4 0.02032 -0.05963 -0.00154
Sr5 0.00093 0.00163 -0.00071
Sr6 0.00528 -0.00234 0.00144
Eu1 -0.00455 0.00048 0.00454
Eu2 0.00103 0.00107 -0.00613
Eu3 -0.00118 0.00236 -0.00055

Sr4 moved by 0.00694 -0.01330 -0.00001
Cl1 -0.00006 -0.00291 -0.00006
Cl2 -0.00129 0.00013 0.00043
Cl3 0.00096 -0.01394 -0.00705
Cl4 0.01074 -0.00750 0.00523
Cl5 0.00295 0.00159 -0.00151
Cl6 -0.00081 -0.00121 0.00208
Cl7 0.00216 -0.01771 0.00583
Cl8 -0.00205 0.00294 -0.00106
Cl9 -0.00008 -0.00480 -0.00036
Cl10 0.00181 0.00077 -0.00309
Cl11 -0.00158 0.00294 0.00196
Cl12 0.00088 -0.00190 -0.00013
Cl13 0.00011 -0.00466 0.00009
Cl14 -0.00183 0.00043 -0.00110
Cl15 -0.00503 -0.00413 0.00141
Cl16 0.00166 -0.00337 0.00004
Cl17 -0.00185 0.00054 0.00321
Cl18 0.00017 -0.00019 0.00340
Cl19 -0.00207 -0.00056 -0.00085
Cl20 -0.00056 -0.00254 -0.00298
Cl21 0.00222 -0.00121 -0.00019
Cl22 0.00416 -0.00315 -0.00040
Cl23 0.00187 -0.00077 0.00200
Cl24 -0.00127 -0.00080 0.00050
Mn1 0.00245 0.00640 -0.00585
Mn2 0.00393 0.00027 -0.00096
Co1 -0.00179 0.00175 0.00060
Sr1 0.00324 -0.01584 0.00125
Sr2 -0.00439 -0.00560 0.00107
Sr3 0.00833 0.00876 -0.00028
Sr4 -0.02337 0.06336 0.00053
Sr5 -0.00099 -0.00039 -0.00343
Sr6 -0.00113 0.00201 -0.00195
Eu1 0.00215 -0.00106 -0.00356
Eu2 -0.00241 0.00142 0.00510
Eu3 0.00280 0.00090 0.00008

Sr4 moved by -0.00007 -0.00167 0.01491
Cl1 0.00086 -0.00042 0.00215
Cl2 0.00018 -0.00105 0.00143
Cl3 -0.00068 0.00549 0.00790
Cl4 0.00449 -0.00178 0.00552
Cl5 0.00091 0.00000 -0.00157
Cl6 -0.00061 -0.00154 0.00021
Cl7 0.00074 -0.00831 0.00654
Cl8 -0.00033 0.00041 -0.00120
Cl9 -0.00399 -0.00297 0.00546
Cl10 0.00137 0.00011 -0.00218
Cl11 -0.00085 0.00099 0.00161
Cl12 0.00021 -0.00128 -0.00285
Cl13 -0.00032 -0.00079 0.00390
Cl14 -0.00115 -0.00050 0.00221
Cl15 -0.00298 -0.00159 0.00106
Cl16 0.00354 0.00108 0.00537
Cl17 -0.00106 -0.00005 -0.00087
Cl18 -0.00039 -0.00011 -0.00188
Cl19 -0.00124 -0.00068 -0.00347
Cl20 -0.00305 0.00035 -0.00114
Cl21 0.00161 -0.00096 -0.00172
Cl22 0.00474 0.00252 0.00428
Cl23 0.00136 -0.00103 -0.00040
Cl24 -0.00022 0.00066 -0.00127
Mn1 -0.00574 0.00025 0.00450
Mn2 0.00263 0.00033 0.00118
Co1 -0.00168 -0.00399 0.00594
Sr1 -0.00151 -0.00230 -0.00365
Sr2 0.00080 -0.00052 -0.00494
Sr3 -0.00031 0.00378 -0.00809
Sr4 0.00131 0.00979 -0.04654
Sr5 0.00055 0.00184 0.00178
Sr6 0.00400 0.00196 0.00456
Eu1 -0.00329 0.00272 0.00561
Eu2 -0.00051 -0.00191 0.00700
Eu3 0.00064 -0.00053 0.00358

Sr4 moved by 0.00007 0.00167 -0.01491
Cl1 -0.00275 0.00148 -0.00343
Cl2 0.00019 -0.00059 -0.00231
Cl3 -0.00091 -0.00926 -0.01028
Cl4 -0.00415 0.00486 -0.00469
Cl5 0.00104 -0.00016 -0.00048
Cl6 -0.00109 -0.00214 0.00375
Cl7 0.00092 0.00868 -0.00762
Cl8 -0.00043 0.00082 -0.00004
Cl9 0.00348 0.00138 -0.00530
Cl10 0.00056 -0.00168 -0.00270
Cl11 -0.00105 0.00073 0.00051
Cl12 0.00115 -0.00190 0.00268
Cl13 -0.00040 0.00124 -0.00527
Cl14 -0.00120 -0.00090 -0.00315
Cl15 -0.00405 -0.00286 0.00251
Cl16 -0.00238 -0.00211 -0.00457
Cl17 -0.00246 0.00175 0.00681
Cl18 -0.00016 0.00166 0.00797
Cl19 -0.00156 0.00087 0.00227
Cl20 0.00671 -0.00049 0.00090
Cl21 0.00369 -0.00179 0.00185
Cl22 -0.00150 -0.00283 -0.00835
Cl23 0.00180 -0.00165 0.00378
Cl24 -0.00359 -0.00241 0.00213
Mn1 0.01154 -0.00080 -0.00819
Mn2 0.00295 0.00138 -0.00432
Co1 -0.00120 0.00901 -0.00746
Sr1 -0.00381 -0.00005 0.00811
Sr2 0.00232 0.00158 0.00748
Sr3 0.00083 0.00066 0.00863
Sr4 -0.00500 -0.00642 0.04654
Sr5 -0.00062 -0.00063 -0.00591
Sr6 0.00016 -0.00226 -0.00509
Eu1 0.00088 -0.00324 -0.00466
Eu2 -0.00086 0.00431 -0.00805
Eu3 0.00097 0.00376 -0.00406

Sr5 moved by 0.01500 0.00000 0.00000
Cl1 -0.00076 0.00055 -0.00080
Cl2 0.00023 -0.00035 -0.00016
Cl3 -0.00081 -0.00246 -0.00156
Cl4 -0.00077 0.00168 0.00038
Cl5 0.00268 -0.00010 -0.00101
Cl6 0.01608 -0.00605 -0.01080
Cl7 0.00094 -0.00008 -0.00094
Cl8 -0.00174 0.00062 -0.00065
Cl9 0.00048 -0.00087 0.00019
Cl10 0.00842 0.00141 -0.00654
Cl11 0.00496 -0.00043 0.00420
Cl12 0.00442 -0.00233 0.00040
Cl13 -0.00215 -0.00003 -0.00078
Cl14 -0.00114 -0.00024 0.00012
Cl15 -0.00408 0.00074 0.00159
Cl16 0.00309 -0.00032 0.00030
Cl17 -0.00388 0.00073 0.00295
Cl18 -0.00026 -0.00083 0.00241
Cl19 -0.00130 0.00148 -0.00032
Cl20 0.00164 -0.00003 -0.00018
Cl21 -0.00163 -0.00146 0.00016
Cl22 0.00144 -0.00303 -0.00109
Cl23 0.01796 0.00206 0.01424
Cl24 0.00175 -0.00071 0.00053
Mn1 0.00539 0.00019 -0.00184
Mn2 0.00512 -0.00815 -0.00279
Co1 0.00134 0.01194 0.00032
Sr1 0.00201 -0.00121 0.00242
Sr2 -0.00371 0.00054 0.00100
Sr3 0.00020 0.00135 -0.00055
Sr4 -0.00193 0.00282 0.00048
Sr5 -0.05421 -0.00056 -0.00059
Sr6 -0.00333 -0.00030 -0.00017
Eu1 0.00245 -0.00039 0.00059
Eu2 -0.00019 0.00553 -0.00373
Eu3 0.00128 -0.00177 0.00221

Sr5 moved by -0.01500 0.00000 0.00000
Cl1 -0.00089 0.00058 -0.00074
Cl2 0.00015 -0.00128 -0.00073
Cl3 -0.00080 -0.00169 -0.00105
Cl4 0.00117 0.00136 0.00042
Cl5 -0.00073 -0.00008 -0.00105
Cl6 -0.01714 0.00204 0.01397
Cl7 0.00073 0.00074 -0.00017
Cl8 0.00098 0.00060 -0.00061
Cl9 -0.00109 -0.00077 -0.00003
Cl10 -0.00691 -0.00331 0.00201
Cl11 -0.00653 0.00186 -0.00179
Cl12 -0.00307 -0.00101 -0.00050
Cl13 0.00134 0.00050 -0.00053
Cl14 -0.00123 -0.00118 -0.00107
Cl15 -0.00295 -0.00521 0.00199
Cl16 -0.00185 -0.00069 0.00043
Cl17 0.00037 0.00095 0.00301
Cl18 -0.00028 0.00240 0.00370
Cl19 -0.00152 -0.00128 -0.00087
Cl20 0.00197 -0.00009 -0.00015
Cl21 0.00692 -0.00127 -0.00002
Cl22 0.00185 0.00251 -0.00204
Cl23 -0.01545 -0.00510 -0.01164
Cl24 -0.00554 -0.00097 0.00034
Mn1 0.00027 -0.00067 -0.00184
Mn2 0.00046 0.00980 -0.00038
Co1 -0.00422 -0.00706 -0.00182
Sr1 -0.00731 -0.00115 0.00206
Sr2 0.00681 0.00057 0.00152
Sr3 0.00035 0.00306 0.00113
Sr4 -0.00187 0.00067 -0.00094
Sr5 0.05424 0.00332 -0.00254
Sr6 0.00748 -0.00002 -0.00035
Eu1 -0.00485 -0.00017 0.00036
Eu2 -0.00124 -0.00303 0.00264
Eu3 0.00037 0.00503 -0.00270

Sr5 moved by -0.00694 0.01330 0.00001
Cl1 -0.00084 -0.00028 -0.00076
Cl2 0.00033 -0.00131 -0.00066
Cl3 -0.00097 -0.00218 -0.00135
Cl4 0.00067 -0.00036 0.00054
Cl5 0.00018 0.00177 -0.00026
Cl6 -0.01305 0.00544 0.01149
Cl7 0.00008 0.00162 -0.00007
Cl8 0.00021 0.00154 -0.00087
Cl9 -0.00060 -0.00217 0.00033
Cl10 0.00010 0.00195 -0.00227
Cl11 -0.00495 0.00443 -0.00104
Cl12 -0.00133 0.02495 -0.01708
Cl13 0.00026 0.00099 -0.00082
Cl14 -0.00048 0.00026 -0.00036
Cl15 -0.00071 -0.00750 0.00256
Cl16 -0.00029 0.00900 0.01608
Cl17 -0.00076 0.00030 0.00282
Cl18 -0.00161 -0.00031 0.00246
Cl19 -0.00007 -0.00234 -0.00160
Cl20 0.00200 -0.00060 -0.00023
Cl21 0.00452 -0.00209 -0.00052
Cl22 -0.00051 -0.00267 -0.00069
Cl23 -0.00118 0.00194 -0.00023
Cl24 -0.00375 -0.00119 0.00195
Mn1 0.00150 0.00376 -0.00348
Mn2 -0.00402 0.01217 -0.00020
Co1 0.00326 0.00439 -0.00015
Sr1 -0.00494 -0.00211 -0.00038
Sr2 0.00404 -0.00236 -0.00364
Sr3 -0.00165 0.00445 0.00213
Sr4 0.00022 0.00335 0.00079
Sr5 0.02274 -0.05636 -0.00340
Sr6 0.00445 0.00131 0.00438
Eu1 -0.00275 0.00139 0.00141
Eu2 0.00346 -0.00273 -0.00237
Eu3 -0.00354 0.00156 -0.00449

Sr5 moved by 0.00694 -0.01330 -0.00001
Cl1 -0.00081 0.00141 -0.00077
Cl2 0.00004 -0.00033 -0.00024
Cl3 -0.00064 -0.00197 -0.00126
Cl4 -0.00028 0.00339 0.00025
Cl5 0.00178 -0.00193 -0.00180
Cl6 0.01175 -0.00921 -0.00798
Cl7 0.00158 -0.00095 -0.00105
Cl8 -0.00097 -0.00031 -0.00040
Cl9 0.00001 0.00053 -0.00018
Cl10 0.00181 -0.00353 -0.00260
Cl11 0.00347 -0.00302 0.00349
Cl12 0.00279 -0.02709 0.01585
Cl13 -0.00107 -0.00049 -0.00048
Cl14 -0.00188 -0.00166 -0.00058
Cl15 -0.00626 0.00299 0.00101
Cl16 0.00163 -0.00989 -0.01484
Cl17 -0.00274 0.00140 0.00314
Cl18 0.00107 0.00186 0.00365
Cl19 -0.00275 0.00253 0.00043
Cl20 0.00162 0.00049 -0.00010
Cl21 0.00072 -0.00067 0.00066
Cl22 0.00380 0.00217 -0.00245
Cl23 0.00443 -0.00464 0.00367
Cl24 0.00001 -0.00099 -0.00116
Mn1 0.00411 -0.00432 -0.00018
Mn2 0.00972 -0.01051 -0.00299
Co1 -0.00618 0.00065 -0.00132
Sr1 -0.00032 -0.00023 0.00484
Sr2 -0.00098 0.00346 0.00616
Sr3 0.00219 -0.00005 -0.00152
Sr4 -0.00400 0.00014 -0.00125
Sr5 -0.02398 0.05743 0.00011
Sr6 -0.00034 -0.00161 -0.00493
Eu1 0.00038 -0.00192 -0.00045
Eu2 -0.00485 0.00520 0.00130
Eu3 0.00515 0.00165 0.00398

Sr5 moved by -0.00007 -0.00167 0.01491
Cl1 -0.00084 0.00053 -0.00416
Cl2 0.00040 -0.00100 -0.00326
Cl3 -0.00106 -0.00241 -0.00405
Cl4 0.00011 0.00093 -0.00069
Cl5 0.00088 -0.00052 -0.00542
Cl6 -0.01199 0.00032 0.01532
Cl7 -0.00012 0.00030 -0.00440
Cl8 -0.00027 0.00063 -0.00317
Cl9 -0.00029 0.00026 0.00013
Cl10 -0.00116 -0.00107 0.00611
Cl11 -0.00007 0.00128 0.00814
Cl12 0.00084 -0.02414 0.01687
Cl13 -0.00069 -0.00086 -0.00011
Cl14 -0.00020 -0.00072 -0.00399
Cl15 -0.00310 -0.00290 0.00400
Cl16 0.00051 0.01325 0.02881
Cl17 -0.00164 0.00190 0.00477
Cl18 0.00007 0.00055 0.00310
Cl19 -0.00192 -0.00014 -0.00047
Cl20 0.00181 -0.00026 -0.00231
Cl21 0.00244 -0.00206 0.00310
Cl22 0.00127 -0.00066 0.00054
Cl23 0.01242 -0.00011 0.01558
Cl24 -0.00172 -0.00181 0.00403
Mn1 0.00279 0.00013 -0.00603
Mn2 0.00366 0.00039 -0.01115
Co1 -0.00162 0.00341 -0.01120
Sr1 -0.00240 -0.00065 0.00720
Sr2 0.00128 -0.00536 0.01664
Sr3 -0.00312 0.00506 0.00439
Sr4 0.00175 0.00505 0.00386
Sr5 0.00140 0.00579 -0.10654
Sr6 0.00224 0.00565 0.00599
Eu1 -0.00133 0.00134 0.00394
Eu2 -0.00572 -0.00157 0.00745
Eu3 0.00538 -0.00053 0.00699

Sr5 moved by 0.00007 0.00167 -0.01491
Cl1 -0.00081 0.00058 0.00261
Cl2 -0.00004 -0.00062 0.00236
Cl3 -0.00054 -0.00173 0.00144
Cl4 0.00029 0.00209 0.00149
Cl5 0.00107 0.00036 0.00337
Cl6 0.01096 -0.00426 -0.01190
Cl7 0.00176 0.00038 0.00327
Cl8 -0.00049 0.00060 0.00190
Cl9 -0.00032 -0.00189 0.00005
Cl10 0.00281 -0.00066 -0.01075
Cl11 -0.00160 0.00028 -0.00578
Cl12 0.00048 0.02215 -0.01775
Cl13 -0.00013 0.00134 -0.00117
Cl14 -0.00214 -0.00068 0.00303
Cl15 -0.00391 -0.00155 -0.00040
Cl16 0.00074 -0.01319 -0.02638
Cl17 -0.00187 -0.00022 0.00115
Cl18 -0.00063 0.00101 0.00300
Cl19 -0.00088 0.00032 -0.00073
Cl20 0.00180 0.00015 0.00197
Cl21 0.00285 -0.00067 -0.00296
Cl22 0.00201 0.00015 -0.00366
Cl23 -0.00988 -0.00284 -0.01268
Cl24 -0.00207 0.00005 -0.00316
Mn1 0.00287 -0.00063 0.00232
Mn2 0.00187 0.00133 0.00799
Co1 -0.00120 0.00155 0.00971
Sr1 -0.00290 -0.00170 -0.00275
Sr2 0.00181 0.00632 -0.01392
Sr3 0.00361 -0.00062 -0.00381
Sr4 -0.00549 -0.00151 -0.00431
Sr5 -0.00147 -0.00586 0.10194
Sr6 0.00190 -0.00604 -0.00652
Eu1 -0.00106 -0.00188 -0.00296
Eu2 0.00439 0.00408 -0.00853
Eu3 -0.00381 0.00379 -0.00747

Sr6 moved by 0.01500 0.00000 0.00000
Cl1 -0.00354 0.00062 -0.00071
Cl2 0.00734 0.00073 -0.00415
Cl3 0.00550 -0.00358 0.00183
Cl4 -0.00236 0.00156 0.00041
Cl5 0.00368 -0.00039 -0.00096
Cl6 0.00510 -0.00116 0.00261
Cl7 0.00111 -0.00056 -0.00058
Cl8 -0.00233 0.00072 -0.00064
Cl9 0.00144 -0.00083 0.00014
Cl10 0.00131 -0.00076 -0.00179
Cl11 -0.00069 0.00088 0.00079
Cl12 0.00021 -0.00149 -0.00008
Cl13 -0.00022 0.00015 -0.00061
Cl14 -0.00099 0.00020 -0.00041
Cl15 -0.00303 -0.00163 0.00089
Cl16 0.00039 -0.00052 0.00042
Cl17 -0.00127 0.00076 0.00294
Cl18 0.00852 0.00649 0.00065
Cl19 0.00905 -0.00661 0.00203
Cl20 0.00623 -0.00032 -0.00029
Cl21 -0.00170 -0.00155 0.00020
Cl22 0.00215 -0.00087 -0.00046
Cl23 0.00779 -0.00330 0.00107
Cl24 0.00262 -0.00104 0.00058
Mn1 0.00171 -0.00011 -0.00189
Mn2 0.00378 0.00096 0.00515
Co1 -0.00028 0.00280 -0.00828
Sr1 0.00096 -0.00114 0.00208
Sr2 -0.00315 0.00063 0.00120
Sr3 0.00072 -0.00146 -0.00214
Sr4 -0.00150 0.00555 0.00212
Sr5 -0.00544 0.00048 -0.00196
Sr6 -0.05928 0.00189 0.00071
Eu1 0.01577 -0.00039 0.00042
Eu2 -0.00058 0.00805 -0.00066
Eu3 0.00099 -0.00481 -0.00064

Sr6 moved by -0.01500 0.00000 0.00000
Cl1 0.00190 0.00052 -0.00083
Cl2 -0.00644 -0.00225 0.00280
Cl3 -0.00764 -0.00047 -0.00489
Cl4 0.00276 0.00147 0.00038
Cl5 -0.00172 0.00012 -0.00107
Cl6 -0.00653 -0.00230 0.00155
Cl7 0.00055 0.00123 -0.00054
Cl8 0.00158 0.00047 -0.00061
Cl9 -0.00205 -0.00080 0.00004
Cl10 0.00062 -0.00079 -0.00308
Cl11 -0.00120 0.00084 0.00134
Cl12 0.00113 -0.00170 -0.00007
Cl13 -0.00059 0.00033 -0.00068
Cl14 -0.00136 -0.00162 -0.00055
Cl15 -0.00399 -0.00282 0.00269
Cl16 0.00085 -0.00042 0.00042
Cl17 -0.00224 0.00093 0.00300
Cl18 -0.00975 -0.00538 0.00573
Cl19 -0.01115 0.00632 -0.00292
Cl20 -0.00261 0.00027 0.00001
Cl21 0.00698 -0.00120 -0.00008
Cl22 0.00113 0.00037 -0.00268
Cl23 -0.00492 0.00085 0.00254
Cl24 -0.00641 -0.00070 0.00026
Mn1 0.00396 -0.00040 -0.00180
Mn2 0.00177 0.00075 -0.00826
Co1 -0.00257 0.00216 0.00685
Sr1 -0.00626 -0.00119 0.00237
Sr2 0.00625 0.00043 0.00138
Sr3 -0.00023 0.00586 0.00271
Sr4 -0.00223 -0.00206 -0.00259
Sr5 0.00538 0.00072 -0.00221
Sr6 0.06341 -0.00184 -0.00146
Eu1 -0.01816 -0.00017 0.00054
Eu2 -0.00080 -0.00559 -0.00043
Eu3 0.00062 0.00803 0.00014

Sr6 moved by -0.00694 0.01330 0.00001
Cl1 0.00064 -0.00030 -0.00133
Cl2 -0.00245 0.00252 0.00007
Cl3 -0.00433 0.00259 -0.00380
Cl4 0.00138 0.00192 0.00079
Cl5 -0.00042 0.02082 -0.00728
Cl6 -0.00249 0.00180 0.00203
Cl7 -0.00130 -0.00108 -0.00014
Cl8 0.00044 -0.00032 -0.00016
Cl9 -0.00112 0.00037 -0.00006
Cl10 0.00093 -0.00014 -0.00307
Cl11 -0.00123 0.00150 0.00111
Cl12 0.00104 -0.00408 -0.00066
Cl13 -0.00056 -0.00022 -0.00094
Cl14 0.00081 -0.00309 -0.00018
Cl15 -0.00350 -0.00282 0.00270
Cl16 0.00074 -0.00123 -0.00004
Cl17 -0.00216 -0.00083 0.00362
Cl18 -0.00031 0.00467 0.00341
Cl19 -0.01023 0.00939 -0.00251
Cl20 0.00009 0.01463 0.00721
Cl21 0.00489 0.00031 0.00038
Cl22 0.00117 -0.00026 -0.00142
Cl23 -0.00316 0.00517 0.00251
Cl24 -0.00414 0.00153 -0.00068
Mn1 0.00335 0.00004 -0.00288
Mn2 0.00139 -0.00285 -0.00705
Co1 -0.00127 -0.00256 0.00113
Sr1 -0.00424 -0.00031 0.00235
Sr2 0.00381 0.00056 -0.00521
Sr3 -0.00326 0.00293 0.00376
Sr4 0.00080 -0.00069 0.00049
Sr5 0.00237 0.00205 0.00324
Sr6 0.03193 -0.06752 0.00066
Eu1 -0.00899 -0.00486 0.00207
Eu2 0.00595 0.00672 -0.00017
Eu3 -0.00656 0.01362 0.00004

Sr6 moved by 0.00694 -0.01330 -0.00001
Cl1 -0.00230 0.00142 -0.00022
Cl2 0.00283 -0.00414 -0.00096
Cl3 0.00254 -0.00670 0.00102
Cl4 -0.00098 0.00110 -0.00001
Cl5 0.00240 -0.01954 0.00477
Cl6 0.00081 -0.00544 0.00194
Cl7 0.00295 0.00176 -0.00096
Cl8 -0.00119 0.00155 -0.00110
Cl9 0.00051 -0.00202 0.00023
Cl10 0.00099 -0.00141 -0.00180
Cl11 -0.00067 0.00022 0.00103
Cl12 0.00029 0.00088 0.00048
Cl13 -0.00025 0.00070 -0.00035
Cl14 -0.00315 0.00169 -0.00076
Cl15 -0.00352 -0.00163 0.00087
Cl16 0.00051 0.00029 0.00088
Cl17 -0.00133 0.00254 0.00228
Cl18 -0.00024 -0.00306 0.00268
Cl19 0.00821 -0.00970 0.00163
Cl20 0.00353 -0.01570 -0.00817
Cl21 0.00039 -0.00305 -0.00026
Cl22 0.00211 -0.00026 -0.00170
Cl23 0.00591 -0.00747 0.00118
Cl24 0.00036 -0.00327 0.00155
Mn1 0.00230 -0.00053 -0.00079
Mn2 0.00416 0.00460 0.00392
Co1 -0.00159 0.00746 -0.00264
Sr1 -0.00106 -0.00206 0.00212
Sr2 -0.00070 0.00046 0.00772
Sr3 0.00378 0.00153 -0.00321
Sr4 -0.00456 0.00422 -0.00097
Sr5 -0.00239 -0.00085 -0.00737
Sr6 -0.02812 0.06671 -0.00057
Eu1 0.00660 0.00430 -0.00113
Eu2 -0.00732 -0.00423 -0.00086
Eu3 0.00818 -0.01039 -0.00051

Sr6 moved by -0.00007 -0.00167 0.01491
Cl1 -0.00074 0.00005 0.00097
Cl2 -0.00302 -0.00294 0.00714
Cl3 0.00214 -0.00417 0.00614
Cl4 0.00018 0.00121 -0.00194
Cl5 0.00109 -0.00825 0.00556
Cl6 0.00012 -0.00207 0.00699
Cl7 0.00091 0.00073 -0.00100
Cl8 -0.00039 0.00120 0.00193
Cl9 -0.00033 -0.00185 -0.00449
Cl10 0.00165 -0.00152 -0.00604
Cl11 -0.00164 0.00012 -0.00254
Cl12 0.00073 -0.00149 0.00164
Cl13 -0.00037 0.00055 -0.00250
Cl14 -0.00124 -0.00049 -0.00115
Cl15 -0.00415 -0.00084 -0.00033
Cl16 0.00057 -0.00099 -0.00175
Cl17 -0.00179 0.00180 0.00410
Cl18 -0.00347 -0.00148 0.00849
Cl19 0.00232 -0.00255 0.00501
Cl20 0.00191 0.00686 0.00887
Cl21 0.00276 -0.00124 -0.00026
Cl22 0.00247 0.00133 -0.00371
Cl23 0.00000 -0.00079 0.00658
Cl24 -0.00201 -0.00015 0.00663
Mn1 0.00266 -0.00454 0.00347
Mn2 0.00837 -0.00013 0.00323
Co1 -0.00756 0.00161 0.00417
Sr1 -0.00268 -0.00326 0.00593
Sr2 0.00158 -0.00503 0.01045
Sr3 -0.00163 0.00526 0.00527
Sr4 -0.00020 0.00478 0.00470
Sr5 0.00010 0.00573 0.00410
Sr6 0.00322 0.00934 -0.06242
Eu1 -0.00125 0.00227 -0.00919
Eu2 -0.00126 0.00029 -0.00713
Eu3 0.00095 0.00063 -0.00693

Sr6 moved by 0.00007 0.00167 -0.01491
Cl1 -0.00090 0.00109 -0.00252
Cl2 0.00387 0.00142 -0.00842
Cl3 -0.00421 0.00011 -0.00912
Cl4 0.00022 0.00182 0.00273
Cl5 0.00086 0.00832 -0.00763
Cl6 -0.00172 -0.00151 -0.00292
Cl7 0.00075 -0.00007 -0.00013
Cl8 -0.00037 0.00001 -0.00319
Cl9 -0.00028 0.00023 0.00469
Cl10 0.00030 -0.00005 0.00117
Cl11 -0.00027 0.00159 0.00466
Cl12 0.00061 -0.00171 -0.00180
Cl13 -0.00044 -0.00005 0.00120
Cl14 -0.00110 -0.00092 0.00018
Cl15 -0.00289 -0.00360 0.00392
Cl16 0.00067 0.00004 0.00258
Cl17 -0.00172 -0.00009 0.00185
Cl18 0.00280 0.00299 -0.00235
Cl19 -0.00501 0.00268 -0.00616
Cl20 0.00172 -0.00725 -0.00931
Cl21 0.00252 -0.00150 0.00040
Cl22 0.00083 -0.00182 0.00059
Cl23 0.00304 -0.00178 -0.00307
Cl24 -0.00178 -0.00174 -0.00495
Mn1 0.00300 0.00396 -0.00715
Mn2 -0.00271 0.00184 -0.00640
Co1 0.00458 0.00334 -0.00567
Sr1 -0.00262 0.00092 -0.00145
Sr2 0.00152 0.00620 -0.00796
Sr3 0.00216 -0.00087 -0.00468
Sr4 -0.00357 -0.00129 -0.00515
Sr5 -0.00016 -0.00445 -0.00824
Sr6 0.00092 -0.00982 0.06162
Eu1 -0.00115 -0.00284 0.01017
Eu2 -0.00013 0.00219 0.00606
Eu3 0.00067 0.00261 0.00645

Eu1 moved by 0.01500 0.00000 0.00000
Cl1 0.00338 0.00126 -0.00040
Cl2 0.00208 -0.00103 -0.00083
Cl3 0.00228 -0.00142 -0.00174
Cl4 0.00244 0.00151 0.00037
Cl5 -0.00088 -0.00019 -0.00104
Cl6 -0.00470 0.00116 0.00550
Cl7 0.00106 0.00124 -0.00050
Cl8 0.00134 0.00084 -0.00068
Cl9 -0.00236 -0.00083 0.00008
Cl10 0.00079 -0.00088 -0.00270
Cl11 -0.00106 0.00092 0.00109
Cl12 0.00136 -0.00166 -0.00005
Cl13 -0.00063 0.00034 -0.00066
Cl14 -0.00107 -0.00164 -0.00056
Cl15 -0.00400 -0.00287 0.00281
Cl16 0.00093 -0.00043 0.00039
Cl17 -0.00276 0.00092 0.00296
Cl18 0.01560 -0.01051 0.00898
Cl19 0.01319 0.01001 -0.00566
Cl20 -0.00120 -0.00016 -0.00030
Cl21 0.00729 -0.00109 0.00009
Cl22 0.00118 0.00041 -0.00282
Cl23 -0.00213 -0.00358 -0.00213
Cl24 -0.00590 -0.00069 0.00033
Mn1 0.00418 -0.00040 -0.00178
Mn2 0.00270 -0.00014 -0.00875
Co1 -0.00128 0.00350 0.00670
Sr1 -0.00611 -0.00123 0.00230
Sr2 0.00621 0.00050 0.00142
Sr3 0.00025 0.00595 0.00286
Sr4 -0.00221 -0.00221 -0.00278
Sr5 0.00362 0.00075 -0.00217
Sr6 0.01903 -0.00010 -0.00022
Eu1 -0.05246 -0.00077 0.00024
Eu2 -0.00105 -0.00525 -0.00095
Eu3 0.00091 0.00774 0.00061

Eu1 moved by -0.01500 0.00000 0.00000
Cl1 -0.00501 0.00004 -0.00103
Cl2 -0.00216 -0.00051 -0.00037
Cl3 -0.00341 -0.00264 -0.00121
Cl4 -0.00204 0.00152 0.00043
Cl5 0.00283 0.00000 -0.00102
Cl6 0.00297 -0.00486 -0.00156
Cl7 0.00059 -0.00057 -0.00062
Cl8 -0.00210 0.00024 -0.00051
Cl9 0.00175 -0.00081 0.00009
Cl10 0.00115 -0.00067 -0.00217
Cl11 -0.00085 0.00080 0.00104
Cl12 -0.00002 -0.00153 -0.00011
Cl13 -0.00019 0.00016 -0.00063
Cl14 -0.00128 0.00023 -0.00040
Cl15 -0.00303 -0.00157 0.00077
Cl16 0.00032 -0.00052 0.00044
Cl17 -0.00075 0.00078 0.00299
Cl18 -0.01530 0.01139 -0.00241
Cl19 -0.01684 -0.01049 0.00492
Cl20 0.00481 0.00008 -0.00004
Cl21 -0.00200 -0.00167 0.00001
Cl22 0.00210 -0.00091 -0.00031
Cl23 0.00532 0.00089 0.00547
Cl24 0.00211 -0.00103 0.00052
Mn1 0.00148 -0.00014 -0.00190
Mn2 0.00293 0.00186 0.00564
Co1 -0.00166 0.00146 -0.00814
Sr1 0.00081 -0.00111 0.00220
Sr2 -0.00311 0.00058 0.00111
Sr3 0.00028 -0.00155 -0.00229
Sr4 -0.00156 0.00569 0.00230
Sr5 -0.00368 0.00047 -0.00196
Sr6 -0.01489 -0.00023 -0.00029
Eu1 0.05007 0.00147 0.00029
Eu2 -0.00029 0.00771 -0.00014
Eu3 0.00067 -0.00451 -0.00111

Eu1 moved by -0.00694 0.01330 0.00001
Cl1 -0.00273 0.01989 0.00870
Cl2 -0.00014 0.00300 -0.00014
Cl3 -0.00269 0.00148 -0.00097
Cl4 -0.00083 0.00348 0.00012
Cl5 0.00187 -0.00115 -0.00082
Cl6 0.00420 -0.00277 -0.00218
Cl7 0.00276 -0.00229 -0.00014
Cl8 -0.00081 0.03639 -0.01013
Cl9 0.00062 -0.00018 0.00077
Cl10 0.00087 -0.00047 -0.00237
Cl11 -0.00071 0.00112 0.00116
Cl12 0.00047 -0.00426 0.00078
Cl13 -0.00026 -0.00039 -0.00055
Cl14 -0.00322 -0.00237 0.00001
Cl15 -0.00375 -0.00229 0.00181
Cl16 0.00053 -0.00155 -0.00062
Cl17 -0.00126 -0.00115 0.00151
Cl18 -0.01498 0.01458 -0.00210
Cl19 -0.00044 0.00357 -0.00086
Cl20 0.00293 -0.00094 -0.00079
Cl21 0.00071 0.00084 0.00160
Cl22 0.00227 -0.00093 -0.00031
Cl23 0.00038 0.00087 0.00086
Cl24 -0.00021 0.00005 0.00128
Mn1 0.00216 0.00075 -0.00164
Mn2 0.00236 -0.00198 -0.00162
Co1 -0.00098 -0.00188 -0.00688
Sr1 -0.00119 -0.00047 -0.00404
Sr2 -0.00067 0.00158 0.00086
Sr3 0.00394 -0.00076 0.00192
Sr4 -0.00510 0.00260 0.00346
Sr5 -0.00183 0.00214 -0.00040
Sr6 -0.00587 -0.00483 0.00147
Eu1 0.02101 -0.08290 0.00919
Eu2 -0.00756 0.01330 0.00065
Eu3 0.00815 0.00793 0.00042

Eu1 moved by 0.00694 -0.01330 -0.00001
Cl1 0.00098 -0.01978 -0.01096
Cl2 0.00034 -0.00456 -0.00088
Cl3 0.00108 -0.00561 -0.00164
Cl4 0.00123 -0.00046 0.00068
Cl5 0.00010 0.00100 -0.00123
Cl6 -0.00587 -0.00086 0.00610
Cl7 -0.00109 0.00297 -0.00096
Cl8 0.00022 -0.03307 0.00828
Cl9 -0.00123 -0.00147 -0.00061
Cl10 0.00107 -0.00108 -0.00248
Cl11 -0.00120 0.00060 0.00098
Cl12 0.00090 0.00110 -0.00097
Cl13 -0.00055 0.00087 -0.00074
Cl14 0.00085 0.00096 -0.00096
Cl15 -0.00328 -0.00217 0.00179
Cl16 0.00072 0.00060 0.00146
Cl17 -0.00226 0.00282 0.00441
Cl18 0.01550 -0.01369 0.00871
Cl19 -0.00237 -0.00332 -0.00035
Cl20 0.00067 0.00082 0.00045
Cl21 0.00458 -0.00361 -0.00149
Cl22 0.00102 0.00042 -0.00282
Cl23 0.00281 -0.00353 0.00253
Cl24 -0.00360 -0.00178 -0.00042
Mn1 0.00351 -0.00127 -0.00203
Mn2 0.00328 0.00367 -0.00159
Co1 -0.00196 0.00689 0.00542
Sr1 -0.00410 -0.00189 0.00844
Sr2 0.00377 -0.00054 0.00169
Sr3 -0.00344 0.00521 -0.00136
Sr4 0.00137 0.00093 -0.00395
Sr5 0.00174 -0.00094 -0.00374
Sr6 0.01003 0.00449 -0.00200
Eu1 -0.02441 0.08171 -0.00717
Eu2 0.00618 -0.01081 -0.00172
Eu3 -0.00654 -0.00465 -0.00087

Eu1 moved by -0.00007 -0.00167 0.01491
Cl1 -0.00075 0.01120 0.01079
Cl2 -0.00024 -0.00176 0.00358
Cl3 -0.00085 -0.00323 0.00323
Cl4 0.00005 0.00161 -0.00387
Cl5 0.00098 0.00065 0.00154
Cl6 0.00154 -0.00388 0.00289
Cl7 0.00085 0.00067 -0.00097
Cl8 -0.00051 -0.01304 0.00611
Cl9 -0.00033 -0.00170 -0.00268
Cl10 0.00004 -0.00163 -0.00576
Cl11 -0.00018 0.00011 -0.00232
Cl12 0.00069 -0.00091 0.00101
Cl13 -0.00034 0.00052 -0.00220
Cl14 -0.00119 -0.00043 -0.00103
Cl15 -0.00294 -0.00082 -0.00032
Cl16 0.00059 -0.00144 -0.00177
Cl17 -0.00182 0.00153 0.00405
Cl18 0.00682 -0.00413 0.00984
Cl19 -0.00832 -0.00452 0.00640
Cl20 0.00182 -0.00056 0.00211
Cl21 0.00262 0.00139 0.01400
Cl22 0.00094 0.00159 -0.00378
Cl23 -0.00094 -0.00325 0.00247
Cl24 -0.00179 -0.00045 -0.00041
Mn1 0.00305 -0.00082 0.00075
Mn2 -0.00481 -0.00163 0.00528
Co1 0.00604 0.00084 0.00463
Sr1 -0.00257 -0.00614 0.00967
Sr2 0.00162 -0.00193 0.00561
Sr3 0.00264 0.00540 0.00519
Sr4 -0.00408 0.00504 0.00494
Sr5 0.00008 0.00150 0.00129
Sr6 0.00195 0.00218 -0.00996
Eu1 -0.00085 0.01941 -0.05699
Eu2 0.00025 -0.00075 -0.00680
Eu3 -0.00002 -0.00062 -0.00650

Eu1 moved by 0.00007 0.00167 -0.01491
Cl1 -0.00092 -0.01050 -0.01249
Cl2 0.00032 0.00020 -0.00469
Cl3 -0.00043 -0.00085 -0.00608
Cl4 0.00036 0.00143 0.00473
Cl5 0.00097 -0.00083 -0.00360
Cl6 -0.00325 0.00020 0.00112
Cl7 0.00081 0.00000 -0.00016
Cl8 -0.00024 0.01449 -0.00729
Cl9 -0.00028 0.00006 0.00284
Cl10 0.00187 0.00007 0.00089
Cl11 -0.00170 0.00160 0.00444
Cl12 0.00065 -0.00227 -0.00116
Cl13 -0.00048 -0.00003 0.00091
Cl14 -0.00117 -0.00098 0.00006
Cl15 -0.00407 -0.00362 0.00391
Cl16 0.00066 0.00050 0.00259
Cl17 -0.00169 0.00016 0.00191
Cl18 -0.00718 0.00558 -0.00370
Cl19 0.00530 0.00459 -0.00755
Cl20 0.00180 0.00046 -0.00246
Cl21 0.00268 -0.00401 -0.01257
Cl22 0.00233 -0.00209 0.00065
Cl23 0.00410 0.00057 0.00095
Cl24 -0.00199 -0.00129 0.00128
Mn1 0.00262 0.00029 -0.00444
Mn2 0.01028 0.00331 -0.00841
Co1 -0.00883 0.00410 -0.00612
Sr1 -0.00273 0.00389 -0.00522
Sr2 0.00148 0.00299 -0.00304
Sr3 -0.00215 -0.00101 -0.00459
Sr4 0.00035 -0.00157 -0.00540
Sr5 -0.00014 -0.00028 -0.00546
Sr6 0.00219 -0.00251 0.00944
Eu1 -0.00151 -0.01972 0.05698
Eu2 -0.00161 0.00322 0.00571
Eu3 0.00162 0.00386 0.00601

Eu2 moved by 0.01500 0.00000 0.00000
Cl1 -0.00302 0.00455 -0.00347
Cl2 0.00117 -0.00116 -0.00055
Cl3 -0.00230 -0.00242 -0.00138
Cl4 0.00021 0.00230 -0.00006
Cl5 0.01245 0.00511 0.00188
Cl6 0.00247 -0.00252 0.00148
Cl7 0.00425 0.00048 -0.00051
Cl8 0.00927 -0.00352 -0.00328
Cl9 -0.00035 -0.00162 0.00024
Cl10 0.00040 -0.00105 -0.00228
Cl11 -0.00037 0.00064 0.00142
Cl12 0.01346 -0.00630 -0.00877
Cl13 -0.00026 0.00056 -0.00163
Cl14 -0.00388 -0.00056 -0.00057
Cl15 -0.00562 -0.00274 0.00153
Cl16 0.00081 -0.00040 0.00095
Cl17 0.00848 -0.00041 0.00734
Cl18 0.00186 0.00027 0.00289
Cl19 -0.00280 0.00000 -0.00089
Cl20 -0.00148 -0.00407 0.00272
Cl21 0.00307 -0.00136 -0.00003
Cl22 0.00331 -0.00078 -0.00180
Cl23 -0.00043 -0.00242 0.00193
Cl24 -0.00187 -0.00217 0.00060
Mn1 0.00254 0.00391 0.00478
Mn2 0.00331 0.00148 -0.00229
Co1 -0.00162 0.00307 -0.00103
Sr1 -0.00269 -0.00220 -0.00164
Sr2 0.00120 0.00165 0.00562
Sr3 0.00403 0.00225 0.00036
Sr4 -0.00513 0.00197 -0.00004
Sr5 0.00051 0.00556 -0.00660
Sr6 0.00218 0.00738 0.00003
Eu1 -0.00157 -0.00824 0.00054
Eu2 -0.06073 0.00121 0.00217
Eu3 0.01914 0.00151 0.00033

Eu2 moved by -0.01500 0.00000 0.00000
Cl1 0.00130 -0.00343 0.00193
Cl2 -0.00079 -0.00047 -0.00034
Cl3 0.00069 -0.00173 -0.00124
Cl4 0.00019 0.00073 0.00086
Cl5 -0.01130 -0.00583 -0.00427
Cl6 -0.00418 -0.00110 0.00244
Cl7 -0.00258 0.00019 -0.00057
Cl8 -0.00934 0.00425 0.00176
Cl9 -0.00026 -0.00002 -0.00007
Cl10 0.00153 -0.00050 -0.00258
Cl11 -0.00153 0.00107 0.00071
Cl12 -0.01305 0.00330 0.00934
Cl13 -0.00055 -0.00007 0.00033
Cl14 0.00153 -0.00084 -0.00037
Cl15 -0.00140 -0.00170 0.00205
Cl16 0.00042 -0.00054 -0.00012
Cl17 -0.01129 0.00217 -0.00084
Cl18 -0.00241 0.00127 0.00322
Cl19 -0.00001 0.00015 -0.00032
Cl20 0.00517 0.00394 -0.00305
Cl21 0.00221 -0.00139 0.00015
Cl22 -0.00002 0.00027 -0.00132
Cl23 0.00359 -0.00022 0.00143
Cl24 -0.00191 0.00042 0.00027
Mn1 0.00312 -0.00442 -0.00842
Mn2 0.00226 0.00026 -0.00087
Co1 -0.00127 0.00186 -0.00051
Sr1 -0.00265 -0.00013 0.00609
Sr2 0.00193 -0.00059 -0.00309
Sr3 -0.00352 0.00218 0.00020
Sr4 0.00138 0.00149 -0.00042
Sr5 -0.00054 -0.00437 0.00246
Sr6 0.00195 -0.00770 -0.00052
Eu1 -0.00080 0.00767 0.00044
Eu2 0.05966 0.00209 -0.00399
Eu3 -0.01753 0.00172 -0.00080

Eu2 moved by -0.00694 0.01330 0.00001
Cl1 0.00380 -0.00233 0.00269
Cl2 -0.00012 -0.00335 -0.00139
Cl3 -0.00035 -0.00419 -0.00065
Cl4 0.00052 0.00021 0.00066
Cl5 0.00140 0.00320 0.00009
Cl6 -0.00368 0.00537 -0.00016
Cl7 -0.00064 0.00327 0.00100
Cl8 -0.00925 0.00723 0.00239
Cl9 -0.00057 -0.00120 -0.00010
Cl10 0.00098 -0.00105 -0.00279
Cl11 -0.00120 0.00055 0.00159
Cl12 -0.00714 0.00456 0.00508
Cl13 -0.00038 0.00085 -0.00057
Cl14 -0.00007 0.00090 -0.00110
Cl15 -0.00261 -0.00234 0.00195
Cl16 0.00042 0.00035 0.00045
Cl17 -0.00701 0.00319 0.00112
Cl18 -0.00091 0.01224 0.00521
Cl19 -0.00067 -0.00148 -0.00125
Cl20 -0.00064 0.00107 0.00061
Cl21 0.00518 -0.00258 -0.00030
Cl22 0.00040 0.00039 -0.00270
Cl23 0.00172 -0.00301 0.00215
Cl24 -0.00456 -0.00169 0.00017
Mn1 0.00390 -0.00207 -0.00386
Mn2 0.00191 0.00435 -0.00292
Co1 -0.00139 0.00614 0.00511
Sr1 -0.00343 -0.00041 0.00641
Sr2 0.00264 0.00065 0.00207
Sr3 -0.00159 0.00299 -0.00142
Sr4 -0.00032 0.00146 -0.00312
Sr5 0.00352 -0.00366 -0.00270
Sr6 0.00807 0.00499 -0.00026
Eu1 -0.00676 0.01246 -0.00033
Eu2 0.02651 -0.04417 -0.01076
Eu3 -0.00764 -0.00294 -0.00237

Eu2 moved by 0.00694 -0.01330 -0.00001
Cl1 -0.00547 0.00351 -0.00422
Cl2 0.00053 0.00174 0.00053
Cl3 -0.00128 0.00003 -0.00195
Cl4 -0.00012 0.00282 0.00015
Cl5 0.00056 -0.00333 -0.00214
Cl6 0.00190 -0.00967 0.00449
Cl7 0.00230 -0.00259 -0.00206
Cl8 0.00935 -0.00656 -0.00397
Cl9 -0.00004 -0.00044 0.00026
Cl10 0.00095 -0.00051 -0.00207
Cl11 -0.00069 0.00116 0.00052
Cl12 0.00816 -0.00775 -0.00499
Cl13 -0.00043 -0.00036 -0.00072
Cl14 -0.00229 -0.00230 0.00015
Cl15 -0.00441 -0.00209 0.00164
Cl16 0.00082 -0.00128 0.00038
Cl17 0.00352 -0.00143 0.00485
Cl18 0.00037 -0.00965 0.00125
Cl19 -0.00212 0.00167 0.00005
Cl20 0.00429 -0.00114 -0.00097
Cl21 0.00011 -0.00017 0.00042
Cl22 0.00288 -0.00088 -0.00044
Cl23 0.00143 0.00032 0.00122
Cl24 0.00076 -0.00004 0.00067
Mn1 0.00177 0.00151 0.00017
Mn2 0.00366 -0.00265 -0.00023
Co1 -0.00149 -0.00116 -0.00657
Sr1 -0.00190 -0.00189 -0.00198
Sr2 0.00048 0.00044 0.00050
Sr3 0.00207 0.00142 0.00197
Sr4 -0.00340 0.00200 0.00264
Sr5 -0.00358 0.00490 -0.00146
Sr6 -0.00393 -0.00529 -0.00029
Eu1 0.00437 -0.01301 0.00129
Eu2 -0.02841 0.04646 0.00897
Eu3 0.00926 0.00617 0.00192

Eu2 moved by -0.00007 -0.00167 0.01491
Cl1 -0.00465 0.00329 -0.00002
Cl2 0.00013 -0.00168 0.00057
Cl3 -0.00080 -0.00210 -0.00060
Cl4 0.00011 0.00144 -0.00099
Cl5 0.00299 0.00142 0.00371
Cl6 -0.00050 -0.00559 0.00875
Cl7 0.00105 0.00139 0.01974
Cl8 -0.00143 0.00117 0.00386
Cl9 -0.00032 -0.00124 -0.00195
Cl10 0.00114 -0.00118 -0.00452
Cl11 -0.00126 0.00010 -0.00274
Cl12 -0.00686 0.00110 0.01132
Cl13 0.00039 0.00206 -0.00431
Cl14 -0.00109 -0.00087 -0.00062
Cl15 -0.00380 -0.00247 -0.00015
Cl16 -0.00049 -0.00062 -0.00316
Cl17 0.00420 0.00031 0.01071
Cl18 -0.00006 0.00273 0.00694
Cl19 -0.00136 0.00063 0.00202
Cl20 0.00591 0.00242 0.00118
Cl21 0.00205 -0.00121 -0.00014
Cl22 0.00162 -0.00105 -0.00373
Cl23 0.00207 -0.00087 0.00316
Cl24 -0.00161 -0.00095 -0.00018
Mn1 0.00393 0.00116 0.00594
Mn2 0.00311 -0.00017 0.00144
Co1 -0.00136 0.00417 0.00005
Sr1 -0.00683 0.00188 0.00647
Sr2 0.00547 0.00385 0.00548
Sr3 0.00062 0.00169 0.00434
Sr4 -0.00194 -0.00453 0.00691
Sr5 -0.00370 -0.00290 0.00585
Sr6 0.00119 -0.00095 -0.00683
Eu1 -0.00087 -0.00025 -0.00554
Eu2 0.00277 -0.00223 -0.06265
Eu3 0.00021 -0.00001 -0.01031

Eu2 moved by 0.00007 0.00167 -0.01491
Cl1 0.00300 -0.00216 -0.00159
Cl2 0.00024 0.00006 -0.00148
Cl3 -0.00081 -0.00206 -0.00203
Cl4 0.00030 0.00159 0.00179
Cl5 -0.00103 -0.00160 -0.00578
Cl6 -0.00126 0.00147 -0.00454
Cl7 0.00063 -0.00095 -0.02266
Cl8 0.00065 0.00005 -0.00514
Cl9 -0.00030 -0.00041 0.00212
Cl10 0.00078 -0.00037 -0.00034
Cl11 -0.00064 0.00162 0.00489
Cl12 0.00768 -0.00421 -0.01120
Cl13 -0.00121 -0.00159 0.00303
Cl14 -0.00126 -0.00053 -0.00035
Cl15 -0.00322 -0.00197 0.00375
Cl16 0.00175 -0.00032 0.00401
Cl17 -0.00724 0.00145 -0.00446
Cl18 -0.00050 -0.00115 -0.00084
Cl19 -0.00145 -0.00045 -0.00322
Cl20 -0.00229 -0.00253 -0.00159
Cl21 0.00322 -0.00153 0.00028
Cl22 0.00166 0.00050 0.00060
Cl23 0.00110 -0.00180 0.00022
Cl24 -0.00218 -0.00079 0.00105
Mn1 0.00177 -0.00167 -0.00963
Mn2 0.00246 0.00189 -0.00461
Co1 -0.00152 0.00079 -0.00161
Sr1 0.00157 -0.00426 -0.00202
Sr2 -0.00242 -0.00283 -0.00293
Sr3 -0.00011 0.00274 -0.00376
Sr4 -0.00181 0.00812 -0.00742
Sr5 0.00359 0.00407 -0.01000
Sr6 0.00293 0.00063 0.00632
Eu1 -0.00150 -0.00029 0.00652
Eu2 -0.00398 0.00521 0.06282
Eu3 0.00140 0.00323 0.00985

Eu3 moved by 0.01500 0.00000 0.00000
Cl1 -0.00238 -0.00358 0.00177
Cl2 -0.00112 -0.00036 -0.00035
Cl3 -0.00007 -0.00171 -0.00121
Cl4 0.00022 0.00064 0.00091
Cl5 0.01522 -0.00766 -0.00479
Cl6 -0.00316 -0.00099 0.00186
Cl7 -0.00210 0.00021 -0.00047
Cl8 0.01101 0.00618 0.00256
Cl9 -0.00031 0.00008 -0.00026
Cl10 0.00150 -0.00055 -0.00280
Cl11 -0.00152 0.00111 0.00087
Cl12 0.01122 0.00250 0.00737
Cl13 -0.00046 -0.00007 0.00018
Cl14 0.00276 -0.00093 -0.00069
Cl15 -0.00175 -0.00178 0.00198
Cl16 0.00074 -0.00052 0.00001
Cl17 0.00516 0.00249 0.00071
Cl18 -0.00174 0.00099 0.00331
Cl19 0.00080 0.00095 -0.00021
Cl20 0.00218 0.00300 -0.00180
Cl21 0.00297 -0.00137 0.00014
Cl22 -0.00025 0.00035 -0.00138
Cl23 0.00412 0.00047 0.00127
Cl24 -0.00178 0.00039 0.00021
Mn1 0.00278 -0.00435 -0.00800
Mn2 0.00237 0.00062 -0.00114
Co1 -0.00121 0.00136 0.00007
Sr1 -0.00246 0.00002 0.00622
Sr2 0.00151 -0.00077 -0.00314
Sr3 -0.00421 0.00212 0.00028
Sr4 0.00228 0.00168 -0.00039
Sr5 0.00042 -0.00407 0.00203
Sr6 0.00226 -0.00839 -0.00103
Eu1 -0.00109 0.00806 0.00060
Eu2 0.01764 0.00127 -0.00104
Eu3 -0.06159 0.00262 -0.00367

Eu3 moved by -0.01500 0.00000 0.00000
Cl1 0.00085 0.00473 -0.00333
Cl2 0.00150 -0.00127 -0.00055
Cl3 -0.00154 -0.00243 -0.00140
Cl4 0.00018 0.00238 -0.00011
Cl5 -0.01243 0.00685 0.00240
Cl6 0.00145 -0.00265 0.00209
Cl7 0.00375 0.00047 -0.00062
Cl8 -0.01250 -0.00556 -0.00410
Cl9 -0.00030 -0.00172 0.00043
Cl10 0.00043 -0.00101 -0.00207
Cl11 -0.00038 0.00061 0.00126
Cl12 -0.00909 -0.00557 -0.00691
Cl13 -0.00036 0.00057 -0.00148
Cl14 -0.00512 -0.00049 -0.00024
Cl15 -0.00528 -0.00268 0.00161
Cl16 0.00051 -0.00043 0.00082
Cl17 -0.00924 -0.00076 0.00570
Cl18 0.00118 0.00055 0.00278
Cl19 -0.00361 -0.00079 -0.00098
Cl20 0.00122 -0.00300 0.00136
Cl21 0.00232 -0.00137 -0.00001
Cl22 0.00353 -0.00085 -0.00174
Cl23 -0.00095 -0.00316 0.00211
Cl24 -0.00201 -0.00213 0.00065
Mn1 0.00288 0.00384 0.00436
Mn2 0.00321 0.00107 -0.00207
Co1 -0.00166 0.00363 -0.00156
Sr1 -0.00280 -0.00235 -0.00178
Sr2 0.00156 0.00184 0.00567
Sr3 0.00471 0.00226 0.00031
Sr4 -0.00603 0.00184 -0.00008
Sr5 -0.00049 0.00526 -0.00617
Sr6 0.00190 0.00805 0.00053
Eu1 -0.00133 -0.00863 0.00038
Eu2 -0.01902 0.00119 -0.00001
Eu3 0.06295 0.00171 0.00276

Eu3 moved by -0.00694 0.01330 0.00001
Cl1 -0.00351 0.00181 -0.00003
Cl2 0.00092 -0.00350 0.00006
Cl3 -0.00121 -0.00496 -0.00209
Cl4 -0.00013 0.00091 0.00025
Cl5 -0.01264 0.00982 0.00351
Cl6 0.00083 -0.00413 0.00282
Cl7 0.00236 0.00235 -0.00121
Cl8 0.00107 0.00442 0.00043
Cl9 -0.00001 -0.00207 0.00033
Cl10 0.00077 -0.00126 -0.00154
Cl11 -0.00048 0.00031 0.00078
Cl12 -0.00333 0.00026 -0.00279
Cl13 -0.00051 0.00114 -0.00129
Cl14 -0.00320 0.00276 0.00091
Cl15 -0.00390 -0.00190 0.00069
Cl16 0.00075 0.00042 0.00084
Cl17 -0.00404 0.00195 0.00405
Cl18 0.00035 -0.00093 0.00190
Cl19 -0.00250 0.01390 0.00282
Cl20 0.00378 -0.00041 0.00174
Cl21 -0.00034 -0.00265 -0.00031
Cl22 0.00256 -0.00078 -0.00155
Cl23 0.00183 -0.00425 0.00440
Cl24 0.00099 -0.00293 0.00043
Mn1 0.00201 0.00174 0.00168
Mn2 0.00321 0.00434 0.00413
Co1 -0.00063 0.00746 -0.00343
Sr1 -0.00154 -0.00129 0.00307
Sr2 0.00030 0.00204 0.00629
Sr3 0.00261 0.00226 -0.00360
Sr4 -0.00392 0.00246 -0.00200
Sr5 -0.00324 0.00117 -0.00608
Sr6 -0.00370 0.01269 0.00020
Eu1 0.00418 0.00500 -0.00054
Eu2 -0.00926 -0.00339 -0.00224
Eu3 0.02954 -0.04474 -0.01264

Eu3 moved by 0.00694 -0.01330 -0.00001
Cl1 0.00189 -0.00065 -0.00153
Cl2 -0.00057 0.00185 -0.00095
Cl3 -0.00038 0.00083 -0.00049
Cl4 0.00053 0.00212 0.00055
Cl5 0.01568 -0.01069 -0.00600
Cl6 -0.00255 0.00045 0.00114
Cl7 -0.00071 -0.00166 0.00010
Cl8 -0.00186 -0.00318 -0.00169
Cl9 -0.00060 0.00043 -0.00015
Cl10 0.00116 -0.00030 -0.00334
Cl11 -0.00142 0.00140 0.00135
Cl12 0.00471 -0.00343 0.00264
Cl13 -0.00031 -0.00065 0.00001
Cl14 0.00085 -0.00415 -0.00183
Cl15 -0.00312 -0.00254 0.00289
Cl16 0.00051 -0.00137 -0.00001
Cl17 0.00040 -0.00025 0.00202
Cl18 -0.00089 0.00251 0.00420
Cl19 -0.00022 -0.01267 -0.00361
Cl20 -0.00042 0.00054 -0.00223
Cl21 0.00563 -0.00010 0.00043
Cl22 0.00073 0.00029 -0.00157
Cl23 0.00137 0.00126 -0.00086
Cl24 -0.00477 0.00120 0.00041
Mn1 0.00364 -0.00229 -0.00538
Mn2 0.00237 -0.00261 -0.00725
Co1 -0.00225 -0.00254 0.00196
Sr1 -0.00374 -0.00104 0.00142
Sr2 0.00279 -0.00096 -0.00378
Sr3 -0.00206 0.00213 0.00415
Sr4 0.00015 0.00104 0.00152
Sr5 0.00320 0.00009 0.00195
Sr6 0.00785 -0.01300 -0.00072
Eu1 -0.00657 -0.00552 0.00147
Eu2 0.00790 0.00586 0.00121
Eu3 -0.02891 0.04760 0.01193

Eu3 moved by -0.00007 -0.00167 0.01491
Cl1 0.00278 0.00325 0.00073
Cl2 0.00030 -0.00063 0.00030
Cl3 -0.00087 -0.00258 -0.00033
Cl4 0.00024 0.00151 -0.00102
Cl5 -0.00157 0.00214 0.00375
Cl6 -0.00117 -0.00137 0.00366
Cl7 0.00068 0.00001 -0.00056
Cl8 0.00096 0.00158 0.00382
Cl9 -0.00036 -0.00117 -0.00205
Cl10 0.00126 -0.00159 -0.00643
Cl11 -0.00116 0.00040 -0.00110
Cl12 0.00669 0.00094 0.01024
Cl13 -0.00105 0.00195 -0.00405
Cl14 -0.00163 -0.00001 0.01357
Cl15 -0.00348 -0.00289 -0.00076
Cl16 0.00170 -0.00059 -0.00290
Cl17 -0.00624 -0.00001 0.00970
Cl18 -0.00018 0.00135 0.00570
Cl19 -0.00145 0.00277 0.00343
Cl20 -0.00051 0.00158 0.00331
Cl21 0.00317 -0.00128 -0.00017
Cl22 0.00200 -0.00060 -0.00324
Cl23 0.00082 0.00151 0.00323
Cl24 -0.00223 -0.00106 -0.00023
Mn1 0.00164 0.00130 0.00593
Mn2 0.00281 0.00308 0.00041
Co1 -0.00218 0.00067 0.00255
Sr1 0.00170 0.00175 0.00612
Sr2 -0.00240 0.00371 0.00506
Sr3 0.00003 -0.00458 0.00840
Sr4 -0.00209 0.00121 0.00377
Sr5 0.00281 -0.00266 0.00502
Sr6 0.00241 -0.00115 -0.00695
Eu1 -0.00103 -0.00028 -0.00552
Eu2 -0.00020 -0.00031 -0.01060
Eu3 -0.00221 -0.00792 -0.05280

Eu3 moved by 0.00007 0.00167 -0.01491
Cl1 -0.00440 -0.00209 -0.00236
Cl2 0.00008 -0.00102 -0.00121
Cl3 -0.00074 -0.00156 -0.00229
Cl4 0.00016 0.00152 0.00181
Cl5 0.00351 -0.00232 -0.00581
Cl6 -0.00054 -0.00229 0.00031
Cl7 0.00098 0.00067 -0.00057
Cl8 -0.00167 -0.00034 -0.00508
Cl9 -0.00024 -0.00047 0.00221
Cl10 0.00066 0.00004 0.00158
Cl11 -0.00074 0.00132 0.00323
Cl12 -0.00485 -0.00408 -0.01010
Cl13 0.00025 -0.00147 0.00277
Cl14 -0.00073 -0.00164 -0.01597
Cl15 -0.00354 -0.00159 0.00434
Cl16 -0.00047 -0.00035 0.00374
Cl17 0.00228 0.00175 -0.00342
Cl18 -0.00038 0.00021 0.00040
Cl19 -0.00135 -0.00257 -0.00465
Cl20 0.00403 -0.00161 -0.00378
Cl21 0.00212 -0.00146 0.00031
Cl22 0.00129 0.00009 0.00013
Cl23 0.00237 -0.00437 0.00029
Cl24 -0.00156 -0.00068 0.00110
Mn1 0.00398 -0.00181 -0.00961
Mn2 0.00277 -0.00135 -0.00362
Co1 -0.00070 0.00428 -0.00405
Sr1 -0.00704 -0.00412 -0.00165
Sr2 0.00554 -0.00268 -0.00250
Sr3 0.00048 0.00909 -0.00788
Sr4 -0.00166 0.00230 -0.00423
Sr5 -0.00282 0.00385 -0.00918
Sr6 0.00176 0.00083 0.00643
Eu1 -0.00138 -0.00026 0.00649
Eu2 -0.00118 0.00276 0.00952
Eu3 0.00373 0.01140 0.05325
```

### The modes' shifts

Each relaxed mode's eigenvector was applied to the two cells' dynamical matrices, which gives its frequency in each to first order and keeps the modes paired. The bulk modulus from the two cells is 0.8370/0.02400 = 34.9 GPa. For the highest mode the slope is (343.07 − 334.37)/0.8370 = 10.39 cm⁻¹ per GPa, and its Grüneisen parameter, the modulus times the slope over the frequency, is 34.9 × 10.39/338.9 = 1.07. An error bar is half the difference between the slopes from squeezing and from stretching, so it holds both the noise and the curvature.

| cm⁻¹ | Symmetry | Squeezed | Stretched | Slope (cm⁻¹ per GPa) | Grüneisen parameter | Kinetic energy and motion |
| --- | --- | --- | --- | --- | --- | --- |
| 24.20 | A | 27.37 | 22.68 | 5.61 ± 1.80 | 8.08 | Eu 43%, Cl 38% |
| 33.63 | A | 33.72 | 34.01 | -0.35 ± 0.58 | -0.36 | Cl 36%, Mn 23%, Eu 23% |
| 45.53 | A | 45.85 | 45.42 | 0.51 ± 0.23 | 0.39 | Eu 35%, Cl 30%, Sr 19% |
| 47.46 | A | 48.80 | 46.38 | 2.89 ± 0.22 | 2.13 | Eu 63%, Cl 20%, Sr 16% |
| 50.37 | A | 51.81 | 49.25 | 3.06 ± 0.29 | 2.12 | Sr 44%, Cl 33%, Eu 21% |
| 52.72 | A | 54.38 | 51.37 | 3.60 ± 0.26 | 2.38 | Sr 45%, Eu 30%, Cl 24% |
| 54.09 | A | 55.16 | 53.24 | 2.29 ± 0.19 | 1.47 | Sr 40%, Eu 29%, Cl 29% |
| 54.49 | A | 56.53 | 52.85 | 4.39 ± 0.33 | 2.81 | Sr 47%, Cl 29%, Eu 21% |
| 56.46 | A | 57.71 | 55.36 | 2.82 ± 0.09 | 1.74 | Eu 40%, Sr 31%, Cl 26% |
| 58.52 | A | 60.15 | 57.23 | 3.49 ± 0.32 | 2.08 | Eu 37%, Cl 29%, Sr 28% |
| 62.95 | A | 64.57 | 61.61 | 3.54 ± 0.24 | 1.96 | Cl 45%, Eu 31%, Sr 21% |
| 63.67 | A | 65.04 | 62.49 | 3.05 ± 0.13 | 1.67 | Sr 44%, Eu 24%, Cl 22% |
| 67.94 | A | 68.98 | 67.14 | 2.20 ± 0.20 | 1.13 | Cl 38%, Sr 29%, Eu 26% |
| 68.40 | A | 70.03 | 66.87 | 3.78 ± 0.01 | 1.93 | Sr 30%, Cl 29%, Eu 28% |
| 70.31 | A | 71.97 | 68.82 | 3.76 ± 0.08 | 1.87 | Sr 40%, Cl 39% |
| 71.65 | A | 73.14 | 70.44 | 3.23 ± 0.24 | 1.57 | Eu 32%, Cl 31%, Sr 30% |
| 73.33 | A | 73.83 | 72.92 | 1.09 ± 0.08 | 0.52 | Sr 57%, Cl 29% |
| 77.00 | A | 78.51 | 75.64 | 3.43 ± 0.07 | 1.55 | Cl 47%, Sr 30%, Eu 16% |
| 78.98 | A | 80.02 | 78.11 | 2.28 ± 0.13 | 1.01 | Sr 43%, Cl 29% |
| 80.12 | A | 81.03 | 79.32 | 2.04 ± 0.08 | 0.89 | Cl 50%, Sr 20% |
| 81.14 | A | 82.79 | 79.60 | 3.81 ± 0.01 | 1.64 | Cl 45%, Sr 44% |
| 84.41 | A | 85.56 | 83.34 | 2.66 ± 0.01 | 1.10 | Cl 42%, Sr 30%, Eu 20% |
| 87.00 | A | 88.24 | 86.01 | 2.67 ± 0.22 | 1.07 | Cl 52%, Sr 26% |
| 87.89 | A | 89.65 | 86.29 | 4.02 ± 0.07 | 1.59 | Cl 54%, Sr 25% |
| 90.03 | A | 91.77 | 88.44 | 3.97 ± 0.07 | 1.54 | Cl 55%, Sr 18% |
| 94.56 | A | 96.41 | 92.84 | 4.27 ± 0.01 | 1.57 | Cl 60%, Sr 34% |
| 96.47 | A | 98.68 | 94.46 | 5.04 ± 0.09 | 1.82 | Cl 63%, Sr 17% |
| 97.60 | A | 99.49 | 95.86 | 4.33 ± 0.05 | 1.55 | Cl 55%, Sr 21% |
| 101.66 | A | 103.46 | 100.00 | 4.13 ± 0.02 | 1.42 | Cl 72% |
| 103.19 | A | 104.89 | 101.66 | 3.85 ± 0.08 | 1.30 | Cl 65% |
| 104.22 | A | 105.77 | 102.83 | 3.51 ± 0.08 | 1.18 | Cl 54%, Sr 27% |
| 105.67 | A | 107.55 | 103.93 | 4.33 ± 0.03 | 1.43 | Cl 75%, Sr 17% |
| 107.38 | A | 109.15 | 105.69 | 4.13 ± 0.05 | 1.34 | Cl 63%, Sr 24% |
| 108.21 | A | 109.93 | 106.63 | 3.93 ± 0.04 | 1.27 | Cl 57%, Sr 20% |
| 108.84 | A | 110.20 | 107.60 | 3.10 ± 0.04 | 0.99 | Cl 69% |
| 111.07 | A | 113.34 | 108.94 | 5.26 ± 0.01 | 1.65 | Cl 65%, Sr 19% |
| 112.94 | A | 115.13 | 110.81 | 5.16 ± 0.10 | 1.59 | Cl 56%, Sr 28% |
| 113.42 | A | 114.57 | 112.40 | 2.59 ± 0.07 | 0.80 | Cl 82% |
| 117.47 | A | 120.39 | 114.65 | 6.86 ± 0.09 | 2.04 | Cl 53%, Sr 17% |
| 118.67 | A | 120.82 | 116.64 | 4.99 ± 0.03 | 1.47 | Cl 72% |
| 119.88 | A | 121.89 | 117.97 | 4.69 ± 0.04 | 1.36 | Cl 61%, Sr 15% |
| 120.09 | A | 121.98 | 118.34 | 4.34 ± 0.01 | 1.26 | Cl 80% |
| 121.19 | A | 123.25 | 119.24 | 4.80 ± 0.02 | 1.38 | Cl 66%, Sr 21% |
| 123.33 | A | 125.77 | 121.07 | 5.62 ± 0.05 | 1.59 | Cl 67%, Sr 22% |
| 123.92 | A | 125.58 | 122.36 | 3.85 ± 0.01 | 1.08 | Cl 65%, Mn 18% |
| 126.51 | A | 128.67 | 124.44 | 5.06 ± 0.07 | 1.39 | Cl 70%, Sr 18% |
| 127.85 | A | 130.15 | 125.69 | 5.33 ± 0.02 | 1.45 | Cl 68%, Sr 20% |
| 129.92 | A | 131.89 | 128.06 | 4.57 ± 0.03 | 1.23 | Cl 76%, Sr 16% |
| 134.82 | A | 137.09 | 132.63 | 5.33 ± 0.08 | 1.38 | Cl 63%, Sr 31% |
| 136.45 | A | 138.78 | 134.18 | 5.49 ± 0.11 | 1.40 | Cl 72%, Sr 19% |
| 137.88 | A | 140.52 | 135.29 | 6.25 ± 0.14 | 1.58 | Cl 61%, Sr 29% |
| 140.75 | A | 142.36 | 139.17 | 3.81 ± 0.08 | 0.95 | Cl 70%, Sr 18% |
| 142.89 | A | 145.46 | 140.41 | 6.04 ± 0.10 | 1.47 | Cl 62%, Sr 29% |
| 145.21 | A | 147.67 | 142.85 | 5.77 ± 0.07 | 1.38 | Cl 73%, Sr 18% |
| 146.79 | A | 149.05 | 144.59 | 5.33 ± 0.10 | 1.27 | Cl 83% |
| 148.00 | A | 150.38 | 145.69 | 5.60 ± 0.09 | 1.32 | Cl 66%, Sr 19% |
| 149.29 | A | 152.21 | 146.46 | 6.88 ± 0.11 | 1.61 | Cl 77% |
| 150.77 | A | 153.41 | 148.21 | 6.21 ± 0.11 | 1.44 | Cl 79%, Sr 15% |
| 152.60 | A | 155.27 | 149.98 | 6.32 ± 0.15 | 1.44 | Cl 79% |
| 155.00 | A | 157.76 | 152.30 | 6.52 ± 0.15 | 1.47 | Cl 77% |
| 157.66 | A | 160.46 | 154.95 | 6.58 ± 0.11 | 1.46 | Cl 73%, Sr 22% |
| 158.35 | A | 161.39 | 155.39 | 7.18 ± 0.15 | 1.58 | Cl 74%, Sr 17% |
| 162.15 | A | 164.62 | 159.74 | 5.82 ± 0.12 | 1.25 | Cl 86% |
| 162.97 | A | 166.07 | 159.95 | 7.31 ± 0.14 | 1.56 | Cl 82% |
| 164.50 | A | 167.34 | 161.70 | 6.74 ± 0.17 | 1.43 | Cl 85% |
| 166.03 | A | 168.99 | 163.13 | 7.00 ± 0.16 | 1.47 | Cl 92% |
| 169.44 | A | 172.41 | 166.51 | 7.05 ± 0.19 | 1.45 | Cl 88% |
| 171.65 | A | 174.86 | 168.53 | 7.56 ± 0.15 | 1.54 | Cl 87% |
| 173.43 | A | 176.68 | 170.24 | 7.69 ± 0.19 | 1.55 | Cl 84% |
| 176.32 | A | 179.42 | 173.26 | 7.37 ± 0.19 | 1.46 | Cl 89% |
| 176.55 | A | 179.10 | 174.00 | 6.10 ± 0.20 | 1.20 | Cl 85% |
| 177.60 | A | 180.97 | 174.29 | 7.99 ± 0.19 | 1.57 | Cl 89% |
| 180.94 | A | 184.29 | 177.67 | 7.91 ± 0.16 | 1.53 | Cl 86% |
| 181.54 | A | 184.17 | 178.96 | 6.23 ± 0.16 | 1.20 | Cl 82% |
| 184.87 | A | 188.30 | 181.50 | 8.13 ± 0.19 | 1.53 | Cl 89% |
| 185.59 | A | 188.86 | 182.35 | 7.77 ± 0.21 | 1.46 | Cl 86% |
| 189.90 | A | 192.10 | 187.77 | 5.18 ± 0.08 | 0.95 | Cl 92% |
| 192.33 | A | 195.09 | 189.62 | 6.54 ± 0.16 | 1.19 | Cl 88% |
| 194.85 | A | 197.98 | 191.79 | 7.39 ± 0.17 | 1.32 | Cl 93% |
| 197.45 | A | 200.04 | 194.87 | 6.18 ± 0.19 | 1.09 | Cl 94% |
| 199.24 | A | 202.17 | 196.33 | 6.98 ± 0.20 | 1.22 | Cl 85% |
| 200.93 | A | 204.08 | 197.83 | 7.47 ± 0.18 | 1.30 | Cl 93% |
| 203.49 | A | 206.84 | 200.18 | 7.97 ± 0.22 | 1.37 | Cl 88% |
| 205.02 | A | 208.92 | 201.18 | 9.25 ± 0.23 | 1.57 | Cl 92% |
| 207.51 | A | 210.46 | 204.60 | 7.00 ± 0.19 | 1.18 | Cl 90% |
| 211.92 | A | 216.26 | 207.62 | 10.32 ± 0.29 | 1.70 | Cl 86% |
| 214.55 | A | 217.49 | 211.65 | 6.98 ± 0.20 | 1.13 | Cl 88% |
| 216.62 | A | 220.67 | 212.58 | 9.67 ± 0.29 | 1.56 | Cl 91% |
| 217.95 | A | 221.53 | 214.40 | 8.52 ± 0.26 | 1.36 | Cl 85% |
| 220.88 | A | 224.89 | 216.91 | 9.53 ± 0.28 | 1.50 | Cl 90% |
| 221.39 | A | 225.63 | 217.19 | 10.09 ± 0.28 | 1.59 | Cl 93% |
| 224.75 | A | 228.25 | 221.25 | 8.37 ± 0.29 | 1.30 | Cl 85% |
| 226.24 | A | 229.86 | 222.63 | 8.64 ± 0.27 | 1.33 | Cl 89% |
| 231.54 | A | 235.55 | 227.54 | 9.57 ± 0.31 | 1.44 | Cl 84% |
| 233.00 | A | 236.67 | 229.35 | 8.75 ± 0.27 | 1.31 | Cl 86% |
| 237.46 | A | 240.81 | 234.09 | 8.03 ± 0.29 | 1.18 | Cl 78% |
| 238.55 | A | 241.92 | 235.16 | 8.08 ± 0.29 | 1.18 | Cl 79% |
| 243.62 | A | 246.97 | 240.26 | 8.01 ± 0.28 | 1.15 | Cl 82% |
| 245.79 | A | 249.08 | 242.49 | 7.88 ± 0.28 | 1.12 | Cl 71% |
| 259.91 | A | 264.34 | 255.44 | 10.63 ± 0.39 | 1.43 | Cl 69%, Mn 20%; stretches Mn–Cl |
| 269.83 | A | 274.86 | 264.85 | 11.96 ± 0.35 | 1.55 | Cl 70%, Mn 26%; stretches Mn–Cl |
| 270.98 | A | 274.94 | 267.02 | 9.46 ± 0.33 | 1.22 | Cl 62%, Mn 35%; stretches Mn–Cl |
| 277.72 | A | 282.03 | 273.38 | 10.33 ± 0.38 | 1.30 | Cl 66%, Mn 23%; stretches Mn–Cl |
| 285.58 | A | 288.37 | 282.76 | 6.71 ± 0.26 | 0.82 | Cl 94%; stretches Co–Cl and Mn–Cl |
| 338.88 | A | 343.07 | 334.37 | 10.39 ± 0.71 | 1.07 | Cl 79%; stretches Mn–Cl and Co–Cl |

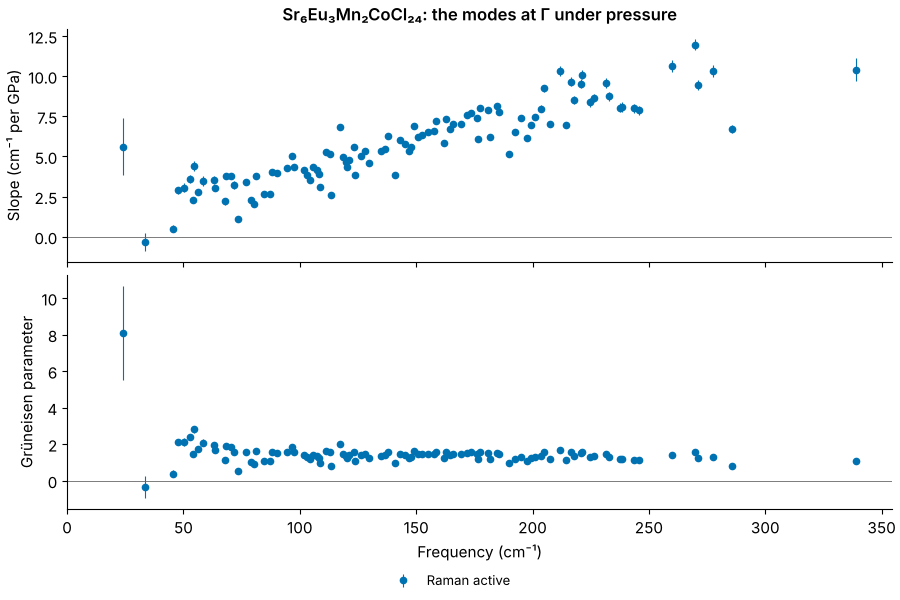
The slope with pressure (top) and the Grüneisen parameter (bottom) of each mode at Γ of polymorph S943 of Sr6Eu3Mn2CoCl24. An error bar is half the difference between the slopes from squeezing and from stretching.

The error bars are numerical, and rounded up. They leave out the functional's own error, which is usually the larger, and all effects of temperature.


```
Our DFT code, r²SCAN+rVV10+U with spin, the forces in the squeezed cell: 36 atoms (P1 at rest), 4×4×3 k-points, 500 eV, 11 s (median of 217 runs) on one NVIDIA H100 GPU
Our DFT code, r²SCAN+rVV10+U with spin, the forces in the stretched cell: 36 atoms (P1 at rest), 4×4×3 k-points, 500 eV, 10 s (median of 217 runs) on one NVIDIA H100 GPU
```

## The linear electro-optic effect: polymorph S943 of Sr6Eu3Mn2CoCl24

The modes are from r²SCAN+rVV10 with a Hubbard U of 4.06 eV on Co, 2.63 eV on Eu and 2.85 eV on Mn, and the response to a field from HSE06, in our DFT code. The log of the vibrations tells of the spins and the U.

A field changes the inverse of ε∞ by r times the field, which is the linear electro-optic effect. In a field too fast for the crystal to change its shape, r has two parts. The electrons' is −4d/n⁴ along a principal axis, from the second-harmonic tensor d that was calculated for the second harmonics, in HSE06. In pm/V, with the light's pairs xx, yy, zz, yz, xz and xy as rows and the field along x, y and z as columns, it is:

```
 0.077  -0.083   0.168
 0.001  -0.089   0.146
 0.009  -0.107   0.229
-0.004   0.145  -0.107
 0.169  -0.004   0.009
-0.084   0.001  -0.004
```

The ions' part comes from modes that both carry a dipole p and have a Raman tensor R. A field E moves the mode by p·E/ω², which changes ε∞ by 4πR/V times that. The dipoles and tensors are those calculated for the infrared and Raman spectra. The tensors are from frozen modes in HSE06, in version 0.2.0. Each mode gives the following to r₂₃, the largest entry of the whole, and to its own largest entry, in pm/V:

| cm⁻¹ | Symmetry | Size of p (e/√amu) | Size of R (Å²/√amu) | To r₂₃ | Its largest |
| --- | --- | --- | --- | --- | --- |
| 24.2 | A | 0.0670 | 0.176 | 0.2189 | 0.3414 |
| 33.6 | A | 0.1245 | 0.086 | 0.0240 | 0.2261 |
| 45.5 | A | 0.1456 | 0.178 | -0.0696 | 0.3014 |
| 47.5 | A | 0.0386 | 0.094 | 0.0005 | 0.0311 |
| 50.4 | A | 0.2036 | 0.086 | 0.0065 | 0.1016 |
| 52.7 | A | 0.0301 | 0.120 | 0.0150 | 0.0215 |
| 54.1 | A | 0.0660 | 0.132 | -0.0103 | 0.0423 |
| 54.5 | A | 0.1654 | 0.108 | -0.0908 | 0.1238 |
| 56.5 | A | 0.0599 | 0.128 | 0.0053 | 0.0464 |
| 58.5 | A | 0.2154 | 0.156 | -0.0342 | 0.1849 |
| 62.9 | A | 0.2206 | 0.115 | -0.2106 | 0.2106 |
| 63.7 | A | 0.0293 | 0.137 | -0.0072 | 0.0298 |
| 67.9 | A | 0.2081 | 0.122 | -0.0036 | 0.1049 |
| 68.4 | A | 0.1713 | 0.064 | -0.0088 | 0.0490 |
| 70.3 | A | 0.0985 | 0.143 | 0.0440 | 0.0673 |
| 71.7 | A | 0.2771 | 0.126 | -0.0964 | 0.0964 |
| 73.3 | A | 0.0475 | 0.136 | 0.0008 | 0.0264 |
| 77.0 | A | 0.1136 | 0.145 | 0.0314 | 0.0513 |
| 79.0 | A | 0.1151 | 0.090 | 0.0015 | 0.0321 |
| 80.1 | A | 0.2159 | 0.151 | 0.0078 | 0.1154 |
| 81.1 | A | 0.1530 | 0.135 | 0.0071 | 0.0665 |
| 84.4 | A | 0.0899 | 0.221 | 0.0003 | 0.0728 |
| 87.0 | A | 0.1510 | 0.161 | -0.0367 | 0.0906 |
| 87.9 | A | 0.2658 | 0.229 | -0.0573 | 0.1855 |
| 90.0 | A | 0.2888 | 0.241 | 0.0430 | 0.1152 |
| 94.6 | A | 0.1009 | 0.167 | 0.0281 | 0.0339 |
| 96.5 | A | 0.2888 | 0.195 | 0.0053 | 0.1407 |
| 97.6 | A | 0.3290 | 0.123 | -0.0427 | 0.0520 |
| 101.7 | A | 0.1688 | 0.261 | -0.0287 | 0.0593 |
| 103.2 | A | 0.1393 | 0.131 | -0.0099 | 0.0293 |
| 104.2 | A | 0.3932 | 0.175 | 0.0005 | 0.1053 |
| 105.7 | A | 0.1773 | 0.107 | 0.0184 | 0.0405 |
| 107.4 | A | 0.2071 | 0.047 | -0.0133 | 0.0133 |
| 108.2 | A | 0.1042 | 0.185 | -0.0106 | 0.0235 |
| 108.8 | A | 0.1242 | 0.082 | 0.0057 | 0.0136 |
| 111.1 | A | 0.3850 | 0.301 | 0.0107 | 0.1377 |
| 112.9 | A | 0.2300 | 0.254 | -0.0963 | 0.0963 |
| 113.4 | A | 0.1323 | 0.161 | 0.0004 | 0.0365 |
| 117.5 | A | 0.1147 | 0.227 | 0.0179 | 0.0314 |
| 118.7 | A | 0.1728 | 0.129 | -0.0389 | 0.0389 |
| 119.9 | A | 0.2359 | 0.261 | -0.0453 | 0.0520 |
| 120.1 | A | 0.1325 | 0.226 | -0.0040 | 0.0365 |
| 121.2 | A | 0.3434 | 0.518 | -0.0087 | 0.2580 |
| 123.3 | A | 0.1111 | 0.410 | 0.0315 | 0.0399 |
| 123.9 | A | 0.3402 | 0.415 | -0.2346 | 0.2346 |
| 126.5 | A | 0.4099 | 0.312 | -0.1206 | 0.1250 |
| 127.9 | A | 0.2779 | 0.294 | 0.0141 | 0.0830 |
| 129.9 | A | 0.2340 | 0.270 | -0.0580 | 0.0580 |
| 134.8 | A | 0.1008 | 0.356 | -0.0080 | 0.0447 |
| 136.5 | A | 0.1251 | 0.300 | -0.0134 | 0.0310 |
| 137.9 | A | 0.1719 | 0.331 | 0.0031 | 0.0478 |
| 140.7 | A | 0.1225 | 0.258 | 0.0095 | 0.0293 |
| 142.9 | A | 0.2776 | 0.348 | -0.0002 | 0.0905 |
| 145.2 | A | 0.1354 | 0.484 | 0.0082 | 0.0601 |
| 146.8 | A | 0.2144 | 0.423 | 0.0020 | 0.0680 |
| 148.0 | A | 0.3170 | 0.356 | 0.0878 | 0.1136 |
| 149.3 | A | 0.4527 | 0.393 | -0.0124 | 0.1274 |
| 150.8 | A | 0.4292 | 0.385 | -0.0521 | 0.0878 |
| 152.6 | A | 0.1783 | 0.353 | 0.0468 | 0.0468 |
| 155.0 | A | 0.0681 | 0.332 | 0.0035 | 0.0259 |
| 157.7 | A | 0.4525 | 0.270 | -0.0030 | 0.0719 |
| 158.4 | A | 0.3481 | 0.212 | 0.0122 | 0.0388 |
| 162.2 | A | 0.2109 | 0.486 | 0.0015 | 0.0716 |
| 163.0 | A | 0.3379 | 0.267 | 0.1023 | 0.1023 |
| 164.5 | A | 0.3125 | 0.415 | -0.0048 | 0.1246 |
| 166.0 | A | 0.1238 | 0.101 | 0.0029 | 0.0117 |
| 169.4 | A | 0.3780 | 0.362 | -0.0096 | 0.0947 |
| 171.6 | A | 0.2914 | 0.443 | 0.0658 | 0.0666 |
| 173.4 | A | 0.4392 | 0.263 | 0.0402 | 0.0634 |
| 176.3 | A | 0.1482 | 0.407 | -0.0199 | 0.0322 |
| 176.5 | A | 0.3713 | 0.150 | -0.0017 | 0.0303 |
| 177.6 | A | 0.3747 | 0.238 | -0.0018 | 0.0467 |
| 180.9 | A | 0.4033 | 0.220 | -0.0024 | 0.0551 |
| 181.5 | A | 0.3071 | 0.338 | -0.0113 | 0.0485 |
| 184.9 | A | 0.0980 | 0.438 | 0.0147 | 0.0204 |
| 185.6 | A | 0.1383 | 0.298 | -0.0144 | 0.0255 |
| 189.9 | A | 0.1024 | 0.376 | -0.0042 | 0.0276 |
| 192.3 | A | 0.1430 | 0.112 | -0.0057 | 0.0057 |
| 194.9 | A | 0.1494 | 0.792 | 0.0266 | 0.0616 |
| 197.5 | A | 0.0932 | 0.605 | 0.0053 | 0.0194 |
| 199.2 | A | 0.1643 | 0.394 | -0.0294 | 0.0478 |
| 200.9 | A | 0.2296 | 0.261 | 0.0017 | 0.0351 |
| 203.5 | A | 0.1746 | 0.444 | -0.0211 | 0.0505 |
| 205.0 | A | 0.1781 | 0.229 | -0.0024 | 0.0235 |
| 207.5 | A | 0.1668 | 0.182 | -0.0026 | 0.0143 |
| 211.9 | A | 0.3075 | 0.243 | -0.0026 | 0.0603 |
| 214.6 | A | 0.0537 | 0.730 | -0.0002 | 0.0155 |
| 216.6 | A | 0.1842 | 0.503 | 0.0025 | 0.0345 |
| 218.0 | A | 0.1784 | 0.523 | -0.0048 | 0.0369 |
| 220.9 | A | 0.4099 | 0.426 | 0.0007 | 0.0827 |
| 221.4 | A | 0.2733 | 0.314 | 0.0057 | 0.0335 |
| 224.8 | A | 0.1198 | 0.278 | -0.0065 | 0.0106 |
| 226.2 | A | 0.0997 | 0.689 | -0.0253 | 0.0421 |
| 231.5 | A | 0.2727 | 0.369 | -0.0101 | 0.0380 |
| 233.0 | A | 0.0839 | 0.579 | 0.0028 | 0.0278 |
| 237.5 | A | 0.1442 | 0.482 | 0.0238 | 0.0238 |
| 238.5 | A | 0.1189 | 0.571 | 0.0132 | 0.0248 |
| 243.6 | A | 0.1266 | 0.407 | -0.0010 | 0.0212 |
| 245.8 | A | 0.1477 | 0.564 | -0.0046 | 0.0471 |
| 259.9 | A | 0.3156 | 0.836 | 0.0243 | 0.0923 |
| 269.8 | A | 0.4623 | 0.295 | 0.0251 | 0.0543 |
| 271.0 | A | 0.3680 | 0.733 | -0.0085 | 0.0647 |
| 277.7 | A | 0.1708 | 0.291 | -0.0002 | 0.0161 |
| 285.6 | A | 0.2320 | 0.441 | 0.0011 | 0.0414 |
| 338.9 | A | 0.3862 | 0.357 | 0.0009 | 0.0230 |

Together with the electrons' part, the tensor at zero strain is:

```
-0.165   0.215   0.337
-0.302   0.298  -0.403
-0.197   0.273  -0.283
-0.062  -0.066  -0.192
 0.376   0.212  -0.081
-0.148  -0.154  -0.044
```

So r₂₃ is 0.146 from the electrons plus -0.549 from the ions, or -0.403 pm/V. The estimate for d gives an error of 0.001, an error of 0.0223 Å² in each atom's Raman slopes 0.024, the tests of the frequencies 0.001 and the error of ε∞ 0.001, which is 0.024 in quadrature. A slow field also strains the crystal, which adds a part that isn't included. The light's frequency is taken as zero.

The entries depend on the axes, which are the Cartesian ones of the relaxed cell. Over all directions the largest coefficient is 0.675, with the light polarised along (0.03, 0.85, 0.53) and the field along (-0.48, 0.34, -0.81).

### A check with other Raman tensors

The tensors above were kept so that r agrees with the Raman spectrum. Averaged over the symmetry, they are these slopes of the cell's polarisability in Å², for a shift of one atom of each site along each axis, as xx, yy, zz, yz, xz and xy:

```
Cl1 x 0.025 0.076 0.125 0.169 -0.392 -1.175
Cl1 y -1.030 -1.049 -0.204 1.456 0.166 0.110
Cl1 z -0.029 1.415 -0.401 0.166 0.029 0.079
Cl2 x 0.622 0.152 0.211 -0.057 0.911 0.629
Cl2 y 0.794 1.185 -0.112 -0.918 0.003 -0.171
Cl2 z 0.898 -0.742 0.232 -0.367 0.099 -0.042
Cl3 x -0.496 -0.124 -0.183 0.046 0.726 0.663
Cl3 y 0.961 1.271 -0.158 -0.932 -0.045 0.168
Cl3 z 0.836 -0.813 0.210 -0.419 -0.062 0.067
Cl4 x 0.013 0.015 -0.179 0.133 -0.444 -1.126
Cl4 y -1.497 0.484 -0.001 0.491 0.106 -0.018
Cl4 z -1.000 0.121 -1.268 0.194 -0.120 0.140
Cl5 x 0.075 -0.130 0.073 0.176 0.720 1.602
Cl5 y 1.979 -0.450 0.221 1.021 -0.008 -0.101
Cl5 z 1.072 1.444 -1.006 -0.493 -0.029 0.029
Cl6 x 1.809 1.485 0.238 -0.458 0.033 -0.694
Cl6 y -0.809 0.820 0.176 -0.615 -0.631 0.800
Cl6 z 0.155 -1.251 -0.444 -0.166 -0.223 -0.692
Cl7 x -0.012 -0.247 -0.211 -0.153 -0.552 -0.937
Cl7 y -1.272 1.141 0.337 -0.977 0.051 -0.036
Cl7 z -0.625 -0.501 2.082 0.091 -0.125 0.037
Cl8 x -0.054 0.065 -0.101 -0.071 0.338 2.217
Cl8 y 2.011 -1.846 0.732 1.453 -0.066 0.127
Cl8 z 0.782 1.876 -1.132 0.605 -0.049 0.021
Cl9 x 0.124 -0.039 0.038 -0.035 1.044 -0.628
Cl9 y -0.412 1.366 0.045 0.791 -0.030 0.029
Cl9 z 0.720 0.175 -0.432 0.114 0.011 -0.023
Cl10 x -0.588 -0.150 -0.620 -0.578 1.463 0.691
Cl10 y 0.700 1.394 0.909 0.550 -0.302 0.160
Cl10 z 1.149 0.819 3.047 0.532 -0.268 -0.603
Cl11 x 0.892 0.289 0.333 0.536 1.107 0.633
Cl11 y 0.250 0.959 0.533 0.215 0.386 -0.103
Cl11 z 0.150 0.449 1.924 0.223 0.128 0.523
Cl12 x -0.021 0.004 -0.123 0.191 -1.582 1.121
Cl12 y 1.801 1.482 0.207 1.116 0.089 -0.096
Cl12 z -1.527 0.731 0.354 -0.417 -0.109 0.014
Cl13 x 0.051 0.118 0.061 -0.095 1.162 -0.506
Cl13 y -0.461 -2.315 -0.315 0.359 -0.124 -0.030
Cl13 z 0.722 -0.043 0.254 0.091 0.008 -0.104
Cl14 x -0.025 0.275 0.250 0.063 -0.532 -1.065
Cl14 y -1.309 1.327 0.131 -0.925 -0.116 -0.003
Cl14 z -0.481 -0.374 1.753 -0.259 0.139 -0.154
Cl15 x 1.100 1.426 1.392 -0.053 0.255 -1.490
Cl15 y -1.401 -1.644 -1.471 -0.390 -0.049 1.456
Cl15 z -0.332 -0.406 1.214 -0.920 1.363 -0.037
Cl16 x -0.069 -0.006 -0.092 -0.037 0.873 1.074
Cl16 y 1.366 0.955 -0.495 0.133 0.082 -0.030
Cl16 z 0.982 0.338 -0.844 -0.548 -0.050 0.047
Cl17 x 0.107 -0.056 0.146 -0.102 -2.840 -0.907
Cl17 y -0.702 -1.268 -0.213 -0.359 -0.070 -0.025
Cl17 z -2.311 -0.050 -0.716 -0.317 0.049 -0.082
Cl18 x -0.383 -0.274 -0.195 0.366 -1.416 0.757
Cl18 y 0.593 -4.064 -0.189 -1.724 0.284 -0.243
Cl18 z -1.286 -1.565 -0.237 0.367 0.050 0.448
Cl19 x 0.444 0.046 0.156 -0.441 -0.934 0.955
Cl19 y 1.153 -3.388 -0.235 -1.353 -0.323 0.287
Cl19 z -0.397 -1.654 0.134 0.368 -0.363 -0.461
Cl20 x -0.428 -0.050 -0.171 -0.193 -0.228 -1.080
Cl20 y -1.306 -0.900 -0.312 0.795 -0.059 -0.016
Cl20 z -0.220 0.724 -0.740 0.249 -0.021 -0.082
Cl21 x -0.683 -0.389 -0.275 -0.103 0.972 0.379
Cl21 y -0.730 1.381 0.680 -0.103 0.162 -0.404
Cl21 z 1.492 -0.213 -1.411 0.671 -0.611 0.223
Cl22 x -1.149 -1.050 -1.542 0.090 0.637 -1.589
Cl22 y -1.696 -1.289 -1.412 -0.381 -0.075 -1.380
Cl22 z 0.384 -0.450 1.640 -0.827 -1.574 0.049
Cl23 x -1.060 -1.219 -0.275 0.486 -0.433 -0.061
Cl23 y 0.339 2.527 0.904 -0.955 0.815 -0.596
Cl23 z -0.567 -1.726 -1.672 0.460 0.156 0.659
Cl24 x 1.757 0.163 0.375 0.182 -0.104 0.315
Cl24 y 0.413 0.014 -0.087 0.531 0.119 -0.050
Cl24 z 0.099 0.498 -1.160 0.052 0.401 0.125
Mn1 x -0.381 -0.292 -0.228 -0.090 -0.187 1.150
Mn1 y 0.473 1.573 0.033 0.111 0.097 0.008
Mn1 z 0.630 -0.610 0.855 -0.215 0.097 0.108
Mn2 x -0.624 0.510 0.225 -0.083 -0.535 0.671
Mn2 y 1.394 0.799 0.274 -0.130 -0.135 -0.068
Mn2 z -0.797 0.467 -0.222 0.153 0.044 0.157
Co1 x -0.875 -0.231 -0.015 0.057 -0.748 0.224
Co1 y 0.770 -0.600 -0.268 0.083 -0.226 0.432
Co1 z -0.382 0.816 -0.788 -0.009 0.444 -0.408
Sr1 x 0.510 0.054 0.084 -0.112 -0.128 0.198
Sr1 y 1.091 -1.617 -0.502 -0.884 0.113 -0.080
Sr1 z -0.041 -1.984 0.008 -0.170 0.014 0.022
Sr2 x -0.342 -0.072 -0.098 0.094 0.053 0.807
Sr2 y 0.335 -1.393 -0.616 -0.811 0.019 -0.021
Sr2 z -0.105 -1.528 0.140 0.276 -0.053 0.032
Sr3 x -0.460 0.011 -0.435 -0.006 -0.367 0.244
Sr3 y -0.252 -0.935 0.343 0.898 0.035 0.452
Sr3 z -0.627 0.577 -1.326 0.207 -0.295 0.165
Sr4 x 0.481 -0.031 0.492 0.074 -0.202 0.198
Sr4 y -0.201 -0.784 0.573 0.879 -0.143 -0.407
Sr4 z -0.783 0.861 -1.096 0.187 0.246 -0.190
Sr5 x -0.361 -0.411 0.243 -0.016 -0.364 -0.525
Sr5 y -1.212 0.333 0.740 -0.055 -0.061 -0.104
Sr5 z 0.199 0.587 1.479 0.199 0.102 -0.132
Sr6 x -0.472 -0.034 -0.127 0.108 0.124 -0.079
Sr6 y -0.178 0.034 -0.089 -0.256 0.090 0.105
Sr6 z 0.446 -0.260 1.275 -0.100 0.011 0.039
Eu1 x 0.243 0.002 0.347 -0.168 0.240 -1.105
Eu1 y -0.777 1.633 -0.005 -1.266 -0.174 -0.173
Eu1 z 0.143 -0.746 1.801 -0.440 0.413 -0.112
Eu2 x 0.537 -0.034 0.323 -0.014 0.653 -0.714
Eu2 y -0.108 1.934 0.153 1.195 -0.006 -0.285
Eu2 z 0.309 1.570 -2.155 0.263 0.278 0.436
Eu3 x -0.306 0.149 -0.242 0.093 0.678 -0.845
Eu3 y -1.070 0.931 -0.303 0.962 0.024 0.306
Eu3 z 0.341 1.450 -1.351 0.198 -0.128 -0.299
```

With them the tensor at zero strain, in pm/V, is:

```
-0.168   0.216   0.347
-0.306   0.302  -0.393
-0.197   0.271  -0.283
-0.062  -0.063  -0.199
 0.375   0.213  -0.081
-0.151  -0.157  -0.040
```

So they differ from the spectrum's by 1.2% in root mean square, have an estimated error of 2.3% of their largest entry, and give r₂₃ = -0.393, which is 2.3% from the first value.

The error bars are numerical, and rounded up. They leave out the functional's own error, which is usually the larger, and all effects of temperature.

## Molecular dynamics of Sr6Eu3Mn2CoCl24, polymorph S943

Classical molecular dynamics in a learned interatomic potential, by velocity Verlet with stochastic rescaling of the velocities and of the cell, which sample the constant-temperature, constant-pressure ensemble. It asks whether the structure survives heat, where it melts, and how its atoms move. The nuclei are classical, which overstates the heat capacity and the expansion of light or stiffly bound atoms near room temperature, and understates their motion. The potential has no explicit electrons or spins. The runs last tens of picoseconds in small boxes, so surviving them shows that nothing happens quickly, and says nothing of slow decomposition.

Polymorph S943 has several orderings. Only S943 was run, and it stands for orderings that have 100% of the weight at 300 K. No run is long enough for the orderings to come to equilibrium, so each keeps the one that it began with unless atoms are seen to move.

### The box

Relaxed again in the learned potential, the cell has 36 atoms, with a = 9.244, b = 9.888 and c = 11.188 Å, α = 95.7°, β = 90.3° and γ = 117.5°. Its volume is 25.025 Å³ per atom, 1.0% more than in r²SCAN+rVV10. This is the smallest cell with its shortest edges, and all directions below refer to it.

| Atom | Element | x | y | z |
| --- | --- | --- | --- | --- |
| 1 | Cl | 0.6979 | 0.1744 | 0.1895 |
| 2 | Cl | 0.6108 | 0.5035 | 0.1552 |
| 3 | Cl | 0.1245 | 0.4907 | 0.1554 |
| 4 | Cl | 0.8117 | 0.3977 | 0.9318 |
| 5 | Cl | 0.5041 | 0.7834 | 0.2601 |
| 6 | Cl | 0.6852 | 0.6970 | 0.4819 |
| 7 | Cl | 0.8216 | 0.9018 | 0.0840 |
| 8 | Cl | 0.0100 | 0.7751 | 0.2639 |
| 9 | Cl | 0.3040 | 0.3695 | 0.9194 |
| 10 | Cl | 0.2258 | 0.6576 | 0.8000 |
| 11 | Cl | 0.6750 | 0.6543 | 0.8093 |
| 12 | Cl | 0.6362 | 0.0414 | 0.5040 |
| 13 | Cl | 0.0942 | 0.9924 | 0.8584 |
| 14 | Cl | 0.3096 | 0.8906 | 0.0697 |
| 15 | Cl | 0.4764 | 0.1976 | 0.7278 |
| 16 | Cl | 0.6201 | 0.9925 | 0.8830 |
| 17 | Cl | 0.1313 | 0.0242 | 0.5144 |
| 18 | Cl | 0.0193 | 0.3096 | 0.4237 |
| 19 | Cl | 0.5375 | 0.3131 | 0.4278 |
| 20 | Cl | 0.2221 | 0.1700 | 0.1986 |
| 21 | Cl | 0.8956 | 0.5438 | 0.6009 |
| 22 | Cl | 0.9707 | 0.2392 | 0.7188 |
| 23 | Cl | 0.2492 | 0.6859 | 0.4867 |
| 24 | Cl | 0.3458 | 0.4418 | 0.6122 |
| 25 | Mn | 0.1988 | 0.1772 | 0.7097 |
| 26 | Mn | 0.6152 | 0.4394 | 0.6451 |
| 27 | Co | 0.0989 | 0.4707 | 0.6244 |
| 28 | Sr | 0.9725 | 0.7192 | 0.9886 |
| 29 | Sr | 0.4699 | 0.6985 | 0.0070 |
| 30 | Sr | 0.4766 | 0.2024 | 0.0011 |
| 31 | Sr | 0.9587 | 0.2026 | 0.9918 |
| 32 | Sr | 0.5280 | 0.8095 | 0.6583 |
| 33 | Sr | 0.3605 | 0.4757 | 0.3351 |
| 34 | Eu | 0.8575 | 0.4734 | 0.3273 |
| 35 | Eu | 0.8513 | 0.9708 | 0.3474 |
| 36 | Eu | 0.3579 | 0.9829 | 0.3368 |

It was repeated 2×2×2 times, which gives 288 atoms and a box 16.4 Å wide at its narrowest. The time step was 3 fs, set by the lightest atom.

### Heating until it flows

Three independent runs began at 100 K and were heated at 20 K/ps at zero pressure, with the cell free to change size and shape. The first run's table has every element. Each row is a mean over 2 ps. An element's order is the projection of its 20 strongest Bragg amplitudes on those of the crystal at rest, Re Σ F(hkl) F₀(hkl)* / Σ |F₀(hkl)|². Vibration lowers it gently, and melting takes it to 0. Its move is the mean squared shift, in Å², of its atoms' mean positions since two rows before. The order counts as lost from where its mean over the atoms stays under 0.25, which sliding layers or turning groups can bring about too. The box flows from where every element's move stays over 1.5 Å².

| T (K) | Enthalpy (meV/atom) | V (Å³/atom) | Cl order | Mn order | Co order | Sr order | Eu order | Mean order | Cl move | Mn move | Co move | Sr move | Eu move |
| --- | --- | --- | --- | --- | --- | --- | --- | --- | --- | --- | --- | --- | --- |
| 120 | 0.0 | 25.240 | 0.98 | 0.99 | 1.00 | 0.98 | 0.99 | 0.98 | 0.00 | 0.00 | 0.00 | 0.00 | 0.00 |
| 160 | 9.9 | 25.260 | 0.98 | 0.98 | 1.00 | 0.97 | 0.99 | 0.98 | 0.00 | 0.00 | 0.00 | 0.00 | 0.00 |
| 199 | 21.0 | 25.334 | 0.97 | 0.98 | 0.99 | 0.97 | 0.99 | 0.97 | 0.00 | 0.00 | 0.00 | 0.00 | 0.00 |
| 239 | 31.6 | 25.453 | 0.96 | 0.98 | 0.99 | 0.96 | 0.99 | 0.97 | 0.00 | 0.00 | 0.00 | 0.00 | 0.00 |
| 279 | 43.8 | 25.518 | 0.96 | 0.98 | 0.99 | 0.95 | 0.98 | 0.96 | 0.00 | 0.00 | 0.00 | 0.00 | 0.00 |
| 319 | 50.8 | 25.538 | 0.95 | 0.95 | 0.98 | 0.95 | 0.98 | 0.95 | 0.01 | 0.05 | 0.01 | 0.01 | 0.00 |
| 358 | 61.2 | 25.643 | 0.92 | 0.91 | 0.95 | 0.93 | 0.97 | 0.93 | 0.03 | 0.19 | 0.14 | 0.02 | 0.02 |
| 398 | 73.6 | 25.856 | 0.90 | 0.90 | 0.88 | 0.92 | 0.96 | 0.91 | 0.04 | 0.12 | 0.48 | 0.02 | 0.02 |
| 438 | 89.1 | 25.853 | 0.89 | 0.89 | 0.86 | 0.91 | 0.95 | 0.90 | 0.03 | 0.06 | 0.28 | 0.02 | 0.02 |
| 478 | 97.3 | 25.851 | 0.90 | 0.89 | 0.89 | 0.91 | 0.96 | 0.91 | 0.06 | 0.32 | 0.33 | 0.04 | 0.03 |
| 518 | 110.8 | 26.138 | 0.89 | 0.89 | 0.89 | 0.91 | 0.95 | 0.90 | 0.08 | 0.30 | 0.78 | 0.05 | 0.03 |
| 557 | 121.5 | 26.297 | 0.88 | 0.89 | 0.88 | 0.88 | 0.95 | 0.88 | 0.03 | 0.07 | 0.47 | 0.12 | 0.03 |
| 597 | 123.9 | 26.107 | 0.87 | 0.88 | 0.83 | 0.87 | 0.94 | 0.88 | 0.04 | 0.24 | 0.38 | 0.12 | 0.04 |
| 637 | 134.6 | 26.134 | 0.87 | 0.88 | 0.79 | 0.87 | 0.94 | 0.87 | 0.03 | 0.09 | 0.31 | 0.02 | 0.02 |
| 677 | 143.2 | 26.456 | 0.84 | 0.92 | 0.78 | 0.85 | 0.92 | 0.85 | 0.06 | 0.17 | 0.16 | 0.07 | 0.05 |
| 716 | 162.5 | 26.721 | 0.82 | 0.91 | 0.76 | 0.82 | 0.92 | 0.83 | 0.05 | 0.20 | 0.11 | 0.13 | 0.04 |
| 756 | 179.1 | 26.920 | 0.78 | 0.86 | 0.79 | 0.80 | 0.90 | 0.80 | 0.05 | 0.19 | 0.07 | 0.05 | 0.03 |
| 796 | 185.7 | 26.930 | 0.80 | 0.78 | 0.77 | 0.80 | 0.91 | 0.81 | 0.05 | 0.78 | 0.12 | 0.07 | 0.04 |
| 836 | 195.9 | 27.058 | 0.78 | 0.76 | 0.77 | 0.79 | 0.89 | 0.79 | 0.05 | 0.95 | 0.10 | 0.08 | 0.03 |
| 876 | 225.7 | 27.104 | 0.77 | 0.75 | 0.72 | 0.76 | 0.88 | 0.78 | 0.07 | 0.32 | 0.29 | 0.18 | 0.06 |
| 915 | 234.9 | 27.281 | 0.75 | 0.78 | 0.70 | 0.77 | 0.87 | 0.77 | 0.08 | 0.82 | 0.58 | 0.36 | 0.09 |
| 955 | 235.3 | 27.292 | 0.73 | 0.78 | 0.70 | 0.75 | 0.88 | 0.75 | 0.14 | 0.51 | 0.65 | 0.27 | 0.13 |
| 995 | 250.5 | 27.673 | 0.71 | 0.72 | 0.68 | 0.74 | 0.86 | 0.72 | 0.11 | 0.50 | 0.31 | 0.21 | 0.09 |
| 1035 | 259.5 | 27.801 | 0.64 | 0.68 | 0.73 | 0.73 | 0.86 | 0.68 | 0.20 | 0.53 | 0.40 | 0.24 | 0.12 |
| 1074 | 284.7 | 28.198 | 0.52 | 0.64 | 0.72 | 0.60 | 0.82 | 0.57 | 0.76 | 0.41 | 1.58 | 0.50 | 0.30 |
| 1114 | 312.6 | 28.675 | 0.37 | 0.50 | 0.69 | 0.56 | 0.72 | 0.44 | 1.59 | 1.09 | 1.75 | 0.44 | 0.43 |
| 1154 | 339.8 | 29.593 | 0.15 | 0.36 | 0.57 | 0.33 | 0.51 | 0.23 | 2.84 | 2.57 | 2.69 | 1.33 | 1.17 |
| 1194 | 358.1 | 30.145 | 0.06 | 0.26 | 0.36 | 0.17 | 0.36 | 0.12 | 4.44 | 3.29 | 5.19 | 1.83 | 1.89 |
| 1234 | 373.6 | 30.651 | 0.01 | 0.28 | 0.20 | 0.05 | 0.33 | 0.07 | 4.23 | 2.65 | 6.85 | 2.08 | 1.34 |
| 1273 | 387.7 | 31.200 | -0.01 | 0.20 | 0.07 | 0.03 | 0.26 | 0.03 | 4.62 | 1.99 | 3.90 | 1.92 | 1.56 |
| 1313 | 419.4 | 31.884 | 0.01 | 0.16 | 0.03 | 0.07 | 0.24 | 0.05 | 7.22 | 3.90 | 7.62 | 2.94 | 3.69 |
| 1353 | 424.2 | 32.245 | 0.01 | 0.11 | 0.03 | 0.01 | 0.13 | 0.02 | 9.22 | 6.25 | 10.02 | 5.95 | 4.11 |
| 1393 | 452.6 | 32.811 | 0.03 | 0.06 | -0.01 | 0.00 | 0.01 | 0.02 | 9.89 | 7.45 | 6.46 | 5.39 | 4.59 |
| 1433 | 442.2 | 33.027 | -0.02 | 0.01 | -0.04 | -0.01 | 0.00 | -0.01 | 11.03 | 8.90 | 6.92 | 8.09 | 5.85 |
| 1472 | 465.4 | 33.543 | 0.00 | -0.01 | -0.03 | -0.02 | 0.06 | 0.00 | 11.69 | 6.94 | 5.62 | 9.73 | 7.08 |

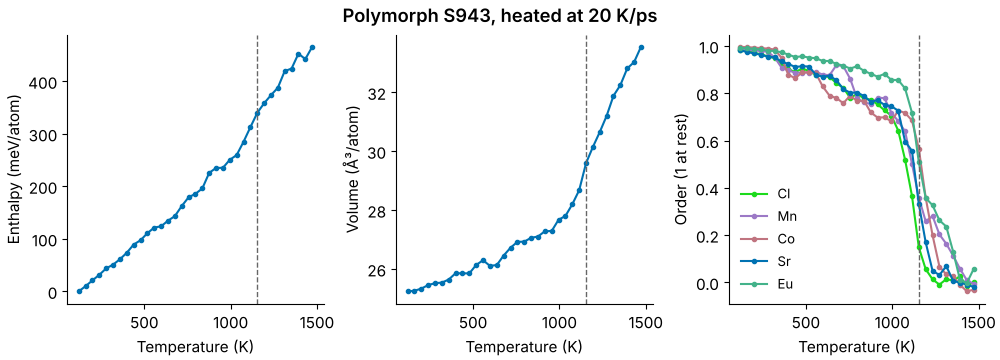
The enthalpy (from the first point), volume and each element's order as polymorph S943 is heated at 20 K/ps in the learned potential. The dashed line, at 1154 K, is where the order's mean over the atoms falls under 0.25 for good.

Heated at 20 K/ps, the crystal lost its order at about 1154 K, and all its atoms flowed from about 1273 K. A perfect crystal with no surface superheats at this rate, so it would melt below where it flowed.

Another run, with the order's mean over the atoms, and the least move among the elements:

| T (K) | Enthalpy (meV/atom) | V (Å³/atom) | Mean order | Move |
| --- | --- | --- | --- | --- |
| 120 | 0.0 | 25.305 | 0.98 | 0.00 |
| 160 | 11.0 | 25.306 | 0.98 | 0.00 |
| 199 | 20.1 | 25.239 | 0.97 | 0.00 |
| 239 | 31.6 | 25.343 | 0.96 | 0.01 |
| 279 | 43.0 | 25.537 | 0.96 | 0.00 |
| 319 | 50.9 | 25.602 | 0.96 | 0.00 |
| 358 | 65.5 | 25.630 | 0.94 | 0.00 |
| 398 | 78.5 | 25.640 | 0.93 | 0.01 |
| 438 | 86.8 | 25.992 | 0.91 | 0.01 |
| 478 | 97.8 | 25.922 | 0.89 | 0.02 |
| 518 | 111.3 | 26.043 | 0.87 | 0.03 |
| 557 | 118.9 | 26.207 | 0.86 | 0.02 |
| 597 | 127.6 | 26.152 | 0.86 | 0.01 |
| 637 | 141.5 | 26.069 | 0.85 | 0.01 |
| 677 | 149.5 | 26.313 | 0.85 | 0.03 |
| 716 | 166.2 | 26.527 | 0.85 | 0.03 |
| 756 | 179.1 | 27.013 | 0.84 | 0.05 |
| 796 | 193.4 | 26.940 | 0.82 | 0.05 |
| 836 | 193.1 | 26.835 | 0.80 | 0.06 |
| 876 | 209.1 | 27.068 | 0.82 | 0.05 |
| 915 | 222.8 | 27.046 | 0.79 | 0.03 |
| 955 | 233.1 | 27.319 | 0.77 | 0.05 |
| 995 | 263.2 | 27.804 | 0.72 | 0.06 |
| 1035 | 276.9 | 28.159 | 0.69 | 0.10 |
| 1074 | 284.9 | 28.010 | 0.65 | 0.14 |
| 1114 | 287.7 | 28.178 | 0.56 | 0.43 |
| 1154 | 328.2 | 28.913 | 0.38 | 0.38 |
| 1194 | 338.7 | 29.790 | 0.16 | 1.41 |
| 1234 | 375.6 | 30.571 | 0.07 | 2.37 |
| 1273 | 410.9 | 32.345 | 0.04 | 2.86 |
| 1313 | 425.4 | 32.505 | 0.03 | 5.60 |
| 1353 | 429.2 | 33.002 | 0.02 | 4.79 |
| 1393 | 444.8 | 33.151 | 0.01 | 5.60 |
| 1433 | 463.8 | 33.421 | -0.01 | 7.16 |

Another run, with the order's mean over the atoms, and the least move among the elements:

| T (K) | Enthalpy (meV/atom) | V (Å³/atom) | Mean order | Move |
| --- | --- | --- | --- | --- |
| 120 | 0.0 | 25.216 | 0.98 | 0.00 |
| 160 | 9.6 | 25.240 | 0.98 | 0.00 |
| 199 | 18.0 | 25.231 | 0.98 | 0.00 |
| 239 | 32.4 | 25.403 | 0.97 | 0.00 |
| 279 | 43.3 | 25.478 | 0.96 | 0.00 |
| 319 | 52.1 | 25.671 | 0.94 | 0.01 |
| 358 | 62.6 | 25.615 | 0.92 | 0.02 |
| 398 | 72.9 | 25.767 | 0.92 | 0.01 |
| 438 | 86.1 | 25.863 | 0.91 | 0.01 |
| 478 | 94.7 | 25.910 | 0.90 | 0.01 |
| 518 | 102.8 | 26.047 | 0.88 | 0.02 |
| 557 | 117.1 | 26.174 | 0.87 | 0.03 |
| 597 | 126.1 | 26.269 | 0.86 | 0.02 |
| 637 | 136.2 | 26.307 | 0.84 | 0.02 |
| 677 | 158.7 | 26.546 | 0.83 | 0.05 |
| 716 | 164.5 | 26.384 | 0.83 | 0.02 |
| 756 | 173.1 | 26.333 | 0.83 | 0.04 |
| 796 | 187.2 | 26.706 | 0.81 | 0.05 |
| 836 | 198.3 | 26.749 | 0.81 | 0.05 |
| 876 | 210.6 | 27.133 | 0.78 | 0.06 |
| 915 | 216.7 | 27.257 | 0.77 | 0.10 |
| 955 | 230.3 | 27.192 | 0.77 | 0.05 |
| 995 | 250.9 | 27.434 | 0.71 | 0.16 |
| 1035 | 260.7 | 27.619 | 0.71 | 0.11 |
| 1074 | 270.1 | 27.945 | 0.71 | 0.12 |
| 1114 | 284.9 | 27.817 | 0.63 | 0.12 |
| 1154 | 309.9 | 28.699 | 0.54 | 0.18 |
| 1194 | 342.5 | 29.361 | 0.45 | 0.33 |
| 1234 | 353.9 | 29.662 | 0.24 | 0.77 |
| 1273 | 379.9 | 30.399 | 0.14 | 1.58 |
| 1313 | 411.8 | 31.308 | 0.07 | 3.31 |
| 1353 | 435.3 | 32.334 | 0.04 | 4.75 |
| 1393 | 458.0 | 32.923 | 0.02 | 7.04 |
| 1433 | 480.3 | 33.706 | -0.01 | 7.00 |
| 1472 | 465.1 | 33.669 | -0.02 | 5.97 |

Read in the same way, the runs give:

| Run | Order lost (K) | Flows (K) |
| --- | --- | --- |
| 1 | 1154 | 1273 |
| 2 | 1194 | 1234 |
| 3 | 1234 | 1273 |

Over 3 independent heating runs the order was lost at 1194 ± 23 K. That error is the runs' scatter, and leaves out the potential's own. It is the standard error of the mean, or half the step between rows if that is larger.

### The crystal beside its own melt

A second copy of the box was melted, and cooled to 920 K. That melt and the crystal were each followed there for 8 ps at zero pressure. The enthalpy is from the crystal at rest. Errors are from five blocks, and are doubled, since blocks so short are correlated.

|  | Enthalpy (meV/atom) | V (Å³/atom) |
| --- | --- | --- |
| Crystal | 268.9 ± 5.6 | 27.501 ± 0.057 |
| Melt | 314.3 ± 5.8 | 30.408 ± 0.146 |

So the heat of melting at that temperature is 314.3 − 268.9 = 45 ± 8 meV per atom, and the volume changes by 30.408/27.501 − 1 = 11%. A melt that is thick at that temperature may not have had time to settle, which those errors leave out.

A surface takes away the barrier to melting, so such a melt was stacked on a slab of the crystal 36.6 Å thick, cut across the b axis where that leaves the least dipole. That gave 864 atoms, 58.2 Å long, with two interfaces of 429 Å². Copies settled for 4 ps at each temperature and then ran for 40 ps at zero pressure. Melting takes up heat and freezing gives it out, so the enthalpy shows which side grows. The table has it in meV per atom, from the mean of each run's first three values.

| Time (ps) | 740 K | 830 K | 920 K | 1010 K | 1100 K | 1190 K |
| --- | --- | --- | --- | --- | --- | --- |
| 1 | 2.6 | 0.5 | 0.1 | -8.6 | -5.7 | -3.9 |
| 3 | -1.2 | 0.9 | -4.7 | 3.9 | 6.6 | -1.2 |
| 5 | -1.4 | -1.4 | 4.6 | 4.7 | -0.9 | 5.1 |
| 7 | -3.5 | -3.1 | -2.2 | -0.2 | 0.6 | 7.2 |
| 9 | -2.7 | -0.8 | 2.6 | 7.4 | 12.4 | 15.8 |
| 11 | -4.1 | 2.2 | 5.4 | 3.1 | 14.5 | 21.0 |
| 13 | -5.0 | -2.1 | 3.0 | 5.3 | 7.4 | 22.1 |
| 15 | -6.0 | -1.1 | -3.6 | 9.1 | 6.8 | 21.1 |
| 17 | -8.3 | -2.5 | -2.0 | 20.3 | -0.6 | 31.7 |
| 19 | -10.7 | -3.0 | -0.4 | 18.8 | 11.2 | 27.9 |
| 21 | -5.2 | -3.8 | 3.1 | 12.3 | 6.6 | 32.6 |
| 23 | -9.5 | -2.4 | 6.1 | 20.9 | 12.8 | 18.8 |
| 25 | -10.3 | -6.4 | 9.1 | 19.9 | 13.6 | 22.6 |
| 27 | -13.0 | -3.2 | 4.7 | 17.9 | 4.0 | 16.6 |
| 29 | -8.4 | -1.2 | 6.6 | 18.3 | 10.8 | 15.2 |
| 31 | -10.9 | -6.0 | 5.3 | 17.1 | 9.4 | 13.2 |
| 33 | -3.8 | -3.6 | 7.3 | 22.2 | 9.9 | 25.5 |
| 35 | -8.7 | -1.3 | 6.7 | 17.9 | 7.7 | 21.1 |
| 37 | -5.8 | -9.7 | 4.9 | 17.9 | 7.6 | 20.1 |
| 39 | -13.4 | -1.6 | 8.3 | 25.7 | 16.0 | 20.4 |

The mean of the last three values, over the heat of melting of 45 meV per atom, is the run's rise, which is about the share of the box that melted between those times. It misses what melted sooner, so it can be small in a hot run whose slab has gone. Its error is from the scatter between successive values, taken 1.6 times since they are correlated. The table also gives the share of each element's atoms in the slab that ended within 1.5 Å of where they began, and the share of the melt's atoms within 0.7 Å of the crystal's lattice, carried on beyond its faces, at the start and at the end. A run melts if its rise is over 6% and over twice its error. If instead no element kept 30% of its places, its slab counts as gone, by melting while it settled, provided that a colder run melted. Otherwise it has only left its places, as sliding would do too. It grows if half the melt ends on the lattice, or if the enthalpy fell by 6% and the share on the lattice rose by 10 points, since a cold melt also gives out heat by relaxing.

| T (K) | Rise (%) | Cl kept (%) | Mn kept (%) | Co kept (%) | Sr kept (%) | Eu kept (%) | Melt on the lattice (%) | Verdict |
| --- | --- | --- | --- | --- | --- | --- | --- | --- |
| 740 | -21 ± 7 | 85 | 69 | 56 | 91 | 94 | 4 to 6 | steady |
| 830 | -9 ± 7 | 72 | 59 | 62 | 83 | 88 | 5 to 4 | steady |
| 920 | 15 ± 8 | 43 | 34 | 44 | 61 | 65 | 2 to 2 | steady |
| 1010 | 45 ± 11 | 3 | 0 | 0 | 14 | 4 | 5 to 3 | melts |
| 1100 | 23 ± 14 | 1 | 0 | 0 | 0 | 0 | 1 to 2 | slab gone |
| 1190 | 45 ± 12 | 0 | 0 | 0 | 4 | 2 | 2 to 3 | melts |

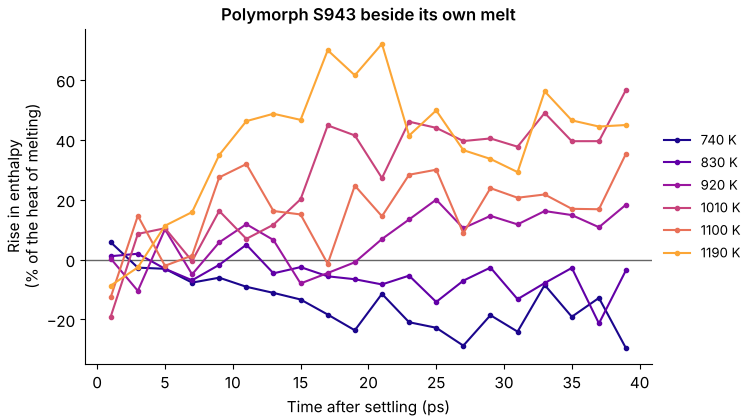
The enthalpy of a box of polymorph S943 and its melt against time, at 6 temperatures, from each run's start and as a share of the heat of melting. A rising line is melting, and a falling one is growth or a relaxing melt. A level line is a slab that neither melts nor grows, or one that has already gone. At 1100 K the slab had gone, but any rise from the run's start to its end is too small or too uncertain to show by itself that it melted.

Beside its own melt it melted from 1010 K, and at 920 K did not clearly melt in 40 ps. It was never seen to grow, so the melting point may be well below 1010 K, and below runs in which the slab stood. A complex crystal grows far more slowly than it melts, and a slab this thin can melt a little below the bulk. This is melting to a liquid of the same composition, and a real sample may first split into other compounds, which takes longer than any of these runs.

### Runs at fixed temperatures

Independent runs began from the crystal at rest. Each settled for 10 ps and was measured for 20 ps at zero pressure, and then ran for 20 ps in its mean cell with a weak thermostat, so that the vibrations are undisturbed. The temperatures were chosen from the runs above. The enthalpy is measured from the crystal at rest, and errors are from five blocks.

| T set (K) | T found (K) | Enthalpy (meV/atom) | V (Å³/atom) | a (Å) | b (Å) | c (Å) | α (°) | β (°) | γ (°) |
| --- | --- | --- | --- | --- | --- | --- | --- | --- | --- |
| 300 | 302 | 79.8 ± 0.3 | 25.559 ± 0.033 | 9.199 ± 0.024 | 9.973 ± 0.008 | 11.358 ± 0.025 | 95.30 ± 0.09 | 90.33 ± 0.11 | 117.34 ± 0.10 |
| 450 | 448 | 119.5 ± 0.7 | 25.946 ± 0.038 | 9.273 ± 0.020 | 9.997 ± 0.016 | 11.445 ± 0.024 | 95.52 ± 0.13 | 90.11 ± 0.09 | 117.65 ± 0.09 |
| 575 | 569 | 155.4 ± 1.6 | 26.380 ± 0.027 | 9.264 ± 0.019 | 10.028 ± 0.025 | 11.536 ± 0.038 | 96.40 ± 0.29 | 90.29 ± 0.14 | 116.67 ± 0.17 |
| 700 | 697 | 190.8 ± 2.2 | 26.617 ± 0.062 | 9.308 ± 0.011 | 10.127 ± 0.040 | 11.560 ± 0.033 | 95.53 ± 0.18 | 90.36 ± 0.31 | 117.73 ± 0.08 |
| 850 | 859 | 240.6 ± 1.9 | 27.155 ± 0.030 | 9.394 ± 0.021 | 10.204 ± 0.028 | 11.575 ± 0.024 | 95.85 ± 0.25 | 90.24 ± 0.18 | 117.46 ± 0.23 |

A run that is still changing shows a drift. These are successive tenths of each measured stretch, as the enthalpy in meV per atom and V in Å³ per atom.

| Tenth | 300 K | 450 K | 575 K | 700 K | 850 K |
| --- | --- | --- | --- | --- | --- |
| 1 | 79.5, 25.703 | 117.0, 26.061 | 160.9, 26.313 | 189.5, 26.354 | 237.5, 26.999 |
| 2 | 78.5, 25.617 | 118.5, 26.022 | 160.9, 26.417 | 190.8, 26.545 | 243.5, 27.442 |
| 3 | 80.5, 25.575 | 120.8, 25.990 | 155.6, 26.585 | 184.5, 26.314 | 245.1, 27.311 |
| 4 | 80.0, 25.601 | 118.8, 25.931 | 154.3, 26.381 | 181.1, 26.670 | 246.6, 26.925 |
| 5 | 77.6, 25.529 | 118.8, 25.879 | 155.6, 26.342 | 193.8, 26.733 | 241.0, 27.109 |
| 6 | 80.6, 25.461 | 118.3, 25.821 | 153.9, 26.400 | 190.2, 26.644 | 241.2, 27.016 |
| 7 | 80.4, 25.431 | 119.0, 25.873 | 151.8, 26.295 | 202.9, 26.750 | 240.7, 27.198 |
| 8 | 79.5, 25.530 | 119.4, 25.869 | 150.3, 26.350 | 187.3, 26.793 | 242.3, 27.119 |
| 9 | 80.8, 25.588 | 122.0, 25.903 | 155.3, 26.323 | 190.4, 26.660 | 237.0, 27.292 |
| 10 | 80.7, 25.557 | 122.1, 26.115 | 155.6, 26.398 | 197.6, 26.708 | 231.2, 27.136 |

Straight lines were put through the runs at 300, 450, 575, 700 and 850 K. They take the two coldest runs, and further ones for as long as the framework stands, no element diffuses and the relaxed frame stays within 3 meV per atom of the coldest's (below). A line's slope is Σ (T − T̄) y / Σ (T − T̄)², where T is the temperature found and Σ (T − T̄)² = 186234 K². With y = ln V, the volume's expansion is 20.042/186234 = 108 ± 5 × 10⁻⁶/K. The same for a, b and c gives 34 ± 6, 43 ± 6 and 35 ± 7 × 10⁻⁶/K. With y the enthalpy in meV, the heat capacity is 53719/186234 = 0.2885 meV/K per atom, or 3.35 ± 0.04 k. The errors are from the blocks' errors, or from the points' scatter about the line where that is larger. These are means over that range with classical nuclei, and a classical harmonic crystal has exactly 3 k.

### Whether it survives

The last frame of each run was relaxed at 0 K, cell and all. A crystal that only vibrated returns to its starting energy, one that gathered defects ends above it, and an end below it is a lower structure or distortion that this box can hold. The framework counts as standing if the order's mean over the atoms is over 0.2 and some element's is over 0.3.

| T (K) | Cl order | Mn order | Co order | Sr order | Eu order | Mean order | Relaxed energy (meV/atom) | Relaxed V (Å³/atom) | Atoms off their sites |
| --- | --- | --- | --- | --- | --- | --- | --- | --- | --- |
| 300 | 0.93 | 0.93 | 0.68 | 0.94 | 0.96 | 0.93 | -0.7 | 25.111 | 1 Mn, 5 Co |
| 450 | 0.90 | 0.85 | 0.78 | 0.89 | 0.95 | 0.90 | -0.7 | 25.125 | 3 Cl, 2 Mn, 4 Co, 1 Sr |
| 575 | 0.86 | 0.73 | 0.91 | 0.84 | 0.94 | 0.86 | -0.6 | 25.089 | 4 Mn, 1 Co, 2 Sr |
| 700 | 0.85 | 0.82 | 0.80 | 0.83 | 0.93 | 0.85 | 0.1 | 25.135 | 1 Cl, 2 Mn, 4 Co, 2 Sr |
| 850 | 0.76 | 0.78 | 0.73 | 0.76 | 0.89 | 0.77 | 1.6 | 25.107 | 4 Cl, 2 Mn, 4 Co, 4 Sr |

The framework stood for 50 ps at 300, 450, 575, 700 and 850 K. That from 450 K ended 0.7 meV per atom below the starting structure, with 10 atoms more than 0.7 Å from any starting site of their element, and 300 and 575 K gave a lower state too. That from 850 K ended 1.6 meV per atom above the starting structure, with 14 atoms more than 0.7 Å from any starting site of their element. That from 700 K ended level with the starting structure, with 9 atoms more than 0.7 Å from any starting site of their element. Most Co atoms were at some time over 1 Å from their first site at 300, 450, 700 and 850 K, though no D was resolved. Wide swings, groups that turn or tilt, and a few hops can each do that. No element's own diffusion was resolved while the framework stood.

### Thermal motion

The atoms' paths were followed over the last 40 ps of each run.

The mean squared displacement of Cl, in Å²:

| Time (ps) | 300 K | 450 K | 575 K | 700 K | 850 K |
| --- | --- | --- | --- | --- | --- |
| 0.05 | 0.046 | 0.067 | 0.084 | 0.105 | 0.129 |
| 0.10 | 0.103 | 0.153 | 0.196 | 0.247 | 0.310 |
| 0.15 | 0.119 | 0.180 | 0.237 | 0.303 | 0.391 |
| 0.26 | 0.129 | 0.202 | 0.271 | 0.351 | 0.470 |
| 0.46 | 0.137 | 0.218 | 0.298 | 0.391 | 0.538 |
| 0.77 | 0.125 | 0.204 | 0.282 | 0.371 | 0.533 |
| 1.33 | 0.120 | 0.197 | 0.275 | 0.362 | 0.513 |
| 2.29 | 0.126 | 0.208 | 0.288 | 0.377 | 0.542 |
| 3.98 | 0.132 | 0.215 | 0.294 | 0.395 | 0.561 |
| 6.02 | 0.141 | 0.225 | 0.306 | 0.405 | 0.554 |
| 8.01 | 0.144 | 0.232 | 0.312 | 0.417 | 0.560 |
| 10.00 | 0.153 | 0.238 | 0.312 | 0.423 | 0.558 |
| 11.98 | 0.150 | 0.237 | 0.321 | 0.428 | 0.549 |
| 13.97 | 0.148 | 0.241 | 0.326 | 0.415 | 0.545 |
| 16.01 | 0.153 | 0.242 | 0.318 | 0.429 | 0.554 |

The mean squared displacement of Mn, in Å²:

| Time (ps) | 300 K | 450 K | 575 K | 700 K | 850 K |
| --- | --- | --- | --- | --- | --- |
| 0.05 | 0.030 | 0.044 | 0.054 | 0.069 | 0.083 |
| 0.10 | 0.075 | 0.110 | 0.138 | 0.176 | 0.214 |
| 0.15 | 0.108 | 0.159 | 0.203 | 0.259 | 0.316 |
| 0.26 | 0.127 | 0.194 | 0.262 | 0.325 | 0.411 |
| 0.46 | 0.139 | 0.220 | 0.312 | 0.378 | 0.488 |
| 0.77 | 0.124 | 0.211 | 0.322 | 0.383 | 0.499 |
| 1.33 | 0.128 | 0.229 | 0.349 | 0.411 | 0.528 |
| 2.29 | 0.138 | 0.265 | 0.399 | 0.483 | 0.637 |
| 3.98 | 0.163 | 0.322 | 0.439 | 0.567 | 0.739 |
| 6.02 | 0.182 | 0.360 | 0.499 | 0.697 | 0.750 |
| 8.01 | 0.204 | 0.405 | 0.565 | 0.795 | 0.730 |
| 10.00 | 0.231 | 0.465 | 0.573 | 0.845 | 0.874 |
| 11.98 | 0.228 | 0.518 | 0.630 | 0.926 | 0.934 |
| 13.97 | 0.236 | 0.520 | 0.666 | 0.916 | 0.823 |
| 16.01 | 0.256 | 0.557 | 0.673 | 0.930 | 0.771 |

The mean squared displacement of Co, in Å²:

| Time (ps) | 300 K | 450 K | 575 K | 700 K | 850 K |
| --- | --- | --- | --- | --- | --- |
| 0.05 | 0.028 | 0.041 | 0.051 | 0.063 | 0.077 |
| 0.10 | 0.070 | 0.105 | 0.129 | 0.165 | 0.202 |
| 0.15 | 0.104 | 0.157 | 0.190 | 0.260 | 0.317 |
| 0.26 | 0.142 | 0.213 | 0.243 | 0.378 | 0.455 |
| 0.46 | 0.170 | 0.257 | 0.275 | 0.503 | 0.586 |
| 0.77 | 0.178 | 0.272 | 0.282 | 0.569 | 0.668 |
| 1.33 | 0.214 | 0.317 | 0.316 | 0.701 | 0.781 |
| 2.29 | 0.278 | 0.402 | 0.367 | 0.943 | 1.018 |
| 3.98 | 0.380 | 0.570 | 0.416 | 1.188 | 1.311 |
| 6.02 | 0.520 | 0.693 | 0.487 | 1.330 | 1.490 |
| 8.01 | 0.574 | 0.804 | 0.538 | 1.585 | 1.594 |
| 10.00 | 0.670 | 0.838 | 0.603 | 1.546 | 1.629 |
| 11.98 | 0.760 | 0.863 | 0.692 | 1.625 | 1.829 |
| 13.97 | 0.881 | 0.920 | 0.685 | 1.664 | 1.858 |
| 16.01 | 0.906 | 0.873 | 0.755 | 1.555 | 1.877 |

The mean squared displacement of Sr, in Å²:

| Time (ps) | 300 K | 450 K | 575 K | 700 K | 850 K |
| --- | --- | --- | --- | --- | --- |
| 0.05 | 0.021 | 0.031 | 0.039 | 0.047 | 0.058 |
| 0.10 | 0.063 | 0.093 | 0.118 | 0.145 | 0.180 |
| 0.15 | 0.099 | 0.149 | 0.190 | 0.236 | 0.295 |
| 0.26 | 0.131 | 0.204 | 0.264 | 0.336 | 0.430 |
| 0.46 | 0.124 | 0.201 | 0.277 | 0.362 | 0.484 |
| 0.77 | 0.111 | 0.185 | 0.262 | 0.345 | 0.484 |
| 1.33 | 0.105 | 0.177 | 0.255 | 0.346 | 0.489 |
| 2.29 | 0.111 | 0.192 | 0.285 | 0.381 | 0.546 |
| 3.98 | 0.114 | 0.198 | 0.312 | 0.427 | 0.581 |
| 6.02 | 0.118 | 0.213 | 0.344 | 0.449 | 0.614 |
| 8.01 | 0.121 | 0.218 | 0.358 | 0.479 | 0.661 |
| 10.00 | 0.124 | 0.230 | 0.363 | 0.469 | 0.690 |
| 11.98 | 0.121 | 0.247 | 0.382 | 0.461 | 0.717 |
| 13.97 | 0.119 | 0.251 | 0.351 | 0.465 | 0.686 |
| 16.01 | 0.125 | 0.280 | 0.339 | 0.514 | 0.760 |

The mean squared displacement of Eu, in Å²:

| Time (ps) | 300 K | 450 K | 575 K | 700 K | 850 K |
| --- | --- | --- | --- | --- | --- |
| 0.05 | 0.013 | 0.019 | 0.024 | 0.029 | 0.036 |
| 0.10 | 0.043 | 0.063 | 0.080 | 0.099 | 0.122 |
| 0.15 | 0.077 | 0.116 | 0.147 | 0.182 | 0.226 |
| 0.26 | 0.129 | 0.200 | 0.258 | 0.321 | 0.405 |
| 0.46 | 0.139 | 0.228 | 0.312 | 0.390 | 0.519 |
| 0.77 | 0.111 | 0.182 | 0.259 | 0.321 | 0.455 |
| 1.33 | 0.102 | 0.170 | 0.243 | 0.301 | 0.410 |
| 2.29 | 0.106 | 0.183 | 0.257 | 0.315 | 0.448 |
| 3.98 | 0.111 | 0.180 | 0.255 | 0.326 | 0.450 |
| 6.02 | 0.117 | 0.190 | 0.269 | 0.336 | 0.445 |
| 8.01 | 0.122 | 0.196 | 0.273 | 0.352 | 0.457 |
| 10.00 | 0.121 | 0.198 | 0.267 | 0.346 | 0.433 |
| 11.98 | 0.117 | 0.204 | 0.283 | 0.365 | 0.452 |
| 13.97 | 0.125 | 0.195 | 0.279 | 0.336 | 0.436 |
| 16.01 | 0.117 | 0.211 | 0.257 | 0.349 | 0.499 |

U is the variance of an atom's position along one direction, for the atoms that kept to one site, with their mean position over each picosecond within 1 Å of it, and B = 8π²U is the thermal factor that diffraction would measure. Their errors are from the scatter among copies of one site, and from how far the run was off its temperature, and are doubled, since the copies don't move independently. The counts and the furthest move compare an atom's mean position in the last picosecond with that in the first, so they leave out vibration and fast turning. D is a sixth of the slope of the mean squared displacement, between a tenth and four tenths of the run. It is resolved if it's over three times its error, from resampling the atoms, and ten atoms went beyond 2 Å, or if it's over twice its error and five went beyond 6 Å. The element then diffuses if two went beyond 6 Å, and otherwise D is an upper limit. Short of that, it changes place if any atom went beyond 2 Å, and strays if over a quarter of its atoms didn't keep to one site. Otherwise it vibrates, off its site if half its atoms ended over 0.5 Å from any.

| T (K) | Element | Atoms | Kept one site | Median from a site (Å) | U (Å²) | B (Å²) | Over 2 Å | Over 6 Å | Furthest (Å) | D (cm²/s) | Verdict |
| --- | --- | --- | --- | --- | --- | --- | --- | --- | --- | --- | --- |
| 300 | Cl | 192 | 192 | 0.17 | 0.0243 ± 0.0008 | 1.92 ± 0.06 | 0 | 0 | 0.6 | not resolved | vibrates |
| 300 | Mn | 16 | 14 | 0.17 | 0.0249 ± 0.0073 | 1.97 ± 0.57 | 0 | 0 | 0.4 | not resolved | vibrates |
| 300 | Co | 8 | 2 | 1.49 | none | none | 0 | 0 | 1.6 | not resolved | strays |
| 300 | Sr | 48 | 48 | 0.13 | 0.0201 ± 0.0009 | 1.59 ± 0.07 | 0 | 0 | 0.5 | not resolved | vibrates |
| 300 | Eu | 24 | 24 | 0.17 | 0.0198 ± 0.0011 | 1.57 ± 0.08 | 0 | 0 | 0.4 | not resolved | vibrates |
| 450 | Cl | 192 | 192 | 0.19 | 0.0386 ± 0.0009 | 3.05 ± 0.07 | 0 | 0 | 0.6 | not resolved | vibrates |
| 450 | Mn | 16 | 11 | 0.28 | 0.0320 ± 0.0042 | 2.53 ± 0.33 | 1 | 0 | 2.9 | not resolved | changes place |
| 450 | Co | 8 | 2 | 0.86 | none | none | 0 | 0 | 1.5 | not resolved | strays |
| 450 | Sr | 48 | 46 | 0.17 | 0.0323 ± 0.0011 | 2.55 ± 0.09 | 1 | 0 | 2.3 | not resolved | changes place |
| 450 | Eu | 24 | 24 | 0.19 | 0.0323 ± 0.0013 | 2.55 ± 0.11 | 0 | 0 | 0.5 | not resolved | vibrates |
| 575 | Cl | 192 | 190 | 0.21 | 0.0510 ± 0.0018 | 4.03 ± 0.14 | 0 | 0 | 1.0 | not resolved | vibrates |
| 575 | Mn | 16 | 11 | 0.34 | 0.0405 ± 0.0033 | 3.19 ± 0.26 | 1 | 0 | 2.9 | not resolved | changes place |
| 575 | Co | 8 | 5 | 0.28 | 0.0412 ± 0.0075 | 3.26 ± 0.59 | 0 | 0 | 1.4 | not resolved | strays |
| 575 | Sr | 48 | 44 | 0.16 | 0.0439 ± 0.0021 | 3.47 ± 0.16 | 1 | 0 | 3.1 | not resolved | changes place |
| 575 | Eu | 24 | 24 | 0.22 | 0.0453 ± 0.0028 | 3.58 ± 0.22 | 0 | 0 | 0.7 | not resolved | vibrates |
| 700 | Cl | 192 | 189 | 0.22 | 0.0677 ± 0.0012 | 5.35 ± 0.09 | 0 | 0 | 1.1 | not resolved | vibrates |
| 700 | Mn | 16 | 10 | 0.29 | 0.0541 ± 0.0025 | 4.28 ± 0.20 | 1 | 0 | 2.9 | not resolved | changes place |
| 700 | Co | 8 | 0 | 0.58 | none | none | 2 | 0 | 2.9 | not resolved | changes place |
| 700 | Sr | 48 | 43 | 0.17 | 0.0555 ± 0.0018 | 4.38 ± 0.14 | 0 | 0 | 1.9 | not resolved | vibrates |
| 700 | Eu | 24 | 24 | 0.21 | 0.0566 ± 0.0028 | 4.47 ± 0.22 | 0 | 0 | 0.6 | not resolved | vibrates |
| 850 | Cl | 192 | 180 | 0.26 | 0.0916 ± 0.0026 | 7.23 ± 0.21 | 0 | 0 | 1.1 | not resolved | vibrates |
| 850 | Mn | 16 | 11 | 0.38 | 0.0784 ± 0.0088 | 6.19 ± 0.69 | 0 | 0 | 1.1 | not resolved | strays |
| 850 | Co | 8 | 1 | 0.40 | none | none | 0 | 0 | 1.9 | not resolved | strays |
| 850 | Sr | 48 | 40 | 0.24 | 0.0706 ± 0.0028 | 5.57 ± 0.22 | 0 | 0 | 1.5 | not resolved | vibrates |
| 850 | Eu | 24 | 24 | 0.22 | 0.0759 ± 0.0031 | 6.00 ± 0.24 | 0 | 0 | 0.6 | not resolved | vibrates |

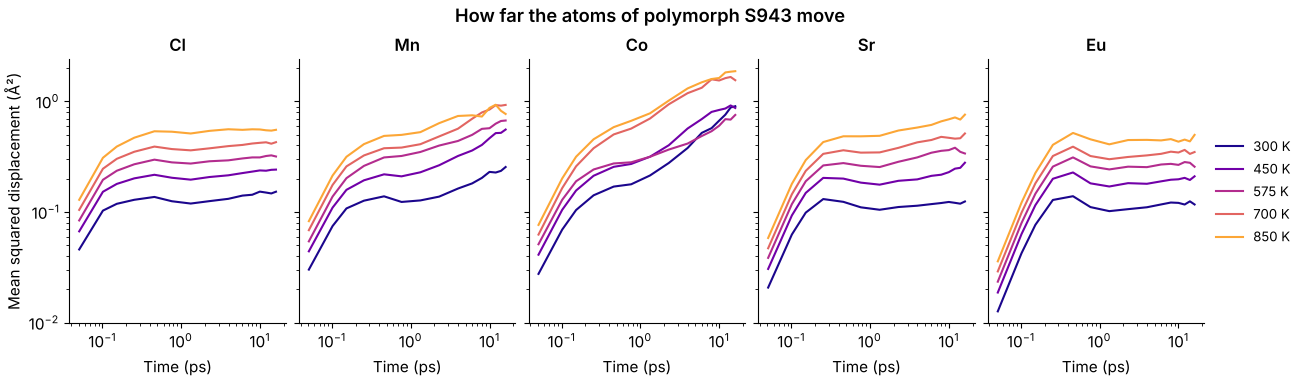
Each element's mean squared displacement against time in polymorph S943, with no defects put in. A level line is bounded motion, such as vibration or a group's turning, and one that keeps rising is hopping, diffusion or the sliding of layers or chains.

### Radial distributions

g(r) is the density of one element's atoms at a distance r from another's, over their mean density. It was gathered in the mean cell in steps of 0.05 Å, and is printed in steps of 0.1 Å from the first that isn't empty.

At 300 K:

| r (Å) | Cl–Cl | Cl–Mn | Cl–Co | Cl–Sr | Cl–Eu | Mn–Mn | Mn–Co | Mn–Sr | Mn–Eu | Co–Co | Co–Sr | Co–Eu | Sr–Sr | Sr–Eu | Eu–Eu |
| --- | --- | --- | --- | --- | --- | --- | --- | --- | --- | --- | --- | --- | --- | --- | --- |
| 2.15 | 0 | 0 | 0.76 | 0 | 0 | 0 | 0 | 0 | 0 | 0 | 0 | 0 | 0 | 0 | 0 |
| 2.25 | 0 | 0.51 | 5.34 | 0 | 0 | 0 | 0 | 0 | 0 | 0 | 0 | 0 | 0 | 0 | 0 |
| 2.35 | 0 | 4.63 | 8.47 | 0 | 0 | 0 | 0 | 0 | 0 | 0 | 0 | 0 | 0 | 0 | 0 |
| 2.45 | 0 | 8.24 | 6.51 | 0 | 0 | 0 | 0 | 0 | 0 | 0 | 0 | 0 | 0 | 0 | 0 |
| 2.55 | 0 | 6.68 | 3.22 | 0 | 0 | 0 | 0 | 0 | 0 | 0 | 0 | 0 | 0 | 0 | 0 |
| 2.65 | 0 | 3.58 | 1.67 | 0.18 | 0.20 | 0 | 0 | 0 | 0 | 0 | 0 | 0 | 0 | 0 | 0 |
| 2.75 | 0 | 1.93 | 0.77 | 1.58 | 1.75 | 0 | 0 | 0 | 0 | 0 | 0 | 0 | 0 | 0 | 0 |
| 2.85 | 0 | 1.08 | 0.38 | 4.69 | 5.14 | 0 | 0 | 0 | 0 | 0 | 0 | 0 | 0 | 0 | 0 |
| 2.95 | 0.01 | 0.56 | 0.33 | 6.11 | 6.83 | 0 | 0 | 0 | 0 | 0 | 0 | 0 | 0 | 0 | 0 |
| 3.05 | 0.07 | 0.28 | 0.19 | 5.49 | 5.46 | 0 | 0 | 0 | 0 | 0 | 0 | 0 | 0 | 0 | 0 |
| 3.15 | 0.45 | 0.20 | 0.11 | 3.80 | 3.08 | 0 | 0.28 | 0 | 0 | 0 | 0 | 0 | 0 | 0 | 0 |
| 3.25 | 1.36 | 0.14 | 0.28 | 2.35 | 1.57 | 0.09 | 0.18 | 0 | 0 | 0 | 0 | 0 | 0 | 0 | 0 |
| 3.35 | 2.74 | 0.09 | 0.25 | 1.52 | 1.07 | 0.82 | 1.65 | 0 | 0 | 0 | 0 | 0 | 0 | 0 | 0 |
| 3.45 | 3.67 | 0.05 | 0.27 | 0.93 | 0.77 | 2.44 | 2.74 | 0 | 0 | 0 | 0.05 | 0 | 0 | 0 | 0 |
| 3.55 | 3.80 | 0.09 | 0.30 | 0.58 | 0.69 | 5.55 | 5.10 | 0.04 | 0 | 0 | 0.12 | 0 | 0 | 0 | 0 |
| 3.65 | 3.11 | 0.08 | 0.18 | 0.34 | 0.65 | 6.59 | 6.05 | 0.22 | 0 | 0 | 0.63 | 0.05 | 0 | 0 | 0 |
| 3.75 | 2.32 | 0.16 | 0.31 | 0.24 | 0.52 | 5.26 | 5.72 | 0.95 | 0 | 0 | 1.87 | 0.40 | 0 | 0 | 0 |
| 3.85 | 1.59 | 0.21 | 0.27 | 0.17 | 0.40 | 2.97 | 4.23 | 1.73 | 0.38 | 0 | 3.28 | 0.63 | 0.01 | 0 | 0 |
| 3.95 | 1.08 | 0.29 | 0.47 | 0.14 | 0.28 | 2.22 | 4.37 | 2.99 | 0.63 | 0 | 3.14 | 1.83 | 0.15 | 0.01 | 0 |
| 4.05 | 0.75 | 0.47 | 0.65 | 0.12 | 0.22 | 0.86 | 3.36 | 3.08 | 1.03 | 0 | 2.79 | 2.08 | 0.33 | 0.06 | 0 |
| 4.15 | 0.58 | 0.62 | 0.79 | 0.15 | 0.19 | 0.11 | 3.15 | 2.95 | 1.48 | 0 | 2.21 | 1.48 | 0.92 | 0.36 | 0.02 |
| 4.25 | 0.49 | 0.71 | 0.92 | 0.21 | 0.23 | 0.05 | 2.95 | 1.70 | 1.35 | 0 | 1.27 | 0.72 | 1.58 | 0.76 | 0.18 |
| 4.35 | 0.47 | 0.75 | 1.01 | 0.27 | 0.34 | 0 | 2.48 | 0.98 | 0.48 | 0 | 1.12 | 0.23 | 2.02 | 1.38 | 0.88 |
| 4.45 | 0.49 | 0.67 | 1.03 | 0.35 | 0.45 | 0 | 1.74 | 0.61 | 0.30 | 0 | 1.15 | 0.09 | 2.71 | 2.26 | 2.87 |
| 4.55 | 0.50 | 0.62 | 1.01 | 0.40 | 0.50 | 0 | 1.62 | 0.50 | 0.48 | 0 | 1.28 | 0.24 | 2.58 | 2.95 | 3.86 |
| 4.65 | 0.52 | 0.59 | 1.02 | 0.43 | 0.53 | 0 | 1.69 | 0.51 | 1.08 | 0 | 1.01 | 0.26 | 2.65 | 3.84 | 5.03 |
| 4.75 | 0.52 | 0.60 | 0.77 | 0.47 | 0.37 | 0 | 1.32 | 0.61 | 2.26 | 0 | 1.42 | 0.77 | 3.01 | 4.30 | 4.84 |
| 4.85 | 0.57 | 0.60 | 0.62 | 0.52 | 0.29 | 0 | 1.59 | 0.89 | 2.91 | 0 | 1.52 | 1.40 | 3.58 | 4.74 | 5.61 |
| 4.95 | 0.64 | 0.67 | 0.54 | 0.53 | 0.30 | 0 | 2.10 | 1.46 | 2.78 | 0 | 1.64 | 1.60 | 3.84 | 4.19 | 5.84 |
| 5.05 | 0.73 | 0.90 | 0.83 | 0.59 | 0.39 | 0 | 2.45 | 1.78 | 2.04 | 0 | 1.57 | 1.86 | 3.35 | 2.87 | 5.44 |
| 5.15 | 0.83 | 1.30 | 1.12 | 0.80 | 0.69 | 0 | 1.51 | 1.76 | 1.74 | 0 | 1.78 | 1.74 | 2.46 | 1.56 | 3.75 |
| 5.25 | 0.99 | 1.77 | 1.37 | 1.09 | 1.03 | 0 | 0.95 | 1.91 | 0.93 | 0 | 1.07 | 1.20 | 1.54 | 0.66 | 1.92 |
| 5.35 | 1.04 | 2.00 | 1.61 | 1.42 | 1.40 | 0 | 0.72 | 2.02 | 0.53 | 0 | 0.97 | 0.61 | 1.07 | 0.28 | 0.90 |
| 5.45 | 1.08 | 2.21 | 1.67 | 1.65 | 1.60 | 0 | 0.50 | 1.95 | 0.48 | 0 | 1.07 | 0.48 | 0.70 | 0.07 | 0.17 |
| 5.55 | 1.11 | 2.39 | 1.90 | 1.66 | 1.63 | 0 | 0.58 | 1.84 | 0.50 | 0 | 0.76 | 0.58 | 0.45 | 0.03 | 0.12 |
| 5.65 | 1.12 | 2.45 | 2.00 | 1.46 | 1.49 | 0 | 0.47 | 1.52 | 0.71 | 0 | 0.74 | 1.07 | 0.28 | 0.01 | 0.03 |
| 5.75 | 1.08 | 2.13 | 1.76 | 1.22 | 1.23 | 0 | 0.59 | 1.21 | 0.59 | 0 | 0.53 | 0.77 | 0.21 | 0.06 | 0 |
| 5.85 | 1.04 | 1.77 | 1.39 | 1.07 | 1.09 | 0.06 | 0.60 | 0.94 | 0.64 | 0 | 0.70 | 1.49 | 0.25 | 0.11 | 0 |
| 5.95 | 1.00 | 1.27 | 1.04 | 1.02 | 1.10 | 0.08 | 0.34 | 0.73 | 0.45 | 0 | 0.63 | 1.18 | 0.36 | 0.19 | 0 |

At 450 K:

| r (Å) | Cl–Cl | Cl–Mn | Cl–Co | Cl–Sr | Cl–Eu | Mn–Mn | Mn–Co | Mn–Sr | Mn–Eu | Co–Co | Co–Sr | Co–Eu | Sr–Sr | Sr–Eu | Eu–Eu |
| --- | --- | --- | --- | --- | --- | --- | --- | --- | --- | --- | --- | --- | --- | --- | --- |
| 2.15 | 0 | 0.02 | 0.81 | 0 | 0 | 0 | 0 | 0 | 0 | 0 | 0 | 0 | 0 | 0 | 0 |
| 2.25 | 0 | 0.80 | 4.20 | 0 | 0 | 0 | 0 | 0 | 0 | 0 | 0 | 0 | 0 | 0 | 0 |
| 2.35 | 0 | 4.93 | 7.80 | 0 | 0 | 0 | 0 | 0 | 0 | 0 | 0 | 0 | 0 | 0 | 0 |
| 2.45 | 0 | 7.48 | 7.03 | 0 | 0 | 0 | 0 | 0 | 0 | 0 | 0 | 0 | 0 | 0 | 0 |
| 2.55 | 0 | 6.32 | 4.50 | 0.02 | 0.01 | 0 | 0 | 0 | 0 | 0 | 0 | 0 | 0 | 0 | 0 |
| 2.65 | 0 | 3.76 | 1.88 | 0.39 | 0.44 | 0 | 0 | 0 | 0 | 0 | 0 | 0 | 0 | 0 | 0 |
| 2.75 | 0 | 2.05 | 1.14 | 2.01 | 2.18 | 0 | 0 | 0 | 0 | 0 | 0 | 0 | 0 | 0 | 0 |
| 2.85 | 0 | 1.10 | 0.58 | 4.47 | 4.88 | 0 | 0 | 0 | 0 | 0 | 0 | 0 | 0 | 0 | 0 |
| 2.95 | 0.02 | 0.69 | 0.37 | 5.67 | 6.10 | 0 | 0 | 0 | 0 | 0 | 0 | 0 | 0 | 0 | 0 |
| 3.05 | 0.15 | 0.39 | 0.24 | 5.00 | 4.87 | 0 | 0 | 0 | 0 | 0 | 0 | 0 | 0 | 0 | 0 |
| 3.15 | 0.60 | 0.28 | 0.20 | 3.70 | 3.16 | 0.09 | 0.48 | 0 | 0 | 0 | 0 | 0 | 0 | 0 | 0 |
| 3.25 | 1.45 | 0.16 | 0.18 | 2.39 | 1.95 | 0.18 | 0.62 | 0 | 0 | 0 | 0 | 0 | 0 | 0 | 0 |
| 3.35 | 2.47 | 0.13 | 0.18 | 1.55 | 1.19 | 1.10 | 1.86 | 0 | 0 | 0 | 0 | 0 | 0 | 0 | 0 |
| 3.45 | 3.32 | 0.10 | 0.19 | 1.04 | 0.88 | 2.06 | 2.85 | 0.04 | 0 | 0 | 0.08 | 0 | 0 | 0 | 0 |
| 3.55 | 3.44 | 0.10 | 0.17 | 0.72 | 0.79 | 4.51 | 6.01 | 0.11 | 0 | 0 | 0.30 | 0.05 | 0 | 0 | 0 |
| 3.65 | 3.12 | 0.10 | 0.17 | 0.49 | 0.52 | 6.26 | 5.84 | 0.56 | 0.05 | 0 | 0.85 | 0.14 | 0 | 0 | 0 |
| 3.75 | 2.39 | 0.19 | 0.22 | 0.35 | 0.46 | 5.53 | 4.58 | 0.77 | 0.13 | 0 | 1.30 | 0.58 | 0 | 0 | 0 |
| 3.85 | 1.75 | 0.25 | 0.26 | 0.26 | 0.49 | 2.63 | 3.65 | 1.36 | 0.32 | 0 | 2.07 | 0.77 | 0.06 | 0 | 0 |
| 3.95 | 1.23 | 0.31 | 0.30 | 0.20 | 0.34 | 2.01 | 3.16 | 2.15 | 0.63 | 0 | 2.69 | 1.70 | 0.12 | 0.06 | 0 |
| 4.05 | 0.87 | 0.44 | 0.51 | 0.16 | 0.31 | 0.70 | 2.42 | 2.95 | 0.77 | 0 | 2.84 | 1.73 | 0.41 | 0.19 | 0.03 |
| 4.15 | 0.68 | 0.56 | 0.64 | 0.17 | 0.26 | 0.17 | 3.08 | 2.64 | 1.27 | 0 | 2.15 | 1.91 | 0.81 | 0.39 | 0.10 |
| 4.25 | 0.51 | 0.68 | 0.76 | 0.19 | 0.35 | 0.31 | 2.73 | 2.18 | 0.93 | 0 | 1.65 | 1.23 | 1.28 | 0.94 | 0.28 |
| 4.35 | 0.48 | 0.64 | 0.89 | 0.23 | 0.36 | 0.15 | 2.71 | 1.49 | 0.67 | 0 | 1.47 | 0.83 | 1.79 | 1.39 | 1.29 |
| 4.45 | 0.48 | 0.66 | 0.92 | 0.34 | 0.40 | 0.19 | 2.50 | 1.19 | 0.56 | 0 | 0.88 | 0.44 | 2.28 | 2.08 | 2.00 |
| 4.55 | 0.48 | 0.66 | 0.99 | 0.40 | 0.44 | 0.41 | 2.43 | 0.76 | 0.59 | 0 | 1.07 | 0.30 | 2.57 | 2.55 | 3.62 |
| 4.65 | 0.51 | 0.61 | 0.90 | 0.43 | 0.43 | 0.22 | 1.76 | 0.71 | 1.08 | 0 | 1.21 | 0.29 | 2.86 | 3.46 | 5.33 |
| 4.75 | 0.55 | 0.64 | 0.85 | 0.48 | 0.39 | 0.25 | 1.47 | 0.83 | 2.00 | 0 | 1.43 | 0.53 | 3.08 | 3.75 | 5.77 |
| 4.85 | 0.61 | 0.66 | 0.68 | 0.52 | 0.40 | 0.32 | 2.38 | 1.00 | 2.59 | 0 | 1.69 | 0.75 | 3.75 | 4.17 | 5.50 |
| 4.95 | 0.67 | 0.76 | 0.73 | 0.57 | 0.39 | 0.35 | 2.17 | 1.28 | 2.49 | 0 | 1.55 | 1.29 | 3.76 | 3.91 | 4.68 |
| 5.05 | 0.75 | 0.91 | 0.82 | 0.65 | 0.50 | 0.11 | 2.35 | 1.52 | 2.49 | 0 | 1.76 | 1.38 | 3.37 | 3.15 | 4.83 |
| 5.15 | 0.82 | 1.23 | 1.10 | 0.84 | 0.69 | 0.07 | 1.29 | 1.81 | 1.88 | 0 | 1.79 | 1.74 | 2.52 | 2.08 | 3.31 |
| 5.25 | 0.90 | 1.55 | 1.40 | 1.01 | 0.93 | 0.17 | 1.21 | 1.79 | 1.43 | 0 | 1.41 | 1.61 | 1.84 | 1.14 | 2.28 |
| 5.35 | 1.03 | 1.93 | 1.59 | 1.24 | 1.20 | 0 | 0.80 | 1.76 | 0.61 | 0 | 1.25 | 1.08 | 1.17 | 0.59 | 1.42 |
| 5.45 | 1.10 | 2.22 | 1.81 | 1.42 | 1.36 | 0 | 0.42 | 1.80 | 0.50 | 0 | 1.11 | 1.15 | 0.81 | 0.32 | 0.72 |
| 5.55 | 1.08 | 2.30 | 1.99 | 1.52 | 1.46 | 0 | 0.49 | 1.51 | 0.48 | 0 | 0.88 | 0.90 | 0.56 | 0.16 | 0.40 |
| 5.65 | 1.08 | 2.32 | 2.12 | 1.46 | 1.45 | 0.06 | 0.56 | 1.48 | 0.34 | 0 | 0.71 | 0.83 | 0.34 | 0.11 | 0.16 |
| 5.75 | 1.07 | 2.13 | 1.83 | 1.34 | 1.32 | 0.03 | 0.37 | 1.16 | 0.32 | 0 | 0.62 | 1.15 | 0.31 | 0.10 | 0.08 |
| 5.85 | 1.03 | 1.72 | 1.47 | 1.18 | 1.28 | 0.11 | 0.31 | 0.93 | 0.41 | 0 | 0.43 | 1.07 | 0.28 | 0.22 | 0 |
| 5.95 | 0.98 | 1.29 | 1.17 | 1.12 | 1.09 | 0.03 | 0.21 | 0.66 | 0.52 | 0 | 0.39 | 0.73 | 0.33 | 0.30 | 0 |

At 575 K:

| r (Å) | Cl–Cl | Cl–Mn | Cl–Co | Cl–Sr | Cl–Eu | Mn–Mn | Mn–Co | Mn–Sr | Mn–Eu | Co–Co | Co–Sr | Co–Eu | Sr–Sr | Sr–Eu | Eu–Eu |
| --- | --- | --- | --- | --- | --- | --- | --- | --- | --- | --- | --- | --- | --- | --- | --- |
| 2.15 | 0 | 0.07 | 0.94 | 0 | 0 | 0 | 0 | 0 | 0 | 0 | 0 | 0 | 0 | 0 | 0 |
| 2.25 | 0 | 1.10 | 4.40 | 0 | 0 | 0 | 0 | 0 | 0 | 0 | 0 | 0 | 0 | 0 | 0 |
| 2.35 | 0 | 4.71 | 8.04 | 0 | 0 | 0 | 0 | 0 | 0 | 0 | 0 | 0 | 0 | 0 | 0 |
| 2.45 | 0 | 7.49 | 6.87 | 0 | 0 | 0 | 0 | 0 | 0 | 0 | 0 | 0 | 0 | 0 | 0 |
| 2.55 | 0 | 6.12 | 4.46 | 0.04 | 0.03 | 0 | 0 | 0 | 0 | 0 | 0 | 0 | 0 | 0 | 0 |
| 2.65 | 0 | 3.67 | 2.27 | 0.49 | 0.54 | 0 | 0 | 0 | 0 | 0 | 0 | 0 | 0 | 0 | 0 |
| 2.75 | 0 | 2.11 | 1.07 | 2.06 | 2.23 | 0 | 0 | 0 | 0 | 0 | 0 | 0 | 0 | 0 | 0 |
| 2.85 | 0.01 | 1.31 | 0.67 | 4.41 | 4.68 | 0 | 0 | 0 | 0 | 0 | 0 | 0 | 0 | 0 | 0 |
| 2.95 | 0.03 | 0.66 | 0.45 | 5.37 | 5.47 | 0 | 0 | 0 | 0 | 0 | 0 | 0 | 0 | 0 | 0 |
| 3.05 | 0.20 | 0.35 | 0.23 | 4.97 | 4.52 | 0 | 0.10 | 0 | 0 | 0 | 0 | 0 | 0 | 0 | 0 |
| 3.15 | 0.65 | 0.27 | 0.26 | 3.67 | 3.42 | 0 | 0.77 | 0 | 0 | 0 | 0 | 0 | 0 | 0 | 0 |
| 3.25 | 1.48 | 0.17 | 0.12 | 2.39 | 2.30 | 0.28 | 1.27 | 0 | 0 | 0 | 0 | 0 | 0 | 0 | 0 |
| 3.35 | 2.39 | 0.18 | 0.12 | 1.54 | 1.46 | 1.11 | 3.08 | 0 | 0 | 0 | 0 | 0 | 0 | 0 | 0 |
| 3.45 | 3.07 | 0.19 | 0.13 | 0.98 | 0.98 | 1.38 | 5.57 | 0.05 | 0 | 0 | 0.11 | 0.11 | 0 | 0 | 0 |
| 3.55 | 3.15 | 0.11 | 0.12 | 0.66 | 0.79 | 2.61 | 5.26 | 0.08 | 0.05 | 0 | 0.36 | 0.05 | 0 | 0.01 | 0 |
| 3.65 | 2.89 | 0.10 | 0.16 | 0.49 | 0.65 | 2.75 | 7.17 | 0.34 | 0.07 | 0 | 0.94 | 0.39 | 0 | 0 | 0 |
| 3.75 | 2.38 | 0.18 | 0.08 | 0.39 | 0.54 | 2.94 | 5.57 | 0.84 | 0.21 | 0 | 1.74 | 0.96 | 0.02 | 0.01 | 0 |
| 3.85 | 1.89 | 0.22 | 0.15 | 0.28 | 0.47 | 3.19 | 3.83 | 1.67 | 0.26 | 0 | 2.23 | 1.12 | 0.05 | 0.02 | 0 |
| 3.95 | 1.38 | 0.27 | 0.18 | 0.26 | 0.37 | 1.79 | 2.41 | 1.82 | 0.64 | 0 | 2.14 | 2.43 | 0.14 | 0.08 | 0 |
| 4.05 | 1.03 | 0.44 | 0.30 | 0.23 | 0.35 | 0.82 | 2.75 | 2.37 | 0.80 | 0 | 2.35 | 1.88 | 0.35 | 0.25 | 0.05 |
| 4.15 | 0.81 | 0.49 | 0.43 | 0.26 | 0.28 | 0.73 | 1.90 | 2.36 | 1.06 | 0 | 1.68 | 2.17 | 0.94 | 0.39 | 0.50 |
| 4.25 | 0.64 | 0.64 | 0.61 | 0.26 | 0.27 | 0.70 | 2.14 | 2.08 | 0.75 | 0 | 1.26 | 2.07 | 1.48 | 0.74 | 0.88 |
| 4.35 | 0.56 | 0.78 | 0.68 | 0.30 | 0.31 | 0.86 | 1.88 | 1.65 | 1.07 | 0 | 1.09 | 1.53 | 1.68 | 1.24 | 1.56 |
| 4.45 | 0.50 | 0.87 | 0.69 | 0.35 | 0.37 | 0.97 | 1.80 | 1.36 | 0.94 | 0 | 0.93 | 0.85 | 2.24 | 1.79 | 2.20 |
| 4.55 | 0.51 | 0.81 | 0.98 | 0.40 | 0.38 | 1.30 | 2.10 | 1.06 | 1.15 | 0 | 0.93 | 0.59 | 2.23 | 2.54 | 3.04 |
| 4.65 | 0.52 | 0.79 | 0.80 | 0.44 | 0.43 | 1.25 | 1.96 | 0.80 | 1.31 | 0 | 0.86 | 0.63 | 2.80 | 3.04 | 3.78 |
| 4.75 | 0.55 | 0.72 | 0.90 | 0.54 | 0.40 | 1.58 | 2.31 | 0.81 | 1.89 | 0 | 1.02 | 0.68 | 3.13 | 3.51 | 4.23 |
| 4.85 | 0.58 | 0.77 | 0.75 | 0.54 | 0.44 | 1.64 | 1.68 | 0.85 | 2.47 | 0 | 1.42 | 0.38 | 3.18 | 3.68 | 4.66 |
| 4.95 | 0.62 | 0.80 | 0.80 | 0.58 | 0.49 | 1.18 | 1.69 | 1.17 | 2.46 | 0 | 1.51 | 1.05 | 3.33 | 3.73 | 5.23 |
| 5.05 | 0.68 | 0.87 | 1.08 | 0.71 | 0.57 | 0.87 | 1.10 | 1.58 | 2.55 | 0 | 1.99 | 0.88 | 3.04 | 2.72 | 4.39 |
| 5.15 | 0.74 | 1.08 | 1.30 | 0.88 | 0.73 | 0.62 | 0.80 | 1.73 | 2.17 | 0 | 1.96 | 1.33 | 2.67 | 2.39 | 4.26 |
| 5.25 | 0.83 | 1.23 | 1.56 | 0.99 | 0.89 | 0.35 | 0.74 | 2.01 | 1.65 | 0 | 1.64 | 1.63 | 2.19 | 1.60 | 2.93 |
| 5.35 | 0.94 | 1.61 | 1.79 | 1.13 | 1.12 | 0.30 | 0.37 | 1.97 | 0.85 | 0 | 1.26 | 1.69 | 1.65 | 1.01 | 2.04 |
| 5.45 | 1.05 | 1.92 | 1.96 | 1.28 | 1.28 | 0.32 | 0.29 | 1.73 | 0.67 | 0 | 0.97 | 1.73 | 1.18 | 0.70 | 1.30 |
| 5.55 | 1.13 | 2.01 | 2.32 | 1.39 | 1.35 | 0.03 | 0.47 | 1.40 | 0.38 | 0 | 0.84 | 1.44 | 0.82 | 0.46 | 0.50 |
| 5.65 | 1.19 | 2.13 | 2.17 | 1.39 | 1.23 | 0.03 | 0.12 | 1.22 | 0.18 | 0 | 0.58 | 1.15 | 0.60 | 0.32 | 0.23 |
| 5.75 | 1.12 | 1.99 | 1.90 | 1.31 | 1.22 | 0.06 | 0.41 | 1.04 | 0.12 | 0 | 0.44 | 1.03 | 0.51 | 0.31 | 0.06 |
| 5.85 | 1.07 | 1.82 | 1.71 | 1.20 | 1.14 | 0.03 | 0.31 | 0.84 | 0.19 | 0 | 0.40 | 1.03 | 0.38 | 0.27 | 0.06 |
| 5.95 | 1.00 | 1.52 | 1.27 | 1.14 | 1.10 | 0.03 | 0.54 | 0.68 | 0.25 | 0 | 0.30 | 0.74 | 0.33 | 0.41 | 0.04 |

At 700 K:

| r (Å) | Cl–Cl | Cl–Mn | Cl–Co | Cl–Sr | Cl–Eu | Mn–Mn | Mn–Co | Mn–Sr | Mn–Eu | Co–Co | Co–Sr | Co–Eu | Sr–Sr | Sr–Eu | Eu–Eu |
| --- | --- | --- | --- | --- | --- | --- | --- | --- | --- | --- | --- | --- | --- | --- | --- |
| 2.05 | 0 | 0 | 0.09 | 0 | 0 | 0 | 0 | 0 | 0 | 0 | 0 | 0 | 0 | 0 | 0 |
| 2.15 | 0 | 0.11 | 1.59 | 0 | 0 | 0 | 0 | 0 | 0 | 0 | 0 | 0 | 0 | 0 | 0 |
| 2.25 | 0 | 1.48 | 5.35 | 0 | 0 | 0 | 0 | 0 | 0 | 0 | 0 | 0 | 0 | 0 | 0 |
| 2.35 | 0 | 4.94 | 7.28 | 0 | 0 | 0 | 0 | 0 | 0 | 0 | 0 | 0 | 0 | 0 | 0 |
| 2.45 | 0 | 6.67 | 6.09 | 0 | 0.01 | 0 | 0 | 0 | 0 | 0 | 0 | 0 | 0 | 0 | 0 |
| 2.55 | 0 | 5.81 | 3.31 | 0.10 | 0.11 | 0 | 0 | 0 | 0 | 0 | 0 | 0 | 0 | 0 | 0 |
| 2.65 | 0 | 3.71 | 1.77 | 0.73 | 0.78 | 0 | 0 | 0 | 0 | 0 | 0 | 0 | 0 | 0 | 0 |
| 2.75 | 0 | 2.20 | 1.07 | 2.23 | 2.47 | 0 | 0 | 0 | 0 | 0 | 0 | 0 | 0 | 0 | 0 |
| 2.85 | 0.01 | 1.41 | 0.77 | 4.32 | 4.44 | 0 | 0 | 0 | 0 | 0 | 0 | 0 | 0 | 0 | 0 |
| 2.95 | 0.06 | 0.77 | 0.51 | 5.15 | 5.01 | 0 | 0 | 0 | 0 | 0 | 0 | 0 | 0 | 0 | 0 |
| 3.05 | 0.29 | 0.50 | 0.30 | 4.49 | 4.39 | 0 | 0.31 | 0 | 0 | 0 | 0 | 0 | 0 | 0 | 0 |
| 3.15 | 0.77 | 0.33 | 0.35 | 3.34 | 3.36 | 0.10 | 0.39 | 0 | 0 | 0 | 0 | 0 | 0 | 0 | 0 |
| 3.25 | 1.50 | 0.28 | 0.36 | 2.41 | 2.39 | 0.27 | 1.37 | 0 | 0 | 0 | 0 | 0 | 0 | 0 | 0 |
| 3.35 | 2.24 | 0.19 | 0.27 | 1.65 | 1.55 | 0.34 | 2.16 | 0.03 | 0.03 | 0 | 0.06 | 0 | 0 | 0 | 0 |
| 3.45 | 2.80 | 0.16 | 0.31 | 1.09 | 1.15 | 1.63 | 3.67 | 0.15 | 0 | 0 | 0.08 | 0 | 0 | 0 | 0 |
| 3.55 | 3.05 | 0.10 | 0.26 | 0.80 | 0.93 | 3.55 | 6.32 | 0.13 | 0.08 | 0 | 0.26 | 0.20 | 0 | 0 | 0 |
| 3.65 | 2.81 | 0.17 | 0.27 | 0.58 | 0.68 | 3.79 | 5.47 | 0.46 | 0.07 | 0 | 0.51 | 0.58 | 0.01 | 0 | 0 |
| 3.75 | 2.40 | 0.14 | 0.36 | 0.49 | 0.50 | 4.64 | 5.55 | 0.86 | 0.28 | 0 | 1.15 | 0.83 | 0.01 | 0.02 | 0 |
| 3.85 | 1.88 | 0.23 | 0.36 | 0.38 | 0.39 | 2.83 | 4.13 | 1.39 | 0.50 | 0 | 1.46 | 1.84 | 0.07 | 0.04 | 0.03 |
| 3.95 | 1.46 | 0.28 | 0.38 | 0.32 | 0.35 | 2.62 | 2.74 | 1.91 | 0.68 | 0 | 2.14 | 1.95 | 0.16 | 0.17 | 0.05 |
| 4.05 | 1.10 | 0.34 | 0.53 | 0.25 | 0.36 | 1.96 | 2.61 | 2.57 | 0.79 | 0 | 1.86 | 2.21 | 0.45 | 0.19 | 0.03 |
| 4.15 | 0.88 | 0.46 | 0.58 | 0.27 | 0.27 | 0.91 | 2.66 | 2.18 | 1.09 | 0 | 2.28 | 1.92 | 0.80 | 0.49 | 0.40 |
| 4.25 | 0.68 | 0.59 | 0.63 | 0.29 | 0.32 | 1.13 | 2.26 | 1.93 | 0.88 | 0 | 1.65 | 1.48 | 1.18 | 0.93 | 0.83 |
| 4.35 | 0.58 | 0.61 | 0.76 | 0.28 | 0.34 | 0.26 | 2.06 | 1.55 | 0.89 | 0 | 1.34 | 1.20 | 1.61 | 1.35 | 1.55 |
| 4.45 | 0.54 | 0.69 | 0.68 | 0.33 | 0.37 | 0.54 | 2.16 | 1.21 | 0.93 | 0 | 1.24 | 1.11 | 2.20 | 1.95 | 2.38 |
| 4.55 | 0.50 | 0.69 | 0.84 | 0.39 | 0.38 | 0.24 | 2.21 | 0.96 | 1.17 | 0 | 1.25 | 0.94 | 2.50 | 2.72 | 2.96 |
| 4.65 | 0.52 | 0.78 | 0.82 | 0.42 | 0.42 | 0.58 | 2.43 | 0.88 | 1.23 | 0 | 1.40 | 0.84 | 2.55 | 3.08 | 3.86 |
| 4.75 | 0.54 | 0.75 | 0.84 | 0.48 | 0.43 | 0.39 | 2.54 | 0.96 | 1.42 | 0 | 1.49 | 0.92 | 2.86 | 3.17 | 4.52 |
| 4.85 | 0.58 | 0.76 | 0.84 | 0.55 | 0.47 | 0.50 | 2.32 | 1.21 | 1.72 | 0 | 1.43 | 1.02 | 3.34 | 3.44 | 4.87 |
| 4.95 | 0.66 | 0.87 | 0.86 | 0.64 | 0.50 | 0.48 | 1.91 | 1.27 | 2.17 | 0 | 1.59 | 1.09 | 3.28 | 3.28 | 4.64 |
| 5.05 | 0.69 | 0.99 | 0.97 | 0.67 | 0.56 | 0.38 | 1.45 | 1.47 | 1.82 | 0 | 1.49 | 0.91 | 3.11 | 2.85 | 4.05 |
| 5.15 | 0.78 | 1.19 | 1.31 | 0.84 | 0.75 | 0.37 | 1.43 | 1.72 | 1.77 | 0 | 1.36 | 1.30 | 2.63 | 2.32 | 3.67 |
| 5.25 | 0.87 | 1.34 | 1.39 | 0.97 | 0.91 | 0.07 | 0.60 | 1.78 | 1.46 | 0 | 1.30 | 1.29 | 2.22 | 1.65 | 3.26 |
| 5.35 | 0.95 | 1.68 | 1.61 | 1.09 | 0.99 | 0.07 | 0.64 | 1.68 | 1.31 | 0 | 1.28 | 1.09 | 1.84 | 1.12 | 2.09 |
| 5.45 | 1.04 | 1.94 | 1.79 | 1.29 | 1.23 | 0.13 | 0.46 | 1.60 | 1.34 | 0 | 1.09 | 0.85 | 1.22 | 0.77 | 1.20 |
| 5.55 | 1.08 | 2.14 | 1.87 | 1.32 | 1.31 | 0.13 | 0.35 | 1.56 | 0.94 | 0 | 0.97 | 0.91 | 0.93 | 0.52 | 0.77 |
| 5.65 | 1.08 | 2.04 | 1.72 | 1.36 | 1.28 | 0 | 0.49 | 1.21 | 0.81 | 0 | 0.64 | 1.18 | 0.59 | 0.35 | 0.46 |
| 5.75 | 1.10 | 2.04 | 1.56 | 1.31 | 1.30 | 0.09 | 0.41 | 0.98 | 0.48 | 0 | 0.56 | 0.67 | 0.45 | 0.33 | 0.27 |
| 5.85 | 1.07 | 1.77 | 1.47 | 1.21 | 1.19 | 0.17 | 0.45 | 0.88 | 0.35 | 0 | 0.63 | 0.74 | 0.38 | 0.36 | 0.14 |
| 5.95 | 1.04 | 1.48 | 1.30 | 1.20 | 1.20 | 0.11 | 0.38 | 0.82 | 0.25 | 0 | 0.50 | 0.73 | 0.31 | 0.43 | 0.04 |

At 850 K:

| r (Å) | Cl–Cl | Cl–Mn | Cl–Co | Cl–Sr | Cl–Eu | Mn–Mn | Mn–Co | Mn–Sr | Mn–Eu | Co–Co | Co–Sr | Co–Eu | Sr–Sr | Sr–Eu | Eu–Eu |
| --- | --- | --- | --- | --- | --- | --- | --- | --- | --- | --- | --- | --- | --- | --- | --- |
| 2.05 | 0 | 0 | 0.15 | 0 | 0 | 0 | 0 | 0 | 0 | 0 | 0 | 0 | 0 | 0 | 0 |
| 2.15 | 0 | 0.19 | 2.05 | 0 | 0 | 0 | 0 | 0 | 0 | 0 | 0 | 0 | 0 | 0 | 0 |
| 2.25 | 0 | 1.67 | 6.27 | 0 | 0 | 0 | 0 | 0 | 0 | 0 | 0 | 0 | 0 | 0 | 0 |
| 2.35 | 0 | 4.80 | 7.05 | 0 | 0 | 0 | 0 | 0 | 0 | 0 | 0 | 0 | 0 | 0 | 0 |
| 2.45 | 0 | 6.43 | 4.76 | 0.02 | 0.01 | 0 | 0 | 0 | 0 | 0 | 0 | 0 | 0 | 0 | 0 |
| 2.55 | 0 | 5.50 | 3.27 | 0.19 | 0.16 | 0 | 0 | 0 | 0 | 0 | 0 | 0 | 0 | 0 | 0 |
| 2.65 | 0 | 3.76 | 1.97 | 0.97 | 0.99 | 0 | 0 | 0 | 0 | 0 | 0 | 0 | 0 | 0 | 0 |
| 2.75 | 0 | 2.23 | 1.14 | 2.77 | 2.78 | 0 | 0 | 0 | 0 | 0 | 0 | 0 | 0 | 0 | 0 |
| 2.85 | 0.03 | 1.32 | 0.80 | 3.88 | 4.31 | 0 | 0 | 0 | 0 | 0 | 0 | 0 | 0 | 0 | 0 |
| 2.95 | 0.13 | 0.93 | 0.38 | 4.60 | 4.47 | 0 | 0.56 | 0 | 0 | 0 | 0 | 0 | 0 | 0 | 0 |
| 3.05 | 0.40 | 0.66 | 0.46 | 4.12 | 4.07 | 0.10 | 0.53 | 0 | 0 | 0 | 0 | 0 | 0 | 0 | 0 |
| 3.15 | 0.84 | 0.37 | 0.25 | 3.25 | 3.13 | 0.20 | 1.20 | 0 | 0 | 0 | 0 | 0 | 0 | 0 | 0 |
| 3.25 | 1.49 | 0.32 | 0.27 | 2.55 | 2.22 | 0.28 | 1.23 | 0.02 | 0 | 0 | 0 | 0 | 0 | 0 | 0 |
| 3.35 | 2.11 | 0.25 | 0.34 | 1.72 | 1.83 | 1.33 | 2.11 | 0.01 | 0 | 0 | 0.09 | 0 | 0 | 0 | 0 |
| 3.45 | 2.53 | 0.22 | 0.24 | 1.22 | 1.23 | 1.66 | 3.51 | 0.15 | 0.03 | 0 | 0.19 | 0.05 | 0 | 0 | 0 |
| 3.55 | 2.76 | 0.14 | 0.39 | 0.87 | 0.96 | 2.83 | 4.02 | 0.20 | 0.10 | 0 | 0.29 | 0.26 | 0 | 0 | 0 |
| 3.65 | 2.61 | 0.21 | 0.32 | 0.67 | 0.69 | 3.42 | 4.10 | 0.27 | 0.17 | 0 | 0.69 | 0.30 | 0.01 | 0.01 | 0 |
| 3.75 | 2.33 | 0.21 | 0.23 | 0.51 | 0.55 | 1.90 | 3.60 | 0.89 | 0.44 | 0 | 1.08 | 0.61 | 0.02 | 0.05 | 0 |
| 3.85 | 1.95 | 0.20 | 0.43 | 0.42 | 0.52 | 2.62 | 3.89 | 1.22 | 0.65 | 0 | 1.56 | 0.80 | 0.06 | 0.07 | 0 |
| 3.95 | 1.55 | 0.30 | 0.42 | 0.37 | 0.45 | 3.05 | 3.56 | 1.58 | 0.72 | 0 | 1.99 | 1.06 | 0.18 | 0.16 | 0.06 |
| 4.05 | 1.23 | 0.35 | 0.39 | 0.33 | 0.46 | 2.06 | 3.03 | 1.99 | 1.13 | 0 | 2.12 | 1.41 | 0.44 | 0.39 | 0.24 |
| 4.15 | 0.97 | 0.44 | 0.54 | 0.33 | 0.40 | 1.61 | 2.36 | 2.15 | 1.13 | 0 | 2.38 | 1.19 | 0.72 | 0.52 | 0.44 |
| 4.25 | 0.82 | 0.56 | 0.63 | 0.31 | 0.34 | 0.88 | 2.14 | 1.92 | 0.94 | 0 | 1.81 | 1.17 | 1.13 | 0.92 | 0.71 |
| 4.35 | 0.67 | 0.52 | 0.68 | 0.35 | 0.35 | 0.74 | 2.47 | 1.88 | 1.22 | 0 | 1.50 | 0.91 | 1.65 | 1.39 | 1.44 |
| 4.45 | 0.61 | 0.69 | 0.84 | 0.35 | 0.37 | 0.80 | 2.70 | 1.31 | 1.08 | 0 | 1.67 | 1.00 | 2.01 | 1.89 | 1.85 |
| 4.55 | 0.55 | 0.76 | 0.77 | 0.41 | 0.35 | 0.68 | 2.63 | 1.33 | 1.36 | 0 | 1.52 | 0.73 | 2.54 | 2.49 | 2.75 |
| 4.65 | 0.57 | 0.66 | 0.93 | 0.40 | 0.38 | 1.01 | 3.17 | 1.03 | 1.58 | 0 | 1.33 | 0.64 | 2.74 | 2.59 | 3.40 |
| 4.75 | 0.57 | 0.79 | 0.83 | 0.47 | 0.40 | 0.62 | 2.90 | 1.01 | 1.16 | 0 | 1.31 | 0.73 | 2.96 | 3.09 | 4.00 |
| 4.85 | 0.62 | 0.81 | 0.89 | 0.55 | 0.46 | 0.55 | 2.53 | 1.20 | 1.76 | 0 | 1.36 | 1.07 | 2.96 | 3.03 | 4.48 |
| 4.95 | 0.64 | 0.88 | 0.98 | 0.65 | 0.54 | 0.16 | 1.90 | 1.53 | 1.58 | 0 | 1.47 | 1.24 | 3.17 | 3.20 | 4.09 |
| 5.05 | 0.68 | 0.95 | 1.10 | 0.66 | 0.60 | 0.35 | 1.52 | 1.39 | 2.02 | 0 | 1.49 | 1.45 | 2.76 | 2.78 | 4.38 |
| 5.15 | 0.75 | 1.10 | 1.24 | 0.77 | 0.69 | 0.19 | 0.97 | 1.63 | 1.46 | 0 | 1.46 | 1.60 | 2.49 | 2.36 | 3.61 |
| 5.25 | 0.82 | 1.39 | 1.30 | 0.93 | 0.84 | 0.18 | 0.83 | 1.67 | 1.49 | 0 | 1.26 | 1.68 | 2.15 | 1.85 | 3.25 |
| 5.35 | 0.91 | 1.57 | 1.54 | 1.05 | 1.04 | 0.24 | 0.80 | 1.51 | 1.20 | 0 | 1.01 | 1.36 | 1.97 | 1.36 | 2.70 |
| 5.45 | 1.00 | 1.81 | 1.80 | 1.13 | 1.04 | 0.10 | 0.70 | 1.48 | 1.24 | 0 | 0.89 | 1.31 | 1.32 | 1.12 | 1.96 |
| 5.55 | 1.04 | 1.92 | 1.91 | 1.19 | 1.21 | 0.10 | 0.42 | 1.27 | 0.84 | 0 | 0.79 | 1.03 | 1.07 | 0.70 | 1.15 |
| 5.65 | 1.06 | 2.02 | 1.62 | 1.29 | 1.27 | 0.09 | 0.34 | 1.36 | 0.71 | 0 | 0.87 | 0.75 | 0.77 | 0.55 | 0.73 |
| 5.75 | 1.08 | 1.83 | 1.60 | 1.29 | 1.32 | 0.21 | 0.45 | 0.95 | 0.62 | 0 | 0.77 | 0.96 | 0.60 | 0.42 | 0.44 |
| 5.85 | 1.02 | 1.77 | 1.35 | 1.30 | 1.22 | 0.23 | 0.67 | 0.91 | 0.48 | 0 | 0.64 | 0.83 | 0.46 | 0.46 | 0.18 |
| 5.95 | 1.01 | 1.52 | 1.25 | 1.23 | 1.17 | 0.14 | 0.62 | 0.76 | 0.33 | 0.11 | 0.59 | 0.90 | 0.42 | 0.40 | 0.20 |

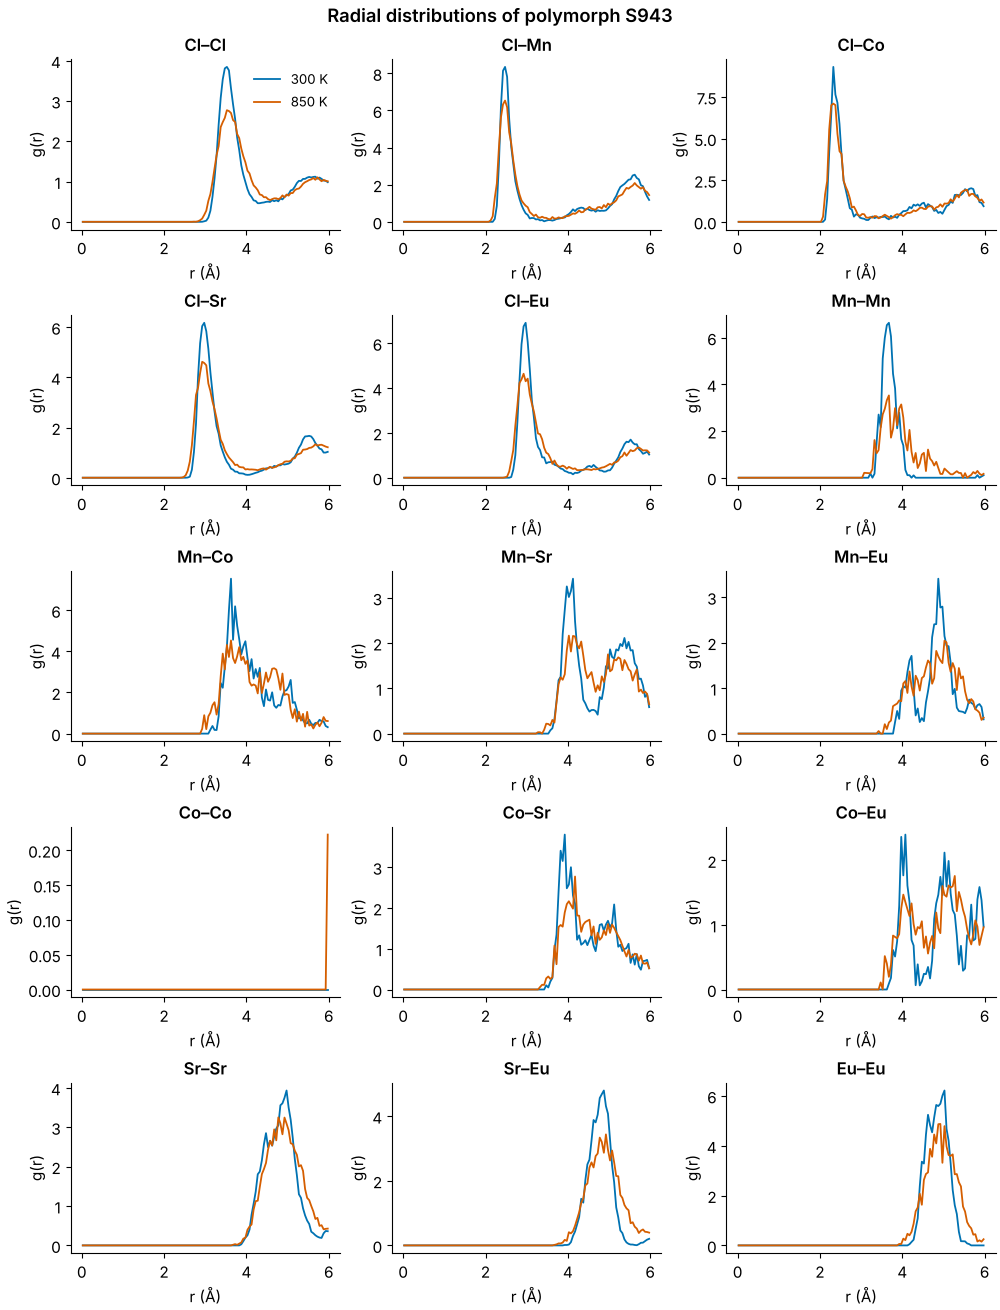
The radial distribution of each pair of elements in polymorph S943, at 300 and 850 K.

The number of neighbours is the integral of 4πr²ρ g(r) out to the minimum after the first peak, on the finer steps. A peak under 0.8 doesn't count, and a pair is left out unless g(r), smoothed, then falls to under 1 and under 0.6 of the peak within the range gathered.

| T (K) | Pair | Peak (Å) | Height | Minimum (Å) | Of the second round the first | Of the first round the second |
| --- | --- | --- | --- | --- | --- | --- |
| 300 | Cl–Cl | 3.53 | 3.8 | 4.35 | 9.56 | 9.56 |
| 450 | Cl–Cl | 3.53 | 3.4 | 4.45 | 9.77 | 9.77 |
| 575 | Cl–Cl | 3.58 | 3.2 | 4.55 | 10.07 | 10.07 |
| 700 | Cl–Cl | 3.53 | 3.1 | 4.60 | 10.17 | 10.17 |
| 850 | Cl–Cl | 3.53 | 2.8 | 4.60 | 10.06 | 10.06 |
| 300 | Cl–Mn | 2.48 | 8.3 | 3.45 | 0.50 | 5.95 |
| 450 | Cl–Mn | 2.48 | 7.5 | 3.60 | 0.50 | 6.01 |
| 575 | Cl–Mn | 2.48 | 7.8 | 3.60 | 0.50 | 5.98 |
| 700 | Cl–Mn | 2.48 | 7.2 | 3.55 | 0.50 | 5.96 |
| 850 | Cl–Mn | 2.48 | 6.5 | 3.60 | 0.49 | 5.94 |
| 300 | Cl–Co | 2.33 | 9.3 | 3.15 | 0.22 | 5.35 |
| 450 | Cl–Co | 2.33 | 8.0 | 3.60 | 0.24 | 5.86 |
| 575 | Cl–Co | 2.38 | 8.1 | 3.75 | 0.25 | 5.96 |
| 700 | Cl–Co | 2.33 | 7.8 | 3.60 | 0.24 | 5.81 |
| 850 | Cl–Co | 2.33 | 7.1 | 3.75 | 0.24 | 5.84 |
| 300 | Cl–Sr | 2.98 | 6.2 | 4.05 | 2.19 | 8.76 |
| 450 | Cl–Sr | 2.98 | 5.8 | 4.10 | 2.20 | 8.78 |
| 575 | Cl–Sr | 2.98 | 5.5 | 4.15 | 2.17 | 8.66 |
| 700 | Cl–Sr | 2.93 | 5.3 | 4.10 | 2.16 | 8.62 |
| 850 | Cl–Sr | 2.93 | 4.6 | 4.25 | 2.20 | 8.79 |
| 300 | Cl–Eu | 2.98 | 6.9 | 4.15 | 1.13 | 9.01 |
| 450 | Cl–Eu | 2.93 | 6.3 | 4.10 | 1.11 | 8.86 |
| 575 | Cl–Eu | 2.98 | 5.5 | 4.25 | 1.14 | 9.11 |
| 700 | Cl–Eu | 2.93 | 5.1 | 4.20 | 1.12 | 8.96 |
| 850 | Cl–Eu | 2.93 | 4.6 | 4.35 | 1.15 | 9.19 |
| 300 | Mn–Mn | 3.68 | 6.6 | 4.45 | 1.00 | 1.00 |
| 450 | Mn–Mn | 3.62 | 6.3 | 5.45 | 1.07 | 1.07 |
| 575 | Mn–Mn | 3.83 | 3.4 | 4.30 | 0.68 | 0.68 |
| 700 | Mn–Mn | 3.73 | 5.0 | 5.70 | 1.14 | 1.14 |
| 575 | Mn–Co | 3.62 | 7.5 | 5.70 | 1.29 | 2.57 |
| 700 | Mn–Co | 3.73 | 6.7 | 5.55 | 1.34 | 2.67 |
| 300 | Mn–Sr | 4.12 | 3.4 | 4.65 | 2.20 | 0.73 |
| 450 | Mn–Sr | 4.08 | 3.1 | 4.65 | 2.27 | 0.76 |
| 575 | Mn–Sr | 4.08 | 2.4 | 4.75 | 2.34 | 0.78 |
| 700 | Mn–Sr | 4.08 | 2.6 | 4.70 | 2.20 | 0.73 |
| 300 | Mn–Eu | 4.23 | 1.7 | 4.45 | 0.38 | 0.26 |
| 450 | Mn–Eu | 4.12 | 1.3 | 4.50 | 0.37 | 0.25 |
| 575 | Mn–Eu | 4.93 | 2.7 | 5.75 | 2.17 | 1.44 |
| 450 | Co–Sr | 4.03 | 3.3 | 4.50 | 2.14 | 0.36 |
| 575 | Co–Sr | 3.88 | 2.6 | 4.60 | 2.05 | 0.34 |
| 300 | Co–Eu | 4.08 | 2.4 | 4.45 | 0.50 | 0.17 |
| 450 | Co–Eu | 4.12 | 2.4 | 4.65 | 0.68 | 0.23 |
| 575 | Co–Eu | 4.23 | 2.7 | 4.85 | 1.08 | 0.36 |
| 700 | Co–Eu | 4.08 | 2.9 | 4.65 | 0.98 | 0.33 |
| 850 | Co–Eu | 4.03 | 1.5 | 4.65 | 0.65 | 0.22 |
| 300 | Sr–Sr | 4.98 | 3.9 | 5.80 | 6.35 | 6.35 |
| 450 | Sr–Sr | 4.98 | 3.9 | 5.85 | 6.41 | 6.41 |
| 300 | Sr–Eu | 4.88 | 4.8 | 5.65 | 2.83 | 5.67 |
| 450 | Sr–Eu | 4.88 | 4.2 | 5.70 | 2.84 | 5.68 |
| 575 | Sr–Eu | 4.93 | 3.8 | 5.80 | 2.86 | 5.73 |
| 700 | Sr–Eu | 4.88 | 3.6 | 5.75 | 2.83 | 5.66 |
| 300 | Eu–Eu | 5.03 | 6.2 | 5.80 | 4.00 | 4.00 |

### Vibrational spectra

Each element's spectrum is the power of the Fourier transform of its velocities, in overlapping windows of 4 ps, with the frequencies corrected for the time step. For comparison the 864 harmonic modes of the same box were found at 0 K by finite displacements, up to 10.3 THz, and none is imaginary beyond 0.3i THz. The difference between the two is from expansion and anharmonic motion.

The spectrum of Cl in 1/THz, smoothed by a Gaussian of σ = 0.15 THz, up to 11.6 THz and without the empty rows:

| THz | Harmonic | 300 K | 450 K | 575 K | 700 K | 850 K |
| --- | --- | --- | --- | --- | --- | --- |
| 0.12 | 0.004 | 0.001 | 0.002 | 0.002 | 0.003 | 0.004 |
| 0.38 | 0.002 | 0.005 | 0.007 | 0.008 | 0.009 | 0.014 |
| 0.62 | 0.014 | 0.016 | 0.020 | 0.022 | 0.025 | 0.032 |
| 0.88 | 0.036 | 0.032 | 0.036 | 0.044 | 0.046 | 0.052 |
| 1.12 | 0.045 | 0.046 | 0.051 | 0.060 | 0.061 | 0.068 |
| 1.38 | 0.051 | 0.057 | 0.063 | 0.073 | 0.073 | 0.082 |
| 1.62 | 0.064 | 0.069 | 0.074 | 0.088 | 0.085 | 0.094 |
| 1.88 | 0.072 | 0.080 | 0.086 | 0.098 | 0.097 | 0.107 |
| 2.12 | 0.080 | 0.093 | 0.099 | 0.109 | 0.112 | 0.120 |
| 2.38 | 0.091 | 0.109 | 0.115 | 0.123 | 0.126 | 0.134 |
| 2.62 | 0.104 | 0.124 | 0.129 | 0.135 | 0.140 | 0.146 |
| 2.88 | 0.118 | 0.141 | 0.143 | 0.148 | 0.155 | 0.156 |
| 3.12 | 0.161 | 0.159 | 0.160 | 0.162 | 0.166 | 0.163 |
| 3.38 | 0.185 | 0.169 | 0.170 | 0.171 | 0.174 | 0.167 |
| 3.62 | 0.185 | 0.175 | 0.171 | 0.179 | 0.177 | 0.174 |
| 3.88 | 0.174 | 0.178 | 0.173 | 0.185 | 0.180 | 0.184 |
| 4.12 | 0.171 | 0.184 | 0.179 | 0.184 | 0.183 | 0.184 |
| 4.38 | 0.189 | 0.192 | 0.182 | 0.183 | 0.182 | 0.179 |
| 4.62 | 0.192 | 0.192 | 0.183 | 0.183 | 0.180 | 0.174 |
| 4.88 | 0.188 | 0.187 | 0.186 | 0.182 | 0.179 | 0.172 |
| 5.12 | 0.188 | 0.180 | 0.184 | 0.179 | 0.178 | 0.172 |
| 5.38 | 0.199 | 0.169 | 0.176 | 0.175 | 0.174 | 0.171 |
| 5.62 | 0.160 | 0.164 | 0.172 | 0.169 | 0.167 | 0.164 |
| 5.88 | 0.175 | 0.167 | 0.170 | 0.160 | 0.155 | 0.151 |
| 6.12 | 0.182 | 0.166 | 0.162 | 0.151 | 0.144 | 0.137 |
| 6.38 | 0.176 | 0.157 | 0.149 | 0.138 | 0.130 | 0.119 |
| 6.62 | 0.174 | 0.144 | 0.134 | 0.118 | 0.112 | 0.100 |
| 6.88 | 0.151 | 0.125 | 0.115 | 0.095 | 0.094 | 0.085 |
| 7.12 | 0.125 | 0.101 | 0.093 | 0.076 | 0.077 | 0.073 |
| 7.38 | 0.076 | 0.077 | 0.074 | 0.063 | 0.065 | 0.062 |
| 7.62 | 0.033 | 0.061 | 0.062 | 0.056 | 0.056 | 0.054 |
| 7.88 | 0.036 | 0.052 | 0.053 | 0.049 | 0.048 | 0.046 |
| 8.12 | 0.052 | 0.044 | 0.045 | 0.041 | 0.041 | 0.040 |
| 8.38 | 0.045 | 0.035 | 0.037 | 0.032 | 0.034 | 0.034 |
| 8.62 | 0.031 | 0.028 | 0.029 | 0.027 | 0.029 | 0.029 |
| 8.88 | 0.014 | 0.023 | 0.021 | 0.024 | 0.025 | 0.025 |
| 9.12 | 0.010 | 0.021 | 0.017 | 0.020 | 0.020 | 0.022 |
| 9.38 | 0.001 | 0.018 | 0.015 | 0.016 | 0.016 | 0.018 |
| 9.62 | 0.000 | 0.013 | 0.012 | 0.012 | 0.013 | 0.014 |
| 9.88 | 0.007 | 0.009 | 0.008 | 0.009 | 0.011 | 0.011 |
| 10.12 | 0.023 | 0.006 | 0.006 | 0.007 | 0.009 | 0.009 |
| 10.38 | 0.013 | 0.004 | 0.004 | 0.005 | 0.007 | 0.007 |
| 10.62 | 0.001 | 0.003 | 0.004 | 0.004 | 0.005 | 0.006 |
| 10.88 | 0.000 | 0.002 | 0.003 | 0.004 | 0.004 | 0.005 |
| 11.12 | 0.000 | 0.002 | 0.003 | 0.003 | 0.003 | 0.004 |
| 11.38 | 0.000 | 0.002 | 0.002 | 0.002 | 0.003 | 0.004 |
| 11.62 | 0.000 | 0.001 | 0.002 | 0.002 | 0.003 | 0.003 |

The spectrum of Mn in 1/THz, smoothed by a Gaussian of σ = 0.15 THz, up to 11.6 THz and without the empty rows:

| THz | Harmonic | 300 K | 450 K | 575 K | 700 K | 850 K |
| --- | --- | --- | --- | --- | --- | --- |
| 0.12 | 0.007 | 0.003 | 0.006 | 0.007 | 0.010 | 0.009 |
| 0.38 | 0.009 | 0.009 | 0.012 | 0.018 | 0.020 | 0.022 |
| 0.62 | 0.061 | 0.027 | 0.031 | 0.041 | 0.046 | 0.048 |
| 0.88 | 0.097 | 0.059 | 0.060 | 0.074 | 0.076 | 0.082 |
| 1.12 | 0.099 | 0.091 | 0.086 | 0.096 | 0.096 | 0.110 |
| 1.38 | 0.098 | 0.113 | 0.109 | 0.116 | 0.117 | 0.125 |
| 1.62 | 0.100 | 0.126 | 0.128 | 0.143 | 0.141 | 0.140 |
| 1.88 | 0.114 | 0.136 | 0.137 | 0.156 | 0.156 | 0.165 |
| 2.12 | 0.134 | 0.146 | 0.150 | 0.162 | 0.166 | 0.175 |
| 2.38 | 0.132 | 0.163 | 0.174 | 0.170 | 0.171 | 0.169 |
| 2.62 | 0.134 | 0.184 | 0.189 | 0.179 | 0.180 | 0.172 |
| 2.88 | 0.164 | 0.204 | 0.194 | 0.188 | 0.200 | 0.182 |
| 3.12 | 0.217 | 0.223 | 0.205 | 0.193 | 0.208 | 0.184 |
| 3.38 | 0.243 | 0.221 | 0.204 | 0.191 | 0.198 | 0.184 |
| 3.62 | 0.248 | 0.189 | 0.190 | 0.182 | 0.188 | 0.190 |
| 3.88 | 0.163 | 0.163 | 0.171 | 0.169 | 0.175 | 0.183 |
| 4.12 | 0.128 | 0.148 | 0.144 | 0.152 | 0.154 | 0.162 |
| 4.38 | 0.136 | 0.129 | 0.124 | 0.134 | 0.130 | 0.136 |
| 4.62 | 0.108 | 0.112 | 0.111 | 0.113 | 0.108 | 0.111 |
| 4.88 | 0.096 | 0.095 | 0.098 | 0.093 | 0.091 | 0.096 |
| 5.12 | 0.082 | 0.076 | 0.088 | 0.081 | 0.080 | 0.085 |
| 5.38 | 0.058 | 0.063 | 0.078 | 0.074 | 0.072 | 0.078 |
| 5.62 | 0.040 | 0.058 | 0.069 | 0.073 | 0.067 | 0.074 |
| 5.88 | 0.043 | 0.059 | 0.065 | 0.071 | 0.064 | 0.072 |
| 6.12 | 0.049 | 0.062 | 0.061 | 0.073 | 0.066 | 0.070 |
| 6.38 | 0.051 | 0.069 | 0.066 | 0.080 | 0.068 | 0.069 |
| 6.62 | 0.069 | 0.081 | 0.078 | 0.084 | 0.072 | 0.072 |
| 6.88 | 0.095 | 0.084 | 0.089 | 0.086 | 0.082 | 0.074 |
| 7.12 | 0.106 | 0.080 | 0.092 | 0.091 | 0.093 | 0.077 |
| 7.38 | 0.080 | 0.086 | 0.091 | 0.094 | 0.092 | 0.079 |
| 7.62 | 0.073 | 0.105 | 0.096 | 0.095 | 0.085 | 0.077 |
| 7.88 | 0.134 | 0.117 | 0.104 | 0.088 | 0.079 | 0.073 |
| 8.12 | 0.206 | 0.108 | 0.098 | 0.074 | 0.070 | 0.066 |
| 8.38 | 0.182 | 0.089 | 0.086 | 0.059 | 0.058 | 0.056 |
| 8.62 | 0.103 | 0.072 | 0.070 | 0.048 | 0.050 | 0.048 |
| 8.88 | 0.025 | 0.059 | 0.049 | 0.044 | 0.045 | 0.040 |
| 9.12 | 0.018 | 0.049 | 0.037 | 0.039 | 0.037 | 0.033 |
| 9.38 | 0.001 | 0.037 | 0.031 | 0.030 | 0.028 | 0.029 |
| 9.62 | 0.000 | 0.024 | 0.023 | 0.023 | 0.024 | 0.026 |
| 9.88 | 0.013 | 0.015 | 0.016 | 0.017 | 0.020 | 0.022 |
| 10.12 | 0.046 | 0.009 | 0.011 | 0.012 | 0.016 | 0.017 |
| 10.38 | 0.028 | 0.007 | 0.009 | 0.010 | 0.012 | 0.014 |
| 10.62 | 0.002 | 0.005 | 0.007 | 0.009 | 0.009 | 0.011 |
| 10.88 | 0.000 | 0.004 | 0.006 | 0.007 | 0.008 | 0.009 |
| 11.12 | 0.000 | 0.003 | 0.005 | 0.006 | 0.006 | 0.008 |
| 11.38 | 0.000 | 0.003 | 0.005 | 0.005 | 0.006 | 0.007 |
| 11.62 | 0.000 | 0.003 | 0.004 | 0.004 | 0.005 | 0.006 |

The spectrum of Co in 1/THz, smoothed by a Gaussian of σ = 0.15 THz, up to 11.6 THz and without the empty rows:

| THz | Harmonic | 300 K | 450 K | 575 K | 700 K | 850 K |
| --- | --- | --- | --- | --- | --- | --- |
| 0.12 | 0.007 | 0.019 | 0.012 | 0.012 | 0.026 | 0.020 |
| 0.38 | 0.001 | 0.028 | 0.023 | 0.021 | 0.046 | 0.040 |
| 0.62 | 0.011 | 0.050 | 0.047 | 0.043 | 0.081 | 0.069 |
| 0.88 | 0.048 | 0.087 | 0.077 | 0.082 | 0.117 | 0.097 |
| 1.12 | 0.069 | 0.119 | 0.102 | 0.111 | 0.145 | 0.117 |
| 1.38 | 0.080 | 0.141 | 0.121 | 0.132 | 0.164 | 0.138 |
| 1.62 | 0.088 | 0.155 | 0.141 | 0.158 | 0.164 | 0.153 |
| 1.88 | 0.119 | 0.161 | 0.153 | 0.161 | 0.156 | 0.165 |
| 2.12 | 0.156 | 0.162 | 0.155 | 0.157 | 0.149 | 0.181 |
| 2.38 | 0.152 | 0.163 | 0.161 | 0.164 | 0.166 | 0.192 |
| 2.62 | 0.181 | 0.172 | 0.174 | 0.173 | 0.190 | 0.191 |
| 2.88 | 0.203 | 0.184 | 0.187 | 0.182 | 0.191 | 0.182 |
| 3.12 | 0.201 | 0.176 | 0.189 | 0.178 | 0.178 | 0.165 |
| 3.38 | 0.227 | 0.160 | 0.185 | 0.177 | 0.164 | 0.157 |
| 3.62 | 0.228 | 0.149 | 0.171 | 0.172 | 0.149 | 0.161 |
| 3.88 | 0.146 | 0.133 | 0.151 | 0.156 | 0.130 | 0.152 |
| 4.12 | 0.113 | 0.117 | 0.139 | 0.148 | 0.116 | 0.136 |
| 4.38 | 0.155 | 0.114 | 0.122 | 0.140 | 0.100 | 0.119 |
| 4.62 | 0.145 | 0.112 | 0.106 | 0.126 | 0.084 | 0.101 |
| 4.88 | 0.123 | 0.097 | 0.099 | 0.107 | 0.079 | 0.088 |
| 5.12 | 0.091 | 0.079 | 0.087 | 0.090 | 0.077 | 0.078 |
| 5.38 | 0.074 | 0.070 | 0.077 | 0.081 | 0.071 | 0.069 |
| 5.62 | 0.054 | 0.065 | 0.081 | 0.074 | 0.064 | 0.069 |
| 5.88 | 0.069 | 0.061 | 0.085 | 0.068 | 0.059 | 0.068 |
| 6.12 | 0.076 | 0.064 | 0.080 | 0.068 | 0.057 | 0.064 |
| 6.38 | 0.078 | 0.071 | 0.082 | 0.069 | 0.058 | 0.062 |
| 6.62 | 0.108 | 0.078 | 0.086 | 0.072 | 0.059 | 0.060 |
| 6.88 | 0.197 | 0.087 | 0.085 | 0.073 | 0.058 | 0.059 |
| 7.12 | 0.221 | 0.084 | 0.083 | 0.073 | 0.059 | 0.059 |
| 7.38 | 0.145 | 0.072 | 0.081 | 0.072 | 0.060 | 0.060 |
| 7.62 | 0.060 | 0.066 | 0.080 | 0.071 | 0.061 | 0.060 |
| 7.88 | 0.035 | 0.063 | 0.075 | 0.070 | 0.064 | 0.057 |
| 8.12 | 0.037 | 0.060 | 0.066 | 0.069 | 0.065 | 0.057 |
| 8.38 | 0.069 | 0.056 | 0.061 | 0.064 | 0.067 | 0.059 |
| 8.62 | 0.042 | 0.053 | 0.056 | 0.059 | 0.071 | 0.060 |
| 8.88 | 0.043 | 0.058 | 0.051 | 0.054 | 0.071 | 0.060 |
| 9.12 | 0.041 | 0.070 | 0.047 | 0.045 | 0.063 | 0.058 |
| 9.38 | 0.003 | 0.073 | 0.045 | 0.039 | 0.054 | 0.056 |
| 9.62 | 0.000 | 0.066 | 0.040 | 0.036 | 0.046 | 0.046 |
| 9.88 | 0.013 | 0.060 | 0.030 | 0.028 | 0.037 | 0.033 |
| 10.12 | 0.049 | 0.044 | 0.018 | 0.020 | 0.030 | 0.026 |
| 10.38 | 0.033 | 0.023 | 0.011 | 0.014 | 0.024 | 0.022 |
| 10.62 | 0.003 | 0.013 | 0.010 | 0.010 | 0.018 | 0.017 |
| 10.88 | 0.000 | 0.008 | 0.008 | 0.008 | 0.012 | 0.013 |
| 11.12 | 0.000 | 0.005 | 0.006 | 0.007 | 0.009 | 0.010 |
| 11.38 | 0.000 | 0.005 | 0.005 | 0.006 | 0.008 | 0.008 |
| 11.62 | 0.000 | 0.004 | 0.004 | 0.005 | 0.007 | 0.007 |

The spectrum of Sr in 1/THz, smoothed by a Gaussian of σ = 0.15 THz, up to 11.6 THz and without the empty rows:

| THz | Harmonic | 300 K | 450 K | 575 K | 700 K | 850 K |
| --- | --- | --- | --- | --- | --- | --- |
| 0.12 | 0.011 | 0.002 | 0.005 | 0.008 | 0.010 | 0.013 |
| 0.38 | 0.004 | 0.011 | 0.017 | 0.022 | 0.028 | 0.036 |
| 0.62 | 0.031 | 0.043 | 0.052 | 0.060 | 0.073 | 0.082 |
| 0.88 | 0.088 | 0.093 | 0.105 | 0.119 | 0.135 | 0.139 |
| 1.12 | 0.123 | 0.138 | 0.161 | 0.172 | 0.188 | 0.193 |
| 1.38 | 0.171 | 0.186 | 0.216 | 0.223 | 0.237 | 0.237 |
| 1.62 | 0.251 | 0.241 | 0.262 | 0.273 | 0.284 | 0.268 |
| 1.88 | 0.280 | 0.283 | 0.288 | 0.291 | 0.301 | 0.284 |
| 2.12 | 0.315 | 0.307 | 0.299 | 0.287 | 0.294 | 0.283 |
| 2.38 | 0.278 | 0.301 | 0.294 | 0.275 | 0.279 | 0.276 |
| 2.62 | 0.256 | 0.269 | 0.268 | 0.258 | 0.257 | 0.258 |
| 2.88 | 0.223 | 0.243 | 0.238 | 0.241 | 0.233 | 0.233 |
| 3.12 | 0.217 | 0.235 | 0.224 | 0.226 | 0.214 | 0.216 |
| 3.38 | 0.227 | 0.224 | 0.210 | 0.214 | 0.199 | 0.199 |
| 3.62 | 0.228 | 0.206 | 0.183 | 0.201 | 0.177 | 0.182 |
| 3.88 | 0.186 | 0.181 | 0.164 | 0.179 | 0.152 | 0.160 |
| 4.12 | 0.167 | 0.154 | 0.146 | 0.149 | 0.132 | 0.132 |
| 4.38 | 0.168 | 0.131 | 0.122 | 0.120 | 0.113 | 0.108 |
| 4.62 | 0.125 | 0.107 | 0.101 | 0.095 | 0.093 | 0.089 |
| 4.88 | 0.088 | 0.089 | 0.086 | 0.078 | 0.078 | 0.076 |
| 5.12 | 0.071 | 0.075 | 0.075 | 0.068 | 0.068 | 0.068 |
| 5.38 | 0.071 | 0.063 | 0.067 | 0.062 | 0.061 | 0.062 |
| 5.62 | 0.057 | 0.058 | 0.061 | 0.057 | 0.055 | 0.057 |
| 5.88 | 0.054 | 0.057 | 0.056 | 0.051 | 0.050 | 0.052 |
| 6.12 | 0.056 | 0.056 | 0.051 | 0.047 | 0.046 | 0.047 |
| 6.38 | 0.058 | 0.050 | 0.046 | 0.041 | 0.042 | 0.041 |
| 6.62 | 0.053 | 0.043 | 0.042 | 0.035 | 0.037 | 0.034 |
| 6.88 | 0.039 | 0.037 | 0.035 | 0.029 | 0.030 | 0.028 |
| 7.12 | 0.035 | 0.029 | 0.026 | 0.022 | 0.024 | 0.024 |
| 7.38 | 0.031 | 0.020 | 0.019 | 0.017 | 0.018 | 0.019 |
| 7.62 | 0.011 | 0.013 | 0.014 | 0.013 | 0.015 | 0.015 |
| 7.88 | 0.004 | 0.009 | 0.011 | 0.010 | 0.012 | 0.012 |
| 8.12 | 0.005 | 0.007 | 0.008 | 0.008 | 0.009 | 0.010 |
| 8.38 | 0.004 | 0.005 | 0.006 | 0.007 | 0.007 | 0.008 |
| 8.62 | 0.002 | 0.004 | 0.005 | 0.005 | 0.006 | 0.007 |
| 8.88 | 0.000 | 0.003 | 0.004 | 0.004 | 0.005 | 0.006 |
| 9.12 | 0.000 | 0.003 | 0.003 | 0.004 | 0.004 | 0.005 |
| 9.38 | 0.000 | 0.002 | 0.003 | 0.003 | 0.004 | 0.004 |
| 9.62 | 0.000 | 0.002 | 0.002 | 0.003 | 0.003 | 0.004 |
| 9.88 | 0.000 | 0.002 | 0.002 | 0.002 | 0.003 | 0.003 |
| 10.12 | 0.000 | 0.001 | 0.002 | 0.002 | 0.002 | 0.003 |
| 10.38 | 0.000 | 0.001 | 0.001 | 0.002 | 0.002 | 0.002 |
| 10.62 | 0.000 | 0.001 | 0.001 | 0.001 | 0.002 | 0.002 |
| 10.88 | 0.000 | 0.001 | 0.001 | 0.001 | 0.001 | 0.002 |
| 11.12 | 0.000 | 0.001 | 0.001 | 0.001 | 0.001 | 0.002 |
| 11.38 | 0.000 | 0.001 | 0.001 | 0.001 | 0.001 | 0.001 |
| 11.62 | 0.000 | 0.000 | 0.001 | 0.001 | 0.001 | 0.001 |

The spectrum of Eu in 1/THz, smoothed by a Gaussian of σ = 0.15 THz, up to 11.6 THz and without the empty rows:

| THz | Harmonic | 300 K | 450 K | 575 K | 700 K | 850 K |
| --- | --- | --- | --- | --- | --- | --- |
| 0.12 | 0.019 | 0.004 | 0.007 | 0.011 | 0.011 | 0.016 |
| 0.38 | 0.007 | 0.025 | 0.037 | 0.043 | 0.045 | 0.067 |
| 0.62 | 0.070 | 0.107 | 0.128 | 0.145 | 0.144 | 0.187 |
| 0.88 | 0.238 | 0.230 | 0.258 | 0.302 | 0.289 | 0.321 |
| 1.12 | 0.332 | 0.321 | 0.358 | 0.402 | 0.398 | 0.402 |
| 1.38 | 0.426 | 0.392 | 0.430 | 0.436 | 0.453 | 0.435 |
| 1.62 | 0.487 | 0.451 | 0.468 | 0.452 | 0.467 | 0.429 |
| 1.88 | 0.457 | 0.442 | 0.428 | 0.408 | 0.403 | 0.377 |
| 2.12 | 0.358 | 0.368 | 0.333 | 0.320 | 0.311 | 0.311 |
| 2.38 | 0.275 | 0.289 | 0.250 | 0.256 | 0.252 | 0.247 |
| 2.62 | 0.223 | 0.227 | 0.204 | 0.214 | 0.209 | 0.191 |
| 2.88 | 0.171 | 0.180 | 0.171 | 0.171 | 0.174 | 0.160 |
| 3.12 | 0.148 | 0.150 | 0.147 | 0.137 | 0.142 | 0.134 |
| 3.38 | 0.145 | 0.131 | 0.125 | 0.114 | 0.113 | 0.109 |
| 3.62 | 0.116 | 0.112 | 0.100 | 0.092 | 0.090 | 0.092 |
| 3.88 | 0.080 | 0.089 | 0.082 | 0.073 | 0.073 | 0.076 |
| 4.12 | 0.059 | 0.071 | 0.067 | 0.061 | 0.059 | 0.062 |
| 4.38 | 0.058 | 0.062 | 0.054 | 0.051 | 0.048 | 0.051 |
| 4.62 | 0.052 | 0.053 | 0.044 | 0.043 | 0.041 | 0.042 |
| 4.88 | 0.040 | 0.044 | 0.040 | 0.037 | 0.035 | 0.037 |
| 5.12 | 0.034 | 0.037 | 0.038 | 0.031 | 0.031 | 0.033 |
| 5.38 | 0.035 | 0.031 | 0.032 | 0.026 | 0.029 | 0.028 |
| 5.62 | 0.026 | 0.027 | 0.029 | 0.025 | 0.026 | 0.026 |
| 5.88 | 0.022 | 0.025 | 0.028 | 0.024 | 0.024 | 0.025 |
| 6.12 | 0.025 | 0.024 | 0.025 | 0.022 | 0.023 | 0.022 |
| 6.38 | 0.023 | 0.021 | 0.022 | 0.019 | 0.019 | 0.018 |
| 6.62 | 0.018 | 0.018 | 0.019 | 0.016 | 0.015 | 0.015 |
| 6.88 | 0.015 | 0.015 | 0.016 | 0.013 | 0.012 | 0.013 |
| 7.12 | 0.011 | 0.011 | 0.012 | 0.009 | 0.010 | 0.010 |
| 7.38 | 0.006 | 0.008 | 0.008 | 0.007 | 0.008 | 0.008 |
| 7.62 | 0.002 | 0.005 | 0.006 | 0.006 | 0.006 | 0.007 |
| 7.88 | 0.001 | 0.004 | 0.004 | 0.005 | 0.005 | 0.006 |
| 8.12 | 0.002 | 0.003 | 0.003 | 0.004 | 0.004 | 0.005 |
| 8.38 | 0.001 | 0.002 | 0.003 | 0.003 | 0.003 | 0.004 |
| 8.62 | 0.001 | 0.002 | 0.002 | 0.002 | 0.003 | 0.003 |
| 8.88 | 0.000 | 0.002 | 0.002 | 0.002 | 0.002 | 0.003 |
| 9.12 | 0.000 | 0.001 | 0.001 | 0.002 | 0.002 | 0.002 |
| 9.38 | 0.000 | 0.001 | 0.001 | 0.001 | 0.002 | 0.002 |
| 9.62 | 0.000 | 0.001 | 0.001 | 0.001 | 0.001 | 0.002 |
| 9.88 | 0.000 | 0.001 | 0.001 | 0.001 | 0.001 | 0.001 |
| 10.12 | 0.000 | 0.001 | 0.001 | 0.001 | 0.001 | 0.001 |
| 10.38 | 0.000 | 0.000 | 0.001 | 0.001 | 0.001 | 0.001 |
| 10.62 | 0.000 | 0.000 | 0.001 | 0.001 | 0.001 | 0.001 |
| 10.88 | 0.000 | 0.000 | 0.000 | 0.000 | 0.001 | 0.001 |
| 11.12 | 0.000 | 0.000 | 0.000 | 0.000 | 0.001 | 0.001 |
| 11.38 | 0.000 | 0.000 | 0.000 | 0.000 | 0.000 | 0.001 |
| 11.62 | 0.000 | 0.000 | 0.000 | 0.000 | 0.000 | 0.001 |

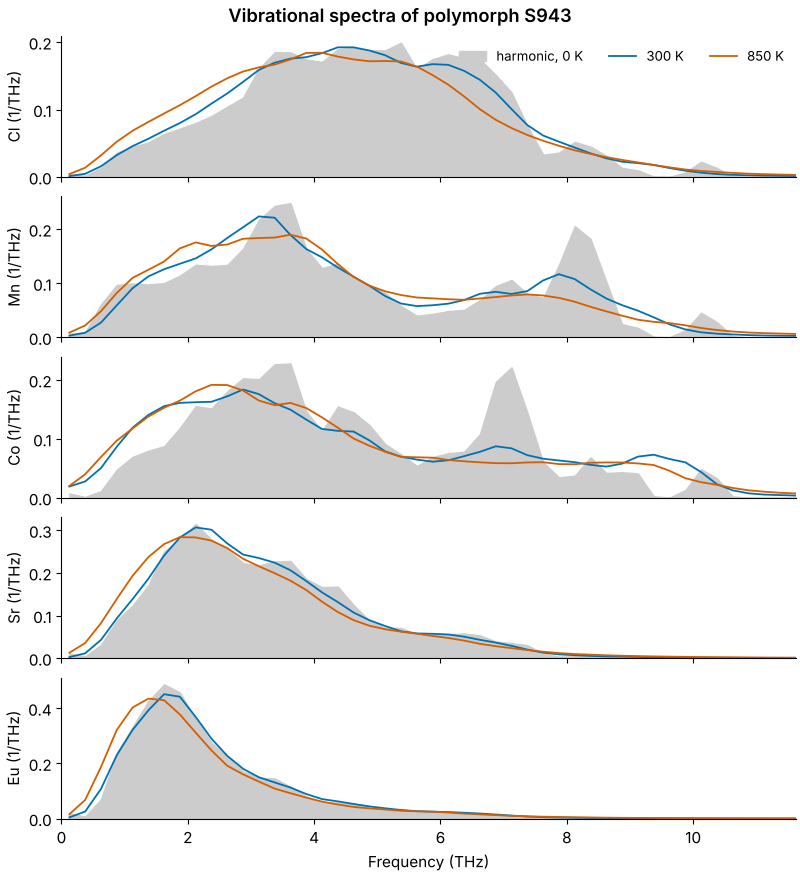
Each element's vibrational spectrum in polymorph S943, from its velocities at 300 and 850 K, over the harmonic spectrum of the same box at 0 K (grey). Each curve has an area of 1.

Each element's mean frequency is the first moment of its spectrum before smoothing, from 0.2 THz to a quarter above the highest harmonic mode. Broad tails count in it, so it can rise while the peaks fall. The table has it in THz, with the error from the scatter between parts of the run, and its change from the harmonic one.

| Element | Harmonic | 300 K | 450 K | 575 K | 700 K | 850 K |
| --- | --- | --- | --- | --- | --- | --- |
| Cl | 4.83 | 4.79 ± 0.02 (−0.9%) | 4.73 ± 0.02 (−2.0%) | 4.61 ± 0.02 (−4.5%) | 4.60 ± 0.01 (−4.7%) | 4.53 ± 0.02 (−6.1%) |
| Mn | 4.65 | 4.57 ± 0.05 (−1.8%) | 4.55 ± 0.01 (−2.1%) | 4.43 ± 0.03 (−4.8%) | 4.38 ± 0.04 (−5.8%) | 4.35 ± 0.06 (−6.4%) |
| Co | 4.64 | 4.57 ± 0.05 (−1.5%) | 4.50 ± 0.03 (−3.1%) | 4.42 ± 0.10 (−4.6%) | 4.36 ± 0.05 (−6.0%) | 4.38 ± 0.07 (−5.7%) |
| Sr | 3.22 | 3.19 ± 0.03 (−1.0%) | 3.13 ± 0.02 (−2.7%) | 3.08 ± 0.02 (−4.5%) | 3.03 ± 0.03 (−5.9%) | 3.04 ± 0.02 (−5.6%) |
| Eu | 2.33 | 2.39 ± 0.05 (+2.5%) | 2.33 ± 0.03 (+0.3%) | 2.25 ± 0.01 (−3.4%) | 2.25 ± 0.05 (−3.1%) | 2.24 ± 0.03 (−3.8%) |

In the runs beside the melt the potential warned, for 3% of the configurations, that its answers are less reliable.

## The melt of Sr6Eu3Mn2CoCl24

Classical molecular dynamics of the melt in a learned interatomic potential, with diffusion from mean squared displacements and viscosity from the Green–Kubo relation. A melt has no memory of a polymorph, so this holds for the composition. The box holds 288 atoms for 82 ps, so the melt cannot part into two liquids or lose a gas as a real one might, and diffusion in so small a box is somewhat too slow. The nuclei are classical, and the potential has no explicit electrons.

A box of 288 atoms was melted at 1473 K and drawn out into a cube. Copies were run at 1.05, 1.2 and 1.35 times 920 K, a working value that was set from the runs on polymorph S943 and is not a melting point. Each settled for 12 ps and was measured for 20 ps at zero pressure, and then ran for 50 ps at its mean volume with a weak thermostat. The time step was 3 fs.

A run is left out if it swelled to over 2.5 times the volume of the crystal at rest, as when something boils off, or if its volume drifted steadily by over 6% from the first three tenths of the measured stretch to the last three. So is any run hotter than one that swelled.

| T (K) | Volume over the crystal's | Drift (%) | Kept |
| --- | --- | --- | --- |
| 970 | 1.22 ± 0.01 | 1.8 | yes |
| 1100 | 1.26 ± 0.01 | -0.7 | yes |
| 1240 | 1.29 ± 0.01 | 0.3 | yes |

### Density and heat capacity

The enthalpy is measured from the crystal at rest, whose volume is 25.02 Å³ per atom. Errors are from five blocks, and are doubled, since a melt's blocks are correlated. The density is 1.66054 × 55.589/V, where 55.589 is the mean atomic mass.

| T set (K) | T found (K) | Enthalpy (meV/atom) | V (Å³/atom) | Density (g/cm³) |
| --- | --- | --- | --- | --- |
| 970 | 982 | 335.5 ± 7.6 | 30.53 ± 0.29 | 3.023 ± 0.028 |
| 1100 | 1096 | 382.3 ± 3.8 | 31.52 ± 0.13 | 2.929 ± 0.013 |
| 1240 | 1239 | 431.9 ± 5.1 | 32.27 ± 0.26 | 2.861 ± 0.023 |

A melt that is still settling, or boiling, shows a drift. These are successive tenths of each measured stretch, as the enthalpy and V.

| Tenth | 970 K | 1100 K | 1240 K |
| --- | --- | --- | --- |
| 1 | 329.7, 29.79 | 374.7, 31.56 | 449.6, 32.79 |
| 2 | 333.7, 30.35 | 389.7, 31.81 | 430.1, 32.06 |
| 3 | 323.5, 30.35 | 379.0, 31.81 | 425.0, 31.70 |
| 4 | 331.5, 30.46 | 372.7, 30.78 | 428.6, 31.91 |
| 5 | 332.4, 30.47 | 391.6, 31.37 | 426.7, 32.21 |
| 6 | 326.9, 30.66 | 382.8, 31.82 | 433.3, 32.72 |
| 7 | 341.1, 31.14 | 380.4, 31.48 | 433.7, 32.50 |
| 8 | 342.4, 30.69 | 388.6, 31.66 | 420.9, 31.79 |
| 9 | 346.4, 30.63 | 382.7, 31.40 | 433.9, 32.42 |
| 10 | 347.7, 30.81 | 381.1, 31.48 | 437.1, 32.59 |

A straight line's slope is Σ (T − T̄) y / Σ (T − T̄)², with the temperatures found, and its error is from the points' errors or their scatter, whichever is larger. With y = ln V the expansion is 7.06/33165 = 213 ± 48 × 10⁻⁶/K, and with y the enthalpy the heat capacity is 12396/33165 = 0.3738 meV/K per atom, or 4.34 ± 0.40 k.

### Structure

g(r) is the density of one element's atoms at a distance r from another's, over their mean density. It was gathered in steps of 0.05 Å, and is printed in steps of 0.1 Å from the first that isn't empty.

At 970 K:

| r (Å) | Cl–Cl | Cl–Mn | Cl–Co | Cl–Sr | Cl–Eu | Mn–Mn | Mn–Co | Mn–Sr | Mn–Eu | Co–Co | Co–Sr | Co–Eu | Sr–Sr | Sr–Eu | Eu–Eu |
| --- | --- | --- | --- | --- | --- | --- | --- | --- | --- | --- | --- | --- | --- | --- | --- |
| 1.95 | 0 | 0 | 0.03 | 0 | 0 | 0 | 0 | 0 | 0 | 0 | 0 | 0 | 0 | 0 | 0 |
| 2.05 | 0 | 0.02 | 0.56 | 0 | 0 | 0 | 0 | 0 | 0 | 0 | 0 | 0 | 0 | 0 | 0 |
| 2.15 | 0 | 0.60 | 3.76 | 0 | 0 | 0 | 0 | 0 | 0 | 0 | 0 | 0 | 0 | 0 | 0 |
| 2.25 | 0 | 2.92 | 7.52 | 0 | 0 | 0 | 0 | 0 | 0 | 0 | 0 | 0 | 0 | 0 | 0 |
| 2.35 | 0 | 6.04 | 7.03 | 0 | 0 | 0 | 0 | 0 | 0 | 0 | 0 | 0 | 0 | 0 | 0 |
| 2.45 | 0 | 6.32 | 4.74 | 0.04 | 0.05 | 0 | 0 | 0 | 0 | 0 | 0 | 0 | 0 | 0 | 0 |
| 2.55 | 0 | 4.74 | 2.34 | 0.39 | 0.49 | 0 | 0 | 0 | 0 | 0 | 0 | 0 | 0 | 0 | 0 |
| 2.65 | 0 | 2.97 | 1.17 | 1.65 | 1.84 | 0 | 0 | 0 | 0 | 0 | 0 | 0 | 0 | 0 | 0 |
| 2.75 | 0 | 1.72 | 0.78 | 3.44 | 3.61 | 0 | 0 | 0 | 0 | 0 | 0 | 0 | 0 | 0 | 0 |
| 2.85 | 0.04 | 1.20 | 0.44 | 4.62 | 4.76 | 0 | 0 | 0 | 0 | 0 | 0 | 0 | 0 | 0 | 0 |
| 2.95 | 0.17 | 0.70 | 0.30 | 4.49 | 4.48 | 0 | 0.10 | 0 | 0 | 0 | 0.02 | 0 | 0 | 0 | 0 |
| 3.05 | 0.40 | 0.50 | 0.30 | 3.64 | 3.62 | 0.05 | 0.23 | 0 | 0 | 0.18 | 0.02 | 0 | 0 | 0 | 0 |
| 3.15 | 0.78 | 0.42 | 0.26 | 2.75 | 2.72 | 0.13 | 0.21 | 0 | 0 | 0 | 0.06 | 0.11 | 0 | 0 | 0 |
| 3.25 | 1.27 | 0.37 | 0.23 | 1.90 | 1.84 | 0.16 | 0.16 | 0.03 | 0.07 | 0.49 | 0.14 | 0 | 0 | 0 | 0 |
| 3.35 | 1.69 | 0.31 | 0.25 | 1.37 | 1.24 | 0.65 | 0.65 | 0.04 | 0.05 | 0.31 | 0.17 | 0.13 | 0 | 0 | 0 |
| 3.45 | 1.96 | 0.31 | 0.29 | 0.96 | 0.91 | 0.68 | 0.94 | 0.11 | 0.18 | 0.29 | 0.36 | 0.26 | 0 | 0 | 0.03 |
| 3.55 | 2.18 | 0.30 | 0.32 | 0.72 | 0.70 | 0.75 | 0.72 | 0.26 | 0.34 | 0.69 | 0.70 | 0.52 | 0.01 | 0.01 | 0.01 |
| 3.65 | 2.13 | 0.33 | 0.26 | 0.59 | 0.61 | 1.68 | 0.74 | 0.42 | 0.63 | 0.65 | 1.09 | 0.97 | 0.01 | 0.03 | 0.03 |
| 3.75 | 2.06 | 0.32 | 0.38 | 0.49 | 0.50 | 1.17 | 1.13 | 0.72 | 0.82 | 0.85 | 1.32 | 1.30 | 0.05 | 0.07 | 0.09 |
| 3.85 | 1.87 | 0.38 | 0.42 | 0.46 | 0.42 | 1.74 | 1.04 | 0.94 | 1.10 | 0.81 | 1.73 | 1.30 | 0.18 | 0.18 | 0.23 |
| 3.95 | 1.69 | 0.43 | 0.49 | 0.41 | 0.41 | 1.35 | 1.19 | 1.35 | 1.61 | 1.33 | 1.92 | 1.64 | 0.30 | 0.28 | 0.43 |
| 4.05 | 1.50 | 0.50 | 0.55 | 0.40 | 0.39 | 1.23 | 1.36 | 1.57 | 1.52 | 0.63 | 2.11 | 2.12 | 0.45 | 0.60 | 0.70 |
| 4.15 | 1.29 | 0.54 | 0.58 | 0.40 | 0.38 | 1.72 | 1.35 | 1.90 | 2.00 | 0.60 | 1.74 | 2.02 | 0.75 | 0.87 | 0.72 |
| 4.25 | 1.19 | 0.59 | 0.69 | 0.41 | 0.41 | 1.72 | 1.07 | 1.85 | 2.11 | 0.38 | 2.02 | 1.93 | 1.13 | 1.16 | 1.13 |
| 4.35 | 1.05 | 0.64 | 0.81 | 0.42 | 0.42 | 1.68 | 1.57 | 1.91 | 2.05 | 0.54 | 1.96 | 1.73 | 1.48 | 1.48 | 1.32 |
| 4.45 | 0.94 | 0.70 | 0.87 | 0.43 | 0.43 | 1.81 | 1.04 | 1.90 | 1.99 | 0.69 | 2.06 | 1.61 | 1.80 | 1.75 | 1.74 |
| 4.55 | 0.87 | 0.75 | 0.87 | 0.49 | 0.49 | 1.58 | 1.08 | 1.99 | 1.98 | 0.83 | 1.71 | 1.72 | 1.91 | 1.93 | 1.81 |
| 4.65 | 0.82 | 0.84 | 0.88 | 0.53 | 0.53 | 1.39 | 0.94 | 1.86 | 1.84 | 0.48 | 1.69 | 1.51 | 2.10 | 2.14 | 1.94 |
| 4.75 | 0.76 | 0.88 | 0.97 | 0.57 | 0.61 | 1.28 | 0.98 | 1.69 | 2.09 | 0.46 | 1.60 | 1.45 | 2.14 | 2.28 | 1.96 |
| 4.85 | 0.74 | 0.97 | 0.99 | 0.60 | 0.63 | 1.24 | 0.80 | 1.62 | 1.71 | 0.36 | 1.62 | 1.40 | 2.08 | 2.19 | 1.98 |
| 4.95 | 0.73 | 1.08 | 1.05 | 0.71 | 0.70 | 1.07 | 0.88 | 1.52 | 1.71 | 0.77 | 1.68 | 1.24 | 2.00 | 2.20 | 1.91 |
| 5.05 | 0.76 | 1.11 | 1.17 | 0.74 | 0.78 | 0.91 | 0.56 | 1.46 | 1.44 | 0.88 | 1.32 | 1.16 | 1.89 | 2.05 | 1.78 |
| 5.15 | 0.75 | 1.14 | 1.27 | 0.83 | 0.81 | 0.94 | 0.75 | 1.28 | 1.46 | 0.65 | 1.26 | 1.13 | 1.74 | 1.89 | 1.67 |
| 5.25 | 0.81 | 1.21 | 1.27 | 0.85 | 0.91 | 0.81 | 0.91 | 1.18 | 1.13 | 0.81 | 1.15 | 1.02 | 1.74 | 1.86 | 1.49 |
| 5.35 | 0.86 | 1.29 | 1.30 | 0.94 | 0.96 | 0.78 | 0.77 | 1.04 | 1.07 | 0.72 | 0.98 | 0.87 | 1.58 | 1.75 | 1.63 |
| 5.45 | 0.91 | 1.33 | 1.34 | 1.03 | 1.01 | 0.83 | 0.81 | 0.88 | 0.95 | 0.93 | 0.88 | 0.78 | 1.58 | 1.63 | 1.35 |
| 5.55 | 0.94 | 1.33 | 1.39 | 1.07 | 1.06 | 0.71 | 0.90 | 0.82 | 0.78 | 0.89 | 0.74 | 0.64 | 1.42 | 1.52 | 1.26 |
| 5.65 | 0.95 | 1.37 | 1.42 | 1.16 | 1.10 | 0.70 | 0.75 | 0.71 | 0.78 | 0.86 | 0.76 | 0.58 | 1.30 | 1.37 | 1.14 |
| 5.75 | 0.94 | 1.33 | 1.31 | 1.19 | 1.21 | 1.03 | 0.98 | 0.68 | 0.72 | 0.42 | 0.76 | 0.59 | 1.10 | 1.21 | 0.96 |
| 5.85 | 0.92 | 1.23 | 1.26 | 1.25 | 1.24 | 0.78 | 0.84 | 0.67 | 0.81 | 0.65 | 0.67 | 0.54 | 0.94 | 1.09 | 0.90 |
| 5.95 | 0.92 | 1.29 | 1.13 | 1.31 | 1.32 | 0.92 | 1.06 | 0.61 | 0.62 | 0.92 | 0.64 | 0.62 | 0.82 | 0.94 | 0.67 |

At 1100 K:

| r (Å) | Cl–Cl | Cl–Mn | Cl–Co | Cl–Sr | Cl–Eu | Mn–Mn | Mn–Co | Mn–Sr | Mn–Eu | Co–Co | Co–Sr | Co–Eu | Sr–Sr | Sr–Eu | Eu–Eu |
| --- | --- | --- | --- | --- | --- | --- | --- | --- | --- | --- | --- | --- | --- | --- | --- |
| 1.95 | 0 | 0 | 0.07 | 0 | 0 | 0 | 0 | 0 | 0 | 0 | 0 | 0 | 0 | 0 | 0 |
| 2.05 | 0 | 0.05 | 0.85 | 0 | 0 | 0 | 0 | 0 | 0 | 0 | 0 | 0 | 0 | 0 | 0 |
| 2.15 | 0 | 0.78 | 3.95 | 0 | 0 | 0 | 0 | 0 | 0 | 0 | 0 | 0 | 0 | 0 | 0 |
| 2.25 | 0 | 3.55 | 7.88 | 0 | 0 | 0 | 0 | 0 | 0 | 0 | 0 | 0 | 0 | 0 | 0 |
| 2.35 | 0 | 6.25 | 7.27 | 0 | 0 | 0 | 0 | 0 | 0 | 0 | 0 | 0 | 0 | 0 | 0 |
| 2.45 | 0 | 5.82 | 4.14 | 0.09 | 0.05 | 0 | 0 | 0 | 0 | 0 | 0 | 0 | 0 | 0 | 0 |
| 2.55 | 0 | 4.56 | 2.39 | 0.57 | 0.62 | 0 | 0 | 0 | 0 | 0 | 0 | 0 | 0 | 0 | 0 |
| 2.65 | 0 | 2.89 | 1.11 | 1.91 | 2.13 | 0 | 0 | 0 | 0 | 0 | 0 | 0 | 0 | 0 | 0 |
| 2.75 | 0.01 | 1.78 | 0.63 | 3.63 | 3.72 | 0 | 0 | 0 | 0 | 0.46 | 0 | 0 | 0 | 0 | 0 |
| 2.85 | 0.05 | 1.04 | 0.37 | 4.53 | 4.74 | 0 | 0.17 | 0 | 0 | 0 | 0 | 0 | 0 | 0 | 0 |
| 2.95 | 0.18 | 0.70 | 0.24 | 4.30 | 4.35 | 0.10 | 0.10 | 0 | 0 | 0 | 0.02 | 0 | 0 | 0 | 0 |
| 3.05 | 0.42 | 0.48 | 0.25 | 3.45 | 3.56 | 0.38 | 0.19 | 0 | 0 | 0 | 0 | 0.03 | 0 | 0 | 0 |
| 3.15 | 0.81 | 0.46 | 0.25 | 2.61 | 2.55 | 0.63 | 0.31 | 0 | 0 | 0.36 | 0.05 | 0.06 | 0 | 0 | 0 |
| 3.25 | 1.21 | 0.31 | 0.28 | 1.84 | 1.84 | 0.54 | 0.80 | 0.02 | 0.07 | 0 | 0.15 | 0.22 | 0 | 0 | 0 |
| 3.35 | 1.63 | 0.37 | 0.27 | 1.27 | 1.35 | 0.48 | 0.87 | 0.09 | 0.21 | 0.32 | 0.18 | 0.42 | 0 | 0.01 | 0 |
| 3.45 | 1.92 | 0.32 | 0.31 | 1.01 | 0.95 | 0.93 | 0.82 | 0.12 | 0.21 | 0.15 | 0.42 | 0.42 | 0 | 0 | 0 |
| 3.55 | 2.06 | 0.34 | 0.32 | 0.80 | 0.71 | 0.88 | 1.09 | 0.25 | 0.42 | 0.42 | 0.53 | 1.06 | 0.02 | 0.02 | 0 |
| 3.65 | 2.07 | 0.29 | 0.31 | 0.65 | 0.65 | 0.93 | 0.87 | 0.46 | 0.89 | 0.14 | 0.82 | 1.00 | 0.05 | 0.06 | 0.03 |
| 3.75 | 1.96 | 0.42 | 0.39 | 0.53 | 0.53 | 1.33 | 1.48 | 0.75 | 0.84 | 0.25 | 1.11 | 1.45 | 0.10 | 0.12 | 0.07 |
| 3.85 | 1.83 | 0.43 | 0.39 | 0.48 | 0.45 | 1.80 | 1.20 | 0.94 | 1.25 | 0.36 | 1.61 | 1.72 | 0.22 | 0.26 | 0.28 |
| 3.95 | 1.66 | 0.45 | 0.48 | 0.43 | 0.43 | 1.82 | 1.37 | 1.26 | 1.63 | 0.23 | 1.66 | 2.14 | 0.42 | 0.43 | 0.39 |
| 4.05 | 1.52 | 0.48 | 0.63 | 0.42 | 0.40 | 1.76 | 1.16 | 1.43 | 1.86 | 0.86 | 1.80 | 2.26 | 0.55 | 0.64 | 0.71 |
| 4.15 | 1.35 | 0.50 | 0.62 | 0.40 | 0.40 | 1.37 | 1.41 | 1.59 | 1.94 | 0.52 | 1.94 | 2.06 | 0.87 | 0.90 | 0.80 |
| 4.25 | 1.18 | 0.59 | 0.63 | 0.40 | 0.40 | 1.45 | 1.04 | 1.69 | 2.09 | 0.49 | 1.85 | 1.80 | 1.19 | 1.24 | 1.31 |
| 4.35 | 1.08 | 0.66 | 0.75 | 0.42 | 0.42 | 1.57 | 1.10 | 1.84 | 2.14 | 0.09 | 1.79 | 2.21 | 1.46 | 1.51 | 1.64 |
| 4.45 | 0.98 | 0.73 | 0.81 | 0.45 | 0.44 | 1.28 | 0.92 | 1.66 | 2.11 | 0.27 | 1.71 | 2.17 | 1.79 | 1.72 | 1.64 |
| 4.55 | 0.90 | 0.77 | 0.88 | 0.49 | 0.48 | 1.16 | 1.03 | 1.62 | 1.92 | 0.17 | 1.80 | 1.63 | 1.98 | 1.91 | 1.95 |
| 4.65 | 0.86 | 0.77 | 0.96 | 0.52 | 0.52 | 1.64 | 0.70 | 1.61 | 1.82 | 0.16 | 1.81 | 1.45 | 1.96 | 2.09 | 1.96 |
| 4.75 | 0.80 | 0.87 | 1.03 | 0.56 | 0.56 | 0.96 | 0.88 | 1.67 | 1.83 | 0.24 | 1.52 | 1.60 | 2.11 | 2.12 | 1.78 |
| 4.85 | 0.78 | 0.96 | 1.03 | 0.63 | 0.63 | 1.04 | 0.64 | 1.56 | 1.68 | 0.30 | 1.59 | 1.54 | 2.02 | 1.96 | 2.15 |
| 4.95 | 0.78 | 0.93 | 1.09 | 0.68 | 0.69 | 0.76 | 0.85 | 1.38 | 1.56 | 0.15 | 1.45 | 1.21 | 1.97 | 1.97 | 2.02 |
| 5.05 | 0.78 | 1.04 | 1.11 | 0.74 | 0.74 | 1.22 | 0.82 | 1.40 | 1.52 | 0.49 | 1.34 | 1.25 | 1.97 | 1.86 | 1.74 |
| 5.15 | 0.80 | 1.12 | 1.24 | 0.79 | 0.81 | 0.96 | 0.72 | 1.29 | 1.41 | 0.34 | 1.30 | 1.30 | 1.77 | 1.87 | 1.39 |
| 5.25 | 0.81 | 1.16 | 1.25 | 0.85 | 0.85 | 0.72 | 0.82 | 1.20 | 1.36 | 0.39 | 0.93 | 0.99 | 1.77 | 1.66 | 1.36 |
| 5.35 | 0.87 | 1.26 | 1.34 | 0.92 | 0.96 | 0.87 | 0.81 | 1.01 | 1.20 | 0.56 | 0.96 | 0.99 | 1.62 | 1.49 | 1.35 |
| 5.45 | 0.91 | 1.26 | 1.35 | 1.02 | 1.01 | 0.85 | 0.79 | 0.86 | 0.95 | 0.24 | 0.85 | 0.76 | 1.55 | 1.47 | 1.32 |
| 5.55 | 0.92 | 1.27 | 1.28 | 1.05 | 1.11 | 0.78 | 0.85 | 0.75 | 0.93 | 0.69 | 0.79 | 0.66 | 1.42 | 1.42 | 1.22 |
| 5.65 | 0.95 | 1.31 | 1.22 | 1.14 | 1.14 | 0.60 | 0.90 | 0.75 | 0.83 | 0.33 | 0.66 | 0.82 | 1.33 | 1.33 | 0.98 |
| 5.75 | 0.96 | 1.32 | 1.28 | 1.19 | 1.23 | 0.90 | 0.71 | 0.69 | 0.81 | 0.65 | 0.68 | 0.63 | 1.16 | 1.14 | 1.04 |
| 5.85 | 0.93 | 1.27 | 1.17 | 1.24 | 1.26 | 0.94 | 0.74 | 0.69 | 0.78 | 0.52 | 0.73 | 0.61 | 1.02 | 1.04 | 0.84 |
| 5.95 | 0.91 | 1.25 | 1.20 | 1.28 | 1.32 | 0.64 | 0.60 | 0.57 | 0.68 | 0.60 | 0.69 | 0.66 | 0.87 | 0.92 | 0.82 |

At 1240 K:

| r (Å) | Cl–Cl | Cl–Mn | Cl–Co | Cl–Sr | Cl–Eu | Mn–Mn | Mn–Co | Mn–Sr | Mn–Eu | Co–Co | Co–Sr | Co–Eu | Sr–Sr | Sr–Eu | Eu–Eu |
| --- | --- | --- | --- | --- | --- | --- | --- | --- | --- | --- | --- | --- | --- | --- | --- |
| 1.95 | 0 | 0 | 0.07 | 0 | 0 | 0 | 0 | 0 | 0 | 0 | 0 | 0 | 0 | 0 | 0 |
| 2.05 | 0 | 0.10 | 0.95 | 0 | 0 | 0 | 0 | 0 | 0 | 0 | 0 | 0 | 0 | 0 | 0 |
| 2.15 | 0 | 1.01 | 4.36 | 0 | 0 | 0 | 0 | 0 | 0 | 0 | 0 | 0 | 0 | 0 | 0 |
| 2.25 | 0 | 3.92 | 7.55 | 0 | 0 | 0 | 0 | 0 | 0 | 0 | 0 | 0 | 0 | 0 | 0 |
| 2.35 | 0 | 6.21 | 6.81 | 0.01 | 0.01 | 0 | 0 | 0 | 0 | 0 | 0 | 0 | 0 | 0 | 0 |
| 2.45 | 0 | 5.79 | 4.24 | 0.11 | 0.13 | 0 | 0 | 0 | 0 | 0 | 0 | 0 | 0 | 0 | 0 |
| 2.55 | 0 | 4.20 | 2.41 | 0.70 | 0.83 | 0 | 0 | 0 | 0 | 0 | 0 | 0 | 0 | 0 | 0 |
| 2.65 | 0 | 2.66 | 1.40 | 2.15 | 2.38 | 0 | 0.06 | 0 | 0 | 0 | 0 | 0 | 0 | 0 | 0 |
| 2.75 | 0.03 | 1.68 | 0.72 | 3.71 | 3.80 | 0 | 0.06 | 0 | 0 | 0.24 | 0 | 0 | 0 | 0 | 0 |
| 2.85 | 0.07 | 1.14 | 0.44 | 4.35 | 4.47 | 0 | 0.17 | 0 | 0 | 0 | 0 | 0 | 0 | 0 | 0 |
| 2.95 | 0.23 | 0.79 | 0.33 | 4.15 | 4.13 | 0.31 | 0.52 | 0 | 0 | 0 | 0 | 0.04 | 0 | 0 | 0 |
| 3.05 | 0.48 | 0.52 | 0.30 | 3.23 | 3.25 | 0.34 | 0.34 | 0 | 0 | 0.39 | 0.02 | 0 | 0 | 0 | 0 |
| 3.15 | 0.87 | 0.46 | 0.29 | 2.50 | 2.42 | 0.37 | 0.55 | 0.01 | 0.03 | 0.19 | 0.09 | 0.06 | 0 | 0 | 0 |
| 3.25 | 1.20 | 0.38 | 0.28 | 1.82 | 1.85 | 0.22 | 0.86 | 0.02 | 0.07 | 0.68 | 0.09 | 0.20 | 0 | 0 | 0.02 |
| 3.35 | 1.59 | 0.39 | 0.27 | 1.36 | 1.27 | 0.48 | 1.13 | 0.10 | 0.19 | 0.49 | 0.17 | 0.30 | 0 | 0 | 0 |
| 3.45 | 1.82 | 0.37 | 0.28 | 1.03 | 1.00 | 1.03 | 1.72 | 0.13 | 0.24 | 0.77 | 0.41 | 0.43 | 0.01 | 0 | 0 |
| 3.55 | 1.92 | 0.38 | 0.29 | 0.82 | 0.78 | 1.05 | 1.41 | 0.34 | 0.42 | 1.16 | 0.59 | 0.67 | 0.03 | 0.03 | 0.02 |
| 3.65 | 1.98 | 0.36 | 0.31 | 0.69 | 0.66 | 0.89 | 1.50 | 0.65 | 0.61 | 1.09 | 0.95 | 0.55 | 0.05 | 0.06 | 0.11 |
| 3.75 | 1.90 | 0.36 | 0.46 | 0.60 | 0.57 | 1.29 | 1.97 | 0.73 | 0.81 | 0.90 | 0.94 | 0.99 | 0.09 | 0.14 | 0.11 |
| 3.85 | 1.80 | 0.41 | 0.52 | 0.50 | 0.47 | 1.14 | 1.94 | 0.91 | 1.27 | 0.87 | 1.37 | 1.27 | 0.25 | 0.25 | 0.30 |
| 3.95 | 1.64 | 0.45 | 0.54 | 0.46 | 0.47 | 1.20 | 1.63 | 1.31 | 1.41 | 0.59 | 1.49 | 1.54 | 0.46 | 0.47 | 0.52 |
| 4.05 | 1.46 | 0.49 | 0.53 | 0.44 | 0.46 | 1.41 | 2.19 | 1.57 | 1.61 | 0.45 | 1.64 | 1.39 | 0.65 | 0.63 | 0.90 |
| 4.15 | 1.36 | 0.57 | 0.67 | 0.45 | 0.43 | 1.21 | 1.54 | 1.67 | 1.54 | 0.42 | 1.75 | 1.43 | 0.84 | 0.95 | 0.98 |
| 4.25 | 1.21 | 0.62 | 0.64 | 0.45 | 0.41 | 1.69 | 1.49 | 1.67 | 1.99 | 0.60 | 1.63 | 1.76 | 1.16 | 1.12 | 1.43 |
| 4.35 | 1.11 | 0.62 | 0.78 | 0.45 | 0.46 | 1.08 | 1.90 | 1.62 | 1.96 | 0.38 | 1.64 | 1.68 | 1.46 | 1.44 | 1.51 |
| 4.45 | 1.02 | 0.69 | 0.74 | 0.47 | 0.46 | 1.52 | 1.72 | 1.57 | 1.65 | 0.27 | 1.73 | 1.67 | 1.87 | 1.59 | 1.69 |
| 4.55 | 0.94 | 0.72 | 0.85 | 0.50 | 0.47 | 1.36 | 1.19 | 1.61 | 1.85 | 0.61 | 1.74 | 1.75 | 1.91 | 1.88 | 1.94 |
| 4.65 | 0.89 | 0.82 | 0.94 | 0.53 | 0.54 | 0.78 | 1.28 | 1.55 | 1.74 | 0.42 | 1.53 | 1.32 | 2.19 | 1.88 | 2.17 |
| 4.75 | 0.86 | 0.86 | 1.06 | 0.58 | 0.58 | 1.05 | 1.23 | 1.54 | 1.52 | 0.16 | 1.52 | 1.29 | 2.09 | 1.93 | 2.09 |
| 4.85 | 0.81 | 0.93 | 1.04 | 0.63 | 0.65 | 1.14 | 1.12 | 1.56 | 1.80 | 0.39 | 1.53 | 1.57 | 1.90 | 1.86 | 2.00 |
| 4.95 | 0.80 | 0.98 | 1.08 | 0.69 | 0.68 | 0.85 | 1.04 | 1.36 | 1.46 | 0.52 | 1.41 | 1.60 | 2.05 | 1.97 | 1.82 |
| 5.05 | 0.80 | 1.07 | 1.13 | 0.74 | 0.73 | 0.93 | 0.98 | 1.40 | 1.50 | 0.43 | 1.28 | 1.33 | 1.89 | 1.77 | 1.93 |
| 5.15 | 0.83 | 1.09 | 1.18 | 0.81 | 0.81 | 0.69 | 0.84 | 1.26 | 1.38 | 0.76 | 1.11 | 1.18 | 2.04 | 1.68 | 1.87 |
| 5.25 | 0.83 | 1.27 | 1.20 | 0.84 | 0.86 | 0.83 | 0.99 | 1.19 | 1.14 | 0.59 | 0.91 | 1.09 | 1.72 | 1.66 | 1.57 |
| 5.35 | 0.89 | 1.20 | 1.28 | 0.94 | 0.86 | 0.70 | 0.86 | 1.04 | 1.10 | 0.45 | 0.94 | 0.83 | 1.68 | 1.53 | 1.65 |
| 5.45 | 0.90 | 1.26 | 1.33 | 1.00 | 0.97 | 0.84 | 0.73 | 0.98 | 0.99 | 0.43 | 0.78 | 0.77 | 1.52 | 1.54 | 1.47 |
| 5.55 | 0.92 | 1.28 | 1.30 | 1.04 | 1.06 | 0.78 | 0.90 | 0.84 | 1.09 | 0.77 | 0.77 | 0.59 | 1.45 | 1.42 | 1.27 |
| 5.65 | 0.94 | 1.33 | 1.26 | 1.10 | 1.12 | 0.86 | 1.31 | 0.80 | 1.01 | 0.34 | 0.81 | 0.64 | 1.29 | 1.25 | 1.22 |
| 5.75 | 0.93 | 1.29 | 1.28 | 1.15 | 1.20 | 0.93 | 1.06 | 0.73 | 0.84 | 0.38 | 0.73 | 0.63 | 1.17 | 1.08 | 1.20 |
| 5.85 | 0.93 | 1.25 | 1.26 | 1.22 | 1.23 | 0.85 | 1.18 | 0.73 | 0.78 | 0.32 | 0.73 | 0.59 | 1.02 | 0.91 | 1.00 |
| 5.95 | 0.90 | 1.24 | 1.10 | 1.24 | 1.28 | 0.68 | 0.98 | 0.73 | 0.63 | 0.67 | 0.78 | 0.72 | 1.00 | 0.87 | 0.90 |

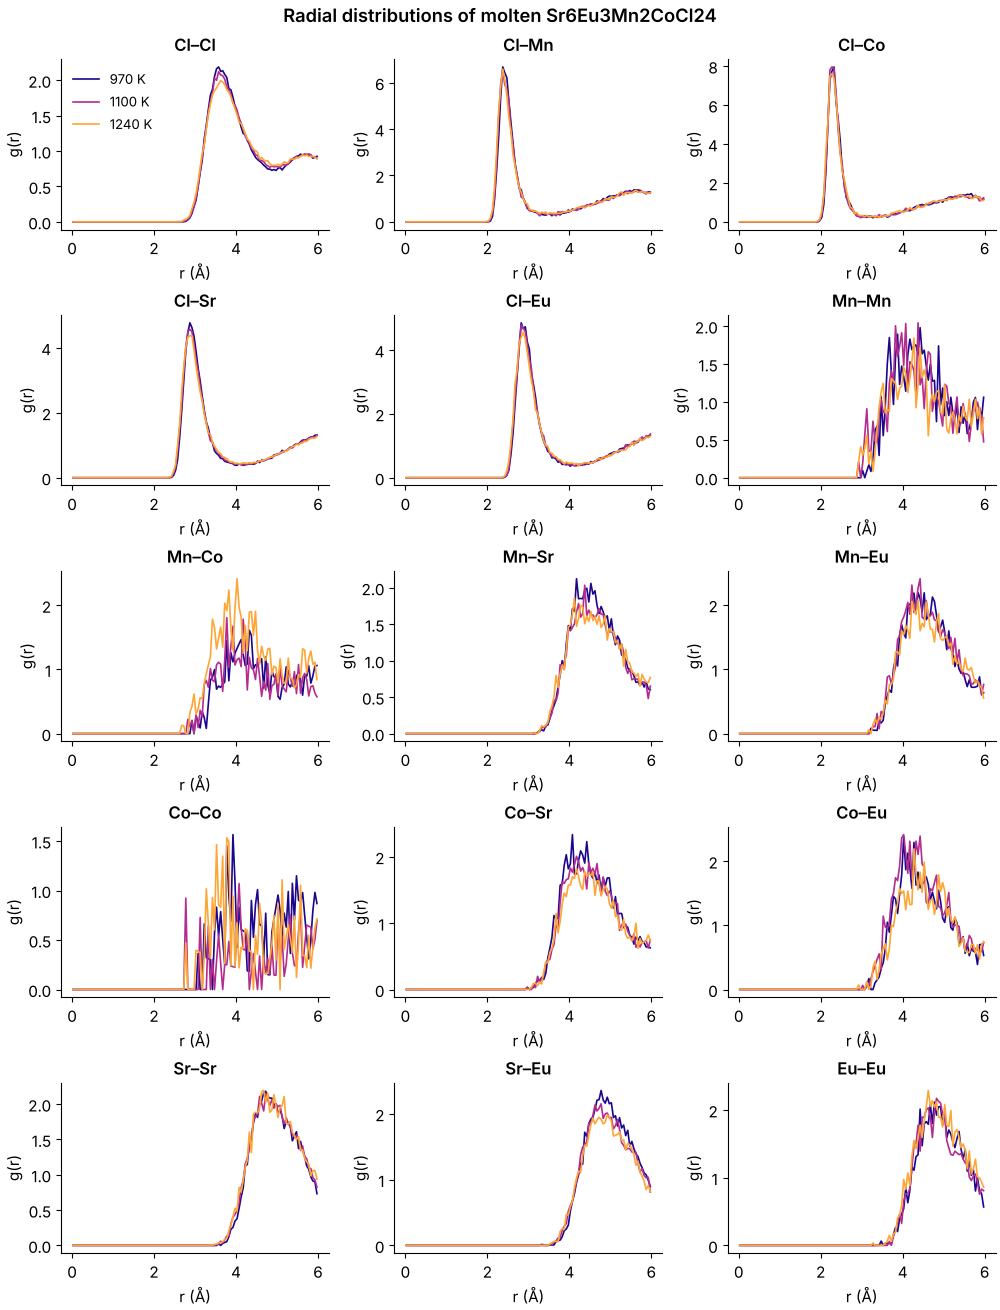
The radial distribution of each pair of elements in molten Sr6Eu3Mn2CoCl24, at 970, 1100 and 1240 K.

The number of neighbours is the integral of 4πr²ρ g(r) out to the minimum after the first peak, on the finer steps. A peak under 0.8 doesn't count, and a pair is left out unless g(r), smoothed, then falls to under 1 and under 0.6 of the peak within the range gathered.

| T (K) | Pair | Peak (Å) | Height | Minimum (Å) | Of the second round the first | Of the first round the second |
| --- | --- | --- | --- | --- | --- | --- |
| 970 | Cl–Cl | 3.58 | 2.2 | 4.90 | 10.57 | 10.57 |
| 1100 | Cl–Cl | 3.58 | 2.1 | 5.00 | 10.75 | 10.75 |
| 1240 | Cl–Cl | 3.62 | 2.0 | 5.00 | 10.51 | 10.51 |
| 970 | Cl–Mn | 2.38 | 6.7 | 3.45 | 0.43 | 5.14 |
| 1100 | Cl–Mn | 2.38 | 6.6 | 3.60 | 0.43 | 5.15 |
| 1240 | Cl–Mn | 2.38 | 6.6 | 3.70 | 0.43 | 5.21 |
| 970 | Cl–Co | 2.33 | 8.0 | 3.35 | 0.19 | 4.66 |
| 1100 | Cl–Co | 2.27 | 8.0 | 3.10 | 0.18 | 4.32 |
| 1240 | Cl–Co | 2.27 | 7.6 | 3.35 | 0.19 | 4.49 |
| 970 | Cl–Sr | 2.88 | 4.8 | 4.05 | 1.82 | 7.27 |
| 1100 | Cl–Sr | 2.88 | 4.6 | 4.20 | 1.84 | 7.36 |
| 1240 | Cl–Sr | 2.88 | 4.4 | 4.10 | 1.76 | 7.04 |
| 970 | Cl–Eu | 2.83 | 4.8 | 4.15 | 0.93 | 7.47 |
| 1100 | Cl–Eu | 2.83 | 4.8 | 4.15 | 0.92 | 7.35 |
| 1240 | Cl–Eu | 2.88 | 4.5 | 4.25 | 0.92 | 7.35 |
| 970 | Mn–Mn | 4.42 | 2.0 | 5.60 | 1.26 | 1.26 |
| 1100 | Mn–Mn | 4.08 | 2.0 | 5.65 | 1.21 | 1.21 |
| 1240 | Mn–Mn | 4.28 | 1.8 | 5.35 | 0.91 | 0.91 |
| 970 | Mn–Co | 4.12 | 1.5 | 5.10 | 0.38 | 0.75 |
| 1240 | Mn–Co | 4.03 | 2.4 | 5.45 | 0.63 | 1.25 |
| 970 | Mn–Eu | 4.38 | 2.2 | 5.75 | 2.34 | 1.56 |
| 970 | Co–Co | 3.93 | 1.6 | 4.30 | 0.12 | 0.12 |
| 1240 | Co–Co | 3.78 | 1.5 | 4.45 | 0.14 | 0.14 |
| 1100 | Co–Sr | 4.17 | 2.0 | 5.75 | 4.27 | 0.71 |
| 1240 | Co–Sr | 4.17 | 1.8 | 5.80 | 4.04 | 0.67 |
| 970 | Co–Eu | 4.03 | 2.4 | 5.85 | 2.13 | 0.71 |
| 1100 | Co–Eu | 4.03 | 2.4 | 5.85 | 2.32 | 0.77 |

### Diffusion

The mean squared displacement of Cl, in Å²:

| Time (ps) | 970 K | 1100 K | 1240 K |
| --- | --- | --- | --- |
| 0.1 | 0.36 | 0.42 | 0.48 |
| 0.2 | 0.66 | 0.78 | 0.93 |
| 0.3 | 0.87 | 1.07 | 1.31 |
| 0.4 | 1.04 | 1.30 | 1.63 |
| 0.7 | 1.48 | 1.90 | 2.52 |
| 1.2 | 2.07 | 2.79 | 3.87 |
| 1.9 | 2.84 | 3.94 | 5.72 |
| 3.1 | 4.14 | 5.93 | 8.97 |
| 5.0 | 6.09 | 9.04 | 14.24 |
| 7.5 | 8.68 | 13.46 | 21.58 |
| 10.0 | 11.04 | 17.59 | 28.52 |
| 12.5 | 13.58 | 21.62 | 35.08 |
| 15.0 | 16.19 | 25.73 | 42.58 |
| 17.5 | 18.80 | 29.49 | 49.44 |
| 20.0 | 21.50 | 33.48 | 55.94 |

The mean squared displacement of Mn, in Å²:

| Time (ps) | 970 K | 1100 K | 1240 K |
| --- | --- | --- | --- |
| 0.1 | 0.24 | 0.28 | 0.32 |
| 0.2 | 0.52 | 0.62 | 0.72 |
| 0.3 | 0.72 | 0.88 | 1.05 |
| 0.4 | 0.88 | 1.12 | 1.35 |
| 0.7 | 1.29 | 1.70 | 2.15 |
| 1.2 | 1.83 | 2.54 | 3.30 |
| 1.9 | 2.52 | 3.60 | 4.80 |
| 3.1 | 3.76 | 5.44 | 7.47 |
| 5.0 | 5.50 | 8.09 | 11.46 |
| 7.5 | 7.84 | 11.65 | 17.06 |
| 10.0 | 9.82 | 14.89 | 22.47 |
| 12.5 | 11.88 | 18.50 | 27.92 |
| 15.0 | 14.42 | 21.46 | 35.27 |
| 17.5 | 16.23 | 23.38 | 40.37 |
| 20.0 | 18.64 | 26.02 | 45.86 |

The mean squared displacement of Co, in Å²:

| Time (ps) | 970 K | 1100 K | 1240 K |
| --- | --- | --- | --- |
| 0.1 | 0.22 | 0.24 | 0.28 |
| 0.2 | 0.48 | 0.54 | 0.65 |
| 0.3 | 0.67 | 0.76 | 0.96 |
| 0.4 | 0.84 | 0.95 | 1.25 |
| 0.7 | 1.21 | 1.38 | 1.98 |
| 1.2 | 1.72 | 1.99 | 2.98 |
| 1.9 | 2.44 | 2.80 | 4.27 |
| 3.1 | 3.50 | 4.25 | 6.48 |
| 5.0 | 5.25 | 6.44 | 10.00 |
| 7.5 | 7.22 | 9.43 | 15.75 |
| 10.0 | 9.14 | 12.42 | 20.37 |
| 12.5 | 11.38 | 15.42 | 24.20 |
| 15.0 | 12.95 | 18.75 | 28.66 |
| 17.5 | 14.46 | 21.06 | 32.18 |
| 20.0 | 15.91 | 24.34 | 36.61 |

The mean squared displacement of Sr, in Å²:

| Time (ps) | 970 K | 1100 K | 1240 K |
| --- | --- | --- | --- |
| 0.1 | 0.19 | 0.22 | 0.25 |
| 0.2 | 0.45 | 0.53 | 0.62 |
| 0.3 | 0.64 | 0.77 | 0.92 |
| 0.4 | 0.78 | 0.96 | 1.17 |
| 0.7 | 1.12 | 1.42 | 1.81 |
| 1.2 | 1.58 | 2.06 | 2.70 |
| 1.9 | 2.11 | 2.86 | 3.89 |
| 3.1 | 2.95 | 4.14 | 6.00 |
| 5.0 | 4.17 | 6.03 | 9.37 |
| 7.5 | 5.78 | 8.86 | 13.98 |
| 10.0 | 7.43 | 11.63 | 18.31 |
| 12.5 | 9.09 | 14.37 | 22.05 |
| 15.0 | 10.75 | 17.38 | 26.65 |
| 17.5 | 12.20 | 20.10 | 30.07 |
| 20.0 | 13.85 | 22.84 | 33.75 |

The mean squared displacement of Eu, in Å²:

| Time (ps) | 970 K | 1100 K | 1240 K |
| --- | --- | --- | --- |
| 0.1 | 0.13 | 0.15 | 0.17 |
| 0.2 | 0.36 | 0.42 | 0.49 |
| 0.3 | 0.57 | 0.68 | 0.80 |
| 0.4 | 0.72 | 0.89 | 1.07 |
| 0.7 | 1.06 | 1.39 | 1.73 |
| 1.2 | 1.49 | 2.03 | 2.64 |
| 1.9 | 2.04 | 2.76 | 3.83 |
| 3.1 | 2.95 | 4.01 | 6.09 |
| 5.0 | 4.29 | 5.92 | 9.97 |
| 7.5 | 6.01 | 8.90 | 15.58 |
| 10.0 | 7.80 | 11.43 | 21.11 |
| 12.5 | 9.54 | 14.05 | 26.58 |
| 15.0 | 11.83 | 16.39 | 32.73 |
| 17.5 | 13.79 | 18.12 | 38.96 |
| 20.0 | 16.21 | 20.51 | 45.67 |

D is a sixth of the slope between a tenth and four tenths of the run, with an error from resampling the atoms. The table has it in 10⁻⁵ cm²/s, which is a tenth of an Å²/ps.

| Element | 970 K | 1100 K | 1240 K |
| --- | --- | --- | --- |
| Cl | 1.70 ± 0.08 | 2.70 ± 0.11 | 4.63 ± 0.22 |
| Mn | 1.44 ± 0.19 | 1.99 ± 0.35 | 3.86 ± 0.52 |
| Co | 1.19 ± 0.11 | 1.98 ± 0.41 | 2.87 ± 0.65 |
| Sr | 1.07 ± 0.09 | 1.87 ± 0.17 | 2.70 ± 0.23 |
| Eu | 1.31 ± 0.23 | 1.60 ± 0.20 | 3.93 ± 0.39 |

### Ionic conductivity

If the ions moved independently with their nominal charges, σ would be Σ N q² D / (V kT), which is 16.02 S/cm when q is in e, D in Å²/ps, V in Å³ and kT in eV. At 970 K that is 16.02 × (192 × 1² × 0.1701 + 16 × 2² × 0.1444 + 8 × 2² × 0.1194 + 48 × 2² × 0.1074 + 24 × 2² × 0.1314)/(8794 × 0.0836) = 1.72 S/cm. Ions that are bound in a complex move together and carry less. So the second value uses the growth of the squared total dipole, Σ q r, between 1 and 3 ps, in the place of 6 t Σ N q² D. Its error is from five blocks.

| T (K) | Independent (S/cm) | Dipole's growth over 6 t V (e²/Å ps) | Together (S/cm) |
| --- | --- | --- | --- |
| 970 | 1.72 ± 0.07 | 5.24e-3 ± 1.14e-3 | 1.00 ± 0.22 |
| 1100 | 2.27 ± 0.09 | 1.15e-2 ± 1.34e-3 | 1.95 ± 0.23 |
| 1240 | 3.43 ± 0.13 | 1.51e-2 ± 3.21e-3 | 2.26 ± 0.48 |

### Viscosity

The viscosity is V/kT times the integral of a shear stress's correlation with itself. Five independent shear stresses were followed, each in two halves of the run, and the error is the standard error of those ten. The table has the integral in mPa s against its upper limit.

| Limit (ps) | 970 K | 1100 K | 1240 K |
| --- | --- | --- | --- |
| 0.2 | 1.49 ± 0.16 | 1.18 ± 0.07 | 1.04 ± 0.08 |
| 0.4 | 2.07 ± 0.29 | 1.54 ± 0.10 | 1.29 ± 0.10 |
| 0.6 | 2.48 ± 0.40 | 1.75 ± 0.15 | 1.40 ± 0.11 |
| 0.8 | 2.88 ± 0.51 | 1.96 ± 0.20 | 1.35 ± 0.10 |
| 1.0 | 3.21 ± 0.62 | 2.21 ± 0.28 | 1.31 ± 0.12 |
| 1.2 | 3.48 ± 0.72 | 2.46 ± 0.34 | 1.39 ± 0.15 |
| 1.4 | 3.77 ± 0.79 | 2.64 ± 0.39 | 1.47 ± 0.16 |
| 1.6 | 4.03 ± 0.83 | 2.81 ± 0.41 | 1.63 ± 0.14 |
| 1.8 | 4.17 ± 0.86 | 2.98 ± 0.46 | 1.77 ± 0.15 |
| 2.0 | 4.23 ± 0.90 | 3.20 ± 0.51 | 1.83 ± 0.16 |
| 2.2 | 4.34 ± 0.94 | 3.33 ± 0.57 | 1.83 ± 0.17 |
| 2.4 | 4.41 ± 0.98 | 3.44 ± 0.60 | 1.77 ± 0.21 |
| 2.6 | 4.42 ± 0.98 | 3.55 ± 0.65 | 1.72 ± 0.22 |
| 2.8 | 4.44 ± 0.97 | 3.61 ± 0.67 | 1.69 ± 0.22 |
| 3.0 | 4.47 ± 0.97 | 3.69 ± 0.71 | 1.69 ± 0.25 |
| 3.2 | 4.48 ± 0.97 | 3.80 ± 0.78 | 1.71 ± 0.27 |
| 3.4 | 4.48 ± 0.95 | 3.95 ± 0.83 | 1.76 ± 0.29 |
| 3.6 | 4.46 ± 0.92 | 4.10 ± 0.90 | 1.83 ± 0.32 |
| 3.8 | 4.41 ± 0.89 | 4.27 ± 0.97 | 1.87 ± 0.36 |
| 4.0 | 4.30 ± 0.87 | 4.41 ± 1.02 | 1.87 ± 0.39 |

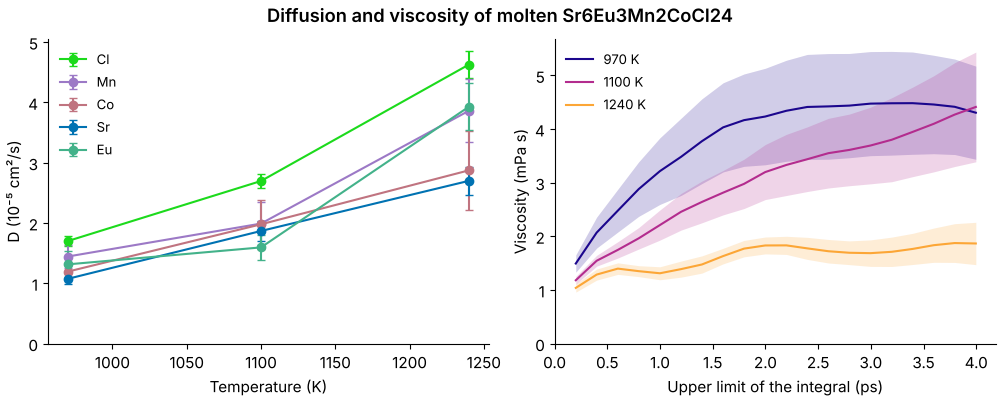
Each element's diffusion coefficient in molten Sr6Eu3Mn2CoCl24 against temperature (left), and the Green–Kubo integral of its shear stress with its standard error (right). Its noise grows with the limit, so a viscosity is read from the first stretch that rises by under 15%, if there is one, and leaves out any later drift.

Noise grows with the limit, so the value taken is the mean over the first stretch, from 0.6, 1, 1.4 or 2 ps to twice that, in which the integral rises by under 15%. Half that stretch's change is added to its error in quadrature. Failing such a stretch the last is used, and gives only a lower limit if the rise is larger than the error. At 970 K it is 4.41 ± 0.94 mPa s, from 2 to 4 ps. At 1100 K it is over 3.76 ± 0.96 mPa s, from 2 to 4 ps. At 1240 K it is 1.36 ± 0.12 mPa s, from 0.6 to 1.2 ps.

In the runs of the melt the potential warned, for 1% of the configurations, that its answers are less reliable.

